# Simulated properties of KRb4Mg9Au4H27, polymorph F1 (part 1 of 4)

The nominal charges in KRb4Mg9Au4H27 are K +1, Rb +1, Mg +2, Au +1 and H -1. A structure search gave the polymorphs and their orderings their names. “The learned potential” is the interatomic potential of that search. PET-MAD and PET-OMat are open learned potentials, and are named wherever they're used. Our DFT code, like VASP, is a plane-wave DFT code. These logs supplement a report on the compound, whose other calculations supply the inputs that aren't derived here.

F1-1, one ordering of polymorph F1, as relaxed in r²SCAN+rVV10 with no U, in fractional coordinates:
P1; a 8.734, b 9.422, c 9.596, α 105.7, β 117.1, γ 92.3
K 0.926 0.115 0.431
Rb 0.464 0.135 0.542
Rb 0.293 0.299 0.179
Rb 0.134 0.483 0.825
Rb 0.775 0.326 0.126
Mg 0.546 0.887 0.017
Mg 0.879 0.882 0.015
Mg 0.214 0.885 0.017
Mg 0.813 0.725 0.229
Mg 0.152 0.733 0.239
Mg 0.486 0.729 0.239
Mg 0.183 0.784 0.617
Mg 0.499 0.720 0.620
Mg 0.841 0.791 0.625
H 0.699 0.738 0.004
H 0.451 0.482 0.545
H 0.745 0.022 0.067
H 0.039 0.738 0.008
H 0.821 0.587 0.647
H 0.061 0.016 0.034
H 0.372 0.742 0.010
H 0.158 0.285 0.408
H 0.398 0.022 0.047
H 0.967 0.599 0.209
H 0.952 0.302 0.931
H 0.995 0.880 0.250
H 0.289 0.595 0.192
H 0.644 0.258 0.359
H 0.334 0.882 0.252
H 0.626 0.590 0.201
H 0.404 0.303 0.941
H 0.665 0.877 0.253
H 0.434 0.838 0.779
H 0.083 0.550 0.537
H 0.292 0.800 0.480
H 0.741 0.816 0.774
H 0.828 0.997 0.614
H 0.590 0.754 0.475
H 0.089 0.804 0.772
H 0.171 0.998 0.628
H 0.932 0.777 0.473
Au 0.728 0.425 0.497
Au 0.247 0.480 0.520
Au 0.289 0.146 0.794
Au 0.900 0.144 0.783
K has 7 H at 2.65–2.95 Å; Rb has 6 to 8 H at 2.70–3.34 Å (uncounted ones from 3.33); Mg has 5 or 6 H at 1.87–2.13 Å; Au has 2 or 3 H at 1.63–1.79 Å.
By those neighbours, no two K share an anion; the Rb polyhedra share corners, edges and faces with one another and form chains; the Mg polyhedra share corners and edges with one another and form sheets; no two Au share an anion. All the bonds between cations and anions together form a three-dimensional network.

F1-2, an ordering of polymorph F1, as relaxed in r²SCAN+rVV10 with no U, in fractional coordinates:
P1; a 8.742, b 9.411, c 9.605, α 72.4, β 63.0, γ 88.3
K 0.890 0.295 0.826
Rb 0.078 0.133 0.458
Rb 0.508 0.127 0.566
Rb 0.695 0.483 0.178
Rb 0.353 0.326 0.879
Mg 0.470 0.883 0.985
Mg 0.136 0.880 0.986
Mg 0.804 0.883 0.982
Mg 0.415 0.726 0.769
Mg 0.085 0.729 0.761
Mg 0.750 0.724 0.762
Mg 0.434 0.783 0.382
Mg 0.116 0.718 0.382
Mg 0.784 0.792 0.374
H 0.303 0.736 0.997
H 0.083 0.483 0.465
H 0.321 0.020 0.939
H 0.968 0.736 0.992
H 0.820 0.587 0.358
H 0.974 0.016 0.966
H 0.637 0.738 0.991
H 0.226 0.286 0.609
H 0.650 0.020 0.954
H 0.241 0.597 0.790
H 0.981 0.303 0.056
H 0.252 0.877 0.752
H 0.900 0.589 0.807
H 0.731 0.267 0.654
H 0.917 0.877 0.749
H 0.571 0.590 0.795
H 0.560 0.306 0.044
H 0.588 0.874 0.750
H 0.344 0.833 0.222
H 0.449 0.546 0.466
H 0.188 0.800 0.520
H 0.032 0.814 0.226
H 0.796 0.000 0.376
H 0.883 0.758 0.525
H 0.682 0.801 0.228
H 0.453 0.001 0.362
H 0.540 0.782 0.525
Au 0.777 0.431 0.512
Au 0.263 0.479 0.488
Au 0.515 0.148 0.193
Au 0.888 0.145 0.205
K has 8 H at 2.66–3.02 Å; Rb has 6 to 8 H at 2.72–3.32 Å (uncounted ones from 3.36); Mg has 5 or 6 H at 1.87–2.15 Å; Au has 2 or 3 H at 1.63–1.78 Å.
By those neighbours, no two K share an anion; the Rb polyhedra share corners and edges with one another and form chains; the Mg polyhedra share corners and edges with one another and form sheets; no two Au share an anion. All the bonds between cations and anions together form a three-dimensional network.

A calculation below may use another cell or other axes, or relax the structure again.

## Charges and bonding of KRb4Mg9Au4H27 in polymorph F1

Values are weighted means over 2 orderings of this polymorph, ordering F1-1 (P1) (59%) and ordering F1-2 (P1) (33%), which together stand for 92% of its weight at 300 K. Each one's share includes the orderings that it stands for, which have no DFT of their own.

Bader's analysis divides space at the surfaces across which the electron density has no gradient, so that each nucleus has a basin. The basins were found in the density of all electrons, rebuilt from the projector-augmented waves, with the weights of Yu and Trinkle in critic2. The smooth valence density was then added up in them, since a grid can't resolve the cusps at the nuclei.

### Ordering F1-1 (P1)

The cell has 45 atoms, and these vectors in Å, which fix the axes x, y and z and all fractional coordinates: a₁ = (8.7342, -0.0031, -0.0020); a₂ = (-0.3688, 9.4152, 0.0158); a₃ = (-4.3637, -2.7885, 8.0791). The density is that of r²SCAN+rVV10 in VASP at 600 eV, on a 2×2×2 mesh of k-points, and is tabulated on a grid of 150×160×160 points.

```
       N       E                     dE             d eps       ncg     rms          rms(c)
DAV:   1     0.209887001945E+04    0.20989E+04   -0.78633E+04  2216   0.143E+03
DAV:   2     0.709208586329E+02   -0.20279E+04   -0.18587E+04  2744   0.529E+02
DAV:   3    -0.421147705019E+03   -0.49207E+03   -0.46986E+03  3632   0.333E+02
DAV:   4    -0.480761674461E+03   -0.59614E+02   -0.58828E+02  3584   0.158E+02
DAV:   5    -0.486289851337E+03   -0.55282E+01   -0.55164E+01  3592   0.414E+01
DAV:   6    -0.487454255441E+03   -0.11644E+01   -0.11637E+01  3752   0.128E+01    0.192E+02
DAV:   7    -0.419973906832E+03    0.67480E+02   -0.18533E+01  3320   0.359E+01    0.953E+01
DAV:   8    -0.416076250362E+03    0.38977E+01   -0.49316E+00  3968   0.126E+01    0.253E+01
DAV:   9    -0.414915046223E+03    0.11612E+01   -0.10373E+00  3920   0.597E+00    0.214E+01
DAV:  10    -0.409680329861E+03    0.52347E+01   -0.94284E+00  3776   0.263E+01    0.158E+01
DAV:  11    -0.409310412567E+03    0.36992E+00   -0.40236E+00  3496   0.818E+00    0.154E+01
DAV:  12    -0.408732354055E+03    0.57806E+00   -0.13791E+00  3536   0.129E+01    0.430E+00
DAV:  13    -0.408506058325E+03    0.22630E+00   -0.63614E-01  3432   0.454E+00    0.186E+00
DAV:  14    -0.408531300371E+03   -0.25242E-01   -0.20778E-01  3808   0.209E+00    0.177E+00
DAV:  15    -0.408524048347E+03    0.72520E-02   -0.24690E-02  3824   0.140E+00    0.147E+00
DAV:  16    -0.408531877562E+03   -0.78292E-02   -0.31656E-02  3512   0.126E+00    0.108E+00
DAV:  17    -0.408536872461E+03   -0.49949E-02   -0.11466E-02  3416   0.456E-01    0.850E-01
DAV:  18    -0.408534383846E+03    0.24886E-02   -0.19013E-03  3864   0.474E-01    0.632E-01
DAV:  19    -0.408533839548E+03    0.54430E-03   -0.34687E-03  3672   0.488E-01    0.447E-01
DAV:  20    -0.408533741125E+03    0.98423E-04   -0.12573E-03  3688   0.246E-01    0.292E-01
DAV:  21    -0.408533610149E+03    0.13098E-03   -0.38794E-04  3440   0.145E-01    0.197E-01
DAV:  22    -0.408533559431E+03    0.50718E-04   -0.45926E-04  3744   0.231E-01    0.998E-02
DAV:  23    -0.408533569622E+03   -0.10191E-04   -0.18306E-04  2688   0.552E-02    0.900E-02
DAV:  24    -0.408533568833E+03    0.78883E-06   -0.14933E-05  1768   0.679E-02
   1 F= -.40853357E+03 E0= -.40853357E+03  d E =-.565536E-13
```

This is critic2's table, with the atoms in order of atomic number. Volumes are in bohr³, each of 0.14818 Å³. The last column has the valence electrons in each basin, and the columns cp, ncp and mult, which label the sites, aren't used. Nor are Pop and Lap, the sums of the whole density and its Laplacian, which the cusps spoil.

```
* Integrated atomic properties
# Integrable properties 1 to 4
# Id   cp   ncp   Name  Z   mult     Volume            Pop             Lap          electrons
  1    1    1      H    1   --   1.10703613E+02  1.83146350E+00  1.91244212E-01  1.81243199E+00
  2    2    2      H    1   --   7.33702927E+01  1.33232487E+00  4.17162058E+00  1.32838869E+00
  3    3    3      H    1   --   1.02398844E+02  1.80927830E+00 -1.67383905E+00  1.79342753E+00
  4    4    4      H    1   --   8.97072718E+01  1.82963070E+00 -7.69827496E-02  1.81117871E+00
  5    5    5      H    1   --   6.16631723E+01  1.38103969E+00  2.78230223E-01  1.37580803E+00
  6    6    6      H    1   --   9.49212184E+01  1.78730261E+00  8.43974731E-01  1.77093420E+00
  7    7    7      H    1   --   8.29193317E+01  1.83063948E+00  5.93427673E-03  1.81211583E+00
  8    8    8      H    1   --   8.58488050E+01  1.42391524E+00 -4.75626832E-01  1.42432183E+00
  9    9    9      H    1   --   9.37023780E+01  1.78113963E+00  5.20233717E-01  1.76481319E+00
  10   10   10     H    1   --   1.03362102E+02  1.80277163E+00  5.59036753E-03  1.78545468E+00
  11   11   11     H    1   --   7.77495008E+01  1.25959063E+00 -5.08999169E+00  1.25977985E+00
  12   12   12     H    1   --   8.84625380E+01  1.83304151E+00 -9.49233025E-03  1.81600620E+00
  13   13   13     H    1   --   9.39911605E+01  1.80596466E+00 -4.00221317E-02  1.78960716E+00
  14   14   14     H    1   --   6.89623260E+01  1.26258621E+00 -2.54149712E-01  1.26285749E+00
  15   15   15     H    1   --   9.00587150E+01  1.83278005E+00  1.84707485E-01  1.81593426E+00
  16   16   16     H    1   --   1.06850881E+02  1.80025950E+00  3.98728193E-01  1.78386299E+00
  17   17   17     H    1   --   7.49968904E+01  1.25869248E+00  1.13060503E+00  1.25888647E+00
  18   18   18     H    1   --   8.73931206E+01  1.83007739E+00  1.06360959E-01  1.81276208E+00
  19   19   19     H    1   --   8.97566602E+01  1.84382936E+00  2.12229097E-02  1.82395124E+00
  20   20   20     H    1   --   5.79754843E+01  1.32803915E+00 -4.09744131E+00  1.32426500E+00
  21   21   21     H    1   --   8.63548187E+01  1.83895236E+00 -5.40425286E+00  1.82066792E+00
  22   22   22     H    1   --   8.95956906E+01  1.83465893E+00 -1.17152296E+00  1.81459857E+00
  23   23   23     H    1   --   5.93330812E+01  1.37990527E+00  4.08257834E-01  1.37426283E+00
  24   24   24     H    1   --   8.86988646E+01  1.83893655E+00 -2.49034893E+00  1.81959375E+00
  25   25   25     H    1   --   8.30663183E+01  1.83315929E+00 -8.80452894E-01  1.81427295E+00
  26   26   26     H    1   --   5.52566350E+01  1.37386456E+00 -1.69511885E-01  1.36891573E+00
  27   27   27     H    1   --   8.32340851E+01  1.82936543E+00 -1.46487691E+00  1.81052852E+00
  28   28   28     Mg   12  --   4.12486387E+01  1.04563649E+01 -4.01080696E-01  3.92377873E-01
  29   29   29     Mg   12  --   4.11817684E+01  1.03098577E+01  5.45776212E-02  3.89749777E-01
  30   30   30     Mg   12  --   4.06559511E+01  1.03039517E+01 -2.16492735E-01  3.97714958E-01
  31   31   31     Mg   12  --   4.10704849E+01  1.04926692E+01 -2.79374697E-01  3.99551305E-01
  32   32   32     Mg   12  --   4.07947913E+01  1.03922565E+01  2.67826540E-01  3.92908549E-01
  33   33   33     Mg   12  --   4.12303685E+01  1.03127057E+01  1.26428148E-01  3.94510845E-01
  34   34   34     Mg   12  --   4.08759072E+01  1.02324624E+01  7.92190083E-01  3.71595987E-01
  35   35   35     Mg   12  --   4.57386571E+01  1.05836616E+01  2.21125481E+00  3.82584024E-01
  36   36   36     Mg   12  --   4.11852989E+01  1.03135416E+01  1.94874318E+00  3.70949718E-01
  37   37   37     K    19  --   1.40025948E+02  1.80448146E+01 -5.20681263E+00  8.19098052E+00
  38   38   38     Rb   37  --   2.08883289E+02  3.51297614E+01  1.66859709E+00  8.16743132E+00
  39   39   39     Rb   37  --   1.80622569E+02  3.58518200E+01 -1.29743550E+00  8.18989847E+00
  40   40   40     Rb   37  --   1.80345522E+02  3.71064348E+01  1.43200132E+01  8.19074486E+00
  41   41   41     Rb   37  --   2.04231229E+02  4.04724638E+01  1.30224508E+01  8.17152668E+00
  42   42   42     Au   79  --   2.33225316E+02  7.75351424E+01 -6.54080664E+00  1.92199424E+01
  43   43   43     Au   79  --   2.29514809E+02  8.24568080E+01 -1.39982750E+01  1.94757310E+01
  44   44   44     Au   79  --   2.25750849E+02  7.88225491E+01 -5.84392678E+00  1.92287168E+01
  45   45   45     Au   79  --   2.28548122E+02  8.90692277E+01  1.44039249E+01  1.92234569E+01
------------------------------------------------------------------------------------------------
  Sum                            4.48546332E+03  6.32679702E+02 -2.42916798E-11  1.66000000E+02
```

critic2 took 13.1 s, reading the grids included, with 16 threads (AMD EPYC).

The basins hold 166.000 of the cell's 166 valence electrons, and fill 664.68 of its 664.68 Å³. An atom's charge is the valence count that the calculation gives it, less the electrons N in its basin. Its radius is that of a sphere of the basin's volume.

| Site | Atoms | Fractional position | Valence | N | Charge (e) | Volume (Å³) | Radius (Å) |
| --- | --- | --- | --- | --- | --- | --- | --- |
| K | 1 | 0.926 0.115 0.431 | 9 | 8.191 | +0.809 | 20.75 | 1.70 |
| Rb1 | 1 | 0.464 0.135 0.542 | 9 | 8.167 | +0.833 | 30.95 | 1.95 |
| Rb2 | 1 | 0.293 0.299 0.179 | 9 | 8.190 | +0.810 | 26.77 | 1.86 |
| Rb3 | 1 | 0.134 0.483 0.825 | 9 | 8.191 | +0.809 | 26.72 | 1.85 |
| Rb4 | 1 | 0.775 0.326 0.126 | 9 | 8.171 | +0.829 | 30.26 | 1.93 |
| Mg1 | 1 | 0.546 0.887 0.017 | 2 | 0.392 | +1.608 | 6.11 | 1.13 |
| Mg2 | 1 | 0.879 0.882 0.015 | 2 | 0.390 | +1.610 | 6.10 | 1.13 |
| Mg3 | 1 | 0.214 0.885 0.017 | 2 | 0.398 | +1.602 | 6.02 | 1.13 |
| Mg4 | 1 | 0.813 0.725 0.229 | 2 | 0.400 | +1.600 | 6.09 | 1.13 |
| Mg5 | 1 | 0.152 0.733 0.239 | 2 | 0.393 | +1.607 | 6.05 | 1.13 |
| Mg6 | 1 | 0.486 0.729 0.239 | 2 | 0.395 | +1.605 | 6.11 | 1.13 |
| Mg7 | 1 | 0.183 0.784 0.617 | 2 | 0.372 | +1.628 | 6.06 | 1.13 |
| Mg8 | 1 | 0.499 0.720 0.620 | 2 | 0.383 | +1.617 | 6.78 | 1.17 |
| Mg9 | 1 | 0.841 0.791 0.625 | 2 | 0.371 | +1.629 | 6.10 | 1.13 |
| H1 | 1 | 0.699 0.738 0.004 | 1 | 1.812 | -0.812 | 16.40 | 1.58 |
| H2 | 1 | 0.451 0.482 0.545 | 1 | 1.328 | -0.328 | 10.87 | 1.37 |
| H3 | 1 | 0.745 0.022 0.067 | 1 | 1.793 | -0.793 | 15.17 | 1.54 |
| H4 | 1 | 0.039 0.738 0.008 | 1 | 1.811 | -0.811 | 13.29 | 1.47 |
| H5 | 1 | 0.821 0.587 0.647 | 1 | 1.376 | -0.376 | 9.14 | 1.30 |
| H6 | 1 | 0.061 0.016 0.034 | 1 | 1.771 | -0.771 | 14.07 | 1.50 |
| H7 | 1 | 0.372 0.742 0.010 | 1 | 1.812 | -0.812 | 12.29 | 1.43 |
| H8 | 1 | 0.158 0.285 0.408 | 1 | 1.424 | -0.424 | 12.72 | 1.45 |
| H9 | 1 | 0.398 0.022 0.047 | 1 | 1.765 | -0.765 | 13.89 | 1.49 |
| H10 | 1 | 0.967 0.599 0.209 | 1 | 1.786 | -0.786 | 15.32 | 1.54 |
| H11 | 1 | 0.952 0.302 0.931 | 1 | 1.260 | -0.260 | 11.52 | 1.40 |
| H12 | 1 | 0.995 0.880 0.250 | 1 | 1.816 | -0.816 | 13.11 | 1.46 |
| H13 | 1 | 0.289 0.595 0.192 | 1 | 1.790 | -0.790 | 13.93 | 1.49 |
| H14 | 1 | 0.644 0.258 0.359 | 1 | 1.263 | -0.263 | 10.22 | 1.35 |
| H15 | 1 | 0.334 0.882 0.252 | 1 | 1.816 | -0.816 | 13.35 | 1.47 |
| H16 | 1 | 0.626 0.590 0.201 | 1 | 1.784 | -0.784 | 15.83 | 1.56 |
| H17 | 1 | 0.404 0.303 0.941 | 1 | 1.259 | -0.259 | 11.11 | 1.38 |
| H18 | 1 | 0.665 0.877 0.253 | 1 | 1.813 | -0.813 | 12.95 | 1.46 |
| H19 | 1 | 0.434 0.838 0.779 | 1 | 1.824 | -0.824 | 13.30 | 1.47 |
| H20 | 1 | 0.083 0.550 0.537 | 1 | 1.324 | -0.324 | 8.59 | 1.27 |
| H21 | 1 | 0.292 0.800 0.480 | 1 | 1.821 | -0.821 | 12.80 | 1.45 |
| H22 | 1 | 0.741 0.816 0.774 | 1 | 1.815 | -0.815 | 13.28 | 1.47 |
| H23 | 1 | 0.828 0.997 0.614 | 1 | 1.374 | -0.374 | 8.79 | 1.28 |
| H24 | 1 | 0.590 0.754 0.475 | 1 | 1.820 | -0.820 | 13.14 | 1.46 |
| H25 | 1 | 0.089 0.804 0.772 | 1 | 1.814 | -0.814 | 12.31 | 1.43 |
| H26 | 1 | 0.171 0.998 0.628 | 1 | 1.369 | -0.369 | 8.19 | 1.25 |
| H27 | 1 | 0.932 0.777 0.473 | 1 | 1.810 | -0.810 | 12.33 | 1.43 |
| Au1 | 1 | 0.728 0.425 0.497 | 19 | 19.220 | -0.220 | 34.56 | 2.02 |
| Au2 | 1 | 0.247 0.480 0.520 | 19 | 19.476 | -0.476 | 34.01 | 2.01 |
| Au3 | 1 | 0.289 0.146 0.794 | 19 | 19.229 | -0.229 | 33.45 | 2.00 |
| Au4 | 1 | 0.900 0.144 0.783 | 19 | 19.224 | -0.224 | 33.87 | 2.01 |

For an error bar the charges were found again in r²SCAN with lighter settings: 500 eV, a 2×2×2 mesh, a grid of 120×144×144 points and no rVV10.

```
* Integrated atomic properties
# Integrable properties 1 to 4
# Id   cp   ncp   Name  Z   mult     Volume            Pop             Lap          electrons
  1    1    1      H    1   --   1.10637478E+02  1.83149197E+00 -1.58936016E-02  1.81305698E+00
  2    2    2      H    1   --   7.20708777E+01  1.32263430E+00  1.25448029E+01  1.31958641E+00
  3    3    3      H    1   --   1.02437395E+02  1.81073485E+00 -3.75484911E+00  1.79454652E+00
  4    4    4      H    1   --   8.96598484E+01  1.82905190E+00 -2.86915932E-02  1.81083156E+00
  5    5    5      H    1   --   6.19521837E+01  1.38441262E+00 -4.09590441E-01  1.38006463E+00
  6    6    6      H    1   --   9.50183782E+01  1.78879710E+00  5.80199058E-01  1.77217251E+00
  7    7    7      H    1   --   8.26346829E+01  1.82958709E+00 -4.11210837E-02  1.81126873E+00
  8    8    8      H    1   --   8.58591056E+01  1.42825839E+00  2.19070819E-01  1.42753112E+00
  9    9    9      H    1   --   9.38144298E+01  1.78303160E+00 -3.42110512E-01  1.76635645E+00
  10   10   10     H    1   --   1.03490870E+02  1.80412382E+00 -7.22057940E-02  1.78675670E+00
  11   11   11     H    1   --   7.84962417E+01  1.26587928E+00  1.33774051E+01  1.26624645E+00
  12   12   12     H    1   --   8.82879870E+01  1.83226952E+00  2.97080574E-01  1.81522961E+00
  13   13   13     H    1   --   9.42079250E+01  1.80767827E+00 -8.83997230E-01  1.79103923E+00
  14   14   14     H    1   --   6.91706994E+01  1.26866902E+00  5.19087428E-01  1.26892723E+00
  15   15   15     H    1   --   9.00574524E+01  1.83276092E+00  5.49528186E-02  1.81591083E+00
  16   16   16     H    1   --   1.06935220E+02  1.80192563E+00  3.28593155E-03  1.78540943E+00
  17   17   17     H    1   --   7.49024839E+01  1.26242166E+00 -4.50558156E-01  1.26286278E+00
  18   18   18     H    1   --   8.72240208E+01  1.82952035E+00  1.07364514E-01  1.81218102E+00
  19   19   19     H    1   --   8.96181638E+01  1.84253959E+00 -4.69587939E-01  1.82358657E+00
  20   20   20     H    1   --   5.72125304E+01  1.32144809E+00 -5.95220197E-01  1.31828627E+00
  21   21   21     H    1   --   8.64687487E+01  1.83904852E+00  4.44507209E+00  1.82126874E+00
  22   22   22     H    1   --   8.94637880E+01  1.83430647E+00  1.77731837E+00  1.81494970E+00
  23   23   23     H    1   --   5.96984769E+01  1.38384522E+00 -1.39503050E+00  1.37883410E+00
  24   24   24     H    1   --   8.84618353E+01  1.83801336E+00 -1.52571892E+00  1.81921447E+00
  25   25   25     H    1   --   8.31389600E+01  1.83347250E+00 -2.54887350E+00  1.81511074E+00
  26   26   26     H    1   --   5.54645210E+01  1.37694146E+00 -1.58578123E+00  1.37247292E+00
  27   27   27     H    1   --   8.31789055E+01  1.82922006E+00 -6.47048205E+00  1.81073834E+00
  28   28   28     Mg   12  --   4.11294957E+01  1.02197165E+01  2.12537472E-01  3.91803974E-01
  29   29   29     Mg   12  --   4.10907101E+01  1.03350569E+01  2.05189153E-01  3.89343662E-01
  30   30   30     Mg   12  --   4.05999590E+01  1.02111266E+01  1.20028015E-01  3.97359262E-01
  31   31   31     Mg   12  --   4.10088588E+01  1.01896264E+01 -2.69307818E-01  3.99482193E-01
  32   32   32     Mg   12  --   4.07271383E+01  1.02654129E+01  4.62135025E-01  3.92663941E-01
  33   33   33     Mg   12  --   4.11490033E+01  1.03244960E+01  3.25670741E-01  3.94198397E-01
  34   34   34     Mg   12  --   4.08633391E+01  1.11055142E+01  3.89128742E+00  3.71345839E-01
  35   35   35     Mg   12  --   4.55484803E+01  1.02940212E+01  2.78157413E-03  3.81528878E-01
  36   36   36     Mg   12  --   4.11328175E+01  1.07364927E+01  6.81618039E+00  3.69904139E-01
  37   37   37     K    19  --   1.40344994E+02  1.82243885E+01 -6.79322260E+00  8.19024034E+00
  38   38   38     Rb   37  --   2.08714870E+02  3.46255161E+01  1.33915914E+00  8.16490157E+00
  39   39   39     Rb   37  --   1.80966261E+02  3.54612503E+01  3.40240054E-01  8.18945068E+00
  40   40   40     Rb   37  --   1.81075754E+02  3.53339515E+01  1.60188307E-01  8.19086926E+00
  41   41   41     Rb   37  --   2.04318839E+02  4.71017143E+01 -2.71897473E+01  8.17016303E+00
  42   42   42     Au   79  --   2.32502697E+02  7.61348063E+01  4.66690076E+00  1.92098372E+01
  43   43   43     Au   79  --   2.31264250E+02  7.89914888E+01 -2.64277771E+00  1.94875684E+01
  44   44   44     Au   79  --   2.25709886E+02  7.52145423E+01 -1.25419055E+01  1.92217388E+01
  45   45   45     Au   79  --   2.27752758E+02  7.99236476E+01  1.75587351E+01  1.92131617E+01
------------------------------------------------------------------------------------------------
  Sum                            4.48546332E+03  6.19504853E+02  1.68220993E-11  1.66000001E+02
```

critic2 took 9.9 s, reading the grids included, with 16 threads (Intel(R) Xeon(R) Processor @ 2.80GHz).

Then they were found with those settings in the hybrid HSE06.

```
       N       E                     dE             d eps       ncg     rms          rms(c)
DAV:   1    -0.148901191682E+03   -0.14890E+03   -0.31132E+00  2424   0.166E+01    0.864E+00
DAV:   2    -0.148946637187E+03   -0.45446E-01   -0.30101E-01  2728   0.242E+00    0.111E+01
DAV:   3    -0.148945810416E+03    0.82677E-03   -0.21358E-02  2572   0.935E-01    0.791E+00
DAV:   4    -0.148943025795E+03    0.27846E-02   -0.79984E-03  2232   0.538E-01    0.591E+00
DAV:   5    -0.148942005026E+03    0.10208E-02   -0.43196E-03  1788   0.381E-01    0.436E+00
DAV:   6    -0.148941592191E+03    0.41284E-03   -0.17963E-03  1392   0.286E-01    0.327E+00
DAV:   7    -0.148941369652E+03    0.22254E-03   -0.63744E-04  1036   0.275E-01    0.249E+00
DAV:   8    -0.148941271767E+03    0.97885E-04   -0.73393E-04  1012   0.252E-01    0.182E+00
DAV:   9    -0.148941248049E+03    0.23718E-04   -0.62804E-04  1004   0.294E-01    0.140E+00
DAV:  10    -0.148941261879E+03   -0.13830E-04   -0.56432E-04   948   0.227E-01    0.102E+00
DAV:  11    -0.148941286431E+03   -0.24552E-04   -0.42458E-04   932   0.255E-01    0.787E-01
DAV:  12    -0.148941313887E+03   -0.27456E-04   -0.35410E-04   896   0.193E-01    0.576E-01
DAV:  13    -0.148941338388E+03   -0.24501E-04   -0.26160E-04   896   0.201E-01    0.435E-01
DAV:  14    -0.148941358567E+03   -0.20179E-04   -0.20501E-04   884   0.156E-01
   1 F= -.14894136E+03 E0= -.14894136E+03  d E =-.194685E-52
```

```
* Integrated atomic properties
# Integrable properties 1 to 4
# Id   cp   ncp   Name  Z   mult     Volume            Pop             Lap          electrons
  1    1    1      H    1   --   1.10433532E+02  1.82454593E+00 -2.00304956E-02  1.80563365E+00
  2    2    2      H    1   --   7.23898463E+01  1.32104133E+00  1.31109162E+01  1.31729596E+00
  3    3    3      H    1   --   1.02237895E+02  1.80295463E+00 -3.94004909E+00  1.78710537E+00
  4    4    4      H    1   --   8.93352566E+01  1.82144822E+00  5.66814601E-03  1.80301847E+00
  5    5    5      H    1   --   6.21074931E+01  1.38443867E+00 -3.99906566E-01  1.37927855E+00
  6    6    6      H    1   --   9.48831777E+01  1.78211110E+00  5.72441216E-01  1.76566908E+00
  7    7    7      H    1   --   8.23920379E+01  1.82194057E+00 -3.41991112E-04  1.80345813E+00
  8    8    8      H    1   --   8.59505065E+01  1.42448908E+00  3.98906222E-01  1.42449507E+00
  9    9    9      H    1   --   9.36292513E+01  1.77623300E+00 -3.65641031E-01  1.75981229E+00
  10   10   10     H    1   --   1.03132731E+02  1.79672931E+00 -1.32579681E-01  1.77928715E+00
  11   11   11     H    1   --   7.90634800E+01  1.26813633E+00  1.34086409E+01  1.26817837E+00
  12   12   12     H    1   --   8.80409944E+01  1.82466782E+00  2.81158366E-01  1.80764711E+00
  13   13   13     H    1   --   9.39306928E+01  1.79973916E+00 -6.45904463E-01  1.78324543E+00
  14   14   14     H    1   --   6.94609753E+01  1.27021112E+00  5.20366068E-01  1.27014118E+00
  15   15   15     H    1   --   8.97468709E+01  1.82480936E+00  5.20210629E-02  1.80799372E+00
  16   16   16     H    1   --   1.06682581E+02  1.79549599E+00  5.30406377E-02  1.77896163E+00
  17   17   17     H    1   --   7.54490206E+01  1.26480793E+00 -5.07609012E-01  1.26484937E+00
  18   18   18     H    1   --   8.69330201E+01  1.82180257E+00  9.36253430E-02  1.80447622E+00
  19   19   19     H    1   --   8.94353647E+01  1.83507026E+00 -4.18423041E-01  1.81543215E+00
  20   20   20     H    1   --   5.73714550E+01  1.32057791E+00 -9.98996551E-01  1.31678132E+00
  21   21   21     H    1   --   8.62536514E+01  1.83237656E+00  5.05875126E+00  1.81416786E+00
  22   22   22     H    1   --   8.91402051E+01  1.82643016E+00  2.38031663E+00  1.80647259E+00
  23   23   23     H    1   --   5.97795736E+01  1.38244050E+00 -1.40888287E+00  1.37685942E+00
  24   24   24     H    1   --   8.81515519E+01  1.83021417E+00 -1.37129456E+00  1.81092488E+00
  25   25   25     H    1   --   8.28350009E+01  1.82539259E+00 -1.67600956E+00  1.80653888E+00
  26   26   26     H    1   --   5.55608102E+01  1.37566355E+00 -1.61188409E+00  1.37073823E+00
  27   27   27     H    1   --   8.29147780E+01  1.82194429E+00 -6.06545168E+00  1.80307509E+00
  28   28   28     Mg   12  --   4.17348813E+01  1.02374792E+01  2.92759228E-01  4.08910603E-01
  29   29   29     Mg   12  --   4.16875662E+01  1.03526986E+01  1.95031220E-01  4.06306629E-01
  30   30   30     Mg   12  --   4.11859229E+01  1.02290351E+01  1.13100342E-01  4.14542776E-01
  31   31   31     Mg   12  --   4.16154687E+01  1.02075240E+01 -2.36980363E-01  4.16620127E-01
  32   32   32     Mg   12  --   4.13252727E+01  1.02831310E+01  4.21721194E-01  4.09718018E-01
  33   33   33     Mg   12  --   4.17594565E+01  1.03422827E+01  2.37298673E-01  4.11317818E-01
  34   34   34     Mg   12  --   4.13396802E+01  1.11226589E+01  2.00879057E+00  3.87659411E-01
  35   35   35     Mg   12  --   4.61009711E+01  1.03114888E+01 -1.35793549E-01  3.98065486E-01
  36   36   36     Mg   12  --   4.16069304E+01  1.07532503E+01  6.02501144E+00  3.85868570E-01
  37   37   37     K    19  --   1.40550547E+02  1.82282698E+01 -5.23490137E+00  8.19443491E+00
  38   38   38     Rb   37  --   2.09275931E+02  3.46279828E+01  9.44800770E-01  8.16797877E+00
  39   39   39     Rb   37  --   1.81164968E+02  3.54660790E+01  4.20104658E-01  8.19483646E+00
  40   40   40     Rb   37  --   1.81244251E+02  3.53387270E+01  1.49591476E+00  8.19553643E+00
  41   41   41     Rb   37  --   2.04868351E+02  4.71064999E+01 -2.60550095E+01  8.17531123E+00
  42   42   42     Au   79  --   2.31364079E+02  7.61229733E+01  4.03972143E+00  1.92008856E+01
  43   43   43     Au   79  --   2.30100082E+02  7.89826177E+01 -4.52973956E+00  1.94817915E+01
  44   44   44     Au   79  --   2.24602568E+02  7.52036801E+01 -1.27205140E+01  1.92136270E+01
  45   45   45     Au   79  --   2.26694638E+02  7.99126527E+01  1.63458368E+01  1.92050528E+01
------------------------------------------------------------------------------------------------
  Sum                            4.48546332E+03  6.19504743E+02 -1.08180132E-11  1.66000001E+02
```

The error bar is the root of the sum of the squares of the two changes in each element's mean. It covers the settings and the choice between these two functionals, and not the choice of how to divide space. The runs have the same k-points, so it doesn't cover those either.

| Element | First run (e) | Lighter settings (e) | HSE06 (e) | ± |
| --- | --- | --- | --- | --- |
| Rb | +0.820 | +0.821 | +0.817 | 0.005 |
| K | +0.809 | +0.810 | +0.806 | 0.004 |
| Mg | +1.612 | +1.612 | +1.596 | 0.017 |
| H | -0.646 | -0.647 | -0.642 | 0.005 |
| Au | -0.287 | -0.283 | -0.275 | 0.009 |

Hirshfeld's rule divides space otherwise. It shares the density at each point among the atoms in proportion to their free, neutral densities, and usually gives smaller charges. Here it was applied to the smooth valence density of the first run.

```
* Integrated atomic properties
# Integrable properties 1 to 4
# Id   cp   ncp   Name  Z   mult     Volume            Pop             Lap          electrons
  1    1    1      H    1   --   4.76616540E+01  1.16088746E+00 -2.75575619E-01  1.12713817E+00
  2    2    2      H    1   --   4.61733146E+01  1.12129386E+00  4.12330106E-01  1.10896953E+00
  3    3    3      H    1   --   4.84922007E+01  1.19731245E+00 -2.42742825E-01  1.16901710E+00
  4    4    4      H    1   --   4.24019463E+01  1.16570873E+00 -2.58452428E-01  1.13285055E+00
  5    5    5      H    1   --   4.14741063E+01  1.12337759E+00  3.67393378E-01  1.10711209E+00
  6    6    6      H    1   --   4.60097353E+01  1.18750480E+00 -2.07865163E-01  1.15840488E+00
  7    7    7      H    1   --   4.01223874E+01  1.17296120E+00 -2.36061055E-01  1.13934083E+00
  8    8    8      H    1   --   5.38330455E+01  1.19345128E+00  2.08752569E-01  1.19032437E+00
  9    9    9      H    1   --   4.60250936E+01  1.18480514E+00 -2.08485305E-01  1.15600392E+00
  10   10   10     H    1   --   4.84221048E+01  1.19499490E+00 -2.23732137E-01  1.16400018E+00
  11   11   11     H    1   --   5.41121461E+01  1.13532928E+00  4.77784084E-01  1.12997736E+00
  12   12   12     H    1   --   4.15914880E+01  1.16625363E+00 -2.70331161E-01  1.13587661E+00
  13   13   13     H    1   --   4.60498326E+01  1.19622762E+00 -2.32150450E-01  1.16689801E+00
  14   14   14     H    1   --   5.03741820E+01  1.13137981E+00  4.54181744E-01  1.12618403E+00
  15   15   15     H    1   --   4.23412774E+01  1.17051777E+00 -2.79046228E-01  1.14031255E+00
  16   16   16     H    1   --   5.04253124E+01  1.18971417E+00 -2.51572003E-01  1.16094466E+00
  17   17   17     H    1   --   5.32650021E+01  1.13763384E+00  4.67482255E-01  1.13225569E+00
  18   18   18     H    1   --   4.12738042E+01  1.16636406E+00 -2.62368538E-01  1.13550266E+00
  19   19   19     H    1   --   4.06245896E+01  1.17049318E+00 -2.46710027E-01  1.13339517E+00
  20   20   20     H    1   --   4.12447256E+01  1.11683469E+00  4.09941646E-01  1.10458132E+00
  21   21   21     H    1   --   4.02828659E+01  1.16937056E+00 -2.63652503E-01  1.13570032E+00
  22   22   22     H    1   --   4.02935614E+01  1.16680224E+00 -2.55076350E-01  1.12906797E+00
  23   23   23     H    1   --   3.99837801E+01  1.12434287E+00  4.03866179E-01  1.10795234E+00
  24   24   24     H    1   --   3.98233336E+01  1.16512252E+00 -2.67755966E-01  1.12852317E+00
  25   25   25     H    1   --   3.85692381E+01  1.16441619E+00 -2.62958233E-01  1.12886045E+00
  26   26   26     H    1   --   3.83401284E+01  1.12813219E+00  4.01639417E-01  1.11237456E+00
  27   27   27     H    1   --   3.84843067E+01  1.16128490E+00 -2.66551931E-01  1.12547323E+00
  28   28   28     Mg   12  --   1.43061936E+02  1.18131791E+01  5.14349095E-01  1.78962840E+00
  29   29   29     Mg   12  --   1.44526683E+02  1.16651486E+01  5.12626581E-01  1.78463908E+00
  30   30   30     Mg   12  --   1.34289362E+02  1.16785524E+01  5.33191685E-01  1.81466553E+00
  31   31   31     Mg   12  --   1.42808516E+02  1.18561326E+01  5.07023733E-01  1.80510120E+00
  32   32   32     Mg   12  --   1.39950788E+02  1.17539961E+01  4.89492731E-01  1.79610173E+00
  33   33   33     Mg   12  --   1.40571975E+02  1.16671859E+01  4.90155529E-01  1.79084192E+00
  34   34   34     Mg   12  --   1.31364407E+02  1.16011200E+01  8.47064737E-01  1.77999298E+00
  35   35   35     Mg   12  --   1.52679709E+02  1.18978724E+01  8.98770386E-01  1.73037014E+00
  36   36   36     Mg   12  --   1.33954047E+02  1.16551350E+01  7.56439832E-01  1.75583460E+00
  37   37   37     K    19  --   2.05429025E+02  1.86238169E+01  8.28031546E-01  8.75001932E+00
  38   38   38     Rb   37  --   2.85518316E+02  3.56595012E+01  9.61642659E-01  8.68400799E+00
  39   39   39     Rb   37  --   2.45662085E+02  3.64042652E+01  8.97513408E-01  8.72944356E+00
  40   40   40     Rb   37  --   2.51570739E+02  3.76516241E+01  9.12295358E-01  8.71722644E+00
  41   41   41     Rb   37  --   2.86521179E+02  4.09906444E+01  7.94247795E-01  8.67796777E+00
  42   42   42     Au   79  --   1.94151017E+02  7.72278769E+01 -2.10087728E+00  1.89241642E+01
  43   43   43     Au   79  --   1.78757216E+02  8.18897271E+01 -2.69754556E+00  1.89188206E+01
  44   44   44     Au   79  --   1.87387550E+02  7.85168561E+01 -2.10193892E+00  1.89344201E+01
  45   45   45     Au   79  --   1.89563608E+02  8.87645507E+01 -2.13476678E+00  1.89297125E+01
------------------------------------------------------------------------------------------------
  Sum                            4.48546332E+03  6.32679702E+02  3.86943366E-10  1.66000000E+02
```

critic2 took 36.8 s, reading the grids included, with 16 threads (AMD EPYC).

| Element | Valence | Mean N | Hirshfeld charge (e) | Bader charge (e) |
| --- | --- | --- | --- | --- |
| Rb | 9 | 8.702 | +0.298 | +0.820 |
| K | 9 | 8.750 | +0.250 | +0.809 |
| Mg | 2 | 1.783 | +0.217 | +1.612 |
| H | 1 | 1.137 | -0.137 | -0.646 |
| Au | 19 | 18.927 | +0.073 | -0.287 |

The nominal charges are oxidation states that were assumed with the composition, and not calculated, so they need not be this structure's. Against them the mean Bader charges are Rb +0.82 for +1 (82%), K +0.81 for +1 (81%), Mg +1.61 for +2 (81%), H -0.65 for -1 (65%) and Au -0.29 for +1 (the opposite sign).

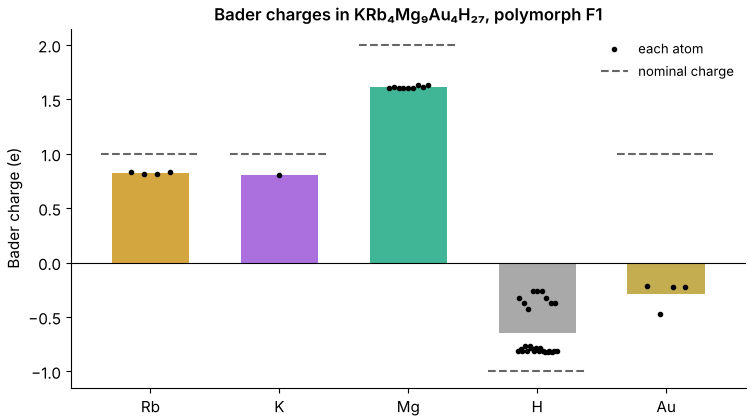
Ordering F1-1 (P1). The Bader charge of each atom (dots) and each element's mean (bars), with the assumed nominal charges (dashed).

Neighbours are pairs with no third atom in the sphere that they span, and within 1.2 times either atom's nearest distance, with each distance scaled by the two covalent radii. A contact with under a fifth of the density of the densest one between the same elements is left out, as is one whose line dips twice. Along each pair's straight line the density of all electrons was interpolated, and its least value found. That lies close to the bond critical point of an unbent bond. It is low where closed shells touch, and higher where electrons are shared. Its place divides the distance into two radii.

| Pair | Distance (Å) | In the cell | Least density (e/Å³) | First radius (Å) | Second radius (Å) |
| --- | --- | --- | --- | --- | --- |
| H17–Au3 | 1.627 | 1 | 0.971 | 0.52 | 1.11 |
| H11–Au4 | 1.628 | 1 | 0.969 | 0.52 | 1.11 |
| H14–Au1 | 1.629 | 1 | 0.965 | 0.52 | 1.11 |
| H26–Au3 | 1.648 | 1 | 0.908 | 0.53 | 1.12 |
| H5–Au1 | 1.651 | 1 | 0.899 | 0.54 | 1.11 |
| H23–Au4 | 1.652 | 1 | 0.897 | 0.55 | 1.11 |
| H20–Au2 | 1.660 | 1 | 0.887 | 0.53 | 1.13 |
| H2–Au2 | 1.680 | 1 | 0.848 | 0.54 | 1.14 |
| H8–Au2 | 1.785 | 1 | 0.670 | 0.59 | 1.20 |
| Mg4–H10 | 1.874 | 1 | 0.248 | 0.94 | 0.94 |
| Mg5–H10 | 1.875 | 1 | 0.243 | 0.94 | 0.94 |
| Mg3–H9 | 1.886 | 1 | 0.242 | 0.94 | 0.94 |
| Mg3–H6 | 1.888 | 1 | 0.240 | 0.94 | 0.94 |
| Mg6–H13 | 1.890 | 1 | 0.237 | 0.94 | 0.94 |
| Mg4–H16 | 1.893 | 1 | 0.240 | 0.93 | 0.97 |
| Mg5–H13 | 1.897 | 1 | 0.232 | 0.95 | 0.95 |
| Mg1–H3 | 1.901 | 1 | 0.232 | 0.93 | 0.97 |
| Mg6–H16 | 1.904 | 1 | 0.232 | 0.93 | 0.97 |
| Mg2–H6 | 1.905 | 1 | 0.229 | 0.93 | 0.97 |
| Mg2–H3 | 1.910 | 1 | 0.226 | 0.94 | 0.97 |
| Mg1–H9 | 1.911 | 1 | 0.227 | 0.94 | 0.97 |
| Mg8–H22 | 1.936 | 1 | 0.207 | 0.95 | 0.99 |
| Mg1–H19 | 1.937 | 1 | 0.194 | 0.97 | 0.97 |
| Mg9–H27 | 1.939 | 1 | 0.205 | 0.95 | 0.99 |
| Mg9–H24 | 1.945 | 1 | 0.200 | 0.95 | 0.99 |
| Mg9–H25 | 1.952 | 1 | 0.199 | 0.96 | 1.00 |
| Mg9–H22 | 1.952 | 1 | 0.197 | 0.96 | 1.00 |
| Mg2–H22 | 1.954 | 1 | 0.185 | 0.96 | 1.00 |
| Mg5–H21 | 1.956 | 1 | 0.190 | 0.96 | 1.00 |
| Mg6–H24 | 1.957 | 1 | 0.185 | 0.96 | 1.00 |
| Mg8–H19 | 1.958 | 1 | 0.198 | 0.96 | 1.00 |
| Mg7–H19 | 1.964 | 1 | 0.193 | 0.96 | 1.00 |
| Mg1–H7 | 1.966 | 1 | 0.196 | 0.96 | 1.00 |
| Mg7–H25 | 1.969 | 1 | 0.190 | 0.96 | 1.00 |
| Mg8–H24 | 1.970 | 1 | 0.191 | 0.97 | 1.00 |
| Mg4–H1 | 1.973 | 1 | 0.194 | 0.97 | 1.01 |
| Mg3–H7 | 1.974 | 1 | 0.197 | 0.97 | 1.01 |
| Mg2–H1 | 1.975 | 1 | 0.197 | 0.97 | 1.01 |
| Mg3–H4 | 1.976 | 1 | 0.197 | 0.97 | 1.01 |
| Mg4–H27 | 1.976 | 1 | 0.177 | 0.97 | 1.01 |
| Mg7–H21 | 1.976 | 1 | 0.190 | 0.97 | 1.01 |
| Mg7–H27 | 1.976 | 1 | 0.188 | 0.97 | 1.01 |
| Mg6–H18 | 1.977 | 1 | 0.194 | 0.97 | 1.01 |
| Mg9–H23 | 1.978 | 1 | 0.170 | 0.99 | 0.99 |
| Mg3–H25 | 1.980 | 1 | 0.176 | 0.97 | 1.01 |
| Mg1–H1 | 1.987 | 1 | 0.192 | 0.97 | 1.01 |
| Mg5–H4 | 1.989 | 1 | 0.186 | 0.97 | 1.01 |
| Mg2–H4 | 1.995 | 1 | 0.187 | 0.98 | 1.02 |
| Mg9–H5 | 1.995 | 1 | 0.162 | 0.98 | 1.02 |
| Mg4–H18 | 1.998 | 1 | 0.188 | 0.98 | 1.02 |
| Mg7–H26 | 2.000 | 1 | 0.158 | 0.98 | 1.02 |
| Mg6–H7 | 2.001 | 1 | 0.180 | 0.98 | 1.02 |
| Mg5–H12 | 2.003 | 1 | 0.183 | 0.98 | 1.02 |
| Mg5–H15 | 2.013 | 1 | 0.181 | 0.97 | 1.05 |
| Mg6–H15 | 2.014 | 1 | 0.181 | 0.97 | 1.05 |
| Mg2–H12 | 2.016 | 1 | 0.177 | 0.97 | 1.05 |
| Mg4–H12 | 2.018 | 1 | 0.181 | 0.97 | 1.05 |
| Mg3–H15 | 2.019 | 1 | 0.175 | 0.97 | 1.05 |
| Mg8–H21 | 2.026 | 1 | 0.173 | 0.97 | 1.05 |
| Mg1–H18 | 2.051 | 1 | 0.164 | 0.98 | 1.07 |
| Mg8–H2 | 2.112 | 1 | 0.172 | 0.99 | 1.12 |
| Mg7–H20 | 2.132 | 1 | 0.150 | 1.02 | 1.11 |
| Rb1–Au3 | 3.389 | 1 | 0.084 | 1.59 | 1.80 |
| Rb1–Au4 | 3.428 | 1 | 0.078 | 1.61 | 1.82 |
| K–H26 | 2.650 | 1 | 0.077 | 1.48 | 1.17 |
| K–H8 | 2.660 | 1 | 0.080 | 1.49 | 1.17 |
| K–H18 | 2.672 | 1 | 0.078 | 1.50 | 1.18 |
| K–H12 | 2.697 | 1 | 0.074 | 1.51 | 1.19 |
| K–H23 | 2.724 | 1 | 0.067 | 1.53 | 1.20 |
| K–H3 | 2.946 | 1 | 0.051 | 1.59 | 1.36 |
| Rb3–H7 | 2.705 | 1 | 0.094 | 1.57 | 1.14 |
| Rb4–H10 | 2.717 | 1 | 0.090 | 1.58 | 1.14 |
| Rb4–H3 | 2.742 | 1 | 0.085 | 1.59 | 1.15 |
| Rb2–H13 | 2.758 | 1 | 0.082 | 1.60 | 1.16 |
| Rb1–H15 | 2.837 | 1 | 0.071 | 1.65 | 1.19 |
| Rb2–H11 | 2.848 | 1 | 0.072 | 1.65 | 1.20 |
| Rb3–H20 | 2.848 | 1 | 0.073 | 1.62 | 1.22 |
| Rb2–H6 | 2.855 | 1 | 0.070 | 1.66 | 1.20 |
| Rb2–H17 | 2.859 | 1 | 0.073 | 1.63 | 1.23 |
| Rb2–H14 | 2.863 | 1 | 0.072 | 1.63 | 1.23 |
| Rb4–H17 | 2.864 | 1 | 0.062 | 1.66 | 1.20 |
| Rb3–H5 | 2.870 | 1 | 0.071 | 1.64 | 1.23 |
| Rb4–H11 | 2.894 | 1 | 0.059 | 1.68 | 1.22 |
| Rb4–H16 | 2.917 | 1 | 0.064 | 1.66 | 1.25 |
| Rb2–H9 | 2.954 | 1 | 0.059 | 1.68 | 1.27 |
| Rb2–H8 | 2.956 | 1 | 0.069 | 1.66 | 1.30 |
| Rb3–H4 | 2.957 | 1 | 0.059 | 1.69 | 1.27 |
| Rb3–H13 | 2.978 | 1 | 0.061 | 1.67 | 1.31 |
| Rb1–H8 | 2.991 | 1 | 0.061 | 1.67 | 1.32 |
| Rb3–H25 | 3.207 | 1 | 0.040 | 1.76 | 1.44 |
| Rb1–H21 | 3.227 | 1 | 0.036 | 1.77 | 1.45 |
| Rb1–Rb2 | 3.890 | 1 | 0.019 | 1.95 | 1.95 |
| Rb2–Rb3 | 3.937 | 1 | 0.019 | 1.97 | 1.97 |
| K–Rb4 | 3.754 | 1 | 0.019 | 1.80 | 1.95 |
| K–Rb3 | 3.975 | 1 | 0.014 | 1.91 | 2.07 |

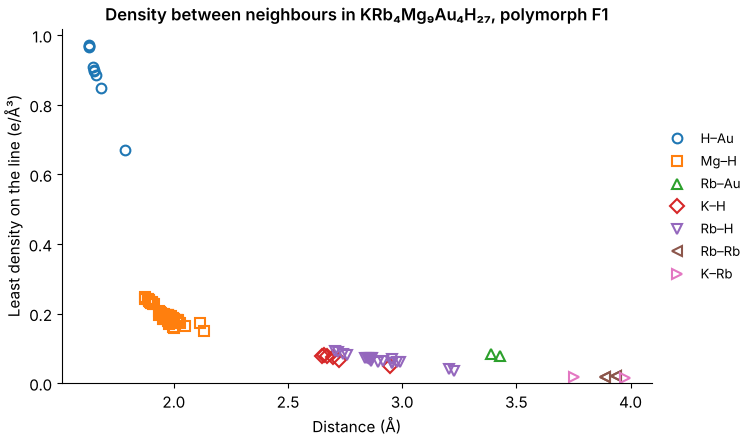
Ordering F1-1 (P1). The least electron density on the straight line between each pair of neighbours, against their distance.

This is the density in e/Å³ along the densest contact of each pair of elements, against the share of the way from the first atom to the second.

| Share | H–Au, 1.63 Å | Mg–H, 1.87 Å | Rb–Au, 3.39 Å | K–H, 2.66 Å | Rb–H, 2.71 Å | Rb–Rb, 3.94 Å | K–Rb, 3.75 Å |
| --- | --- | --- | --- | --- | --- | --- | --- |
| 0.15 | 1.4 | 21 | 4.59 | 4.97 | 12.3 | 2.99 | 3.22 |
| 0.20 | 1.19 | 9.47 | 2.18 | 3.51 | 3.76 | 1.48 | 1.51 |
| 0.25 | 1.05 | 4.05 | 1.17 | 2.2 | 2.19 | 0.658 | 0.593 |
| 0.30 | 0.977 | 1.73 | 0.569 | 1.19 | 1.34 | 0.268 | 0.22 |
| 0.35 | 0.989 | 0.78 | 0.268 | 0.61 | 0.771 | 0.107 | 0.0831 |
| 0.40 | 1.11 | 0.407 | 0.135 | 0.307 | 0.425 | 0.0457 | 0.0352 |
| 0.45 | 1.4 | 0.275 | 0.0882 | 0.163 | 0.235 | 0.0243 | 0.0204 |
| 0.50 | 1.96 | 0.248 | 0.0882 | 0.1 | 0.14 | 0.0192 | 0.0194 |
| 0.55 | 3.01 | 0.271 | 0.125 | 0.0807 | 0.1 | 0.0246 | 0.0298 |
| 0.60 | 4.88 | 0.321 | 0.208 | 0.0868 | 0.0952 | 0.0467 | 0.0619 |
| 0.65 | 8.06 | 0.394 | 0.382 | 0.113 | 0.117 | 0.109 | 0.145 |
| 0.70 | 13.3 | 0.495 | 0.778 | 0.162 | 0.167 | 0.272 | 0.347 |
| 0.75 | 23.3 | 0.639 | 1.77 | 0.239 | 0.251 | 0.665 | 0.804 |
| 0.80 | 56.7 | 0.841 | 4.51 | 0.368 | 0.392 | 1.49 | 1.69 |
| 0.85 | 192 | 1.12 | 11.9 | 0.587 | 0.637 | 3 | 3.37 |

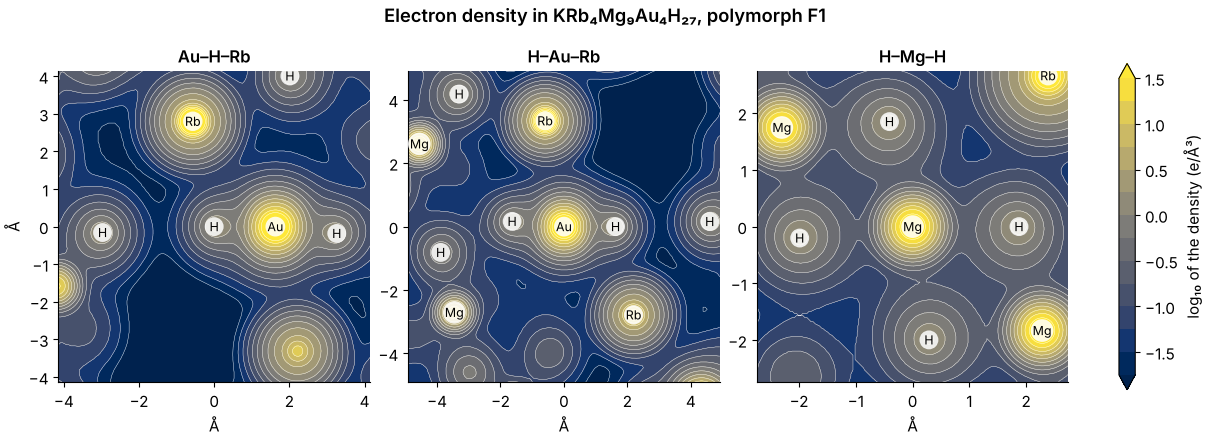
Ordering F1-1 (P1). The density of all electrons in planes through Au–H–Rb, H–Au–Rb and H–Mg–H, with contours a quarter of a decade apart. Atoms within 0.35 Å of a plane are labelled.

The electron localisation function, ELF, is near 1 where electrons pair, 0.5 in a uniform gas, and near 0 between closed shells. It was found from the smooth valence orbitals on a grid of 54×56×60 points, so it is only qualitative near a nucleus, and means nothing inside the cores. These are its values along the same lines.

| Share | H–Au | Mg–H | Rb–Au | K–H | Rb–H | Rb–Rb | K–Rb |
| --- | --- | --- | --- | --- | --- | --- | --- |
| 0.25 | 0.84 | 0.14 | 0.88 | 0.87 | 0.89 | 0.85 | 0.81 |
| 0.30 | 0.64 | 0.41 | 0.81 | 0.85 | 0.89 | 0.70 | 0.60 |
| 0.35 | 0.44 | 0.71 | 0.55 | 0.77 | 0.85 | 0.36 | 0.22 |
| 0.40 | 0.33 | 0.90 | 0.17 | 0.53 | 0.73 | 0.07 | 0.03 |
| 0.45 | 0.31 | 0.96 | 0.04 | 0.20 | 0.44 | 0.01 | 0.01 |
| 0.50 | 0.34 | 0.97 | 0.07 | 0.05 | 0.14 | 0.01 | 0.01 |
| 0.55 | 0.42 | 0.98 | 0.20 | 0.05 | 0.06 | 0.01 | 0.03 |
| 0.60 | 0.50 | 0.99 | 0.34 | 0.14 | 0.08 | 0.08 | 0.17 |
| 0.65 | 0.57 | 1.00 | 0.39 | 0.53 | 0.32 | 0.39 | 0.53 |
| 0.70 | 0.60 | 1.00 | 0.42 | 0.90 | 0.79 | 0.71 | 0.77 |
| 0.75 | 0.61 | 1.00 | 0.49 | 0.98 | 0.97 | 0.85 | 0.87 |

| Pair | Mean ELF where the density is least |
| --- | --- |
| H–Au | 0.52 |
| Mg–H | 0.89 |
| Rb–Au | 0.04 |
| K–H | 0.04 |
| Rb–H | 0.04 |
| Rb–Rb | 0.01 |
| K–Rb | 0.01 |

Only the outer shell of Mg counts in this ELF, which raises it beside that element even where a bond is ionic. A high value there doesn't show covalent bonding.

Its maxima above 0.6 that lie over 0.45 Å from every nucleus mark bonding pairs, lone pairs, or the closed outer shell of an anion or a cation. One this close to a heavy atom can lie inside its core. In a void with almost no density the function is unreliable. Those over 0.5 Å beyond the nearest atom's covalent radius aren't listed. This is the highest beside each site.

| Nearest site | ELF | Fractional position | Distance (Å) | Next nearest | Its distance (Å) |
| --- | --- | --- | --- | --- | --- |
| Rb1 | 0.90 | 0.481 0.214 0.600 | 0.76 | H2 | 2.72 |
| Rb2 | 0.90 | 0.204 0.321 0.167 | 0.78 | H11 | 2.28 |
| Rb3 | 0.90 | 0.093 0.411 0.750 | 0.77 | H20 | 2.69 |
| Rb4 | 0.90 | 0.870 0.321 0.150 | 0.77 | H11 | 2.47 |
| K | 0.88 | 0.963 0.179 0.500 | 0.69 | H8 | 2.53 |
| Au2 | 0.64 | 0.241 0.518 0.567 | 0.52 | H20 | 1.34 |
| Au3 | 0.64 | 0.222 0.125 0.767 | 0.52 | H26 | 1.39 |
| Au1 | 0.64 | 0.778 0.464 0.517 | 0.49 | H5 | 1.34 |
| Au4 | 0.64 | 0.870 0.161 0.817 | 0.50 | H11 | 1.38 |
| Mg8 | 0.63 | 0.389 0.643 0.600 | 1.09 | H2 | 1.66 |

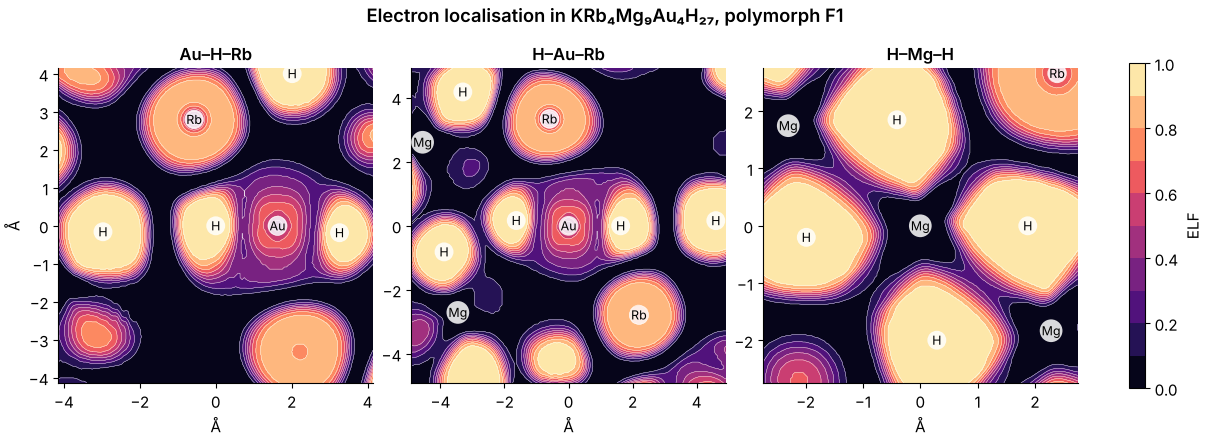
Ordering F1-1 (P1). The electron localisation function of the valence electrons in planes through Au–H–Rb, H–Au–Rb and H–Mg–H. Atoms within 0.35 Å of a plane are labelled, and values inside their cores mean nothing. Any specks or ragged edges where the density is low are numerical noise.

VASP averages an electron's electrostatic energy in the smooth density over a small sphere round each nucleus. Between atoms of one element, a lower energy tends to bind the core electrons more tightly. It isn't a core level, which also feels exchange and correlation, and the true shape of the atom's own shells inside its sphere. So calculated core levels can split by more or less. These are VASP's values in eV, with the atoms in order of atomic number.

```
 average (electrostatic) potential at core
       1 -33.2026       2 -34.6763       3 -33.0329       4 -33.3045       5 -34.7495
       6 -33.0268       7 -33.4239       8 -33.2163       9 -32.9591      10 -32.9432
      11 -34.4908      12 -33.3163      13 -33.0709      14 -34.5510      15 -33.3219
      16 -32.8510      17 -34.4052      18 -33.3849      19 -33.6238      20 -34.5663
      21 -33.5535      22 -33.7964      23 -34.9076      24 -33.7831      25 -33.7518
      26 -34.7568      27 -33.6759      28 -42.8187      29 -42.8553      30 -42.7981
      31 -42.7502      32 -42.7850      33 -42.8648      34 -43.3828      35 -43.5435
      36 -43.5272      37 -85.3703      38 -60.5132      39 -60.0160      40 -60.0520
      41 -60.1878      42 -98.3132      43 -98.6701      44 -98.3271      45 -98.4045
```

| Site | Energy at the core (eV) | Below the element's mean (eV) | Madelung potential of the Bader charges (V) | Of the nominal charges (V) |
| --- | --- | --- | --- | --- |
| K | -85.370 | 0.00 | -7.39 | -9.94 |
| Rb1 | -60.513 | +0.32 | -6.69 | -7.83 |
| Rb2 | -60.016 | -0.18 | -7.67 | -10.30 |
| Rb3 | -60.052 | -0.14 | -7.01 | -8.63 |
| Rb4 | -60.188 | 0.00 | -7.48 | -10.29 |
| Mg1 | -42.819 | -0.22 | -16.49 | -20.77 |
| Mg2 | -42.855 | -0.18 | -16.60 | -21.09 |
| Mg3 | -42.798 | -0.24 | -16.43 | -20.87 |
| Mg4 | -42.750 | -0.29 | -16.38 | -21.52 |
| Mg5 | -42.785 | -0.25 | -16.51 | -21.09 |
| Mg6 | -42.865 | -0.17 | -16.48 | -21.32 |
| Mg7 | -43.383 | +0.35 | -15.63 | -19.97 |
| Mg8 | -43.544 | +0.51 | -15.20 | -18.50 |
| Mg9 | -43.527 | +0.49 | -16.36 | -22.03 |
| H1 | -33.203 | -0.51 | +11.62 | +13.86 |
| H2 | -34.676 | +0.96 | +1.80 | +11.37 |
| H3 | -33.033 | -0.68 | +10.33 | +12.45 |
| H4 | -33.304 | -0.41 | +11.55 | +13.40 |
| H5 | -34.749 | +1.03 | +3.18 | +10.45 |
| H6 | -33.027 | -0.69 | +9.69 | +12.64 |
| H7 | -33.424 | -0.29 | +12.06 | +14.51 |
| H8 | -33.216 | -0.50 | +1.22 | +8.13 |
| H9 | -32.959 | -0.76 | +9.47 | +12.19 |
| H10 | -32.943 | -0.77 | +10.28 | +12.20 |
| H11 | -34.491 | +0.77 | +0.50 | +9.27 |
| H12 | -33.316 | -0.40 | +11.60 | +13.32 |
| H13 | -33.071 | -0.65 | +10.44 | +12.54 |
| H14 | -34.551 | +0.83 | +0.89 | +8.84 |
| H15 | -33.322 | -0.39 | +11.55 | +13.54 |
| H16 | -32.851 | -0.87 | +9.93 | +11.58 |
| H17 | -34.405 | +0.69 | +0.46 | +9.18 |
| H18 | -33.385 | -0.33 | +11.62 | +13.17 |
| H19 | -33.624 | -0.09 | +12.53 | +15.99 |
| H20 | -34.566 | +0.85 | +1.80 | +11.03 |
| H21 | -33.553 | -0.16 | +12.17 | +14.94 |
| H22 | -33.796 | +0.08 | +12.10 | +14.38 |
| H23 | -34.908 | +1.19 | +3.42 | +11.57 |
| H24 | -33.783 | +0.07 | +12.18 | +14.13 |
| H25 | -33.752 | +0.04 | +12.07 | +14.05 |
| H26 | -34.757 | +1.04 | +3.15 | +11.66 |
| H27 | -33.676 | -0.04 | +11.91 | +12.92 |
| Au1 | -98.313 | -0.12 | -1.09 | -13.62 |
| Au2 | -98.670 | +0.24 | +0.77 | -13.02 |
| Au3 | -98.327 | -0.10 | -1.15 | -12.26 |
| Au4 | -98.404 | -0.02 | -1.08 | -12.16 |

The Madelung potentials are Ewald sums over point charges at the other nuclei. A higher one binds electrons more tightly, but it leaves out the atom's own charge and the shapes of its neighbours, so it need not follow small shifts. Their energy, E = ½ Σ qV, is -4.82 eV per atom with the Bader charges and -8.95 with the nominal ones.

### Ordering F1-2 (P1)

The cell has 45 atoms, and these vectors in Å, which fix the axes x, y and z and all fractional coordinates: a₁ = (8.7421, 0.0190, -0.0008); a₂ = (-0.3016, 9.4065, 0.0139); a₃ = (-4.3683, -2.7900, 8.0903). The density is that of r²SCAN+rVV10 in VASP at 600 eV, on a 2×2×2 mesh of k-points, and is tabulated on a grid of 150×160×162 points.

```
       N       E                     dE             d eps       ncg     rms          rms(c)
DAV:   1     0.207388211555E+04    0.20739E+04   -0.78923E+04  2232   0.143E+03
DAV:   2     0.652234279267E+02   -0.20087E+04   -0.18407E+04  2760   0.530E+02
DAV:   3    -0.421594784172E+03   -0.48682E+03   -0.46457E+03  3648   0.330E+02
DAV:   4    -0.480624478070E+03   -0.59030E+02   -0.58246E+02  3600   0.157E+02
DAV:   5    -0.486146572422E+03   -0.55221E+01   -0.55096E+01  3608   0.404E+01
DAV:   6    -0.487382816541E+03   -0.12362E+01   -0.12356E+01  3752   0.127E+01    0.240E+02
DAV:   7    -0.419954795731E+03    0.67428E+02   -0.19220E+01  3312   0.359E+01    0.109E+02
DAV:   8    -0.416311092529E+03    0.36437E+01   -0.49737E+00  3968   0.121E+01    0.229E+01
DAV:   9    -0.415472607865E+03    0.83848E+00   -0.85613E-01  3856   0.528E+00    0.210E+01
DAV:  10    -0.409680068228E+03    0.57925E+01   -0.10795E+01  3776   0.274E+01    0.174E+01
DAV:  11    -0.409375841998E+03    0.30423E+00   -0.41378E+00  3416   0.811E+00    0.168E+01
DAV:  12    -0.408842878805E+03    0.53296E+00   -0.13067E+00  3520   0.130E+01    0.560E+00
DAV:  13    -0.408485943013E+03    0.35694E+00   -0.83373E-01  3304   0.480E+00    0.205E+00
DAV:  14    -0.408517751731E+03   -0.31809E-01   -0.31111E-01  3744   0.278E+00    0.211E+00
DAV:  15    -0.408515057666E+03    0.26941E-02   -0.22841E-02  3672   0.108E+00    0.160E+00
DAV:  16    -0.408516005772E+03   -0.94811E-03   -0.36871E-02  3512   0.140E+00    0.936E-01
DAV:  17    -0.408519770958E+03   -0.37652E-02   -0.16589E-02  3520   0.660E-01    0.783E-01
DAV:  18    -0.408517398034E+03    0.23729E-02   -0.34687E-03  3824   0.526E-01    0.644E-01
DAV:  19    -0.408517428717E+03   -0.30683E-04   -0.30944E-03  3664   0.423E-01    0.579E-01
DAV:  20    -0.408517623467E+03   -0.19475E-03   -0.77994E-04  3840   0.191E-01    0.377E-01
DAV:  21    -0.408517478881E+03    0.14459E-03   -0.52728E-04  3544   0.229E-01    0.163E-01
DAV:  22    -0.408517396303E+03    0.82578E-04   -0.79785E-04  3656   0.292E-01    0.360E-01
DAV:  23    -0.408517416991E+03   -0.20688E-04   -0.20637E-04  2920   0.843E-02    0.290E-01
DAV:  24    -0.408517404013E+03    0.12978E-04   -0.11638E-05  1920   0.496E-02
   1 F= -.40851740E+03 E0= -.40851740E+03  d E =-.973031E-33
```

This is critic2's table, with the atoms in order of atomic number. Volumes are in bohr³, each of 0.14818 Å³. The last column has the valence electrons in each basin, and the columns cp, ncp and mult, which label the sites, aren't used. Nor are Pop and Lap, the sums of the whole density and its Laplacian, which the cusps spoil.

```
* Integrated atomic properties
# Integrable properties 1 to 4
# Id   cp   ncp   Name  Z   mult     Volume            Pop             Lap          electrons
  1    1    1      H    1   --   1.12271569E+02  1.83170563E+00 -5.72256144E-02  1.81279126E+00
  2    2    2      H    1   --   6.98144967E+01  1.32862709E+00  3.02970121E+00  1.32445161E+00
  3    3    3      H    1   --   1.01203790E+02  1.80665819E+00 -8.42284201E-01  1.79092260E+00
  4    4    4      H    1   --   8.94049902E+01  1.82972674E+00  1.63010669E-01  1.81144807E+00
  5    5    5      H    1   --   6.04696761E+01  1.38257744E+00  3.91858982E-01  1.37710113E+00
  6    6    6      H    1   --   9.50812959E+01  1.78288789E+00  5.39542694E-01  1.76687613E+00
  7    7    7      H    1   --   8.45036244E+01  1.83061558E+00  1.82756310E-01  1.81229700E+00
  8    8    8      H    1   --   8.38849113E+01  1.42090905E+00  5.07701704E-01  1.42143906E+00
  9    9    9      H    1   --   9.44852130E+01  1.77682448E+00  8.39854430E-02  1.76077468E+00
  10   10   10     H    1   --   1.02338864E+02  1.80159102E+00  2.58637884E-01  1.78427097E+00
  11   11   11     H    1   --   7.60071831E+01  1.25756373E+00  1.54783921E-01  1.25784695E+00
  12   12   12     H    1   --   8.76648644E+01  1.83201942E+00  2.43816602E-01  1.81484168E+00
  13   13   13     H    1   --   9.74602211E+01  1.80661000E+00 -2.10360744E+00  1.79069163E+00
  14   14   14     H    1   --   6.92144617E+01  1.26250286E+00  9.44177353E-02  1.26283453E+00
  15   15   15     H    1   --   9.00198699E+01  1.83390427E+00  9.24444850E-02  1.81690699E+00
  16   16   16     H    1   --   1.04118503E+02  1.79879412E+00 -9.04774977E-02  1.78205858E+00
  17   17   17     H    1   --   7.31411531E+01  1.25693847E+00  7.14793371E-01  1.25718545E+00
  18   18   18     H    1   --   8.72156533E+01  1.82951694E+00  1.88601245E-01  1.81218575E+00
  19   19   19     H    1   --   8.95346215E+01  1.84552278E+00 -1.73671040E-01  1.82535008E+00
  20   20   20     H    1   --   5.99304132E+01  1.32864369E+00  3.93239094E+00  1.32510378E+00
  21   21   21     H    1   --   8.61162255E+01  1.83745157E+00  2.84483209E-01  1.81929823E+00
  22   22   22     H    1   --   8.92644911E+01  1.83536324E+00 -7.94814365E-01  1.81516103E+00
  23   23   23     H    1   --   5.97938000E+01  1.38519193E+00  2.93054765E-01  1.37929844E+00
  24   24   24     H    1   --   8.76360978E+01  1.83737513E+00 -2.66524785E+00  1.81813837E+00
  25   25   25     H    1   --   8.32525784E+01  1.83366954E+00  2.08946288E+00  1.81503485E+00
  26   26   26     H    1   --   5.63162241E+01  1.37588969E+00 -2.91053051E-01  1.37109685E+00
  27   27   27     H    1   --   8.43626532E+01  1.83040011E+00 -1.58137343E+00  1.81166709E+00
  28   28   28     Mg   12  --   4.12603889E+01  1.02776265E+01 -2.57405600E-01  3.92322499E-01
  29   29   29     Mg   12  --   4.12138528E+01  1.02890278E+01 -1.42253014E-01  3.89768465E-01
  30   30   30     Mg   12  --   4.07817507E+01  1.04063003E+01 -2.96059146E-01  3.97933234E-01
  31   31   31     Mg   12  --   4.09306562E+01  1.03759728E+01 -3.83137838E-01  3.99248190E-01
  32   32   32     Mg   12  --   4.09141340E+01  1.03127952E+01 -1.07762895E-01  3.92121052E-01
  33   33   33     Mg   12  --   4.13661106E+01  1.03297616E+01 -2.04896166E-01  3.93506360E-01
  34   34   34     Mg   12  --   4.10611645E+01  1.02969322E+01  1.21254839E+00  3.71113670E-01
  35   35   35     Mg   12  --   4.55307406E+01  1.05084990E+01  1.07829712E+00  3.82176947E-01
  36   36   36     Mg   12  --   4.11066871E+01  1.02782775E+01  1.93818921E+00  3.70588661E-01
  37   37   37     K    19  --   1.41102896E+02  1.79658515E+01 -1.35772241E+00  8.18152284E+00
  38   38   38     Rb   37  --   2.12850408E+02  3.50607573E+01 -1.29312232E+00  8.16440601E+00
  39   39   39     Rb   37  --   1.78494818E+02  3.50437002E+01  1.84540008E+00  8.20242656E+00
  40   40   40     Rb   37  --   1.81759211E+02  3.73046387E+01 -1.29679028E+01  8.18989334E+00
  41   41   41     Rb   37  --   2.03551180E+02  3.49061171E+01  2.03076352E+00  8.17121431E+00
  42   42   42     Au   79  --   2.33624918E+02  7.87054549E+01 -8.04384246E-01  1.92273354E+01
  43   43   43     Au   79  --   2.33369074E+02  7.59488112E+01  4.74846893E+00  1.94815539E+01
  44   44   44     Au   79  --   2.28529632E+02  8.01291440E+01 -1.52607647E+00  1.92306124E+01
  45   45   45     Au   79  --   2.29984502E+02  7.87017172E+01  1.84136606E+00  1.92251834E+01
------------------------------------------------------------------------------------------------
  Sum                            4.49193957E+03  6.11620866E+02  3.43569617E-12  1.66000000E+02
```

critic2 took 18.8 s, reading the grids included, with 16 threads (Intel(R) Xeon(R) Processor).

The basins hold 166.000 of the cell's 166 valence electrons, and fill 665.64 of its 665.64 Å³. An atom's charge is the valence count that the calculation gives it, less the electrons N in its basin. Its radius is that of a sphere of the basin's volume.

| Site | Atoms | Fractional position | Valence | N | Charge (e) | Volume (Å³) | Radius (Å) |
| --- | --- | --- | --- | --- | --- | --- | --- |
| K | 1 | 0.284 0.295 0.174 | 9 | 8.181 | +0.819 | 20.91 | 1.71 |
| Rb1 | 1 | 0.464 0.133 0.542 | 9 | 8.164 | +0.836 | 31.54 | 1.96 |
| Rb2 | 1 | 0.926 0.127 0.434 | 9 | 8.202 | +0.798 | 26.45 | 1.85 |
| Rb3 | 1 | 0.127 0.483 0.822 | 9 | 8.190 | +0.810 | 26.93 | 1.86 |
| Rb4 | 1 | 0.769 0.326 0.121 | 9 | 8.171 | +0.829 | 30.16 | 1.93 |
| Mg1 | 1 | 0.545 0.883 0.015 | 2 | 0.392 | +1.608 | 6.11 | 1.13 |
| Mg2 | 1 | 0.878 0.880 0.014 | 2 | 0.390 | +1.610 | 6.11 | 1.13 |
| Mg3 | 1 | 0.214 0.883 0.018 | 2 | 0.398 | +1.602 | 6.04 | 1.13 |
| Mg4 | 1 | 0.816 0.726 0.231 | 2 | 0.399 | +1.601 | 6.07 | 1.13 |
| Mg5 | 1 | 0.154 0.729 0.239 | 2 | 0.392 | +1.608 | 6.06 | 1.13 |
| Mg6 | 1 | 0.488 0.724 0.238 | 2 | 0.394 | +1.607 | 6.13 | 1.14 |
| Mg7 | 1 | 0.185 0.783 0.618 | 2 | 0.371 | +1.629 | 6.08 | 1.13 |
| Mg8 | 1 | 0.502 0.718 0.618 | 2 | 0.382 | +1.618 | 6.75 | 1.17 |
| Mg9 | 1 | 0.842 0.792 0.626 | 2 | 0.371 | +1.629 | 6.09 | 1.13 |
| H1 | 1 | 0.701 0.736 0.003 | 1 | 1.813 | -0.813 | 16.64 | 1.58 |
| H2 | 1 | 0.452 0.483 0.535 | 1 | 1.325 | -0.325 | 10.35 | 1.35 |
| H3 | 1 | 0.740 0.020 0.061 | 1 | 1.791 | -0.791 | 15.00 | 1.53 |
| H4 | 1 | 0.040 0.736 0.008 | 1 | 1.811 | -0.811 | 13.25 | 1.47 |
| H5 | 1 | 0.822 0.587 0.642 | 1 | 1.377 | -0.377 | 8.96 | 1.29 |
| H6 | 1 | 0.061 0.016 0.034 | 1 | 1.767 | -0.767 | 14.09 | 1.50 |
| H7 | 1 | 0.372 0.738 0.009 | 1 | 1.812 | -0.812 | 12.52 | 1.44 |
| H8 | 1 | 0.165 0.286 0.391 | 1 | 1.421 | -0.421 | 12.43 | 1.44 |
| H9 | 1 | 0.396 0.020 0.046 | 1 | 1.761 | -0.761 | 14.00 | 1.50 |
| H10 | 1 | 0.970 0.597 0.210 | 1 | 1.784 | -0.784 | 15.17 | 1.54 |
| H11 | 1 | 0.964 0.303 0.944 | 1 | 1.258 | -0.258 | 11.26 | 1.39 |
| H12 | 1 | 0.996 0.877 0.248 | 1 | 1.815 | -0.815 | 12.99 | 1.46 |
| H13 | 1 | 0.293 0.589 0.193 | 1 | 1.791 | -0.791 | 14.44 | 1.51 |
| H14 | 1 | 0.615 0.267 0.346 | 1 | 1.263 | -0.263 | 10.26 | 1.35 |
| H15 | 1 | 0.334 0.877 0.251 | 1 | 1.817 | -0.817 | 13.34 | 1.47 |
| H16 | 1 | 0.634 0.590 0.205 | 1 | 1.782 | -0.782 | 15.43 | 1.54 |
| H17 | 1 | 0.396 0.306 0.956 | 1 | 1.257 | -0.257 | 10.84 | 1.37 |
| H18 | 1 | 0.662 0.874 0.250 | 1 | 1.812 | -0.812 | 12.92 | 1.46 |
| H19 | 1 | 0.434 0.833 0.778 | 1 | 1.825 | -0.825 | 13.27 | 1.47 |
| H20 | 1 | 0.085 0.546 0.534 | 1 | 1.325 | -0.325 | 8.88 | 1.28 |
| H21 | 1 | 0.293 0.800 0.480 | 1 | 1.819 | -0.819 | 12.76 | 1.45 |
| H22 | 1 | 0.742 0.814 0.774 | 1 | 1.815 | -0.815 | 13.23 | 1.47 |
| H23 | 1 | 0.829 0.000 0.624 | 1 | 1.379 | -0.379 | 8.86 | 1.28 |
| H24 | 1 | 0.592 0.758 0.475 | 1 | 1.818 | -0.818 | 12.99 | 1.46 |
| H25 | 1 | 0.090 0.801 0.772 | 1 | 1.815 | -0.815 | 12.34 | 1.43 |
| H26 | 1 | 0.186 0.001 0.638 | 1 | 1.371 | -0.371 | 8.35 | 1.26 |
| H27 | 1 | 0.935 0.782 0.475 | 1 | 1.812 | -0.812 | 12.50 | 1.44 |
| Au1 | 1 | 0.711 0.431 0.488 | 19 | 19.227 | -0.227 | 34.62 | 2.02 |
| Au2 | 1 | 0.249 0.479 0.512 | 19 | 19.482 | -0.482 | 34.58 | 2.02 |
| Au3 | 1 | 0.292 0.148 0.807 | 19 | 19.231 | -0.231 | 33.86 | 2.01 |
| Au4 | 1 | 0.907 0.145 0.795 | 19 | 19.225 | -0.225 | 34.08 | 2.01 |

For an error bar the charges were found again in r²SCAN with lighter settings: 500 eV, a 2×2×2 mesh, a grid of 120×144×144 points and no rVV10.

```
* Integrated atomic properties
# Integrable properties 1 to 4
# Id   cp   ncp   Name  Z   mult     Volume            Pop             Lap          electrons
  1    1    1      H    1   --   1.12182908E+02  1.83164366E+00 -1.66173523E-01  1.81365716E+00
  2    2    2      H    1   --   6.85457596E+01  1.32010480E+00 -7.01640613E+00  1.31638642E+00
  3    3    3      H    1   --   1.01249582E+02  1.80828402E+00 -1.04938393E+00  1.79172328E+00
  4    4    4      H    1   --   8.93095521E+01  1.82903626E+00  5.43524770E-02  1.81094167E+00
  5    5    5      H    1   --   6.07201509E+01  1.38573634E+00 -1.68267864E+00  1.38123622E+00
  6    6    6      H    1   --   9.52530083E+01  1.78510377E+00 -6.17988319E-01  1.76826029E+00
  7    7    7      H    1   --   8.41888427E+01  1.82955785E+00  2.66708548E-01  1.81135239E+00
  8    8    8      H    1   --   8.39119642E+01  1.42630809E+00 -7.42443185E-01  1.42382618E+00
  9    9    9      H    1   --   9.46732325E+01  1.77946060E+00  1.08664667E+00  1.76248892E+00
  10   10   10     H    1   --   1.02476195E+02  1.80306167E+00  2.31109491E-01  1.78532175E+00
  11   11   11     H    1   --   7.68014223E+01  1.26450462E+00  8.95401948E-02  1.26426467E+00
  12   12   12     H    1   --   8.74694736E+01  1.83123152E+00  9.65203478E-02  1.81396655E+00
  13   13   13     H    1   --   9.76747274E+01  1.80871322E+00 -8.31628999E+00  1.79197080E+00
  14   14   14     H    1   --   6.93206498E+01  1.26845651E+00  1.84375308E-01  1.26805276E+00
  15   15   15     H    1   --   8.99785128E+01  1.83383364E+00 -2.42829109E-01  1.81669692E+00
  16   16   16     H    1   --   1.04275206E+02  1.80064384E+00  6.64414487E-01  1.78342362E+00
  17   17   17     H    1   --   7.32910463E+01  1.26209896E+00 -2.01371179E+00  1.26193185E+00
  18   18   18     H    1   --   8.70146070E+01  1.82881060E+00  3.43037811E-01  1.81140671E+00
  19   19   19     H    1   --   8.93295701E+01  1.84394800E+00 -5.47389993E-01  1.82493840E+00
  20   20   20     H    1   --   5.91863813E+01  1.32279840E+00 -1.74514526E+00  1.31936762E+00
  21   21   21     H    1   --   8.61902661E+01  1.83741371E+00  7.82039781E-01  1.81977328E+00
  22   22   22     H    1   --   8.90683107E+01  1.83463715E+00 -3.01082450E-01  1.81553352E+00
  23   23   23     H    1   --   6.01608885E+01  1.38921366E+00 -1.43595405E+00  1.38391014E+00
  24   24   24     H    1   --   8.73767174E+01  1.83625679E+00 -1.01064861E+00  1.81781752E+00
  25   25   25     H    1   --   8.32880015E+01  1.83371325E+00 -3.30252629E+00  1.81582842E+00
  26   26   26     H    1   --   5.65832302E+01  1.37943190E+00 -3.84995524E-01  1.37499806E+00
  27   27   27     H    1   --   8.42705316E+01  1.82995723E+00 -4.30701036E+00  1.81192947E+00
  28   28   28     Mg   12  --   4.11528420E+01  1.03342810E+01  8.12378964E-02  3.92091310E-01
  29   29   29     Mg   12  --   4.11211213E+01  1.02462848E+01  6.35009229E-02  3.89587637E-01
  30   30   30     Mg   12  --   4.07251504E+01  1.03534080E+01  6.24662394E-01  3.97926714E-01
  31   31   31     Mg   12  --   4.08824509E+01  1.02770571E+01  1.79766582E-01  3.99447031E-01
  32   32   32     Mg   12  --   4.08463236E+01  1.02845434E+01  4.69597996E-01  3.92074548E-01
  33   33   33     Mg   12  --   4.12732013E+01  1.02219314E+01 -2.16853298E-01  3.93377515E-01
  34   34   34     Mg   12  --   4.10766598E+01  1.04656115E+01  1.63572671E+00  3.71192591E-01
  35   35   35     Mg   12  --   4.53640660E+01  1.03025899E+01 -3.77311593E-01  3.81465216E-01
  36   36   36     Mg   12  --   4.10718931E+01  1.09407896E+01  9.56409478E+00  3.69821351E-01
  37   37   37     K    19  --   1.41219309E+02  1.81605769E+01 -1.09732118E+00  8.18031243E+00
  38   38   38     Rb   37  --   2.12736026E+02  3.53556044E+01  8.40066539E+00  8.16239577E+00
  39   39   39     Rb   37  --   1.78989790E+02  3.49195491E+01  1.12093606E+01  8.20267967E+00
  40   40   40     Rb   37  --   1.82553149E+02  3.47126092E+01 -1.09966972E+00  8.19044659E+00
  41   41   41     Rb   37  --   2.03660542E+02  3.51800846E+01 -4.68086168E+00  8.17031805E+00
  42   42   42     Au   79  --   2.33091649E+02  8.23382386E+01  1.74576810E+01  1.92174482E+01
  43   43   43     Au   79  --   2.35122685E+02  8.42729373E+01  1.38221068E+01  1.94925992E+01
  44   44   44     Au   79  --   2.28169860E+02  8.04206058E+01 -6.59144362E+00  1.92216383E+01
  45   45   45     Au   79  --   2.29092114E+02  7.81901522E+01 -1.83610280E+01  1.92141741E+01
------------------------------------------------------------------------------------------------
  Sum                            4.49193957E+03  6.21780815E+02  1.93267624E-12  1.66000001E+02
```

critic2 took 8.4 s, reading the grids included, with 16 threads (AMD EPYC).

Then they were found with those settings in the hybrid HSE06.

```
       N       E                     dE             d eps       ncg     rms          rms(c)
DAV:   1    -0.148886344055E+03   -0.14889E+03   -0.31197E+00  2384   0.168E+01    0.876E+00
DAV:   2    -0.148932932343E+03   -0.46588E-01   -0.31234E-01  2732   0.245E+00    0.112E+01
DAV:   3    -0.148931616239E+03    0.13161E-02   -0.22322E-02  2596   0.102E+00    0.793E+00
DAV:   4    -0.148928604674E+03    0.30116E-02   -0.89728E-03  2360   0.601E-01    0.587E+00
DAV:   5    -0.148927552276E+03    0.10524E-02   -0.40654E-03  1744   0.394E-01    0.432E+00
DAV:   6    -0.148927131406E+03    0.42087E-03   -0.22970E-03  1464   0.306E-01    0.324E+00
DAV:   7    -0.148926915388E+03    0.21602E-03   -0.68102E-04  1056   0.278E-01    0.248E+00
DAV:   8    -0.148926829150E+03    0.86238E-04   -0.82916E-04  1032   0.247E-01    0.182E+00
DAV:   9    -0.148926807469E+03    0.21681E-04   -0.55961E-04   960   0.281E-01    0.139E+00
DAV:  10    -0.148926818555E+03   -0.11086E-04   -0.52897E-04   960   0.219E-01    0.103E+00
DAV:  11    -0.148926840795E+03   -0.22241E-04   -0.39472E-04   904   0.244E-01    0.788E-01
DAV:  12    -0.148926866007E+03   -0.25211E-04   -0.32953E-04   932   0.185E-01    0.576E-01
DAV:  13    -0.148926888592E+03   -0.22585E-04   -0.24133E-04   880   0.193E-01    0.439E-01
DAV:  14    -0.148926907405E+03   -0.18813E-04   -0.18998E-04   876   0.149E-01
   1 F= -.14892691E+03 E0= -.14892691E+03  d E =-.836088E-54
```

```
* Integrated atomic properties
# Integrable properties 1 to 4
# Id   cp   ncp   Name  Z   mult     Volume            Pop             Lap          electrons
  1    1    1      H    1   --   1.11998896E+02  1.82480366E+00 -1.63777267E-01  1.80605368E+00
  2    2    2      H    1   --   6.88564590E+01  1.31790584E+00 -6.23826806E+00  1.31383906E+00
  3    3    3      H    1   --   1.01082881E+02  1.80040332E+00 -9.94751629E-01  1.78463661E+00
  4    4    4      H    1   --   8.89827137E+01  1.82137978E+00  1.22008266E-01  1.80311978E+00
  5    5    5      H    1   --   6.08722412E+01  1.38549456E+00 -1.59038803E+00  1.38015196E+00
  6    6    6      H    1   --   9.51312851E+01  1.77825761E+00 -5.24268938E-01  1.76214739E+00
  7    7    7      H    1   --   8.39355415E+01  1.82187644E+00  2.55196968E-01  1.80360309E+00
  8    8    8      H    1   --   8.39606301E+01  1.42177730E+00 -7.26070020E-01  1.42177690E+00
  9    9    9      H    1   --   9.44766984E+01  1.77256612E+00  9.04627663E-01  1.75639493E+00
  10   10   10     H    1   --   1.02129246E+02  1.79561288E+00  1.66319860E-01  1.77816451E+00
  11   11   11     H    1   --   7.73417971E+01  1.26633796E+00  7.89236350E-02  1.26637707E+00
  12   12   12     H    1   --   8.72141120E+01  1.82351050E+00  1.24827929E-01  1.80633698E+00
  13   13   13     H    1   --   9.74076297E+01  1.80091747E+00 -1.00303931E+01  1.78483514E+00
  14   14   14     H    1   --   6.96042311E+01  1.26976686E+00  1.53708062E-01  1.26968212E+00
  15   15   15     H    1   --   8.96830263E+01  1.82595439E+00 -2.15836720E-01  1.80897223E+00
  16   16   16     H    1   --   1.04027697E+02  1.79403143E+00  8.26851386E-01  1.77716479E+00
  17   17   17     H    1   --   7.37873019E+01  1.26392974E+00 -1.83044638E+00  1.26395447E+00
  18   18   18     H    1   --   8.67158769E+01  1.82097140E+00  3.40860534E-01  1.80363407E+00
  19   19   19     H    1   --   8.91296384E+01  1.83633751E+00 -4.82851591E-01  1.81639078E+00
  20   20   20     H    1   --   5.93328996E+01  1.32148579E+00 -5.07714572E-01  1.31792072E+00
  21   21   21     H    1   --   8.59774280E+01  1.83077635E+00  1.23237003E-01  1.81270444E+00
  22   22   22     H    1   --   8.87368506E+01  1.82675573E+00  6.29270387E-01  1.80670520E+00
  23   23   23     H    1   --   6.02413502E+01  1.38745881E+00 -1.39494002E+00  1.38170094E+00
  24   24   24     H    1   --   8.70823977E+01  1.82856651E+00 -9.05590825E-01  1.80942279E+00
  25   25   25     H    1   --   8.29858891E+01  1.82570827E+00 -2.88796234E+00  1.80713879E+00
  26   26   26     H    1   --   5.66824595E+01  1.37801607E+00 -4.18360284E-01  1.37331197E+00
  27   27   27     H    1   --   8.39868784E+01  1.82248006E+00 -3.74130972E+00  1.80378089E+00
  28   28   28     Mg   12  --   4.17596832E+01  1.03521199E+01  1.71009398E-01  4.08989890E-01
  29   29   29     Mg   12  --   4.17186356E+01  1.02639873E+01 -1.05883589E-02  4.06339406E-01
  30   30   30     Mg   12  --   4.13259644E+01  1.03714937E+01  6.11451368E-01  4.14953776E-01
  31   31   31     Mg   12  --   4.14835628E+01  1.02949894E+01  2.00747661E-01  4.16279613E-01
  32   32   32     Mg   12  --   4.14444513E+01  1.03023306E+01  4.26247847E-01  4.08917318E-01
  33   33   33     Mg   12  --   4.18918586E+01  1.02397895E+01 -2.51992981E-01  4.10323504E-01
  34   34   34     Mg   12  --   4.15602528E+01  1.04826481E+01  9.04016369E-01  3.87298612E-01
  35   35   35     Mg   12  --   4.59042950E+01  1.03200156E+01 -4.24975277E-01  3.97823669E-01
  36   36   36     Mg   12  --   4.15431430E+01  1.09574509E+01  7.91296134E+00  3.85556558E-01
  37   37   37     K    19  --   1.41425458E+02  1.81642531E+01 -7.58710159E-01  8.18424586E+00
  38   38   38     Rb   37  --   2.13389747E+02  3.53580331E+01  9.03382167E+00  8.16486697E+00
  39   39   39     Rb   37  --   1.79176797E+02  3.49249319E+01  1.11780055E+01  8.20771159E+00
  40   40   40     Rb   37  --   1.82738500E+02  3.47177467E+01 -2.34562743E+00  8.19497909E+00
  41   41   41     Rb   37  --   2.04252016E+02  3.51846475E+01 -3.38244936E+00  8.17498637E+00
  42   42   42     Au   79  --   2.31986131E+02  8.23274154E+01  1.54927984E+01  1.92099852E+01
  43   43   43     Au   79  --   2.33876183E+02  8.42641879E+01  1.52739754E+01  1.94855593E+01
  44   44   44     Au   79  --   2.27081425E+02  8.04103864E+01 -6.68749772E+00  1.92144986E+01
  45   45   45     Au   79  --   2.28017411E+02  7.81800472E+01 -1.84160958E+01  1.92067642E+01
------------------------------------------------------------------------------------------------
  Sum                            4.49193957E+03  6.21779557E+02  7.11963821E-12  1.66000001E+02
```

The error bar is the root of the sum of the squares of the two changes in each element's mean. It covers the settings and the choice between these two functionals, and not the choice of how to divide space. The runs have the same k-points, so it doesn't cover those either.

| Element | First run (e) | Lighter settings (e) | HSE06 (e) | ± |
| --- | --- | --- | --- | --- |
| Rb | +0.818 | +0.819 | +0.814 | 0.004 |
| K | +0.819 | +0.820 | +0.816 | 0.004 |
| Mg | +1.612 | +1.613 | +1.596 | 0.017 |
| H | -0.646 | -0.647 | -0.641 | 0.005 |
| Au | -0.291 | -0.286 | -0.279 | 0.009 |

Hirshfeld's rule divides space otherwise. It shares the density at each point among the atoms in proportion to their free, neutral densities, and usually gives smaller charges. Here it was applied to the smooth valence density of the first run.

```
* Integrated atomic properties
# Integrable properties 1 to 4
# Id   cp   ncp   Name  Z   mult     Volume            Pop             Lap          electrons
  1    1    1      H    1   --   4.80400544E+01  1.16129201E+00 -2.77725917E-01  1.12783486E+00
  2    2    2      H    1   --   4.43150203E+01  1.12029941E+00  4.23671589E-01  1.10761607E+00
  3    3    3      H    1   --   4.84387172E+01  1.19871231E+00 -2.43532006E-01  1.17055241E+00
  4    4    4      H    1   --   4.22355251E+01  1.16684723E+00 -2.58479867E-01  1.13424225E+00
  5    5    5      H    1   --   4.09504430E+01  1.12490792E+00  3.76170476E-01  1.10823930E+00
  6    6    6      H    1   --   4.58962079E+01  1.18304308E+00 -2.04370197E-01  1.15468981E+00
  7    7    7      H    1   --   4.06023008E+01  1.17249390E+00 -2.41671347E-01  1.13930262E+00
  8    8    8      H    1   --   5.32741793E+01  1.19461536E+00  2.09752916E-01  1.19147540E+00
  9    9    9      H    1   --   4.60555225E+01  1.18039781E+00 -2.05762716E-01  1.15215567E+00
  10   10   10     H    1   --   4.82422877E+01  1.19409321E+00 -2.22750628E-01  1.16312222E+00
  11   11   11     H    1   --   5.33313932E+01  1.13345566E+00  4.70617429E-01  1.12822860E+00
  12   12   12     H    1   --   4.14645125E+01  1.16816150E+00 -2.71153641E-01  1.13734976E+00
  13   13   13     H    1   --   4.71163093E+01  1.19147423E+00 -2.44889673E-01  1.16326647E+00
  14   14   14     H    1   --   5.05033229E+01  1.13218072E+00  4.58046440E-01  1.12705266E+00
  15   15   15     H    1   --   4.23362900E+01  1.17057709E+00 -2.77129964E-01  1.14010373E+00
  16   16   16     H    1   --   4.93981316E+01  1.19133776E+00 -2.36764425E-01  1.16178275E+00
  17   17   17     H    1   --   5.25598055E+01  1.13567731E+00  4.75460821E-01  1.13042331E+00
  18   18   18     H    1   --   4.13342436E+01  1.16855735E+00 -2.66193431E-01  1.13747944E+00
  19   19   19     H    1   --   4.04896930E+01  1.17132485E+00 -2.43762297E-01  1.13358244E+00
  20   20   20     H    1   --   4.22291513E+01  1.11686290E+00  3.90735454E-01  1.10504502E+00
  21   21   21     H    1   --   4.03086815E+01  1.16930920E+00 -2.63303464E-01  1.13590444E+00
  22   22   22     H    1   --   4.01582747E+01  1.16742866E+00 -2.52497536E-01  1.12945031E+00
  23   23   23     H    1   --   4.01720659E+01  1.12712146E+00  3.85755512E-01  1.11018816E+00
  24   24   24     H    1   --   3.96642272E+01  1.16532934E+00 -2.65970920E-01  1.12902326E+00
  25   25   25     H    1   --   3.86896415E+01  1.16494959E+00 -2.67533723E-01  1.12998699E+00
  26   26   26     H    1   --   3.89230326E+01  1.13053151E+00  3.90144320E-01  1.11497456E+00
  27   27   27     H    1   --   3.88824592E+01  1.16172613E+00 -2.72083300E-01  1.12627999E+00
  28   28   28     Mg   12  --   1.43220924E+02  1.16360566E+01  5.19960084E-01  1.79070494E+00
  29   29   29     Mg   12  --   1.44064190E+02  1.16456247E+01  5.19265822E-01  1.78569720E+00
  30   30   30     Mg   12  --   1.34806341E+02  1.17796955E+01  5.34022739E-01  1.81359348E+00
  31   31   31     Mg   12  --   1.42320793E+02  1.17430866E+01  5.06422562E-01  1.80799038E+00
  32   32   32     Mg   12  --   1.39856975E+02  1.16743673E+01  5.00202763E-01  1.79472006E+00
  33   33   33     Mg   12  --   1.41246009E+02  1.16837242E+01  4.98735837E-01  1.78885552E+00
  34   34   34     Mg   12  --   1.32509578E+02  1.16637628E+01  8.42050259E-01  1.77718414E+00
  35   35   35     Mg   12  --   1.51801208E+02  1.18266121E+01  9.03542524E-01  1.73424963E+00
  36   36   36     Mg   12  --   1.33938619E+02  1.16220235E+01  7.53693522E-01  1.75773990E+00
  37   37   37     K    19  --   2.11629700E+02  1.85568811E+01  8.78411571E-01  8.75799206E+00
  38   38   38     Rb   37  --   2.90282031E+02  3.55853185E+01  9.36053043E-01  8.67593174E+00
  39   39   39     Rb   37  --   2.39933757E+02  3.55860216E+01  8.60326753E-01  8.72797114E+00
  40   40   40     Rb   37  --   2.54637102E+02  3.78470483E+01  8.85706201E-01  8.71354829E+00
  41   41   41     Rb   37  --   2.86518202E+02  3.54270069E+01  8.09808798E-01  8.68017622E+00
  42   42   42     Au   79  --   1.92874126E+02  7.83874514E+01 -2.14997382E+00  1.89206038E+01
  43   43   43     Au   79  --   1.79665193E+02  7.53747504E+01 -2.65833293E+00  1.89174842E+01
  44   44   44     Au   79  --   1.87810993E+02  7.98236623E+01 -2.11267064E+00  1.89366900E+01
  45   45   45     Au   79  --   1.89212335E+02  7.83950646E+01 -2.09200499E+00  1.89295148E+01
------------------------------------------------------------------------------------------------
  Sum                            4.49193957E+03  6.11620866E+02 -4.04332123E-10  1.66000000E+02
```

critic2 took 68.4 s, reading the grids included, with 16 threads (Intel(R) Xeon(R) Processor).

| Element | Valence | Mean N | Hirshfeld charge (e) | Bader charge (e) |
| --- | --- | --- | --- | --- |
| Rb | 9 | 8.699 | +0.301 | +0.818 |
| K | 9 | 8.758 | +0.242 | +0.819 |
| Mg | 2 | 1.783 | +0.217 | +1.612 |
| H | 1 | 1.137 | -0.137 | -0.646 |
| Au | 19 | 18.926 | +0.074 | -0.291 |

The nominal charges are oxidation states that were assumed with the composition, and not calculated, so they need not be this structure's. Against them the mean Bader charges are Rb +0.82 for +1 (82%), K +0.82 for +1 (82%), Mg +1.61 for +2 (81%), H -0.65 for -1 (65%) and Au -0.29 for +1 (the opposite sign).

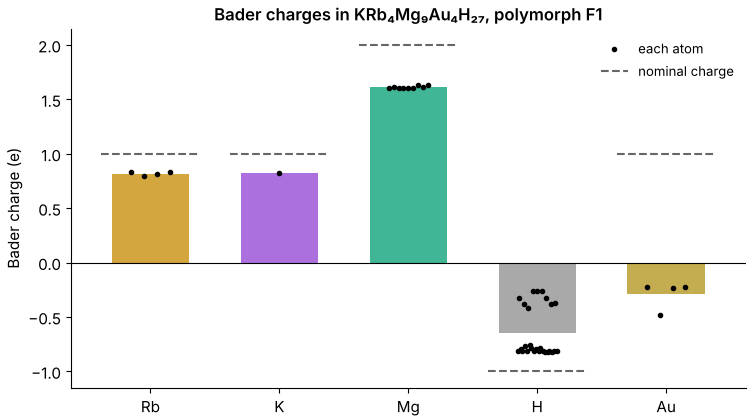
Ordering F1-2 (P1). The Bader charge of each atom (dots) and each element's mean (bars), with the assumed nominal charges (dashed).

Neighbours are pairs with no third atom in the sphere that they span, and within 1.2 times either atom's nearest distance, with each distance scaled by the two covalent radii. A contact with under a fifth of the density of the densest one between the same elements is left out, as is one whose line dips twice. Along each pair's straight line the density of all electrons was interpolated, and its least value found. That lies close to the bond critical point of an unbent bond. It is low where closed shells touch, and higher where electrons are shared. Its place divides the distance into two radii.

| Pair | Distance (Å) | In the cell | Least density (e/Å³) | First radius (Å) | Second radius (Å) |
| --- | --- | --- | --- | --- | --- |
| H11–Au4 | 1.627 | 1 | 0.972 | 0.52 | 1.11 |
| H17–Au3 | 1.628 | 1 | 0.970 | 0.52 | 1.11 |
| H14–Au1 | 1.629 | 1 | 0.965 | 0.52 | 1.11 |
| H5–Au1 | 1.650 | 1 | 0.901 | 0.53 | 1.12 |
| H26–Au3 | 1.650 | 1 | 0.903 | 0.53 | 1.12 |
| H23–Au4 | 1.653 | 1 | 0.894 | 0.55 | 1.11 |
| H20–Au2 | 1.660 | 1 | 0.884 | 0.53 | 1.13 |
| H2–Au2 | 1.686 | 1 | 0.836 | 0.54 | 1.15 |
| H8–Au2 | 1.782 | 1 | 0.676 | 0.59 | 1.19 |
| Mg5–H10 | 1.873 | 1 | 0.244 | 0.94 | 0.94 |
| Mg4–H10 | 1.875 | 1 | 0.247 | 0.94 | 0.94 |
| Mg4–H16 | 1.886 | 1 | 0.243 | 0.94 | 0.94 |
| Mg3–H9 | 1.888 | 1 | 0.241 | 0.94 | 0.94 |
| Mg3–H6 | 1.892 | 1 | 0.239 | 0.95 | 0.95 |
| Mg6–H16 | 1.892 | 1 | 0.237 | 0.95 | 0.95 |
| Mg6–H13 | 1.900 | 1 | 0.233 | 0.93 | 0.97 |
| Mg1–H3 | 1.905 | 1 | 0.230 | 0.93 | 0.97 |
| Mg2–H3 | 1.910 | 1 | 0.226 | 0.94 | 0.97 |
| Mg5–H13 | 1.911 | 1 | 0.226 | 0.94 | 0.97 |
| Mg2–H6 | 1.917 | 1 | 0.223 | 0.94 | 0.98 |
| Mg1–H9 | 1.922 | 1 | 0.222 | 0.94 | 0.98 |
| Mg1–H19 | 1.929 | 1 | 0.198 | 0.96 | 0.96 |
| Mg8–H22 | 1.935 | 1 | 0.207 | 0.95 | 0.99 |
| Mg9–H27 | 1.946 | 1 | 0.202 | 0.95 | 0.99 |
| Mg2–H22 | 1.949 | 1 | 0.187 | 0.97 | 0.97 |
| Mg9–H24 | 1.949 | 1 | 0.199 | 0.96 | 0.99 |
| Mg9–H22 | 1.952 | 1 | 0.197 | 0.96 | 1.00 |
| Mg8–H19 | 1.956 | 1 | 0.199 | 0.96 | 1.00 |
| Mg9–H25 | 1.956 | 1 | 0.198 | 0.96 | 1.00 |
| Mg7–H19 | 1.957 | 1 | 0.196 | 0.96 | 1.00 |
| Mg5–H21 | 1.959 | 1 | 0.189 | 0.96 | 1.00 |
| Mg6–H24 | 1.961 | 1 | 0.183 | 0.96 | 1.00 |
| Mg9–H23 | 1.966 | 1 | 0.174 | 0.98 | 0.98 |
| Mg8–H24 | 1.972 | 1 | 0.191 | 0.97 | 1.01 |
| Mg1–H7 | 1.973 | 1 | 0.193 | 0.97 | 1.01 |
| Mg7–H25 | 1.974 | 1 | 0.189 | 0.97 | 1.01 |
| Mg3–H4 | 1.976 | 1 | 0.197 | 0.97 | 1.01 |
| Mg7–H27 | 1.976 | 1 | 0.188 | 0.97 | 1.01 |
| Mg2–H1 | 1.978 | 1 | 0.196 | 0.97 | 1.01 |
| Mg3–H7 | 1.978 | 1 | 0.195 | 0.97 | 1.01 |
| Mg4–H1 | 1.978 | 1 | 0.192 | 0.97 | 1.01 |
| Mg7–H21 | 1.979 | 1 | 0.189 | 0.97 | 1.01 |
| Mg4–H27 | 1.983 | 1 | 0.174 | 0.97 | 1.01 |
| Mg6–H18 | 1.985 | 1 | 0.191 | 0.97 | 1.01 |
| Mg9–H5 | 1.986 | 1 | 0.166 | 0.99 | 0.99 |
| Mg1–H1 | 1.988 | 1 | 0.191 | 0.97 | 1.01 |
| Mg3–H25 | 1.991 | 1 | 0.172 | 0.98 | 1.02 |
| Mg4–H18 | 1.995 | 1 | 0.189 | 0.98 | 1.02 |
| Mg2–H4 | 1.997 | 1 | 0.186 | 0.98 | 1.02 |
| Mg5–H4 | 1.997 | 1 | 0.183 | 0.98 | 1.02 |
| Mg6–H7 | 2.004 | 1 | 0.180 | 0.98 | 1.02 |
| Mg5–H12 | 2.005 | 1 | 0.182 | 0.98 | 1.02 |
| Mg5–H15 | 2.009 | 1 | 0.182 | 0.96 | 1.04 |
| Mg4–H12 | 2.010 | 1 | 0.184 | 0.96 | 1.05 |
| Mg7–H26 | 2.010 | 1 | 0.154 | 0.98 | 1.03 |
| Mg3–H15 | 2.011 | 1 | 0.178 | 0.99 | 1.03 |
| Mg2–H12 | 2.012 | 1 | 0.179 | 0.99 | 1.03 |
| Mg6–H15 | 2.017 | 1 | 0.179 | 0.97 | 1.05 |
| Mg8–H21 | 2.028 | 1 | 0.172 | 0.97 | 1.05 |
| Mg1–H18 | 2.042 | 1 | 0.167 | 0.98 | 1.06 |
| Mg8–H2 | 2.093 | 1 | 0.176 | 1.00 | 1.09 |
| Mg7–H20 | 2.151 | 1 | 0.147 | 1.01 | 1.14 |
| Rb1–Au3 | 3.469 | 1 | 0.073 | 1.63 | 1.84 |
| Rb1–Au4 | 3.492 | 1 | 0.070 | 1.64 | 1.85 |
| K–H14 | 2.665 | 1 | 0.077 | 1.49 | 1.17 |
| K–H11 | 2.682 | 1 | 0.075 | 1.50 | 1.18 |
| K–H17 | 2.712 | 1 | 0.073 | 1.52 | 1.19 |
| K–H13 | 2.725 | 1 | 0.067 | 1.53 | 1.20 |
| K–H8 | 2.740 | 1 | 0.076 | 1.51 | 1.23 |
| K–H6 | 2.809 | 1 | 0.058 | 1.54 | 1.26 |
| K–H9 | 2.944 | 1 | 0.046 | 1.59 | 1.35 |
| Rb3–H7 | 2.721 | 1 | 0.091 | 1.58 | 1.14 |
| Rb4–H10 | 2.739 | 1 | 0.086 | 1.59 | 1.15 |
| Rb4–H3 | 2.764 | 1 | 0.082 | 1.60 | 1.16 |
| Rb2–H8 | 2.773 | 1 | 0.084 | 1.61 | 1.16 |
| Rb2–H18 | 2.786 | 1 | 0.081 | 1.62 | 1.17 |
| Rb2–H26 | 2.793 | 1 | 0.077 | 1.62 | 1.17 |
| Rb2–H12 | 2.807 | 1 | 0.078 | 1.63 | 1.18 |
| Rb3–H5 | 2.822 | 1 | 0.073 | 1.64 | 1.19 |
| Rb2–H23 | 2.837 | 1 | 0.071 | 1.65 | 1.19 |
| Rb1–H15 | 2.849 | 1 | 0.070 | 1.62 | 1.23 |
| Rb3–H20 | 2.851 | 1 | 0.071 | 1.65 | 1.20 |
| Rb4–H16 | 2.851 | 1 | 0.071 | 1.63 | 1.23 |
| Rb4–H17 | 2.872 | 1 | 0.062 | 1.67 | 1.21 |
| Rb4–H11 | 2.884 | 1 | 0.061 | 1.67 | 1.21 |
| Rb3–H4 | 2.905 | 1 | 0.065 | 1.66 | 1.25 |
| Rb2–H14 | 2.927 | 1 | 0.067 | 1.67 | 1.26 |
| Rb3–H17 | 2.934 | 1 | 0.066 | 1.67 | 1.26 |
| Rb1–H8 | 2.986 | 1 | 0.062 | 1.67 | 1.31 |
| Rb3–H13 | 3.006 | 1 | 0.058 | 1.68 | 1.32 |
| Rb2–H3 | 3.019 | 1 | 0.058 | 1.69 | 1.33 |
| Rb3–H25 | 3.161 | 1 | 0.043 | 1.77 | 1.39 |
| Rb1–H21 | 3.210 | 1 | 0.037 | 1.77 | 1.44 |
| Rb2–H27 | 3.382 | 1 | 0.031 | 1.83 | 1.56 |
| Rb2–Rb4 | 3.728 | 1 | 0.025 | 1.86 | 1.86 |
| Rb2–Rb3 | 3.878 | 1 | 0.020 | 1.94 | 1.94 |
| K–Rb1 | 3.915 | 1 | 0.015 | 1.88 | 2.04 |
| K–Rb3 | 3.958 | 1 | 0.017 | 1.90 | 2.06 |

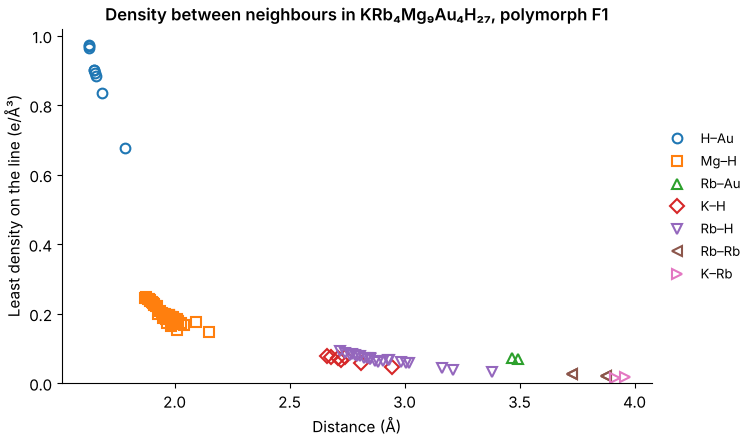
Ordering F1-2 (P1). The least electron density on the straight line between each pair of neighbours, against their distance.

This is the density in e/Å³ along the densest contact of each pair of elements, against the share of the way from the first atom to the second.

| Share | H–Au, 1.63 Å | Mg–H, 1.88 Å | Rb–Au, 3.47 Å | K–H, 2.66 Å | Rb–H, 2.72 Å | Rb–Rb, 3.73 Å | K–Rb, 3.96 Å |
| --- | --- | --- | --- | --- | --- | --- | --- |
| 0.15 | 1.4 | 20.9 | 4.24 | 4.96 | 12 | 3.44 | 2.89 |
| 0.20 | 1.19 | 9.45 | 2.06 | 3.51 | 3.7 | 1.74 | 1.23 |
| 0.25 | 1.05 | 4.04 | 1.08 | 2.19 | 2.16 | 0.838 | 0.448 |
| 0.30 | 0.979 | 1.72 | 0.511 | 1.19 | 1.32 | 0.367 | 0.157 |
| 0.35 | 0.991 | 0.778 | 0.235 | 0.608 | 0.753 | 0.155 | 0.0583 |
| 0.40 | 1.11 | 0.406 | 0.117 | 0.305 | 0.413 | 0.0672 | 0.0268 |
| 0.45 | 1.4 | 0.275 | 0.0763 | 0.16 | 0.227 | 0.0337 | 0.0178 |
| 0.50 | 1.97 | 0.247 | 0.0773 | 0.0972 | 0.135 | 0.0252 | 0.0173 |
| 0.55 | 3.02 | 0.27 | 0.111 | 0.0774 | 0.097 | 0.0332 | 0.0238 |
| 0.60 | 4.9 | 0.32 | 0.186 | 0.0836 | 0.0929 | 0.0659 | 0.045 |
| 0.65 | 8.08 | 0.393 | 0.34 | 0.111 | 0.115 | 0.153 | 0.105 |
| 0.70 | 13.3 | 0.494 | 0.695 | 0.162 | 0.164 | 0.362 | 0.262 |
| 0.75 | 23.4 | 0.638 | 1.6 | 0.246 | 0.248 | 0.829 | 0.647 |
| 0.80 | 56.8 | 0.84 | 4.12 | 0.383 | 0.388 | 1.73 | 1.46 |
| 0.85 | 193 | 1.12 | 11.1 | 0.618 | 0.631 | 3.43 | 2.96 |

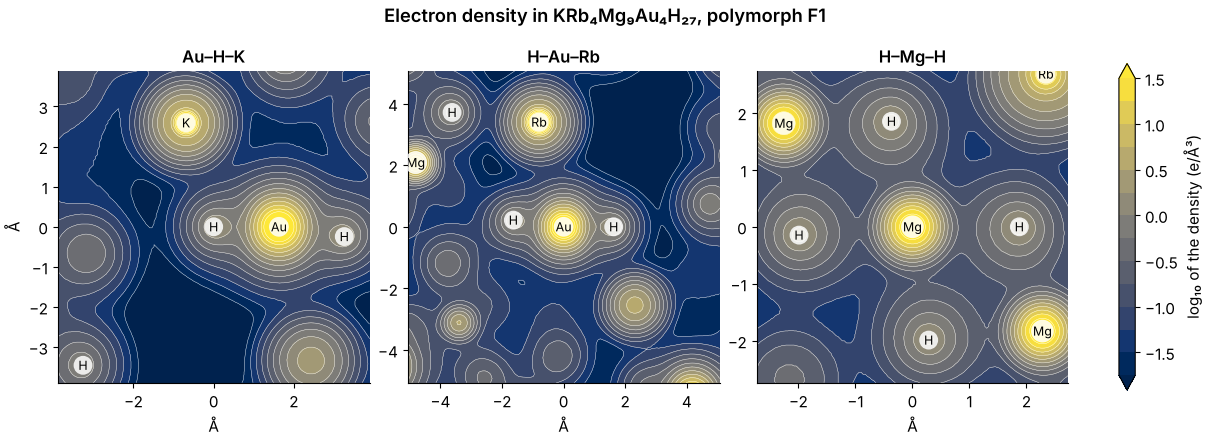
Ordering F1-2 (P1). The density of all electrons in planes through Au–H–K, H–Au–Rb and H–Mg–H, with contours a quarter of a decade apart. Atoms within 0.35 Å of a plane are labelled.

The electron localisation function, ELF, is near 1 where electrons pair, 0.5 in a uniform gas, and near 0 between closed shells. It was found from the smooth valence orbitals on a grid of 54×56×60 points, so it is only qualitative near a nucleus, and means nothing inside the cores. These are its values along the same lines.

| Share | H–Au | Mg–H | Rb–Au | K–H | Rb–H | Rb–Rb | K–Rb |
| --- | --- | --- | --- | --- | --- | --- | --- |
| 0.25 | 0.84 | 0.14 | 0.88 | 0.87 | 0.89 | 0.88 | 0.75 |
| 0.30 | 0.64 | 0.40 | 0.80 | 0.85 | 0.89 | 0.79 | 0.42 |
| 0.35 | 0.44 | 0.72 | 0.52 | 0.78 | 0.84 | 0.56 | 0.08 |
| 0.40 | 0.33 | 0.91 | 0.14 | 0.54 | 0.72 | 0.18 | 0.01 |
| 0.45 | 0.31 | 0.96 | 0.04 | 0.21 | 0.43 | 0.02 | 0.01 |
| 0.50 | 0.35 | 0.97 | 0.07 | 0.05 | 0.14 | 0.01 | 0.01 |
| 0.55 | 0.42 | 0.98 | 0.19 | 0.04 | 0.06 | 0.02 | 0.01 |
| 0.60 | 0.50 | 0.99 | 0.33 | 0.10 | 0.08 | 0.17 | 0.07 |
| 0.65 | 0.57 | 1.00 | 0.38 | 0.43 | 0.32 | 0.55 | 0.35 |
| 0.70 | 0.61 | 1.00 | 0.41 | 0.83 | 0.81 | 0.78 | 0.70 |
| 0.75 | 0.61 | 1.00 | 0.48 | 0.96 | 0.98 | 0.87 | 0.85 |

| Pair | Mean ELF where the density is least |
| --- | --- |
| H–Au | 0.52 |
| Mg–H | 0.89 |
| Rb–Au | 0.04 |
| K–H | 0.03 |
| Rb–H | 0.04 |
| Rb–Rb | 0.01 |
| K–Rb | 0.01 |

Only the outer shell of Mg counts in this ELF, which raises it beside that element even where a bond is ionic. A high value there doesn't show covalent bonding.

Its maxima above 0.6 that lie over 0.45 Å from every nucleus mark bonding pairs, lone pairs, or the closed outer shell of an anion or a cation. One this close to a heavy atom can lie inside its core. In a void with almost no density the function is unreliable. Those over 0.5 Å beyond the nearest atom's covalent radius aren't listed. This is the highest beside each site.

| Nearest site | ELF | Fractional position | Distance (Å) | Next nearest | Its distance (Å) |
| --- | --- | --- | --- | --- | --- |
| Rb1 | 0.90 | 0.500 0.214 0.600 | 0.77 | H2 | 2.77 |
| Rb2 | 0.90 | 0.000 0.089 0.433 | 0.75 | H12 | 2.27 |
| Rb3 | 0.90 | 0.111 0.554 0.800 | 0.75 | H5 | 2.37 |
| Rb4 | 0.90 | 0.704 0.268 0.117 | 0.75 | H3 | 2.32 |
| K | 0.88 | 0.204 0.304 0.167 | 0.68 | H11 | 2.21 |
| Au2 | 0.64 | 0.222 0.518 0.533 | 0.49 | H20 | 1.24 |
| Au4 | 0.64 | 0.852 0.107 0.767 | 0.50 | H23 | 1.38 |
| Au3 | 0.64 | 0.315 0.107 0.783 | 0.49 | H26 | 1.39 |
| Au1 | 0.64 | 0.722 0.482 0.483 | 0.51 | H5 | 1.41 |

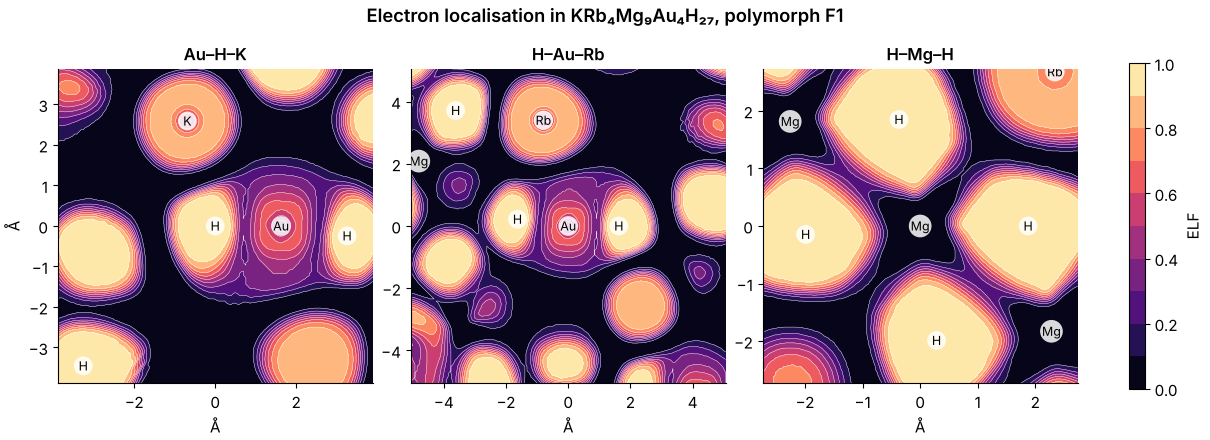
Ordering F1-2 (P1). The electron localisation function of the valence electrons in planes through Au–H–K, H–Au–Rb and H–Mg–H. Atoms within 0.35 Å of a plane are labelled, and values inside their cores mean nothing. Any specks or ragged edges where the density is low are numerical noise.

VASP averages an electron's electrostatic energy in the smooth density over a small sphere round each nucleus. Between atoms of one element, a lower energy tends to bind the core electrons more tightly. It isn't a core level, which also feels exchange and correlation, and the true shape of the atom's own shells inside its sphere. So calculated core levels can split by more or less. These are VASP's values in eV, with the atoms in order of atomic number.

```
 average (electrostatic) potential at core
       1 -33.1790       2 -34.7017       3 -33.0142       4 -33.3233       5 -34.8003
       6 -33.0512       7 -33.4105       8 -33.2242       9 -32.9773      10 -32.9232
      11 -34.5272      12 -33.3107      13 -33.0433      14 -34.5271      15 -33.3319
      16 -32.8650      17 -34.4098      18 -33.3570      19 -33.6278      20 -34.5537
      21 -33.5561      22 -33.7882      23 -34.9339      24 -33.7742      25 -33.7425
      26 -34.7140      27 -33.6843      28 -42.8221      29 -42.8665      30 -42.8148
      31 -42.7362      32 -42.8124      33 -42.8705      34 -43.4084      35 -43.5326
      36 -43.5390      37 -85.2568      38 -60.5603      39 -60.1112      40 -60.0784
      41 -60.1925      42 -98.3154      43 -98.6480      44 -98.3284      45 -98.4218
```

| Site | Energy at the core (eV) | Below the element's mean (eV) | Madelung potential of the Bader charges (V) | Of the nominal charges (V) |
| --- | --- | --- | --- | --- |
| K | -85.257 | 0.00 | -8.19 | -11.27 |
| Rb1 | -60.560 | +0.32 | -6.67 | -7.89 |
| Rb2 | -60.111 | -0.12 | -6.90 | -9.12 |
| Rb3 | -60.078 | -0.16 | -6.88 | -8.63 |
| Rb4 | -60.193 | -0.04 | -7.46 | -10.17 |
| Mg1 | -42.822 | -0.22 | -16.50 | -20.75 |
| Mg2 | -42.867 | -0.18 | -16.61 | -21.06 |
| Mg3 | -42.815 | -0.23 | -16.43 | -20.91 |
| Mg4 | -42.736 | -0.31 | -16.40 | -21.45 |
| Mg5 | -42.812 | -0.23 | -16.52 | -21.10 |
| Mg6 | -42.870 | -0.17 | -16.53 | -21.36 |
| Mg7 | -43.408 | +0.36 | -15.64 | -19.95 |
| Mg8 | -43.533 | +0.49 | -15.28 | -18.57 |
| Mg9 | -43.539 | +0.49 | -16.37 | -21.98 |
| H1 | -33.179 | -0.54 | +11.58 | +13.87 |
| H2 | -34.702 | +0.98 | +1.68 | +11.39 |
| H3 | -33.014 | -0.70 | +10.25 | +12.51 |
| H4 | -33.323 | -0.39 | +11.57 | +13.43 |
| H5 | -34.800 | +1.08 | +3.32 | +10.65 |
| H6 | -33.051 | -0.67 | +9.52 | +12.47 |
| H7 | -33.410 | -0.31 | +12.01 | +14.41 |
| H8 | -33.224 | -0.49 | +1.20 | +8.02 |
| H9 | -32.977 | -0.74 | +9.29 | +12.01 |
| H10 | -32.923 | -0.79 | +10.21 | +12.15 |
| H11 | -34.527 | +0.81 | +0.52 | +9.23 |
| H12 | -33.311 | -0.41 | +11.57 | +13.38 |
| H13 | -33.043 | -0.67 | +10.27 | +12.22 |
| H14 | -34.527 | +0.81 | +0.79 | +8.58 |
| H15 | -33.332 | -0.38 | +11.54 | +13.48 |
| H16 | -32.865 | -0.85 | +9.98 | +11.71 |
| H17 | -34.410 | +0.69 | +0.46 | +9.06 |
| H18 | -33.357 | -0.36 | +11.58 | +13.26 |
| H19 | -33.628 | -0.09 | +12.57 | +15.98 |
| H20 | -34.554 | +0.84 | +1.83 | +11.00 |
| H21 | -33.556 | -0.16 | +12.07 | +14.79 |
| H22 | -33.788 | +0.07 | +12.10 | +14.40 |
| H23 | -34.934 | +1.22 | +3.49 | +11.74 |
| H24 | -33.774 | +0.06 | +12.07 | +14.07 |
| H25 | -33.742 | +0.03 | +12.03 | +13.99 |
| H26 | -34.714 | +1.00 | +3.07 | +11.63 |
| H27 | -33.684 | -0.03 | +11.91 | +13.04 |
| Au1 | -98.315 | -0.11 | -1.05 | -13.75 |
| Au2 | -98.648 | +0.22 | +0.80 | -13.07 |
| Au3 | -98.328 | -0.10 | -1.19 | -12.34 |
| Au4 | -98.422 | -0.01 | -1.10 | -12.19 |

The Madelung potentials are Ewald sums over point charges at the other nuclei. A higher one binds electrons more tightly, but it leaves out the atom's own charge and the shapes of its neighbours, so it need not follow small shifts. Their energy, E = ½ Σ qV, is -4.82 eV per atom with the Bader charges and -8.95 with the nominal ones.

### Means over the orderings

The weights are scaled to add to one: 0.645 and 0.355. The spread is the weighted standard deviation.

| Element | Bader charge (e) | Spread between orderings (e) | Volume (Å³) |
| --- | --- | --- | --- |
| Rb | +0.819 | 0.001 | 28.71 |
| K | +0.812 | 0.005 | 20.81 |
| Mg | +1.612 | 0.000 | 6.16 |
| H | -0.646 | 0.000 | 12.50 |
| Au | -0.288 | 0.002 | 34.08 |

| Pair | Distance (Å) | Least density (e/Å³) | Orderings that have it |
| --- | --- | --- | --- |
| H–Au | 1.662 | 0.890 | F1-1 (P1) and F1-2 (P1) |
| Mg–H | 1.967 | 0.197 | F1-1 (P1) and F1-2 (P1) |
| Rb–Au | 3.434 | 0.078 | F1-1 (P1) and F1-2 (P1) |
| K–H | 2.735 | 0.070 | F1-1 (P1) and F1-2 (P1) |
| Rb–H | 2.901 | 0.068 | F1-1 (P1) and F1-2 (P1) |
| Rb–Rb | 3.874 | 0.020 | F1-1 (P1) and F1-2 (P1) |
| K–Rb | 3.890 | 0.016 | F1-1 (P1) and F1-2 (P1) |

## Elastic constants of KRb4Mg9Au4H27, polymorph F1

The elastic tensor says how hard the crystal is to deform in each way, and so whether it is mechanically stable, how stiff a polycrystal or a film of it would be, and how fast sound travels in it. It is found here by straining the cell a little, relaxing the atoms and reading the stress.

This polymorph has several orderings, and the values are for one of them: F1-1, 45 atoms in P1, standing for 59% of the weight at 300 K.

### The set-up

The calculations are in VASP, with the projector augmented-wave method, plane waves up to 600 eV and r²SCAN+rVV10. The cell has 45 atoms, and its k-mesh is 2×2×2, centred on Γ. There is no spin polarisation or spin–orbit coupling. Every distorted cell keeps that mesh and the same Fourier grids, of which the finer is 180×192×192, so that the errors of the grids cancel between cells. VASP calculates one fixed geometry at a time, which is called a point, and a quasi-Newton optimiser outside it moves the atoms between points, with a first guess at the curvatures that it corrects as it goes. The first point of a run starts from rough orbitals in PBE.

These settings move the minimum a little, so the cell was relaxed again, from where an earlier relaxation had ended, and then the atoms alone. The points' volumes were 664.68, 651.46, 664.75, 664.32, 664.32, 664.32, 664.32, 664.32, 664.32, 664.32, 664.32, 664.32, 664.32, 664.32 and 664.32 Å³. The second is a deliberate change, which tests the stress against the energy. A soft crystal's stress depends strongly on where its atoms sit, so the limit on forces is 3 meV/Å, or 6 after eight points. VASP's input for the last of these points was:

```
ENCUT = 600
PREC = Normal
LASPH = True
GGA_COMPAT = False
LMAXMIX = 6
LREAL = False
ISIF = 2
ALGO = Normal
EDIFF = 2.25e-06
NELM = 100
NELMIN = 14
NBANDS = 124
ISMEAR = 0
SIGMA = 0.03
NGXF = 180
NGYF = 192
NGZF = 192
NGX = 54
NGY = 60
NGZ = 60
AMIX = 0.4
AMIX_MAG = 0.6
BMIX_MAG = 0.3
AMIN = 0.1
METAGGA = R2SCAN
LUSE_VDW = True
IVDW_NL = 2
BPARAM = 11.95
CPARAM = 0.0093
```

At the first point the electrons settled in these cycles, whose columns are the step, the energy in eV, its change, the change of the band energy, the number of evaluations, and the residuals of the orbitals and of the density:

```
DAV:   1    -0.408617980096E+03   -0.40862E+03   -0.74708E+00  2904   0.182E+01    0.617E+01
DAV:   2    -0.408602892772E+03    0.15087E-01   -0.12307E+00  3600   0.515E+00    0.506E+01
DAV:   3    -0.408965297972E+03   -0.36241E+00   -0.37040E+00  3648   0.581E+00    0.670E+02
DAV:   4    -0.407922948836E+03    0.10423E+01   -0.14001E+01  3120   0.961E+00    0.149E+02
DAV:   5    -0.408527563767E+03   -0.60461E+00   -0.67239E+00  3872   0.347E+00    0.279E+01
DAV:   6    -0.408549621353E+03   -0.22058E-01   -0.29701E-01  3592   0.190E+00    0.292E+01
DAV:   7    -0.408549295388E+03    0.32596E-03   -0.24083E-02  3896   0.445E-01    0.297E+01
DAV:   8    -0.408543872684E+03    0.54227E-02   -0.31574E-03  3496   0.235E-01    0.276E+01
DAV:   9    -0.408539137286E+03    0.47354E-02   -0.20919E-03  3328   0.157E-01    0.248E+01
DAV:  10    -0.408538079656E+03    0.10576E-02   -0.86407E-04  3872   0.123E-01    0.227E+01
DAV:  11    -0.408536826995E+03    0.12527E-02   -0.69441E-04  3800   0.644E-02    0.204E+01
DAV:  12    -0.408536732578E+03    0.94417E-04   -0.16366E-04  3384   0.402E-02    0.200E+01
DAV:  13    -0.408536377642E+03    0.35494E-03   -0.19145E-04  2744   0.267E-02    0.189E+01
DAV:  14    -0.408534250081E+03    0.21276E-02   -0.43798E-03  2920   0.994E-02    0.112E+01
DAV:  15    -0.408533244041E+03    0.10060E-02   -0.50798E-03  3432   0.108E-01    0.347E+00
DAV:  16    -0.408533335156E+03   -0.91115E-04   -0.13993E-03  3392   0.746E-02    0.185E+00
DAV:  17    -0.408533385974E+03   -0.50818E-04   -0.39175E-04  2552   0.479E-02    0.112E+00
DAV:  18    -0.408533408719E+03   -0.22745E-04   -0.27475E-04  2320   0.298E-02    0.761E-02
DAV:  19    -0.408533415121E+03   -0.64028E-05   -0.51809E-05  1504   0.229E-02    0.258E-01
DAV:  20    -0.408533414481E+03    0.64063E-06   -0.10910E-05  2048   0.140E-02
```

For each point the next listing has VASP's last cycle, its energy in eV and its stress, and then the largest force. The stress is in kbar, in the order xx, yy, zz, xy, yz, zx, and is positive in compression. Below, stresses are multiplied by −0.1, to be in GPa and positive in tension, and are put in the order xx, yy, zz, yz, xz, xy.

```
point 1
DAV:  20    -0.408533414481E+03    0.64063E-06   -0.10910E-05  2048   0.140E-02
   1 F= -.40853341E+03 E0= -.40853341E+03  d E =-.199974E-28
  in kB      -2.05748    -2.00631    -2.02570    -0.04590    -0.15838    -0.00234
  largest force 30.5 meV/Å
point 2
DAV:  16    -0.408512832532E+03    0.11431E-06   -0.79594E-06  1728   0.187E-02
   1 F= -.40851283E+03 E0= -.40851283E+03  d E =-.142636E-22
  in kB       2.33023     2.60536     2.51689    -0.02762     0.14773    -0.06458
  largest force 43.5 meV/Å
point 3
DAV:  15    -0.408533911501E+03   -0.86130E-06   -0.98339E-06  2024   0.223E-02
   1 F= -.40853391E+03 E0= -.40853391E+03  d E =-.355788E-22
  in kB      -2.17966    -2.21890    -2.21233    -0.02967    -0.05184    -0.04133
  largest force 18.3 meV/Å
point 4
DAV:   8    -0.408533986574E+03   -0.15639E-06   -0.14403E-06  1360   0.104E-02
   1 F= -.40853399E+03 E0= -.40853399E+03  d E =-.112714E-23
  in kB      -1.92449    -2.08006    -2.05257    -0.05815    -0.03838    -0.03070
  largest force 9.9 meV/Å
point 5
DAV:   5    -0.408533990957E+03   -0.13648E-05   -0.11148E-06  1192   0.127E-02
   1 F= -.40853399E+03 E0= -.40853399E+03  d E =-.131393E-23
  in kB      -1.78899    -1.79912    -1.81562    -0.00686    -0.00481    -0.00313
  largest force 21.9 meV/Å
point 6
DAV:   9    -0.408533344656E+03    0.12374E-05   -0.65688E-06  2336   0.398E-02
   1 F= -.40853334E+03 E0= -.40853334E+03  d E =-.400922E-24
  in kB      -1.80832    -1.66480    -1.76839    -0.02591     0.01563    -0.04317
  largest force 27.2 meV/Å
point 7
DAV:   8    -0.408533966831E+03   -0.14288E-05   -0.19983E-05  2752   0.209E-02
   1 F= -.40853397E+03 E0= -.40853397E+03  d E =-.119963E-23
  in kB      -1.77317    -1.73526    -1.78499    -0.00711    -0.00028    -0.00398
  largest force 5.5 meV/Å
point 8
DAV:   7    -0.408533822340E+03   -0.22485E-05   -0.18248E-05  2768   0.205E-02
   1 F= -.40853382E+03 E0= -.40853382E+03  d E =-.606609E-24
  in kB      -1.78920    -1.71315    -1.80996    -0.02931     0.01257    -0.02314
  largest force 20.7 meV/Å
point 9
DAV:  14    -0.408533965233E+03   -0.14224E-07   -0.12244E-07  1088   0.353E-03
   1 F= -.40853397E+03 E0= -.40853397E+03  d E =-.100204E-23
  in kB      -1.78829    -1.74503    -1.81072    -0.01317     0.00242    -0.00728
  largest force 8.9 meV/Å
point 10
DAV:  14    -0.408533979483E+03   -0.96697E-08   -0.10500E-07  1088   0.396E-03
   1 F= -.40853398E+03 E0= -.40853398E+03  d E =-.924178E-24
  in kB      -1.79117    -1.74343    -1.81750    -0.02488     0.00457    -0.00801
  largest force 6.0 meV/Å
point 11
DAV:  14    -0.408533995709E+03   -0.15796E-07   -0.15564E-07  1088   0.347E-03
   1 F= -.40853400E+03 E0= -.40853400E+03  d E =-.844483E-24
  in kB      -1.79072    -1.75588    -1.82472    -0.02347    -0.00711    -0.00903
  largest force 4.4 meV/Å
point 12
DAV:  14    -0.408534007853E+03   -0.35889E-07   -0.51804E-07  1088   0.604E-03
   1 F= -.40853401E+03 E0= -.40853401E+03  d E =-.114144E-23
  in kB      -1.79382    -1.74925    -1.82901    -0.01420    -0.00817    -0.00401
  largest force 5.3 meV/Å
point 13
DAV:  14    -0.408534014383E+03   -0.23647E-08   -0.18244E-07  1088   0.395E-03
   1 F= -.40853401E+03 E0= -.40853401E+03  d E =-.116640E-23
  in kB      -1.78911    -1.76223    -1.81916    -0.02680    -0.00121    -0.00055
  largest force 9.5 meV/Å
point 14
DAV:  14    -0.408534017691E+03   -0.11449E-07   -0.10105E-07  1088   0.313E-03
   1 F= -.40853402E+03 E0= -.40853402E+03  d E =-.987110E-24
  in kB      -1.79136    -1.75886    -1.81116    -0.01963    -0.00363     0.00305
  largest force 5.7 meV/Å
point 15
DAV:  14    -0.408534017754E+03   -0.15680E-08   -0.21179E-08  1052   0.113E-03
   1 F= -.40853402E+03 E0= -.40853402E+03  d E =-.986919E-24
  in kB      -1.79209    -1.75958    -1.81136    -0.01973    -0.00362     0.00314
  largest force 4.3 meV/Å
```

The last point's cell, and its atoms' positions in Å and forces in eV/Å, follow. The atoms are in the order 27 H, 9 Mg, 1 K, 4 Rb and 4 Au.

```
  volume of cell :      664.32
      direct lattice vectors                 reciprocal lattice vectors
     8.730589146 -0.002957504 -0.000055099     0.114541758  0.004576413  0.063393752
    -0.375182618  9.416214832 -0.001867799     0.000036209  0.106208472  0.036514472
    -4.361853761 -2.776967007  8.081599965     0.000000789  0.000024578  0.123746746

 POSITION                                       TOTAL-FORCE (eV/Angst)
 -----------------------------------------------------------------------------------
      5.80574      6.94247      0.02436        -0.000042     -0.000016     -0.000064
      1.37225      3.02818      4.41603        -0.000076      0.000089     -0.000170
      6.20400      0.02386      0.53722        -0.000125     -0.000010     -0.000072
      0.02642      6.93193      0.06514        -0.000072      0.000004     -0.000125
      4.12267      3.72948      5.22179        -0.000132      0.000169     -0.000317
      0.37842      0.05748      0.28203        -0.000001     -0.000018     -0.000135
      2.92236      6.96196      0.07958        -0.000089      0.000024     -0.000128
     -0.49920      1.55421      3.29962        -0.000103      0.000053     -0.000154
      3.26321      0.07707      0.38278        -0.000047     -0.000005     -0.000020
      7.30455      5.06039      1.68398        -0.000095      0.000042     -0.000153
      4.13946      0.24098      7.52478        -0.000075     -0.000272     -0.000382
      7.26635      7.58742      2.02132        -0.000025      0.000031     -0.000067
      1.46131      5.07621      1.55164        -0.000028      0.000031     -0.000133
      3.97144      1.42757      2.89514        -0.000294     -0.000090     -0.000407
      1.48690      7.60465      2.03683         0.000067      0.000211     -0.000093
      4.36985      4.99832      1.61935        -0.000005      0.000101     -0.000166
     -0.69634      0.23854      7.60776        -0.000052     -0.000349     -0.000231
      4.37227      7.55159      2.04150        -0.000038      0.000004     -0.000129
      0.07313      5.72890      6.29155        -0.000117     -0.000006     -0.000081
     -1.83763      3.67425      4.31393        -0.000014      0.000193     -0.000061
      0.15207      6.20040      3.87826        -0.000030     -0.000023     -0.000226
      2.79013      5.52840      6.25411        -0.000076      0.000102     -0.000012
      4.17681      7.67774      4.95466         0.000073     -0.000031     -0.000169
      2.79878      5.77356      3.83540        -0.000030     -0.000065     -0.000179
     -2.89387      5.41852      6.23723        -0.000069      0.000090     -0.000119
     -1.62702      7.65160      5.08609        -0.000024      0.000121     -0.000091
      5.78212      5.99747      3.81649        -0.000056      0.000013     -0.000163
      4.36103      8.30212      0.13298         0.000021     -0.000028     -0.000186
      7.27251      8.26106      0.12215        -0.000105      0.000021     -0.000211
      1.46156      8.28631      0.13525        -0.000108      0.000053     -0.000221
      5.82052      6.19032      1.84845        -0.000033     -0.000034     -0.000110
      0.01194      6.24148      1.92987        -0.000065      0.000093      0.000017
      2.92970      6.20319      1.93009        -0.000128      0.000214      0.000131
     -1.39399      5.66444      4.98556        -0.000106      0.000068     -0.000213
      1.38804      5.05670      5.00776        -0.000145      0.000132     -0.000150
      4.31600      5.70821      5.05048        -0.000147      0.000007     -0.000100
      6.16745     -0.11432      3.48112         0.000090      0.000114     -0.000325
      1.63454     -0.23089      4.37882         0.000446     -0.000643      0.000762
      1.66428      2.32342      1.44683         0.000576      0.000119      0.000532
     -2.61646      2.25802      6.67301         0.000828     -0.000263     -0.000369
      6.09352      2.72200      1.01742         0.000171      0.000171      0.001212
      4.03754      2.61334      4.00942        -0.000075     -0.000574     -0.001029
     -0.29178      3.08249      4.20505        -0.000228     -0.000395     -0.000725
     -1.00134     -0.83552      6.42445         0.000466      0.000250      0.000776
      4.39407     -0.82560      6.32265         0.000114      0.000304      0.004257
 -----------------------------------------------------------------------------------
    total drift:                               -0.000560     -0.002136      0.001015
```

This is the unstrained structure of polymorph F1. Reduced by its symmetry, with the conventional cell in Å and degrees and one atom of each site, it is:

```
P1; a 8.731, b 9.424, c 9.594, α 105.7, β 117.0, γ 92.3
K 0.927 0.115 0.431
Rb 0.464 0.135 0.542
Rb 0.293 0.300 0.179
Rb 0.134 0.483 0.826
Rb 0.775 0.326 0.126
Mg 0.546 0.887 0.017
Mg 0.879 0.882 0.015
Mg 0.214 0.885 0.017
Mg 0.812 0.725 0.229
Mg 0.152 0.733 0.239
Mg 0.486 0.729 0.239
Mg 0.182 0.784 0.617
Mg 0.500 0.720 0.620
Mg 0.841 0.791 0.625
H 0.698 0.738 0.003
H 0.451 0.483 0.547
H 0.745 0.022 0.066
H 0.039 0.739 0.008
H 0.820 0.587 0.646
H 0.061 0.016 0.035
H 0.372 0.742 0.010
H 0.159 0.286 0.408
H 0.398 0.022 0.047
H 0.967 0.599 0.209
H 0.952 0.301 0.931
H 0.995 0.880 0.250
H 0.289 0.596 0.192
H 0.645 0.257 0.358
H 0.334 0.882 0.252
H 0.626 0.590 0.201
H 0.404 0.303 0.941
H 0.665 0.877 0.253
H 0.433 0.838 0.779
H 0.080 0.548 0.534
H 0.292 0.800 0.480
H 0.741 0.816 0.774
H 0.828 0.997 0.613
H 0.590 0.753 0.475
H 0.089 0.803 0.772
H 0.171 0.998 0.630
H 0.932 0.777 0.472
Au 0.729 0.424 0.496
Au 0.247 0.481 0.520
Au 0.289 0.146 0.795
Au 0.900 0.143 0.782
Rb has 6 to 8 H at 2.70–3.34 Å; K has 7 H at 2.65–2.95 Å; Mg has 5 or 6 H at 1.87–2.15 Å; Au has 2 or 3 H at 1.63–1.79 Å.
```

Tensors and directions refer to the frame that has x along a and y in the plane of a and b. In it the conventional cell's vectors, in Å, are:

```
a = 8.7306 -0.0030 -0.0001
b = -0.3752 9.4162 -0.0019
c = -4.3619 -2.7770 8.0816
```

### The strained cells

Hooke's law in Voigt's notation is σ = C ε, where the indices 1 to 6 stand for xx, yy, zz, yz, xz and xy, and a shear is the engineering strain, twice the tensor's entry. The symmetry of this cell leaves 21 independent constants. Each strain gives six stresses, and 6 strains fix them all. Each is taken with both signs, and half the difference of the two stresses is used, which cancels the stress at rest and the term of second order. In each run the first point has the atoms carried along by the strain, and the later ones relax them at a fixed cell. The last geometry is calculated again, from its own orbitals, since the stress settles later than the energy. The forces' change between such repeats is their noise, and can take them a little over the limit.

Strain 1 is ε₁ = 1%.

```
point 1
DAV:  21    -0.408514231602E+03    0.32696E-06   -0.16548E-05  1448   0.165E-02
   1 F= -.40851423E+03 E0= -.40851423E+03  d E =-.460728E-21
  in kB     -11.29711    -3.36942    -3.37087     0.23021     0.02196    -0.10366
  largest force 189.0 meV/Å
point 2
DAV:   9    -0.408518487916E+03    0.20179E-05   -0.77770E-06  2224   0.310E-02
   1 F= -.40851849E+03 E0= -.40851849E+03  d E =-.245735E-20
  in kB      -9.04873    -2.78203    -3.05233    -0.11638     0.07591    -0.03427
  largest force 16.5 meV/Å
point 3
DAV:   8    -0.408518398504E+03   -0.21271E-05   -0.14541E-05  2656   0.244E-02
   1 F= -.40851840E+03 E0= -.40851840E+03  d E =-.134969E-19
  in kB      -9.05359    -2.67668    -3.10450    -0.04642     0.09476    -0.03656
  largest force 43.5 meV/Å
point 4
DAV:   8    -0.408518657772E+03   -0.15217E-05   -0.15970E-05  2560   0.230E-02
   1 F= -.40851866E+03 E0= -.40851866E+03  d E =-.377830E-18
  in kB      -9.23947    -2.82437    -3.15704    -0.06248     0.09984    -0.00915
  largest force 10.1 meV/Å
point 5
DAV:  14    -0.408518672530E+03   -0.40745E-08   -0.79577E-08  1088   0.216E-03
   1 F= -.40851867E+03 E0= -.40851867E+03  d E =-.763390E-18
  in kB      -9.18192    -2.78063    -3.10899    -0.04994     0.09578    -0.03466
  largest force 7.0 meV/Å
point 6
DAV:  14    -0.408518728825E+03   -0.37835E-08   -0.51961E-08  1088   0.206E-03
   1 F= -.40851873E+03 E0= -.40851873E+03  d E =-.264064E-17
  in kB      -9.17057    -2.80462    -3.12012    -0.04883     0.09241    -0.01825
  largest force 4.5 meV/Å
point 7
DAV:  14    -0.408518736533E+03   -0.10907E-07   -0.76859E-08  1076   0.211E-03
   1 F= -.40851874E+03 E0= -.40851874E+03  d E =-.458620E-17
  in kB      -9.18075    -2.79739    -3.12854    -0.04869     0.09672    -0.01196
  largest force 3.4 meV/Å
point 8
DAV:  14    -0.408518738708E+03   -0.12082E-07   -0.12354E-07  1076   0.293E-03
   1 F= -.40851874E+03 E0= -.40851874E+03  d E =-.530390E-17
  in kB      -9.18098    -2.79497    -3.12169    -0.04511     0.09477    -0.01339
  largest force 4.8 meV/Å
point 9
DAV:  14    -0.408518739670E+03   -0.15360E-07   -0.29880E-07  1076   0.387E-03
   1 F= -.40851874E+03 E0= -.40851874E+03  d E =-.638202E-17
  in kB      -9.18143    -2.79630    -3.11739    -0.04645     0.09278    -0.01807
  largest force 3.3 meV/Å
point 10
DAV:  14    -0.408518739712E+03   -0.20664E-08   -0.25479E-08  1076   0.142E-03
   1 F= -.40851874E+03 E0= -.40851874E+03  d E =-.708173E-17
  in kB      -9.18026    -2.79511    -3.11656    -0.04621     0.09311    -0.01753
  largest force 1.1 meV/Å
```

The last point's cell, positions and forces are:

```
  volume of cell :      670.97
      direct lattice vectors                 reciprocal lattice vectors
     8.817895000 -0.002957500 -0.000055100     0.113407682  0.004576412  0.063393752
    -0.378934400  9.416214800 -0.001867800     0.000035850  0.106208472  0.036514472
    -4.405472300 -2.776967000  8.081600000     0.000000781  0.000024578  0.123746745

 POSITION                                       TOTAL-FORCE (eV/Angst)
 -----------------------------------------------------------------------------------
      5.85996      6.94628      0.02966        -0.000010     -0.000169     -0.000790
      1.37836      3.04564      4.41329        -0.000212      0.000198      0.000367
      6.26288      0.02418      0.52974         0.000094      0.000045     -0.000000
      0.02355      6.93074      0.06508         0.000066     -0.000136      0.000069
      4.17763      3.72466      5.20972         0.000033      0.000458     -0.000062
      0.38092      0.05111      0.26950         0.000058     -0.000056      0.000047
      2.94969      6.96017      0.07899        -0.000038     -0.000039      0.000036
     -0.49483      1.55166      3.30982         0.000209     -0.000127     -0.000158
      3.28979      0.07079      0.36924         0.000024      0.000013     -0.000061
      7.37217      5.06992      1.68948         0.000056      0.000083      0.000066
      4.18007      0.23512      7.53050        -0.000061     -0.000258      0.000052
      7.33647      7.59121      2.01791         0.000116      0.000024      0.000157
      1.47432      5.08103      1.55573        -0.000051     -0.000032      0.000084
      4.01541      1.42115      2.88546        -0.000098      0.000236     -0.000096
      1.49867      7.60798      2.03221        -0.000179     -0.000276     -0.000123
      4.41326      5.00703      1.62749        -0.000091     -0.000168      0.000165
     -0.70177      0.23504      7.61112        -0.000003     -0.000007      0.000028
      4.41257      7.55671      2.03976         0.000018      0.000020      0.000144
      0.07216      5.72982      6.29008         0.000037      0.000021     -0.000028
     -1.83492      3.67562      4.32527         0.000173      0.000031     -0.000080
      0.14860      6.20580      3.87721         0.000000      0.000001      0.000178
      2.81470      5.51917      6.24929         0.000127      0.000057     -0.000051
      4.23291      7.67130      4.96311        -0.000292      0.000102     -0.000047
      2.82411      5.78140      3.83625        -0.000068      0.000105      0.000123
     -2.92524      5.41056      6.23254        -0.000036      0.000010      0.000105
     -1.64682      7.64765      5.09111        -0.000016     -0.000072      0.000155
      5.83863      5.99698      3.81927         0.000038      0.000090      0.000122
      4.40146      8.30314      0.13439         0.000058     -0.000005      0.000309
      7.34133      8.26137      0.12069        -0.000027     -0.000032      0.000179
      1.47296      8.28303      0.13001        -0.000060      0.000019      0.000060
      5.87558      6.19550      1.85194        -0.000000     -0.000040     -0.000076
      0.00916      6.24291      1.92619         0.000057     -0.000007      0.000299
      2.95682      6.20589      1.92749        -0.000006     -0.000056      0.000081
     -1.41012      5.66385      4.98694        -0.000078     -0.000254     -0.000066
      1.39470      5.07021      5.00307         0.000174     -0.000267      0.000100
      4.35730      5.70034      5.04760         0.000140     -0.000034     -0.000087
      6.23477     -0.11360      3.48775        -0.000071     -0.000090      0.000131
      1.65370     -0.22995      4.39553         0.000227      0.001012     -0.000037
      1.68361      2.31737      1.44951         0.000029      0.000581     -0.000004
     -2.64595      2.25244      6.66831        -0.000794      0.000205     -0.000158
      6.15521      2.72919      1.01765         0.000355     -0.000021     -0.000948
      4.08731      2.60804      3.99769        -0.000100      0.000273     -0.000245
     -0.28806      3.08424      4.20647         0.000354     -0.000226      0.000730
     -1.01017     -0.84010      6.42948        -0.000196     -0.000119     -0.000353
      4.44179     -0.83264      6.33042         0.000042     -0.001088     -0.000317
 -----------------------------------------------------------------------------------
    total drift:                               -0.000074     -0.000641     -0.003213
```

Strain 1 reversed is ε₁ = −1%.

```
point 1
DAV:  23    -0.408512695248E+03   -0.12345E-05   -0.60854E-06  1544   0.101E-02
   1 F= -.40851270E+03 E0= -.40851270E+03  d E =-.343407E-14
  in kB       8.37355    -0.04254    -0.18813    -0.29305    -0.02045     0.12356
  largest force 203.6 meV/Å
point 2
DAV:   8    -0.408517134492E+03   -0.20864E-05   -0.17363E-05  2408   0.247E-02
   1 F= -.40851713E+03 E0= -.40851713E+03  d E =-.115312E-32
  in kB       5.85773    -0.81480    -0.62285     0.03651    -0.12093     0.04483
  largest force 20.4 meV/Å
point 3
DAV:   8    -0.408516971527E+03   -0.85255E-06   -0.11794E-05  1872   0.209E-02
   1 F= -.40851697E+03 E0= -.40851697E+03  d E =-.629869E-13
  in kB       5.98566    -0.73546    -0.31529     0.08438    -0.04301     0.02564
  largest force 29.2 meV/Å
point 4
DAV:   8    -0.408517373595E+03   -0.31221E-06   -0.59697E-06  1720   0.175E-02
   1 F= -.40851737E+03 E0= -.40851737E+03  d E =-.146504E-12
  in kB       6.00711    -0.73943    -0.50901     0.02704    -0.10405     0.04207
  largest force 8.8 meV/Å
point 5
DAV:  14    -0.408517354124E+03   -0.20831E-07   -0.21328E-07  1136   0.402E-03
   1 F= -.40851735E+03 E0= -.40851735E+03  d E =-.515877E-32
  in kB       6.07232    -0.69885    -0.42090     0.03703    -0.09397     0.03179
  largest force 11.8 meV/Å
point 6
DAV:  14    -0.408517406833E+03    0.22119E-08   -0.12165E-07  1088   0.303E-03
   1 F= -.40851741E+03 E0= -.40851741E+03  d E =-.820140E-32
  in kB       6.03470    -0.70224    -0.44983     0.04274    -0.09312     0.02639
  largest force 2.1 meV/Å
point 7
DAV:  14    -0.408517406886E+03   -0.18117E-08   -0.22112E-08  1076   0.121E-03
   1 F= -.40851741E+03 E0= -.40851741E+03  d E =-.102970E-31
  in kB       6.03495    -0.70135    -0.44969     0.04293    -0.09321     0.02643
  largest force 1.6 meV/Å
```

The last point's cell, positions and forces are:

```
  volume of cell :      657.68
      direct lattice vectors                 reciprocal lattice vectors
     8.643283200 -0.002957500 -0.000055100     0.115698746  0.004576413  0.063393753
    -0.371430800  9.416214800 -0.001867800     0.000036574  0.106208472  0.036514472
    -4.318235300 -2.776967000  8.081600000     0.000000797  0.000024578  0.123746745

 POSITION                                       TOTAL-FORCE (eV/Angst)
 -----------------------------------------------------------------------------------
      5.75077      6.93934      0.01808        -0.000052     -0.000341     -0.000424
      1.36448      3.00946      4.41543        -0.000509      0.000541      0.000959
      6.14438      0.02464      0.54201         0.000091     -0.000154      0.000002
      0.02879      6.93371      0.06370         0.000066     -0.000083      0.000090
      4.06747      3.73499      5.23148        -0.000112     -0.000342     -0.000139
      0.37530      0.06539      0.28980         0.000124     -0.000161      0.000207
      2.89450      6.96433      0.07940         0.000039     -0.000180      0.000020
     -0.50514      1.55426      3.28916        -0.000118     -0.000119     -0.000225
      3.23594      0.08418      0.39323        -0.000052     -0.000249     -0.000043
      7.23643      5.05246      1.67778        -0.000030     -0.000094      0.000044
      4.09785      0.24882      7.52639         0.000220      0.000059     -0.000187
      7.19564      7.58541      2.02270         0.000003     -0.000184     -0.000008
      1.44810      5.07251      1.54713        -0.000059     -0.000060     -0.000081
      3.92779      1.42912      2.90782        -0.000112     -0.000523     -0.000083
      1.47447      7.60377      2.04010         0.000120     -0.000202     -0.000241
      4.32583      4.99097      1.61072         0.000010     -0.000046      0.000052
     -0.68650      0.24077      7.60767         0.000024     -0.000030     -0.000106
      4.33143      7.54827      2.04193        -0.000106     -0.000262     -0.000185
      0.07400      5.72480      6.29092        -0.000083      0.000332      0.000097
     -1.84138      3.67361      4.29983         0.000382     -0.000252     -0.000129
      0.15565      6.19514      3.87761         0.000010      0.000255      0.000081
      2.76422      5.53629      6.25719        -0.000179      0.000648      0.000302
      4.12208      7.68488      4.95514        -0.000514     -0.000142     -0.000064
      2.77346      5.76795      3.83363        -0.000023      0.000041     -0.000076
     -2.86245      5.42528      6.24022        -0.000122     -0.000280     -0.000052
     -1.60538      7.65467      5.08476        -0.000033     -0.000032      0.000013
      5.72505      6.00140      3.81255        -0.000073     -0.000090      0.000066
      4.32011      8.30201      0.12964         0.000197     -0.000297     -0.000295
      7.20280      8.26173      0.12128        -0.000007     -0.000195     -0.000097
      1.44944      8.29015      0.13839         0.000029     -0.000184     -0.000123
      5.76499      6.18639      1.84292         0.000076     -0.000309     -0.000295
      0.01421      6.24144      1.93211         0.000132     -0.000329      0.000081
      2.90215      6.20219      1.93193        -0.000025     -0.000439     -0.000101
     -1.37796      5.66481      4.98249         0.000187     -0.000185      0.000123
      1.38130      5.04122      5.00969         0.000078     -0.000489      0.000066
      4.27437      5.71775      5.05309         0.000076     -0.000263      0.000078
      6.10016     -0.12004      3.47773         0.000212      0.001549      0.000269
      1.61698     -0.23428      4.36557        -0.000156      0.000294      0.000097
      1.64763      2.32882      1.44622         0.000477      0.000424     -0.000156
     -2.58398      2.26256      6.67709        -0.000188      0.000507     -0.000532
      6.03320      2.71400      1.02546         0.000462     -0.000070      0.000172
      3.98783      2.61611      4.02165        -0.000302     -0.000463      0.000656
     -0.29726      3.07929      4.20055         0.000587      0.001173      0.000578
     -0.98914     -0.83253      6.42349        -0.000272      0.000449      0.000252
      4.34630     -0.81811      6.32429        -0.000474      0.000778     -0.000660
 -----------------------------------------------------------------------------------
    total drift:                                0.001135     -0.000788      0.000010
```

Strain 2 is ε₂ = 1%.

```
point 1
DAV:  22    -0.408518990238E+03    0.10046E-05   -0.52885E-06  1472   0.102E-02
   1 F= -.40851899E+03 E0= -.40851899E+03  d E =-.674350E-21
  in kB      -3.37994    -8.95772    -4.31935    -0.16909    -1.62732    -0.10476
  largest force 128.8 meV/Å
point 2
DAV:   9    -0.408527480429E+03    0.87908E-06   -0.76134E-06  2160   0.245E-02
   1 F= -.40852748E+03 E0= -.40852748E+03  d E =-.193646E-14
  in kB      -2.74865    -4.49473    -3.33435     0.11529    -0.50484    -0.00579
  largest force 28.2 meV/Å
point 3
DAV:  10    -0.408527339126E+03    0.17497E-05   -0.78778E-06  2128   0.270E-02
   1 F= -.40852734E+03 E0= -.40852734E+03  d E =-.176961E-13
  in kB      -2.78065    -4.76674    -3.29150    -0.01432    -0.33719    -0.03247
  largest force 42.3 meV/Å
point 4
DAV:  10    -0.408527757788E+03    0.11222E-05   -0.89731E-06  1968   0.319E-02
   1 F= -.40852776E+03 E0= -.40852776E+03  d E =-.687419E-14
  in kB      -2.80441    -4.83979    -3.34971     0.06957    -0.47162    -0.01511
  largest force 28.2 meV/Å
point 5
DAV:  14    -0.408527464118E+03    0.74724E-08   -0.27608E-07  1088   0.409E-03
   1 F= -.40852746E+03 E0= -.40852746E+03  d E =-.129673E-13
  in kB      -2.82756    -5.09322    -3.39049     0.02058    -0.47685    -0.03135
  largest force 39.1 meV/Å
point 6
DAV:  14    -0.408527745308E+03   -0.27423E-07   -0.27096E-07  1088   0.492E-03
   1 F= -.40852775E+03 E0= -.40852775E+03  d E =-.179278E-13
  in kB      -2.79213    -4.82876    -3.34945     0.05966    -0.46708    -0.02010
  largest force 9.6 meV/Å
point 7
DAV:  14    -0.408527764646E+03   -0.33760E-08   -0.12424E-07  1088   0.366E-03
   1 F= -.40852776E+03 E0= -.40852776E+03  d E =-.291513E-13
  in kB      -2.77930    -4.84486    -3.33324     0.04555    -0.44623    -0.01873
  largest force 2.9 meV/Å
point 8
DAV:  14    -0.408527780735E+03   -0.25611E-08   -0.11831E-07  1076   0.398E-03
   1 F= -.40852778E+03 E0= -.40852778E+03  d E =-.292931E-13
  in kB      -2.77740    -4.80761    -3.32886     0.05355    -0.45572    -0.02317
  largest force 3.8 meV/Å
point 9
DAV:  14    -0.408527785263E+03   -0.80363E-08   -0.27920E-07  1088   0.579E-03
   1 F= -.40852779E+03 E0= -.40852779E+03  d E =-.237451E-13
  in kB      -2.77853    -4.77790    -3.33750     0.06774    -0.45950    -0.02753
  largest force 10.1 meV/Å
point 10
DAV:  14    -0.408527784601E+03    0.13593E-06   -0.24340E-07  1064   0.335E-03
   1 F= -.40852778E+03 E0= -.40852778E+03  d E =-.307307E-13
  in kB      -2.76587    -4.75297    -3.32495     0.06033    -0.46082    -0.02388
  largest force 6.8 meV/Å
point 11
DAV:  14    -0.408527679846E+03   -0.29046E-07   -0.19017E-07  1104   0.462E-03
   1 F= -.40852768E+03 E0= -.40852768E+03  d E =-.764012E-13
  in kB      -2.77461    -4.74910    -3.35002     0.00784    -0.46793    -0.00074
  largest force 16.7 meV/Å
point 12
DAV:  14    -0.408527776342E+03   -0.10685E-07   -0.12080E-07  1088   0.338E-03
   1 F= -.40852778E+03 E0= -.40852778E+03  d E =-.331842E-13
  in kB      -2.77777    -4.77559    -3.33493     0.04613    -0.45566    -0.01887
  largest force 2.9 meV/Å
point 13
DAV:  14    -0.408527776421E+03   -0.13206E-08   -0.17288E-08  1052   0.106E-03
   1 F= -.40852778E+03 E0= -.40852778E+03  d E =-.331549E-13
  in kB      -2.77747    -4.77562    -3.33479     0.04611    -0.45578    -0.01903
  largest force 4.2 meV/Å
```

The last point's cell, positions and forces are:

```
  volume of cell :      670.97
      direct lattice vectors                 reciprocal lattice vectors
     8.730589100 -0.002987100 -0.000055100     0.114541758  0.004531101  0.063393753
    -0.375182600  9.510376900 -0.001867800     0.000036209  0.105156904  0.036514473
    -4.361853800 -2.804736700  8.081600000     0.000000789  0.000024335  0.123746745

 POSITION                                       TOTAL-FORCE (eV/Angst)
 -----------------------------------------------------------------------------------
      5.80452      7.02565      0.02220         0.000019     -0.000002     -0.000147
      1.38058      3.07326      4.41420         0.000538     -0.000325      0.000195
      6.20238      0.01565      0.54651         0.000062      0.000095      0.000097
      0.02565      7.00820      0.06222        -0.000039     -0.000031      0.000075
      4.13936      3.78089      5.20421         0.000073      0.000165      0.000254
      0.37804      0.04220      0.30273         0.000161      0.000032      0.000165
      2.92016      7.03602      0.07453         0.000066      0.000047      0.000094
     -0.51509      1.59121      3.32750         0.000046     -0.000130     -0.000003
      3.26094      0.05944      0.39848        -0.000074      0.000104      0.000199
      7.30133      5.12155      1.66793        -0.000040      0.000014      0.000042
      4.14687      0.23287      7.51634         0.000098      0.000287     -0.000930
      7.26495      7.65264      2.02249         0.000225      0.000074      0.000075
      1.46023      5.13237      1.54355        -0.000007      0.000095      0.000088
      3.96392      1.44134      2.91555        -0.000074      0.000304      0.000042
      1.48598      7.66419      2.03895         0.000023     -0.000034      0.000229
      4.36967      5.06212      1.60342         0.000005     -0.000047     -0.000047
     -0.70398      0.22318      7.60256         0.000186      0.000217      0.000023
      4.37070      7.61637      2.04164        -0.000060      0.000098      0.000008
      0.07191      5.78577      6.29168        -0.000115     -0.000037      0.000127
     -1.82550      3.73601      4.32703         0.000533     -0.000162      0.000086
      0.14916      6.25459      3.87361        -0.000143      0.000112      0.000247
      2.79284      5.58159      6.25368         0.000226      0.000082      0.000143
      4.17488      7.74134      4.96086         0.000114      0.000362     -0.000697
      2.80164      5.82740      3.83080         0.000022     -0.000107      0.000038
     -2.89490      5.48711      6.23891         0.000018      0.000282      0.000115
     -1.62210      7.72286      5.08241        -0.000060     -0.000075     -0.000154
      5.78263      6.05392      3.81229         0.000078      0.000045      0.000074
      4.35939      8.38190      0.13591        -0.000009      0.000184      0.000052
      7.27151      8.34126      0.12611        -0.000104      0.000041      0.000012
      1.46022      8.36283      0.14045        -0.000712     -0.001631      0.000748
      5.81936      6.25489      1.83999         0.000001      0.000148      0.000027
      0.01048      6.30264      1.92335         0.000113      0.000087      0.000137
      2.92824      6.26511      1.92397         0.000025     -0.000102      0.000086
     -1.39447      5.72729      4.98562        -0.000003     -0.000107      0.000077
      1.38816      5.11329      5.00359        -0.000045      0.000244      0.000201
      4.31677      5.76698      5.04856        -0.000063      0.000046      0.000102
      6.16218     -0.12677      3.47696        -0.001007     -0.000190     -0.000129
      1.63059     -0.22978      4.36635         0.001939     -0.000702      0.000371
      1.66075      2.34794      1.44725         0.000662     -0.000288     -0.000116
     -2.60900      2.27807      6.66918         0.000194     -0.000394      0.000218
      6.09583      2.75058      1.03320        -0.000117     -0.000299      0.001095
      4.03918      2.64315      4.01221         0.000547     -0.000100     -0.002041
     -0.28377      3.13078      4.21247         0.000340      0.000111      0.000652
     -1.00412     -0.85144      6.41792        -0.001474      0.000407      0.001473
      4.39722     -0.84200      6.32061        -0.002169      0.001078     -0.003406
 -----------------------------------------------------------------------------------
    total drift:                               -0.000657      0.000466      0.001150
```

Strain 2 reversed is ε₂ = −1%.

```
point 1
DAV:  24    -0.408517710527E+03    0.10970E-06   -0.10173E-05  1640   0.867E-03
   1 F= -.40851771E+03 E0= -.40851771E+03  d E =-.595916E-16
  in kB      -0.04067     5.83185     0.86739     0.13961     1.73536     0.12114
  largest force 134.6 meV/Å
point 2
DAV:  11    -0.408526294899E+03   -0.36955E-07   -0.15303E-05  2424   0.184E-02
   1 F= -.40852629E+03 E0= -.40852629E+03  d E =-.551465E-17
  in kB      -0.91235     0.93136    -0.39116    -0.14399     0.50554     0.05895
  largest force 18.4 meV/Å
point 3
DAV:  11    -0.408526044602E+03    0.30968E-06   -0.57056E-06  1856   0.191E-02
   1 F= -.40852604E+03 E0= -.40852604E+03  d E =-.924226E-16
  in kB      -0.68248     1.32821    -0.18511    -0.10962     0.42528     0.00006
  largest force 24.8 meV/Å
point 4
DAV:   8    -0.408526677396E+03   -0.74936E-06   -0.10159E-05  2176   0.295E-02
   1 F= -.40852668E+03 E0= -.40852668E+03  d E =-.287656E-14
  in kB      -0.68813     1.42706    -0.16632    -0.11863     0.50404     0.04774
  largest force 30.5 meV/Å
point 5
DAV:  14    -0.408526483808E+03   -0.62028E-08   -0.22549E-07  1104   0.405E-03
   1 F= -.40852648E+03 E0= -.40852648E+03  d E =-.106828E-13
  in kB      -0.63551     1.68541    -0.10244    -0.10506     0.54169     0.03739
  largest force 37.1 meV/Å
point 6
DAV:  14    -0.408526682184E+03   -0.13642E-07   -0.14507E-07  1112   0.350E-03
   1 F= -.40852668E+03 E0= -.40852668E+03  d E =-.148482E-13
  in kB      -0.68275     1.45503    -0.16387    -0.11543     0.50813     0.04536
  largest force 25.9 meV/Å
point 7
DAV:  14    -0.408526733692E+03   -0.99280E-08   -0.14932E-07  1088   0.338E-03
   1 F= -.40852673E+03 E0= -.40852673E+03  d E =-.162110E-13
  in kB      -0.67136     1.46244    -0.19395    -0.10695     0.48560     0.03879
  largest force 9.4 meV/Å
point 8
DAV:  14    -0.408526734388E+03   -0.21104E-07   -0.29949E-07  1088   0.497E-03
   1 F= -.40852673E+03 E0= -.40852673E+03  d E =-.163172E-13
  in kB      -0.68297     1.43865    -0.19171    -0.11145     0.49283     0.04464
  largest force 7.0 meV/Å
point 9
DAV:  14    -0.408526737107E+03   -0.91652E-07   -0.89738E-07  1088   0.699E-03
   1 F= -.40852674E+03 E0= -.40852674E+03  d E =-.194452E-13
  in kB      -0.68339     1.42332    -0.18516    -0.10078     0.49358     0.05147
  largest force 13.6 meV/Å
point 10
DAV:  14    -0.408526739211E+03   -0.39799E-08   -0.17138E-07  1088   0.482E-03
   1 F= -.40852674E+03 E0= -.40852674E+03  d E =-.190100E-13
  in kB      -0.68287     1.41920    -0.18518    -0.11303     0.48632     0.03306
  largest force 8.9 meV/Å
point 11
DAV:  14    -0.408526740526E+03   -0.16887E-07   -0.16041E-07  1076   0.409E-03
   1 F= -.40852674E+03 E0= -.40852674E+03  d E =-.189554E-13
  in kB      -0.67783     1.43825    -0.19719    -0.10546     0.48794     0.04071
  largest force 8.1 meV/Å
point 12
DAV:  14    -0.408526743379E+03   -0.25830E-07   -0.24639E-07  1064   0.415E-03
   1 F= -.40852674E+03 E0= -.40852674E+03  d E =-.210745E-13
  in kB      -0.68176     1.42304    -0.19200    -0.11031     0.49085     0.04266
  largest force 7.2 meV/Å
point 13
DAV:  14    -0.408526744000E+03    0.13583E-06   -0.10062E-07  1064   0.615E-03
   1 F= -.40852674E+03 E0= -.40852674E+03  d E =-.181635E-13
  in kB      -0.68871     1.40563    -0.19437    -0.10266     0.48778     0.03814
  largest force 5.8 meV/Å
point 14
DAV:  14    -0.408526743935E+03   -0.10186E-08   -0.16629E-08  1064   0.125E-03
   1 F= -.40852674E+03 E0= -.40852674E+03  d E =-.182748E-13
  in kB      -0.68602     1.40806    -0.19137    -0.10342     0.48786     0.03756
  largest force 6.2 meV/Å
```

The last point's cell, positions and forces are:

```
  volume of cell :      657.68
      direct lattice vectors                 reciprocal lattice vectors
     8.730589100 -0.002927900 -0.000055100     0.114541758  0.004622639  0.063393752
    -0.375182600  9.322052700 -0.001867800     0.000036208  0.107281284  0.036514472
    -4.361853800 -2.749197300  8.081600000     0.000000789  0.000024826  0.123746745

 POSITION                                       TOTAL-FORCE (eV/Angst)
 -----------------------------------------------------------------------------------
      5.80608      6.85877      0.02517        -0.000034      0.000054     -0.000028
      1.36243      2.98487      4.41485         0.001067     -0.000201     -0.000058
      6.20498      0.03182      0.52415        -0.000008      0.000018      0.000011
      0.02652      6.85640      0.06639        -0.000002      0.000058     -0.000007
      4.10502      3.67791      5.23604        -0.000046     -0.000320      0.000095
      0.37817      0.07383      0.25559        -0.000004     -0.000074      0.000146
      2.92384      6.88827      0.08332        -0.000008      0.000034     -0.000065
     -0.48348      1.51607      3.27120         0.000066     -0.000097      0.000262
      3.26524      0.09507      0.36232        -0.000049     -0.000090      0.000032
      7.30720      5.00123      1.70038         0.000059      0.000306     -0.000051
      4.13335      0.24699      7.54294         0.000268     -0.001048     -0.001327
      7.26680      7.52375      2.01783        -0.000026      0.000063      0.000087
      1.46176      5.02204      1.55953        -0.000069      0.000185      0.000048
      3.97845      1.40725      2.87896         0.000177     -0.000305      0.000182
      1.48695      7.54816      2.03279        -0.000094      0.000017      0.000121
      4.36891      4.93591      1.63633        -0.000005      0.000113     -0.000164
     -0.68323      0.25429      7.61596        -0.000091     -0.000734     -0.000431
      4.37321      7.48853      2.03976         0.000022     -0.000047      0.000041
      0.07373      5.66993      6.28897        -0.000123     -0.000082      0.000054
     -1.85136      3.61231      4.29764         0.001109     -0.000255     -0.000007
      0.15412      6.14750      3.88132        -0.000238     -0.000054      0.000128
      2.78589      5.47313      6.25235         0.000174     -0.000081      0.000016
      4.18031      7.61349      4.95775         0.000015     -0.000799     -0.001808
      2.79540      5.72319      3.83917         0.000049     -0.000105     -0.000046
     -2.89315      5.34827      6.23328         0.000020     -0.000026     -0.000091
     -1.63001      7.58035      5.09409        -0.000011     -0.000334     -0.000271
      5.78081      5.94459      3.81988         0.000070     -0.000283     -0.000005
      4.36228      8.22230      0.12758        -0.000032     -0.000030     -0.000003
      7.27263      8.18107      0.11559        -0.000035     -0.000057     -0.000027
      1.46232      8.21043      0.12697        -0.000018     -0.000038     -0.000087
      5.82089      6.12703      1.85531        -0.000010      0.000007     -0.000042
      0.01262      6.18244      1.93500         0.000030     -0.000342     -0.000454
      2.93032      6.14351      1.93522        -0.000027      0.000148      0.000023
     -1.39429      5.60208      4.98372        -0.000068     -0.000248      0.000076
      1.38692      5.00066      5.00872         0.000063      0.000175      0.000068
      4.31451      5.64949      5.05174         0.000121     -0.000579     -0.000246
      6.17359     -0.10584      3.48906         0.000254      0.000014      0.000061
      1.64074     -0.23336      4.39579         0.000139     -0.000505      0.000094
      1.67196      2.29817      1.44939         0.000027     -0.000163      0.000210
     -2.62215      2.23642      6.67562        -0.000204      0.000111     -0.000143
      6.09317      2.69366      1.00946         0.000187      0.000121     -0.000821
      4.03512      2.57985      4.00752         0.000388      0.000528      0.000252
     -0.30126      3.03413      4.19449        -0.002888      0.000536     -0.000668
     -0.99442     -0.82016      6.43529        -0.000124      0.000650     -0.000149
      4.39240     -0.81235      6.33549        -0.000091      0.003760      0.004991
 -----------------------------------------------------------------------------------
    total drift:                               -0.000405     -0.000774     -0.000945
```

Strain 3 is ε₃ = 1%.

```
point 1
DAV:  23    -0.408519330142E+03   -0.18901E-05   -0.69900E-06  2000   0.125E-02
   1 F= -.40851933E+03 E0= -.40851933E+03  d E =-.371875E-22
  in kB      -3.28679    -4.22427    -8.83293    -0.16597    -1.36140    -0.04420
  largest force 153.7 meV/Å
point 2
DAV:   8    -0.408525645807E+03   -0.48558E-06   -0.13620E-05  2656   0.419E-02
   1 F= -.40852565E+03 E0= -.40852565E+03  d E =-.948919E-21
  in kB      -3.06256    -3.35319    -5.71196    -0.07257     0.51223     0.03330
  largest force 13.9 meV/Å
point 3
DAV:   8    -0.408525571633E+03   -0.81714E-06   -0.42756E-06  1656   0.236E-02
   1 F= -.40852557E+03 E0= -.40852557E+03  d E =-.258004E-19
  in kB      -3.15198    -3.21494    -5.77628    -0.09154     0.48903    -0.01013
  largest force 41.8 meV/Å
point 4
DAV:   8    -0.408525813973E+03   -0.91450E-06   -0.35979E-06  1576   0.177E-02
   1 F= -.40852581E+03 E0= -.40852581E+03  d E =-.143945E-18
  in kB      -3.08453    -3.26256    -5.86915    -0.06775     0.39205     0.02980
  largest force 39.4 meV/Å
point 5
DAV:  14    -0.408525753051E+03   -0.16098E-07   -0.12532E-07  1096   0.325E-03
   1 F= -.40852575E+03 E0= -.40852575E+03  d E =-.179274E-18
  in kB      -3.10748    -3.29237    -5.85676    -0.08273     0.41709     0.01152
  largest force 13.1 meV/Å
point 6
DAV:  14    -0.408525811588E+03   -0.71595E-08   -0.19327E-07  1096   0.332E-03
   1 F= -.40852581E+03 E0= -.40852581E+03  d E =-.749974E-18
  in kB      -3.12434    -3.31597    -5.82142    -0.09527     0.41772    -0.00106
  largest force 6.9 meV/Å
point 7
DAV:  14    -0.408525839912E+03   -0.16087E-07   -0.19117E-07  1088   0.433E-03
   1 F= -.40852584E+03 E0= -.40852584E+03  d E =-.141109E-17
  in kB      -3.10720    -3.27935    -5.82240    -0.08327     0.41821     0.01263
  largest force 10.4 meV/Å
point 8
DAV:  14    -0.408525845680E+03   -0.30912E-07   -0.29889E-07  1088   0.529E-03
   1 F= -.40852585E+03 E0= -.40852585E+03  d E =-.103899E-17
  in kB      -3.09730    -3.28843    -5.81324    -0.09456     0.41957     0.00606
  largest force 11.4 meV/Å
point 9
DAV:  14    -0.408525853044E+03   -0.98553E-08   -0.10120E-07  1088   0.267E-03
   1 F= -.40852585E+03 E0= -.40852585E+03  d E =-.141772E-17
  in kB      -3.09886    -3.29322    -5.80227    -0.08173     0.42152     0.01191
  largest force 7.9 meV/Å
point 10
DAV:  14    -0.408525862961E+03   -0.58291E-07   -0.45761E-07  1088   0.805E-03
   1 F= -.40852586E+03 E0= -.40852586E+03  d E =-.221253E-17
  in kB      -3.09702    -3.29665    -5.79922    -0.08891     0.41636     0.00991
  largest force 8.4 meV/Å
point 11
DAV:  14    -0.408525865813E+03   -0.12624E-08   -0.11006E-07  1088   0.311E-03
   1 F= -.40852587E+03 E0= -.40852587E+03  d E =-.152768E-17
  in kB      -3.08613    -3.28386    -5.79461    -0.08439     0.42209     0.01371
  largest force 6.2 meV/Å
point 12
DAV:  14    -0.408525870711E+03   -0.79599E-08   -0.11028E-07  1040   0.285E-03
   1 F= -.40852587E+03 E0= -.40852587E+03  d E =-.171897E-17
  in kB      -3.08824    -3.29335    -5.79020    -0.08295     0.42164     0.01560
  largest force 6.7 meV/Å
point 13
DAV:  14    -0.408525871967E+03   -0.14821E-07   -0.10131E-07  1052   0.380E-03
   1 F= -.40852587E+03 E0= -.40852587E+03  d E =-.193676E-17
  in kB      -3.08149    -3.29188    -5.78579    -0.08747     0.41931     0.01491
  largest force 5.8 meV/Å
point 14
DAV:  14    -0.408525872017E+03   -0.20518E-08   -0.19338E-08  1040   0.115E-03
   1 F= -.40852587E+03 E0= -.40852587E+03  d E =-.194436E-17
  in kB      -3.08232    -3.29274    -5.78659    -0.08753     0.41931     0.01489
  largest force 2.9 meV/Å
```

The last point's cell, positions and forces are:

```
  volume of cell :      670.97
      direct lattice vectors                 reciprocal lattice vectors
     8.730589100 -0.002957500 -0.000055700     0.114541759  0.004576412  0.062766092
    -0.375182600  9.416214800 -0.001886500     0.000036209  0.106208472  0.036152943
    -4.361853800 -2.776967000  8.162416000     0.000000790  0.000024578  0.122521530

 POSITION                                       TOTAL-FORCE (eV/Angst)
 -----------------------------------------------------------------------------------
      5.80421      6.93024      0.04193         0.000034      0.000056     -0.000013
      1.37583      3.03666      4.43545         0.000031      0.000089      0.000051
      6.20365      0.01836      0.52198         0.000054      0.000049      0.000037
      0.02657      6.92264      0.07821        -0.000060      0.000062      0.000002
      4.13586      3.72840      5.24895        -0.000143     -0.000154     -0.000173
      0.37483      0.05062      0.26855         0.000047      0.000002      0.000091
      2.91919      6.95351      0.09318         0.000014     -0.000063     -0.000057
     -0.50000      1.56181      3.32494         0.000370     -0.000068     -0.000065
      3.26355      0.07141      0.37081         0.000002      0.000114     -0.000037
      7.30274      5.06086      1.72157        -0.000009      0.000096     -0.000020
      4.14630      0.23352      7.59980         0.000049     -0.000111     -0.000170
      7.26504      7.59268      2.03321        -0.000009      0.000037      0.000033
      1.45979      5.07859      1.58318        -0.000034      0.000100      0.000015
      3.97515      1.42994      2.91856         0.000177      0.000378      0.000271
      1.48409      7.61258      2.05177        -0.000049     -0.000067     -0.000069
      4.36962      4.99966      1.65911         0.000075      0.000096     -0.000140
     -0.70847      0.24012      7.68023        -0.000155      0.000585      0.000160
      4.37146      7.55749      2.05598        -0.000007      0.000091      0.000079
      0.07112      5.71110      6.35298        -0.000029     -0.000006     -0.000015
     -1.83630      3.67482      4.37044         0.000112      0.000708     -0.000150
      0.14785      6.20655      3.91998         0.000095      0.000122      0.000214
      2.79052      5.50755      6.31301        -0.000292      0.000486      0.000055
      4.17684      7.68345      5.01743        -0.000134      0.000146      0.000260
      2.79874      5.78811      3.87923         0.000001      0.000142     -0.000060
     -2.89502      5.41504      6.29995        -0.000025     -0.000091     -0.000039
     -1.61608      7.66017      5.14645        -0.000023      0.000100      0.000118
      5.78271      6.01120      3.86342         0.000001     -0.000121      0.000073
      4.36084      8.29317      0.12743         0.000094     -0.000002      0.000103
      7.27038      8.24958      0.11551        -0.000024      0.000017      0.000131
      1.45986      8.28115      0.13316         0.000047      0.000018     -0.000049
      5.81965      6.19422      1.88043         0.000132      0.000064      0.000158
      0.01045      6.24645      1.95872        -0.000028      0.000086      0.000085
      2.92800      6.20709      1.95706         0.000115     -0.000422     -0.000463
     -1.39499      5.66673      5.03931         0.000069     -0.000311     -0.000066
      1.38739      5.05892      5.04968        -0.000019     -0.000063      0.000051
      4.31525      5.71131      5.10299         0.000145     -0.000081      0.000084
      6.17030     -0.11878      3.52076         0.000049     -0.000709     -0.000210
      1.63770     -0.22678      4.42472         0.000144     -0.000692     -0.000063
      1.66402      2.31878      1.45808        -0.000461     -0.000054      0.000198
     -2.62385      2.26543      6.73834        -0.000213      0.000090     -0.000508
      6.09045      2.72099      1.02068        -0.000515     -0.000012     -0.000075
      4.04618      2.61387      4.03488         0.000945     -0.001623     -0.002260
     -0.29073      3.08554      4.23931         0.000163     -0.000424     -0.000025
     -1.00335     -0.82868      6.48893        -0.000441     -0.000201      0.000388
      4.39797     -0.82612      6.39027        -0.000294      0.001542      0.002072
 -----------------------------------------------------------------------------------
    total drift:                               -0.001711     -0.002212     -0.000109
```

Strain 3 reversed is ε₃ = −1%.

```
point 1
DAV:  20    -0.408518369991E+03   -0.17905E-05   -0.20818E-05  1472   0.150E-02
   1 F= -.40851837E+03 E0= -.40851837E+03  d E =-.995853E-16
  in kB      -0.15625     0.90198     5.68324     0.13564     1.40251     0.05032
  largest force 162.8 meV/Å
point 2
DAV:   8    -0.408524716326E+03   -0.23634E-06   -0.10726E-05  2160   0.251E-02
   1 F= -.40852472E+03 E0= -.40852472E+03  d E =-.104546E-14
  in kB      -0.51539    -0.22540     2.08176     0.00206    -0.53207     0.04059
  largest force 22.1 meV/Å
point 3
DAV:   9    -0.408524824079E+03    0.22071E-05   -0.37686E-06  1728   0.325E-02
   1 F= -.40852482E+03 E0= -.40852482E+03  d E =-.593451E-14
  in kB      -0.35310    -0.26241     2.28287     0.02913    -0.55210     0.00619
  largest force 22.9 meV/Å
point 4
DAV:   9    -0.408525115170E+03   -0.34402E-06   -0.29949E-06  1528   0.134E-02
   1 F= -.40852512E+03 E0= -.40852512E+03  d E =-.660271E-13
  in kB      -0.40128    -0.20180     2.42613     0.04200    -0.40561    -0.01555
  largest force 8.2 meV/Å
point 5
DAV:  14    -0.408525079873E+03   -0.78053E-07   -0.69987E-07  1136   0.908E-03
   1 F= -.40852508E+03 E0= -.40852508E+03  d E =-.808685E-32
  in kB      -0.45622    -0.15493     2.35775     0.05007    -0.44004     0.01021
  largest force 19.5 meV/Å
point 6
DAV:  14    -0.408525159016E+03   -0.24444E-07   -0.28024E-07  1104   0.476E-03
   1 F= -.40852516E+03 E0= -.40852516E+03  d E =-.612249E-31
  in kB      -0.42038    -0.15731     2.33902     0.04081    -0.44846     0.00999
  largest force 10.2 meV/Å
point 7
DAV:  14    -0.408525137844E+03   -0.28042E-07   -0.34760E-07  1096   0.634E-03
   1 F= -.40852514E+03 E0= -.40852514E+03  d E =-.138611E-30
  in kB      -0.40844    -0.16902     2.34373     0.06374    -0.43752    -0.01908
  largest force 13.1 meV/Å
point 8
DAV:  14    -0.408525179227E+03   -0.25466E-07   -0.48025E-07  1088   0.742E-03
   1 F= -.40852518E+03 E0= -.40852518E+03  d E =-.268170E-30
  in kB      -0.40070    -0.16029     2.35200     0.05781    -0.45170    -0.00498
  largest force 14.4 meV/Å
point 9
DAV:  14    -0.408525172874E+03   -0.15836E-07   -0.30747E-07  1088   0.553E-03
   1 F= -.40852517E+03 E0= -.40852517E+03  d E =-.385362E-30
  in kB      -0.42301    -0.14892     2.34049     0.04332    -0.45113     0.00618
  largest force 14.9 meV/Å
point 10
DAV:  14    -0.408525180740E+03   -0.10503E-07   -0.11473E-07  1088   0.389E-03
   1 F= -.40852518E+03 E0= -.40852518E+03  d E =-.355808E-30
  in kB      -0.42416    -0.17349     2.33895     0.06061    -0.44944    -0.00833
  largest force 6.5 meV/Å
point 11
DAV:  14    -0.408525187052E+03   -0.28413E-08   -0.21706E-07  1076   0.419E-03
   1 F= -.40852519E+03 E0= -.40852519E+03  d E =-.472850E-30
  in kB      -0.40552    -0.15870     2.34045     0.06419    -0.44887    -0.00842
  largest force 8.7 meV/Å
point 12
DAV:  14    -0.408525188579E+03   -0.80036E-08   -0.16322E-07  1088   0.335E-03
   1 F= -.40852519E+03 E0= -.40852519E+03  d E =-.632789E-30
  in kB      -0.41907    -0.16569     2.33559     0.05649    -0.45435    -0.00020
  largest force 5.9 meV/Å
point 13
DAV:  14    -0.408525188648E+03   -0.16771E-08   -0.20196E-08  1052   0.119E-03
   1 F= -.40852519E+03 E0= -.40852519E+03  d E =-.645935E-30
  in kB      -0.41764    -0.16492     2.33745     0.05632    -0.45446    -0.00026
  largest force 1.6 meV/Å
```

The last point's cell, positions and forces are:

```
  volume of cell :      657.68
      direct lattice vectors                 reciprocal lattice vectors
     8.730589100 -0.002957500 -0.000054500     0.114541758  0.004576412  0.064034093
    -0.375182600  9.416214800 -0.001849100     0.000036209  0.106208472  0.036883305
    -4.361853800 -2.776967000  8.000784000     0.000000789  0.000024578  0.124996712

 POSITION                                       TOTAL-FORCE (eV/Angst)
 -----------------------------------------------------------------------------------
      5.80622      6.95607      0.00409         0.000018      0.000087      0.000183
      1.36750      3.01988      4.39633        -0.000002      0.000018     -0.000059
      6.20342      0.03035      0.54876         0.000022      0.000031      0.000091
      0.02558      6.94250      0.05055        -0.000056      0.000068      0.000008
      4.10820      3.73088      5.19654         0.000067      0.000177      0.000060
      0.38162      0.06579      0.29321        -0.000069      0.000050      0.000147
      2.92462      6.97139      0.06470         0.000040      0.000081      0.000015
     -0.49869      1.54511      3.27416         0.000007     -0.000035      0.000191
      3.26196      0.08312      0.39367         0.000019      0.000043      0.000049
      7.30538      5.06163      1.64375        -0.000019      0.000024      0.000102
      4.13459      0.24730      7.45661         0.000044      0.000430     -0.000186
      7.26620      7.58305      2.00751        -0.000065      0.000010      0.000038
      1.46201      5.07479      1.52046         0.000011      0.000110      0.000083
      3.96844      1.42309      2.87605        -0.000163     -0.000023     -0.000152
      1.48894      7.59804      2.02106        -0.000012      0.000046      0.000100
      4.36860      4.99815      1.57710        -0.000033     -0.000096      0.000092
     -0.67780      0.23395      7.53699         0.000018      0.000165      0.000145
      4.37257      7.54661      2.02565        -0.000029      0.000032      0.000125
      0.07391      5.74643      6.22795         0.000040      0.000042      0.000035
     -1.83959      3.67331      4.25478         0.000046     -0.000130      0.000096
      0.15528      6.19391      3.83495         0.000050      0.000136      0.000150
      2.78868      5.54994      6.19320        -0.000127      0.000197      0.000044
      4.17781      7.67168      4.89811        -0.000303     -0.000222     -0.000041
      2.79847      5.75897      3.79067        -0.000026      0.000133      0.000069
     -2.89313      5.42161      6.17250         0.000003      0.000024      0.000015
     -1.63845      7.64233      5.02761        -0.000002     -0.000049     -0.000033
      5.78043      5.98411      3.76758         0.000015      0.000142      0.000131
      4.36036      8.31221      0.13666        -0.000106      0.000098      0.000079
      7.27387      8.27396      0.12693         0.000081      0.000049      0.000064
      1.46240      8.29220      0.13582         0.000013      0.000126     -0.000019
      5.82032      6.18734      1.81311         0.000034      0.000028      0.000076
      0.01240      6.23765      1.89927        -0.000020      0.000137      0.000021
      2.93037      6.20094      1.90211         0.000019      0.000002     -0.000155
     -1.39394      5.66208      4.92994         0.000072     -0.000060      0.000055
      1.38779      5.05412      4.96479         0.000046      0.000020      0.000080
      4.31611      5.70478      4.99691         0.000095      0.000021      0.000151
      6.16449     -0.11220      3.44508         0.000070     -0.000087      0.000319
      1.63425     -0.23546      4.33676        -0.000931     -0.000447     -0.000092
      1.66943      2.32850      1.43804        -0.000695     -0.000458     -0.000488
     -2.60531      2.24839      6.60651        -0.000001     -0.000058      0.000077
      6.09963      2.72198      1.02193        -0.000310      0.000545     -0.000076
      4.02860      2.61203      3.98720         0.000323     -0.001505     -0.000587
     -0.29378      3.07870      4.16907         0.001304      0.000224     -0.000247
     -0.99609     -0.84455      6.36211         0.000239      0.000050      0.000210
      4.39161     -0.82669      6.26258         0.000275     -0.000178     -0.000965
 -----------------------------------------------------------------------------------
    total drift:                               -0.000140     -0.001182     -0.002125
```

Strain 4 is ε₄ = 1.5%.

```
point 1
DAV:  25    -0.408518049086E+03   -0.16958E-06   -0.18285E-06  1424   0.109E-02
   1 F= -.40851805E+03 E0= -.40851805E+03  d E =-.299441E-22
  in kB      -1.72664    -4.20286    -3.78633    -0.20469    -4.94530    -0.18868
  largest force 193.0 meV/Å
point 2
DAV:   9    -0.408527870103E+03   -0.19481E-05   -0.20120E-05  2312   0.264E-02
   1 F= -.40852787E+03 E0= -.40852787E+03  d E =-.573130E-18
  in kB      -1.65179    -2.45675    -0.93835     0.06186    -1.28405     0.02339
  largest force 26.1 meV/Å
point 3
DAV:   8    -0.408527874738E+03   -0.38033E-06   -0.12627E-05  2456   0.307E-02
   1 F= -.40852787E+03 E0= -.40852787E+03  d E =-.743824E-15
  in kB      -1.63656    -2.41574    -1.00098     0.01075    -1.40047    -0.05897
  largest force 35.3 meV/Å
point 4
DAV:   8    -0.408528415487E+03    0.42048E-06   -0.61123E-06  1808   0.267E-02
   1 F= -.40852842E+03 E0= -.40852842E+03  d E =-.249415E-14
  in kB      -1.63434    -2.51118    -1.22587    -0.02311    -1.62322    -0.02336
  largest force 28.3 meV/Å
point 5
DAV:  14    -0.408528410924E+03   -0.17375E-07   -0.22682E-07  1160   0.596E-03
   1 F= -.40852841E+03 E0= -.40852841E+03  d E =-.986846E-13
  in kB      -1.58837    -2.42200    -1.15080     0.04718    -1.58936    -0.02286
  largest force 17.4 meV/Å
point 6
DAV:  14    -0.408528549605E+03   -0.42201E-08   -0.13506E-07  1112   0.339E-03
   1 F= -.40852855E+03 E0= -.40852855E+03  d E =-.224065E-29
  in kB      -1.62239    -2.50403    -1.11172     0.00321    -1.53883    -0.02929
  largest force 5.7 meV/Å
point 7
DAV:  14    -0.408528576345E+03   -0.15378E-07   -0.14819E-07  1088   0.316E-03
   1 F= -.40852858E+03 E0= -.40852858E+03  d E =-.318138E-28
  in kB      -1.62314    -2.44541    -1.16913     0.00313    -1.56680    -0.03400
  largest force 3.3 meV/Å
point 8
DAV:  14    -0.408528593083E+03   -0.74797E-08   -0.19491E-07  1088   0.473E-03
   1 F= -.40852859E+03 E0= -.40852859E+03  d E =-.122941E-27
  in kB      -1.62260    -2.46444    -1.15579     0.00890    -1.56335    -0.03085
  largest force 5.6 meV/Å
point 9
DAV:  14    -0.408528590053E+03    0.90924E-07   -0.11206E-07  1088   0.384E-03
   1 F= -.40852859E+03 E0= -.40852859E+03  d E =-.442853E-27
  in kB      -1.62524    -2.48848    -1.14529     0.00807    -1.56819    -0.03330
  largest force 2.6 meV/Å
point 10
DAV:  14    -0.408528589855E+03   -0.22883E-08   -0.27575E-08  1076   0.141E-03
   1 F= -.40852859E+03 E0= -.40852859E+03  d E =-.676048E-27
  in kB      -1.62064    -2.48412    -1.14137     0.00827    -1.56698    -0.03275
  largest force 1.6 meV/Å
```

The last point's cell, positions and forces are:

```
  volume of cell :      664.29
      direct lattice vectors                 reciprocal lattice vectors
     8.730589100 -0.002957900 -0.000077300     0.114541759  0.004101190  0.063362994
    -0.375182600  9.416200800  0.068753800     0.000036209  0.105940573  0.035719918
    -4.361853800 -2.716355000  8.060772700     0.000000790 -0.000903573  0.123753523

 POSITION                                       TOTAL-FORCE (eV/Angst)
 -----------------------------------------------------------------------------------
      5.80530      6.95273      0.08412         0.000089     -0.000060     -0.001440
      1.37427      3.04771      4.44281        -0.000020      0.000574      0.001123
      6.20398      0.04072      0.51043         0.000122      0.000011     -0.000067
      0.02393      6.93896      0.12001         0.000178      0.000057      0.000064
      4.11919      3.76224      5.23848         0.000141     -0.000584     -0.000272
      0.38024      0.06599      0.25840         0.000245     -0.000074      0.000156
      2.92304      6.96737      0.13314        -0.000018      0.000019     -0.000033
     -0.50742      1.59576      3.31049         0.000145     -0.000071     -0.000091
      3.26185      0.08525      0.36034        -0.000052     -0.000121      0.000122
      7.30201      5.07609      1.73649         0.000086      0.000135      0.000148
      4.14274      0.28783      7.51725         0.000048     -0.000207     -0.000668
      7.26731      7.60584      2.07516         0.000095     -0.000148      0.000280
      1.46052      5.08523      1.60738         0.000051      0.000096      0.000263
      3.97766      1.45864      2.91107        -0.000131      0.000694      0.000265
      1.48590      7.61909      2.08707         0.000002     -0.000057     -0.000138
      4.37110      5.01309      1.67613        -0.000053      0.000113     -0.000107
     -0.70709      0.29057      7.60115         0.000125     -0.000414     -0.000558
      4.37027      7.56963      2.09511        -0.000015     -0.000033      0.000226
      0.07729      5.76432      6.32772        -0.000254      0.000109      0.000187
     -1.83204      3.71173      4.35250         0.000221     -0.000020     -0.000292
      0.15109      6.22925      3.92503         0.000148     -0.000066      0.000124
      2.79130      5.56096      6.29197        -0.000357      0.001169      0.000604
      4.17740      7.71510      5.02389        -0.000073      0.000366      0.000726
      2.79675      5.81170      3.88380         0.000045     -0.000032      0.000003
     -2.89418      5.45263      6.27531        -0.000155      0.000240      0.000137
     -1.61811      7.68783      5.15706         0.000254      0.000361      0.000596
      5.78461      6.03859      3.86732        -0.000071      0.000119      0.000097
      4.36170      8.31096      0.18888         0.000615     -0.000072      0.000210
      7.27156      8.27083      0.17720        -0.000071     -0.000042      0.000126
      1.46143      8.29024      0.18751        -0.000026      0.000160     -0.000134
      5.82013      6.20811      1.90471         0.000155     -0.000120     -0.000125
      0.01131      6.25439      1.98104         0.000212     -0.000379      0.000303
      2.92857      6.21664      1.97976        -0.000000     -0.000303      0.000369
     -1.39138      5.69785      5.03046        -0.000120      0.000184     -0.000064
      1.38983      5.07756      5.05033         0.000276     -0.000426      0.000218
      4.31531      5.74445      5.09358        -0.000087     -0.000111      0.000173
      6.16927     -0.09176      3.47513        -0.000181     -0.000637     -0.000155
      1.63367     -0.22646      4.37385        -0.000465      0.000300     -0.000208
      1.66085      2.32573      1.46869        -0.000267      0.000079     -0.000497
     -2.62096      2.31304      6.70311        -0.000596      0.000090     -0.000253
      6.09131      2.74701      1.02350        -0.000397      0.000556     -0.000132
      4.03933      2.64421      4.02618        -0.000465      0.000516      0.000037
     -0.28889      3.11280      4.23472         0.001471     -0.000680     -0.000286
     -1.00452     -0.79234      6.42333        -0.000553      0.000121     -0.000287
      4.39783     -0.78519      6.32068        -0.000297     -0.001413     -0.000749
 -----------------------------------------------------------------------------------
    total drift:                               -0.002032     -0.001028     -0.002453
```

Strain 4 reversed is ε₄ = −1.5%.

```
point 1
DAV:  26    -0.408518618009E+03    0.13935E-05   -0.12331E-06  1320   0.924E-03
   1 F= -.40851862E+03 E0= -.40851862E+03  d E =-.106492E-29
  in kB      -1.79475     0.83438     0.35502     0.17620     5.01993     0.20096
  largest force 206.0 meV/Å
point 2
DAV:  11    -0.408528255927E+03   -0.12312E-05   -0.11991E-05  2240   0.168E-02
   1 F= -.40852826E+03 E0= -.40852826E+03  d E =-.770652E-27
  in kB      -1.94220    -0.98073    -2.57561    -0.11068     1.23591     0.10166
  largest force 42.4 meV/Å
point 3
DAV:  10    -0.408526698191E+03   -0.18371E-05   -0.12892E-05  2696   0.220E-02
   1 F= -.40852670E+03 E0= -.40852670E+03  d E =-.844435E-24
  in kB      -1.94562    -1.40712    -2.90216    -0.04105     1.15199    -0.03276
  largest force 83.0 meV/Å
point 4
DAV:   9    -0.408529400964E+03   -0.15912E-05   -0.48653E-06  1896   0.299E-02
   1 F= -.40852940E+03 E0= -.40852940E+03  d E =-.254220E-22
  in kB      -1.88829    -1.03075    -2.41987    -0.05580     1.56784     0.06422
  largest force 43.9 meV/Å
point 5
DAV:  14    -0.408528818216E+03   -0.14032E-07   -0.15916E-07  1176   0.379E-03
   1 F= -.40852882E+03 E0= -.40852882E+03  d E =-.634312E-21
  in kB      -1.90509    -1.09406    -2.47130     0.00226     1.66970     0.01802
  largest force 59.5 meV/Å
point 6
DAV:  14    -0.408529392174E+03   -0.23319E-08   -0.18640E-07  1128   0.409E-03
   1 F= -.40852939E+03 E0= -.40852939E+03  d E =-.643193E-20
  in kB      -1.91353    -1.06554    -2.45444    -0.04336     1.56064     0.05120
  largest force 13.8 meV/Å
point 7
DAV:  14    -0.408529427263E+03   -0.33000E-07   -0.27100E-07  1088   0.421E-03
   1 F= -.40852943E+03 E0= -.40852943E+03  d E =-.345525E-19
  in kB      -1.91765    -1.07516    -2.44259    -0.02738     1.56983     0.04092
  largest force 7.8 meV/Å
point 8
DAV:  14    -0.408529416203E+03   -0.21559E-07   -0.18811E-07  1088   0.424E-03
   1 F= -.40852942E+03 E0= -.40852942E+03  d E =-.309387E-19
  in kB      -1.92557    -1.05015    -2.45926    -0.02873     1.55535     0.04605
  largest force 10.4 meV/Å
point 9
DAV:  14    -0.408529433318E+03   -0.40996E-07   -0.38039E-07  1076   0.724E-03
   1 F= -.40852943E+03 E0= -.40852943E+03  d E =-.423319E-19
  in kB      -1.92602    -1.05788    -2.46567    -0.04193     1.53461     0.05132
  largest force 9.5 meV/Å
point 10
DAV:  14    -0.408529434578E+03   -0.87530E-08   -0.12040E-07  1076   0.322E-03
   1 F= -.40852943E+03 E0= -.40852943E+03  d E =-.676899E-19
  in kB      -1.91015    -1.04836    -2.46127    -0.03203     1.54285     0.05170
  largest force 5.9 meV/Å
point 11
DAV:  14    -0.408529434641E+03   -0.29031E-08   -0.26273E-08  1072   0.131E-03
   1 F= -.40852943E+03 E0= -.40852943E+03  d E =-.714047E-19
  in kB      -1.91064    -1.04864    -2.46176    -0.03226     1.54292     0.05158
  largest force 5.7 meV/Å
```

The last point's cell, positions and forces are:

```
  volume of cell :      664.29
      direct lattice vectors                 reciprocal lattice vectors
     8.730589100 -0.002957100 -0.000032900     0.114541758  0.005052150  0.063431643
    -0.375182600  9.416228800 -0.072489400     0.000036209  0.106488321  0.037313135
    -4.361853800 -2.837579000  8.102427300     0.000000789  0.000952732  0.123753890

 POSITION                                       TOTAL-FORCE (eV/Angst)
 -----------------------------------------------------------------------------------
      5.80513      6.93366     -0.03619         0.000103     -0.000236     -0.000423
      1.37074      3.00891      4.38776        -0.000163     -0.000004      0.000450
      6.20360      0.00858      0.56071        -0.000103     -0.000163      0.000205
      0.02818      6.92562      0.00872         0.000138      0.000015      0.000068
      4.12881      3.69670      5.20046        -0.000074     -0.000108     -0.000084
      0.37608      0.05016      0.30145        -0.000002      0.000027      0.000116
      2.92135      6.95746      0.02465        -0.000096      0.000022      0.000008
     -0.49091      1.51093      3.29266        -0.000072     -0.000281     -0.000301
      3.26357      0.06972      0.40182         0.000136     -0.000014     -0.000181
      7.30608      5.04666      1.63010         0.000096     -0.000154      0.000154
      4.13670      0.19349      7.53882        -0.000120     -0.000004      0.000157
      7.26473      7.57088      1.96550        -0.000030     -0.000111      0.000079
      1.46153      5.06836      1.49523        -0.000010     -0.000050     -0.000022
      3.96477      1.39069      2.88039         0.000338     -0.000433      0.000278
      1.48714      7.59223      1.98525        -0.000039      0.000024     -0.000028
      4.36790      4.98533      1.56206        -0.000131     -0.000121      0.000009
     -0.68368      0.18364      7.61811        -0.000300     -0.001350      0.000961
      4.37352      7.53553      1.98665         0.000052     -0.000018      0.000046
      0.06946      5.69406      6.25360         0.000006     -0.000402     -0.000010
     -1.84287      3.63622      4.27487         0.000098      0.000851      0.000011
      0.15229      6.17302      3.82992         0.000074     -0.000221      0.000141
      2.78900      5.49307      6.21434        -0.000183      0.000001     -0.000053
      4.17657      7.64031      4.89142        -0.000087      0.000027      0.000284
      2.80049      5.73759      3.78596         0.000029     -0.000038      0.000014
     -2.89366      5.38323      6.19742        -0.000220     -0.000314      0.000060
     -1.63674      7.61446      5.01827        -0.000620     -0.001043      0.000570
      5.77940      5.95786      3.76444        -0.000107     -0.000063     -0.000011
      4.35987      8.29482      0.07509         0.000307     -0.000061      0.000102
      7.27270      8.25242      0.06469        -0.000056     -0.000134      0.000103
      1.46098      8.28280      0.08082         0.000015      0.000036     -0.000042
      5.82013      6.17431      1.79048         0.000043     -0.000116      0.000083
      0.01169      6.23000      1.87713         0.000160      0.000110      0.000115
      2.93005      6.19152      1.87933        -0.000029      0.000101      0.000202
     -1.39688      5.63107      4.93952         0.000076     -0.000279      0.000091
      1.38596      5.03700      4.96301        -0.000001     -0.000834     -0.000098
      4.31674      5.67211      5.00621        -0.000172     -0.000200      0.000125
      6.16633     -0.13894      3.49003        -0.000035     -0.000479     -0.000627
      1.63663     -0.23932      4.38962         0.000466      0.000307     -0.000179
      1.66933      2.32027      1.42843         0.000571     -0.000001     -0.000280
     -2.61040      2.20112      6.64271        -0.000493      0.000578     -0.000484
      6.09706      2.69781      1.01707        -0.000755     -0.000322     -0.000241
      4.03696      2.57909      3.99116        -0.000592     -0.000132      0.000636
     -0.29421      3.05204      4.17556        -0.001431      0.000051     -0.000708
     -0.99776     -0.88208      6.43027         0.002419      0.004551     -0.002507
      4.39092     -0.86739      6.33208         0.000797      0.000989      0.001211
 -----------------------------------------------------------------------------------
    total drift:                                0.000954      0.000196     -0.000262
```

Strain 5 is ε₅ = 1.5%.

```
point 1
DAV:  23    -0.408523419634E+03    0.92596E-06   -0.14548E-06  1296   0.112E-02
   1 F= -.40852342E+03 E0= -.40852342E+03  d E =-.416338E-27
  in kB      -1.94180    -1.90373    -1.82375    -0.11441    -0.20858    -3.37468
  largest force 53.0 meV/Å
point 2
DAV:   9    -0.408526996801E+03   -0.69427E-06   -0.90195E-06  1880   0.302E-02
   1 F= -.40852700E+03 E0= -.40852700E+03  d E =-.390548E-26
  in kB      -1.87549    -1.83967    -1.86599     0.58257    -0.07919    -2.07170
  largest force 30.2 meV/Å
point 3
DAV:   8    -0.408526515185E+03    0.21422E-06   -0.10892E-05  2296   0.471E-02
   1 F= -.40852652E+03 E0= -.40852652E+03  d E =-.920656E-26
  in kB      -1.83295    -1.80587    -1.73962     0.61135    -0.07571    -2.17493
  largest force 38.7 meV/Å
point 4
DAV:   9    -0.408527086314E+03    0.12923E-05   -0.14439E-06  1344   0.204E-02
   1 F= -.40852709E+03 E0= -.40852709E+03  d E =-.313221E-24
  in kB      -1.86060    -1.82278    -1.80703     0.55055    -0.06356    -2.21240
  largest force 18.3 meV/Å
point 5
DAV:  14    -0.408526965676E+03   -0.62319E-08   -0.14940E-07  1088   0.337E-03
   1 F= -.40852697E+03 E0= -.40852697E+03  d E =-.426173E-23
  in kB      -1.82457    -1.80578    -1.75276     0.49835    -0.07365    -2.27030
  largest force 21.3 meV/Å
point 6
DAV:  14    -0.408527072207E+03   -0.10470E-07   -0.10135E-07  1088   0.377E-03
   1 F= -.40852707E+03 E0= -.40852707E+03  d E =-.715807E-23
  in kB      -1.80692    -1.80573    -1.71940     0.53238    -0.05775    -2.24871
  largest force 9.1 meV/Å
point 7
DAV:  14    -0.408527150965E+03   -0.79672E-08   -0.87356E-08  1088   0.300E-03
   1 F= -.40852715E+03 E0= -.40852715E+03  d E =-.742215E-23
  in kB      -1.82078    -1.81119    -1.75799     0.56302    -0.07659    -2.20033
  largest force 4.3 meV/Å
point 8
DAV:  14    -0.408527195278E+03   -0.12849E-07   -0.11660E-07  1088   0.395E-03
   1 F= -.40852720E+03 E0= -.40852720E+03  d E =-.110702E-22
  in kB      -1.80629    -1.79072    -1.75145     0.57643    -0.06834    -2.17074
  largest force 7.0 meV/Å
point 9
DAV:  14    -0.408527194766E+03   -0.13930E-07   -0.23314E-07  1064   0.420E-03
   1 F= -.40852719E+03 E0= -.40852719E+03  d E =-.144113E-22
  in kB      -1.79723    -1.78591    -1.74327     0.55347    -0.06341    -2.18221
  largest force 9.0 meV/Å
point 10
DAV:  14    -0.408527199689E+03   -0.23410E-07   -0.21485E-07  1064   0.422E-03
   1 F= -.40852720E+03 E0= -.40852720E+03  d E =-.173754E-22
  in kB      -1.79971    -1.78029    -1.74992     0.55576    -0.06163    -2.17348
  largest force 5.3 meV/Å
point 11
DAV:  14    -0.408527199742E+03   -0.17535E-08   -0.12229E-08  1064   0.969E-04
   1 F= -.40852720E+03 E0= -.40852720E+03  d E =-.176420E-22
  in kB      -1.79949    -1.77961    -1.74980     0.55581    -0.06202    -2.17350
  largest force 2.0 meV/Å
```

The last point's cell, positions and forces are:

```
  volume of cell :      664.29
      direct lattice vectors                 reciprocal lattice vectors
     8.730588700 -0.002957500  0.065424300     0.114072722  0.004576412  0.062538207
    -0.375196600  9.416214800 -0.004681700    -0.000237663  0.106208472  0.036516255
    -4.301241800 -2.776967000  8.048886100    -0.000927363  0.000024578  0.123753700

 POSITION                                       TOTAL-FORCE (eV/Angst)
 -----------------------------------------------------------------------------------
      5.80828      6.94330      0.06718        -0.000066     -0.000106      0.000000
      1.41219      3.02059      4.43830        -0.000425      0.000115     -0.000322
      6.20499      0.02421      0.58373        -0.000088     -0.000005     -0.000009
      0.03275      6.93107      0.06388         0.000108     -0.000013      0.000003
      4.16930      3.72964      5.25005         0.000155     -0.000041     -0.000018
      0.37750      0.05858      0.28035        -0.000124     -0.000022     -0.000035
      2.92941      6.96116      0.09599         0.000069     -0.000036     -0.000021
     -0.45736      1.54717      3.31654        -0.000118     -0.000104     -0.000322
      3.26147      0.07582      0.41091        -0.000075      0.000037      0.000059
      7.31260      5.06134      1.72940         0.000049      0.000029     -0.000033
      4.22396      0.23644      7.58093         0.000089      0.000070      0.000072
      7.26570      7.58552      2.06964        -0.000136     -0.000006     -0.000048
      1.47050      5.07448      1.56394        -0.000020      0.000038     -0.000024
      3.99366      1.42472      2.92822        -0.000189     -0.000070     -0.000141
      1.48662      7.60419      2.04234         0.000167      0.000158      0.000115
      4.37888      4.99724      1.65512         0.000217     -0.000065      0.000042
     -0.61009      0.24587      7.57605         0.000239      0.000905      0.000667
      4.37107      7.55282      2.07797        -0.000210     -0.000064      0.000014
      0.11701      5.74192      6.28991        -0.000032      0.000020      0.000182
     -1.79339      3.68103      4.29533        -0.000673      0.000173     -0.000182
      0.17384      6.19910      3.87220         0.000105      0.000160     -0.000019
      2.83199      5.52219      6.27617        -0.000063     -0.000010     -0.000006
      4.19281      7.68008      4.99303        -0.000098     -0.000366     -0.000516
      2.82448      5.78166      3.85983        -0.000142      0.000056     -0.000046
     -2.85451      5.41633      6.21316        -0.000075     -0.000058      0.000006
     -1.62150      7.64885      5.07852         0.000147      0.000184      0.000040
      5.81162      5.99739      3.85794         0.000073      0.000046      0.000052
      4.36343      8.30481      0.16752         0.000071     -0.000054     -0.000094
      7.27504      8.25878      0.17318        -0.000008      0.000075      0.000051
      1.46310      8.28651      0.14298        -0.000014     -0.000054     -0.000095
      5.82642      6.19013      1.89063         0.000013      0.000031      0.000121
      0.01643      6.24151      1.92810        -0.000094      0.000151      0.000290
      2.93429      6.20266      1.94804        -0.000063     -0.000014     -0.000105
     -1.35873      5.66683      4.97417         0.000118     -0.000167      0.000094
      1.42360      5.05634      5.01985        -0.000219      0.000166     -0.000042
      4.35055      5.71026      5.08183         0.000066      0.000058      0.000088
      6.19774     -0.11343      3.52658         0.000209     -0.000093     -0.000064
      1.69231     -0.23611      4.39246         0.000413     -0.000642     -0.000044
      1.69206      2.32154      1.46058        -0.000246      0.000075      0.000157
     -2.57049      2.25985      6.64927        -0.000096      0.000312     -0.000009
      6.10499      2.72407      1.05681        -0.000012      0.000217     -0.000302
      4.06951      2.61210      4.04093        -0.000112      0.000308     -0.000291
     -0.24913      3.08141      4.21039         0.001729     -0.000688      0.000727
     -0.95246     -0.83197      6.40581        -0.000776     -0.001050     -0.001074
      4.44578     -0.82805      6.37115         0.000138      0.000344      0.001084
 -----------------------------------------------------------------------------------
    total drift:                               -0.000584     -0.001110     -0.000835
```

Strain 5 reversed is ε₅ = −1.5%.

```
point 1
DAV:  24    -0.408523186287E+03    0.52615E-05   -0.57446E-06  1544   0.416E-02
   1 F= -.40852319E+03 E0= -.40852319E+03  d E =-.523586E-18
  in kB      -1.47610    -1.43512    -1.50066     0.08119     0.17324     3.37643
  largest force 51.8 meV/Å
point 2
DAV:   9    -0.408526324622E+03    0.50510E-06   -0.10091E-05  1912   0.347E-02
   1 F= -.40852632E+03 E0= -.40852632E+03  d E =-.363332E-32
  in kB      -1.78237    -1.59829    -1.87218    -0.59838    -0.02209     2.07709
  largest force 33.6 meV/Å
point 3
DAV:   9    -0.408526177205E+03    0.15242E-05   -0.10161E-05  2456   0.344E-02
   1 F= -.40852618E+03 E0= -.40852618E+03  d E =-.143602E-28
  in kB      -1.65909    -1.71567    -1.76966    -0.77316    -0.00343     2.09082
  largest force 36.6 meV/Å
point 4
DAV:   8    -0.408526706016E+03    0.15306E-05   -0.15754E-05  2792   0.366E-02
   1 F= -.40852671E+03 E0= -.40852671E+03  d E =-.197013E-26
  in kB      -1.75328    -1.65205    -1.80235    -0.58731     0.01232     2.19493
  largest force 17.8 meV/Å
point 5
DAV:  14    -0.408526641231E+03   -0.28715E-07   -0.23151E-07  1160   0.588E-03
   1 F= -.40852664E+03 E0= -.40852664E+03  d E =-.855741E-25
  in kB      -1.71956    -1.73915    -1.77370    -0.61199     0.01502     2.25080
  largest force 30.8 meV/Å
point 6
DAV:  14    -0.408526795441E+03   -0.25117E-07   -0.21213E-07  1112   0.469E-03
   1 F= -.40852680E+03 E0= -.40852680E+03  d E =-.927337E-24
  in kB      -1.72897    -1.70579    -1.74842    -0.60684     0.04738     2.24534
  largest force 8.7 meV/Å
point 7
DAV:  14    -0.408526809078E+03   -0.20274E-07   -0.20496E-07  1088   0.492E-03
   1 F= -.40852681E+03 E0= -.40852681E+03  d E =-.661694E-23
  in kB      -1.71297    -1.69766    -1.74742    -0.61304     0.04277     2.23134
  largest force 11.3 meV/Å
point 8
DAV:  14    -0.408526821369E+03   -0.26743E-07   -0.21290E-07  1088   0.404E-03
   1 F= -.40852682E+03 E0= -.40852682E+03  d E =-.682434E-23
  in kB      -1.72686    -1.71904    -1.76466    -0.60724     0.02025     2.21532
  largest force 8.4 meV/Å
point 9
DAV:  14    -0.408526837753E+03   -0.11980E-06   -0.76043E-07  1088   0.835E-03
   1 F= -.40852684E+03 E0= -.40852684E+03  d E =-.104565E-22
  in kB      -1.74285    -1.70809    -1.80308    -0.60314     0.02508     2.21054
  largest force 14.7 meV/Å
point 10
DAV:  14    -0.408526837045E+03   -0.13391E-07   -0.13656E-07  1076   0.275E-03
   1 F= -.40852684E+03 E0= -.40852684E+03  d E =-.151333E-22
  in kB      -1.72204    -1.70279    -1.76950    -0.61641     0.02811     2.21486
  largest force 4.9 meV/Å
point 11
DAV:  14    -0.408526837111E+03   -0.69849E-09   -0.25342E-08  1064   0.133E-03
   1 F= -.40852684E+03 E0= -.40852684E+03  d E =-.167470E-22
  in kB      -1.71976    -1.70091    -1.76770    -0.61651     0.02812     2.21483
  largest force 3.8 meV/Å
```

The last point's cell, positions and forces are:

```
  volume of cell :      664.29
      direct lattice vectors                 reciprocal lattice vectors
     8.730589500 -0.002957500 -0.065534500     0.115023682  0.004576412  0.064256430
    -0.375168600  9.416214800  0.000946100     0.000310085  0.106208472  0.036516798
    -4.422465800 -2.776967000  8.114313900     0.000928942  0.000024577  0.123753712

 POSITION                                       TOTAL-FORCE (eV/Angst)
 -----------------------------------------------------------------------------------
      5.80162      6.94258     -0.01899         0.000163     -0.000024      0.000149
      1.33312      3.03529      4.39510         0.000377      0.000284     -0.000394
      6.20209      0.02473      0.48887         0.000172     -0.000055     -0.000091
      0.01875      6.93364      0.06554         0.000153      0.000004     -0.000020
      4.07778      3.72906      5.18736        -0.000056     -0.000191     -0.000010
      0.37836      0.05759      0.28038         0.000028     -0.000071      0.000186
      2.91429      6.96347      0.06254         0.000184      0.000015     -0.000038
     -0.53853      1.55851      3.28575         0.000245      0.000045      0.000037
      3.26369      0.07886      0.35281         0.000161     -0.000032     -0.000052
      7.29504      5.06099      1.63718         0.000147     -0.000041     -0.000012
      4.05506      0.24224      7.47587         0.000016      0.000625     -0.001004
      7.26589      7.59070      1.97152         0.000049     -0.000082      0.000164
      1.45087      5.07902      1.53877         0.000108     -0.000142     -0.000082
      3.94987      1.42519      2.86119         0.000415      0.000338     -0.000353
      1.48588      7.60695      2.03034        -0.000277     -0.000493     -0.000339
      4.35914      5.00081      1.58313         0.000164     -0.000181     -0.000018
     -0.78018      0.23175      7.63941         0.000068     -0.000031      0.000283
      4.37213      7.55209      2.00453         0.000113     -0.000044      0.000026
      0.02911      5.71570      6.29220         0.000175     -0.000054     -0.000107
     -1.88038      3.66678      4.33024        -0.000051      0.000101      0.000167
      0.12921      6.20273      3.88276         0.000183     -0.000033      0.000129
      2.74827      5.53195      6.23093        -0.000315      0.000628      0.000212
      4.16467      7.67514      4.92403        -0.000355      0.000310      0.000015
      2.77239      5.76828      3.81033         0.000118      0.000237     -0.000039
     -2.93331      5.41873      6.26013         0.000044      0.000044      0.000014
     -1.63259      7.65428      5.09738         0.000133     -0.000177     -0.000266
      5.75232      5.99895      3.77385         0.000121      0.000085     -0.000053
      4.35758      8.30068      0.09765         0.000154     -0.000091      0.000059
      7.26871      8.26425      0.06974         0.000299     -0.000107      0.000001
      1.45886      8.28660      0.12635         0.000560      0.000855     -0.000503
      5.81326      6.19191      1.80489         0.000165     -0.000107     -0.000055
      0.00604      6.24266      1.93045         0.000114     -0.000047     -0.000091
      2.92368      6.20532      1.91122         0.000175     -0.000066     -0.000236
     -1.42956      5.66197      4.99597         0.000223     -0.000297     -0.000084
      1.35217      5.05678      4.99445         0.000242     -0.000195     -0.000101
      4.28134      5.70629      5.01829         0.000247     -0.000186     -0.000083
      6.13863     -0.11540      3.43853        -0.000392     -0.001827     -0.000877
      1.58024     -0.22825      4.36864        -0.000894     -0.000366     -0.000040
      1.63876      2.32566      1.43540        -0.000098     -0.000235     -0.000204
     -2.66271      2.25537      6.69627        -0.000064      0.000037     -0.000617
      6.08161      2.72057      0.98053         0.000149     -0.000489      0.000860
      4.00690      2.61151      3.97447         0.000305      0.001877      0.003324
     -0.33331      3.08256      4.19954        -0.000789      0.000514     -0.000193
     -1.04860     -0.83853      6.44474        -0.001998     -0.002217      0.002076
      4.34418     -0.82601      6.28264        -0.000681      0.001885     -0.001739
 -----------------------------------------------------------------------------------
    total drift:                                0.000901      0.000395      0.000808
```

Strain 6 is ε₆ = 1.5%.

```
point 1
DAV:  21    -0.408522749301E+03   -0.58356E-06   -0.54473E-06  1544   0.134E-02
   1 F= -.40852275E+03 E0= -.40852275E+03  d E =-.944169E-32
  in kB      -1.29650    -1.88885    -1.99404    -3.61102    -0.18829    -0.09241
  largest force 91.3 meV/Å
point 2
DAV:  11    -0.408530875562E+03   -0.83329E-06   -0.65404E-06  1712   0.297E-02
   1 F= -.40853088E+03 E0= -.40853088E+03  d E =-.201542E-25
  in kB      -1.86518    -1.53745    -1.82803    -0.62884     0.17876     0.61006
  largest force 19.0 meV/Å
point 3
DAV:  11    -0.408530655870E+03   -0.36876E-06   -0.71566E-06  2000   0.146E-02
   1 F= -.40853066E+03 E0= -.40853066E+03  d E =-.108639E-22
  in kB      -1.89314    -1.67681    -1.99208    -0.66828    -0.07415     0.66076
  largest force 38.2 meV/Å
point 4
DAV:   9    -0.408531329198E+03    0.20386E-05   -0.20803E-06  1584   0.225E-02
   1 F= -.40853133E+03 E0= -.40853133E+03  d E =-.503200E-22
  in kB      -1.88877    -1.68541    -1.91564    -0.75944     0.07390     0.59426
  largest force 21.8 meV/Å
point 5
DAV:  14    -0.408531358746E+03    0.55079E-08   -0.20254E-07  1120   0.482E-03
   1 F= -.40853136E+03 E0= -.40853136E+03  d E =-.347131E-21
  in kB      -1.84654    -1.71107    -1.90543    -0.85990    -0.01690     0.59367
  largest force 18.8 meV/Å
point 6
DAV:  14    -0.408531436807E+03   -0.19754E-07   -0.14716E-07  1112   0.448E-03
   1 F= -.40853144E+03 E0= -.40853144E+03  d E =-.562133E-21
  in kB      -1.85697    -1.66764    -1.93498    -0.85105     0.00529     0.59565
  largest force 5.9 meV/Å
point 7
DAV:  14    -0.408531468735E+03   -0.14232E-07   -0.12264E-07  1088   0.400E-03
   1 F= -.40853147E+03 E0= -.40853147E+03  d E =-.124602E-20
  in kB      -1.85424    -1.62662    -1.87990    -0.82377     0.02628     0.60170
  largest force 7.2 meV/Å
point 8
DAV:  14    -0.408531485296E+03   -0.10034E-07   -0.96064E-08  1076   0.336E-03
   1 F= -.40853149E+03 E0= -.40853149E+03  d E =-.107952E-20
  in kB      -1.85718    -1.64539    -1.89047    -0.81540     0.01421     0.58964
  largest force 3.0 meV/Å
point 9
DAV:  14    -0.408531485359E+03   -0.18626E-08   -0.24798E-08  1064   0.138E-03
   1 F= -.40853149E+03 E0= -.40853149E+03  d E =-.112824E-20
  in kB      -1.85808    -1.64677    -1.89095    -0.81520     0.01424     0.58950
  largest force 2.4 meV/Å
```

The last point's cell, positions and forces are:

```
  volume of cell :      664.29
      direct lattice vectors                 reciprocal lattice vectors
     8.730566900  0.062521900 -0.000055100     0.114513877  0.003717558  0.063393753
    -0.304561000  9.413400900 -0.001867800    -0.000760397  0.106214175  0.036514472
    -4.382681100 -2.809680900  8.081600000     0.000000605  0.000024573  0.123746745

 POSITION                                       TOTAL-FORCE (eV/Angst)
 -----------------------------------------------------------------------------------
      5.86086      6.98536      0.02186        -0.000127     -0.000314     -0.000773
      1.41507      3.02442      4.40523        -0.000237      0.000156      0.000381
      6.17313      0.06963      0.53601        -0.000346     -0.000078      0.000233
      0.07845      6.92985      0.06206         0.000039      0.000094      0.000104
      4.15880      3.76971      5.21363        -0.000018     -0.000830      0.000554
      0.34410      0.06066      0.28490        -0.000023     -0.000038     -0.000145
      2.97570      6.97993      0.07535        -0.000032     -0.000021      0.000031
     -0.48613      1.54620      3.31637         0.000063     -0.000216      0.000244
      3.22664      0.09545      0.37756        -0.000076     -0.000109      0.000115
      7.36677      5.11148      1.68704         0.000043      0.000132      0.000090
      4.15705      0.30026      7.52284        -0.000223      0.000650     -0.001842
      7.31464      7.63909      2.01713        -0.000169      0.000064      0.000223
      1.52305      5.08386      1.55009        -0.000036      0.000083      0.000029
      3.97705      1.46393      2.89276         0.000173     -0.000520      0.000802
      1.53302      7.61208      2.03327        -0.000225     -0.000062     -0.000188
      4.43580      5.03377      1.61927         0.000020      0.000056      0.000207
     -0.66506      0.20603      7.61918         0.000559     -0.000044     -0.000392
      4.41882      7.58713      2.03892         0.000002      0.000045      0.000218
      0.10880      5.72037      6.29131        -0.000065     -0.000062      0.000171
     -1.79494      3.67402      4.32781         0.000215      0.000867     -0.000090
      0.19619      6.20002      3.87905        -0.000093     -0.000132     -0.000065
      2.82304      5.56000      6.24921        -0.000150     -0.000120      0.000089
      4.21648      7.72008      4.95620         0.000146     -0.000258      0.000491
      2.84180      5.80420      3.83188        -0.000089     -0.000272      0.000015
     -2.86190      5.39898      6.23578         0.000128      0.000013      0.000112
     -1.59394      7.63767      5.09678         0.000169      0.000170      0.000337
      5.82642      6.05049      3.81627         0.000046      0.000250      0.000018
      4.40654      8.33563      0.13235         0.000130     -0.000148      0.000066
      7.31813      8.31364      0.11724        -0.000279     -0.000267      0.000269
      1.50469      8.29296      0.13292         0.000855      0.001424     -0.000461
      5.87645      6.23577      1.84710         0.000044     -0.000040      0.000156
      0.06645      6.23949      1.92972         0.000085      0.000125      0.000425
      2.98499      6.22213      1.92419         0.000002      0.000402      0.000379
     -1.35338      5.65661      4.98840        -0.000118     -0.000265     -0.000125
      1.43242      5.06057      5.00192        -0.000219      0.000003     -0.000012
      4.35472      5.75070      5.04749        -0.000118     -0.000157     -0.000096
      6.16281     -0.07222      3.48155        -0.000247     -0.000621      0.000002
      1.63393     -0.23254      4.38283        -0.000079     -0.000500     -0.000872
      1.67681      2.32716      1.44196        -0.000022     -0.000023     -0.000342
     -2.58281      2.23689      6.66619         0.000784     -0.000144      0.000115
      6.14423      2.76681      1.03516        -0.000959      0.000418     -0.000688
      4.05383      2.65057      4.00540         0.000412     -0.000879      0.000841
     -0.25021      3.07973      4.20946        -0.000920     -0.000218      0.000101
     -1.00095     -0.85825      6.43502         0.000679     -0.000847      0.000052
      4.38926     -0.77337      6.32333         0.000274      0.002232     -0.000778
 -----------------------------------------------------------------------------------
    total drift:                                0.001541     -0.000224     -0.002456
```

Strain 6 reversed is ε₆ = −1.5%.

```
point 1
DAV:  23    -0.408522814791E+03   -0.80770E-06   -0.85826E-06  1464   0.123E-02
   1 F= -.40852281E+03 E0= -.40852281E+03  d E =-.117439E-26
  in kB      -2.08841    -1.43518    -1.55692     3.58171     0.18772     0.10089
  largest force 87.9 meV/Å
point 2
DAV:  11    -0.408531207160E+03    0.61019E-06   -0.97975E-07  1296   0.152E-02
   1 F= -.40853121E+03 E0= -.40853121E+03  d E =-.104342E-26
  in kB      -1.68019    -1.79838    -1.77214     0.65264    -0.08031    -0.62114
  largest force 10.5 meV/Å
point 3
DAV:   9    -0.408531364518E+03    0.29316E-06   -0.12352E-06  1384   0.110E-02
   1 F= -.40853136E+03 E0= -.40853136E+03  d E =-.259494E-26
  in kB      -1.72424    -1.85454    -1.65747     0.83187     0.00165    -0.58824
  largest force 9.7 meV/Å
point 4
DAV:   9    -0.408531374803E+03    0.28975E-06   -0.90447E-07  1352   0.104E-02
   1 F= -.40853137E+03 E0= -.40853137E+03  d E =-.669826E-27
  in kB      -1.75014    -1.87319    -1.71867     0.90261     0.00052    -0.54470
  largest force 5.3 meV/Å
point 5
DAV:  14    -0.408531483874E+03   -0.11822E-06   -0.16311E-06  1120   0.799E-03
   1 F= -.40853148E+03 E0= -.40853148E+03  d E =-.112637E-26
  in kB      -1.73553    -1.89189    -1.72418     0.83210    -0.02088    -0.55205
  largest force 6.4 meV/Å
point 6
DAV:  14    -0.408531492680E+03   -0.13795E-07   -0.15975E-07  1112   0.371E-03
   1 F= -.40853149E+03 E0= -.40853149E+03  d E =-.215867E-26
  in kB      -1.71864    -1.86204    -1.71199     0.79192    -0.02521    -0.56581
  largest force 7.9 meV/Å
point 7
DAV:  14    -0.408531514020E+03   -0.54755E-07   -0.72598E-07  1076   0.660E-03
   1 F= -.40853151E+03 E0= -.40853151E+03  d E =-.193910E-26
  in kB      -1.70840    -1.85409    -1.68944     0.78837    -0.01861    -0.56568
  largest force 8.7 meV/Å
point 8
DAV:  14    -0.408531519458E+03   -0.13766E-07   -0.11032E-07  1076   0.298E-03
   1 F= -.40853152E+03 E0= -.40853152E+03  d E =-.238375E-26
  in kB      -1.73108    -1.88065    -1.69424     0.78729    -0.01781    -0.56220
  largest force 3.9 meV/Å
point 9
DAV:  14    -0.408531534020E+03   -0.77853E-08   -0.80022E-08  1088   0.352E-03
   1 F= -.40853153E+03 E0= -.40853153E+03  d E =-.346376E-26
  in kB      -1.72651    -1.88936    -1.69659     0.77688    -0.02660    -0.57018
  largest force 1.8 meV/Å
point 10
DAV:  14    -0.408531534067E+03   -0.10950E-08   -0.13780E-08  1076   0.975E-04
   1 F= -.40853153E+03 E0= -.40853153E+03  d E =-.353914E-26
  in kB      -1.72698    -1.89028    -1.69701     0.77687    -0.02645    -0.57020
  largest force 2.3 meV/Å
```

The last point's cell, positions and forces are:

```
  volume of cell :      664.29
      direct lattice vectors                 reciprocal lattice vectors
     8.730611300 -0.068436900 -0.000055100     0.114582527  0.005435781  0.063393752
    -0.445804200  9.419028700 -0.001867800     0.000832819  0.106214718  0.036514472
    -4.341026500 -2.744253100  8.081600000     0.000000974  0.000024585  0.123746745

 POSITION                                       TOTAL-FORCE (eV/Angst)
 -----------------------------------------------------------------------------------
      5.74990      6.89951      0.02554        -0.000037      0.000131      0.000321
      1.32954      3.03214      4.42663         0.000188      0.000207     -0.000180
      6.23413     -0.02210      0.53697         0.000075      0.000055      0.000003
     -0.02643      6.93434      0.06659        -0.000006      0.000036      0.000040
      4.08511      3.69146      5.22707         0.000110      0.000100      0.000022
      0.41201      0.05519      0.27667         0.000124      0.000047      0.000038
      2.86820      6.94380      0.08250         0.000045      0.000063      0.000047
     -0.51117      1.56104      3.28391         0.000154      0.000007     -0.000014
      3.29964      0.05824      0.38565         0.000122     -0.000005      0.000046
      7.24156      5.00950      1.67984        -0.000047      0.000122      0.000033
      4.12264      0.18050      7.53564         0.000171     -0.000223      0.000178
      7.21729      7.53580      2.02366         0.000088      0.000084      0.000028
      1.39886      5.06883      1.55293        -0.000002      0.000058      0.000084
      3.96792      1.39030      2.89809         0.000059      0.000191     -0.000006
      1.43988      7.59803      2.03883         0.000027      0.000100      0.000026
      4.30273      4.96288      1.61925         0.000030      0.000019      0.000042
     -0.72535      0.27105      7.59716         0.000228     -0.000445     -0.000223
      4.32491      7.51619      2.04266         0.000101      0.000135      0.000063
      0.03728      5.73682      6.29028         0.000102      0.000050      0.000057
     -1.88041      3.67312      4.29779         0.000302      0.000412      0.000003
      0.10710      6.20144      3.87604         0.000175      0.000058      0.000049
      2.75631      5.49685      6.25769        -0.000049      0.000170      0.000008
      4.13896      7.63701      4.96108        -0.000183     -0.000003      0.000119
      2.75533      5.74716      3.83833         0.000061      0.000105      0.000013
     -2.92618      5.43732      6.23731         0.000022      0.000019      0.000028
     -1.66005      7.66540      5.07861        -0.000109      0.000016      0.000029
      5.73740      5.94632      3.81565        -0.000023     -0.000046     -0.000020
      4.31506      8.26836      0.13202         0.000005      0.000094      0.000048
      7.22599      8.20889      0.12541         0.000088      0.000008      0.000091
      1.41763      8.27972      0.13610        -0.000011     -0.000067     -0.000056
      5.76377      6.14479      1.84791         0.000132      0.000004      0.000144
     -0.04349      6.24388      1.92848         0.000018     -0.000032      0.000015
      2.87353      6.18486      1.93470         0.000018      0.000338      0.000161
     -1.43502      5.67199      4.98148         0.000129     -0.000132      0.000031
      1.34368      5.05331      5.01198         0.000048      0.000067     -0.000000
      4.27700      5.66766      5.05295         0.000163      0.000069      0.000100
      6.17202     -0.15880      3.48251        -0.000115     -0.000109     -0.000297
      1.63703     -0.23374      4.37792         0.000502      0.000290      0.000448
      1.65515      2.32060      1.45459        -0.000271     -0.000345      0.000426
     -2.65016      2.27845      6.67831        -0.000197     -0.000030      0.000293
      6.04493      2.67431      1.00399        -0.000880      0.000042     -0.000101
      4.02190      2.57682      4.01239         0.000433     -0.000934     -0.002065
     -0.33295      3.08473      4.19963        -0.001623     -0.000032      0.000469
     -1.00040     -0.81261      6.41581        -0.000275      0.000303      0.000499
      4.40013     -0.87844      6.33138         0.000107     -0.000998     -0.001036
 -----------------------------------------------------------------------------------
    total drift:                               -0.000753     -0.001229     -0.000008
```

### From the stresses to their changes

With a finite basis, VASP's normal stresses carry an offset, which its energies don't, and which falls as one over the volume. It can be read from any strain that changes the volume, provided that both its cells settled and stayed in the same state. Between the two signs, Simpson's rule gives the work per volume as (σ₊ + 4σ₀ + σ₋)·ε/3, and the excess of that over the rise in energy per volume, divided by the change in relative volume, is the offset.

| strain | work (MPa) | rise in energy (MPa) | change in relative volume | offset (GPa) |
| --- | --- | --- | --- | --- |
| 1 | 3.44 | -0.32 | 0.020 | 0.188 |
| 2 | 3.47 | -0.25 | 0.020 | 0.186 |
| 3 | 3.56 | -0.16 | 0.020 | 0.186 |

Their median, 0.186 GPa, times the unstrained volume over the cell's own, is taken off every normal stress from here on. The values span 0.002 GPa. That leaves the unstrained cell with a stress of -0.007 -0.011 -0.005 0.000 0.000 0.002 GPa.

Strain 1. Less the offset, the relaxed stress is 0.733 0.095 0.127 -0.009 0.002 0.005 GPa, and the opposite strain's -0.792 -0.118 -0.143 0.009 -0.003 -0.004. Half their difference is 0.763 0.107 0.135 -0.009 0.002 0.004 GPa. From the first points, with the atoms clamped, it is 0.985 0.168 0.161 -0.002 0.011 -0.026 GPa. The atoms relaxed away from where the strain put them. Taking half the difference between the two signs, the root mean square and the largest shift of each element are, in mÅ: H 11.0 and 25.1; Mg 7.5 and 16.5; K 8.2 and 8.2; Rb 10.1 and 15.3; Au 10.2 and 15.7.

Strain 2. Less the offset, the relaxed stress is 0.093 0.293 0.149 0.046 0.002 -0.005 GPa, and the opposite strain's -0.120 -0.329 -0.169 -0.049 -0.004 0.010. Half their difference is 0.106 0.311 0.159 0.047 0.003 -0.007 GPa. From the first points, with the atoms clamped, it is 0.169 0.741 0.261 0.168 0.011 0.015 GPa. The atoms relaxed away from where the strain put them. Taking half the difference between the two signs, the root mean square and the largest shift of each element are, in mÅ: H 18.2 and 39.1; Mg 6.5 and 9.5; K 12.5 and 12.5; Rb 11.1 and 16.1; Au 13.8 and 21.5.

Strain 3. Less the offset, the relaxed stress is 0.124 0.145 0.394 -0.042 -0.001 0.009 GPa, and the opposite strain's -0.147 -0.172 -0.422 0.045 0.000 -0.006. Half their difference is 0.135 0.158 0.408 -0.044 -0.001 0.007 GPa. From the first points, with the atoms clamped, it is 0.158 0.258 0.728 0.138 0.005 0.015 GPa. The atoms relaxed away from where the strain put them. Taking half the difference between the two signs, the root mean square and the largest shift of each element are, in mÅ: H 16.9 and 29.5; Mg 10.1 and 15.6; K 5.3 and 5.3; Rb 9.6 and 12.6; Au 11.1 and 18.5.

Strain 4. Less the offset, the relaxed stress is -0.024 0.062 -0.072 0.157 0.003 -0.001 GPa, and the opposite strain's 0.005 -0.082 0.060 -0.154 -0.005 0.003. Half their difference is -0.014 0.072 -0.066 0.155 0.004 -0.002 GPa. From the first points, with the atoms clamped, it is -0.003 0.252 0.207 0.498 0.019 0.019 GPa. The atoms relaxed away from where the strain put them. Taking half the difference between the two signs, the root mean square and the largest shift of each element are, in mÅ: H 14.7 and 28.0; Mg 9.5 and 18.3; K 7.2 and 7.2; Rb 20.4 and 27.2; Au 6.0 and 7.2.

Strain 5. Less the offset, the relaxed stress is -0.007 -0.009 -0.012 0.006 0.217 -0.056 GPa, and the opposite strain's -0.015 -0.016 -0.010 -0.003 -0.221 0.062. Half their difference is 0.004 0.004 -0.001 0.005 0.219 -0.059 GPa. From the first points, with the atoms clamped, it is 0.023 0.023 0.016 0.019 0.338 0.010 GPa. The atoms relaxed away from where the strain put them. Taking half the difference between the two signs, the root mean square and the largest shift of each element are, in mÅ: H 16.2 and 39.2; Mg 5.9 and 9.9; K 4.2 and 4.2; Rb 15.2 and 23.5; Au 10.9 and 13.0.

Strain 6. Less the offset, the relaxed stress is -0.001 -0.022 0.003 -0.001 -0.059 0.082 GPa, and the opposite strain's -0.014 0.003 -0.017 0.003 0.057 -0.078. Half their difference is 0.007 -0.012 0.010 -0.002 -0.058 0.080 GPa. From the first points, with the atoms clamped, it is -0.040 0.023 0.022 0.019 0.010 0.360 GPa. The atoms relaxed away from where the strain put them. Taking half the difference between the two signs, the root mean square and the largest shift of each element are, in mÅ: H 21.5 and 40.9; Mg 12.7 and 19.2; K 4.8 and 4.8; Rb 20.8 and 33.1; Au 17.2 and 20.0.

### Checks

The energies give a second estimate of each strain's stiffness, ε·Cε/|ε|², which owes nothing to the stresses. It can be much noisier, since the number of plane waves changes in steps with the cell, and so is only a check against gross errors. The sag is the work done on a cell, by the trapezoid rule, less its rise in energy, as a mean over the two signs. It is near zero if the response is linear, and large if the atoms or electrons fell into another state.

| strain | stiffness from the stresses (GPa) | from the energies (GPa) | mean sag (meV/atom) | largest shift of an atom (mÅ) | largest stress that the fit misses (GPa) |
| --- | --- | --- | --- | --- | --- |
| 1 | 76.3 | 76.9 | -0.003 | 26.2 | 0.000 |
| 2 | 31.1 | 32.6 | -0.007 | 39.6 | 0.000 |
| 3 | 40.8 | 40.9 | -0.001 | 30.6 | 0.001 |
| 4 | 10.4 | 10.7 | -0.004 | 29.9 | 0.000 |
| 5 | 14.6 | 15.0 | -0.004 | 40.1 | 0.000 |
| 6 | 5.3 | 5.4 | -0.001 | 41.8 | 0.000 |

To test the k-mesh, strain 1's relaxed cells were calculated again on a 3×3×3 mesh, without relaxing further. Less the offset, the stress came out, in GPa, as:

```
strain 1          0.7557 0.0930 0.1287 -0.0083 0.0012 0.0044
strain 1 reversed -0.7611 -0.1214 -0.1418 0.0109 -0.0034 -0.0046
```

Divided by the strain's smallest component, 1%, the change in half their difference moves a constant by at most 0.42 GPa.

To test the strain's size, strain 6 was repeated at half of it.

For ε₆ = 0.75%, the points were:

```
point 1
DAV:  23    -0.408531307287E+03   -0.61331E-06   -0.71786E-06  1592   0.163E-02
   1 F= -.40853131E+03 E0= -.40853131E+03  d E =-.966182E-28
  in kB      -1.59443    -1.87465    -1.93721    -1.81395    -0.09533    -0.04368
  largest force 45.4 meV/Å
point 2
DAV:  10    -0.408533349228E+03    0.16069E-07   -0.95721E-06  2016   0.238E-02
   1 F= -.40853335E+03 E0= -.40853335E+03  d E =-.200043E-24
  in kB      -1.85140    -1.70350    -1.81614    -0.37894     0.06233     0.31388
  largest force 27.9 meV/Å
point 3
DAV:   9    -0.408532640331E+03   -0.17428E-05   -0.14925E-05  2896   0.227E-02
   1 F= -.40853264E+03 E0= -.40853264E+03  d E =-.316403E-23
  in kB      -2.04488    -1.91909    -1.97340    -0.20870    -0.04787     0.40708
  largest force 18.3 meV/Å
point 4
DAV:   9    -0.408533394910E+03    0.14102E-05   -0.59046E-06  2056   0.241E-02
   1 F= -.40853339E+03 E0= -.40853339E+03  d E =-.110351E-22
  in kB      -1.91964    -1.82050    -1.91487    -0.46471     0.00829     0.29967
  largest force 32.8 meV/Å
point 5
DAV:  14    -0.408533435290E+03   -0.29686E-07   -0.29611E-07  1112   0.536E-03
   1 F= -.40853344E+03 E0= -.40853344E+03  d E =-.123800E-22
  in kB      -1.82847    -1.72838    -1.90633    -0.51977    -0.01105     0.28586
  largest force 7.8 meV/Å
point 6
DAV:  14    -0.408533470518E+03   -0.14981E-07   -0.11241E-07  1088   0.347E-03
   1 F= -.40853347E+03 E0= -.40853347E+03  d E =-.218758E-22
  in kB      -1.81309    -1.72146    -1.82446    -0.42539     0.03020     0.29540
  largest force 11.2 meV/Å
point 7
DAV:  14    -0.408533497736E+03   -0.22650E-07   -0.22549E-07  1088   0.401E-03
   1 F= -.40853350E+03 E0= -.40853350E+03  d E =-.339067E-22
  in kB      -1.81952    -1.70280    -1.83488    -0.42388     0.01160     0.30104
  largest force 8.2 meV/Å
point 8
DAV:  14    -0.408533497852E+03   -0.48349E-08   -0.11706E-07  1088   0.366E-03
   1 F= -.40853350E+03 E0= -.40853350E+03  d E =-.377202E-22
  in kB      -1.82873    -1.73423    -1.87267    -0.41562    -0.00769     0.30106
  largest force 6.9 meV/Å
point 9
DAV:  14    -0.408533509839E+03   -0.15585E-07   -0.18454E-07  1076   0.377E-03
   1 F= -.40853351E+03 E0= -.40853351E+03  d E =-.343287E-22
  in kB      -1.81960    -1.71353    -1.84747    -0.41645     0.00844     0.29451
  largest force 6.7 meV/Å
point 10
DAV:  14    -0.408533498026E+03   -0.81200E-08   -0.85188E-08  1088   0.356E-03
   1 F= -.40853350E+03 E0= -.40853350E+03  d E =-.415236E-22
  in kB      -1.79366    -1.69730    -1.82365    -0.42284     0.02145     0.30440
  largest force 6.0 meV/Å
point 11
DAV:  14    -0.408533498064E+03   -0.29067E-08   -0.21208E-08  1076   0.113E-03
   1 F= -.40853350E+03 E0= -.40853350E+03  d E =-.416870E-22
  in kB      -1.79240    -1.69618    -1.82249    -0.42306     0.02141     0.30440
  largest force 4.4 meV/Å
```

For ε₆ = −0.75%, the points were:

```
point 1
DAV:  20    -0.408531407880E+03    0.68896E-06   -0.12443E-05  1520   0.131E-02
   1 F= -.40853141E+03 E0= -.40853141E+03  d E =-.190681E-26
  in kB      -1.96566    -1.62391    -1.69734     1.77959     0.09535     0.05227
  largest force 44.3 meV/Å
point 2
DAV:   9    -0.408533473590E+03    0.16271E-05   -0.46960E-06  1784   0.202E-02
   1 F= -.40853347E+03 E0= -.40853347E+03  d E =-.119116E-25
  in kB      -1.78107    -1.91420    -1.83355     0.29765    -0.04191    -0.30453
  largest force 5.8 meV/Å
point 3
DAV:   8    -0.408533544807E+03   -0.19061E-05   -0.17276E-05  2384   0.213E-02
   1 F= -.40853354E+03 E0= -.40853354E+03  d E =-.562112E-25
  in kB      -1.76275    -1.83561    -1.73883     0.34935    -0.02174    -0.29169
  largest force 7.3 meV/Å
point 4
DAV:   8    -0.408533304124E+03    0.13734E-05   -0.67209E-06  1904   0.338E-02
   1 F= -.40853330E+03 E0= -.40853330E+03  d E =-.233969E-25
  in kB      -1.83303    -1.77736    -1.81423     0.43868    -0.00621    -0.26352
  largest force 12.8 meV/Å
point 5
DAV:  14    -0.408533570756E+03    0.10914E-09   -0.13702E-07  1144   0.330E-03
   1 F= -.40853357E+03 E0= -.40853357E+03  d E =-.577117E-25
  in kB      -1.75286    -1.79850    -1.74403     0.39745    -0.01376    -0.27650
  largest force 1.4 meV/Å
point 6
DAV:  14    -0.408533570826E+03   -0.23610E-08   -0.25130E-08  1088   0.147E-03
   1 F= -.40853357E+03 E0= -.40853357E+03  d E =-.676374E-25
  in kB      -1.75310    -1.79943    -1.74384     0.39744    -0.01370    -0.27677
  largest force 4.2 meV/Å
```

Less the offset, the relaxed stress is -0.007 -0.017 -0.004 -0.002 -0.030 0.042 GPa, and the opposite strain's -0.011 -0.007 -0.012 0.001 0.028 -0.040. Half their difference is 0.002 -0.005 0.004 -0.002 -0.029 0.041 GPa. Doubled, that is 0.004 -0.010 0.008 -0.004 -0.058 0.082 GPa, against the whole strain's 0.007 -0.012 0.010 -0.002 -0.058 0.080. The difference has a part of 0.0009 GPa that is common to the three normal stresses, and at most 0.0027 GPa besides. The first is read as noise in the pressure, which any strain would have, and over a normal strain of 1% it is 0.09 GPa in a constant. The second holds noise as well as any curvature, and over the whole strain's smallest component, 1.5%, it is 0.18 GPa.

### The tensor

A least-squares fit of a tensor with the crystal's symmetry to all these stresses has 15 to spare. It leaves at most 0.05 GPa unexplained in a constant, and a standard deviation of 0.03 GPa. With the atoms relaxed it is, in GPa:

```
    76.3     10.6     13.5     -1.0      0.3      0.4
    10.6     31.1     15.9      4.8      0.3     -0.8
    13.5     15.9     40.8     -4.4     -0.1      0.7
    -1.0      4.8     -4.4     10.4      0.3     -0.1
     0.3      0.3     -0.1      0.3     14.6     -3.9
     0.4     -0.8      0.7     -0.1     -3.9      5.3
```

With the atoms clamped it is:

```
    98.5     16.9     16.0     -0.2      1.4     -2.6
    16.9     74.1     26.0     16.8      1.4      1.5
    16.0     26.0     72.8     13.8      0.9      1.5
    -0.2     16.8     13.8     33.2      1.3      1.3
     1.4      1.4      0.9      1.3     22.5      0.6
    -2.6      1.5      1.5      1.3      0.6     24.0
```

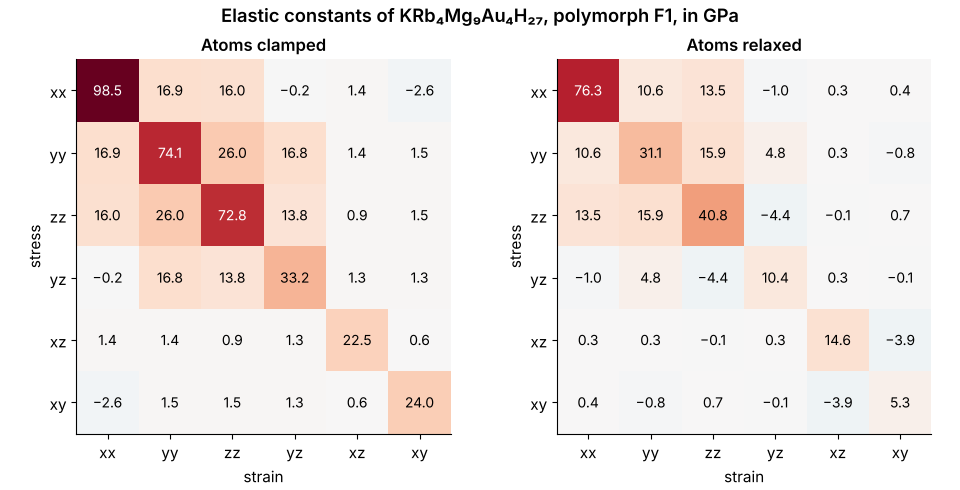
The elastic constants of polymorph F1 in GPa, with the atoms carried along by the strain (left) and after they relax (right). The atoms' own relaxation lowers the six diagonal constants by 23 to 78%.

The error bar of a constant is taken as the root of the summed squares of the fit's scatter, the change with the mesh and the change with the size of the strain, which is √(0.03² + 0.42² + 0.18²) = 0.46 GPa. A constant with an index of 1, 2 or 3 also has the noise in the pressure, which makes √(0.46² + 0.09²) = 0.47 GPa. It covers those alone, as far as the runs here test them. It leaves out the cutoff, the Fourier grids, the limit on forces, the stress left in the unstrained cell, the functional's error and the effect of temperature.

A crystal is mechanically stable if every strain costs energy, which needs all six eigenvalues to be positive in Kelvin's form, where each shear's row and column is multiplied by √2. They are 7.5, 11.1, 28.9, 32.4, 43.5 and 85.3 GPa. It is mechanically stable, since the tensor's least eigenvalue is 7.5 GPa, for a strain in the proportions ε₂ = 0.13, ε₃ = −0.1, ε₄ = −0.16, ε₅ = 0.36, ε₆ = 1. This tests uniform strains only. The atoms relax within each strained cell's own size and symmetry, so an unstable vibration need not show.

### A polycrystal's moduli

The compliance is the tensor's inverse. In 1/TPa it is:

```
   14.19    -3.56    -3.12     1.62    -0.70    -1.79
   -3.56    49.73   -21.82   -32.35     2.80    11.69
   -3.12   -21.82    36.88    25.32    -2.17    -8.59
    1.62   -32.35    25.32   122.21    -3.84    -7.85
   -0.70     2.80    -2.17    -3.84    85.13    63.00
   -1.79    11.69    -8.59    -7.85    63.00   237.35
```

Voigt's bound gives every grain the same strain. With A = C₁₁ + C₂₂ + C₃₃ = 148.2, B = C₁₂ + C₁₃ + C₂₃ = 40.0 and D = C₄₄ + C₅₅ + C₆₆ = 30.3 GPa, the bulk modulus is (A + 2B)/9 = 25.4 GPa and the shear modulus (A − B + 3D)/15 = 13.3 GPa. Reuss's bound gives every grain the same stress. The same sums of the compliance are A′ = 100.81, B′ = -28.50 and D′ = 444.69 per TPa, so the bulk modulus is 1/(A′ + 2B′) = 22.8 GPa and the shear modulus 15/(4A′ − 4B′ + 3D′) = 8.1 GPa.

Hill's means of the two bounds are K = 24.1 GPa and G = 10.7 GPa. Young's modulus is then 9KG/(3K + G) = 27.9 GPa, and Poisson's ratio (3K − 2G)/(6K + 2G) = 0.307. The universal index of anisotropy comes from the ratios of the bounds, as 5 × 13.270/8.102 + 25.359/22.825 − 6 = 3.30, where an isotropic solid has 0. The bounds are so far apart that the means are only a rough guide.

Pugh's ratio K/G is 2.25. The larger it is, the more easily the crystal shears for its resistance to compression.

### How it depends on direction

Written with four indices, C_ijkl is the entry of Voigt's matrix, and S_ijkl is that of the compliance above, halved for each of its two pairs of indices that is a shear. Along a unit vector n, Young's modulus is 1/(S_ijkl n_i n_j n_k n_l), and the linear compressibility, by which a pressure shortens that direction, is S_ijkk n_i n_j. The shear modulus and Poisson's ratio also depend on a second direction at right angles, so the table has their ranges. The squares of the three sound speeds are the eigenvalues of C_ijkl n_j n_l over the density. The directions are those of the conventional cell.

| direction | Young's modulus (GPa) | linear compressibility (1/TPa) | shear modulus (GPa) | Poisson's ratio | sound speeds (km/s) |
| --- | --- | --- | --- | --- | --- |
| [1 0 0] | 70.4 | 7.52 | 3.8 to 16.0 | 0.18 to 0.29 | 1.05, 2.13, 4.64 |
| [0 1 0] | 20.4 | 24.27 | 4.2 to 8.3 | 0.07 to 0.44 | 1.22, 1.63, 3.02 |
| [0 0 1] | 39.6 | 13.59 | 4.7 to 18.7 | 0.17 to 0.30 | 1.20, 2.39, 3.64 |
| [1 1 0] | 12.4 | 17.59 | 8.5 to 18.3 | 0.10 to 0.68 | 1.82, 2.18, 3.36 |
| [1 −1 0] | 14.5 | 15.56 | 8.1 to 17.7 | 0.04 to 0.73 | 1.81, 2.18, 3.46 |
| [1 0 1] | 38.0 | 13.19 | 5.5 to 19.4 | 0.19 to 0.31 | 1.27, 2.41, 3.61 |
| [1 0 −1] | 48.4 | 9.95 | 3.9 to 20.4 | 0.17 to 0.34 | 1.08, 2.37, 4.22 |
| [0 1 1] | 16.4 | 12.84 | 7.0 to 12.5 | 0.06 to 0.73 | 1.77, 2.19, 3.09 |
| [0 1 −1] | 16.4 | 22.27 | 8.0 to 11.3 | 0.07 to 0.57 | 1.76, 1.99, 3.08 |
| [1 1 1] | 19.1 | 13.69 | 5.5 to 12.3 | 0.08 to 0.66 | 1.66, 2.10, 3.13 |
| [1 1 −1] | 18.3 | 16.93 | 6.8 to 13.2 | 0.12 to 0.57 | 1.53, 2.25, 3.64 |
| [1 −1 1] | 18.2 | 21.24 | 8.2 to 11.0 | 0.09 to 0.53 | 1.79, 2.02, 3.09 |
| [1 −1 −1] | 16.2 | 9.69 | 9.9 to 14.0 | 0.06 to 0.78 | 1.86, 2.13, 3.84 |

Over all directions, given as Cartesian unit vectors, Young's modulus runs from 12.2 GPa along (0.61, 0.80, 0.01) to 70.5 GPa along (1.00, 0.01, 0.00), and the linear compressibility runs from 7.49 per TPa along (1.00, -0.04, -0.02) to 24.94 per TPa along (0.04, 0.98, -0.20). The shear modulus runs from 3.8 to 21.2 GPa, and Poisson's ratio from 0.03 to 0.79.

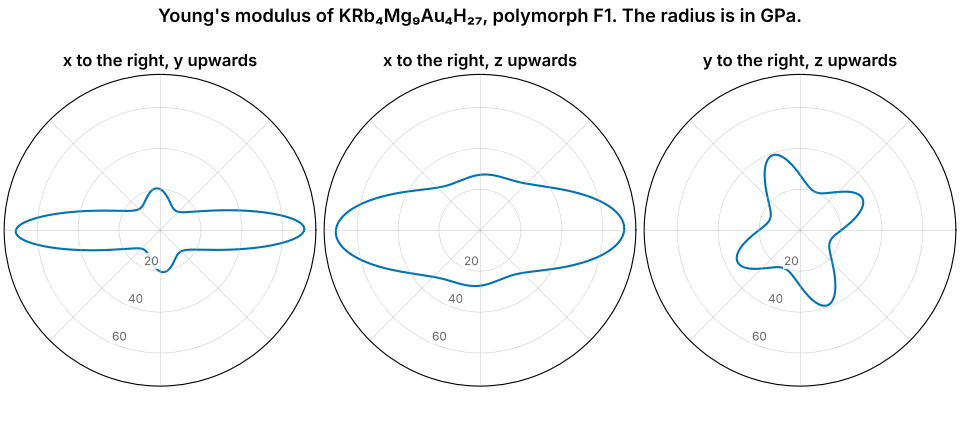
Young's modulus of polymorph F1 along each direction in the three Cartesian planes. An isotropic solid would give three equal circles. Over all directions, in these planes or not, it runs from 12.2 to 70.5 GPa.

### Sound and the Debye temperature

With the standard atomic masses, the cell's 1414.80 u in 664.32 Å³ make a density ρ of 3.536 g/cm³. In a polycrystal the longitudinal speed is √((K + 4G/3)/ρ) = 3.293 km/s and the transverse √(G/ρ) = 1.738 km/s. With these as v_l and v_t, Debye's mean speed is v = [(2/v_t³ + 1/v_l³)/3]^(−1/3) = 1.943 km/s. Averaging the single crystal's own 1/v³ over directions gives 1.834 km/s instead. With 45 atoms in the cell, Debye's wave number is k_D = (6π² N/V)^(1/3) = 1.5889 per Å, and the Debye temperature is ħ k_D v/k_B = 236 K. It governs the lattice's heat capacity at low temperatures, and ignores the optical branches.

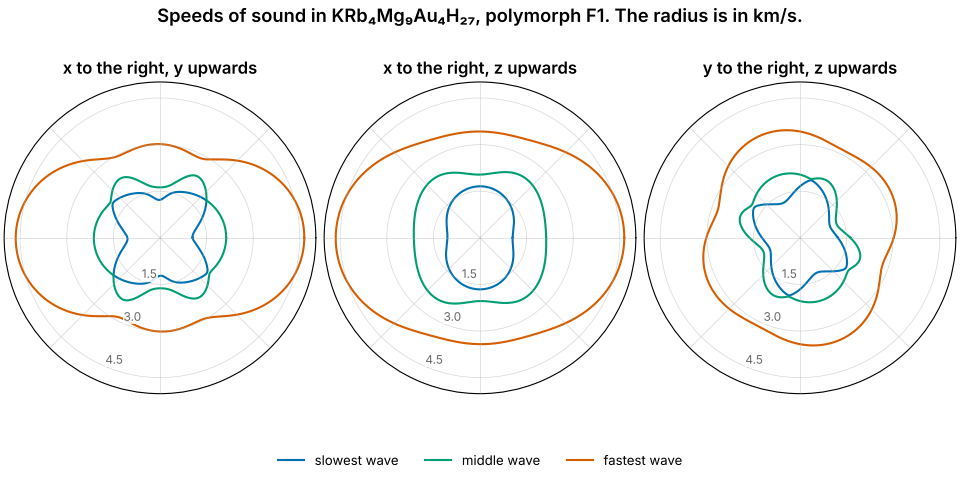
The phase speeds of the three sound waves of polymorph F1 along each direction in the three Cartesian planes. In these planes the slowest falls to 1.03 km/s, and the fastest reaches 4.64 km/s.

For error bars, the working above was repeated on 1,000 tensors. In each, every independent constant was shifted by a Gaussian draw with a standard deviation of 0.46 GPa. The noise in the pressure, 0.09 GPa, was drawn once for all the constants whose indices are both at most 3, and separately for each that has one such index. Half the range that holds the middle 68% of the results gives K = 24.1 ± 0.2 GPa, G = 10.7 ± 0.3 GPa, a Young's modulus of 27.9 ± 0.7 GPa, a Poisson's ratio of 0.307 ± 0.005, a longitudinal speed of 3.29 ± 0.02 km/s, a transverse speed of 1.74 ± 0.03 km/s and a Debye temperature of 236 ± 3 K. These leave out the uncertainty of Hill's mean itself, which the bounds put within ±1.3 GPa for K and ±2.6 GPa for G.

### Films

A film that is held to a substrate has an equal strain e in its plane and no stress on its faces. Its energy per volume is M e², where M is the plane's biaxial modulus, and its strain along the normal is proportional to e. The tensor gives these for the low-index planes:

| plane | biaxial modulus (GPa) | normal strain over e | energy at a misfit of 2% (meV/atom) |
| --- | --- | --- | --- |
| (1 0 0) | 39.8 | -0.65 | 1.5 |
| (0 1 0) | 67.2 | -0.61 | 2.5 |
| (0 0 1) | 51.3 | -0.80 | 1.9 |
| (1 1 0) | 30.2 | -1.10 | 1.1 |
| (1 0 1) | 39.9 | -0.85 | 1.5 |
| (1 0 −1) | 42.0 | -0.59 | 1.5 |
| (1 −1 0) | 33.8 | -1.06 | 1.2 |
| (0 1 1) | 50.1 | -0.89 | 1.8 |
| (0 1 −1) | 51.9 | -1.03 | 1.9 |
| (1 1 1) | 36.5 | -1.03 | 1.3 |
| (1 1 −1) | 29.9 | -1.20 | 1.1 |
| (1 −1 1) | 46.8 | -0.73 | 1.7 |
| (1 −1 −1) | 29.9 | -1.12 | 1.1 |

### How far to trust it

These are the constants of a perfect crystal at 0 K without vibrations. Warming usually softens a crystal, and pores soften a polycrystal much more. No error bar here covers the functional's own error. The cell has no centre of inversion, so a strain may polarise it. These constants are at zero electric field, and the sound speeds leave out the stiffening that such a polarisation would bring.

## Ideal strength of KRb4Mg9Au4H27, polymorph F1

The ideal strength is the highest stress that a perfect crystal bears before it gives way. A real one fails at its flaws far sooner, but the ideal strength sets the limit, and shows which bonds go first and whether shear or tension is the easier way to fail.

This polymorph has several orderings, and the values are for one of them: F1-1, 45 atoms in P1, standing for 59% of the weight at 300 K.

The settings and the unstrained structure are those of the elastic constants: VASP with plane waves up to 600 eV and r²SCAN+rVV10, in a cell of 45 atoms with a 2×2×2 k-mesh. There is no spin polarisation or spin–orbit coupling. A load is applied in steps, each to the last one's relaxed cell. One strain is imposed, and the other five and the atoms relax until those stresses match the unstrained cell's, to forces under 10 meV/Å, or 20 after eight points. A relaxation starts from a guess in the open learned potential PET-OMat, where that stays near the start. That guess could break a bond too soon, so where the stress falls by over 3% straight after its highest, the step is done again without it. A load ends once its stress has fallen by about 2% from its highest, or after twelve steps, or at a step that doesn't settle. So only the first peak is found, which may be a slip or a change of structure rather than a fracture. The first pull is across the most widely spaced planes. The shear slides the most widely spaced planes along their shortest repeat, in one sense only. The cell keeps whatever symmetry the load leaves it, so a weaker way of failing that breaks that symmetry, or needs a larger cell, would be missed. The numbers of k-points and of points in the Fourier grids stay as they were, so along a stretch the k-mesh gets finer and the grids coarser.

For each point the listings have VASP's last cycle, its energy in eV and its stress, and then the largest force. The stress is in kbar, in the order xx, yy, zz, xy, yz, zx, and is positive in compression. In the tables it is multiplied by −0.1 and resolved on the load. It is the true stress, and the strain is the engineering one. Normal stresses first have the finite basis's offset taken off, which is 0.186 GPa, with tension positive, times the unstrained volume over the cell's own. The unstrained cell keeps a stress of -0.007 -0.011 -0.005 0.000 0.000 0.002 GPa, with tension positive and in the order xx, yy, zz, yz, xz, xy. Indices are the conventional cell's, and Cartesian directions refer to the frame that has x along a and y in the plane of a and b. The unstrained cell's last point was:

```
DAV:  14    -0.408534017754E+03   -0.15680E-08   -0.21179E-08  1052   0.113E-03
   1 F= -.40853402E+03 E0= -.40853402E+03  d E =-.986919E-24
  in kB      -1.79209    -1.75958    -1.81136    -0.01973    -0.00362     0.00314
```

Gaps are followed on the k-mesh alone, whose points are in the calculated cell's reciprocal vectors, so the true one may be smaller.

The levels, in eV, are:

```
on the mesh  k = 0.5000 0.0000 0.5000  highest filled 0.4998  lowest empty 3.4291
on the mesh  k = 0.0000 0.5000 0.0000  highest filled 0.4032  lowest empty 3.0073
```

The gap is 3.0073 − 0.4998 = 2.5075 eV.

### The pull across (0 1 0)

In Cartesian axes the pull is along (0.00, 0.95, 0.33). Each step adds a strain of 4% to the last cell. Step 4, where the stress falls, started without a guess.

Step 1:

```
point 1
DAV:  18    -0.408235119940E+03    0.20239E-05   -0.84783E-06  1712   0.151E-02
   1 F= -.40823512E+03 E0= -.40823512E+03  d E =-.737275E-14
  in kB      -7.30517   -29.94667   -15.58611    -0.84181   -13.03182    -0.62096
  largest force 740.4 meV/Å
point 2
DAV:  14    -0.408430176545E+03   -0.30782E-06   -0.68121E-06  2184   0.278E-02
   1 F= -.40843018E+03 E0= -.40843018E+03  d E =-.134924E-72
  in kB      -1.86875   -12.01214    -3.58003     0.28211    -3.10868     0.01760
  largest force 76.1 meV/Å
point 3
DAV:  11    -0.408434934585E+03    0.67650E-06   -0.46158E-06  2032   0.212E-02
   1 F= -.40843493E+03 E0= -.40843493E+03  d E =-.200525E-55
  in kB      -1.70131   -12.25016    -3.01369    -0.00616    -3.65138     0.03629
  largest force 87.5 meV/Å
point 4
DAV:   9    -0.408436676881E+03   -0.17875E-05   -0.79374E-06  2048   0.155E-02
   1 F= -.40843668E+03 E0= -.40843668E+03  d E =-.206942E-57
  in kB      -1.53585   -12.13142    -2.84914     0.04653    -3.98132     0.00386
  largest force 43.6 meV/Å
point 5
DAV:  11    -0.408437433722E+03   -0.62795E-06   -0.12033E-05  2152   0.195E-02
   1 F= -.40843743E+03 E0= -.40843743E+03  d E =-.106051E-50
  in kB      -1.69428   -11.94876    -2.96755    -0.04848    -3.48693     0.06299
  largest force 27.0 meV/Å
point 6
DAV:   9    -0.408437616420E+03    0.16995E-06   -0.50272E-06  1760   0.121E-02
   1 F= -.40843762E+03 E0= -.40843762E+03  d E =-.165038E-48
  in kB      -1.90237   -11.81525    -3.03662     0.07827    -3.24760    -0.00815
  largest force 28.4 meV/Å
point 7
DAV:   8    -0.408438073457E+03   -0.12670E-05   -0.23874E-06  1520   0.142E-02
   1 F= -.40843807E+03 E0= -.40843807E+03  d E =-.971102E-50
  in kB      -1.75262   -11.81747    -2.98560     0.04930    -3.40946     0.02227
  largest force 10.9 meV/Å
point 8
DAV:   7    -0.408437930425E+03    0.33822E-06   -0.21801E-05  3096   0.437E-02
   1 F= -.40843793E+03 E0= -.40843793E+03  d E =-.916822E-50
  in kB      -1.69044   -11.90129    -2.87649    -0.12045    -3.48922    -0.00148
  largest force 11.8 meV/Å
point 9
DAV:   7    -0.408438014492E+03   -0.48829E-06   -0.10418E-05  2224   0.289E-02
   1 F= -.40843801E+03 E0= -.40843801E+03  d E =-.107164E-49
  in kB      -1.74287   -11.84373    -2.93000    -0.00929    -3.41029     0.01414
  largest force 4.7 meV/Å
```

The last point's cell, positions and forces are:

```
  volume of cell :      682.61
      direct lattice vectors                 reciprocal lattice vectors
     8.703213295  0.022356547 -0.000456795     0.114894039  0.003663903  0.064015503
    -0.345601413  9.804227925  0.059138898    -0.000259523  0.101769436  0.036178545
    -4.356625190 -2.848761945  7.982251580     0.000008498 -0.000753780  0.125013559

 POSITION                                       TOTAL-FORCE (eV/Angst)
 -----------------------------------------------------------------------------------
      5.80991      7.31504      0.04948         0.000438      0.000078     -0.000183
      1.42444      3.21610      4.40810        -0.000835      0.001980      0.000309
      6.16907      0.01908      0.56608        -0.000372     -0.000309     -0.000116
      0.04400      7.26008      0.09183         0.000437      0.000004     -0.000178
      4.16635      3.99047      5.14655         0.001123      0.000370     -0.001681
      0.37002      0.00506      0.37300        -0.000653     -0.000324      0.000315
      2.93065      7.28559      0.09402         0.000295     -0.000230     -0.000314
     -0.55966      1.73920      3.39895        -0.000819     -0.000946     -0.000273
      3.23321      0.02041      0.44936        -0.000815     -0.000584     -0.000258
      7.29632      5.34396      1.63484         0.000969      0.000168     -0.000134
      4.14756      0.27989      7.38121         0.000786     -0.000370     -0.000972
      7.26081      7.88626      2.06390         0.000127     -0.000254      0.000131
      1.47879      5.31906      1.53732         0.000782      0.000007     -0.000159
      3.93656      1.55534      2.95883        -0.001015     -0.001569      0.000633
      1.50186      7.85721      2.07753        -0.000065     -0.000520     -0.000006
      4.38400      5.28639      1.56494         0.000999      0.000292      0.000045
     -0.72139      0.21106      7.50695         0.001302     -0.000159      0.000414
      4.37376      7.84065      2.07555        -0.000094     -0.000109     -0.000047
      0.08790      6.00908      6.26529         0.000182     -0.000473     -0.000178
     -1.76417      3.95428      4.35167        -0.000855     -0.000327     -0.000542
      0.16373      6.43943      3.86288         0.000201     -0.000385      0.000251
      2.80852      5.81948      6.22939        -0.000035     -0.000003     -0.000335
      4.16500      7.98797      4.95382        -0.000594     -0.000139     -0.000285
      2.81799      6.02238      3.81577         0.000113     -0.000145     -0.000158
     -2.87351      5.73812      6.21987        -0.000126      0.000181     -0.000088
     -1.58848      7.96695      5.06893        -0.000520      0.000680      0.001623
      5.78732      6.26847      3.79840         0.000258      0.000598      0.000021
      4.36263      8.65438      0.19996        -0.000006      0.000016      0.000231
      7.26912      8.62766      0.19490        -0.000042     -0.000162      0.000170
      1.47367      8.61083      0.20984        -0.000043      0.000368     -0.000148
      5.82290      6.48625      1.83499         0.000149     -0.000028     -0.000032
      0.03093      6.50016      1.92487         0.000048     -0.000052     -0.000179
      2.93957      6.47365      1.92320         0.000160      0.000139     -0.000261
     -1.37075      5.94634      4.97380        -0.000045      0.000419      0.000151
      1.40856      5.30391      4.99031        -0.000044     -0.000326     -0.000187
      4.32230      6.00025      5.02888         0.000114      0.000012     -0.000116
      6.11952     -0.11237      3.41322        -0.000731     -0.000241      0.000149
      1.60558     -0.22828      4.26303        -0.000537      0.002529      0.000877
      1.63759      2.43286      1.44719        -0.000214     -0.000220     -0.000688
     -2.55872      2.37609      6.61376        -0.000273     -0.000220     -0.000415
      6.09560      2.89367      1.07662         0.001818     -0.000635      0.002526
      4.02752      2.79811      4.00921        -0.000817     -0.004020     -0.002253
     -0.23689      3.30391      4.22982        -0.002190      0.000781     -0.000454
     -1.01496     -0.87541      6.32904         0.001510      0.001474      0.000899
      4.37949     -0.83455      6.21766        -0.000073      0.002654      0.001894
 -----------------------------------------------------------------------------------
    total drift:                               -0.003535     -0.000734      0.002302
```

The levels, in eV, are:

```
on the mesh  k = 0.5000 0.0000 0.5000  highest filled 0.3533  lowest empty 3.3680
on the mesh  k = 0.0000 0.5000 0.0000  highest filled 0.2519  lowest empty 2.8417
```

The gap is 2.8417 − 0.3533 = 2.4884 eV.

Step 2:

```
point 1
DAV:  20    -0.407957362669E+03    0.15187E-05   -0.18229E-05  1584   0.154E-02
   1 F= -.40795736E+03 E0= -.40795736E+03  d E =-.222811E-48
  in kB      -6.71744   -38.22022   -15.85680    -1.02749   -15.77642    -0.70603
  largest force 754.3 meV/Å
point 2
DAV:  14    -0.408163311753E+03    0.82160E-06   -0.18804E-06  1512   0.153E-02
   1 F= -.40816331E+03 E0= -.40816331E+03  d E =-.442617E-23
  in kB      -1.58440   -17.28026    -3.06256     0.26426    -5.39062     0.06225
  largest force 112.2 meV/Å
point 3
DAV:  11    -0.408167681459E+03    0.11595E-05   -0.16647E-05  2792   0.273E-02
   1 F= -.40816768E+03 E0= -.40816768E+03  d E =-.663434E-16
  in kB      -1.87543   -19.45774    -4.02080    -0.02000    -6.05640     0.02592
  largest force 82.7 meV/Å
point 4
DAV:  13    -0.408170137151E+03   -0.14233E-05   -0.91365E-06  2488   0.143E-02
   1 F= -.40817014E+03 E0= -.40817014E+03  d E =-.104523E-23
  in kB      -1.77833   -20.15520    -4.14714    -0.24337    -6.51303    -0.02803
  largest force 60.7 meV/Å
point 5
DAV:  13    -0.408171159809E+03   -0.35277E-06   -0.96746E-06  2312   0.152E-02
   1 F= -.40817116E+03 E0= -.40817116E+03  d E =-.208540E-22
  in kB      -1.88144   -19.31778    -3.92374     0.02495    -5.98250     0.01537
  largest force 53.9 meV/Å
point 6
DAV:   9    -0.408172129988E+03   -0.94238E-06   -0.57605E-06  1896   0.175E-02
   1 F= -.40817213E+03 E0= -.40817213E+03  d E =-.496990E-20
  in kB      -1.76175   -19.16125    -3.74616    -0.00658    -5.83481     0.01035
  largest force 14.1 meV/Å
point 7
DAV:   8    -0.408172237509E+03   -0.13754E-05   -0.85493E-06  2048   0.251E-02
   1 F= -.40817224E+03 E0= -.40817224E+03  d E =-.811882E-21
  in kB      -1.65374   -19.20773    -3.69357    -0.05685    -5.97990     0.00958
  largest force 25.6 meV/Å
point 8
DAV:   9    -0.408172305307E+03    0.46919E-06   -0.52726E-07  1256   0.882E-03
   1 F= -.40817231E+03 E0= -.40817231E+03  d E =-.238601E-21
  in kB      -1.61609   -19.22105    -3.68767    -0.02759    -5.99022     0.00874
  largest force 18.1 meV/Å
point 9
DAV:  13    -0.408166527482E+03   -0.52983E-06   -0.18396E-05  2856   0.214E-02
   1 F= -.40816653E+03 E0= -.40816653E+03  d E =-.113576E-27
  in kB      -2.33156   -20.02909    -4.42056     0.09159    -6.04724    -0.06287
  largest force 138.2 meV/Å
point 10
DAV:  15    -0.408172260122E+03   -0.12686E-06   -0.63017E-06  2064   0.168E-02
   1 F= -.40817226E+03 E0= -.40817226E+03  d E =-.278171E-21
  in kB      -1.85001   -19.32854    -3.85134    -0.02149    -5.90448    -0.00481
  largest force 9.8 meV/Å
```

The last point's cell, positions and forces are:

```
  volume of cell :      702.50
      direct lattice vectors                 reciprocal lattice vectors
     8.686671511  0.041321374 -0.002219548     0.115121441  0.002939296  0.064697471
    -0.323950942 10.216033580  0.112303545    -0.000454486  0.097475450  0.035976558
    -4.355961220 -2.930175725  7.884035909     0.000038883 -0.001387654  0.126344339

 POSITION                                       TOTAL-FORCE (eV/Angst)
 -----------------------------------------------------------------------------------
      1.45732      4.75376      7.95051        -0.000175     -0.000456     -0.000011
      1.47071      3.43886      4.37681        -0.000227     -0.000843      0.000007
      6.14256     -0.02122      0.58010        -0.000435     -0.000359     -0.000519
      0.05286      7.60486      0.11182        -0.000165     -0.000366     -0.000127
      4.20391      4.26223      5.05585         0.000931      0.004452      0.003494
      0.36230     -0.06353      0.45079        -0.000174     -0.000121     -0.000376
      2.93370      7.62123      0.10197        -0.000075     -0.000403      0.000144
     -0.59448      1.93715      3.47701        -0.000462     -0.001812     -0.000334
      3.21230     -0.05451      0.50732        -0.000278     -0.000270     -0.000252
      7.28899      5.65118      1.59538        -0.000057      0.000069      0.000113
      4.15953      0.29200      7.25485         0.000377      0.000744      0.000127
      7.25549      8.20046      2.09635        -0.000183     -0.000416     -0.000243
      1.48970      5.59218      1.51719        -0.000095      0.000070     -0.000058
      3.90878      1.68230      3.04298        -0.000440     -0.004521     -0.003285
      1.51058      8.13492      2.10703        -0.000224     -0.000184      0.000543
      4.39450      5.59479      1.51722        -0.000112      0.000141     -0.000022
     -0.72697      0.18571      7.40313         0.000274      0.000526     -0.000155
      4.37371      8.14635      2.10092        -0.000084     -0.000108     -0.000012
      0.09179      6.28727      6.22796        -0.000192     -0.000336     -0.000126
     -1.70455      4.22593      4.36912        -0.001964      0.000067     -0.000008
      0.16612      6.69462      3.84061        -0.000248     -0.000444     -0.000306
      2.81810      6.11198      6.19495        -0.000041     -0.000173     -0.000065
      4.14625      8.30943      4.95858        -0.000041      0.000241     -0.000379
      2.83065      6.29544      3.79061         0.000183      0.000086     -0.000231
     -2.86335      6.06760      6.19426         0.000394     -0.000315     -0.000098
     -1.56232      8.29504      5.05826        -0.000267     -0.001398     -0.000144
      5.78948      6.55177      3.77603         0.000344     -0.000331     -0.000220
      4.36316      9.00852      0.25299        -0.000141     -0.000301     -0.000064
      7.26688      8.99623      0.25541        -0.000318     -0.000189     -0.000288
      1.48069      8.94823      0.27143        -0.000297      0.000079     -0.000031
      5.82400      6.80288      1.82010        -0.000036     -0.000244      0.000039
      0.04241      6.78333      1.91189         0.000081      0.000054      0.000438
      2.94502      6.76556      1.91018         0.000210     -0.000302      0.000215
     -1.35993      6.23319      4.95062         0.000488     -0.000007      0.000121
      1.42097      5.56631      4.95899        -0.000727     -0.001150     -0.000364
      4.32359      6.30399      5.00254        -0.000029     -0.000942     -0.000056
      6.07793     -0.11909      3.35389         0.001415     -0.000122     -0.000731
      1.58665     -0.25956      4.15484         0.000269      0.005565     -0.002369
      1.63185      2.52432      1.44986         0.001183      0.002788     -0.001673
     -2.49340      2.49073      6.53968        -0.000158      0.000949     -0.000010
      6.10723      3.12077      1.15987         0.003368     -0.001844      0.000669
      4.01743      2.99114      4.01177        -0.003925     -0.002617      0.003461
     -0.18979      3.53637      4.23041         0.002720      0.008964      0.002802
     -1.01851     -0.92014      6.23861        -0.001097     -0.004501     -0.001516
      4.36529     -0.86663      6.12867         0.000430      0.000278      0.001901
 -----------------------------------------------------------------------------------
    total drift:                                0.007544      0.007111     -0.002557
```

The levels, in eV, are:

```
on the mesh  k = 0.5000 0.0000 0.5000  highest filled 0.2062  lowest empty 3.2805
on the mesh  k = 0.0000 0.5000 0.0000  highest filled 0.1083  lowest empty 2.6894
```

The gap is 2.6894 − 0.2062 = 2.4832 eV.

Step 3:

```
point 1
DAV:  17    -0.407548771632E+03    0.54179E-06   -0.83645E-06  1744   0.158E-02
   1 F= -.40754877E+03 E0= -.40754877E+03  d E =-.882206E-21
  in kB      -6.31573   -44.13538   -15.82140    -1.19217   -17.59504    -0.77605
  largest force 764.2 meV/Å
point 2
DAV:  12    -0.407778047707E+03   -0.11258E-05   -0.19867E-05  2736   0.262E-02
   1 F= -.40777805E+03 E0= -.40777805E+03  d E =-.294339E-25
  in kB      -1.47776   -23.03385    -4.47643     0.35708    -7.26395     0.16142
  largest force 101.4 meV/Å
point 3
DAV:  11    -0.407787482826E+03   -0.67642E-06   -0.14906E-05  2448   0.274E-02
   1 F= -.40778748E+03 E0= -.40778748E+03  d E =-.129023E-28
  in kB      -1.76739   -23.31410    -4.54530    -0.14009    -7.59192    -0.05333
  largest force 54.1 meV/Å
point 4
DAV:  13    -0.407789280969E+03   -0.29909E-06   -0.44636E-06  1776   0.114E-02
   1 F= -.40778928E+03 E0= -.40778928E+03  d E =-.219431E-26
  in kB      -1.97504   -23.64676    -4.34094    -0.19534    -7.54207     0.01356
  largest force 67.1 meV/Å
point 5
DAV:  13    -0.407791827813E+03   -0.81212E-06   -0.11374E-05  2056   0.179E-02
   1 F= -.40779183E+03 E0= -.40779183E+03  d E =-.534177E-26
  in kB      -1.68902   -22.80257    -3.84193    -0.08410    -7.16382     0.07942
  largest force 48.8 meV/Å
point 6
DAV:  11    -0.407793111808E+03    0.80723E-06   -0.15337E-05  1880   0.162E-02
   1 F= -.40779311E+03 E0= -.40779311E+03  d E =-.869061E-24
  in kB      -1.36500   -21.93955    -3.92777     0.07386    -6.68488     0.00738
  largest force 34.0 meV/Å
point 7
DAV:  25    -0.407793026752E+03    0.80634E-05   -0.10845E-05  1712   0.483E-02
   1 F= -.40779303E+03 E0= -.40779303E+03  d E =-.113229E-12
  in kB      -1.00342   -20.83939    -3.38540     0.06856    -6.54243     0.01117
  largest force 22.2 meV/Å
point 8
DAV:  15    -0.407793973472E+03   -0.67557E-06   -0.18015E-06  1392   0.953E-03
   1 F= -.40779397E+03 E0= -.40779397E+03  d E =-.408794E-27
  in kB      -2.17833   -21.88235    -4.42837    -0.13416    -6.63283    -0.03355
  largest force 25.9 meV/Å
point 9
DAV:  10    -0.407794609021E+03    0.54407E-06   -0.93005E-06  1768   0.142E-02
   1 F= -.40779461E+03 E0= -.40779461E+03  d E =-.675658E-26
  in kB      -2.19391   -22.50507    -4.40135    -0.16339    -6.83464    -0.00819
  largest force 14.8 meV/Å
```

The last point's cell, positions and forces are:

```
  volume of cell :      724.53
      direct lattice vectors                 reciprocal lattice vectors
     8.683758456  0.045723656 -0.006850486     0.115195643  0.002570243  0.065492978
    -0.320797334 10.661256339  0.145854372    -0.000462803  0.093290910  0.036016933
    -4.359726832 -3.028026142  7.787160045     0.000110008 -0.001745088  0.127799535

 POSITION                                       TOTAL-FORCE (eV/Angst)
 -----------------------------------------------------------------------------------
      1.45608      5.02377      7.84224         0.001031      0.002381      0.000952
      1.47545      3.72515      4.29299         0.000364      0.011680      0.005811
      6.13828     -0.11018      0.57941         0.000902     -0.001833      0.001108
     -4.31180      4.94001      7.88892         0.000397      0.001911      0.000307
      4.20202      4.56630      4.92961         0.000742      0.000591      0.004201
      0.36816     -0.15912      0.50534         0.000448      0.001363      0.001495
     -1.42282      4.94401      7.86589        -0.000205      0.002717     -0.003199
     -0.63383      2.18903      3.53103         0.000481      0.012059      0.004754
      3.20990     -0.15520      0.54942        -0.003381     -0.001057      0.000730
      7.27886      5.98516      1.55392        -0.000908     -0.004901     -0.001992
      4.19603      0.24037      7.17522        -0.002553     -0.008069     -0.007657
      7.25735      8.53298      2.10125        -0.000582     -0.002890     -0.001161
      1.49282      5.90607      1.47458         0.000322     -0.005624      0.000676
      3.87900      1.78702      3.20016         0.000575     -0.001312      0.001070
      1.51411      8.43572      2.09057         0.003022     -0.000961      0.000026
      4.40454      5.93064      1.46168         0.001147     -0.002895     -0.000798
     -0.78180      0.13437      7.33275        -0.000722     -0.005856     -0.008578
      4.36985      8.47528      2.09946         0.000661     -0.003422     -0.000408
      0.09352      6.59333      6.16498        -0.000239     -0.001364     -0.001275
     -1.70357      4.51397      4.34443        -0.002820     -0.003419      0.005340
      0.16678      7.01365      3.79866         0.000697     -0.000534      0.002175
      2.81930      6.41979      6.13386         0.000412      0.000100      0.001420
      4.14206      8.64688      4.95231        -0.002234      0.007259      0.003204
      2.83284      6.62468      3.74512         0.001263     -0.000467      0.000088
     -2.86241      6.40740      6.14162        -0.001340      0.000345     -0.000285
     -1.55423      8.64320      5.03960        -0.000389      0.009270      0.005888
      5.79002      6.85633      3.73251        -0.000760      0.000544      0.001911
      4.36429      9.37051      0.27414         0.001849     -0.001051      0.000930
      7.26822      9.36588      0.28452        -0.003133     -0.000295      0.001433
      1.48313      9.29813      0.29490         0.000548     -0.001896      0.003562
      5.82480      7.14717      1.79117        -0.004174      0.013281     -0.004866
      0.04572      7.09253      1.86958         0.003103      0.008420     -0.003778
      2.94653      7.08126      1.86700        -0.001499     -0.000372     -0.002047
     -1.35785      6.53390      4.90080        -0.000128     -0.003999      0.000413
      1.42754      5.85989      4.89534        -0.000623     -0.007262     -0.000887
      4.32339      6.62854      4.95517         0.000476      0.001798     -0.001210
      6.05203     -0.13863      3.29226         0.001613     -0.005202      0.000091
      1.58239     -0.53173      4.10342         0.003320     -0.001650     -0.000141
      1.62066      2.47727      1.49667        -0.002156      0.001556      0.000910
     -2.41529      2.58314      6.44470         0.000701      0.006908      0.001944
      6.10346      3.44258      1.27453         0.001067      0.000595     -0.004517
      3.98969      3.19028      4.03270         0.001210     -0.004913     -0.006256
     -0.18467      3.83515      4.19583        -0.004647     -0.010452     -0.005672
     -1.04912     -0.98519      6.16975         0.004320     -0.000505      0.002218
      4.38031     -0.94092      6.06651         0.001821     -0.000572      0.002071
 -----------------------------------------------------------------------------------
    total drift:                                0.016421      0.009273     -0.006293
```

The levels, in eV, are:

```
on the mesh  k = 0.5000 0.0000 0.5000  highest filled 0.0787  lowest empty 3.1362
on the mesh  k = 0.0000 0.5000 0.0000  highest filled -0.0012  lowest empty 2.5679
```

The gap is 2.5679 − 0.0787 = 2.4892 eV.

Step 4:

```
point 1
DAV:  18    -0.407102415214E+03   -0.11152E-05   -0.61465E-06  1944   0.137E-02
   1 F= -.40710242E+03 E0= -.40710242E+03  d E =-.180259E-96
  in kB      -6.14088   -46.23989   -15.21779    -1.41090   -17.90939    -0.71030
  largest force 793.0 meV/Å
point 2
DAV:  13    -0.407359137923E+03    0.11205E-06   -0.89883E-06  2224   0.173E-02
   1 F= -.40735914E+03 E0= -.40735914E+03  d E =-.531747E-85
  in kB      -1.83951   -24.99373    -5.42157     0.07973    -8.05015    -0.05748
  largest force 116.2 meV/Å
point 3
DAV:  15    -0.407389808663E+03    0.15469E-06   -0.20987E-05  2960   0.237E-02
   1 F= -.40738981E+03 E0= -.40738981E+03  d E =-.123278E-92
  in kB      -1.57905   -22.10025    -4.12101    -0.07117    -7.38253    -0.13075
  largest force 69.6 meV/Å
point 4
DAV:  14    -0.407404994988E+03   -0.24300E-06   -0.10300E-06  1424   0.688E-03
   1 F= -.40740499E+03 E0= -.40740499E+03  d E =-.982984E-95
  in kB      -1.53714   -20.60811    -3.68642     0.02733    -6.79887    -0.08544
  largest force 44.4 meV/Å
point 5
DAV:  11    -0.407414313593E+03   -0.21089E-07   -0.17521E-05  2480   0.227E-02
   1 F= -.40741431E+03 E0= -.40741431E+03  d E =-.635480E-98
  in kB      -1.58342   -20.61903    -3.59843     0.01127    -6.34341    -0.07073
  largest force 43.0 meV/Å
point 6
DAV:  26    -0.407424932352E+03    0.12290E-05   -0.20302E-06  1472   0.120E-02
   1 F= -.40742493E+03 E0= -.40742493E+03  d E =-.272375E-12
  in kB      -1.63967   -20.48727    -3.77330    -0.07318    -5.88692     0.05272
  largest force 61.6 meV/Å
point 7
DAV:  14    -0.407436614092E+03    0.11629E-05   -0.10849E-05  2584   0.137E-02
   1 F= -.40743661E+03 E0= -.40743661E+03  d E =-.376826E-12
  in kB      -1.83131   -20.23761    -4.23031    -0.12903    -5.76040     0.14831
  largest force 45.2 meV/Å
point 8
DAV:  13    -0.407447364797E+03   -0.18537E-05   -0.15613E-05  2264   0.213E-02
   1 F= -.40744736E+03 E0= -.40744736E+03  d E =-.707203E-15
  in kB      -1.87515   -19.40616    -4.17623    -0.03288    -5.74775     0.09213
  largest force 48.8 meV/Å
point 9
DAV:  15    -0.407453609008E+03   -0.49537E-06   -0.10417E-06  1344   0.895E-03
   1 F= -.40745361E+03 E0= -.40745361E+03  d E =-.191036E-23
  in kB      -1.10748   -18.15607    -3.34411    -0.15490    -5.95375     0.01631
  largest force 107.0 meV/Å
point 10
DAV:  17    -0.407458313033E+03    0.11983E-05   -0.26350E-06  1568   0.111E-02
   1 F= -.40745831E+03 E0= -.40745831E+03  d E =-.539676E-27
  in kB      -1.74800   -17.68508    -3.86181    -0.03830    -5.68186    -0.10132
  largest force 80.7 meV/Å
point 11
DAV:  15    -0.407453834827E+03    0.11327E-06   -0.63736E-06  2208   0.125E-02
   1 F= -.40745383E+03 E0= -.40745383E+03  d E =-.133078E-23
  in kB      -1.93118   -17.67940    -2.99307     0.04146    -5.17106    -0.17515
  largest force 151.0 meV/Å
point 12
DAV:  14    -0.407461679028E+03    0.80207E-06   -0.15264E-06  1352   0.105E-02
   1 F= -.40746168E+03 E0= -.40746168E+03  d E =-.364160E-27
  in kB      -1.67222   -17.93117    -3.63914    -0.02729    -5.63328    -0.08115
  largest force 48.5 meV/Å
point 13
DAV:  12    -0.407463420820E+03   -0.60834E-06   -0.90741E-06  2456   0.420E-02
   1 F= -.40746342E+03 E0= -.40746342E+03  d E =-.560926E-31
  in kB      -1.78849   -17.64281    -3.41752     0.00524    -5.38138     0.05195
  largest force 38.0 meV/Å
point 14
DAV:   9    -0.407463806174E+03    0.49459E-06   -0.40938E-06  1928   0.182E-02
   1 F= -.40746381E+03 E0= -.40746381E+03  d E =-.192111E-30
  in kB      -1.69590   -17.55140    -3.41757    -0.07173    -5.27556    -0.06160
  largest force 34.0 meV/Å
point 15
DAV:  10    -0.407464633252E+03    0.16005E-05   -0.39304E-06  1888   0.385E-02
   1 F= -.40746463E+03 E0= -.40746463E+03  d E =-.941455E-31
  in kB      -1.71140   -17.64913    -3.52282     0.02352    -5.35990     0.01669
  largest force 15.0 meV/Å
```

The last point's cell, positions and forces are:

```
  volume of cell :      741.45
      direct lattice vectors                 reciprocal lattice vectors
     8.694422153 -0.002602606 -0.002176027     0.115033826  0.002802909  0.066796157
    -0.385014061 11.127690925  0.196115064     0.000035784  0.089228123  0.036258347
    -4.343755104 -3.090764871  7.610346520     0.000031969 -0.002298565  0.130484800

 POSITION                                       TOTAL-FORCE (eV/Angst)
 -----------------------------------------------------------------------------------
      1.43481      5.33907      7.57318         0.000193      0.001356     -0.001334
      1.32670      3.95211      4.14280        -0.000573      0.001602      0.000995
      6.15801     -0.21738      0.53920         0.000170     -0.000565      0.000657
     -4.36757      5.31050      7.67168        -0.000240      0.000591     -0.000882
      3.73233      5.06168      4.95938         0.001943     -0.006809     -0.005446
      0.00439     10.90421      0.68802        -0.001492      0.000939     -0.000322
     -1.45836      5.27589      7.63882         0.000311      0.000016      0.000182
     -0.82316      2.47469      3.44328        -0.001642      0.001987     -0.000185
      2.85528     10.88029      0.73251        -0.000761     -0.000290     -0.001000
      7.21155      6.31027      1.42007         0.000118      0.001680      0.000697
      4.38965      0.09617      7.19976        -0.000719      0.000815     -0.000250
      7.19678      8.83969      2.05994        -0.002334      0.000713     -0.000414
      1.43360      6.28112      1.37321        -0.000028      0.000689      0.002455
      4.23781      2.30421      3.24246        -0.002475      0.012482      0.007409
      1.45024      8.78290      2.05952         0.008257     -0.002540      0.010534
      4.34078      6.27871      1.35989        -0.000639      0.000042      0.001094
     -0.87661      0.11772      7.33195        -0.001699     -0.000935     -0.001440
      4.33621      8.80622      2.05725        -0.000201      0.000739      0.000349
      0.09543      6.93138      5.99374         0.000183     -0.000227     -0.001398
     -1.85647      4.73832      4.29148        -0.002757      0.002755      0.000030
      0.09303      7.24012      3.66940        -0.003099      0.005174     -0.003269
      2.74150      6.93031      6.01009         0.000323      0.000826      0.000323
      4.26219      9.03969      4.95219        -0.003869      0.000471     -0.004284
      2.74978      7.05196      3.67663         0.001494      0.000672     -0.000380
     -2.89792      6.77727      6.00494        -0.000111     -0.000103     -0.001433
     -1.54215      9.03037      5.10416         0.000907      0.001503      0.003388
      5.76087      7.12669      3.62828        -0.000325      0.000538      0.000915
      4.31713      9.74929      0.27269         0.000207      0.001455     -0.000834
      7.23199      9.74658      0.29943        -0.001194     -0.000088     -0.002198
      1.43334      9.69265      0.31322        -0.000636     -0.000097     -0.000427
      5.77150      7.47866      1.70055         0.000607      0.000358      0.000609
     -0.01881      7.43701      1.76747         0.000614      0.001951     -0.000351
      2.88516      7.42670      1.77727        -0.000881      0.000648     -0.000570
     -1.39326      6.73051      4.77221         0.002264     -0.008417     -0.000082
      1.45883      5.99140      4.82698         0.004691     -0.000812      0.008081
      4.29495      7.02091      4.85846         0.000482     -0.000253      0.001177
      6.18722     -0.23336      3.21377         0.001369      0.000414     -0.002000
      1.71031     -1.57745      4.48024         0.002286     -0.008496     -0.000122
      1.66252      2.11284      1.75077         0.001976     -0.000417      0.000708
     -2.40916      2.57830      6.30867         0.000239     -0.003506     -0.002573
      6.09696      3.76291      1.26326         0.003220      0.000498      0.001829
      3.96702      3.70115      4.04676        -0.002274     -0.010202     -0.001727
     -0.32436      4.09976      4.10126        -0.006004      0.012468      0.002377
     -1.06177     -1.01254      6.16110        -0.000057     -0.009823     -0.011321
      4.57305     -1.04264      6.05384         0.002157      0.000198      0.000433
 -----------------------------------------------------------------------------------
    total drift:                               -0.004333     -0.017993     -0.010926
```

The levels, in eV, are:

```
on the mesh  k = 0.5000 0.0000 0.5000  highest filled 0.0124  lowest empty 2.8643
on the mesh  k = 0.0000 0.5000 0.5000  highest filled -0.0171  lowest empty 2.4441
```

The gap is 2.4441 − 0.0124 = 2.4317 eV.

The table follows the longest of each kind of bond that the unstrained crystal has, which are the contacts within 1.2 times an atom's nearest distance and under 1 Å longer than the sum of the covalent radii, or else under 1.1 times that sum, counting only a cation's distances to anions. Together, the steps are:

| strain (%) | stress (GPa) | energy (meV/atom) | volume (Å³/atom) | space group | gap on the mesh (eV) | longest Au–H (Å) | longest K–H (Å) | longest Mg–H (Å) | longest Rb–H (Å) |
| --- | --- | --- | --- | --- | --- | --- | --- | --- | --- |
| 0.00 | -0.010 | 0.00 | 14.763 | P1 | 2.507 | 1.788 | 2.947 | 2.147 | 3.345 |
| 4.00 | 1.118 | 2.13 | 15.169 | P1 | 2.488 | 1.801 | 2.851 | 2.168 | 3.452 |
| 8.17 | 1.956 | 8.04 | 15.611 | P1 | 2.483 | 1.814 | 2.911 | 2.206 | 3.707 |
| 12.53 | 2.308 | 16.43 | 16.101 | P1 | 2.489 | 1.831 | 3.111 | 2.219 | 4.262 |
| 17.09 | 1.778 | 23.76 | 16.477 | P1 | 2.432 | 1.823 | 3.200 | 2.328 | 5.553 |

In the relaxed steps the other five stresses stay within 0.056 GPa of the unstrained cell's. The first step's rise in stress over its strain is 28.2 GPa, where the elastic tensor, calculated separately, gives 31.8 for a very small one. The work of a step is the mean of stress times volume at its two ends, times its logarithmic strain, summed over the components. Up to step 3 that comes to 16.2 meV per atom, against a rise in energy of 16.4.

The highest stress is 2.31 GPa, at step 3, so the peak lies at a strain between 8.2 and 17.1%. If the curve bends downwards, no step rises by more than the one before it, so the peak is at most 2 × 1.956 − 1.118 = 2.79 GPa. The strength is then 2.31 to 2.79 GPa. At step 4 the bond that has stretched most in proportion, which need not be the longest, is Rb–H, from 3.27 Å at rest to 5.55. By the last relaxed step a new bond has formed, Rb–H, from 3.78 Å at rest to 3.04, so the structure is rearranging and not only stretching. A contact that was no bond at rest counts as a new one once it comes from beyond 1.25 to within 1.15 times its atom's nearest distance at rest, or from beyond 1.5 to within 1.2, if it is then under 1 Å longer than the sum of the covalent radii.

### The shear on (0 1 0) along [1 0 0]

In Cartesian axes the plane's normal is (0.00, 0.95, 0.33), and the side that it faces slides along (1.00, 0.00, 0.00). Each step adds a strain of 5.3% to the last cell.

Step 1:

```
point 1
DAV:  23    -0.408390510635E+03    0.22453E-05   -0.53488E-06  1456   0.116E-02
   1 F= -.40839051E+03 E0= -.40839051E+03  d E =-.635156E-24
  in kB       0.00205    -1.75106    -2.49775   -12.30653    -0.88514    -4.25488
  largest force 339.3 meV/Å
point 2
DAV:  18    -0.408500942316E+03   -0.34311E-06   -0.66771E-06  1680   0.138E-02
   1 F= -.40850094E+03 E0= -.40850094E+03  d E =-.248002E-18
  in kB      -1.10914    -1.02880    -1.88240    -2.06100    -0.22869    -0.41997
  largest force 93.1 meV/Å
point 3
DAV:  11    -0.408502378991E+03   -0.56677E-06   -0.21431E-05  2848   0.410E-02
   1 F= -.40850238E+03 E0= -.40850238E+03  d E =-.333264E-98
  in kB      -2.07601    -1.89359    -1.78305    -1.99456     0.01728    -0.62072
  largest force 117.2 meV/Å
point 4
DAV:  12    -0.408508192497E+03    0.61312E-06   -0.61386E-06  1920   0.168E-02
   1 F= -.40850819E+03 E0= -.40850819E+03  d E =-.823513E-15
  in kB      -2.06651    -2.23407    -1.84615    -2.51100    -0.02677    -0.90578
  largest force 38.8 meV/Å
point 5
DAV:  11    -0.408509976896E+03   -0.91866E-07   -0.42041E-06  1736   0.134E-02
   1 F= -.40850998E+03 E0= -.40850998E+03  d E =-.982876E-15
  in kB      -1.74237    -1.87380    -2.03711    -2.26557    -0.26740    -0.79707
  largest force 27.8 meV/Å
point 6
DAV:   8    -0.408510823663E+03   -0.91700E-06   -0.13422E-05  2248   0.345E-02
   1 F= -.40851082E+03 E0= -.40851082E+03  d E =-.502082E-13
  in kB      -1.64654    -1.68521    -1.81246    -2.05344    -0.01016    -0.66004
  largest force 17.1 meV/Å
point 7
DAV:   9    -0.408510672337E+03    0.70221E-06   -0.10330E-06  1360   0.160E-02
   1 F= -.40851067E+03 E0= -.40851067E+03  d E =-.100549E-12
  in kB      -1.86544    -1.76580    -1.81918    -2.00791     0.00207    -0.67086
  largest force 18.2 meV/Å
point 8
DAV:   8    -0.408510924843E+03   -0.60155E-06   -0.55708E-06  1616   0.163E-02
   1 F= -.40851092E+03 E0= -.40851092E+03  d E =-.116707E-12
  in kB      -1.82090    -1.83704    -1.88401    -2.01153    -0.04790    -0.71174
  largest force 8.0 meV/Å
```

The last point's cell, positions and forces are:

```
  volume of cell :      664.39
      direct lattice vectors                 reciprocal lattice vectors
     8.726783585 -0.003555552  0.001688207     0.114577404 -0.001109501  0.061513557
     0.099012760  9.441064928 -0.014139186     0.000036072  0.105974885  0.036730543
    -4.358154663 -2.794599719  8.067253126    -0.000023914  0.000185971  0.124009434

 POSITION                                       TOTAL-FORCE (eV/Angst)
 -----------------------------------------------------------------------------------
      6.17017      6.96125      0.00249         0.000037      0.000344     -0.001230
      1.67698      2.97692      4.39103         0.001542      0.000097      0.000802
      6.10776      0.01575      0.55237        -0.000483     -0.001056      0.000165
      0.38815      6.94638      0.04345         0.000029      0.000819      0.000092
      4.44035      3.76275      5.18488        -0.000518     -0.000927      0.000973
      0.26826      0.05773      0.31202        -0.001088      0.000022     -0.000457
      3.28646      6.97032      0.04871        -0.000094      0.000290      0.000131
     -0.34472      1.54688      3.38052         0.000124     -0.000083     -0.000060
      3.14984      0.05250      0.38834        -0.001285     -0.000902     -0.000505
      7.66537      5.05544      1.66376        -0.000585      0.000860      0.000158
      4.36016      0.33236      7.49708        -0.000279     -0.002093     -0.002825
      7.63501      7.58368      1.99387        -0.000874     -0.000768     -0.000167
      1.82238      5.07617      1.53038         0.000288      0.001266      0.000021
      4.06511      1.44881      2.89476         0.000326     -0.000068      0.000493
      1.85324      7.60161      2.01128        -0.000446     -0.000423     -0.000145
      4.73908      5.01548      1.59786         0.001203      0.000802      0.000332
     -0.42245      0.12548      7.58295        -0.000495     -0.002797     -0.003634
      4.73689      7.56957      2.02779         0.000226     -0.000096     -0.000110
      0.44480      5.73105      6.27255         0.000402     -0.000228     -0.000393
     -1.50970      3.73963      4.33955         0.001194     -0.001064     -0.000099
      0.51773      6.20222      3.85758        -0.000271      0.000196     -0.000048
      3.14727      5.57192      6.22514         0.000288      0.000556      0.000002
      4.56567      7.72285      4.93843         0.000938      0.001802      0.003267
      3.15507      5.81356      3.81148        -0.000503      0.000054     -0.000150
     -2.54693      5.44078      6.21455         0.000109     -0.000335      0.000017
     -1.28797      7.65231      5.10323         0.000792      0.002105      0.003614
      6.14817      6.02745      3.79575        -0.000484     -0.000441     -0.000283
      4.72924      8.32703      0.12906         0.000857      0.000428     -0.000084
      7.63863      8.27256      0.10081        -0.000784     -0.000061      0.000747
      1.82162      8.29790      0.12277         0.000062      0.000103      0.000065
      6.18662      6.20248      1.82619         0.000975      0.000273     -0.000271
      0.37642      6.24601      1.91294         0.000800     -0.000205     -0.000408
      3.29456      6.20529      1.89346        -0.001376     -0.000069     -0.000242
     -1.02839      5.68708      4.97672        -0.000158     -0.000151      0.000128
      1.75137      5.04734      4.97880        -0.001008     -0.000359     -0.000187
      4.67561      5.74902      5.02326        -0.000478      0.000242      0.000109
      6.20561     -0.13040      3.46862        -0.003471     -0.000627      0.000250
      1.71782     -0.28257      4.37050         0.000096      0.000523     -0.000104
      1.79768      2.31465      1.42181         0.000782      0.000451     -0.000714
     -2.32217      2.25139      6.62598         0.000394     -0.000647     -0.001075
      6.34931      2.71491      1.05899        -0.000273     -0.000775      0.000544
      4.22454      2.63749      3.99749         0.000914      0.004123     -0.002695
      0.01463      3.09148      4.22228         0.000382      0.001836      0.000310
     -0.91757     -0.90552      6.42323         0.001744      0.000288     -0.003593
      4.46808     -0.76722      6.30608         0.000449     -0.003305      0.007261
 -----------------------------------------------------------------------------------
    total drift:                                0.001108     -0.006564     -0.000276
```

The levels, in eV, are:

```
on the mesh  k = 0.5000 0.0000 0.0000  highest filled 0.4950  lowest empty 3.4833
on the mesh  k = 0.0000 0.5000 0.0000  highest filled 0.3996  lowest empty 3.0094
```

The gap is 3.0094 − 0.4950 = 2.5144 eV.

Step 2:

```
point 1
DAV:  24    -0.408313361853E+03   -0.31421E-05   -0.83990E-06  1608   0.545E-02
   1 F= -.40831336E+03 E0= -.40831336E+03  d E =-.814510E-22
  in kB       0.50767    -1.76496    -3.02060   -14.84547    -1.89654    -5.37971
  largest force 376.1 meV/Å
point 2
DAV:  14    -0.408433161420E+03   -0.78708E-06   -0.17307E-06  1384   0.115E-02
   1 F= -.40843316E+03 E0= -.40843316E+03  d E =-.894831E-97
  in kB      -1.74617    -1.62350    -2.75492    -3.65890    -0.32124    -1.30313
  largest force 71.5 meV/Å
point 3
DAV:  11    -0.408435608682E+03   -0.17507E-05   -0.83943E-06  2432   0.163E-02
   1 F= -.40843561E+03 E0= -.40843561E+03  d E =-.775105E-77
  in kB      -1.87215    -1.72991    -1.78501    -4.10122     0.04601    -1.32225
  largest force 80.4 meV/Å
point 4
DAV:   9    -0.408438844179E+03    0.37963E-06   -0.19905E-06  1640   0.209E-02
   1 F= -.40843884E+03 E0= -.40843884E+03  d E =-.192814E-90
  in kB      -1.76611    -1.87466    -1.77662    -4.41048    -0.03351    -1.48312
  largest force 50.3 meV/Å
point 5
DAV:  11    -0.408439060020E+03    0.31836E-07   -0.65170E-06  1784   0.137E-02
   1 F= -.40843906E+03 E0= -.40843906E+03  d E =-.193785E-89
  in kB      -1.77669    -1.81416    -2.00300    -4.16353    -0.16124    -1.50632
  largest force 32.3 meV/Å
point 6
DAV:   9    -0.408439431307E+03    0.33457E-06   -0.74747E-07  1328   0.176E-02
   1 F= -.40843943E+03 E0= -.40843943E+03  d E =-.419050E-87
  in kB      -1.77585    -1.70342    -1.83915    -4.16273    -0.02231    -1.40506
  largest force 11.9 meV/Å
point 7
DAV:   8    -0.408439392554E+03   -0.56894E-06   -0.20272E-06  1416   0.110E-02
   1 F= -.40843939E+03 E0= -.40843939E+03  d E =-.317862E-87
  in kB      -1.78865    -1.74752    -1.81326    -4.16805    -0.02614    -1.41265
  largest force 7.3 meV/Å
point 8
DAV:  13    -0.408437577406E+03    0.15927E-05   -0.68435E-06  1832   0.162E-02
   1 F= -.40843758E+03 E0= -.40843758E+03  d E =-.239802E-88
  in kB      -1.91705    -1.93234    -1.91877    -4.12066    -0.06254    -1.41774
  largest force 59.2 meV/Å
point 9
DAV:  11    -0.408439352879E+03    0.17202E-05   -0.57929E-06  1840   0.139E-02
   1 F= -.40843935E+03 E0= -.40843935E+03  d E =-.219325E-87
  in kB      -1.82111    -1.76291    -1.90057    -4.13282    -0.03526    -1.41186
  largest force 29.8 meV/Å
point 10
DAV:   7    -0.408439437575E+03    0.45127E-06   -0.63427E-06  1656   0.292E-02
   1 F= -.40843944E+03 E0= -.40843944E+03  d E =-.752802E-87
  in kB      -1.79277    -1.72306    -1.81834    -4.15379    -0.02570    -1.39018
  largest force 10.6 meV/Å
```

The last point's cell, positions and forces are:

```
  volume of cell :      664.14
      direct lattice vectors                 reciprocal lattice vectors
     8.723822630 -0.003852043  0.002535914     0.114608326 -0.006752773  0.059655259
     0.574433412  9.464880414 -0.032196111     0.000035943  0.105777515  0.037028528
    -4.356941144 -2.817057733  8.051574791    -0.000035953  0.000425103  0.124328584

 POSITION                                       TOTAL-FORCE (eV/Angst)
 -----------------------------------------------------------------------------------
      2.17915      4.15351      8.02733        -0.000357      0.000435      0.000132
      1.97565      2.92728      4.37174         0.000135     -0.000577     -0.000002
      6.01286     -0.00197      0.58165        -0.000570     -0.000208      0.000122
      0.75196      6.96258      0.02224        -0.000161      0.000323     -0.000046
      4.73537      3.78909      5.16309         0.000133     -0.000196      0.000031
      0.15289      0.05895      0.35582        -0.000556     -0.000366      0.000204
      3.64821      6.97924      0.01851        -0.000508      0.000351      0.000136
     -0.17863      1.55832      3.45117        -0.000161      0.000226     -0.000226
      3.04432      0.02777      0.41087        -0.000945     -0.000586      0.000289
      8.03017      5.03630      1.63882        -0.000641      0.000687     -0.000056
      4.56914      0.41004      7.44165         0.001290      0.000067     -0.000067
      8.00139      7.56656      1.96442        -0.000866     -0.000378     -0.000054
      2.18327      5.07685      1.50476        -0.000271      0.000782     -0.000127
      4.20705      1.52171      2.85602         0.000048     -0.000299      0.000241
      2.21787      7.59557      1.98792        -0.000526     -0.000153      0.000135
      5.10297      5.02121      1.56859        -0.000184      0.000316     -0.000135
     -0.15428     -0.00144      7.49863         0.002347      0.000910      0.000318
      5.10366      7.57467      2.01236        -0.000425     -0.000216      0.000124
      0.81347      5.73343      6.25448        -0.000535      0.000331      0.000086
     -1.18764      3.79059      4.36093         0.000385      0.000457     -0.000672
      0.87997      6.19996      3.83642        -0.000599      0.000005     -0.000007
      3.50359      5.61871      6.19774        -0.000319     -0.000073      0.000070
      4.40379     -1.70910      4.95691        -0.001589      0.000137      0.000145
      3.51141      5.85125      3.78671        -0.000522     -0.000203     -0.000091
     -2.20136      5.46119      6.19562        -0.000217      0.000164      0.000067
     -0.96805      7.64882      5.13077        -0.002770     -0.000955     -0.001004
      6.51305      6.03984      3.77075        -0.000569     -0.000134     -0.000099
      5.10113      8.34364      0.12573        -0.000167      0.000121      0.000152
      8.00469      8.27821      0.08023        -0.000418     -0.000175      0.000084
      2.18332      8.31578      0.11721        -0.000201      0.000307      0.000186
      6.55308      6.19786      1.79993        -0.000332     -0.000014     -0.000201
      0.74041      6.24632      1.89504        -0.000481      0.000162     -0.000106
      3.65846      6.20460      1.85622        -0.000687      0.000051     -0.000142
     -0.66583      5.70278      4.96593        -0.000401      0.000494      0.000028
      2.11348      5.03877      4.95361        -0.000431      0.000262      0.000043
      5.03548      5.77983      4.99528        -0.000502     -0.000062     -0.000018
      6.24293     -0.14293      3.44921         0.001835     -0.000273      0.002840
      1.79738     -0.32746      4.34902         0.001663      0.000659     -0.000792
      1.93653      2.34011      1.39223         0.000476     -0.000094      0.000247
     -2.03303      2.24104      6.57488        -0.002719     -0.001964     -0.000789
      6.59929      2.67999      1.06513        -0.000216      0.000046     -0.000929
      4.43062      2.68887      3.97235         0.004261      0.005893      0.007717
      0.31963      3.10263      4.23892         0.006768     -0.000347      0.000276
     -0.84521     -0.98164      6.39524         0.000595     -0.002506     -0.007482
      4.54724     -0.71938      6.27831        -0.000091     -0.003406     -0.000627
 -----------------------------------------------------------------------------------
    total drift:                                0.019028     -0.005810     -0.006751
```

The levels, in eV, are:

```
on the mesh  k = 0.5000 0.0000 0.0000  highest filled 0.5350  lowest empty 3.4784
on the mesh  k = 0.0000 0.5000 0.0000  highest filled 0.4184  lowest empty 3.0117
```

The gap is 3.0117 − 0.5350 = 2.4767 eV.

Step 3:

```
point 1
DAV:  21    -0.408291112850E+03    0.21697E-05   -0.67379E-06  1488   0.138E-02
   1 F= -.40829111E+03 E0= -.40829111E+03  d E =-.237080E-73
  in kB      -2.15939    -1.27397    -1.73473    -4.98046     0.48039    -1.76650
  largest force 54.1 meV/Å
point 2
DAV:  13    -0.408312614481E+03    0.13845E-05   -0.19633E-05  2944   0.274E-02
   1 F= -.40831261E+03 E0= -.40831261E+03  d E =-.119533E-68
  in kB      -2.21911    -2.21921    -2.12694    -5.74686    -0.26282    -2.15696
  largest force 60.0 meV/Å
point 3
DAV:  12    -0.408316786144E+03   -0.26648E-07   -0.92759E-07  1304   0.741E-03
   1 F= -.40831679E+03 E0= -.40831679E+03  d E =-.112160E-57
  in kB      -1.90584    -2.17202    -2.15667    -5.99082    -0.23025    -2.29502
  largest force 61.2 meV/Å
point 4
DAV:   9    -0.408317037901E+03   -0.80581E-08   -0.30147E-06  1696   0.167E-02
   1 F= -.40831704E+03 E0= -.40831704E+03  d E =-.202094E-57
  in kB      -1.77447    -1.60975    -1.66704    -5.81468     0.09410    -2.02713
  largest force 21.6 meV/Å
point 5
DAV:  12    -0.408317624932E+03   -0.88364E-06   -0.95244E-06  1896   0.151E-02
   1 F= -.40831762E+03 E0= -.40831762E+03  d E =-.276902E-55
  in kB      -1.73228    -1.63621    -1.70428    -5.91856     0.13808    -1.98533
  largest force 14.0 meV/Å
point 6
DAV:   8    -0.408317899819E+03   -0.71736E-06   -0.14139E-05  2200   0.274E-02
   1 F= -.40831790E+03 E0= -.40831790E+03  d E =-.124446E-54
  in kB      -1.78690    -1.79179    -1.90378    -6.05775    -0.00280    -2.09313
  largest force 11.5 meV/Å
point 7
DAV:   8    -0.408317966269E+03   -0.20978E-05   -0.17532E-05  2800   0.182E-02
   1 F= -.40831797E+03 E0= -.40831797E+03  d E =-.281398E-54
  in kB      -1.77504    -1.81459    -1.88474    -6.03426    -0.03040    -2.07269
  largest force 17.1 meV/Å
point 8
DAV:  23    -0.408307916449E+03   -0.49386E-06   -0.10296E-05  1744   0.458E-02
   1 F= -.40830792E+03 E0= -.40830792E+03  d E =-.736267E-62
  in kB      -1.14997    -1.35478    -1.03649    -5.85017    -0.33739    -1.85136
  largest force 181.4 meV/Å
point 9
DAV:  12    -0.408317953789E+03   -0.27928E-06   -0.12306E-05  2392   0.278E-02
   1 F= -.40831795E+03 E0= -.40831795E+03  d E =-.258051E-58
  in kB      -1.84929    -1.77836    -1.80368    -6.02352    -0.01033    -2.06274
  largest force 13.4 meV/Å
```

The last point's cell, positions and forces are:

```
  volume of cell :      664.36
      direct lattice vectors                 reciprocal lattice vectors
     8.720261021  0.001180989 -0.012422795     0.114759697 -0.012624268  0.057926106
     1.056411530  9.480920414 -0.026650971     0.000038386  0.105574672  0.036982225
    -4.373093317 -2.818117511  8.049534577     0.000177235  0.000330061  0.124442625

 POSITION                                       TOTAL-FORCE (eV/Angst)
 -----------------------------------------------------------------------------------
      2.53968      4.15804      8.01145         0.001345     -0.000843     -0.000796
      2.26555      2.83466      4.39154        -0.001759      0.005849      0.000676
      5.91589     -0.01298      0.59312         0.000254      0.000165      0.000844
      1.12121      6.97615      0.02303        -0.000318     -0.001077     -0.000154
      4.97596      3.83730      5.19147         0.002375      0.002509     -0.000634
      0.03935      0.05853      0.39640         0.001158     -0.000653      0.000977
      4.01356      6.98403      0.00440         0.001109     -0.000983     -0.001193
     -0.01845      1.58251      3.54350         0.000155      0.001949      0.000616
      2.94353      0.00976      0.42852        -0.000256      0.000642     -0.000045
      8.40100      5.01515      1.62221         0.000014     -0.001024      0.001586
      4.74977      0.48929      7.36920         0.002254      0.001381      0.002939
      8.37490      7.55266      1.95003         0.001049      0.000332     -0.000191
      2.54965      5.07010      1.49604         0.000905      0.001383      0.000617
      4.46295      1.74391      2.72162        -0.002264      0.001515      0.003334
      2.58766      7.58342      1.98169         0.000097      0.001624      0.001349
      5.47368      5.02892      1.55276         0.000925     -0.000028     -0.000887
     -0.01018     -0.10840      7.43932         0.006266      0.007217      0.009360
      5.47631      7.57697      2.00695        -0.000323     -0.000058      0.000093
      1.18152      5.73893      6.26018         0.001604      0.001308      0.000993
     -0.85687      3.84024      4.41301         0.001086     -0.001793      0.001308
      1.24926      6.18743      3.83834         0.000384      0.000031      0.001257
      3.85481      5.69444      6.19392        -0.000252     -0.000251     -0.002805
      4.34317     -1.68103      4.95694         0.001181     -0.003423     -0.003474
      3.86945      5.90278      3.78122        -0.000755     -0.001365      0.000737
     -1.85538      5.49576      6.20873        -0.000785     -0.001138     -0.000281
     -1.66499     -1.81926      5.19930        -0.006643     -0.007605     -0.008631
      6.88113      6.05896      3.76218        -0.000021     -0.001087     -0.001270
      5.48045      8.35033      0.13120         0.000618      0.001244     -0.000181
      8.37660      8.28611      0.07084         0.000468     -0.002060     -0.001431
      2.55434      8.33171      0.13062         0.001150     -0.001837      0.000264
      6.92649      6.19246      1.79114         0.000777      0.000964      0.000241
      1.11181      6.24014      1.89807        -0.001076      0.001045      0.000742
      4.02785      6.19916      1.83520         0.000452     -0.000066      0.000398
     -0.29930      5.71876      4.98153         0.001815      0.001563     -0.000361
      2.48373      5.01427      4.95952        -0.002755     -0.006199     -0.000714
      5.39511      5.82241      4.98484        -0.000041     -0.001041      0.001333
      6.25080     -0.12889      3.41504        -0.000843     -0.002081      0.002197
      1.79795     -0.43583      4.34448         0.002874      0.000376     -0.000577
      2.05232      2.37370      1.39348        -0.000837     -0.000230     -0.003162
     -1.77698      2.24892      6.55025        -0.000789     -0.000520      0.000285
      6.80743      2.64974      0.99584        -0.003549      0.003251     -0.002073
      4.67821      2.82943      3.92105        -0.006042     -0.003821     -0.004183
      0.62826      3.10265      4.29222        -0.000863      0.001868      0.000239
     -0.82984     -1.03637      6.37927         0.003386     -0.000413      0.001231
      4.61359     -0.66175      6.23830        -0.003530      0.003383     -0.000571
 -----------------------------------------------------------------------------------
    total drift:                               -0.004786     -0.000376     -0.009212
```

The levels, in eV, are:

```
on the mesh  k = 0.5000 0.0000 0.0000  highest filled 0.5927  lowest empty 3.4534
on the mesh  k = 0.0000 0.5000 0.0000  highest filled 0.4588  lowest empty 3.0284
```

The gap is 3.0284 − 0.5927 = 2.4357 eV.

Step 4:

```
point 1
DAV:  55    -0.408140192270E+03    0.14146E-05   -0.17561E-06  1280   0.532E-03
   1 F= -.40814019E+03 E0= -.40814019E+03  d E =-.164770E-30
  in kB      -2.20363    -1.50303    -1.59946    -6.93029     0.15921    -2.34284
  largest force 53.5 meV/Å
point 2
DAV:  11    -0.408152258770E+03   -0.43910E-08   -0.29310E-06  1544   0.152E-02
   1 F= -.40815226E+03 E0= -.40815226E+03  d E =-.305057E-28
  in kB      -2.05135    -1.89640    -1.99004    -7.47072    -0.49429    -2.67150
  largest force 86.8 meV/Å
point 3
DAV:   9    -0.408154615650E+03    0.20270E-05   -0.84507E-06  2184   0.461E-02
   1 F= -.40815462E+03 E0= -.40815462E+03  d E =-.405973E-26
  in kB      -1.88560    -1.97836    -1.99717    -7.64233    -0.31876    -2.72705
  largest force 60.7 meV/Å
point 4
DAV:   8    -0.408155041133E+03   -0.12446E-05   -0.18924E-05  2536   0.303E-02
   1 F= -.40815504E+03 E0= -.40815504E+03  d E =-.355471E-24
  in kB      -1.58379    -1.62599    -1.61879    -7.47827    -0.02434    -2.51448
  largest force 49.5 meV/Å
point 5
DAV:   8    -0.408155779112E+03   -0.88889E-06   -0.34559E-06  1704   0.152E-02
   1 F= -.40815578E+03 E0= -.40815578E+03  d E =-.394846E-24
  in kB      -1.85877    -1.70746    -1.60185    -7.41068     0.08328    -2.51377
  largest force 25.9 meV/Å
point 6
DAV:   8    -0.408156159255E+03   -0.15097E-06   -0.96287E-06  2064   0.303E-02
   1 F= -.40815616E+03 E0= -.40815616E+03  d E =-.721636E-24
  in kB      -1.82555    -1.82919    -1.79490    -7.60872    -0.09043    -2.65893
  largest force 19.4 meV/Å
point 7
DAV:   9    -0.408156410233E+03   -0.38089E-06   -0.76035E-07  1304   0.676E-03
   1 F= -.40815641E+03 E0= -.40815641E+03  d E =-.968012E-24
  in kB      -1.81778    -1.80263    -1.78595    -7.57730    -0.04706    -2.59249
  largest force 13.6 meV/Å
point 8
DAV:  14    -0.408145302777E+03   -0.12476E-05   -0.42876E-06  1752   0.359E-02
   1 F= -.40814530E+03 E0= -.40814530E+03  d E =-.213997E-23
  in kB      -0.68659    -0.55090    -0.81736    -7.49038     0.24058    -2.35292
  largest force 89.1 meV/Å
point 9
DAV:  11    -0.408156670894E+03   -0.67179E-06   -0.11014E-05  2168   0.250E-02
   1 F= -.40815667E+03 E0= -.40815667E+03  d E =-.267597E-22
  in kB      -1.73923    -1.70953    -1.67813    -7.56024     0.03778    -2.56276
  largest force 13.2 meV/Å
```

The last point's cell, positions and forces are:

```
  volume of cell :      666.24
      direct lattice vectors                 reciprocal lattice vectors
     8.716874770  0.009180123 -0.035673097     0.114970134 -0.018437499  0.056373017
     1.542344514  9.533857748 -0.027372317     0.000040967  0.104989019  0.037028480
    -4.398042355 -2.834769844  8.042454994     0.000510101  0.000275546  0.124716216

 POSITION                                       TOTAL-FORCE (eV/Angst)
 -----------------------------------------------------------------------------------
      2.89899      4.18702      7.97336         0.000089      0.000552     -0.000601
      2.56003      2.72814      4.42828         0.002963      0.001437     -0.000414
      5.81705     -0.02222      0.60387         0.000281      0.000935     -0.000367
      1.49591      7.02079      0.01507         0.000440      0.000055     -0.000506
      5.25025      3.90809      5.20759        -0.000328     -0.001084      0.000239
     -0.07041      0.04422      0.44149         0.000396      0.000564     -0.000827
      4.38485      7.02590     -0.02033         0.000732      0.000134     -0.001234
      0.16364      1.63150      3.64820        -0.000436     -0.000416     -0.000777
      2.84287     -0.00676      0.46731         0.003261      0.001315     -0.006604
      0.06106      5.01754      1.62128         0.000242     -0.000009     -0.000523
      4.90174      0.54181      7.27560         0.001227      0.004835      0.005241
      8.75265      7.57291      1.92821         0.000284      0.000505     -0.000486
      2.92136      5.08804      1.46597         0.000177      0.000203      0.000220
      4.70497      1.99457      2.60359        -0.000297      0.000559      0.000900
      2.96259      7.59488      1.96869         0.000814      0.000841     -0.000533
      5.84950      5.06832      1.50239         0.000508      0.000048     -0.000617
      0.04376     -0.23084      7.38303         0.004537      0.005393      0.007282
      5.85617      7.60425      1.98792         0.000238      0.000559      0.000051
      1.54856      5.78216      6.25568         0.001037     -0.000132     -0.000351
     -0.50416      3.89639      4.47665        -0.001202      0.000447      0.000579
      1.62829      6.17792      3.82644         0.001022      0.001251      0.000440
      4.20967      5.79155      6.17553        -0.000088      0.000072     -0.000952
      4.27656     -1.66892      4.94658         0.000382     -0.004662     -0.008017
      4.23927      5.96695      3.75857        -0.000565     -0.000719     -0.000387
     -1.50133      5.56390      6.21350        -0.000326     -0.000283     -0.000420
     -0.21765      7.70421      5.14347        -0.006931     -0.007161     -0.008659
      7.24983      6.08380      3.73217        -0.000140      0.000608     -0.000808
      5.86248      8.39223      0.12705        -0.000079      0.000349     -0.000463
      8.75477      8.33246      0.05327        -0.000218      0.000060     -0.000120
      2.93358      8.38075      0.13998         0.000240     -0.000090     -0.000689
      7.30563      6.21541      1.76259         0.000508      0.000038     -0.000300
      1.49004      6.26076      1.88918         0.000300      0.001529     -0.000023
      4.40225      6.21988      1.80252         0.000411      0.001426     -0.000021
      0.07119      5.75252      4.98057        -0.000037     -0.000053      0.000284
      2.85583      5.00726      4.96598        -0.001087     -0.000972     -0.001526
      5.75951      5.88680      4.96004         0.000613     -0.000390     -0.000244
      6.19753     -0.10819      3.35767         0.000854      0.002154     -0.000131
      1.75630     -0.55676      4.33179        -0.005687     -0.002980      0.008440
      2.17781      2.43480      1.39883         0.002590     -0.002176      0.003371
     -1.52018      2.25039      6.52157         0.000869     -0.001884      0.002298
      6.97246      2.64155      0.89645         0.001341      0.001622      0.000428
      4.93872      2.99605      3.87227        -0.000585      0.001548      0.004108
      0.95581      3.10834      4.36031        -0.009592     -0.003050     -0.004264
     -0.85458     -1.10260      6.33577         0.000292      0.004558      0.004738
      4.65962     -0.62511      6.18095         0.000951     -0.007539      0.002247
 -----------------------------------------------------------------------------------
    total drift:                               -0.009345     -0.010749      0.012388
```

The levels, in eV, are:

```
on the mesh  k = 0.5000 0.0000 0.0000  highest filled 0.6598  lowest empty 3.4344
on the mesh  k = 0.0000 0.5000 0.0000  highest filled 0.5036  lowest empty 3.0351
```

The gap is 3.0351 − 0.6598 = 2.3753 eV.

Step 5:

```
point 1
DAV:  24    -0.407813064419E+03    0.22298E-05   -0.56981E-06  1768   0.120E-02
   1 F= -.40781306E+03 E0= -.40781306E+03  d E =-.545671E-32
  in kB      -0.65049    -1.60873    -4.57917   -21.46830    -2.64776    -8.30838
  largest force 519.6 meV/Å
point 2
DAV:  12    -0.407956033729E+03   -0.17986E-05   -0.20873E-05  3256   0.211E-02
   1 F= -.40795603E+03 E0= -.40795603E+03  d E =-.286861E-15
  in kB      -0.94900    -1.05788    -1.77098    -8.61663     0.33463    -3.15246
  largest force 134.4 meV/Å
point 3
DAV:  10    -0.407956194018E+03    0.25774E-06   -0.93779E-06  2336   0.422E-02
   1 F= -.40795619E+03 E0= -.40795619E+03  d E =-.512646E-14
  in kB      -2.13843    -1.73112    -1.84034    -8.51596    -0.13064    -2.81689
  largest force 134.0 meV/Å
point 4
DAV:  12    -0.407956338327E+03    0.20547E-05   -0.29625E-06  1504   0.240E-02
   1 F= -.40795634E+03 E0= -.40795634E+03  d E =-.375064E-31
  in kB      -2.01132    -2.24179    -1.46217    -8.40340    -0.05064    -2.82464
  largest force 120.9 meV/Å
point 5
DAV:   9    -0.407960919174E+03   -0.13967E-05   -0.11565E-05  2432   0.216E-02
   1 F= -.40796092E+03 E0= -.40796092E+03  d E =-.695436E-13
  in kB      -1.72948    -1.75520    -1.67706    -8.86656     0.06551    -3.05106
  largest force 67.0 meV/Å
point 6
DAV:   9    -0.407961871171E+03    0.43069E-06   -0.68267E-06  2080   0.251E-02
   1 F= -.40796187E+03 E0= -.40796187E+03  d E =-.197122E-12
  in kB      -1.65312    -1.41950    -1.70868    -8.50858     0.02231    -2.93173
  largest force 42.9 meV/Å
point 7
DAV:   9    -0.407962396020E+03    0.63079E-06   -0.41348E-06  1720   0.352E-02
   1 F= -.40796240E+03 E0= -.40796240E+03  d E =-.272781E-32
  in kB      -1.72088    -1.71811    -1.77211    -8.65825     0.00538    -2.95488
  largest force 40.5 meV/Å
point 8
DAV:   9    -0.407962178105E+03    0.10596E-06   -0.36015E-06  1648   0.353E-02
   1 F= -.40796218E+03 E0= -.40796218E+03  d E =-.536951E-32
  in kB      -1.79852    -1.78036    -1.78818    -8.84533    -0.00476    -2.96937
  largest force 29.3 meV/Å
point 9
DAV:  12    -0.407960804994E+03   -0.47829E-07   -0.25169E-06  1392   0.171E-02
   1 F= -.40796080E+03 E0= -.40796080E+03  d E =-.297331E-31
  in kB      -1.80053    -1.92638    -1.78748    -9.06296     0.02121    -3.10661
  largest force 33.1 meV/Å
point 10
DAV:   9    -0.407962118919E+03    0.36182E-06   -0.48752E-06  1760   0.294E-02
   1 F= -.40796212E+03 E0= -.40796212E+03  d E =-.421188E-32
  in kB      -1.79412    -1.77925    -1.81113    -8.82253     0.01758    -3.01895
  largest force 12.3 meV/Å
```

The last point's cell, positions and forces are:

```
  volume of cell :      670.71
      direct lattice vectors                 reciprocal lattice vectors
     8.720804048  0.016363515 -0.056259651     0.115066650 -0.024147976  0.054720579
     2.031481733  9.607252884 -0.032165034     0.000043658  0.104202925  0.037075629
    -4.424926427 -2.859772819  8.042746299     0.000805075  0.000247818  0.124866689

 POSITION                                       TOTAL-FORCE (eV/Angst)
 -----------------------------------------------------------------------------------
      3.25861      4.22289      7.94650         0.000219     -0.000881      0.000146
      2.87190      2.63057      4.45588        -0.002314      0.003405     -0.000164
      5.71367     -0.03639      0.60578         0.000402     -0.000195      0.000009
      1.87620      7.08165      0.00667         0.000540     -0.000066      0.000108
      5.58530      3.96182      5.17771        -0.000437     -0.000472     -0.000667
     -0.18301      0.01943      0.46322         0.000670      0.000034     -0.000023
      4.76246      7.08802     -0.04071         0.000398     -0.000110      0.000024
      0.41016      1.71190      3.72072        -0.000394     -0.000036      0.000122
      2.74549     -0.01536      0.48695         0.000419      0.000435      0.000025
      0.44901      5.05512      1.61180         0.000462     -0.000165     -0.000417
      5.03171      0.56216      7.22217         0.000210     -0.001640      0.000274
      9.13503      7.61948      1.90655         0.000688     -0.000014     -0.000041
      3.29701      5.13118      1.43811         0.000221     -0.000172      0.000105
      4.90410      2.14899      2.53546        -0.000814     -0.001923      0.000643
      3.34485      7.63673      1.95588         0.000177      0.000230      0.000082
      6.22919      5.12166      1.46564         0.000270     -0.000539      0.000043
      0.09979     -0.30365      7.30651         0.000444     -0.000683     -0.000240
      6.24222      7.65133      1.96946        -0.000056     -0.000011     -0.000203
      1.91393      5.84017      6.25283        -0.000471     -0.000308      0.000123
     -0.12133      3.96891      4.52360        -0.001762     -0.001821     -0.000641
      2.00991      6.20328      3.81806         0.000280      0.000277      0.000038
      4.57645      5.85395      6.15879         0.000382     -0.000718      0.000145
      4.19599     -1.68866      4.99516         0.000418     -0.000867      0.000194
      4.62385      6.03777      3.73706        -0.000002     -0.000638      0.000039
     -1.13593      5.62927      6.21554        -0.001294     -0.001506      0.000102
     -1.84517     -1.83363      5.15838         0.001829      0.000709      0.002170
      7.62752      6.13603      3.70576         0.000195      0.000250      0.000296
      6.24670      8.44783      0.11414        -0.000625     -0.000207      0.000266
      9.13892      8.39390      0.03616         0.000031     -0.000295     -0.000318
      3.31761      8.45102      0.14236        -0.000450     -0.001398      0.000428
      7.69294      6.25145      1.72948         0.000307     -0.000692      0.000318
      1.87331      6.31082      1.88133        -0.000629     -0.000483     -0.000010
      4.78144      6.26413      1.77548        -0.000560     -0.000214      0.000019
      0.44496      5.81102      4.97796         0.000242      0.000934      0.000462
      3.22130      5.03469      4.97150         0.000642     -0.000111     -0.000166
      6.13350      5.94188      4.93875        -0.000083     -0.000256      0.000153
      6.04498     -0.14395      3.31874         0.001266      0.000610     -0.000398
      1.72549     -0.62659      4.31460         0.002491      0.004047     -0.002154
      2.34389      2.51548      1.39430        -0.001655     -0.000587     -0.000007
     -1.24794      2.27019      6.48731        -0.002690      0.000477     -0.000600
      7.11530      2.62444      0.84172        -0.001609     -0.000640      0.001287
      5.20514      3.10051      3.82806         0.001453      0.005695      0.003913
      1.31130      3.13163      4.41109         0.004691     -0.006461      0.002018
     -0.87313     -1.13398      6.29013        -0.004438     -0.003594     -0.001256
      4.68908     -0.62419      6.17668         0.000939      0.010598     -0.006246
 -----------------------------------------------------------------------------------
    total drift:                               -0.005222      0.000175     -0.003704
```

The levels, in eV, are:

```
on the mesh  k = 0.5000 0.0000 0.0000  highest filled 0.7168  lowest empty 3.3343
on the mesh  k = 0.0000 0.0000 0.0000  highest filled 0.5984  lowest empty 2.9903
```

The gap is 2.9903 − 0.7168 = 2.2735 eV.

Step 6:

```
point 1
DAV:  47    -0.407582746257E+03   -0.14263E-05   -0.59577E-06  1328   0.133E-02
   1 F= -.40758275E+03 E0= -.40758275E+03  d E =-.236613E-23
  in kB      -0.71425    -1.39111    -4.66771   -22.94712    -2.91911    -9.09330
  largest force 543.2 meV/Å
point 2
DAV:  18    -0.407740373177E+03   -0.16047E-05   -0.14033E-05  2168   0.214E-02
   1 F= -.40774037E+03 E0= -.40774037E+03  d E =-.785075E-74
  in kB      -0.61162    -0.73507    -1.48348    -9.85258     0.36139    -3.40549
  largest force 109.7 meV/Å
point 3
DAV:  19    -0.407747723755E+03   -0.49339E-06   -0.21124E-06  1384   0.130E-02
   1 F= -.40774772E+03 E0= -.40774772E+03  d E =-.135287E-76
  in kB      -1.59015    -1.55686    -1.83987    -9.12528     0.10896    -3.01146
  largest force 48.6 meV/Å
point 4
DAV:  12    -0.407750284624E+03    0.16870E-05   -0.30514E-06  1624   0.197E-02
   1 F= -.40775028E+03 E0= -.40775028E+03  d E =-.161376E-73
  in kB      -1.92734    -1.89221    -1.87877    -9.13677     0.07712    -3.07263
  largest force 31.9 meV/Å
point 5
DAV:  14    -0.407751588073E+03    0.15683E-06   -0.62940E-06  1896   0.317E-02
   1 F= -.40775159E+03 E0= -.40775159E+03  d E =-.641843E-71
  in kB      -2.17619    -2.11866    -2.01890    -8.98234     0.00227    -2.98914
  largest force 45.9 meV/Å
point 6
DAV:  11    -0.407755234265E+03   -0.12569E-05   -0.10936E-05  1992   0.135E-02
   1 F= -.40775523E+03 E0= -.40775523E+03  d E =-.615982E-71
  in kB      -1.95696    -1.77347    -2.03023    -8.94193    -0.06572    -2.94681
  largest force 23.7 meV/Å
point 7
DAV:  26    -0.407759962687E+03    0.26002E-05   -0.59702E-05  1872   0.488E-02
   1 F= -.40775996E+03 E0= -.40775996E+03  d E =-.126092E-94
  in kB      -1.44891    -1.24235    -1.72870    -8.55994    -0.14745    -2.82036
  largest force 53.7 meV/Å
point 8
DAV:  13    -0.407765004863E+03    0.40579E-06   -0.85967E-06  2552   0.190E-02
   1 F= -.40776500E+03 E0= -.40776500E+03  d E =-.325786E-89
  in kB      -1.93045    -1.67899    -2.18332    -7.89146    -0.32463    -3.00283
  largest force 76.0 meV/Å
point 9
DAV:  12    -0.407771881044E+03    0.72057E-07   -0.17861E-05  2800   0.484E-02
   1 F= -.40777188E+03 E0= -.40777188E+03  d E =-.858793E-85
  in kB      -2.31970    -1.99704    -2.20115    -7.48256    -0.32999    -3.03030
  largest force 84.0 meV/Å
point 10
DAV:  13    -0.407782365613E+03    0.13318E-05   -0.53059E-06  1728   0.276E-02
   1 F= -.40778237E+03 E0= -.40778237E+03  d E =-.249243E-92
  in kB      -2.85551    -2.77709    -2.56775    -7.12620    -0.35508    -2.86370
  largest force 91.0 meV/Å
point 11
DAV:  17    -0.407788275570E+03   -0.34494E-06   -0.11003E-05  1896   0.147E-02
   1 F= -.40778828E+03 E0= -.40778828E+03  d E =-.436689E-13
  in kB      -2.33248    -2.07611    -0.88809    -6.20694     0.65782    -1.93142
  largest force 130.8 meV/Å
point 12
DAV:  14    -0.407802368959E+03   -0.15647E-05   -0.37172E-06  1680   0.182E-02
   1 F= -.40780237E+03 E0= -.40780237E+03  d E =-.325066E-17
  in kB      -3.06821    -2.93638    -2.44455    -5.91256    -0.24799    -2.60879
  largest force 140.8 meV/Å
point 13
DAV:  15    -0.407811710844E+03    0.52377E-06   -0.21518E-06  1544   0.150E-02
   1 F= -.40781171E+03 E0= -.40781171E+03  d E =-.409731E-15
  in kB      -1.47600    -2.65731    -2.85562    -6.17026    -0.84753    -2.25524
  largest force 170.5 meV/Å
point 14
DAV:  23    -0.407829403253E+03   -0.11507E-04   -0.52280E-05  2344   0.614E-02
   1 F= -.40782940E+03 E0= -.40782940E+03  d E =-.481976E-32
  in kB      -2.58332    -3.32162    -3.52095    -5.53237    -0.79448    -2.43719
  largest force 177.0 meV/Å
point 15
DAV:  23    -0.407839100815E+03    0.92481E-05   -0.46299E-05  2344   0.574E-02
   1 F= -.40783910E+03 E0= -.40783910E+03  d E =-.348545E-16
  in kB      -2.27773    -0.95588    -1.14635    -4.73992     0.67142    -2.07095
  largest force 202.3 meV/Å
point 16
DAV:  15    -0.407871912364E+03    0.11724E-05   -0.60636E-06  2192   0.169E-02
   1 F= -.40787191E+03 E0= -.40787191E+03  d E =-.197163E-13
  in kB      -2.71055    -2.78668    -2.57477    -4.85461     0.02075    -1.85364
  largest force 88.5 meV/Å
point 17
DAV:  12    -0.407890375410E+03    0.43934E-06   -0.74142E-06  2184   0.319E-02
   1 F= -.40789038E+03 E0= -.40789038E+03  d E =-.815171E-19
  in kB      -3.18006    -2.91704    -2.58552    -4.49364    -0.38138    -1.54786
  largest force 91.7 meV/Å
point 18
DAV:  13    -0.407897797289E+03   -0.52704E-06   -0.36778E-06  1504   0.128E-02
   1 F= -.40789780E+03 E0= -.40789780E+03  d E =-.507182E-25
  in kB      -1.72523    -3.47529    -2.34572    -5.06587    -0.83486    -1.64862
  largest force 129.1 meV/Å
```

The last point's cell, positions and forces are:

```
  volume of cell :      676.47
      direct lattice vectors                 reciprocal lattice vectors
     8.762128242 -0.012447931  0.027067326     0.113923459 -0.029785022  0.052361398
     2.495997449  9.711337017  0.093575137     0.000033743  0.102614296  0.036267845
    -4.365460473 -2.793827648  7.908767782    -0.000390296 -0.001112177  0.125833629

 POSITION                                       TOTAL-FORCE (eV/Angst)
 -----------------------------------------------------------------------------------
      3.80651      4.45784      7.94347        -0.000388      0.003415     -0.003149
      3.59139      2.93291      5.42895         0.075414     -0.016761      0.032832
      5.70081      0.04191      0.52420         0.002925     -0.002269     -0.004307
     -2.05051      4.45682      7.97047         0.001661      0.002888     -0.001531
      6.47120      4.06789      4.76642        -0.016536     -0.032102     -0.054648
     -0.17642      0.05783      0.42260         0.005805     -0.010058      0.001151
      0.87668      4.41803      7.90259         0.000941      0.008055      0.002595
      1.33382      1.48978      5.33822         0.037983      0.122502     -0.014523
      2.73056      0.00580      0.48971        -0.004415     -0.008143      0.004454
      0.91491      5.22894      1.53430         0.000587      0.004430     -0.002024
      4.86082      0.27954      7.35681        -0.010783     -0.015378     -0.013486
      9.61488      7.75797      2.04976         0.003445     -0.005307      0.000459
      3.74932      5.21573      1.41401         0.000888      0.009534     -0.001196
      4.84262      2.36337      2.47981         0.025953      0.042316      0.042963
      3.80547      7.73558      1.99217        -0.000580     -0.008638     -0.002708
      6.70008      5.24048      1.54459         0.004523     -0.000739      0.003557
     -0.73069     -0.24156      7.51261        -0.024143     -0.065771     -0.102797
      6.69876      7.75437      2.04428         0.009756      0.001754      0.001610
      2.48348      6.07555      6.19383        -0.001259     -0.001310     -0.007618
      0.57527      3.83895      4.54590        -0.023637     -0.012298     -0.008526
      2.50490      6.21072      3.77305        -0.000797     -0.012724      0.007060
      5.17590      5.86986      6.15675         0.002630     -0.008384     -0.004016
      6.65663      7.98678      4.95256         0.002908      0.014433      0.007580
      5.10358      6.13288      3.76253        -0.001714      0.010499      0.003259
     -0.60518      5.76501      6.13553        -0.000885      0.001001     -0.001282
      0.86323      7.89562      4.86389         0.020478      0.034726      0.079004
      8.19854      6.14762      3.73737         0.003274      0.000785     -0.004226
      6.71248      8.58672      0.19336         0.001976     -0.003509      0.010997
      9.62803      8.55716      0.20529        -0.002498      0.006964     -0.002991
      3.78080      8.58014      0.18757         0.004896      0.013909     -0.000198
      8.17906      6.35094      1.78153        -0.010677     -0.005178     -0.001400
      2.32807      6.44035      1.87448         0.007667     -0.006124     -0.006452
      5.23649      6.37277      1.79358        -0.003723     -0.001022     -0.002924
      0.97150      5.84527      4.93140        -0.009366     -0.015811      0.004626
      3.78410      5.11970      5.00027        -0.010664     -0.040720     -0.005986
      6.69194      6.03659      4.92452         0.000492     -0.005628     -0.005613
      5.77559     -0.08894      3.27414        -0.013415     -0.003245     -0.005511
      1.47624     -1.04266      4.37864         0.016870      0.050042     -0.024671
      1.94329      2.56656      1.78467         0.003318      0.002683     -0.014996
     -1.24481      2.33895      6.45391        -0.016357      0.000649     -0.010193
      1.94335      0.26934      7.94926         0.025179     -0.010532      0.072836
      5.61076      3.26540      3.60003        -0.002081     -0.003598     -0.014612
      2.00373      3.13289      5.06651        -0.090086     -0.066353      0.009901
     -1.22506     -1.09549      6.20227        -0.020257      0.027020      0.031186
      4.56529     -0.80558      6.18771         0.004692      0.003996      0.005513
 -----------------------------------------------------------------------------------
    total drift:                                0.004201     -0.003404      0.000220
```

The levels, in eV, are:

```
on the mesh  k = 0.5000 0.0000 0.5000  highest filled 0.5839  lowest empty 3.0648
on the mesh  k = 0.5000 0.5000 0.5000  highest filled 0.5476  lowest empty 3.0025
```

The gap is 3.0025 − 0.5839 = 2.4186 eV.

The table follows the longest of each kind of bond that the unstrained crystal has, which are the contacts within 1.2 times an atom's nearest distance and under 1 Å longer than the sum of the covalent radii, or else under 1.1 times that sum, counting only a cation's distances to anions. Together, the steps are:

| strain (%) | stress (GPa) | energy (meV/atom) | volume (Å³/atom) | space group | gap on the mesh (eV) | longest Au–H (Å) | longest K–H (Å) | longest Mg–H (Å) | longest Rb–H (Å) |
| --- | --- | --- | --- | --- | --- | --- | --- | --- | --- |
| 0.00 | 0.002 | 0.00 | 14.763 | P1 | 2.507 | 1.788 | 2.947 | 2.147 | 3.345 |
| 5.33 | 0.213 | 0.51 | 14.764 | P1 | 2.514 | 1.795 | 2.922 | 2.154 | 3.531 |
| 10.67 | 0.438 | 2.10 | 14.759 | P1 | 2.477 | 1.804 | 2.880 | 2.195 | 3.746 |
| 16.01 | 0.637 | 4.80 | 14.764 | P1 | 2.436 | 1.814 | 2.992 | 2.263 | 3.826 |
| 21.36 | 0.798 | 8.39 | 14.805 | P1 | 2.375 | 1.821 | 3.213 | 2.360 | 4.265 |
| 26.75 | 0.932 | 12.71 | 14.905 | P1 | 2.273 | 1.818 | 3.626 | 2.483 | 4.580 |
| 32.31 | 0.533 | 14.14 | 15.033 | P1 | 2.419 | 1.795 | 5.049 | 2.237 | 5.152 |

At step 6 the atoms were still moving when the relaxation stopped, with a force of 129 meV/Å, so that row is no relaxed state. In the relaxed steps the other five stresses stay within 0.013 GPa of the unstrained cell's. The first step's rise in stress over its strain is 4.0 GPa, where the elastic tensor, calculated separately, gives 3.8 for a very small one. The work of a step is the mean of stress times volume at its two ends, times its logarithmic strain, summed over the components. Up to step 5 that comes to 12.5 meV per atom, against a rise in energy of 12.7.

The stress was at its highest in the last relaxed step, and the next step did not settle, so that stress, 0.93 GPa at a strain of 26.8%, is only a lower bound on this path's strength. By the last relaxed step a new bond has formed, Rb–H, from 4.09 Å at rest to 2.99, so the structure is rearranging and not only stretching. A contact that was no bond at rest counts as a new one once it comes from beyond 1.25 to within 1.15 times its atom's nearest distance at rest, or from beyond 1.5 to within 1.2, if it is then under 1 Å longer than the sum of the covalent radii.

### All the loads

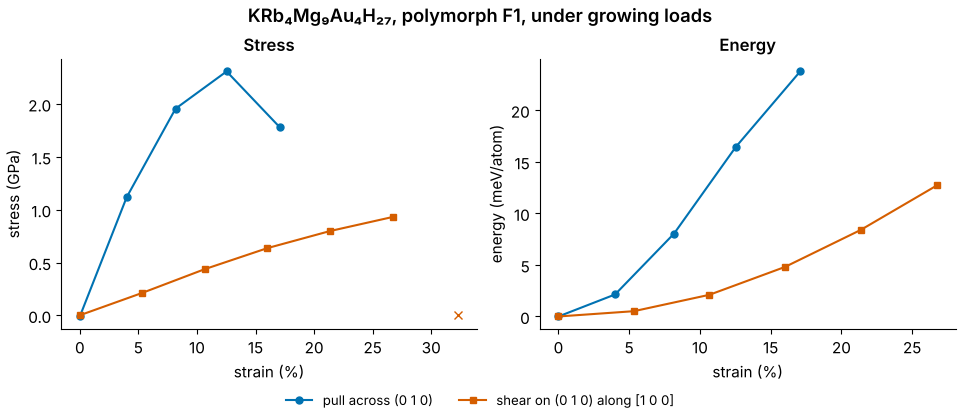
The stress (left) and the energy (right) of polymorph F1 along each load, with the other strains and the atoms relaxed at every step. A curve's peak, which lies near its highest point, is its ideal strength. A curve that ends without a peak gives only a lower bound on its strength. A cross at zero stress marks the strain of a further step, which isn't drawn since its atoms didn't settle.

In the shear on (0 1 0) along [1 0 0], the atoms were still moving when the last step stopped, with a force of 129 meV/Å. By then one Rb–H contact had come from 3.78 Å at rest to a bond's 2.87, so the structure may have been changing into another. These strengths are for a perfect crystal at 0 K, with its symmetry kept, and along these loads alone. The weakest direction may be another, and vibrations and flaws would lower them all. Their ranges come from the steps' size alone, and leave out the k-mesh and the functional's error.

## Vibrations at the zone centre, in DFT: polymorph F1 of KRb4Mg9Au4H27

Polymorph F1 of KRb4Mg9Au4H27 has several orderings, and each that is calculated stands for those nearest to it. At 300 K, ordering F1-1 (P1) stands for 59% and ordering F1-2 (P1) stands for 33% of the polymorph. Orderings that stand for the other 8% weren't taken further.

### Ordering F1-1 (P1)

#### The relaxed cell

Frequencies are curvatures of the energy at its minimum, and a low one moves a lot with a small error in the structure. So the cell and the atoms were relaxed again with the settings that give the forces: r²SCAN+rVV10 in our DFT code, with projector-augmented waves up to 500 eV and a mesh of 3×3×3 k-points through Γ. All the runs here are without spin polarisation or spin–orbit coupling. Our DFT code's steps follow, between which the energy can also shift slightly as the basis follows the cell. The aim was forces under 0.004 eV/Å and stresses under 0.01 GPa.

| Step | Energy above the lowest (meV/atom) | Largest force component (eV/Å) | Pressure (GPa) |
| --- | --- | --- | --- |
| 1 | 0.037 | 0.0245 | 0.037 |
| 2 | 0.023 | 0.0358 | 0.007 |
| 3 | 0.007 | 0.0255 | -0.003 |
| 4 | 0.001 | 0.0051 | -0.004 |
| 5 | 0.000 | 0.0009 | -0.001 |

The volume went from 14.771 to 14.777 Å³ per atom. The total energy at rest is -1890.2979 eV per atom, which compares only with runs of the same build and settings. The space group is P1 and the point group 1. The gap on this mesh is 2.52 eV. The primitive cell that it returned, averaged over that symmetry, has these vectors, as rows in Å. They fix the Cartesian axes x, y and z of every tensor below:

```
 8.7346  -0.0049  -0.0005
-0.3775   9.4102  -0.0048
-4.3636  -2.7767   8.0920
```

| Atom | Fractional coordinates in the primitive cell |
| --- | --- |
| H1 | 0.69844 0.73842 0.00319 |
| H2 | 0.44936 0.48176 0.54520 |
| H3 | 0.74490 0.02279 0.06638 |
| H4 | 0.03898 0.73868 0.00829 |
| H5 | 0.81947 0.58685 0.64738 |
| H6 | 0.06151 0.01683 0.03427 |
| H7 | 0.37173 0.74248 0.01009 |
| H8 | 0.15958 0.28431 0.40728 |
| H9 | 0.39840 0.02273 0.04689 |
| H10 | 0.96667 0.59910 0.20875 |
| H11 | 0.95323 0.30088 0.93226 |
| H12 | 0.99525 0.88023 0.25028 |
| H13 | 0.28897 0.59578 0.19208 |
| H14 | 0.64526 0.25810 0.35813 |
| H15 | 0.33440 0.88264 0.25226 |
| H16 | 0.62608 0.59000 0.20056 |
| H17 | 0.40324 0.30365 0.94157 |
| H18 | 0.66496 0.87706 0.25281 |
| H19 | 0.43345 0.83796 0.77853 |
| H20 | 0.07751 0.54468 0.53247 |
| H21 | 0.29184 0.80027 0.48013 |
| H22 | 0.74126 0.81595 0.77405 |
| H23 | 0.82850 0.99733 0.61401 |
| H24 | 0.59024 0.75349 0.47482 |
| H25 | 0.08878 0.80256 0.77181 |
| H26 | 0.17135 0.99848 0.63010 |
| H27 | 0.93176 0.77651 0.47248 |
| Mg1 | 0.54599 0.88697 0.01643 |
| Mg2 | 0.87868 0.88249 0.01523 |
| Mg3 | 0.21401 0.88532 0.01679 |
| Mg4 | 0.81227 0.72524 0.22892 |
| Mg5 | 0.15240 0.73349 0.23908 |
| Mg6 | 0.48645 0.72954 0.23910 |
| Mg7 | 0.18220 0.78283 0.61680 |
| Mg8 | 0.49953 0.71940 0.61970 |
| Mg9 | 0.84078 0.79102 0.62528 |
| K1 | 0.92701 0.11579 0.43117 |
| Rb1 | 0.46442 0.13541 0.54259 |
| Rb2 | 0.29360 0.29974 0.17924 |
| Rb3 | 0.13349 0.48356 0.82608 |
| Rb4 | 0.77448 0.32648 0.12583 |
| Au1 | 0.72854 0.42450 0.49673 |
| Au2 | 0.24583 0.47974 0.51954 |
| Au3 | 0.28860 0.14620 0.79522 |
| Au4 | 0.90128 0.14391 0.78324 |

#### Displaced cells and force constants

Each atom that symmetry doesn't relate to an earlier one was moved by 0.015 Å, in as many directions as its site's symmetry needs, and in both senses unless symmetry turns one into the other. That takes 270 cells, where there would be 270 without symmetry. Our DFT code returned these energies in eV (at zero smearing) and forces along x, y and z in eV/Å, with the shifts in Å:

```
at rest; energy -85063.405820
H1 -0.00009 0.00013 0.00024
H2 0.00040 -0.00047 -0.00063
H3 0.00023 0.00050 0.00030
H4 0.00016 0.00012 0.00015
H5 0.00050 -0.00028 -0.00063
H6 -0.00022 0.00001 -0.00032
H7 0.00003 -0.00003 0.00017
H8 0.00046 0.00035 -0.00041
H9 0.00004 0.00005 0.00018
H10 0.00002 -0.00005 0.00003
H11 -0.00008 -0.00074 -0.00046
H12 0.00014 -0.00010 -0.00025
H13 -0.00002 -0.00032 0.00018
H14 -0.00026 0.00030 0.00044
H15 -0.00006 0.00014 -0.00004
H16 0.00019 0.00015 0.00013
H17 0.00001 -0.00045 -0.00034
H18 -0.00027 0.00004 0.00001
H19 0.00003 0.00033 0.00029
H20 0.00044 -0.00038 -0.00060
H21 -0.00028 -0.00019 -0.00021
H22 0.00018 0.00035 0.00015
H23 -0.00019 0.00005 0.00073
H24 0.00003 0.00018 -0.00001
H25 -0.00007 -0.00012 0.00031
H26 -0.00010 0.00005 0.00025
H27 -0.00016 0.00000 -0.00039
Mg1 -0.00004 -0.00015 -0.00031
Mg2 -0.00018 -0.00009 0.00033
Mg3 0.00012 0.00001 0.00025
Mg4 0.00022 -0.00027 -0.00033
Mg5 -0.00020 0.00001 -0.00002
Mg6 -0.00010 -0.00064 -0.00039
Mg7 0.00057 -0.00018 0.00002
Mg8 -0.00083 -0.00004 0.00000
Mg9 -0.00020 0.00010 0.00001
K1 -0.00022 -0.00035 0.00039
Rb1 0.00022 0.00026 -0.00022
Rb2 0.00006 0.00036 -0.00002
Rb3 -0.00021 0.00050 0.00040
Rb4 -0.00004 0.00029 -0.00008
Au1 0.00039 0.00005 0.00030
Au2 -0.00084 0.00036 0.00045
Au3 0.00021 0.00037 0.00005
Au4 0.00002 -0.00021 -0.00008

H1 moved by 0.01500 -0.00001 0.00000; energy -85063.405387
H1 -0.05764 -0.00222 0.00085
H2 0.00028 -0.00057 -0.00065
H3 -0.00293 0.00043 0.00035
H4 0.00486 0.00054 0.00106
H5 0.00047 -0.00049 -0.00084
H6 0.00064 0.00107 -0.00040
H7 0.00510 -0.00037 -0.00087
H8 0.00044 0.00070 -0.00028
H9 0.00090 -0.00100 0.00019
H10 0.00069 -0.00132 0.00201
H11 -0.00006 -0.00085 -0.00057
H12 0.00402 0.00096 0.00672
H13 0.00117 -0.00032 0.00013
H14 -0.00032 0.00012 0.00023
H15 0.00278 0.00004 0.00002
H16 0.00076 0.00156 -0.00176
H17 0.00001 -0.00037 -0.00024
H18 0.00349 -0.00060 -0.00678
H19 0.00098 -0.00191 0.00408
H20 0.00047 -0.00052 -0.00050
H21 0.00071 -0.00061 0.00144
H22 0.00132 0.00290 -0.00421
H23 -0.00006 0.00014 0.00040
H24 0.00089 0.00058 -0.00171
H25 0.00107 -0.00014 0.00033
H26 0.00004 0.00000 0.00050
H27 -0.00112 0.00003 -0.00041
Mg1 0.01430 -0.00607 -0.00217
Mg2 0.01663 0.00762 0.00261
Mg3 -0.00388 0.00007 0.00016
Mg4 0.01135 -0.00023 -0.00069
Mg5 -0.00326 0.00144 -0.00184
Mg6 -0.00295 -0.00233 0.00156
Mg7 -0.00042 -0.00014 -0.00142
Mg8 0.00162 0.00009 -0.00020
Mg9 -0.00158 -0.00014 0.00138
K1 0.00042 -0.00034 0.00034
Rb1 -0.00003 0.00025 -0.00030
Rb2 -0.00022 0.00031 -0.00003
Rb3 -0.00126 0.00040 0.00029
Rb4 0.00041 0.00046 -0.00010
Au1 0.00049 0.00025 0.00053
Au2 -0.00082 0.00038 0.00082
Au3 0.00019 0.00032 -0.00014
Au4 0.00004 -0.00007 0.00009

H1 moved by -0.01500 0.00001 0.00000; energy -85063.405390
H1 0.05738 0.00046 -0.00036
H2 0.00053 -0.00038 -0.00061
H3 0.00338 0.00045 0.00023
H4 -0.00446 -0.00028 -0.00074
H5 0.00052 -0.00008 -0.00042
H6 -0.00110 -0.00104 -0.00024
H7 -0.00511 0.00032 0.00123
H8 0.00047 0.00000 -0.00054
H9 -0.00081 0.00111 0.00018
H10 -0.00068 0.00122 -0.00195
H11 -0.00010 -0.00063 -0.00035
H12 -0.00377 -0.00115 -0.00717
H13 -0.00122 -0.00034 0.00025
H14 -0.00021 0.00049 0.00064
H15 -0.00291 0.00025 -0.00008
H16 -0.00034 -0.00126 0.00201
H17 0.00001 -0.00053 -0.00044
H18 -0.00399 0.00070 0.00683
H19 -0.00091 0.00257 -0.00352
H20 0.00040 -0.00025 -0.00071
H21 -0.00128 0.00024 -0.00187
H22 -0.00099 -0.00218 0.00449
H23 -0.00033 -0.00004 0.00107
H24 -0.00083 -0.00022 0.00169
H25 -0.00121 -0.00009 0.00027
H26 -0.00024 0.00010 0.00000
H27 0.00080 -0.00002 -0.00038
Mg1 -0.01527 0.00675 0.00159
Mg2 -0.01601 -0.00676 -0.00190
Mg3 0.00412 -0.00009 0.00035
Mg4 -0.01092 -0.00025 -0.00011
Mg5 0.00287 -0.00140 0.00177
Mg6 0.00274 0.00106 -0.00236
Mg7 0.00156 -0.00021 0.00147
Mg8 -0.00328 -0.00016 0.00020
Mg9 0.00118 0.00035 -0.00136
K1 -0.00086 -0.00036 0.00044
Rb1 0.00048 0.00026 -0.00015
Rb2 0.00034 0.00041 -0.00002
Rb3 0.00084 0.00061 0.00052
Rb4 -0.00048 0.00013 -0.00006
Au1 0.00029 -0.00016 0.00007
Au2 -0.00085 0.00034 0.00007
Au3 0.00024 0.00041 0.00023
Au4 -0.00001 -0.00036 -0.00024

H1 moved by -0.00060 0.01499 -0.00001; energy -85063.405386
H1 0.00093 -0.05822 0.00861
H2 0.00045 -0.00053 -0.00036
H3 0.00044 0.01336 0.00408
H4 -0.00048 -0.00109 0.00014
H5 0.00059 -0.00040 -0.00070
H6 0.00091 -0.00039 -0.00042
H7 0.00019 -0.00125 0.00029
H8 0.00065 0.00065 -0.00023
H9 -0.00116 -0.00020 0.00010
H10 -0.00319 0.00107 -0.00359
H11 -0.00008 -0.00048 -0.00037
H12 0.00059 -0.00185 0.00080
H13 -0.00008 -0.00059 -0.00003
H14 -0.00036 0.00055 0.00052
H15 -0.00020 -0.00021 -0.00021
H16 0.00364 0.00149 -0.00346
H17 0.00004 -0.00021 -0.00023
H18 -0.00101 -0.00173 0.00162
H19 -0.00159 0.00114 -0.00264
H20 0.00046 -0.00023 -0.00070
H21 -0.00061 -0.00045 -0.00146
H22 0.00181 0.00077 -0.00269
H23 -0.00014 0.00012 0.00071
H24 0.00036 0.00003 -0.00132
H25 -0.00012 -0.00036 0.00001
H26 -0.00014 0.00013 0.00025
H27 -0.00011 -0.00043 -0.00152
Mg1 -0.00503 0.01757 0.00062
Mg2 0.00462 0.01785 0.00110
Mg3 0.00032 0.00143 0.00021
Mg4 -0.00048 0.01006 -0.00507
Mg5 0.00107 0.00201 0.00086
Mg6 -0.00115 0.00153 0.00041
Mg7 0.00168 0.00018 0.00169
Mg8 -0.00090 0.00152 0.00186
Mg9 -0.00132 0.00039 0.00140
K1 -0.00022 -0.00009 -0.00029
Rb1 0.00023 -0.00012 -0.00027
Rb2 -0.00003 -0.00032 -0.00024
Rb3 -0.00041 0.00028 -0.00006
Rb4 0.00006 -0.00265 -0.00001
Au1 0.00032 -0.00007 0.00035
Au2 -0.00080 -0.00024 0.00033
Au3 0.00024 0.00027 0.00000
Au4 -0.00001 -0.00029 -0.00011

H1 moved by 0.00060 -0.01499 0.00001; energy -85063.405388
H1 -0.00095 0.05727 -0.00851
H2 0.00035 -0.00041 -0.00090
H3 0.00002 -0.01212 -0.00341
H4 0.00079 0.00134 0.00016
H5 0.00041 -0.00017 -0.00056
H6 -0.00135 0.00040 -0.00023
H7 -0.00010 0.00118 0.00005
H8 0.00027 0.00004 -0.00058
H9 0.00124 0.00029 0.00026
H10 0.00328 -0.00118 0.00370
H11 -0.00008 -0.00100 -0.00055
H12 -0.00038 0.00163 -0.00138
H13 0.00003 -0.00005 0.00040
H14 -0.00017 0.00006 0.00036
H15 0.00008 0.00050 0.00013
H16 -0.00329 -0.00120 0.00376
H17 -0.00002 -0.00070 -0.00045
H18 0.00054 0.00181 -0.00169
H19 0.00164 -0.00049 0.00322
H20 0.00042 -0.00054 -0.00050
H21 0.00004 0.00009 0.00102
H22 -0.00146 -0.00008 0.00299
H23 -0.00025 -0.00002 0.00074
H24 -0.00031 0.00034 0.00131
H25 -0.00002 0.00012 0.00060
H26 -0.00006 -0.00004 0.00024
H27 -0.00022 0.00045 0.00074
Mg1 0.00406 -0.01720 -0.00121
Mg2 -0.00424 -0.01754 -0.00043
Mg3 -0.00007 -0.00139 0.00029
Mg4 0.00090 -0.01069 0.00476
Mg5 -0.00147 -0.00204 -0.00090
Mg6 0.00094 -0.00286 -0.00119
Mg7 -0.00054 -0.00054 -0.00165
Mg8 -0.00076 -0.00160 -0.00186
Mg9 0.00092 -0.00018 -0.00138
K1 -0.00022 -0.00060 0.00107
Rb1 0.00021 0.00064 -0.00016
Rb2 0.00015 0.00104 0.00019
Rb3 -0.00001 0.00071 0.00086
Rb4 -0.00013 0.00327 -0.00016
Au1 0.00046 0.00016 0.00024
Au2 -0.00088 0.00096 0.00057
Au3 0.00019 0.00047 0.00010
Au4 0.00004 -0.00013 -0.00005

H1 moved by -0.00682 -0.00434 0.01264; energy -85063.405371
H1 0.02666 0.02493 -0.04859
H2 0.00053 -0.00055 -0.00035
H3 0.00165 -0.00272 -0.00262
H4 -0.00249 0.00033 -0.00119
H5 0.00051 0.00006 -0.00027
H6 -0.00104 -0.00032 -0.00105
H7 -0.00153 0.00056 -0.00036
H8 0.00059 0.00082 -0.00034
H9 -0.00001 0.00069 -0.00049
H10 0.00218 -0.00082 0.00086
H11 -0.00006 -0.00067 -0.00046
H12 0.00389 0.00143 0.00078
H13 -0.00055 -0.00025 0.00032
H14 -0.00021 0.00056 0.00073
H15 -0.00149 0.00012 -0.00024
H16 -0.00265 -0.00206 0.00272
H17 -0.00001 -0.00049 -0.00046
H18 -0.00745 0.00212 0.00747
H19 0.00264 -0.00133 0.00240
H20 0.00053 -0.00044 -0.00052
H21 -0.00011 -0.00062 0.00139
H22 -0.00429 -0.00428 0.00676
H23 -0.00044 -0.00016 0.00127
H24 -0.00094 -0.00059 0.00311
H25 -0.00056 -0.00022 0.00069
H26 -0.00004 -0.00005 0.00040
H27 0.00026 -0.00043 0.00135
Mg1 -0.00660 -0.00240 0.00812
Mg2 -0.00796 -0.00889 0.00723
Mg3 0.00188 -0.00040 0.00103
Mg4 -0.00458 -0.00724 0.02033
Mg5 -0.00112 0.00001 0.00082
Mg6 0.00354 0.00076 -0.00117
Mg7 -0.00084 -0.00002 -0.00161
Mg8 -0.00225 0.00076 -0.00613
Mg9 0.00270 0.00041 -0.00309
K1 -0.00051 -0.00102 0.00018
Rb1 0.00029 0.00019 -0.00072
Rb2 0.00029 0.00068 -0.00002
Rb3 0.00019 0.00043 0.00070
Rb4 -0.00032 0.00129 0.00014
Au1 0.00025 -0.00015 -0.00008
Au2 -0.00076 0.00026 0.00091
Au3 0.00024 0.00025 0.00016
Au4 -0.00002 -0.00054 -0.00013

H1 moved by 0.00682 0.00434 -0.01264; energy -85063.405373
H1 -0.02740 -0.02421 0.04717
H2 0.00028 -0.00040 -0.00091
H3 -0.00121 0.00360 0.00321
H4 0.00282 -0.00008 0.00149
H5 0.00048 -0.00063 -0.00099
H6 0.00058 0.00033 0.00041
H7 0.00163 -0.00061 0.00068
H8 0.00032 -0.00012 -0.00048
H9 0.00009 -0.00059 0.00085
H10 -0.00213 0.00073 -0.00081
H11 -0.00010 -0.00081 -0.00045
H12 -0.00364 -0.00163 -0.00135
H13 0.00050 -0.00040 0.00004
H14 -0.00032 0.00005 0.00014
H15 0.00135 0.00016 0.00016
H16 0.00301 0.00233 -0.00243
H17 0.00003 -0.00041 -0.00022
H18 0.00681 -0.00197 -0.00736
H19 -0.00260 0.00198 -0.00181
H20 0.00035 -0.00032 -0.00068
H21 -0.00047 0.00025 -0.00183
H22 0.00473 0.00508 -0.00656
H23 0.00006 0.00027 0.00019
H24 0.00098 0.00095 -0.00314
H25 0.00044 -0.00002 -0.00008
H26 -0.00016 0.00015 0.00010
H27 -0.00057 0.00044 -0.00213
Mg1 0.00654 0.00205 -0.00880
Mg2 0.00806 0.00909 -0.00644
Mg3 -0.00164 0.00042 -0.00052
Mg4 0.00514 0.00590 -0.01915
Mg5 0.00074 0.00000 -0.00087
Mg6 -0.00371 -0.00205 0.00042
Mg7 0.00197 -0.00034 0.00166
Mg8 0.00063 -0.00084 0.00619
Mg9 -0.00314 -0.00019 0.00311
K1 0.00005 0.00032 0.00060
Rb1 0.00016 0.00031 0.00028
Rb2 -0.00017 0.00004 -0.00003
Rb3 -0.00062 0.00056 0.00009
Rb4 0.00024 -0.00069 -0.00029
Au1 0.00053 0.00024 0.00068
Au2 -0.00091 0.00046 -0.00002
Au3 0.00019 0.00048 -0.00006
Au4 0.00005 0.00011 -0.00003

H2 moved by 0.01500 -0.00001 0.00000; energy -85063.404662
H1 -0.00021 0.00018 0.00034
H2 -0.15288 0.01303 -0.01499
H3 0.00017 0.00053 0.00021
H4 0.00020 0.00011 0.00026
H5 0.00406 0.00083 -0.00011
H6 -0.00024 -0.00004 -0.00026
H7 0.00011 -0.00002 0.00007
H8 0.00554 0.00085 0.00076
H9 0.00014 -0.00003 0.00005
H10 -0.00016 -0.00006 0.00021
H11 -0.00014 -0.00074 -0.00044
H12 0.00014 -0.00013 -0.00014
H13 -0.00032 -0.00025 0.00011
H14 0.00085 0.00011 0.00021
H15 -0.00023 0.00008 0.00001
H16 0.00036 0.00024 -0.00005
H17 0.00000 -0.00047 -0.00040
H18 -0.00016 0.00005 0.00000
H19 0.00003 -0.00089 -0.00033
H20 0.02392 -0.00262 0.00184
H21 -0.00023 -0.00165 -0.00008
H22 0.00047 0.00057 0.00041
H23 0.00000 0.00011 0.00077
H24 0.00094 0.00124 -0.00026
H25 0.00048 -0.00014 0.00020
H26 0.00009 -0.00006 0.00020
H27 0.00062 -0.00063 -0.00039
Mg1 -0.00005 -0.00026 0.00028
Mg2 0.00000 -0.00022 -0.00019
Mg3 -0.00004 0.00004 0.00034
Mg4 -0.00002 -0.00013 -0.00075
Mg5 0.00004 0.00008 -0.00069
Mg6 -0.00008 -0.00095 0.00031
Mg7 0.00024 0.00326 0.00123
Mg8 0.00374 -0.00318 -0.00102
Mg9 -0.00115 -0.00045 0.00004
K1 -0.00029 -0.00014 0.00049
Rb1 0.00078 0.00019 -0.00014
Rb2 0.00055 0.00040 -0.00059
Rb3 -0.00059 0.00002 0.00105
Rb4 -0.00013 0.00024 -0.00020
Au1 -0.00311 0.00011 0.00082
Au2 0.11602 -0.00947 0.01087
Au3 0.00039 0.00042 0.00008
Au4 0.00010 -0.00014 -0.00013

H2 moved by -0.01500 0.00001 0.00000; energy -85063.404591
H1 0.00004 0.00009 0.00015
H2 0.16554 -0.01457 0.01541
H3 0.00029 0.00048 0.00038
H4 0.00013 0.00014 0.00004
H5 -0.00297 -0.00137 -0.00113
H6 -0.00021 0.00007 -0.00038
H7 -0.00004 -0.00004 0.00027
H8 -0.00456 -0.00018 -0.00160
H9 -0.00007 0.00013 0.00031
H10 0.00021 -0.00005 -0.00014
H11 -0.00002 -0.00073 -0.00048
H12 0.00015 -0.00007 -0.00036
H13 0.00026 -0.00040 0.00025
H14 -0.00136 0.00049 0.00066
H15 0.00010 0.00021 -0.00009
H16 0.00003 0.00007 0.00030
H17 0.00002 -0.00043 -0.00027
H18 -0.00039 0.00005 0.00001
H19 0.00002 0.00154 0.00090
H20 -0.02375 0.00223 -0.00297
H21 -0.00036 0.00128 -0.00034
H22 -0.00012 0.00014 -0.00011
H23 -0.00039 0.00000 0.00070
H24 -0.00087 -0.00085 0.00023
H25 -0.00060 -0.00009 0.00042
H26 -0.00028 0.00015 0.00029
H27 -0.00094 0.00066 -0.00039
Mg1 -0.00003 -0.00004 -0.00090
Mg2 -0.00037 0.00003 0.00084
Mg3 0.00029 -0.00002 0.00016
Mg4 0.00044 -0.00041 0.00011
Mg5 -0.00044 -0.00005 0.00064
Mg6 -0.00011 -0.00034 -0.00107
Mg7 0.00085 -0.00360 -0.00118
Mg8 -0.00529 0.00302 0.00101
Mg9 0.00076 0.00063 -0.00002
K1 -0.00017 -0.00058 0.00028
Rb1 -0.00033 0.00031 -0.00030
Rb2 -0.00041 0.00032 0.00053
Rb3 0.00015 0.00098 -0.00025
Rb4 0.00004 0.00035 0.00002
Au1 0.00366 0.00004 -0.00017
Au2 -0.12886 0.01039 -0.01176
Au3 0.00004 0.00032 0.00001
Au4 -0.00007 -0.00029 -0.00003

H2 moved by -0.00060 0.01499 -0.00001; energy -85063.405587
H1 -0.00018 0.00007 0.00008
H2 0.01992 -0.02986 -0.00062
H3 0.00018 0.00052 0.00024
H4 0.00009 0.00017 0.00027
H5 0.00019 -0.00038 -0.00041
H6 -0.00033 0.00006 -0.00012
H7 0.00020 0.00003 0.00010
H8 0.00669 0.00326 0.00349
H9 0.00020 0.00006 0.00006
H10 0.00001 -0.00008 -0.00002
H11 -0.00012 -0.00074 -0.00034
H12 0.00014 0.00006 -0.00023
H13 -0.00005 -0.00006 -0.00001
H14 -0.00056 0.00028 0.00050
H15 -0.00017 0.00038 -0.00008
H16 0.00035 0.00012 -0.00008
H17 0.00005 -0.00043 -0.00033
H18 -0.00018 0.00016 -0.00016
H19 -0.00004 -0.00099 -0.00040
H20 -0.00691 -0.00233 0.00386
H21 -0.00055 -0.00076 0.00008
H22 0.00032 0.00071 0.00057
H23 -0.00012 0.00030 0.00087
H24 0.00078 0.00137 -0.00028
H25 -0.00020 0.00025 0.00066
H26 0.00002 0.00009 0.00029
H27 -0.00027 0.00049 -0.00054
Mg1 -0.00029 -0.00027 0.00023
Mg2 0.00019 -0.00023 -0.00017
Mg3 -0.00002 -0.00014 0.00001
Mg4 0.00006 -0.00047 0.00020
Mg5 0.00011 -0.00014 -0.00028
Mg6 -0.00024 -0.00095 0.00026
Mg7 -0.00194 0.00006 -0.00030
Mg8 0.00270 0.01764 0.00347
Mg9 -0.00037 -0.00025 -0.00030
K1 -0.00029 -0.00003 0.00064
Rb1 0.00078 0.00046 -0.00016
Rb2 0.00071 0.00084 -0.00018
Rb3 -0.00071 0.00047 0.00047
Rb4 -0.00007 0.00040 0.00027
Au1 0.00196 0.00008 -0.00004
Au2 -0.02238 0.00951 -0.01130
Au3 0.00039 0.00045 -0.00001
Au4 -0.00005 -0.00016 -0.00024

H2 moved by 0.00060 -0.01499 0.00001; energy -85063.405604
H1 0.00000 0.00020 0.00041
H2 -0.02036 0.02850 -0.00110
H3 0.00027 0.00048 0.00036
H4 0.00024 0.00007 0.00003
H5 0.00081 -0.00019 -0.00085
H6 -0.00012 -0.00004 -0.00052
H7 -0.00013 -0.00009 0.00023
H8 -0.00581 -0.00250 -0.00428
H9 -0.00012 0.00004 0.00030
H10 0.00003 -0.00002 0.00008
H11 -0.00004 -0.00074 -0.00057
H12 0.00015 -0.00025 -0.00027
H13 -0.00001 -0.00059 0.00037
H14 0.00004 0.00033 0.00036
H15 0.00004 -0.00009 0.00000
H16 0.00004 0.00019 0.00033
H17 -0.00003 -0.00047 -0.00035
H18 -0.00036 -0.00007 0.00017
H19 0.00009 0.00162 0.00096
H20 0.00804 0.00168 -0.00503
H21 -0.00004 0.00037 -0.00051
H22 0.00005 0.00001 -0.00026
H23 -0.00027 -0.00019 0.00060
H24 -0.00069 -0.00097 0.00024
H25 0.00007 -0.00049 -0.00005
H26 -0.00021 0.00001 0.00020
H27 -0.00005 -0.00048 -0.00024
Mg1 0.00021 -0.00004 -0.00084
Mg2 -0.00056 0.00004 0.00082
Mg3 0.00026 0.00016 0.00049
Mg4 0.00037 -0.00007 -0.00085
Mg5 -0.00051 0.00017 0.00023
Mg6 0.00004 -0.00034 -0.00102
Mg7 0.00305 -0.00035 0.00035
Mg8 -0.00423 -0.01652 -0.00305
Mg9 -0.00005 0.00045 0.00032
K1 -0.00016 -0.00067 0.00014
Rb1 -0.00032 -0.00005 -0.00028
Rb2 -0.00057 -0.00012 0.00013
Rb3 0.00027 0.00052 0.00034
Rb4 -0.00001 0.00020 -0.00043
Au1 -0.00120 -0.00001 0.00064
Au2 0.02164 -0.00968 0.01218
Au3 0.00004 0.00028 0.00011
Au4 0.00009 -0.00027 0.00008

H2 moved by -0.00682 -0.00434 0.01264; energy -85063.405559
H1 -0.00002 0.00036 0.00059
H2 0.05599 0.00122 -0.00981
H3 0.00027 0.00062 0.00047
H4 0.00030 0.00008 0.00020
H5 -0.00073 -0.00051 -0.00102
H6 -0.00012 0.00003 -0.00028
H7 -0.00015 -0.00009 0.00031
H8 -0.00040 0.00169 -0.00236
H9 -0.00012 0.00008 0.00035
H10 0.00034 0.00024 -0.00022
H11 0.00002 -0.00075 -0.00046
H12 0.00033 -0.00001 -0.00015
H13 0.00001 -0.00085 0.00072
H14 -0.00085 0.00046 0.00052
H15 -0.00003 -0.00028 0.00022
H16 -0.00015 0.00016 0.00026
H17 -0.00012 -0.00049 -0.00030
H18 -0.00045 0.00007 0.00012
H19 -0.00015 0.00122 0.00052
H20 -0.00848 0.00572 -0.01015
H21 0.00008 -0.00089 -0.00034
H22 0.00030 0.00057 -0.00001
H23 -0.00032 0.00001 0.00066
H24 -0.00090 -0.00102 0.00001
H25 -0.00027 -0.00010 0.00042
H26 -0.00010 0.00005 0.00016
H27 -0.00067 0.00056 -0.00040
Mg1 0.00032 -0.00024 -0.00079
Mg2 -0.00063 -0.00020 0.00036
Mg3 0.00020 0.00002 -0.00006
Mg4 0.00040 -0.00044 -0.00037
Mg5 -0.00103 0.00025 -0.00033
Mg6 0.00051 -0.00019 -0.00103
Mg7 0.00000 -0.00176 -0.00033
Mg8 -0.00247 -0.00075 0.00311
Mg9 0.00052 0.00012 0.00026
K1 -0.00016 -0.00041 0.00020
Rb1 0.00002 0.00014 0.00011
Rb2 -0.00030 0.00059 0.00240
Rb3 0.00029 0.00092 -0.00029
Rb4 0.00001 0.00053 -0.00006
Au1 0.00207 -0.00009 0.00038
Au2 -0.04344 -0.00676 0.01632
Au3 0.00002 0.00032 0.00010
Au4 0.00005 -0.00021 -0.00004

H2 moved by 0.00682 0.00434 -0.01264; energy -85063.405573
H1 -0.00015 -0.00009 -0.00011
H2 -0.05501 -0.00219 0.00956
H3 0.00018 0.00038 0.00012
H4 0.00003 0.00016 0.00010
H5 0.00174 -0.00005 -0.00023
H6 -0.00033 -0.00001 -0.00037
H7 0.00022 0.00003 0.00002
H8 0.00137 -0.00100 0.00152
H9 0.00020 0.00002 0.00001
H10 -0.00030 -0.00034 0.00028
H11 -0.00018 -0.00073 -0.00046
H12 -0.00004 -0.00019 -0.00035
H13 -0.00006 0.00021 -0.00037
H14 0.00034 0.00015 0.00035
H15 -0.00010 0.00056 -0.00030
H16 0.00055 0.00014 0.00000
H17 0.00014 -0.00041 -0.00038
H18 -0.00009 0.00002 -0.00011
H19 0.00021 -0.00059 0.00004
H20 0.00942 -0.00634 0.00893
H21 -0.00065 0.00049 -0.00008
H22 0.00004 0.00013 0.00030
H23 -0.00007 0.00010 0.00080
H24 0.00098 0.00140 -0.00002
H25 0.00014 -0.00013 0.00019
H26 -0.00009 0.00004 0.00033
H27 0.00035 -0.00054 -0.00038
Mg1 -0.00040 -0.00006 0.00018
Mg2 0.00027 0.00001 0.00031
Mg3 0.00004 0.00001 0.00056
Mg4 0.00003 -0.00010 -0.00028
Mg5 0.00063 -0.00023 0.00028
Mg6 -0.00071 -0.00110 0.00026
Mg7 0.00111 0.00144 0.00038
Mg8 0.00087 0.00056 -0.00317
Mg9 -0.00092 0.00009 -0.00025
K1 -0.00028 -0.00029 0.00057
Rb1 0.00043 0.00037 -0.00056
Rb2 0.00043 0.00009 -0.00258
Rb3 -0.00072 0.00007 0.00110
Rb4 -0.00009 0.00006 -0.00011
Au1 -0.00136 0.00020 0.00020
Au2 0.04145 0.00749 -0.01616
Au3 0.00041 0.00042 -0.00001
Au4 -0.00002 -0.00022 -0.00012

H3 moved by 0.01500 -0.00001 0.00000; energy -85063.405277
H1 -0.00324 0.00028 0.00027
H2 0.00034 -0.00052 -0.00062
H3 -0.07259 0.00165 -0.00019
H4 0.00104 -0.00098 0.00007
H5 0.00053 -0.00077 -0.00101
H6 0.00839 -0.00052 -0.00143
H7 0.00086 0.00103 0.00023
H8 0.00061 0.00108 0.00039
H9 0.00837 0.00050 0.00131
H10 -0.00005 -0.00115 -0.00002
H11 0.00004 -0.00057 -0.00055
H12 0.00095 -0.00413 0.00210
H13 0.00046 -0.00031 0.00019
H14 -0.00022 -0.00010 -0.00004
H15 0.00113 0.00018 0.00001
H16 0.00016 0.00108 0.00010
H17 0.00011 -0.00057 -0.00025
H18 0.00047 0.00389 -0.00213
H19 0.00067 0.00168 0.00374
H20 0.00051 -0.00048 -0.00056
H21 -0.00007 -0.00026 0.00054
H22 0.00042 -0.00093 -0.00267
H23 -0.00018 0.00007 0.00050
H24 0.00020 0.00037 -0.00086
H25 0.00111 -0.00020 0.00023
H26 -0.00008 0.00003 0.00046
H27 -0.00044 0.00002 -0.00040
Mg1 0.02775 0.01379 0.00439
Mg2 0.02682 -0.01475 -0.00477
Mg3 -0.00479 0.00002 0.00011
Mg4 0.00293 -0.00020 -0.00030
Mg5 -0.00181 0.00110 -0.00059
Mg6 -0.00169 -0.00176 0.00021
Mg7 -0.00034 -0.00041 -0.00113
Mg8 0.00095 -0.00012 -0.00003
Mg9 -0.00123 0.00035 0.00112
K1 0.00176 -0.00035 0.00045
Rb1 0.00014 0.00023 -0.00029
Rb2 -0.00090 0.00023 -0.00008
Rb3 -0.00048 0.00049 0.00041
Rb4 0.00116 0.00007 -0.00014
Au1 0.00063 0.00049 0.00063
Au2 -0.00090 0.00021 0.00068
Au3 0.00034 0.00059 -0.00030
Au4 0.00014 -0.00037 0.00022

H3 moved by -0.01500 0.00001 0.00000; energy -85063.405270
H1 0.00307 0.00014 0.00022
H2 0.00046 -0.00043 -0.00063
H3 0.07317 0.00210 0.00177
H4 -0.00073 0.00122 0.00023
H5 0.00046 0.00020 -0.00025
H6 -0.00873 0.00053 0.00076
H7 -0.00077 -0.00111 0.00011
H8 0.00030 -0.00038 -0.00120
H9 -0.00839 -0.00041 -0.00097
H10 0.00008 0.00105 0.00007
H11 -0.00019 -0.00090 -0.00037
H12 -0.00068 0.00391 -0.00259
H13 -0.00051 -0.00034 0.00018
H14 -0.00031 0.00071 0.00092
H15 -0.00126 0.00008 -0.00008
H16 0.00024 -0.00077 0.00014
H17 -0.00009 -0.00033 -0.00043
H18 -0.00099 -0.00382 0.00215
H19 -0.00059 -0.00103 -0.00316
H20 0.00037 -0.00029 -0.00064
H21 -0.00050 -0.00012 -0.00097
H22 -0.00008 0.00164 0.00296
H23 -0.00021 0.00004 0.00096
H24 -0.00014 -0.00001 0.00084
H25 -0.00125 -0.00004 0.00036
H26 -0.00012 0.00007 0.00004
H27 0.00011 -0.00001 -0.00038
Mg1 -0.02933 -0.01551 -0.00552
Mg2 -0.02583 0.01321 0.00495
Mg3 0.00503 0.00006 0.00039
Mg4 -0.00250 -0.00035 -0.00029
Mg5 0.00142 -0.00107 0.00055
Mg6 0.00148 0.00048 -0.00099
Mg7 0.00147 0.00007 0.00118
Mg8 -0.00261 0.00004 0.00002
Mg9 0.00085 -0.00014 -0.00109
K1 -0.00221 -0.00034 0.00032
Rb1 0.00030 0.00028 -0.00016
Rb2 0.00102 0.00048 0.00002
Rb3 0.00005 0.00050 0.00038
Rb4 -0.00123 0.00044 -0.00003
Au1 0.00015 -0.00040 -0.00004
Au2 -0.00077 0.00051 0.00021
Au3 0.00008 0.00014 0.00040
Au4 -0.00011 -0.00007 -0.00037

H3 moved by -0.00060 0.01499 -0.00001; energy -85063.405315
H1 0.00003 0.01276 0.00084
H2 0.00043 -0.00045 -0.00047
H3 0.00278 -0.06769 -0.01254
H4 -0.00091 -0.00021 0.00034
H5 0.00055 0.00015 -0.00045
H6 0.00022 -0.00144 -0.00052
H7 0.00106 -0.00047 0.00033
H8 0.00077 0.00083 0.00026
H9 -0.00117 -0.00136 -0.00009
H10 -0.00021 0.00208 -0.00053
H11 0.00022 -0.00063 -0.00066
H12 -0.00149 0.00174 -0.00192
H13 -0.00004 -0.00013 0.00021
H14 -0.00039 0.00057 0.00082
H15 -0.00009 -0.00016 -0.00009
H16 0.00049 0.00200 -0.00054
H17 -0.00025 -0.00039 -0.00051
H18 0.00111 0.00137 -0.00134
H19 0.00052 -0.00032 0.00112
H20 0.00043 -0.00036 -0.00068
H21 -0.00033 -0.00003 -0.00044
H22 -0.00033 -0.00008 0.00115
H23 -0.00028 -0.00035 0.00057
H24 0.00001 0.00026 -0.00002
H25 -0.00010 -0.00036 0.00019
H26 0.00005 -0.00036 0.00009
H27 -0.00017 0.00019 -0.00098
Mg1 0.01083 0.02091 0.00423
Mg2 -0.01214 0.02189 0.00502
Mg3 0.00033 0.00166 0.00007
Mg4 0.00013 -0.00241 0.00366
Mg5 0.00106 -0.00079 0.00031
Mg6 -0.00123 -0.00126 -0.00013
Mg7 0.00036 -0.00002 0.00031
Mg8 -0.00107 0.00012 -0.00107
Mg9 0.00022 0.00035 0.00020
K1 -0.00030 0.00129 0.00060
Rb1 0.00030 0.00036 0.00035
Rb2 -0.00008 0.00000 -0.00028
Rb3 -0.00031 0.00000 0.00005
Rb4 -0.00065 0.01022 0.00147
Au1 0.00008 -0.00033 0.00025
Au2 -0.00065 0.00016 0.00073
Au3 0.00005 0.00065 0.00013
Au4 0.00016 0.00006 -0.00006

H3 moved by 0.00060 -0.01499 0.00001; energy -85063.405299
H1 -0.00021 -0.01271 -0.00040
H2 0.00038 -0.00050 -0.00079
H3 -0.00254 0.06899 0.01352
H4 0.00124 0.00046 -0.00004
H5 0.00045 -0.00072 -0.00082
H6 -0.00070 0.00146 -0.00012
H7 -0.00099 0.00042 0.00001
H8 0.00015 -0.00013 -0.00107
H9 0.00128 0.00146 0.00046
H10 0.00027 -0.00217 0.00061
H11 -0.00037 -0.00085 -0.00026
H12 0.00179 -0.00192 0.00142
H13 -0.00001 -0.00051 0.00016
H14 -0.00014 0.00004 0.00005
H15 -0.00004 0.00045 0.00001
H16 -0.00012 -0.00169 0.00081
H17 0.00027 -0.00051 -0.00017
H18 -0.00166 -0.00126 0.00135
H19 -0.00044 0.00099 -0.00051
H20 0.00044 -0.00041 -0.00052
H21 -0.00024 -0.00034 0.00001
H22 0.00067 0.00080 -0.00083
H23 -0.00011 0.00045 0.00089
H24 0.00004 0.00010 0.00000
H25 -0.00003 0.00013 0.00042
H26 -0.00024 0.00045 0.00041
H27 -0.00016 -0.00018 0.00021
Mg1 -0.01170 -0.02148 -0.00508
Mg2 0.01279 -0.02257 -0.00467
Mg3 -0.00009 -0.00166 0.00043
Mg4 0.00030 0.00184 -0.00434
Mg5 -0.00148 0.00080 -0.00035
Mg6 0.00105 -0.00004 -0.00065
Mg7 0.00078 -0.00034 -0.00028
Mg8 -0.00059 -0.00021 0.00107
Mg9 -0.00061 -0.00014 -0.00019
K1 -0.00014 -0.00198 0.00019
Rb1 0.00015 0.00015 -0.00079
Rb2 0.00020 0.00073 0.00023
Rb3 -0.00012 0.00099 0.00074
Rb4 0.00054 -0.00898 -0.00150
Au1 0.00070 0.00042 0.00034
Au2 -0.00102 0.00056 0.00017
Au3 0.00038 0.00009 -0.00003
Au4 -0.00013 -0.00049 -0.00010

H3 moved by -0.00682 -0.00434 0.01264; energy -85063.405592
H1 0.00140 -0.00037 -0.00176
H2 0.00035 -0.00052 -0.00056
H3 0.03257 0.00955 -0.01523
H4 0.00008 0.00080 -0.00060
H5 0.00048 0.00037 -0.00005
H6 -0.00471 0.00058 -0.00055
H7 -0.00061 -0.00033 -0.00065
H8 0.00079 0.00109 -0.00022
H9 -0.00370 0.00014 -0.00111
H10 0.00019 -0.00070 0.00013
H11 -0.00024 -0.00093 -0.00048
H12 0.00195 -0.00179 -0.00019
H13 -0.00023 -0.00043 0.00027
H14 -0.00038 0.00084 0.00099
H15 -0.00068 0.00011 -0.00017
H16 0.00011 -0.00134 0.00018
H17 0.00002 -0.00044 -0.00048
H18 -0.00254 -0.00513 0.00209
H19 0.00203 0.00183 0.00168
H20 0.00050 -0.00058 -0.00055
H21 -0.00007 -0.00034 0.00034
H22 -0.00144 0.00268 0.00364
H23 -0.00028 0.00001 0.00106
H24 -0.00027 -0.00015 0.00129
H25 -0.00055 0.00009 0.00053
H26 -0.00006 -0.00002 0.00035
H27 -0.00005 -0.00051 0.00037
Mg1 -0.01346 -0.00901 0.00458
Mg2 -0.01161 0.00356 0.00966
Mg3 0.00243 -0.00058 0.00073
Mg4 -0.00101 0.00166 -0.00007
Mg5 -0.00102 0.00060 0.00007
Mg6 0.00214 0.00092 -0.00078
Mg7 -0.00037 0.00003 -0.00100
Mg8 -0.00160 -0.00084 -0.00178
Mg9 0.00151 0.00005 -0.00183
K1 -0.00113 -0.00112 -0.00082
Rb1 0.00021 0.00050 -0.00090
Rb2 0.00055 0.00045 0.00013
Rb3 -0.00012 0.00062 0.00041
Rb4 -0.00057 -0.00107 0.00018
Au1 -0.00003 -0.00035 -0.00020
Au2 -0.00074 0.00051 0.00082
Au3 0.00036 0.00000 0.00045
Au4 -0.00023 -0.00041 -0.00001

H3 moved by 0.00682 0.00434 -0.01264; energy -85063.405593
H1 -0.00157 0.00076 0.00223
H2 0.00045 -0.00043 -0.00070
H3 -0.03213 -0.00820 0.01579
H4 0.00024 -0.00055 0.00090
H5 0.00052 -0.00094 -0.00122
H6 0.00427 -0.00057 -0.00008
H7 0.00069 0.00027 0.00098
H8 0.00012 -0.00039 -0.00061
H9 0.00379 -0.00003 0.00146
H10 -0.00016 0.00061 -0.00008
H11 0.00009 -0.00054 -0.00043
H12 -0.00166 0.00160 -0.00032
H13 0.00018 -0.00022 0.00009
H14 -0.00015 -0.00023 -0.00012
H15 0.00054 0.00017 0.00008
H16 0.00029 0.00163 0.00006
H17 0.00000 -0.00046 -0.00019
H18 0.00196 0.00514 -0.00205
H19 -0.00197 -0.00118 -0.00108
H20 0.00038 -0.00019 -0.00065
H21 -0.00050 -0.00004 -0.00077
H22 0.00182 -0.00201 -0.00339
H23 -0.00011 0.00010 0.00040
H24 0.00032 0.00051 -0.00132
H25 0.00043 -0.00033 0.00008
H26 -0.00014 0.00012 0.00015
H27 -0.00028 0.00051 -0.00115
Mg1 0.01319 0.00862 -0.00543
Mg2 0.01146 -0.00398 -0.00891
Mg3 -0.00219 0.00060 -0.00023
Mg4 0.00141 -0.00218 -0.00053
Mg5 0.00063 -0.00058 -0.00011
Mg6 -0.00232 -0.00220 0.00002
Mg7 0.00150 -0.00038 0.00104
Mg8 -0.00004 0.00077 0.00178
Mg9 -0.00193 0.00016 0.00186
K1 0.00067 0.00040 0.00174
Rb1 0.00024 0.00001 0.00046
Rb2 -0.00042 0.00027 -0.00018
Rb3 -0.00031 0.00037 0.00038
Rb4 0.00048 0.00162 -0.00033
Au1 0.00081 0.00044 0.00079
Au2 -0.00094 0.00022 0.00008
Au3 0.00007 0.00073 -0.00035
Au4 0.00025 -0.00003 -0.00015

H4 moved by 0.01500 -0.00001 0.00000; energy -85063.405391
H1 0.00453 -0.00031 -0.00054
H2 0.00044 -0.00055 -0.00048
H3 0.00111 -0.00053 0.00032
H4 -0.05741 -0.00138 0.00108
H5 0.00044 -0.00022 -0.00040
H6 -0.00371 -0.00078 -0.00043
H7 0.00474 0.00019 0.00092
H8 0.00039 0.00017 -0.00060
H9 0.00077 0.00110 0.00008
H10 0.00070 0.00137 -0.00206
H11 -0.00019 -0.00076 -0.00042
H12 0.00452 -0.00104 -0.00739
H13 0.00079 -0.00206 0.00229
H14 -0.00013 0.00042 0.00049
H15 0.00381 0.00123 0.00686
H16 0.00143 0.00018 0.00019
H17 0.00006 -0.00051 -0.00033
H18 0.00256 0.00005 -0.00008
H19 0.00126 0.00025 0.00032
H20 0.00057 -0.00035 -0.00086
H21 -0.00130 -0.00023 -0.00019
H22 0.00130 -0.00123 0.00346
H23 -0.00023 0.00001 0.00078
H24 0.00059 -0.00032 0.00175
H25 0.00098 0.00204 -0.00373
H26 -0.00007 0.00015 0.00003
H27 0.00079 0.00054 -0.00209
Mg1 -0.00415 -0.00026 -0.00026
Mg2 0.01321 -0.00503 -0.00155
Mg3 0.01670 0.00751 0.00201
Mg4 -0.00309 -0.00190 0.00149
Mg5 0.01110 -0.00017 -0.00009
Mg6 -0.00302 0.00086 -0.00219
Mg7 -0.00061 -0.00056 0.00156
Mg8 -0.00181 -0.00018 -0.00160
Mg9 0.00194 0.00011 -0.00004
K1 -0.00057 0.00015 0.00099
Rb1 0.00044 0.00006 -0.00051
Rb2 0.00025 0.00041 -0.00006
Rb3 0.00125 0.00102 0.00074
Rb4 -0.00026 0.00005 -0.00005
Au1 0.00027 -0.00014 0.00023
Au2 -0.00072 0.00048 0.00043
Au3 0.00041 0.00037 0.00010
Au4 -0.00007 -0.00021 -0.00017

H4 moved by -0.01500 0.00001 0.00000; energy -85063.405386
H1 -0.00478 0.00058 0.00105
H2 0.00036 -0.00040 -0.00078
H3 -0.00065 0.00155 0.00028
H4 0.05774 -0.00028 -0.00071
H5 0.00056 -0.00035 -0.00086
H6 0.00326 0.00066 -0.00022
H7 -0.00459 -0.00024 -0.00056
H8 0.00053 0.00053 -0.00022
H9 -0.00071 -0.00099 0.00029
H10 -0.00063 -0.00147 0.00212
H11 0.00004 -0.00072 -0.00050
H12 -0.00420 0.00086 0.00695
H13 -0.00086 0.00140 -0.00192
H14 -0.00040 0.00019 0.00038
H15 -0.00397 -0.00094 -0.00690
H16 -0.00104 0.00011 0.00008
H17 -0.00004 -0.00039 -0.00035
H18 -0.00311 0.00004 0.00011
H19 -0.00120 0.00041 0.00024
H20 0.00031 -0.00042 -0.00034
H21 0.00073 -0.00014 -0.00025
H22 -0.00094 0.00196 -0.00319
H23 -0.00016 0.00010 0.00068
H24 -0.00054 0.00068 -0.00178
H25 -0.00112 -0.00227 0.00432
H26 -0.00012 -0.00006 0.00046
H27 -0.00112 -0.00054 0.00131
Mg1 0.00407 -0.00008 -0.00036
Mg2 -0.01451 0.00581 0.00222
Mg3 -0.01555 -0.00648 -0.00149
Mg4 0.00351 0.00138 -0.00217
Mg5 -0.01151 0.00023 -0.00006
Mg6 0.00284 -0.00214 0.00139
Mg7 0.00175 0.00021 -0.00151
Mg8 0.00015 0.00010 0.00162
Mg9 -0.00234 0.00010 0.00005
K1 0.00012 -0.00085 -0.00021
Rb1 0.00000 0.00045 0.00007
Rb2 -0.00012 0.00031 0.00002
Rb3 -0.00163 -0.00005 0.00002
Rb4 0.00018 0.00054 -0.00011
Au1 0.00051 0.00022 0.00036
Au2 -0.00096 0.00024 0.00045
Au3 0.00002 0.00037 0.00000
Au4 0.00010 -0.00021 0.00000

H4 moved by -0.00060 0.01499 -0.00001; energy -85063.405376
H1 0.00014 -0.00105 0.00033
H2 0.00039 -0.00042 -0.00067
H3 -0.00091 0.00016 0.00037
H4 0.00187 -0.05949 0.00630
H5 0.00050 -0.00040 -0.00043
H6 0.00012 0.01426 0.00106
H7 -0.00039 -0.00117 0.00027
H8 0.00042 0.00080 0.00005
H9 0.00120 -0.00028 0.00015
H10 0.00314 0.00102 -0.00326
H11 -0.00018 0.00022 -0.00042
H12 -0.00098 -0.00166 0.00172
H13 -0.00395 0.00156 -0.00348
H14 -0.00024 0.00054 0.00040
H15 0.00071 -0.00157 0.00130
H16 0.00000 -0.00009 -0.00014
H17 -0.00002 -0.00025 -0.00027
H18 -0.00037 -0.00033 -0.00020
H19 -0.00005 0.00017 -0.00002
H20 0.00046 -0.00034 -0.00066
H21 -0.00026 -0.00057 -0.00116
H22 -0.00115 0.00050 -0.00194
H23 -0.00028 0.00040 0.00047
H24 -0.00026 -0.00005 -0.00130
H25 0.00147 0.00012 -0.00193
H26 0.00000 0.00010 0.00024
H27 0.00007 -0.00021 -0.00142
Mg1 0.00010 0.00115 -0.00018
Mg2 -0.00503 0.01629 0.00086
Mg3 0.00547 0.01824 0.00073
Mg4 -0.00092 0.00194 0.00040
Mg5 -0.00080 0.00960 -0.00276
Mg6 0.00124 0.00164 0.00055
Mg7 -0.00023 -0.00002 0.00137
Mg8 -0.00029 0.00030 0.00128
Mg9 -0.00009 0.00062 0.00223
K1 -0.00015 -0.00046 0.00015
Rb1 0.00026 0.00024 -0.00041
Rb2 -0.00023 -0.00109 -0.00042
Rb3 -0.00078 0.00164 0.00003
Rb4 0.00005 -0.00086 -0.00030
Au1 0.00040 -0.00020 0.00040
Au2 -0.00092 -0.00009 0.00025
Au3 0.00015 0.00046 -0.00003
Au4 0.00032 -0.00135 0.00049

H4 moved by 0.00060 -0.01499 0.00001; energy -85063.405378
H1 -0.00030 0.00131 0.00016
H2 0.00042 -0.00053 -0.00058
H3 0.00136 0.00083 0.00022
H4 -0.00158 0.05861 -0.00617
H5 0.00050 -0.00016 -0.00083
H6 -0.00056 -0.01397 -0.00168
H7 0.00044 0.00111 0.00006
H8 0.00050 -0.00010 -0.00086
H9 -0.00112 0.00036 0.00021
H10 -0.00313 -0.00113 0.00336
H11 0.00002 -0.00169 -0.00051
H12 0.00133 0.00144 -0.00229
H13 0.00395 -0.00223 0.00390
H14 -0.00029 0.00007 0.00047
H15 -0.00090 0.00183 -0.00146
H16 0.00039 0.00040 0.00040
H17 0.00004 -0.00066 -0.00040
H18 -0.00018 0.00042 0.00021
H19 0.00011 0.00048 0.00061
H20 0.00041 -0.00042 -0.00054
H21 -0.00030 0.00021 0.00072
H22 0.00151 0.00021 0.00224
H23 -0.00011 -0.00029 0.00099
H24 0.00031 0.00041 0.00128
H25 -0.00161 -0.00037 0.00256
H26 -0.00020 -0.00001 0.00025
H27 -0.00040 0.00023 0.00065
Mg1 -0.00018 -0.00143 -0.00045
Mg2 0.00383 -0.01589 -0.00021
Mg3 -0.00443 -0.01765 -0.00023
Mg4 0.00134 -0.00252 -0.00106
Mg5 0.00038 -0.00964 0.00297
Mg6 -0.00143 -0.00298 -0.00133
Mg7 0.00138 -0.00033 -0.00133
Mg8 -0.00137 -0.00038 -0.00127
Mg9 -0.00032 -0.00041 -0.00220
K1 -0.00029 -0.00023 0.00063
Rb1 0.00019 0.00028 -0.00003
Rb2 0.00035 0.00181 0.00037
Rb3 0.00042 -0.00073 0.00070
Rb4 -0.00012 0.00145 0.00013
Au1 0.00038 0.00029 0.00019
Au2 -0.00076 0.00081 0.00064
Au3 0.00028 0.00028 0.00013
Au4 -0.00028 0.00090 -0.00063

H4 moved by -0.00682 -0.00434 0.01264; energy -85063.405373
H1 -0.00155 0.00071 -0.00034
H2 0.00048 -0.00035 -0.00055
H3 0.00008 0.00124 -0.00047
H4 0.02697 0.02295 -0.04858
H5 0.00065 0.00013 0.00021
H6 0.00126 -0.00471 -0.00286
H7 -0.00270 0.00033 -0.00108
H8 0.00050 0.00068 -0.00036
H9 -0.00065 -0.00020 -0.00052
H10 -0.00275 -0.00215 0.00261
H11 0.00002 -0.00100 -0.00053
H12 -0.00745 0.00224 0.00710
H13 0.00264 -0.00143 0.00094
H14 -0.00029 0.00069 0.00075
H15 0.00362 0.00168 0.00093
H16 -0.00029 0.00010 0.00022
H17 -0.00002 -0.00036 -0.00044
H18 -0.00144 0.00002 -0.00008
H19 -0.00039 0.00030 0.00066
H20 0.00017 -0.00030 -0.00017
H21 0.00024 -0.00073 0.00144
H22 0.00221 -0.00043 0.00154
H23 -0.00018 -0.00022 0.00113
H24 0.00022 -0.00028 0.00133
H25 -0.00391 -0.00354 0.00628
H26 -0.00023 -0.00016 0.00060
H27 -0.00124 -0.00088 0.00259
Mg1 0.00190 -0.00039 0.00038
Mg2 -0.00630 -0.00283 0.00860
Mg3 -0.00747 -0.00845 0.00722
Mg4 0.00401 0.00103 -0.00088
Mg5 -0.00527 -0.00539 0.01805
Mg6 -0.00100 -0.00082 0.00061
Mg7 0.00304 0.00053 -0.00312
Mg8 -0.00182 0.00020 -0.00117
Mg9 -0.00155 0.00144 -0.00379
K1 0.00029 -0.00111 -0.00029
Rb1 -0.00006 -0.00007 -0.00053
Rb2 0.00000 0.00086 0.00025
Rb3 -0.00115 -0.00014 0.00177
Rb4 0.00010 0.00090 0.00004
Au1 0.00039 -0.00056 -0.00003
Au2 -0.00102 0.00003 0.00065
Au3 -0.00007 0.00017 0.00019
Au4 0.00001 0.00030 -0.00029

H4 moved by 0.00682 0.00434 -0.01264; energy -85063.405380
H1 0.00140 -0.00044 0.00082
H2 0.00032 -0.00060 -0.00071
H3 0.00038 -0.00024 0.00105
H4 -0.02719 -0.02231 0.04704
H5 0.00034 -0.00070 -0.00148
H6 -0.00173 0.00463 0.00224
H7 0.00277 -0.00039 0.00142
H8 0.00042 0.00002 -0.00046
H9 0.00072 0.00030 0.00089
H10 0.00276 0.00202 -0.00252
H11 -0.00018 -0.00048 -0.00039
H12 0.00765 -0.00238 -0.00751
H13 -0.00268 0.00078 -0.00058
H14 -0.00024 -0.00009 0.00012
H15 -0.00378 -0.00139 -0.00108
H16 0.00067 0.00020 0.00004
H17 0.00004 -0.00055 -0.00023
H18 0.00088 0.00008 0.00009
H19 0.00046 0.00036 -0.00008
H20 0.00072 -0.00047 -0.00103
H21 -0.00079 0.00037 -0.00188
H22 -0.00187 0.00113 -0.00124
H23 -0.00021 0.00032 0.00034
H24 -0.00017 0.00065 -0.00136
H25 0.00385 0.00336 -0.00577
H26 0.00004 0.00026 -0.00010
H27 0.00089 0.00089 -0.00338
Mg1 -0.00199 0.00009 -0.00101
Mg2 0.00596 0.00259 -0.00798
Mg3 0.00818 0.00887 -0.00658
Mg4 -0.00356 -0.00157 0.00025
Mg5 0.00494 0.00472 -0.01630
Mg6 0.00083 -0.00048 -0.00140
Mg7 -0.00193 -0.00088 0.00318
Mg8 0.00015 -0.00027 0.00118
Mg9 0.00119 -0.00124 0.00383
K1 -0.00073 0.00040 0.00107
Rb1 0.00050 0.00058 0.00009
Rb2 0.00013 -0.00013 -0.00030
Rb3 0.00075 0.00110 -0.00100
Rb4 -0.00018 -0.00030 -0.00020
Au1 0.00039 0.00065 0.00063
Au2 -0.00065 0.00069 0.00024
Au3 0.00050 0.00057 -0.00011
Au4 0.00002 -0.00072 0.00013

H5 moved by 0.01500 -0.00001 0.00000; energy -85063.405675
H1 -0.00011 0.00022 0.00027
H2 0.00390 -0.00065 -0.00026
H3 0.00026 0.00055 0.00031
H4 0.00010 0.00012 0.00030
H5 -0.01981 -0.00523 -0.00948
H6 -0.00045 0.00006 -0.00029
H7 0.00018 -0.00005 0.00036
H8 0.00085 0.00056 -0.00024
H9 0.00025 0.00013 0.00033
H10 0.00005 -0.00004 -0.00008
H11 -0.00010 -0.00075 -0.00050
H12 0.00014 -0.00003 -0.00023
H13 -0.00003 -0.00029 0.00044
H14 -0.01390 0.00215 0.00247
H15 -0.00001 0.00008 0.00008
H16 0.00010 0.00019 0.00010
H17 0.00003 -0.00051 -0.00026
H18 -0.00030 0.00013 0.00007
H19 0.00061 0.00023 0.00020
H20 0.00265 -0.00019 -0.00061
H21 0.00021 -0.00038 -0.00013
H22 0.00093 -0.00196 -0.00114
H23 -0.00035 0.00000 0.00065
H24 0.00049 -0.00145 0.00040
H25 0.00174 0.00153 0.00150
H26 0.00003 0.00027 0.00028
H27 0.00026 0.00050 -0.00057
Mg1 -0.00039 -0.00031 -0.00036
Mg2 0.00017 -0.00040 0.00062
Mg3 0.00029 -0.00004 -0.00050
Mg4 0.00025 -0.00042 0.00009
Mg5 -0.00023 0.00002 -0.00029
Mg6 -0.00003 -0.00057 -0.00115
Mg7 -0.00048 -0.00026 0.00039
Mg8 -0.00276 0.00099 0.00024
Mg9 0.00102 0.00175 0.00015
K1 -0.00030 -0.00030 0.00059
Rb1 0.00015 0.00023 -0.00031
Rb2 -0.00026 0.00034 -0.00051
Rb3 0.00266 -0.00106 0.00262
Rb4 -0.00011 0.00046 0.00004
Au1 0.02450 0.00364 0.00434
Au2 -0.00243 0.00055 0.00024
Au3 0.00040 0.00042 -0.00010
Au4 -0.00018 -0.00021 -0.00007

H5 moved by -0.01500 0.00001 0.00000; energy -85063.405661
H1 -0.00006 0.00004 0.00021
H2 -0.00313 -0.00031 -0.00101
H3 0.00019 0.00045 0.00028
H4 0.00023 0.00013 0.00000
H5 0.02062 0.00392 0.00696
H6 0.00001 -0.00004 -0.00036
H7 -0.00011 -0.00001 -0.00002
H8 0.00007 0.00014 -0.00058
H9 -0.00017 -0.00003 0.00004
H10 -0.00001 -0.00006 0.00014
H11 -0.00006 -0.00073 -0.00042
H12 0.00014 -0.00017 -0.00027
H13 -0.00002 -0.00036 -0.00007
H14 0.01342 -0.00145 -0.00150
H15 -0.00011 0.00020 -0.00016
H16 0.00029 0.00011 0.00016
H17 -0.00001 -0.00039 -0.00042
H18 -0.00024 -0.00004 -0.00005
H19 -0.00055 0.00043 0.00038
H20 -0.00175 -0.00058 -0.00059
H21 -0.00078 0.00002 -0.00030
H22 -0.00058 0.00270 0.00146
H23 -0.00004 0.00011 0.00081
H24 -0.00044 0.00182 -0.00043
H25 -0.00186 -0.00174 -0.00087
H26 -0.00023 -0.00017 0.00022
H27 -0.00059 -0.00048 -0.00021
Mg1 0.00031 0.00001 -0.00026
Mg2 -0.00054 0.00021 0.00005
Mg3 -0.00005 0.00006 0.00101
Mg4 0.00018 -0.00011 -0.00074
Mg5 -0.00018 0.00000 0.00025
Mg6 -0.00017 -0.00071 0.00037
Mg7 0.00162 -0.00010 -0.00034
Mg8 0.00112 -0.00108 -0.00024
Mg9 -0.00149 -0.00176 -0.00007
K1 -0.00012 -0.00041 0.00018
Rb1 0.00029 0.00028 -0.00013
Rb2 0.00037 0.00039 0.00046
Rb3 -0.00301 0.00198 -0.00173
Rb4 0.00004 0.00013 -0.00021
Au1 -0.02362 -0.00266 -0.00273
Au2 0.00076 0.00017 0.00065
Au3 0.00003 0.00031 0.00019
Au4 0.00021 -0.00022 -0.00009

H5 moved by -0.00060 0.01499 -0.00001; energy -85063.404868
H1 -0.00029 0.00000 0.00050
H2 0.00138 -0.00051 -0.00034
H3 -0.00026 0.00092 0.00096
H4 0.00023 0.00000 0.00063
H5 -0.00330 -0.12686 -0.08305
H6 0.00001 0.00056 0.00023
H7 0.00022 0.00000 0.00044
H8 0.00059 0.00012 -0.00068
H9 0.00047 0.00090 0.00147
H10 0.00008 -0.00036 -0.00015
H11 -0.00014 -0.00053 -0.00014
H12 0.00012 -0.00001 -0.00022
H13 -0.00013 -0.00063 -0.00021
H14 0.00180 0.01053 0.02522
H15 -0.00006 0.00038 -0.00005
H16 0.00025 -0.00005 -0.00012
H17 0.00005 -0.00027 0.00013
H18 -0.00034 0.00057 -0.00010
H19 -0.00058 0.00026 0.00039
H20 0.00033 -0.00039 -0.00044
H21 -0.00086 -0.00039 -0.00032
H22 -0.00409 0.00450 0.00307
H23 -0.00009 0.00085 0.00095
H24 -0.00235 0.00228 -0.00159
H25 0.00372 0.00205 0.00233
H26 0.00004 0.00078 0.00057
H27 0.00127 0.00078 -0.00118
Mg1 0.00048 -0.00094 -0.00109
Mg2 -0.00011 -0.00021 -0.00167
Mg3 -0.00049 -0.00054 -0.00146
Mg4 0.00029 -0.00012 0.00040
Mg5 -0.00025 0.00027 -0.00007
Mg6 -0.00023 -0.00072 0.00110
Mg7 -0.00084 0.00031 0.00084
Mg8 0.00228 0.00198 0.00098
Mg9 0.00190 0.02354 -0.00199
K1 0.00093 -0.00165 0.00072
Rb1 -0.00038 -0.00091 0.00013
Rb2 -0.00071 0.00075 -0.00027
Rb3 -0.00307 0.00288 -0.00137
Rb4 0.00063 0.00084 -0.00057
Au1 0.00258 0.07904 0.05698
Au2 -0.00139 -0.00057 0.00015
Au3 0.00021 0.00046 -0.00054
Au4 0.00012 0.00011 -0.00057

H5 moved by 0.00060 -0.01499 0.00001; energy -85063.404875
H1 0.00012 0.00025 -0.00001
H2 -0.00054 -0.00043 -0.00092
H3 0.00071 0.00009 -0.00036
H4 0.00010 0.00024 -0.00033
H5 0.00438 0.12664 0.08679
H6 -0.00046 -0.00053 -0.00087
H7 -0.00014 -0.00007 -0.00010
H8 0.00033 0.00058 -0.00014
H9 -0.00039 -0.00079 -0.00110
H10 -0.00004 0.00025 0.00021
H11 -0.00001 -0.00095 -0.00078
H12 0.00017 -0.00019 -0.00027
H13 0.00008 -0.00002 0.00057
H14 -0.00235 -0.01000 -0.02470
H15 -0.00007 -0.00010 -0.00003
H16 0.00014 0.00033 0.00038
H17 -0.00002 -0.00063 -0.00080
H18 -0.00020 -0.00048 0.00011
H19 0.00063 0.00039 0.00019
H20 0.00053 -0.00038 -0.00076
H21 0.00028 0.00001 -0.00011
H22 0.00434 -0.00372 -0.00270
H23 -0.00030 -0.00073 0.00052
H24 0.00233 -0.00186 0.00152
H25 -0.00378 -0.00226 -0.00167
H26 -0.00023 -0.00067 -0.00007
H27 -0.00155 -0.00074 0.00038
Mg1 -0.00056 0.00064 0.00046
Mg2 -0.00027 0.00002 0.00230
Mg3 0.00074 0.00056 0.00194
Mg4 0.00015 -0.00041 -0.00103
Mg5 -0.00015 -0.00024 0.00003
Mg6 0.00002 -0.00056 -0.00184
Mg7 0.00196 -0.00064 -0.00078
Mg8 -0.00387 -0.00200 -0.00096
Mg9 -0.00205 -0.02133 0.00179
K1 -0.00137 0.00093 0.00005
Rb1 0.00082 0.00140 -0.00057
Rb2 0.00081 -0.00003 0.00020
Rb3 0.00271 -0.00189 0.00223
Rb4 -0.00069 -0.00025 0.00038
Au1 -0.00214 -0.08142 -0.06089
Au2 -0.00029 0.00126 0.00072
Au3 0.00022 0.00027 0.00063
Au4 -0.00008 -0.00054 0.00041

H5 moved by -0.00682 -0.00434 0.01264; energy -85063.405414
H1 -0.00019 0.00006 0.00040
H2 -0.00108 -0.00018 -0.00098
H3 0.00003 0.00050 0.00056
H4 0.00037 0.00034 0.00096
H5 0.00441 -0.03272 -0.07251
H6 -0.00002 0.00021 -0.00005
H7 0.00016 0.00004 0.00037
H8 0.00026 0.00014 -0.00041
H9 0.00007 0.00011 0.00053
H10 -0.00014 -0.00007 0.00028
H11 -0.00006 -0.00090 -0.00051
H12 0.00000 -0.00013 -0.00003
H13 0.00017 -0.00029 0.00039
H14 0.00677 0.01437 -0.00200
H15 0.00017 0.00018 0.00022
H16 0.00023 -0.00013 0.00061
H17 0.00004 -0.00058 -0.00039
H18 -0.00038 -0.00020 0.00040
H19 -0.00040 0.00034 0.00027
H20 -0.00118 -0.00043 -0.00064
H21 -0.00021 -0.00014 -0.00025
H22 -0.00155 0.00346 0.00103
H23 -0.00009 0.00000 0.00044
H24 0.00135 -0.00137 0.00047
H25 0.00018 0.00015 -0.00006
H26 -0.00016 -0.00007 0.00008
H27 -0.00102 -0.00079 -0.00025
Mg1 0.00022 -0.00014 -0.00082
Mg2 -0.00004 -0.00009 -0.00053
Mg3 -0.00036 -0.00020 0.00000
Mg4 0.00064 -0.00008 -0.00100
Mg5 -0.00026 0.00013 -0.00050
Mg6 -0.00040 -0.00057 -0.00115
Mg7 0.00091 -0.00021 0.00068
Mg8 0.00015 -0.00094 0.00136
Mg9 -0.00166 -0.01200 0.00346
K1 0.00024 -0.00030 0.00051
Rb1 -0.00001 0.00040 0.00014
Rb2 -0.00032 0.00059 -0.00032
Rb3 0.00095 -0.00025 0.00137
Rb4 0.00034 0.00032 -0.00058
Au1 -0.00845 0.03107 0.06820
Au2 0.00001 0.00018 0.00014
Au3 0.00026 0.00039 0.00011
Au4 0.00002 -0.00020 0.00000

H5 moved by 0.00682 0.00434 -0.01264; energy -85063.405438
H1 0.00002 0.00020 0.00009
H2 0.00189 -0.00077 -0.00028
H3 0.00042 0.00050 0.00003
H4 -0.00004 -0.00009 -0.00064
H5 -0.00269 0.03340 0.07112
H6 -0.00042 -0.00018 -0.00059
H7 -0.00009 -0.00010 -0.00003
H8 0.00066 0.00055 -0.00041
H9 0.00001 -0.00001 -0.00017
H10 0.00018 -0.00004 -0.00022
H11 -0.00010 -0.00058 -0.00041
H12 0.00028 -0.00007 -0.00047
H13 -0.00022 -0.00036 -0.00002
H14 -0.00736 -0.01386 0.00295
H15 -0.00030 0.00010 -0.00029
H16 0.00016 0.00044 -0.00035
H17 -0.00002 -0.00032 -0.00028
H18 -0.00016 0.00029 -0.00038
H19 0.00045 0.00031 0.00030
H20 0.00206 -0.00034 -0.00056
H21 -0.00035 -0.00023 -0.00018
H22 0.00189 -0.00270 -0.00073
H23 -0.00030 0.00011 0.00102
H24 -0.00129 0.00172 -0.00048
H25 -0.00032 -0.00040 0.00066
H26 -0.00003 0.00017 0.00041
H27 0.00070 0.00081 -0.00053
Mg1 -0.00030 -0.00016 0.00020
Mg2 -0.00033 -0.00010 0.00119
Mg3 0.00060 0.00022 0.00050
Mg4 -0.00021 -0.00045 0.00035
Mg5 -0.00015 -0.00010 0.00046
Mg6 0.00020 -0.00071 0.00036
Mg7 0.00023 -0.00014 -0.00063
Mg8 -0.00179 0.00085 -0.00134
Mg9 0.00117 0.01238 -0.00323
K1 -0.00068 -0.00041 0.00027
Rb1 0.00045 0.00010 -0.00058
Rb2 0.00044 0.00013 0.00026
Rb3 -0.00136 0.00125 -0.00057
Rb4 -0.00041 0.00027 0.00041
Au1 0.00861 -0.03232 -0.06777
Au2 -0.00169 0.00054 0.00074
Au3 0.00017 0.00034 -0.00001
Au4 0.00001 -0.00022 -0.00015

H6 moved by 0.01500 -0.00001 0.00000; energy -85063.405235
H1 0.00079 0.00129 0.00015
H2 0.00039 -0.00058 -0.00054
H3 0.00873 0.00129 -0.00014
H4 -0.00332 0.00040 0.00011
H5 0.00027 -0.00006 -0.00044
H6 -0.07784 0.00121 -0.00061
H7 0.00083 -0.00127 0.00020
H8 0.00023 -0.00006 -0.00107
H9 0.00942 -0.00049 -0.00009
H10 -0.00008 0.00056 -0.00006
H11 -0.00042 -0.00155 -0.00022
H12 0.00064 0.00254 -0.00194
H13 -0.00011 -0.00063 0.00018
H14 -0.00005 0.00045 0.00065
H15 0.00050 -0.00274 0.00167
H16 0.00067 0.00019 0.00017
H17 0.00005 -0.00031 -0.00048
H18 0.00091 0.00018 -0.00007
H19 0.00179 0.00020 0.00016
H20 0.00050 -0.00047 -0.00077
H21 -0.00054 -0.00034 -0.00018
H22 0.00183 0.00214 0.00396
H23 -0.00044 -0.00005 0.00068
H24 -0.00006 -0.00006 0.00116
H25 0.00090 -0.00161 -0.00298
H26 -0.00017 0.00012 0.00010
H27 -0.00015 0.00027 -0.00134
Mg1 -0.00544 0.00002 -0.00052
Mg2 0.02777 0.01607 0.00228
Mg3 0.03251 -0.01858 -0.00153
Mg4 -0.00097 -0.00122 0.00041
Mg5 0.00204 0.00001 0.00005
Mg6 -0.00154 0.00034 -0.00123
Mg7 -0.00073 -0.00023 0.00118
Mg8 -0.00228 -0.00041 -0.00128
Mg9 0.00263 -0.00007 -0.00005
K1 -0.00066 -0.00040 0.00132
Rb1 0.00017 0.00032 -0.00099
Rb2 0.00235 0.00066 0.00028
Rb3 -0.00004 0.00074 0.00060
Rb4 -0.00120 0.00148 0.00021
Au1 0.00036 -0.00019 0.00021
Au2 -0.00083 0.00072 0.00064
Au3 0.00043 0.00004 0.00041
Au4 0.00015 0.00007 -0.00027

H6 moved by -0.01500 0.00001 0.00000; energy -85063.405242
H1 -0.00095 -0.00104 0.00033
H2 0.00042 -0.00037 -0.00071
H3 -0.00839 -0.00031 0.00074
H4 0.00364 0.00002 0.00018
H5 0.00073 -0.00051 -0.00082
H6 0.07729 0.00174 0.00033
H7 -0.00078 0.00120 0.00014
H8 0.00069 0.00075 0.00025
H9 -0.00923 0.00058 0.00045
H10 0.00013 -0.00065 0.00011
H11 0.00027 0.00007 -0.00069
H12 -0.00034 -0.00275 0.00145
H13 0.00005 -0.00001 0.00017
H14 -0.00048 0.00016 0.00023
H15 -0.00064 0.00301 -0.00174
H16 -0.00028 0.00011 0.00008
H17 -0.00003 -0.00059 -0.00020
H18 -0.00145 -0.00011 0.00009
H19 -0.00173 0.00044 0.00040
H20 0.00037 -0.00029 -0.00043
H21 -0.00003 -0.00003 -0.00025
H22 -0.00147 -0.00144 -0.00369
H23 0.00005 0.00015 0.00079
H24 0.00012 0.00042 -0.00118
H25 -0.00105 0.00137 0.00359
H26 -0.00002 -0.00002 0.00040
H27 -0.00018 -0.00027 0.00056
Mg1 0.00537 -0.00026 -0.00008
Mg2 -0.02962 -0.01773 -0.00182
Mg3 -0.03069 0.01703 0.00184
Mg4 0.00138 0.00069 -0.00106
Mg5 -0.00245 0.00001 -0.00003
Mg6 0.00136 -0.00162 0.00046
Mg7 0.00188 -0.00011 -0.00112
Mg8 0.00061 0.00034 0.00130
Mg9 -0.00303 0.00028 0.00005
K1 0.00022 -0.00030 -0.00056
Rb1 0.00028 0.00019 0.00055
Rb2 -0.00222 0.00007 -0.00032
Rb3 -0.00038 0.00024 0.00019
Rb4 0.00112 -0.00092 -0.00038
Au1 0.00042 0.00027 0.00038
Au2 -0.00085 0.00000 0.00024
Au3 0.00000 0.00069 -0.00031
Au4 -0.00012 -0.00050 0.00011

H6 moved by -0.00060 0.01499 -0.00001; energy -85063.405348
H1 0.00093 -0.00027 0.00031
H2 0.00035 -0.00043 -0.00062
H3 -0.00062 -0.00100 0.00020
H4 -0.00041 0.01409 -0.00094
H5 0.00056 0.00026 -0.00019
H6 0.00236 -0.06280 -0.00824
H7 -0.00102 -0.00023 0.00025
H8 0.00038 0.00095 0.00057
H9 0.00028 -0.00139 0.00023
H10 0.00074 0.00134 -0.00070
H11 -0.00065 0.00234 -0.00142
H12 0.00130 0.00063 -0.00145
H13 -0.00105 0.00145 -0.00057
H14 -0.00016 0.00065 0.00048
H15 -0.00121 0.00102 -0.00141
H16 0.00019 0.00050 0.00000
H17 0.00005 -0.00048 -0.00051
H18 -0.00033 -0.00022 -0.00021
H19 0.00014 0.00021 0.00030
H20 0.00033 -0.00019 -0.00064
H21 -0.00025 0.00012 -0.00080
H22 0.00086 -0.00001 0.00157
H23 -0.00030 0.00028 0.00016
H24 -0.00028 0.00018 -0.00004
H25 -0.00090 -0.00030 0.00194
H26 -0.00007 -0.00035 0.00012
H27 0.00007 -0.00009 -0.00047
Mg1 0.00009 0.00125 -0.00017
Mg2 0.00941 0.02010 0.00202
Mg3 -0.01403 0.02377 0.00230
Mg4 -0.00117 -0.00081 0.00009
Mg5 -0.00014 -0.00151 0.00463
Mg6 0.00120 -0.00124 0.00013
Mg7 0.00115 0.00000 -0.00016
Mg8 -0.00128 -0.00051 -0.00037
Mg9 -0.00042 0.00136 -0.00101
K1 -0.00059 0.00011 0.00085
Rb1 0.00062 0.00081 0.00007
Rb2 0.00223 0.00440 0.00178
Rb3 0.00012 -0.00082 -0.00052
Rb4 0.00101 -0.00077 -0.00056
Au1 0.00039 -0.00019 0.00011
Au2 -0.00087 0.00006 0.00048
Au3 0.00040 0.00064 0.00008
Au4 0.00055 -0.00289 0.00237

H6 moved by 0.00060 -0.01499 0.00001; energy -85063.405342
H1 -0.00111 0.00054 0.00018
H2 0.00046 -0.00052 -0.00063
H3 0.00111 0.00200 0.00039
H4 0.00074 -0.01407 0.00123
H5 0.00044 -0.00082 -0.00107
H6 -0.00326 0.06376 0.00763
H7 0.00109 0.00019 0.00009
H8 0.00053 -0.00025 -0.00138
H9 -0.00026 0.00149 0.00014
H10 -0.00071 -0.00144 0.00077
H11 0.00048 -0.00375 0.00047
H12 -0.00101 -0.00081 0.00095
H13 0.00101 -0.00211 0.00095
H14 -0.00037 -0.00004 0.00038
H15 0.00108 -0.00072 0.00132
H16 0.00020 -0.00019 0.00025
H17 -0.00003 -0.00042 -0.00017
H18 -0.00022 0.00032 0.00023
H19 -0.00007 0.00044 0.00029
H20 0.00054 -0.00058 -0.00056
H21 -0.00031 -0.00048 0.00037
H22 -0.00050 0.00073 -0.00124
H23 -0.00009 -0.00017 0.00130
H24 0.00033 0.00018 0.00003
H25 0.00076 0.00007 -0.00130
H26 -0.00013 0.00044 0.00038
H27 -0.00040 0.00010 -0.00030
Mg1 -0.00017 -0.00157 -0.00045
Mg2 -0.01067 -0.02067 -0.00146
Mg3 0.01548 -0.02433 -0.00193
Mg4 0.00160 0.00025 -0.00075
Mg5 -0.00026 0.00150 -0.00470
Mg6 -0.00140 -0.00006 -0.00091
Mg7 -0.00001 -0.00035 0.00020
Mg8 -0.00038 0.00043 0.00036
Mg9 0.00002 -0.00116 0.00102
K1 0.00014 -0.00080 -0.00007
Rb1 -0.00017 -0.00029 -0.00050
Rb2 -0.00196 -0.00346 -0.00169
Rb3 -0.00056 0.00181 0.00132
Rb4 -0.00107 0.00136 0.00039
Au1 0.00039 0.00029 0.00049
Au2 -0.00081 0.00066 0.00042
Au3 0.00003 0.00010 0.00002
Au4 -0.00050 0.00239 -0.00243

H6 moved by -0.00682 -0.00434 0.01264; energy -85063.405600
H1 -0.00085 -0.00038 -0.00053
H2 0.00048 -0.00027 -0.00054
H3 -0.00444 0.00036 -0.00029
H4 0.00187 -0.00283 -0.00174
H5 0.00062 -0.00008 -0.00040
H6 0.03494 0.01196 -0.01169
H7 0.00005 0.00055 -0.00072
H8 0.00038 0.00161 0.00099
H9 -0.00365 0.00071 -0.00074
H10 -0.00022 -0.00147 0.00020
H11 0.00047 -0.00227 -0.00016
H12 -0.00201 -0.00419 0.00159
H13 0.00033 -0.00118 0.00033
H14 -0.00032 0.00033 0.00077
H15 0.00162 -0.00167 0.00038
H16 -0.00003 -0.00011 0.00042
H17 0.00000 -0.00045 -0.00037
H18 -0.00081 -0.00020 0.00018
H19 -0.00055 0.00059 0.00036
H20 0.00031 -0.00004 -0.00021
H21 -0.00009 -0.00042 0.00048
H22 0.00192 0.00139 0.00038
H23 0.00013 -0.00056 0.00188
H24 0.00031 0.00020 0.00063
H25 -0.00295 0.00254 0.00375
H26 -0.00022 0.00000 0.00043
H27 -0.00057 -0.00028 0.00106
Mg1 0.00252 -0.00026 0.00025
Mg2 -0.01447 -0.01124 0.00564
Mg3 -0.01290 0.00456 0.00777
Mg4 0.00230 0.00129 -0.00102
Mg5 -0.00112 0.00198 -0.00079
Mg6 -0.00112 0.00011 -0.00052
Mg7 0.00260 -0.00007 -0.00180
Mg8 -0.00175 -0.00020 -0.00054
Mg9 -0.00145 -0.00087 -0.00285
K1 0.00120 -0.00048 -0.00119
Rb1 -0.00081 0.00011 -0.00165
Rb2 -0.00110 -0.00022 0.00054
Rb3 -0.00003 0.00080 0.00087
Rb4 0.00054 -0.00038 0.00017
Au1 0.00040 -0.00015 0.00024
Au2 -0.00107 -0.00062 0.00020
Au3 -0.00007 0.00027 0.00012
Au4 -0.00039 0.00155 -0.00193

H6 moved by 0.00682 0.00434 -0.01264; energy -85063.405606
H1 0.00069 0.00064 0.00101
H2 0.00033 -0.00068 -0.00072
H3 0.00489 0.00065 0.00086
H4 -0.00153 0.00320 0.00200
H5 0.00038 -0.00049 -0.00086
H6 -0.03490 -0.01152 0.01118
H7 0.00002 -0.00061 0.00106
H8 0.00054 -0.00090 -0.00181
H9 0.00371 -0.00062 0.00112
H10 0.00027 0.00136 -0.00015
H11 -0.00063 0.00081 -0.00076
H12 0.00226 0.00392 -0.00207
H13 -0.00039 0.00054 0.00003
H14 -0.00021 0.00028 0.00010
H15 -0.00175 0.00195 -0.00047
H16 0.00041 0.00041 -0.00017
H17 0.00002 -0.00046 -0.00031
H18 0.00026 0.00029 -0.00017
H19 0.00062 0.00006 0.00022
H20 0.00057 -0.00072 -0.00099
H21 -0.00047 0.00004 -0.00091
H22 -0.00156 -0.00067 -0.00006
H23 -0.00053 0.00068 -0.00045
H24 -0.00026 0.00016 -0.00065
H25 0.00286 -0.00283 -0.00318
H26 0.00002 0.00010 0.00008
H27 0.00024 0.00029 -0.00185
Mg1 -0.00259 -0.00004 -0.00088
Mg2 0.01360 0.01070 -0.00526
Mg3 0.01315 -0.00458 -0.00713
Mg4 -0.00185 -0.00182 0.00038
Mg5 0.00068 -0.00194 0.00079
Mg6 0.00094 -0.00139 -0.00025
Mg7 -0.00147 -0.00029 0.00185
Mg8 0.00008 0.00012 0.00054
Mg9 0.00108 0.00109 0.00288
K1 -0.00163 -0.00023 0.00195
Rb1 0.00125 0.00041 0.00120
Rb2 0.00121 0.00093 -0.00058
Rb3 -0.00039 0.00020 -0.00008
Rb4 -0.00062 0.00097 -0.00033
Au1 0.00038 0.00024 0.00035
Au2 -0.00061 0.00134 0.00069
Au3 0.00051 0.00047 -0.00003
Au4 0.00044 -0.00203 0.00183

H7 moved by 0.01500 -0.00001 0.00000; energy -85063.405360
H1 0.00506 0.00049 0.00125
H2 0.00048 -0.00031 -0.00075
H3 0.00104 0.00156 0.00033
H4 0.00479 -0.00011 -0.00065
H5 0.00064 -0.00010 -0.00035
H6 0.00059 -0.00101 -0.00022
H7 -0.06132 -0.00479 -0.00266
H8 0.00054 0.00012 -0.00037
H9 -0.00329 0.00021 0.00011
H10 0.00124 -0.00009 0.00006
H11 -0.00003 -0.00065 -0.00039
H12 0.00287 -0.00001 -0.00017
H13 0.00076 0.00128 -0.00165
H14 -0.00035 0.00043 0.00062
H15 0.00371 -0.00114 -0.00699
H16 0.00081 -0.00130 0.00197
H17 -0.00010 -0.00045 -0.00042
H18 0.00382 0.00077 0.00717
H19 0.00099 0.00206 -0.00299
H20 0.00033 -0.00030 -0.00051
H21 0.00043 0.00037 -0.00192
H22 0.00147 0.00051 0.00002
H23 -0.00020 0.00007 0.00099
H24 -0.00072 0.00015 -0.00007
H25 0.00126 -0.00218 0.00435
H26 -0.00017 -0.00002 0.00022
H27 0.00068 -0.00055 0.00141
Mg1 0.01681 0.00841 0.00115
Mg2 -0.00438 -0.00023 0.00038
Mg3 0.01591 -0.00665 -0.00136
Mg4 -0.00281 0.00135 -0.00226
Mg5 -0.00311 -0.00130 0.00172
Mg6 0.01072 -0.00047 -0.00043
Mg7 0.00250 -0.00008 0.00009
Mg8 -0.00160 0.00014 0.00161
Mg9 -0.00142 0.00054 -0.00140
K1 -0.00049 -0.00088 -0.00018
Rb1 0.00026 0.00045 0.00016
Rb2 0.00022 0.00042 0.00003
Rb3 0.00240 0.00251 0.00206
Rb4 -0.00026 0.00047 -0.00009
Au1 0.00042 -0.00011 0.00014
Au2 -0.00084 0.00025 0.00004
Au3 0.00016 0.00041 0.00018
Au4 0.00018 -0.00027 -0.00022

H7 moved by -0.01500 0.00001 0.00000; energy -85063.405359
H1 -0.00515 -0.00022 -0.00074
H2 0.00033 -0.00064 -0.00051
H3 -0.00060 -0.00055 0.00027
H4 -0.00454 0.00036 0.00097
H5 0.00035 -0.00047 -0.00092
H6 -0.00102 0.00104 -0.00042
H7 0.06139 0.00269 0.00306
H8 0.00038 0.00058 -0.00045
H9 0.00337 -0.00024 0.00024
H10 -0.00120 -0.00002 0.00001
H11 -0.00013 -0.00083 -0.00052
H12 -0.00258 -0.00019 -0.00031
H13 -0.00078 -0.00193 0.00202
H14 -0.00018 0.00017 0.00025
H15 -0.00380 0.00143 0.00696
H16 -0.00045 0.00161 -0.00171
H17 0.00012 -0.00046 -0.00025
H18 -0.00440 -0.00067 -0.00711
H19 -0.00093 -0.00140 0.00355
H20 0.00054 -0.00047 -0.00069
H21 -0.00099 -0.00074 0.00149
H22 -0.00112 0.00020 0.00027
H23 -0.00019 0.00004 0.00048
H24 0.00077 0.00021 0.00004
H25 -0.00138 0.00195 -0.00376
H26 -0.00003 0.00012 0.00028
H27 -0.00101 0.00056 -0.00219
Mg1 -0.01595 -0.00764 -0.00176
Mg2 0.00401 0.00000 0.00029
Mg3 -0.01662 0.00770 0.00188
Mg4 0.00325 -0.00187 0.00158
Mg5 0.00268 0.00133 -0.00178
Mg6 -0.01092 -0.00078 -0.00044
Mg7 -0.00136 -0.00027 -0.00005
Mg8 -0.00006 -0.00022 -0.00159
Mg9 0.00102 -0.00033 0.00143
K1 0.00005 0.00018 0.00095
Rb1 0.00019 0.00006 -0.00060
Rb2 -0.00010 0.00030 -0.00007
Rb3 -0.00283 -0.00155 -0.00131
Rb4 0.00019 0.00013 -0.00007
Au1 0.00037 0.00020 0.00045
Au2 -0.00084 0.00047 0.00085
Au3 0.00027 0.00034 -0.00009
Au4 -0.00015 -0.00016 0.00006

H7 moved by -0.00060 0.01499 -0.00001; energy -85063.405335
H1 -0.00065 -0.00111 0.00028
H2 0.00041 -0.00042 -0.00066
H3 0.00126 0.00005 0.00038
H4 0.00020 -0.00100 0.00033
H5 0.00047 -0.00025 -0.00056
H6 -0.00149 -0.00021 -0.00039
H7 -0.00113 -0.06496 0.00232
H8 0.00047 0.00052 -0.00052
H9 -0.00042 0.01410 0.00231
H10 0.00012 -0.00036 -0.00024
H11 -0.00004 -0.00049 -0.00041
H12 0.00003 -0.00049 -0.00042
H13 0.00362 0.00130 -0.00304
H14 -0.00022 0.00074 0.00074
H15 -0.00081 -0.00157 0.00169
H16 -0.00309 0.00170 -0.00313
H17 0.00002 0.00044 -0.00039
H18 0.00014 -0.00177 0.00120
H19 0.00135 0.00069 -0.00173
H20 0.00044 -0.00045 -0.00052
H21 -0.00013 -0.00053 -0.00117
H22 0.00018 0.00016 -0.00019
H23 -0.00029 0.00009 0.00076
H24 0.00006 -0.00012 -0.00114
H25 -0.00183 0.00047 -0.00238
H26 -0.00003 0.00043 -0.00004
H27 -0.00051 -0.00019 -0.00165
Mg1 0.00581 0.01771 -0.00013
Mg2 0.00001 0.00119 0.00041
Mg3 -0.00642 0.01826 0.00052
Mg4 0.00154 0.00174 0.00059
Mg5 -0.00125 0.00232 0.00073
Mg6 -0.00030 0.00855 -0.00215
Mg7 0.00038 0.00027 0.00214
Mg8 -0.00158 0.00039 0.00127
Mg9 0.00096 0.00014 0.00145
K1 -0.00022 -0.00040 0.00015
Rb1 0.00013 0.00023 -0.00039
Rb2 0.00047 -0.00122 -0.00040
Rb3 0.00292 0.00604 0.00351
Rb4 -0.00029 -0.00085 -0.00035
Au1 0.00047 -0.00025 0.00035
Au2 -0.00092 0.00002 0.00029
Au3 -0.00003 -0.00076 0.00070
Au4 0.00017 -0.00013 -0.00013

H7 moved by 0.00060 -0.01499 0.00001; energy -85063.405341
H1 0.00046 0.00138 0.00020
H2 0.00039 -0.00053 -0.00059
H3 -0.00081 0.00094 0.00022
H4 0.00015 0.00125 -0.00004
H5 0.00053 -0.00031 -0.00070
H6 0.00104 0.00022 -0.00025
H7 0.00149 0.06387 -0.00206
H8 0.00045 0.00018 -0.00030
H9 0.00049 -0.01375 -0.00191
H10 -0.00008 0.00027 0.00030
H11 -0.00012 -0.00099 -0.00051
H12 0.00025 0.00029 -0.00008
H13 -0.00371 -0.00197 0.00345
H14 -0.00031 -0.00013 0.00013
H15 0.00074 0.00183 -0.00184
H16 0.00352 -0.00141 0.00343
H17 0.00000 -0.00133 -0.00030
H18 -0.00075 0.00185 -0.00126
H19 -0.00129 -0.00004 0.00231
H20 0.00044 -0.00031 -0.00069
H21 -0.00044 0.00017 0.00074
H22 0.00017 0.00055 0.00049
H23 -0.00010 0.00001 0.00070
H24 -0.00001 0.00049 0.00112
H25 0.00170 -0.00072 0.00301
H26 -0.00016 -0.00034 0.00053
H27 0.00018 0.00020 0.00087
Mg1 -0.00509 -0.01748 -0.00050
Mg2 -0.00038 -0.00136 0.00025
Mg3 0.00574 -0.01758 -0.00001
Mg4 -0.00111 -0.00232 -0.00125
Mg5 0.00084 -0.00234 -0.00077
Mg6 0.00010 -0.00992 0.00164
Mg7 0.00076 -0.00061 -0.00209
Mg8 -0.00008 -0.00047 -0.00127
Mg9 -0.00136 0.00006 -0.00144
K1 -0.00022 -0.00029 0.00063
Rb1 0.00031 0.00029 -0.00004
Rb2 -0.00034 0.00194 0.00035
Rb3 -0.00350 -0.00524 -0.00291
Rb4 0.00021 0.00144 0.00019
Au1 0.00032 0.00034 0.00024
Au2 -0.00075 0.00070 0.00060
Au3 0.00046 0.00147 -0.00058
Au4 -0.00014 -0.00029 -0.00003

H7 moved by -0.00682 -0.00434 0.01264; energy -85063.405397
H1 -0.00318 0.00039 -0.00121
H2 0.00028 -0.00063 -0.00048
H3 -0.00041 0.00028 -0.00048
H4 -0.00138 0.00067 -0.00041
H5 0.00060 -0.00015 -0.00042
H6 -0.00020 0.00062 -0.00120
H7 0.02630 0.02226 -0.04556
H8 0.00042 0.00088 -0.00036
H9 0.00168 -0.00461 -0.00243
H10 -0.00065 0.00000 0.00016
H11 -0.00006 -0.00070 -0.00057
H12 -0.00111 -0.00014 -0.00041
H13 -0.00331 -0.00289 0.00274
H14 -0.00026 0.00034 0.00049
H15 -0.00730 0.00304 0.00742
H16 0.00237 -0.00075 0.00079
H17 0.00003 -0.00069 -0.00036
H18 0.00344 0.00156 0.00115
H19 -0.00301 -0.00233 0.00481
H20 0.00044 -0.00062 -0.00050
H21 -0.00112 -0.00111 0.00270
H22 -0.00062 0.00024 0.00066
H23 -0.00012 -0.00001 0.00088
H24 0.00032 -0.00034 0.00162
H25 0.00317 -0.00176 0.00272
H26 -0.00006 -0.00029 0.00072
H27 0.00004 -0.00041 0.00110
Mg1 -0.00777 -0.00908 0.00641
Mg2 0.00172 -0.00032 0.00105
Mg3 -0.00703 -0.00200 0.00870
Mg4 -0.00070 -0.00055 0.00085
Mg5 0.00339 0.00100 -0.00065
Mg6 -0.00506 -0.00598 0.01531
Mg7 0.00006 0.00099 -0.00405
Mg8 0.00085 -0.00017 -0.00275
Mg9 -0.00166 0.00036 -0.00181
K1 -0.00040 -0.00064 0.00026
Rb1 0.00042 -0.00018 -0.00088
Rb2 -0.00009 0.00089 0.00023
Rb3 0.00005 0.00115 0.00242
Rb4 0.00009 0.00073 0.00008
Au1 0.00051 0.00010 0.00011
Au2 -0.00102 0.00032 0.00127
Au3 0.00021 0.00092 -0.00020
Au4 0.00012 -0.00038 0.00006

H7 moved by 0.00682 0.00434 -0.01264; energy -85063.405400
H1 0.00302 -0.00013 0.00170
H2 0.00053 -0.00032 -0.00077
H3 0.00086 0.00073 0.00109
H4 0.00174 -0.00042 0.00070
H5 0.00040 -0.00043 -0.00085
H6 -0.00024 -0.00060 0.00055
H7 -0.02681 -0.02201 0.04410
H8 0.00049 -0.00019 -0.00046
H9 -0.00162 0.00461 0.00281
H10 0.00068 -0.00010 -0.00010
H11 -0.00010 -0.00078 -0.00034
H12 0.00138 -0.00006 -0.00009
H13 0.00322 0.00220 -0.00234
H14 -0.00027 0.00026 0.00038
H15 0.00709 -0.00269 -0.00741
H16 -0.00198 0.00106 -0.00054
H17 -0.00001 -0.00022 -0.00032
H18 -0.00402 -0.00146 -0.00120
H19 0.00314 0.00305 -0.00430
H20 0.00043 -0.00014 -0.00070
H21 0.00054 0.00074 -0.00313
H22 0.00099 0.00047 -0.00037
H23 -0.00027 0.00012 0.00058
H24 -0.00025 0.00070 -0.00164
H25 -0.00333 0.00153 -0.00210
H26 -0.00014 0.00039 -0.00022
H27 -0.00038 0.00042 -0.00189
Mg1 0.00817 0.00920 -0.00690
Mg2 -0.00210 0.00014 -0.00039
Mg3 0.00732 0.00198 -0.00826
Mg4 0.00116 0.00000 -0.00151
Mg5 -0.00379 -0.00098 0.00063
Mg6 0.00496 0.00399 -0.01446
Mg7 0.00112 -0.00136 0.00413
Mg8 -0.00253 0.00011 0.00277
Mg9 0.00125 -0.00015 0.00184
K1 -0.00003 -0.00006 0.00051
Rb1 0.00002 0.00069 0.00043
Rb2 0.00020 -0.00016 -0.00027
Rb3 -0.00045 -0.00013 -0.00159
Rb4 -0.00016 -0.00014 -0.00024
Au1 0.00027 -0.00001 0.00048
Au2 -0.00066 0.00039 -0.00039
Au3 0.00022 -0.00018 0.00029
Au4 -0.00009 -0.00005 -0.00022

H8 moved by 0.01500 -0.00001 0.00000; energy -85063.405658
H1 -0.00010 0.00032 0.00045
H2 0.00547 0.00602 0.00328
H3 0.00038 0.00081 0.00088
H4 0.00010 0.00008 0.00015
H5 0.00089 -0.00014 -0.00061
H6 -0.00045 -0.00007 -0.00058
H7 0.00012 -0.00002 0.00017
H8 -0.02201 -0.01147 -0.00334
H9 0.00026 0.00006 0.00005
H10 -0.00013 -0.00003 0.00008
H11 -0.00016 -0.00079 -0.00050
H12 -0.00012 0.00003 -0.00008
H13 -0.00009 -0.00021 0.00017
H14 -0.00019 0.00027 0.00048
H15 -0.00002 -0.00002 -0.00019
H16 0.00039 0.00020 0.00010
H17 0.00016 -0.00050 -0.00052
H18 -0.00002 0.00026 0.00021
H19 0.00002 0.00073 0.00055
H20 0.00295 -0.00571 -0.00268
H21 -0.00046 -0.00039 -0.00024
H22 0.00027 0.00047 0.00028
H23 -0.00002 0.00006 0.00057
H24 0.00025 0.00044 -0.00008
H25 0.00012 -0.00022 0.00008
H26 -0.00023 0.00003 0.00007
H27 0.00014 -0.00030 -0.00038
Mg1 -0.00035 -0.00031 -0.00069
Mg2 0.00023 -0.00033 -0.00016
Mg3 0.00001 0.00018 0.00067
Mg4 0.00017 -0.00037 -0.00061
Mg5 0.00029 0.00008 -0.00007
Mg6 -0.00055 -0.00076 -0.00023
Mg7 0.00138 0.00006 0.00059
Mg8 0.00019 -0.00054 0.00023
Mg9 -0.00079 -0.00006 0.00013
K1 0.00593 0.00454 -0.00001
Rb1 0.00257 -0.00118 0.00077
Rb2 0.00289 0.00139 -0.00169
Rb3 -0.00038 0.00063 0.00107
Rb4 -0.00011 0.00072 -0.00060
Au1 0.00056 -0.00006 0.00027
Au2 -0.00001 0.00572 0.00196
Au3 0.00029 0.00051 0.00000
Au4 0.00016 -0.00011 -0.00003

H8 moved by -0.01500 0.00001 0.00000; energy -85063.405643
H1 -0.00007 -0.00006 0.00003
H2 -0.00463 -0.00689 -0.00449
H3 0.00007 0.00018 -0.00029
H4 0.00023 0.00016 0.00015
H5 0.00011 -0.00043 -0.00065
H6 0.00000 0.00009 -0.00007
H7 -0.00005 -0.00004 0.00016
H8 0.02316 0.01296 0.00287
H9 -0.00018 0.00004 0.00030
H10 0.00017 -0.00007 -0.00001
H11 0.00000 -0.00068 -0.00042
H12 0.00041 -0.00023 -0.00042
H13 0.00004 -0.00043 0.00020
H14 -0.00034 0.00034 0.00039
H15 -0.00010 0.00030 0.00012
H16 0.00000 0.00011 0.00015
H17 -0.00014 -0.00041 -0.00017
H18 -0.00053 -0.00017 -0.00020
H19 0.00003 -0.00012 0.00000
H20 -0.00205 0.00499 0.00150
H21 -0.00012 -0.00001 -0.00018
H22 0.00007 0.00023 0.00001
H23 -0.00037 0.00004 0.00089
H24 -0.00020 -0.00008 0.00006
H25 -0.00025 -0.00002 0.00053
H26 0.00004 0.00006 0.00043
H27 -0.00046 0.00031 -0.00040
Mg1 0.00027 0.00001 0.00010
Mg2 -0.00059 0.00015 0.00083
Mg3 0.00023 -0.00015 -0.00016
Mg4 0.00025 -0.00016 -0.00004
Mg5 -0.00070 -0.00005 0.00001
Mg6 0.00036 -0.00053 -0.00055
Mg7 -0.00029 -0.00039 -0.00055
Mg8 -0.00180 0.00044 -0.00024
Mg9 0.00039 0.00027 -0.00011
K1 -0.00660 -0.00548 0.00081
Rb1 -0.00204 0.00161 -0.00117
Rb2 -0.00267 -0.00062 0.00154
Rb3 -0.00005 0.00036 -0.00028
Rb4 0.00001 -0.00013 0.00043
Au1 0.00021 0.00015 0.00032
Au2 -0.00187 -0.00554 -0.00140
Au3 0.00014 0.00023 0.00010
Au4 -0.00013 -0.00032 -0.00013

H8 moved by -0.00060 0.01499 -0.00001; energy -85063.405209
H1 0.00026 0.00044 0.00109
H2 0.00072 0.00213 0.00209
H3 0.00095 0.00100 0.00171
H4 -0.00001 0.00056 0.00059
H5 0.00069 -0.00051 -0.00084
H6 -0.00062 0.00060 0.00115
H7 -0.00020 0.00013 0.00074
H8 -0.01119 -0.08304 -0.03871
H9 -0.00042 0.00073 0.00053
H10 -0.00005 0.00045 0.00000
H11 -0.00013 -0.00093 -0.00038
H12 0.00049 0.00135 0.00035
H13 -0.00001 -0.00023 0.00009
H14 -0.00029 -0.00005 0.00030
H15 -0.00030 0.00088 0.00009
H16 0.00017 0.00017 0.00009
H17 0.00010 -0.00059 -0.00037
H18 -0.00011 0.00051 0.00035
H19 0.00067 0.00474 0.00327
H20 -0.00021 0.00579 0.00429
H21 0.00008 0.00171 -0.00147
H22 0.00089 0.00078 0.00059
H23 -0.00016 0.00044 0.00069
H24 0.00039 0.00068 -0.00031
H25 -0.00122 0.00081 0.00112
H26 -0.00033 0.00100 0.00007
H27 -0.00077 0.00091 -0.00079
Mg1 -0.00003 -0.00045 -0.00285
Mg2 -0.00109 -0.00118 -0.00171
Mg3 0.00097 -0.00082 -0.00092
Mg4 -0.00020 -0.00111 -0.00034
Mg5 0.00014 -0.00096 0.00063
Mg6 -0.00003 -0.00105 -0.00032
Mg7 0.00262 -0.00337 0.00205
Mg8 -0.00232 0.00055 0.00318
Mg9 -0.00005 -0.00064 0.00008
K1 0.00289 0.00279 0.00017
Rb1 -0.00024 0.00142 -0.00040
Rb2 0.00227 0.00189 -0.00154
Rb3 0.00031 0.00159 0.00011
Rb4 -0.00057 0.00150 -0.00047
Au1 0.00049 0.00002 0.00067
Au2 0.00525 0.05850 0.02654
Au3 0.00029 0.00072 -0.00067
Au4 -0.00014 0.00014 -0.00053

H8 moved by 0.00060 -0.01499 0.00001; energy -85063.405219
H1 -0.00044 -0.00018 -0.00061
H2 0.00009 -0.00315 -0.00334
H3 -0.00050 0.00000 -0.00112
H4 0.00034 -0.00032 -0.00030
H5 0.00030 -0.00006 -0.00043
H6 0.00017 -0.00058 -0.00181
H7 0.00027 -0.00019 -0.00040
H8 0.01152 0.07975 0.03467
H9 0.00049 -0.00064 -0.00016
H10 0.00009 -0.00057 0.00007
H11 -0.00003 -0.00055 -0.00053
H12 -0.00021 -0.00159 -0.00085
H13 -0.00005 -0.00043 0.00028
H14 -0.00024 0.00067 0.00058
H15 0.00017 -0.00062 -0.00017
H16 0.00022 0.00013 0.00016
H17 -0.00008 -0.00031 -0.00031
H18 -0.00044 -0.00043 -0.00034
H19 -0.00061 -0.00408 -0.00270
H20 0.00104 -0.00658 -0.00546
H21 -0.00066 -0.00216 0.00105
H22 -0.00055 -0.00007 -0.00031
H23 -0.00023 -0.00034 0.00077
H24 -0.00035 -0.00033 0.00029
H25 0.00109 -0.00105 -0.00051
H26 0.00013 -0.00092 0.00043
H27 0.00044 -0.00092 0.00001
Mg1 -0.00005 0.00016 0.00223
Mg2 0.00073 0.00101 0.00240
Mg3 -0.00073 0.00086 0.00143
Mg4 0.00064 0.00060 -0.00031
Mg5 -0.00056 0.00102 -0.00071
Mg6 -0.00016 -0.00022 -0.00046
Mg7 -0.00156 0.00316 -0.00193
Mg8 0.00079 -0.00051 -0.00308
Mg9 -0.00035 0.00087 -0.00005
K1 -0.00350 -0.00360 0.00062
Rb1 0.00077 -0.00098 0.00000
Rb2 -0.00213 -0.00122 0.00147
Rb3 -0.00075 -0.00060 0.00070
Rb4 0.00047 -0.00092 0.00028
Au1 0.00030 0.00008 -0.00008
Au2 -0.00624 -0.05364 -0.02263
Au3 0.00014 0.00002 0.00076
Au4 0.00018 -0.00057 0.00038

H8 moved by -0.00682 -0.00434 0.01264; energy -85063.405673
H1 -0.00007 0.00010 0.00007
H2 -0.00105 -0.00096 -0.00350
H3 0.00061 0.00080 0.00037
H4 0.00009 0.00039 0.00011
H5 0.00040 -0.00051 -0.00058
H6 -0.00056 0.00068 0.00073
H7 0.00010 -0.00018 0.00004
H8 0.01157 -0.00119 -0.01659
H9 -0.00015 -0.00026 0.00068
H10 0.00001 -0.00051 -0.00037
H11 -0.00016 -0.00053 0.00000
H12 0.00014 0.00013 -0.00077
H13 0.00001 -0.00072 -0.00014
H14 -0.00033 0.00041 0.00021
H15 0.00001 0.00042 -0.00055
H16 0.00027 -0.00007 -0.00002
H17 0.00001 -0.00028 0.00044
H18 -0.00033 -0.00011 -0.00031
H19 0.00008 -0.00037 0.00053
H20 -0.00013 0.00389 -0.00146
H21 0.00023 0.00256 -0.00071
H22 0.00029 0.00038 0.00043
H23 -0.00027 0.00030 0.00102
H24 0.00028 0.00020 -0.00004
H25 -0.00035 -0.00017 0.00063
H26 -0.00020 0.00007 0.00066
H27 -0.00059 0.00022 -0.00056
Mg1 -0.00043 -0.00014 -0.00016
Mg2 -0.00049 -0.00098 0.00006
Mg3 0.00079 -0.00047 0.00015
Mg4 0.00012 0.00002 0.00027
Mg5 -0.00006 0.00011 0.00161
Mg6 -0.00014 -0.00038 -0.00001
Mg7 0.00157 0.00042 -0.00206
Mg8 -0.00181 0.00170 -0.00239
Mg9 0.00001 0.00020 -0.00040
K1 -0.00527 -0.00467 0.00145
Rb1 0.00039 -0.00090 0.00063
Rb2 -0.00306 -0.00074 0.00308
Rb3 0.00030 0.00009 -0.00074
Rb4 -0.00087 0.00039 0.00009
Au1 0.00023 0.00026 0.00019
Au2 -0.00116 0.00108 0.01808
Au3 -0.00020 -0.00015 0.00010
Au4 0.00016 -0.00051 -0.00027

H8 moved by 0.00682 0.00434 -0.01264; energy -85063.405690
H1 -0.00010 0.00016 0.00041
H2 0.00185 -0.00004 0.00222
H3 -0.00017 0.00020 0.00022
H4 0.00024 -0.00015 0.00019
H5 0.00059 -0.00006 -0.00069
H6 0.00011 -0.00066 -0.00139
H7 -0.00002 0.00011 0.00030
H8 -0.01078 0.00233 0.01647
H9 0.00024 0.00035 -0.00032
H10 0.00003 0.00042 0.00043
H11 0.00000 -0.00095 -0.00093
H12 0.00014 -0.00033 0.00027
H13 -0.00006 0.00008 0.00051
H14 -0.00019 0.00020 0.00067
H15 -0.00013 -0.00014 0.00047
H16 0.00012 0.00038 0.00027
H17 0.00001 -0.00063 -0.00112
H18 -0.00021 0.00020 0.00032
H19 -0.00003 0.00097 0.00001
H20 0.00100 -0.00468 0.00022
H21 -0.00080 -0.00294 0.00030
H22 0.00005 0.00032 -0.00014
H23 -0.00012 -0.00020 0.00043
H24 -0.00023 0.00015 0.00002
H25 0.00022 -0.00007 -0.00002
H26 0.00001 0.00001 -0.00017
H27 0.00026 -0.00021 -0.00022
Mg1 0.00034 -0.00016 -0.00043
Mg2 0.00013 0.00080 0.00061
Mg3 -0.00055 0.00051 0.00036
Mg4 0.00031 -0.00056 -0.00093
Mg5 -0.00035 -0.00010 -0.00166
Mg6 -0.00006 -0.00091 -0.00077
Mg7 -0.00048 -0.00073 0.00209
Mg8 0.00019 -0.00178 0.00237
Mg9 -0.00041 0.00002 0.00042
K1 0.00470 0.00386 -0.00072
Rb1 0.00004 0.00143 -0.00109
Rb2 0.00342 0.00154 -0.00331
Rb3 -0.00072 0.00089 0.00153
Rb4 0.00079 0.00021 -0.00026
Au1 0.00056 -0.00017 0.00040
Au2 -0.00047 -0.00065 -0.01748
Au3 0.00063 0.00089 0.00000
Au4 -0.00013 0.00008 0.00012

H9 moved by 0.01500 -0.00001 0.00000; energy -85063.405257
H1 0.00076 -0.00104 0.00024
H2 0.00051 -0.00031 -0.00071
H3 0.00866 -0.00040 0.00007
H4 0.00091 0.00131 0.00014
H5 0.00071 0.00015 -0.00033
H6 0.00904 0.00065 0.00055
H7 -0.00330 -0.00054 0.00013
H8 0.00067 -0.00010 -0.00067
H9 -0.07513 -0.00019 0.00111
H10 0.00053 -0.00002 0.00005
H11 -0.00001 -0.00087 -0.00028
H12 0.00135 -0.00025 -0.00020
H13 -0.00003 0.00006 0.00023
H14 -0.00046 0.00083 0.00112
H15 0.00036 0.00360 -0.00198
H16 0.00008 -0.00051 0.00019
H17 -0.00044 0.00011 -0.00050
H18 0.00012 -0.00287 0.00166
H19 0.00155 -0.00136 -0.00388
H20 0.00032 -0.00023 -0.00050
H21 -0.00018 0.00002 -0.00125
H22 0.00171 0.00045 0.00027
H23 -0.00025 -0.00002 0.00095
H24 -0.00014 0.00028 -0.00003
H25 0.00058 0.00106 0.00317
H26 -0.00030 -0.00001 0.00047
H27 -0.00009 -0.00026 0.00052
Mg1 0.02857 -0.01649 -0.00358
Mg2 -0.00549 -0.00017 0.00068
Mg3 0.03073 0.01745 0.00342
Mg4 -0.00098 0.00062 -0.00101
Mg5 -0.00188 -0.00091 0.00070
Mg6 0.00236 -0.00062 -0.00057
Mg7 0.00282 -0.00005 0.00015
Mg8 -0.00206 0.00050 0.00140
Mg9 -0.00131 -0.00001 -0.00108
K1 -0.00083 -0.00028 -0.00076
Rb1 0.00012 0.00018 0.00067
Rb2 0.00180 0.00098 0.00023
Rb3 -0.00002 0.00037 0.00016
Rb4 -0.00129 -0.00138 -0.00040
Au1 0.00017 -0.00038 0.00002
Au2 -0.00081 0.00016 -0.00005
Au3 0.00043 0.00038 -0.00004
Au4 0.00013 0.00012 -0.00050

H9 moved by -0.01500 0.00001 0.00000; energy -85063.405256
H1 -0.00095 0.00129 0.00024
H2 0.00030 -0.00064 -0.00055
H3 -0.00810 0.00138 0.00053
H4 -0.00056 -0.00107 0.00016
H5 0.00028 -0.00072 -0.00094
H6 -0.00960 -0.00064 -0.00121
H7 0.00336 0.00065 0.00020
H8 0.00024 0.00080 -0.00014
H9 0.07523 0.00312 -0.00014
H10 -0.00048 -0.00008 0.00001
H11 -0.00014 -0.00060 -0.00064
H12 -0.00106 0.00004 -0.00028
H13 -0.00001 -0.00070 0.00013
H14 -0.00007 -0.00022 -0.00025
H15 -0.00047 -0.00332 0.00190
H16 0.00030 0.00083 0.00006
H17 0.00046 -0.00103 -0.00017
H18 -0.00067 0.00295 -0.00164
H19 -0.00151 0.00200 0.00444
H20 0.00056 -0.00054 -0.00070
H21 -0.00039 -0.00039 0.00082
H22 -0.00136 0.00025 0.00001
H23 -0.00014 0.00012 0.00051
H24 0.00019 0.00008 0.00001
H25 -0.00069 -0.00130 -0.00256
H26 0.00011 0.00010 0.00003
H27 -0.00024 0.00027 -0.00130
Mg1 -0.02716 0.01477 0.00266
Mg2 0.00511 0.00004 0.00000
Mg3 -0.03196 -0.01896 -0.00324
Mg4 0.00143 -0.00115 0.00036
Mg5 0.00145 0.00094 -0.00074
Mg6 -0.00255 -0.00067 -0.00015
Mg7 -0.00167 -0.00030 -0.00012
Mg8 0.00041 -0.00058 -0.00138
Mg9 0.00090 0.00023 0.00111
K1 0.00039 -0.00042 0.00151
Rb1 0.00033 0.00033 -0.00111
Rb2 -0.00170 -0.00024 -0.00027
Rb3 -0.00041 0.00062 0.00063
Rb4 0.00121 0.00194 0.00023
Au1 0.00061 0.00047 0.00058
Au2 -0.00087 0.00056 0.00095
Au3 0.00000 0.00036 0.00013
Au4 -0.00010 -0.00056 0.00035

H9 moved by -0.00060 0.01499 -0.00001; energy -85063.405366
H1 -0.00117 -0.00010 0.00034
H2 0.00032 -0.00048 -0.00063
H3 0.00033 -0.00085 0.00017
H4 0.00118 -0.00019 0.00032
H5 0.00057 0.00055 -0.00024
H6 -0.00111 -0.00147 -0.00036
H7 0.00040 0.01381 -0.00040
H8 0.00046 0.00105 -0.00053
H9 0.00139 -0.06037 -0.00934
H10 0.00006 0.00017 -0.00004
H11 -0.00014 -0.00075 -0.00060
H12 0.00013 -0.00038 -0.00047
H13 0.00088 0.00145 -0.00049
H14 -0.00020 0.00095 0.00126
H15 0.00119 0.00114 -0.00141
H16 -0.00053 0.00180 -0.00046
H17 0.00040 0.00284 -0.00152
H18 -0.00142 0.00110 -0.00125
H19 -0.00063 -0.00005 0.00204
H20 0.00038 -0.00042 -0.00055
H21 0.00007 -0.00012 -0.00040
H22 -0.00009 0.00024 0.00012
H23 -0.00025 -0.00027 0.00056
H24 -0.00001 0.00041 -0.00049
H25 0.00057 -0.00049 0.00159
H26 -0.00002 0.00012 -0.00021
H27 -0.00045 -0.00007 -0.00059
Mg1 -0.01052 0.02017 0.00244
Mg2 0.00008 0.00123 0.00034
Mg3 0.01191 0.02277 0.00327
Mg4 0.00151 -0.00088 0.00014
Mg5 -0.00148 -0.00052 0.00044
Mg6 -0.00010 -0.00247 0.00398
Mg7 0.00054 0.00084 -0.00071
Mg8 -0.00054 -0.00068 -0.00032
Mg9 -0.00056 0.00013 0.00005
K1 0.00021 0.00021 0.00101
Rb1 -0.00022 0.00091 0.00004
Rb2 -0.00115 0.00232 0.00053
Rb3 -0.00039 -0.00062 -0.00052
Rb4 -0.00125 -0.00085 -0.00057
Au1 0.00054 -0.00064 0.00010
Au2 -0.00083 0.00048 0.00072
Au3 -0.00004 -0.00200 0.00265
Au4 -0.00003 -0.00003 -0.00004

H9 moved by 0.00060 -0.01499 0.00001; energy -85063.405360
H1 0.00100 0.00037 0.00015
H2 0.00048 -0.00047 -0.00063
H3 0.00010 0.00186 0.00042
H4 -0.00085 0.00046 -0.00002
H5 0.00043 -0.00111 -0.00102
H6 0.00071 0.00150 -0.00028
H7 -0.00034 -0.01410 0.00072
H8 0.00046 -0.00035 -0.00029
H9 -0.00126 0.06143 0.00991
H10 -0.00002 -0.00027 0.00010
H11 -0.00002 -0.00073 -0.00032
H12 0.00016 0.00019 -0.00003
H13 -0.00094 -0.00211 0.00087
H14 -0.00033 -0.00035 -0.00039
H15 -0.00131 -0.00083 0.00132
H16 0.00093 -0.00150 0.00073
H17 -0.00037 -0.00367 0.00081
H18 0.00088 -0.00100 0.00126
H19 0.00067 0.00072 -0.00143
H20 0.00050 -0.00035 -0.00066
H21 -0.00064 -0.00025 -0.00002
H22 0.00044 0.00048 0.00018
H23 -0.00014 0.00037 0.00091
H24 0.00006 -0.00004 0.00047
H25 -0.00069 0.00026 -0.00096
H26 -0.00018 -0.00002 0.00071
H27 0.00012 0.00008 -0.00018
Mg1 0.01149 -0.02098 -0.00325
Mg2 -0.00045 -0.00144 0.00033
Mg3 -0.01265 -0.02319 -0.00295
Mg4 -0.00109 0.00033 -0.00080
Mg5 0.00107 0.00052 -0.00048
Mg6 -0.00009 0.00116 -0.00479
Mg7 0.00060 -0.00119 0.00075
Mg8 -0.00112 0.00059 0.00031
Mg9 0.00016 0.00007 -0.00004
K1 -0.00065 -0.00091 -0.00023
Rb1 0.00066 -0.00039 -0.00048
Rb2 0.00116 -0.00143 -0.00050
Rb3 -0.00003 0.00161 0.00132
Rb4 0.00116 0.00145 0.00041
Au1 0.00024 0.00073 0.00050
Au2 -0.00084 0.00024 0.00017
Au3 0.00046 0.00268 -0.00246
Au4 0.00006 -0.00039 -0.00012

H9 moved by -0.00682 -0.00434 0.01264; energy -85063.405597
H1 -0.00017 0.00068 -0.00047
H2 0.00027 -0.00066 -0.00052
H3 -0.00276 0.00111 -0.00038
H4 -0.00056 -0.00036 -0.00066
H5 0.00050 0.00036 -0.00009
H6 -0.00453 0.00017 -0.00178
H7 0.00143 -0.00195 -0.00170
H8 0.00025 0.00064 0.00028
H9 0.03533 0.01055 -0.01271
H10 -0.00022 -0.00021 0.00029
H11 -0.00007 -0.00063 -0.00061
H12 -0.00040 -0.00012 -0.00014
H13 -0.00033 -0.00161 0.00025
H14 -0.00005 0.00116 0.00123
H15 -0.00224 -0.00512 0.00217
H16 0.00052 -0.00060 0.00008
H17 -0.00007 -0.00278 0.00023
H18 0.00115 -0.00136 0.00019
H19 -0.00318 0.00284 0.00441
H20 0.00041 -0.00054 -0.00054
H21 -0.00072 -0.00040 0.00148
H22 -0.00086 0.00052 0.00013
H23 -0.00001 0.00009 0.00080
H24 0.00003 -0.00018 0.00054
H25 0.00155 0.00095 0.00071
H26 -0.00007 -0.00046 0.00114
H27 0.00020 0.00001 0.00018
Mg1 -0.01250 0.00478 0.00740
Mg2 0.00211 -0.00018 0.00059
Mg3 -0.01481 -0.01103 0.00487
Mg4 -0.00060 0.00028 -0.00030
Mg5 0.00232 0.00159 -0.00082
Mg6 -0.00157 0.00130 -0.00072
Mg7 -0.00050 -0.00106 -0.00217
Mg8 0.00117 -0.00062 -0.00177
Mg9 -0.00089 -0.00009 -0.00053
K1 -0.00126 -0.00056 -0.00035
Rb1 0.00148 0.00012 -0.00224
Rb2 -0.00044 -0.00053 0.00060
Rb3 -0.00065 0.00101 0.00100
Rb4 0.00048 0.00091 0.00055
Au1 0.00076 -0.00043 -0.00025
Au2 -0.00084 0.00062 0.00130
Au3 0.00028 0.00235 -0.00194
Au4 0.00003 -0.00057 0.00027

H9 moved by 0.00682 0.00434 -0.01264; energy -85063.405594
H1 -0.00001 -0.00041 0.00096
H2 0.00054 -0.00029 -0.00073
H3 0.00320 -0.00011 0.00099
H4 0.00089 0.00061 0.00095
H5 0.00049 -0.00093 -0.00117
H6 0.00409 -0.00015 0.00111
H7 -0.00135 0.00202 0.00201
H8 0.00066 0.00006 -0.00111
H9 -0.03500 -0.01008 0.01325
H10 0.00026 0.00011 -0.00023
H11 -0.00008 -0.00085 -0.00030
H12 0.00068 -0.00008 -0.00036
H13 0.00029 0.00095 0.00011
H14 -0.00048 -0.00055 -0.00036
H15 0.00208 0.00532 -0.00222
H16 -0.00014 0.00091 0.00017
H17 0.00009 0.00191 -0.00092
H18 -0.00169 0.00146 -0.00018
H19 0.00328 -0.00224 -0.00388
H20 0.00046 -0.00023 -0.00066
H21 0.00015 0.00002 -0.00191
H22 0.00123 0.00019 0.00017
H23 -0.00038 0.00001 0.00066
H24 0.00003 0.00054 -0.00056
H25 -0.00168 -0.00118 -0.00008
H26 -0.00012 0.00056 -0.00066
H27 -0.00053 -0.00001 -0.00095
Mg1 0.01253 -0.00521 -0.00789
Mg2 -0.00248 -0.00002 0.00007
Mg3 0.01466 0.01079 -0.00466
Mg4 0.00105 -0.00081 -0.00035
Mg5 -0.00271 -0.00156 0.00079
Mg6 0.00134 -0.00258 -0.00001
Mg7 0.00167 0.00071 0.00222
Mg8 -0.00284 0.00055 0.00178
Mg9 0.00048 0.00030 0.00054
K1 0.00082 -0.00014 0.00113
Rb1 -0.00104 0.00039 0.00177
Rb2 0.00055 0.00126 -0.00064
Rb3 0.00022 -0.00002 -0.00021
Rb4 -0.00055 -0.00032 -0.00072
Au1 0.00002 0.00052 0.00084
Au2 -0.00084 0.00009 -0.00041
Au3 0.00016 -0.00167 0.00210
Au4 0.00000 0.00014 -0.00043

H10 moved by 0.01500 -0.00001 0.00000; energy -85063.405181
H1 0.00061 -0.00307 0.00207
H2 0.00022 -0.00049 -0.00035
H3 0.00017 0.00025 0.00038
H4 0.00082 0.00329 -0.00168
H5 0.00052 -0.00023 -0.00079
H6 -0.00033 0.00073 -0.00042
H7 0.00126 0.00013 0.00009
H8 0.00031 0.00027 -0.00053
H9 0.00054 0.00011 0.00019
H10 -0.08515 -0.00636 -0.00197
H11 -0.00012 -0.00125 -0.00109
H12 -0.00319 -0.00027 -0.00027
H13 0.00891 0.00081 -0.00001
H14 -0.00016 0.00034 0.00034
H15 0.00077 0.00145 0.00001
H16 0.00861 -0.00038 -0.00030
H17 0.00023 -0.00038 -0.00023
H18 0.00064 -0.00113 -0.00003
H19 0.00005 0.00013 0.00155
H20 -0.00009 -0.00013 -0.00042
H21 0.00098 0.00070 0.00338
H22 -0.00010 0.00024 0.00025
H23 0.00000 -0.00037 0.00030
H24 0.00192 0.00019 0.00007
H25 -0.00002 0.00015 -0.00087
H26 -0.00027 0.00013 0.00032
H27 0.00144 -0.00108 -0.00459
Mg1 -0.00180 0.00068 -0.00121
Mg2 0.00245 -0.00017 0.00024
Mg3 -0.00115 -0.00100 0.00109
Mg4 0.03354 -0.01791 -0.00236
Mg5 0.03330 0.02028 0.00422
Mg6 -0.00556 -0.00074 -0.00061
Mg7 0.00349 -0.00034 -0.00001
Mg8 -0.00198 0.00080 -0.00147
Mg9 -0.00169 0.00001 0.00136
K1 -0.00005 -0.00015 0.00071
Rb1 0.00005 0.00001 -0.00045
Rb2 -0.00114 0.00153 0.00008
Rb3 -0.00091 0.00056 0.00130
Rb4 0.00303 0.00237 0.00058
Au1 0.00046 0.00009 0.00032
Au2 -0.00065 -0.00004 0.00033
Au3 0.00020 0.00021 0.00002
Au4 -0.00016 0.00003 0.00045

H10 moved by -0.01500 0.00001 0.00000; energy -85063.405180
H1 -0.00076 0.00334 -0.00159
H2 0.00059 -0.00046 -0.00091
H3 0.00030 0.00074 0.00022
H4 -0.00051 -0.00304 0.00197
H5 0.00047 -0.00034 -0.00047
H6 -0.00012 -0.00072 -0.00022
H7 -0.00119 -0.00017 0.00024
H8 0.00060 0.00042 -0.00029
H9 -0.00047 -0.00001 0.00018
H10 0.08537 0.00308 0.00146
H11 -0.00004 -0.00023 0.00017
H12 0.00348 -0.00010 -0.00022
H13 -0.00884 -0.00143 0.00037
H14 -0.00037 0.00027 0.00053
H15 -0.00091 -0.00115 -0.00008
H16 -0.00832 0.00069 0.00056
H17 -0.00021 -0.00052 -0.00045
H18 -0.00117 0.00123 0.00005
H19 0.00001 0.00052 -0.00097
H20 0.00097 -0.00063 -0.00080
H21 -0.00157 -0.00106 -0.00379
H22 0.00045 0.00047 0.00006
H23 -0.00039 0.00048 0.00117
H24 -0.00187 0.00017 -0.00007
H25 -0.00012 -0.00039 0.00148
H26 0.00008 -0.00004 0.00017
H27 -0.00175 0.00110 0.00382
Mg1 0.00170 -0.00099 0.00058
Mg2 -0.00282 -0.00001 0.00037
Mg3 0.00141 0.00102 -0.00059
Mg4 -0.03491 0.01905 0.00195
Mg5 -0.03211 -0.01863 -0.00392
Mg6 0.00537 -0.00060 -0.00018
Mg7 -0.00235 0.00000 0.00009
Mg8 0.00033 -0.00088 0.00147
Mg9 0.00128 0.00020 -0.00134
K1 -0.00040 -0.00054 0.00008
Rb1 0.00040 0.00051 0.00001
Rb2 0.00127 -0.00079 -0.00013
Rb3 0.00048 0.00043 -0.00049
Rb4 -0.00310 -0.00182 -0.00075
Au1 0.00033 0.00001 0.00028
Au2 -0.00102 0.00077 0.00055
Au3 0.00023 0.00053 0.00007
Au4 0.00019 -0.00045 -0.00061

H10 moved by -0.00060 0.01499 -0.00001; energy -85063.405291
H1 -0.00138 0.00132 -0.00106
H2 0.00040 -0.00050 -0.00031
H3 -0.00087 0.00259 -0.00037
H4 0.00156 0.00112 -0.00110
H5 0.00050 -0.00059 -0.00074
H6 0.00039 0.00140 -0.00119
H7 -0.00005 -0.00036 0.00010
H8 0.00048 0.00086 -0.00076
H9 0.00005 0.00027 0.00008
H10 -0.00108 -0.07072 -0.00882
H11 -0.00033 0.00008 0.00038
H12 -0.00001 0.01348 -0.00040
H13 -0.00156 -0.00219 0.00009
H14 -0.00024 0.00037 0.00025
H15 0.00097 -0.00036 0.00008
H16 0.00070 -0.00120 0.00004
H17 0.00021 -0.00019 0.00000
H18 -0.00131 -0.00021 0.00007
H19 -0.00023 0.00009 -0.00009
H20 0.00069 0.00013 -0.00192
H21 0.00045 -0.00089 0.00089
H22 0.00022 0.00046 -0.00042
H23 -0.00030 0.00073 0.00122
H24 0.00004 -0.00002 -0.00025
H25 0.00022 -0.00026 0.00007
H26 -0.00010 0.00044 0.00073
H27 -0.00127 -0.00048 0.00108
Mg1 0.00118 -0.00082 0.00016
Mg2 -0.00005 -0.00177 0.00469
Mg3 -0.00120 -0.00055 0.00063
Mg4 -0.01765 0.02473 0.00268
Mg5 0.01417 0.02396 0.00357
Mg6 0.00022 0.00099 -0.00011
Mg7 0.00037 0.00139 -0.00039
Mg8 -0.00072 0.00110 0.00047
Mg9 0.00022 0.00021 -0.00001
K1 0.00037 -0.00144 -0.00038
Rb1 -0.00008 -0.00037 -0.00084
Rb2 0.00105 -0.00083 -0.00015
Rb3 -0.00015 0.00085 0.00032
Rb4 0.00434 0.00817 0.00218
Au1 0.00045 0.00020 0.00028
Au2 -0.00089 -0.00022 -0.00017
Au3 0.00025 0.00000 -0.00012
Au4 -0.00004 -0.00097 -0.00046

H10 moved by 0.00060 -0.01499 0.00001; energy -85063.405296
H1 0.00121 -0.00108 0.00156
H2 0.00040 -0.00044 -0.00095
H3 0.00132 -0.00159 0.00095
H4 -0.00123 -0.00089 0.00140
H5 0.00049 0.00002 -0.00052
H6 -0.00083 -0.00137 0.00053
H7 0.00012 0.00029 0.00024
H8 0.00043 -0.00016 -0.00004
H9 0.00003 -0.00017 0.00028
H10 0.00160 0.07000 0.00872
H11 0.00017 -0.00156 -0.00131
H12 0.00030 -0.01345 -0.00007
H13 0.00149 0.00154 0.00028
H14 -0.00029 0.00024 0.00062
H15 -0.00109 0.00063 -0.00016
H16 -0.00027 0.00150 0.00021
H17 -0.00019 -0.00071 -0.00068
H18 0.00076 0.00029 -0.00006
H19 0.00030 0.00057 0.00066
H20 0.00018 -0.00090 0.00073
H21 -0.00104 0.00052 -0.00134
H22 0.00013 0.00024 0.00071
H23 -0.00009 -0.00063 0.00023
H24 0.00002 0.00037 0.00023
H25 -0.00035 0.00002 0.00054
H26 -0.00009 -0.00036 -0.00024
H27 0.00097 0.00048 -0.00189
Mg1 -0.00126 0.00054 -0.00078
Mg2 -0.00032 0.00161 -0.00399
Mg3 0.00145 0.00059 -0.00012
Mg4 0.01690 -0.02478 -0.00319
Mg5 -0.01361 -0.02357 -0.00345
Mg6 -0.00043 -0.00225 -0.00067
Mg7 0.00078 -0.00174 0.00047
Mg8 -0.00094 -0.00120 -0.00045
Mg9 -0.00063 0.00000 0.00005
K1 -0.00081 0.00075 0.00115
Rb1 0.00052 0.00088 0.00039
Rb2 -0.00094 0.00155 0.00011
Rb3 -0.00028 0.00014 0.00047
Rb4 -0.00468 -0.00801 -0.00249
Au1 0.00033 -0.00011 0.00031
Au2 -0.00080 0.00095 0.00103
Au3 0.00018 0.00074 0.00022
Au4 0.00007 0.00055 0.00031

H10 moved by -0.00682 -0.00434 0.01264; energy -85063.405574
H1 0.00163 -0.00173 0.00048
H2 0.00064 -0.00050 -0.00104
H3 0.00054 -0.00047 0.00038
H4 -0.00229 -0.00447 0.00198
H5 0.00039 -0.00038 -0.00038
H6 -0.00042 -0.00135 -0.00010
H7 -0.00049 -0.00023 0.00029
H8 0.00056 0.00020 -0.00064
H9 -0.00018 -0.00010 0.00046
H10 0.03850 0.01493 -0.01313
H11 -0.00022 -0.00008 0.00035
H12 0.00163 -0.00184 -0.00229
H13 -0.00419 -0.00046 -0.00065
H14 -0.00026 0.00030 0.00044
H15 -0.00080 -0.00035 -0.00091
H16 -0.00321 0.00072 -0.00057
H17 -0.00003 -0.00035 -0.00016
H18 -0.00035 0.00069 -0.00075
H19 0.00020 0.00045 0.00114
H20 0.00051 -0.00118 0.00112
H21 0.00124 0.00058 0.00020
H22 0.00031 0.00016 0.00086
H23 -0.00042 0.00065 0.00143
H24 -0.00060 0.00019 0.00000
H25 -0.00045 -0.00028 0.00223
H26 -0.00006 0.00032 0.00052
H27 -0.00384 0.00196 0.00432
Mg1 -0.00090 0.00055 -0.00046
Mg2 -0.00132 0.00199 -0.00011
Mg3 0.00228 0.00149 -0.00061
Mg4 -0.01278 0.00403 0.00694
Mg5 -0.01632 -0.01235 0.00422
Mg6 0.00228 -0.00087 0.00022
Mg7 -0.00084 -0.00125 -0.00385
Mg8 -0.00160 -0.00016 -0.00069
Mg9 0.00197 0.00016 -0.00201
K1 -0.00026 -0.00028 0.00063
Rb1 0.00006 0.00038 -0.00015
Rb2 0.00055 -0.00002 0.00031
Rb3 0.00098 0.00043 -0.00079
Rb4 -0.00190 -0.00154 -0.00015
Au1 0.00033 -0.00012 0.00034
Au2 -0.00100 0.00028 0.00163
Au3 0.00013 0.00030 -0.00014
Au4 0.00000 -0.00040 -0.00091

H10 moved by 0.00682 0.00434 -0.01264; energy -85063.405572
H1 -0.00181 0.00199 0.00002
H2 0.00017 -0.00045 -0.00023
H3 -0.00008 0.00147 0.00023
H4 0.00266 0.00479 -0.00171
H5 0.00060 -0.00019 -0.00089
H6 -0.00003 0.00138 -0.00054
H7 0.00057 0.00017 0.00005
H8 0.00036 0.00049 -0.00018
H9 0.00026 0.00020 -0.00009
H10 -0.03881 -0.01532 0.01298
H11 0.00006 -0.00140 -0.00127
H12 -0.00135 0.00153 0.00182
H13 0.00414 -0.00019 0.00103
H14 -0.00027 0.00031 0.00043
H15 0.00067 0.00063 0.00084
H16 0.00361 -0.00041 0.00081
H17 0.00005 -0.00055 -0.00052
H18 -0.00018 -0.00059 0.00076
H19 -0.00013 0.00020 -0.00057
H20 0.00037 0.00040 -0.00229
H21 -0.00182 -0.00095 -0.00065
H22 0.00004 0.00055 -0.00057
H23 0.00003 -0.00054 0.00003
H24 0.00065 0.00017 -0.00002
H25 0.00032 0.00004 -0.00161
H26 -0.00013 -0.00023 -0.00002
H27 0.00346 -0.00192 -0.00505
Mg1 0.00080 -0.00085 -0.00017
Mg2 0.00097 -0.00219 0.00073
Mg3 -0.00205 -0.00148 0.00110
Mg4 0.01320 -0.00450 -0.00775
Mg5 0.01629 0.01263 -0.00393
Mg6 -0.00247 -0.00041 -0.00100
Mg7 0.00195 0.00089 0.00389
Mg8 -0.00005 0.00008 0.00070
Mg9 -0.00236 0.00005 0.00203
K1 -0.00019 -0.00042 0.00016
Rb1 0.00039 0.00013 -0.00030
Rb2 -0.00043 0.00074 -0.00036
Rb3 -0.00142 0.00057 0.00160
Rb4 0.00183 0.00212 -0.00004
Au1 0.00046 0.00021 0.00026
Au2 -0.00068 0.00044 -0.00073
Au3 0.00030 0.00043 0.00024
Au4 0.00003 -0.00003 0.00076

H11 moved by 0.01500 -0.00001 0.00000; energy -85063.405591
H1 -0.00007 0.00013 0.00028
H2 0.00034 -0.00052 -0.00056
H3 0.00034 0.00080 0.00027
H4 0.00005 0.00002 0.00017
H5 0.00048 -0.00035 -0.00064
H6 -0.00057 -0.00056 -0.00006
H7 0.00008 0.00002 0.00024
H8 0.00038 0.00030 -0.00056
H9 0.00010 -0.00001 0.00020
H10 -0.00002 -0.00030 -0.00024
H11 -0.03037 0.01641 0.02204
H12 0.00008 -0.00021 -0.00024
H13 -0.00015 -0.00030 0.00017
H14 -0.00014 0.00032 0.00039
H15 -0.00011 0.00017 -0.00003
H16 0.00043 0.00003 0.00008
H17 0.00046 -0.00039 -0.00030
H18 -0.00014 0.00003 -0.00005
H19 0.00005 0.00025 0.00033
H20 0.00040 -0.00027 -0.00066
H21 -0.00040 -0.00020 -0.00027
H22 -0.00002 0.00013 0.00028
H23 -0.01334 -0.00322 -0.00223
H24 -0.00013 -0.00033 -0.00016
H25 -0.00032 0.00011 0.00027
H26 -0.00018 0.00008 0.00016
H27 -0.00027 0.00006 -0.00044
Mg1 -0.00038 -0.00023 -0.00042
Mg2 0.00018 -0.00026 0.00025
Mg3 0.00011 0.00009 0.00045
Mg4 -0.00001 -0.00003 -0.00025
Mg5 0.00018 0.00016 0.00005
Mg6 -0.00027 -0.00066 -0.00021
Mg7 0.00074 -0.00007 0.00012
Mg8 -0.00068 0.00006 -0.00013
Mg9 -0.00148 0.00059 -0.00035
K1 -0.00038 -0.00042 0.00078
Rb1 0.00018 0.00004 -0.00059
Rb2 0.00324 -0.00105 0.00347
Rb3 0.00235 0.00288 -0.00058
Rb4 0.00378 0.00081 -0.00281
Au1 0.00056 0.00002 0.00032
Au2 -0.00083 0.00039 0.00040
Au3 0.00115 0.00029 -0.00011
Au4 0.03458 -0.01482 -0.01883

H11 moved by -0.01500 0.00001 0.00000; energy -85063.405590
H1 -0.00011 0.00013 0.00021
H2 0.00046 -0.00043 -0.00070
H3 0.00011 0.00020 0.00032
H4 0.00028 0.00023 0.00013
H5 0.00052 -0.00022 -0.00062
H6 0.00012 0.00060 -0.00060
H7 -0.00001 -0.00008 0.00010
H8 0.00053 0.00040 -0.00025
H9 -0.00003 0.00011 0.00016
H10 0.00006 0.00020 0.00031
H11 0.03087 -0.01865 -0.02406
H12 0.00021 0.00002 -0.00026
H13 0.00010 -0.00034 0.00020
H14 -0.00039 0.00028 0.00048
H15 -0.00002 0.00012 -0.00005
H16 -0.00005 0.00028 0.00018
H17 -0.00044 -0.00051 -0.00038
H18 -0.00040 0.00006 0.00006
H19 0.00001 0.00041 0.00025
H20 0.00048 -0.00050 -0.00055
H21 -0.00017 -0.00017 -0.00016
H22 0.00037 0.00058 0.00001
H23 0.01283 0.00347 0.00378
H24 0.00019 0.00069 0.00015
H25 0.00018 -0.00035 0.00034
H26 -0.00001 0.00001 0.00034
H27 -0.00007 -0.00004 -0.00033
Mg1 0.00030 -0.00007 -0.00020
Mg2 -0.00056 0.00007 0.00041
Mg3 0.00014 -0.00007 0.00006
Mg4 0.00044 -0.00052 -0.00041
Mg5 -0.00059 -0.00015 -0.00009
Mg6 0.00007 -0.00063 -0.00057
Mg7 0.00041 -0.00029 -0.00008
Mg8 -0.00098 -0.00014 0.00014
Mg9 0.00107 -0.00045 0.00038
K1 -0.00005 -0.00027 -0.00002
Rb1 0.00025 0.00048 0.00015
Rb2 -0.00306 0.00173 -0.00338
Rb3 -0.00273 -0.00179 0.00134
Rb4 -0.00402 -0.00024 0.00280
Au1 0.00022 0.00007 0.00027
Au2 -0.00084 0.00033 0.00049
Au3 -0.00073 0.00045 0.00021
Au4 -0.03501 0.01500 0.01943

H11 moved by -0.00060 0.01499 -0.00001; energy -85063.405032
H1 -0.00019 0.00039 0.00035
H2 0.00040 -0.00047 -0.00065
H3 0.00039 0.00061 0.00019
H4 0.00015 0.00108 0.00016
H5 0.00049 -0.00007 -0.00075
H6 -0.00102 0.00304 -0.00156
H7 0.00012 0.00023 0.00035
H8 0.00041 0.00016 -0.00026
H9 -0.00010 0.00004 0.00024
H10 -0.00049 0.00077 0.00083
H11 0.01803 -0.10337 -0.09167
H12 0.00010 0.00041 -0.00018
H13 0.00038 0.00022 0.00070
H14 -0.00026 0.00019 0.00049
H15 -0.00005 0.00057 0.00004
H16 0.00016 0.00045 0.00038
H17 -0.00010 -0.00075 -0.00053
H18 -0.00034 0.00025 0.00059
H19 0.00005 0.00043 0.00036
H20 0.00038 -0.00029 -0.00070
H21 -0.00016 0.00000 -0.00008
H22 -0.00007 0.00025 0.00014
H23 -0.00355 0.00510 0.02022
H24 0.00063 0.00102 0.00036
H25 -0.00005 -0.00001 0.00030
H26 -0.00011 -0.00010 0.00007
H27 -0.00097 0.00081 0.00008
Mg1 -0.00015 -0.00032 -0.00065
Mg2 -0.00087 -0.00110 0.00013
Mg3 0.00094 -0.00077 -0.00006
Mg4 0.00078 -0.00097 -0.00098
Mg5 -0.00033 -0.00114 -0.00055
Mg6 -0.00056 -0.00124 -0.00111
Mg7 0.00092 -0.00055 0.00014
Mg8 -0.00111 -0.00051 0.00014
Mg9 -0.00018 -0.00367 0.00162
K1 0.00027 0.00041 0.00028
Rb1 -0.00010 0.00076 -0.00006
Rb2 -0.00105 0.00139 -0.00085
Rb3 0.00208 0.00287 -0.00036
Rb4 0.00063 0.00083 -0.00011
Au1 0.00039 0.00015 0.00019
Au2 -0.00074 0.00056 0.00044
Au3 0.00004 0.00049 0.00028
Au4 -0.01519 0.09188 0.07199

H11 moved by 0.00060 -0.01499 0.00001; energy -85063.405041
H1 0.00002 -0.00012 0.00013
H2 0.00041 -0.00048 -0.00061
H3 0.00007 0.00040 0.00040
H4 0.00018 -0.00082 0.00014
H5 0.00050 -0.00049 -0.00051
H6 0.00058 -0.00303 0.00092
H7 -0.00005 -0.00028 -0.00001
H8 0.00051 0.00054 -0.00057
H9 0.00017 0.00006 0.00012
H10 0.00052 -0.00085 -0.00075
H11 -0.01933 0.10430 0.09602
H12 0.00019 -0.00060 -0.00031
H13 -0.00042 -0.00086 -0.00032
H14 -0.00027 0.00042 0.00038
H15 -0.00007 -0.00028 -0.00012
H16 0.00023 -0.00015 -0.00013
H17 0.00013 -0.00016 -0.00015
H18 -0.00020 -0.00016 -0.00058
H19 0.00001 0.00023 0.00022
H20 0.00050 -0.00048 -0.00050
H21 -0.00041 -0.00037 -0.00035
H22 0.00043 0.00048 0.00015
H23 0.00319 -0.00496 -0.01915
H24 -0.00058 -0.00066 -0.00038
H25 -0.00010 -0.00022 0.00031
H26 -0.00008 0.00019 0.00043
H27 0.00064 -0.00080 -0.00085
Mg1 0.00006 0.00001 0.00003
Mg2 0.00050 0.00089 0.00054
Mg3 -0.00069 0.00078 0.00057
Mg4 -0.00035 0.00043 0.00032
Mg5 -0.00008 0.00114 0.00049
Mg6 0.00036 -0.00005 0.00033
Mg7 0.00023 0.00019 -0.00011
Mg8 -0.00055 0.00042 -0.00014
Mg9 -0.00022 0.00384 -0.00163
K1 -0.00070 -0.00111 0.00048
Rb1 0.00054 -0.00024 -0.00039
Rb2 0.00117 -0.00063 0.00079
Rb3 -0.00239 -0.00178 0.00111
Rb4 -0.00068 -0.00021 -0.00007
Au1 0.00039 -0.00006 0.00041
Au2 -0.00093 0.00017 0.00045
Au3 0.00038 0.00024 -0.00018
Au4 0.01619 -0.09490 -0.07695

H11 moved by -0.00682 -0.00434 0.01264; energy -85063.405247
H1 -0.00016 0.00013 0.00017
H2 0.00045 -0.00036 -0.00061
H3 0.00005 0.00016 0.00021
H4 0.00026 -0.00006 0.00010
H5 0.00047 -0.00005 -0.00057
H6 0.00037 -0.00138 0.00003
H7 0.00004 -0.00008 0.00001
H8 0.00047 0.00049 0.00009
H9 0.00020 -0.00003 0.00004
H10 -0.00035 0.00053 0.00070
H11 0.02828 -0.05587 -0.09441
H12 0.00000 -0.00003 -0.00007
H13 0.00038 0.00000 0.00053
H14 -0.00024 0.00028 0.00083
H15 0.00012 0.00011 0.00012
H16 0.00002 0.00036 0.00046
H17 -0.00024 -0.00057 -0.00067
H18 -0.00037 -0.00002 0.00036
H19 0.00008 0.00039 0.00022
H20 0.00036 -0.00027 -0.00053
H21 -0.00009 -0.00011 -0.00003
H22 0.00077 0.00077 -0.00035
H23 0.00287 0.02112 0.00700
H24 0.00094 0.00112 0.00048
H25 -0.00046 0.00012 -0.00005
H26 -0.00009 -0.00018 0.00013
H27 -0.00125 0.00068 0.00034
Mg1 0.00022 0.00016 -0.00028
Mg2 0.00023 0.00049 0.00093
Mg3 -0.00056 0.00050 0.00075
Mg4 0.00081 -0.00064 -0.00109
Mg5 -0.00047 -0.00058 -0.00055
Mg6 -0.00044 -0.00082 -0.00113
Mg7 0.00115 -0.00034 0.00008
Mg8 -0.00145 -0.00034 0.00016
Mg9 0.00043 -0.00399 0.00091
K1 0.00048 0.00025 -0.00049
Rb1 -0.00011 0.00054 -0.00027
Rb2 0.00162 -0.00033 0.00172
Rb3 -0.00323 -0.00239 0.00188
Rb4 -0.00390 -0.00006 0.00263
Au1 0.00039 -0.00025 0.00045
Au2 -0.00087 0.00021 0.00044
Au3 -0.00047 0.00061 0.00031
Au4 -0.02672 0.03975 0.07904

H11 moved by 0.00682 0.00434 -0.01264; energy -85063.405251
H1 -0.00002 0.00013 0.00032
H2 0.00036 -0.00059 -0.00065
H3 0.00040 0.00084 0.00038
H4 0.00007 0.00031 0.00020
H5 0.00052 -0.00052 -0.00069
H6 -0.00081 0.00141 -0.00071
H7 0.00003 0.00002 0.00032
H8 0.00044 0.00021 -0.00090
H9 -0.00013 0.00013 0.00032
H10 0.00038 -0.00062 -0.00063
H11 -0.02817 0.05708 0.09453
H12 0.00029 -0.00016 -0.00043
H13 -0.00042 -0.00064 -0.00016
H14 -0.00029 0.00033 0.00004
H15 -0.00025 0.00018 -0.00019
H16 0.00036 -0.00005 -0.00020
H17 0.00026 -0.00034 -0.00001
H18 -0.00017 0.00011 -0.00034
H19 -0.00002 0.00026 0.00035
H20 0.00052 -0.00050 -0.00067
H21 -0.00048 -0.00026 -0.00039
H22 -0.00042 -0.00006 0.00065
H23 -0.00334 -0.02114 -0.00553
H24 -0.00088 -0.00076 -0.00049
H25 0.00033 -0.00036 0.00066
H26 -0.00011 0.00028 0.00037
H27 0.00092 -0.00066 -0.00111
Mg1 -0.00029 -0.00046 -0.00034
Mg2 -0.00061 -0.00069 -0.00026
Mg3 0.00081 -0.00049 -0.00025
Mg4 -0.00037 0.00010 0.00044
Mg5 0.00006 0.00059 0.00051
Mg6 0.00024 -0.00047 0.00035
Mg7 0.00000 -0.00002 -0.00004
Mg8 -0.00021 0.00026 -0.00016
Mg9 -0.00083 0.00413 -0.00089
K1 -0.00091 -0.00094 0.00124
Rb1 0.00055 -0.00002 -0.00018
Rb2 -0.00145 0.00105 -0.00174
Rb3 0.00289 0.00349 -0.00109
Rb4 0.00360 0.00064 -0.00266
Au1 0.00039 0.00034 0.00015
Au2 -0.00080 0.00051 0.00045
Au3 0.00089 0.00013 -0.00021
Au4 0.02668 -0.04280 -0.08036

H12 moved by 0.01500 -0.00001 0.00000; energy -85063.405421
H1 0.00383 0.00077 0.00701
H2 0.00040 -0.00048 -0.00041
H3 0.00105 -0.00111 0.00233
H4 0.00451 -0.00087 -0.00683
H5 0.00050 -0.00031 -0.00081
H6 0.00025 0.00118 -0.00219
H7 0.00276 -0.00003 0.00015
H8 0.00019 0.00069 -0.00044
H9 0.00124 0.00009 0.00019
H10 -0.00332 -0.00028 -0.00009
H11 -0.00015 -0.00079 -0.00068
H12 -0.05337 0.00570 0.00102
H13 0.00087 -0.00142 0.00020
H14 -0.00016 0.00018 0.00036
H15 0.00478 -0.00034 -0.00079
H16 0.00111 0.00123 0.00009
H17 0.00011 -0.00046 -0.00033
H18 0.00468 0.00026 0.00079
H19 0.00079 -0.00013 0.00199
H20 0.00021 -0.00008 -0.00047
H21 0.00112 -0.00278 0.00332
H22 -0.00082 0.00021 0.00032
H23 -0.00011 -0.00009 0.00039
H24 0.00118 0.00009 0.00000
H25 0.00079 0.00029 -0.00134
H26 -0.00017 0.00010 0.00027
H27 0.00087 0.00236 -0.00366
Mg1 -0.00297 0.00118 -0.00202
Mg2 0.01110 -0.00026 0.00043
Mg3 -0.00285 -0.00162 0.00204
Mg4 0.01150 0.00222 0.00129
Mg5 0.01389 -0.00527 -0.00189
Mg6 -0.00429 -0.00067 -0.00030
Mg7 0.00251 -0.00026 0.00006
Mg8 -0.00173 0.00109 -0.00177
Mg9 -0.00118 -0.00035 0.00142
K1 0.00242 -0.00106 -0.00013
Rb1 -0.00079 -0.00057 -0.00149
Rb2 -0.00017 0.00008 0.00001
Rb3 -0.00061 0.00104 0.00083
Rb4 0.00015 0.00037 -0.00011
Au1 0.00060 0.00016 0.00036
Au2 -0.00093 -0.00016 0.00055
Au3 0.00006 0.00036 0.00006
Au4 0.00012 -0.00024 0.00027

H12 moved by -0.01500 0.00001 0.00000; energy -85063.405417
H1 -0.00396 -0.00052 -0.00657
H2 0.00040 -0.00047 -0.00085
H3 -0.00057 0.00211 -0.00173
H4 -0.00421 0.00110 0.00707
H5 0.00050 -0.00026 -0.00046
H6 -0.00072 -0.00116 0.00154
H7 -0.00269 -0.00003 0.00017
H8 0.00072 0.00001 -0.00039
H9 -0.00117 0.00002 0.00016
H10 0.00336 0.00031 0.00016
H11 -0.00001 -0.00069 -0.00023
H12 0.05356 -0.00425 -0.00150
H13 -0.00093 0.00076 0.00017
H14 -0.00037 0.00043 0.00051
H15 -0.00483 0.00061 0.00070
H16 -0.00070 -0.00093 0.00017
H17 -0.00009 -0.00044 -0.00034
H18 -0.00530 -0.00017 -0.00079
H19 -0.00073 0.00078 -0.00141
H20 0.00066 -0.00068 -0.00074
H21 -0.00169 0.00239 -0.00372
H22 0.00117 0.00050 -0.00002
H23 -0.00028 0.00020 0.00108
H24 -0.00112 0.00026 -0.00002
H25 -0.00093 -0.00053 0.00195
H26 -0.00003 0.00000 0.00022
H27 -0.00119 -0.00236 0.00290
Mg1 0.00287 -0.00149 0.00142
Mg2 -0.01146 0.00005 0.00030
Mg3 0.00311 0.00164 -0.00151
Mg4 -0.01183 -0.00357 -0.00200
Mg5 -0.01342 0.00437 0.00182
Mg6 0.00410 -0.00057 -0.00048
Mg7 -0.00136 -0.00009 -0.00001
Mg8 0.00008 -0.00116 0.00177
Mg9 0.00078 0.00056 -0.00140
K1 -0.00291 0.00042 0.00097
Rb1 0.00123 0.00107 0.00103
Rb2 0.00030 0.00064 -0.00005
Rb3 0.00018 -0.00004 -0.00003
Rb4 -0.00024 0.00021 -0.00005
Au1 0.00018 -0.00007 0.00023
Au2 -0.00075 0.00088 0.00034
Au3 0.00037 0.00037 0.00004
Au4 -0.00009 -0.00019 -0.00043

H12 moved by -0.00060 0.01499 -0.00001; energy -85063.405390
H1 0.00084 -0.00158 0.00181
H2 0.00038 -0.00032 -0.00049
H3 -0.00385 0.00224 -0.00341
H4 -0.00099 -0.00142 0.00214
H5 0.00057 -0.00019 -0.00059
H6 0.00241 0.00079 -0.00337
H7 0.00002 -0.00042 0.00004
H8 0.00060 0.00182 0.00045
H9 -0.00015 -0.00024 -0.00002
H10 0.00008 0.01330 0.00259
H11 -0.00019 -0.00024 -0.00027
H12 0.00721 -0.05679 0.00168
H13 -0.00134 -0.00074 0.00021
H14 -0.00034 0.00054 0.00048
H15 0.00026 -0.00112 -0.00007
H16 0.00139 -0.00011 0.00013
H17 0.00004 -0.00028 -0.00031
H18 -0.00047 -0.00116 0.00009
H19 -0.00014 0.00016 -0.00070
H20 0.00037 0.00012 -0.00114
H21 -0.00187 0.00064 -0.00258
H22 0.00009 -0.00022 -0.00070
H23 -0.00021 -0.00001 0.00077
H24 -0.00006 0.00010 -0.00035
H25 0.00005 -0.00042 -0.00056
H26 -0.00007 -0.00013 0.00035
H27 0.00142 0.00086 -0.00263
Mg1 0.00117 0.00236 0.00042
Mg2 -0.00082 0.00920 -0.00114
Mg3 -0.00066 0.00211 0.00087
Mg4 0.00103 0.01431 0.00062
Mg5 -0.00341 0.01596 0.00112
Mg6 -0.00006 0.00073 -0.00022
Mg7 0.00089 -0.00013 0.00238
Mg8 -0.00021 -0.00032 0.00103
Mg9 -0.00116 0.00021 0.00137
K1 -0.00197 0.00287 0.00157
Rb1 -0.00057 0.00015 -0.00101
Rb2 0.00008 -0.00070 -0.00014
Rb3 -0.00003 0.00029 -0.00015
Rb4 -0.00024 -0.00153 -0.00032
Au1 0.00030 0.00011 0.00016
Au2 -0.00068 -0.00035 -0.00039
Au3 0.00022 0.00016 0.00022
Au4 0.00006 -0.00063 0.00009

H12 moved by 0.00060 -0.01499 0.00001; energy -85063.405388
H1 -0.00094 0.00186 -0.00124
H2 0.00043 -0.00063 -0.00076
H3 0.00425 -0.00122 0.00396
H4 0.00125 0.00168 -0.00177
H5 0.00043 -0.00038 -0.00067
H6 -0.00283 -0.00077 0.00268
H7 0.00006 0.00036 0.00030
H8 0.00032 -0.00110 -0.00125
H9 0.00023 0.00033 0.00038
H10 -0.00004 -0.01365 -0.00258
H11 0.00003 -0.00124 -0.00065
H12 -0.00695 0.05766 -0.00203
H13 0.00130 0.00010 0.00015
H14 -0.00018 0.00007 0.00040
H15 -0.00040 0.00140 -0.00001
H16 -0.00100 0.00043 0.00012
H17 -0.00002 -0.00062 -0.00037
H18 -0.00005 0.00125 -0.00007
H19 0.00020 0.00049 0.00128
H20 0.00051 -0.00089 -0.00006
H21 0.00131 -0.00100 0.00214
H22 0.00026 0.00092 0.00099
H23 -0.00018 0.00011 0.00069
H24 0.00011 0.00026 0.00033
H25 -0.00019 0.00017 0.00118
H26 -0.00013 0.00023 0.00015
H27 -0.00175 -0.00084 0.00184
Mg1 -0.00125 -0.00261 -0.00104
Mg2 0.00046 -0.00932 0.00160
Mg3 0.00091 -0.00204 -0.00037
Mg4 -0.00126 -0.01539 -0.00132
Mg5 0.00382 -0.01654 -0.00118
Mg6 -0.00014 -0.00203 -0.00055
Mg7 0.00026 -0.00023 -0.00234
Mg8 -0.00145 0.00024 -0.00103
Mg9 0.00076 0.00000 -0.00134
K1 0.00141 -0.00345 -0.00067
Rb1 0.00101 0.00037 0.00056
Rb2 0.00003 0.00142 0.00009
Rb3 -0.00040 0.00069 0.00094
Rb4 0.00017 0.00211 0.00016
Au1 0.00048 -0.00003 0.00044
Au2 -0.00100 0.00107 0.00128
Au3 0.00021 0.00057 -0.00012
Au4 -0.00003 0.00020 -0.00024

H12 moved by -0.00682 -0.00434 0.01264; energy -85063.405422
H1 0.00371 0.00148 0.00129
H2 0.00050 -0.00050 -0.00061
H3 0.00299 -0.00058 0.00110
H4 -0.00753 0.00245 0.00732
H5 0.00049 -0.00028 -0.00032
H6 -0.00262 -0.00182 0.00210
H7 -0.00116 -0.00006 0.00004
H8 0.00068 0.00028 -0.00091
H9 -0.00043 -0.00006 0.00030
H10 0.00154 -0.00390 -0.00279
H11 -0.00001 -0.00080 -0.00020
H12 0.02426 0.01552 -0.04395
H13 -0.00017 0.00047 -0.00060
H14 -0.00032 0.00047 0.00046
H15 -0.00165 0.00066 -0.00057
H16 -0.00051 -0.00015 -0.00065
H17 0.00003 -0.00013 0.00002
H18 -0.00336 0.00038 -0.00135
H19 0.00031 -0.00001 0.00158
H20 0.00063 -0.00081 -0.00020
H21 0.00218 -0.00170 0.00135
H22 0.00062 0.00017 0.00175
H23 -0.00039 0.00025 0.00120
H24 -0.00027 -0.00005 0.00042
H25 -0.00103 -0.00077 0.00308
H26 -0.00009 0.00029 0.00129
H27 -0.00353 -0.00366 0.00425
Mg1 -0.00105 -0.00042 0.00077
Mg2 -0.00506 -0.00339 0.01312
Mg3 0.00367 0.00144 -0.00030
Mg4 -0.00454 -0.00578 0.00690
Mg5 -0.00636 -0.00266 0.00846
Mg6 0.00189 -0.00083 0.00033
Mg7 -0.00051 0.00143 -0.00333
Mg8 -0.00188 0.00041 -0.00159
Mg9 0.00194 0.00074 -0.00297
K1 -0.00236 0.00040 0.00276
Rb1 -0.00013 0.00006 0.00000
Rb2 0.00024 0.00088 0.00011
Rb3 0.00026 -0.00030 -0.00008
Rb4 -0.00013 0.00086 0.00024
Au1 0.00019 -0.00017 0.00026
Au2 -0.00103 0.00038 0.00094
Au3 0.00014 -0.00013 -0.00044
Au4 -0.00017 -0.00004 -0.00058

H12 moved by 0.00682 0.00434 -0.01264; energy -85063.405423
H1 -0.00384 -0.00123 -0.00074
H2 0.00030 -0.00045 -0.00064
H3 -0.00255 0.00158 -0.00049
H4 0.00795 -0.00227 -0.00711
H5 0.00050 -0.00029 -0.00094
H6 0.00221 0.00187 -0.00278
H7 0.00125 0.00000 0.00031
H8 0.00023 0.00042 0.00009
H9 0.00051 0.00016 0.00007
H10 -0.00148 0.00391 0.00283
H11 -0.00015 -0.00067 -0.00071
H12 -0.02357 -0.01617 0.04508
H13 0.00012 -0.00112 0.00097
H14 -0.00021 0.00014 0.00041
H15 0.00150 -0.00038 0.00050
H16 0.00091 0.00046 0.00089
H17 -0.00001 -0.00077 -0.00069
H18 0.00281 -0.00029 0.00135
H19 -0.00024 0.00065 -0.00099
H20 0.00026 0.00004 -0.00101
H21 -0.00274 0.00134 -0.00179
H22 -0.00029 0.00053 -0.00145
H23 0.00000 -0.00014 0.00026
H24 0.00032 0.00041 -0.00044
H25 0.00091 0.00053 -0.00247
H26 -0.00011 -0.00019 -0.00078
H27 0.00313 0.00360 -0.00496
Mg1 0.00095 0.00013 -0.00139
Mg2 0.00462 0.00380 -0.01406
Mg3 -0.00345 -0.00141 0.00078
Mg4 0.00463 0.00498 -0.00763
Mg5 0.00594 0.00272 -0.00846
Mg6 -0.00208 -0.00045 -0.00110
Mg7 0.00161 -0.00177 0.00336
Mg8 0.00023 -0.00049 0.00159
Mg9 -0.00231 -0.00053 0.00298
K1 0.00186 -0.00102 -0.00194
Rb1 0.00058 0.00046 -0.00044
Rb2 -0.00011 -0.00016 -0.00016
Rb3 -0.00070 0.00130 0.00088
Rb4 0.00005 -0.00028 -0.00040
Au1 0.00059 0.00026 0.00034
Au2 -0.00064 0.00034 -0.00005
Au3 0.00028 0.00086 0.00053
Au4 0.00019 -0.00039 0.00043

H13 moved by 0.01500 -0.00001 0.00000; energy -85063.405232
H1 0.00111 0.00013 0.00026
H2 0.00011 -0.00050 -0.00075
H3 0.00071 0.00051 0.00032
H4 0.00099 -0.00379 0.00240
H5 0.00049 -0.00039 -0.00044
H6 -0.00030 -0.00102 -0.00028
H7 0.00080 0.00367 -0.00203
H8 0.00039 0.00036 -0.00040
H9 0.00002 0.00096 0.00013
H10 0.00884 -0.00121 -0.00052
H11 -0.00020 -0.00034 0.00009
H12 0.00105 -0.00137 -0.00037
H13 -0.07834 -0.00154 -0.00174
H14 -0.00026 0.00027 0.00047
H15 -0.00297 0.00022 -0.00010
H16 0.00885 0.00093 0.00090
H17 -0.00005 -0.00071 -0.00071
H18 0.00059 0.00121 0.00013
H19 0.00024 0.00050 -0.00075
H20 0.00037 -0.00036 -0.00082
H21 0.00025 -0.00108 -0.00351
H22 0.00038 0.00021 0.00135
H23 -0.00015 0.00047 0.00117
H24 0.00106 0.00105 0.00425
H25 -0.00038 -0.00012 0.00031
H26 -0.00004 -0.00026 -0.00010
H27 0.00138 0.00011 -0.00038
Mg1 -0.00162 -0.00126 0.00040
Mg2 -0.00170 0.00105 -0.00053
Mg3 0.00282 0.00008 0.00029
Mg4 -0.00531 -0.00034 -0.00028
Mg5 0.02769 -0.01454 -0.00481
Mg6 0.03129 0.01598 0.00509
Mg7 -0.00066 -0.00019 0.00120
Mg8 0.00165 -0.00002 0.00010
Mg9 -0.00161 -0.00004 -0.00135
K1 -0.00048 -0.00034 0.00045
Rb1 0.00048 0.00029 -0.00024
Rb2 0.00137 0.00002 0.00001
Rb3 0.00156 0.00060 0.00068
Rb4 -0.00115 0.00005 -0.00013
Au1 0.00043 0.00000 0.00022
Au2 -0.00049 0.00070 0.00020
Au3 0.00055 0.00056 0.00041
Au4 0.00023 -0.00048 -0.00057

H13 moved by -0.01500 0.00001 0.00000; energy -85063.405234
H1 -0.00128 0.00015 0.00022
H2 0.00069 -0.00044 -0.00050
H3 -0.00025 0.00049 0.00028
H4 -0.00065 0.00405 -0.00211
H5 0.00050 -0.00018 -0.00082
H6 -0.00014 0.00104 -0.00035
H7 -0.00074 -0.00372 0.00236
H8 0.00052 0.00033 -0.00042
H9 0.00004 -0.00086 0.00025
H10 -0.00891 0.00113 0.00059
H11 0.00005 -0.00114 -0.00101
H12 -0.00075 0.00119 -0.00012
H13 0.07818 -0.00201 0.00112
H14 -0.00027 0.00034 0.00041
H15 0.00284 -0.00008 0.00001
H16 -0.00836 -0.00061 -0.00063
H17 0.00007 -0.00019 0.00003
H18 -0.00115 -0.00111 -0.00012
H19 -0.00018 0.00015 0.00133
H20 0.00051 -0.00041 -0.00038
H21 -0.00080 0.00071 0.00308
H22 -0.00002 0.00051 -0.00106
H23 -0.00024 -0.00036 0.00028
H24 -0.00103 -0.00069 -0.00427
H25 0.00024 -0.00012 0.00031
H26 -0.00015 0.00035 0.00060
H27 -0.00171 -0.00010 -0.00038
Mg1 0.00156 0.00095 -0.00103
Mg2 0.00132 -0.00124 0.00119
Mg3 -0.00257 -0.00005 0.00016
Mg4 0.00574 -0.00025 -0.00038
Mg5 -0.02955 0.01600 0.00524
Mg6 -0.02991 -0.01578 -0.00537
Mg7 0.00179 -0.00017 -0.00116
Mg8 -0.00331 -0.00006 -0.00007
Mg9 0.00122 0.00025 0.00137
K1 0.00004 -0.00036 0.00033
Rb1 -0.00004 0.00023 -0.00019
Rb2 -0.00125 0.00077 -0.00005
Rb3 -0.00199 0.00040 0.00014
Rb4 0.00108 0.00056 -0.00003
Au1 0.00036 0.00009 0.00037
Au2 -0.00119 0.00003 0.00069
Au3 -0.00012 0.00017 -0.00031
Au4 -0.00020 0.00005 0.00041

H13 moved by -0.00060 0.01499 -0.00001; energy -85063.405310
H1 -0.00012 -0.00014 0.00024
H2 0.00049 -0.00021 -0.00112
H3 0.00022 0.00069 0.00024
H4 -0.00160 0.00210 -0.00156
H5 0.00053 -0.00058 -0.00069
H6 -0.00054 0.00182 -0.00092
H7 0.00161 0.00151 -0.00131
H8 0.00057 0.00046 -0.00079
H9 0.00043 0.00181 -0.00052
H10 0.00080 -0.00183 -0.00014
H11 -0.00005 -0.00022 0.00009
H12 -0.00099 -0.00051 -0.00004
H13 0.00342 -0.06764 -0.01149
H14 -0.00042 0.00042 0.00026
H15 -0.00007 0.01255 0.00067
H16 -0.00131 -0.00151 -0.00014
H17 -0.00004 -0.00005 0.00006
H18 0.00074 -0.00045 0.00018
H19 0.00005 0.00015 0.00004
H20 0.00042 -0.00041 -0.00033
H21 -0.00088 -0.00075 0.00110
H22 0.00012 0.00036 -0.00010
H23 -0.00033 0.00051 0.00104
H24 0.00032 -0.00098 0.00059
H25 -0.00006 0.00004 -0.00036
H26 -0.00002 0.00047 0.00049
H27 -0.00023 -0.00020 -0.00060
Mg1 -0.00128 -0.00090 0.00001
Mg2 0.00116 -0.00100 0.00068
Mg3 0.00004 -0.00197 0.00411
Mg4 0.00043 0.00151 -0.00039
Mg5 -0.01430 0.02299 0.00493
Mg6 0.01251 0.02111 0.00440
Mg7 0.00097 0.00027 0.00029
Mg8 -0.00086 0.00164 0.00098
Mg9 -0.00041 0.00010 0.00043
K1 -0.00021 -0.00072 0.00007
Rb1 0.00029 -0.00051 -0.00074
Rb2 -0.00058 0.00877 -0.00028
Rb3 -0.00038 0.00200 0.00093
Rb4 -0.00030 -0.00017 -0.00028
Au1 0.00036 0.00018 0.00033
Au2 -0.00076 0.00013 -0.00011
Au3 -0.00027 -0.00008 -0.00001
Au4 0.00053 -0.00075 -0.00025

H13 moved by 0.00060 -0.01499 0.00001; energy -85063.405321
H1 -0.00005 0.00040 0.00024
H2 0.00031 -0.00074 -0.00013
H3 0.00023 0.00031 0.00035
H4 0.00192 -0.00187 0.00186
H5 0.00047 0.00002 -0.00058
H6 0.00008 -0.00180 0.00025
H7 -0.00154 -0.00159 0.00165
H8 0.00034 0.00025 -0.00002
H9 -0.00034 -0.00171 0.00087
H10 -0.00072 0.00172 0.00019
H11 -0.00010 -0.00126 -0.00101
H12 0.00127 0.00030 -0.00045
H13 -0.00326 0.06670 0.01139
H14 -0.00011 0.00019 0.00062
H15 -0.00005 -0.01207 -0.00071
H16 0.00167 0.00182 0.00039
H17 0.00006 -0.00085 -0.00074
H18 -0.00128 0.00053 -0.00016
H19 0.00002 0.00050 0.00053
H20 0.00046 -0.00036 -0.00088
H21 0.00033 0.00037 -0.00156
H22 0.00023 0.00035 0.00038
H23 -0.00006 -0.00041 0.00041
H24 -0.00029 0.00133 -0.00065
H25 -0.00007 -0.00028 0.00097
H26 -0.00017 -0.00038 0.00000
H27 -0.00010 0.00020 -0.00019
Mg1 0.00119 0.00061 -0.00063
Mg2 -0.00152 0.00083 -0.00001
Mg3 0.00020 0.00203 -0.00357
Mg4 0.00000 -0.00202 -0.00026
Mg5 0.01283 -0.02248 -0.00468
Mg6 -0.01189 -0.02212 -0.00496
Mg7 0.00017 -0.00063 -0.00023
Mg8 -0.00080 -0.00174 -0.00095
Mg9 0.00002 0.00011 -0.00039
K1 -0.00023 0.00002 0.00071
Rb1 0.00015 0.00103 0.00029
Rb2 0.00075 -0.00869 0.00021
Rb3 -0.00006 -0.00101 -0.00014
Rb4 0.00023 0.00075 0.00011
Au1 0.00042 -0.00009 0.00026
Au2 -0.00091 0.00059 0.00100
Au3 0.00070 0.00082 0.00011
Au4 -0.00050 0.00032 0.00010

H13 moved by -0.00682 -0.00434 0.01264; energy -85063.405575
H1 -0.00068 0.00003 0.00029
H2 0.00046 -0.00070 0.00004
H3 0.00001 0.00047 0.00040
H4 0.00206 -0.00168 0.00027
H5 0.00071 -0.00046 -0.00049
H6 -0.00009 -0.00068 -0.00023
H7 -0.00231 -0.00496 0.00235
H8 0.00044 0.00023 -0.00067
H9 -0.00003 -0.00145 0.00031
H10 -0.00450 0.00093 -0.00063
H11 -0.00004 -0.00064 -0.00038
H12 0.00007 0.00064 -0.00102
H13 0.03423 0.00916 -0.01740
H14 -0.00026 0.00033 0.00038
H15 0.00131 -0.00086 -0.00178
H16 -0.00382 0.00014 -0.00107
H17 0.00004 -0.00017 0.00000
H18 -0.00093 -0.00032 -0.00078
H19 -0.00035 0.00017 0.00204
H20 0.00028 -0.00049 -0.00042
H21 -0.00240 0.00156 0.00368
H22 0.00043 0.00027 0.00107
H23 -0.00015 0.00027 0.00103
H24 0.00276 0.00163 0.00203
H25 0.00011 -0.00056 0.00112
H26 -0.00019 0.00042 0.00079
H27 -0.00073 0.00010 -0.00023
Mg1 0.00218 0.00137 -0.00102
Mg2 -0.00107 0.00041 0.00032
Mg3 -0.00106 0.00205 0.00019
Mg4 0.00286 -0.00066 0.00000
Mg5 -0.01297 0.00452 0.00890
Mg6 -0.01406 -0.00985 0.00442
Mg7 0.00255 0.00007 -0.00175
Mg8 -0.00153 0.00047 -0.00414
Mg9 -0.00150 0.00036 -0.00105
K1 -0.00006 -0.00033 0.00032
Rb1 0.00006 0.00019 -0.00014
Rb2 -0.00040 -0.00182 0.00072
Rb3 -0.00098 -0.00032 0.00100
Rb4 0.00051 0.00047 0.00017
Au1 0.00047 -0.00011 0.00054
Au2 -0.00146 -0.00041 0.00153
Au3 -0.00022 0.00033 -0.00042
Au4 0.00023 -0.00007 -0.00031

H13 moved by 0.00682 0.00434 -0.01264; energy -85063.405566
H1 0.00051 0.00023 0.00020
H2 0.00035 -0.00025 -0.00128
H3 0.00045 0.00054 0.00019
H4 -0.00173 0.00190 0.00004
H5 0.00029 -0.00010 -0.00077
H6 -0.00035 0.00069 -0.00041
H7 0.00242 0.00497 -0.00204
H8 0.00047 0.00047 -0.00016
H9 0.00010 0.00156 0.00006
H10 0.00453 -0.00102 0.00066
H11 -0.00012 -0.00083 -0.00053
H12 0.00023 -0.00084 0.00052
H13 -0.03433 -0.01012 0.01786
H14 -0.00027 0.00028 0.00049
H15 -0.00143 0.00103 0.00171
H16 0.00420 0.00017 0.00134
H17 -0.00001 -0.00073 -0.00068
H18 0.00038 0.00041 0.00080
H19 0.00041 0.00049 -0.00145
H20 0.00060 -0.00027 -0.00079
H21 0.00181 -0.00189 -0.00406
H22 -0.00008 0.00045 -0.00078
H23 -0.00024 -0.00016 0.00043
H24 -0.00270 -0.00126 -0.00207
H25 -0.00025 0.00033 -0.00051
H26 -0.00001 -0.00032 -0.00029
H27 0.00039 -0.00009 -0.00055
Mg1 -0.00228 -0.00168 0.00038
Mg2 0.00069 -0.00060 0.00035
Mg3 0.00133 -0.00203 0.00028
Mg4 -0.00242 0.00013 -0.00065
Mg5 0.01237 -0.00429 -0.00905
Mg6 0.01408 0.00867 -0.00494
Mg7 -0.00139 -0.00042 0.00180
Mg8 -0.00016 -0.00055 0.00412
Mg9 0.00111 -0.00016 0.00108
K1 -0.00038 -0.00037 0.00045
Rb1 0.00038 0.00032 -0.00030
Rb2 0.00054 0.00254 -0.00078
Rb3 0.00057 0.00132 -0.00041
Rb4 -0.00059 0.00012 -0.00033
Au1 0.00031 0.00020 0.00006
Au2 -0.00022 0.00113 -0.00064
Au3 0.00064 0.00040 0.00051
Au4 -0.00020 -0.00036 0.00015

H14 moved by 0.01500 -0.00001 0.00000; energy -85063.405606
H1 -0.00014 0.00004 0.00025
H2 0.00151 -0.00072 -0.00082
H3 0.00027 0.00037 0.00014
H4 0.00030 0.00016 0.00019
H5 -0.01317 0.00115 0.00085
H6 -0.00001 0.00013 -0.00023
H7 -0.00005 0.00001 0.00014
H8 0.00053 0.00033 -0.00046
H9 -0.00016 0.00010 0.00034
H10 0.00012 -0.00002 0.00010
H11 0.00004 -0.00072 -0.00036
H12 0.00025 -0.00018 -0.00028
H13 -0.00002 -0.00048 0.00014
H14 -0.02827 -0.00059 -0.00692
H15 -0.00007 0.00022 0.00002
H16 0.00006 0.00021 0.00010
H17 -0.00005 -0.00041 -0.00033
H18 -0.00039 -0.00003 0.00000
H19 -0.00019 0.00032 0.00026
H20 0.00111 -0.00046 -0.00053
H21 -0.00035 -0.00016 -0.00023
H22 -0.00002 0.00100 0.00045
H23 -0.00022 0.00013 0.00077
H24 -0.00014 0.00050 -0.00022
H25 -0.00024 -0.00036 0.00016
H26 -0.00006 0.00001 0.00033
H27 -0.00025 -0.00016 -0.00028
Mg1 0.00031 -0.00001 -0.00012
Mg2 -0.00048 -0.00005 0.00010
Mg3 0.00004 -0.00012 0.00025
Mg4 0.00020 -0.00021 -0.00049
Mg5 -0.00045 0.00006 -0.00005
Mg6 0.00016 -0.00062 -0.00023
Mg7 0.00078 -0.00004 -0.00001
Mg8 0.00014 -0.00021 0.00031
Mg9 -0.00155 0.00006 0.00015
K1 0.00408 -0.00330 0.00145
Rb1 0.00079 0.00040 -0.00046
Rb2 0.00455 -0.00135 0.00272
Rb3 -0.00043 0.00048 0.00006
Rb4 0.00115 0.00088 -0.00103
Au1 0.03096 0.00332 0.00351
Au2 -0.00100 0.00033 0.00026
Au3 0.00020 0.00029 0.00005
Au4 0.00011 -0.00027 -0.00005

H14 moved by -0.01500 0.00001 0.00000; energy -85063.405613
H1 -0.00003 0.00022 0.00024
H2 -0.00070 -0.00022 -0.00043
H3 0.00019 0.00063 0.00045
H4 0.00003 0.00009 0.00010
H5 0.01414 -0.00189 -0.00223
H6 -0.00044 -0.00011 -0.00042
H7 0.00012 -0.00008 0.00019
H8 0.00038 0.00037 -0.00036
H9 0.00023 -0.00001 0.00000
H10 -0.00008 -0.00008 -0.00004
H11 -0.00020 -0.00075 -0.00056
H12 0.00004 -0.00002 -0.00021
H13 -0.00003 -0.00017 0.00022
H14 0.02795 0.00243 0.00901
H15 -0.00006 0.00006 -0.00010
H16 0.00033 0.00009 0.00016
H17 0.00007 -0.00049 -0.00035
H18 -0.00015 0.00011 0.00002
H19 0.00025 0.00033 0.00032
H20 -0.00023 -0.00030 -0.00067
H21 -0.00022 -0.00021 -0.00020
H22 0.00038 -0.00030 -0.00017
H23 -0.00017 -0.00003 0.00069
H24 0.00019 -0.00014 0.00020
H25 0.00010 0.00012 0.00044
H26 -0.00014 0.00008 0.00017
H27 -0.00008 0.00017 -0.00050
Mg1 -0.00040 -0.00028 -0.00049
Mg2 0.00011 -0.00014 0.00057
Mg3 0.00021 0.00016 0.00026
Mg4 0.00023 -0.00032 -0.00016
Mg5 0.00005 -0.00003 0.00001
Mg6 -0.00035 -0.00065 -0.00055
Mg7 0.00037 -0.00030 0.00006
Mg8 -0.00181 0.00014 -0.00031
Mg9 0.00116 0.00023 -0.00014
K1 -0.00437 0.00244 -0.00062
Rb1 -0.00037 0.00008 0.00004
Rb2 -0.00460 0.00214 -0.00291
Rb3 0.00002 0.00050 0.00075
Rb4 -0.00119 -0.00027 0.00082
Au1 -0.03038 -0.00423 -0.00386
Au2 -0.00068 0.00038 0.00062
Au3 0.00023 0.00044 0.00005
Au4 -0.00008 -0.00016 -0.00011

H14 moved by -0.00060 0.01499 -0.00001; energy -85063.404896
H1 -0.00027 0.00037 0.00052
H2 0.00017 -0.00049 -0.00055
H3 -0.00017 0.00075 0.00080
H4 0.00028 0.00036 0.00076
H5 0.00287 0.01004 0.02078
H6 -0.00009 0.00036 -0.00010
H7 0.00017 0.00040 0.00044
H8 0.00042 -0.00001 -0.00043
H9 0.00056 0.00072 0.00168
H10 0.00005 0.00002 0.00007
H11 -0.00006 -0.00085 -0.00052
H12 0.00001 0.00013 -0.00004
H13 -0.00006 -0.00021 0.00023
H14 -0.00099 -0.12440 -0.09676
H15 0.00015 0.00048 0.00018
H16 0.00033 0.00109 -0.00016
H17 0.00002 -0.00059 -0.00032
H18 -0.00046 0.00090 0.00024
H19 -0.00019 0.00042 0.00044
H20 0.00041 -0.00041 -0.00065
H21 -0.00027 -0.00004 -0.00020
H22 -0.00081 0.00176 0.00089
H23 -0.00018 0.00028 0.00054
H24 0.00018 0.00014 -0.00027
H25 0.00088 0.00081 0.00084
H26 -0.00009 0.00021 0.00018
H27 -0.00015 0.00024 -0.00054
Mg1 0.00040 -0.00107 -0.00126
Mg2 0.00017 -0.00056 -0.00072
Mg3 -0.00062 -0.00070 -0.00066
Mg4 0.00021 -0.00093 -0.00047
Mg5 -0.00029 -0.00022 -0.00040
Mg6 0.00000 -0.00153 -0.00049
Mg7 0.00009 -0.00064 0.00026
Mg8 0.00014 -0.00042 0.00061
Mg9 -0.00058 -0.00457 0.00206
K1 -0.00317 0.00203 -0.00022
Rb1 0.00014 0.00073 -0.00009
Rb2 -0.00209 0.00139 -0.00101
Rb3 -0.00081 0.00120 0.00018
Rb4 0.00077 0.00147 -0.00063
Au1 0.00332 0.10992 0.07455
Au2 -0.00069 0.00077 0.00079
Au3 0.00034 0.00058 -0.00022
Au4 -0.00006 0.00007 -0.00034

H14 moved by 0.00060 -0.01499 0.00001; energy -85063.404906
H1 0.00010 -0.00011 -0.00004
H2 0.00064 -0.00045 -0.00070
H3 0.00063 0.00025 -0.00022
H4 0.00005 -0.00012 -0.00046
H5 -0.00183 -0.01051 -0.02162
H6 -0.00036 -0.00034 -0.00054
H7 -0.00010 -0.00047 -0.00010
H8 0.00050 0.00072 -0.00039
H9 -0.00050 -0.00062 -0.00135
H10 -0.00001 -0.00012 -0.00001
H11 -0.00009 -0.00062 -0.00040
H12 0.00028 -0.00033 -0.00045
H13 0.00001 -0.00045 0.00014
H14 -0.00007 0.12106 0.09161
H15 -0.00028 -0.00021 -0.00026
H16 0.00006 -0.00079 0.00041
H17 0.00000 -0.00031 -0.00035
H18 -0.00008 -0.00084 -0.00023
H19 0.00025 0.00022 0.00013
H20 0.00047 -0.00035 -0.00055
H21 -0.00030 -0.00034 -0.00023
H22 0.00116 -0.00105 -0.00060
H23 -0.00021 -0.00018 0.00092
H24 -0.00011 0.00020 0.00025
H25 -0.00101 -0.00106 -0.00024
H26 -0.00010 -0.00012 0.00032
H27 -0.00018 -0.00024 -0.00024
Mg1 -0.00048 0.00078 0.00066
Mg2 -0.00054 0.00038 0.00139
Mg3 0.00087 0.00073 0.00117
Mg4 0.00021 0.00041 -0.00018
Mg5 -0.00012 0.00026 0.00035
Mg6 -0.00019 0.00027 -0.00029
Mg7 0.00106 0.00030 -0.00021
Mg8 -0.00181 0.00036 -0.00059
Mg9 0.00019 0.00484 -0.00201
K1 0.00286 -0.00281 0.00102
Rb1 0.00029 -0.00024 -0.00035
Rb2 0.00220 -0.00071 0.00095
Rb3 0.00039 -0.00020 0.00064
Rb4 -0.00083 -0.00089 0.00045
Au1 -0.00221 -0.10584 -0.06841
Au2 -0.00099 -0.00007 0.00009
Au3 0.00008 0.00015 0.00032
Au4 0.00009 -0.00050 0.00019

H14 moved by -0.00682 -0.00434 0.01264; energy -85063.405494
H1 -0.00018 0.00016 0.00038
H2 -0.00024 -0.00030 -0.00056
H3 -0.00008 0.00079 0.00066
H4 0.00012 0.00001 0.00027
H5 0.00789 0.01714 -0.00186
H6 -0.00019 -0.00010 0.00001
H7 0.00019 0.00008 0.00033
H8 0.00048 0.00035 -0.00063
H9 0.00055 0.00055 0.00101
H10 -0.00011 -0.00024 -0.00011
H11 -0.00018 -0.00067 -0.00010
H12 0.00007 -0.00010 -0.00029
H13 0.00001 -0.00044 0.00010
H14 0.00592 -0.04362 -0.06368
H15 -0.00002 0.00013 -0.00013
H16 0.00023 -0.00042 0.00018
H17 0.00010 -0.00034 -0.00009
H18 -0.00026 0.00014 -0.00005
H19 -0.00001 0.00036 0.00045
H20 0.00003 -0.00036 -0.00064
H21 -0.00039 -0.00023 -0.00027
H22 -0.00047 0.00069 0.00052
H23 -0.00013 0.00017 0.00080
H24 -0.00044 0.00057 -0.00041
H25 0.00081 0.00049 0.00084
H26 -0.00006 0.00034 0.00038
H27 0.00025 0.00036 -0.00072
Mg1 0.00000 -0.00076 -0.00084
Mg2 0.00024 -0.00019 -0.00016
Mg3 -0.00031 -0.00021 -0.00023
Mg4 0.00050 -0.00003 0.00009
Mg5 -0.00010 0.00016 0.00002
Mg6 -0.00050 -0.00046 0.00008
Mg7 0.00005 -0.00035 0.00016
Mg8 -0.00029 0.00023 0.00003
Mg9 -0.00008 -0.00304 0.00026
K1 -0.00014 -0.00047 0.00064
Rb1 -0.00055 -0.00039 0.00054
Rb2 0.00086 0.00015 0.00054
Rb3 -0.00066 0.00082 -0.00002
Rb4 -0.00122 -0.00047 0.00122
Au1 -0.01117 0.02924 0.06098
Au2 -0.00074 0.00050 0.00045
Au3 0.00017 0.00031 -0.00019
Au4 0.00004 -0.00054 0.00001

H14 moved by 0.00682 0.00434 -0.01264; energy -85063.405477
H1 0.00001 0.00009 0.00010
H2 0.00104 -0.00065 -0.00069
H3 0.00054 0.00020 -0.00007
H4 0.00021 0.00024 0.00002
H5 -0.00685 -0.01772 0.00049
H6 -0.00026 0.00012 -0.00066
H7 -0.00012 -0.00015 0.00001
H8 0.00044 0.00035 -0.00019
H9 -0.00049 -0.00046 -0.00067
H10 0.00016 0.00015 0.00017
H11 0.00002 -0.00081 -0.00082
H12 0.00022 -0.00010 -0.00021
H13 -0.00006 -0.00021 0.00027
H14 -0.00702 0.04325 0.06500
H15 -0.00011 0.00015 0.00006
H16 0.00016 0.00071 0.00009
H17 -0.00009 -0.00056 -0.00059
H18 -0.00029 -0.00006 0.00006
H19 0.00007 0.00029 0.00013
H20 0.00084 -0.00040 -0.00056
H21 -0.00018 -0.00014 -0.00016
H22 0.00082 0.00000 -0.00023
H23 -0.00026 -0.00007 0.00066
H24 0.00049 -0.00021 0.00039
H25 -0.00094 -0.00073 -0.00023
H26 -0.00013 -0.00025 0.00012
H27 -0.00058 -0.00035 -0.00005
Mg1 -0.00008 0.00048 0.00023
Mg2 -0.00062 0.00001 0.00083
Mg3 0.00057 0.00024 0.00074
Mg4 -0.00007 -0.00050 -0.00074
Mg5 -0.00032 -0.00014 -0.00006
Mg6 0.00031 -0.00081 -0.00086
Mg7 0.00109 0.00001 -0.00011
Mg8 -0.00138 -0.00029 -0.00003
Mg9 -0.00030 0.00331 -0.00025
K1 -0.00033 -0.00021 0.00012
Rb1 0.00093 0.00085 -0.00096
Rb2 -0.00072 0.00055 -0.00058
Rb3 0.00025 0.00017 0.00082
Rb4 0.00125 0.00112 -0.00148
Au1 0.01243 -0.02821 -0.06062
Au2 -0.00093 0.00021 0.00043
Au3 0.00026 0.00043 0.00029
Au4 -0.00001 0.00011 -0.00017

H15 moved by 0.01500 -0.00001 0.00000; energy -85063.405432
H1 0.00276 0.00011 0.00007
H2 0.00024 -0.00059 -0.00072
H3 0.00142 0.00053 0.00022
H4 0.00407 0.00108 0.00694
H5 0.00055 -0.00028 -0.00033
H6 0.00036 -0.00111 0.00160
H7 0.00377 -0.00067 -0.00659
H8 0.00050 0.00011 -0.00039
H9 0.00044 0.00131 -0.00172
H10 0.00087 0.00101 -0.00003
H11 -0.00013 -0.00073 -0.00026
H12 0.00491 0.00042 0.00064
H13 -0.00293 -0.00040 0.00021
H14 -0.00027 0.00052 0.00056
H15 -0.05163 0.00015 0.00185
H16 0.00105 -0.00097 0.00015
H17 -0.00004 -0.00044 -0.00053
H18 0.00539 -0.00039 -0.00148
H19 0.00098 0.00063 -0.00117
H20 0.00052 -0.00046 -0.00082
H21 0.00048 0.00280 -0.00429
H22 0.00113 0.00025 0.00151
H23 -0.00017 0.00016 0.00101
H24 0.00017 -0.00236 0.00277
H25 -0.00110 -0.00010 0.00036
H26 -0.00005 -0.00013 -0.00001
H27 0.00080 -0.00005 -0.00030
Mg1 -0.00266 -0.00188 0.00175
Mg2 -0.00318 0.00145 -0.00141
Mg3 0.01091 0.00011 -0.00016
Mg4 -0.00409 -0.00001 -0.00038
Mg5 0.01236 0.00340 0.00186
Mg6 0.01243 -0.00479 -0.00147
Mg7 -0.00059 -0.00051 0.00124
Mg8 0.00103 -0.00024 -0.00005
Mg9 -0.00115 0.00030 -0.00132
K1 -0.00124 -0.00042 0.00036
Rb1 0.00143 0.00014 -0.00040
Rb2 0.00057 0.00055 -0.00004
Rb3 0.00030 0.00047 0.00041
Rb4 -0.00037 0.00025 -0.00008
Au1 0.00046 -0.00023 0.00016
Au2 -0.00071 0.00096 0.00028
Au3 0.00034 0.00029 0.00036
Au4 0.00004 -0.00022 -0.00040

H15 moved by -0.01500 0.00001 0.00000; energy -85063.405434
H1 -0.00293 0.00016 0.00039
H2 0.00057 -0.00036 -0.00054
H3 -0.00097 0.00048 0.00036
H4 -0.00371 -0.00085 -0.00669
H5 0.00045 -0.00029 -0.00094
H6 -0.00079 0.00113 -0.00225
H7 -0.00374 0.00059 0.00688
H8 0.00042 0.00058 -0.00043
H9 -0.00039 -0.00122 0.00209
H10 -0.00081 -0.00112 0.00008
H11 -0.00003 -0.00075 -0.00066
H12 -0.00470 -0.00063 -0.00116
H13 0.00288 -0.00014 0.00017
H14 -0.00026 0.00009 0.00031
H15 0.05155 0.00186 -0.00183
H16 -0.00067 0.00127 0.00010
H17 0.00006 -0.00046 -0.00015
H18 -0.00584 0.00047 0.00147
H19 -0.00092 0.00002 0.00175
H20 0.00036 -0.00030 -0.00038
H21 -0.00104 -0.00318 0.00387
H22 -0.00077 0.00046 -0.00122
H23 -0.00022 -0.00005 0.00046
H24 -0.00012 0.00271 -0.00278
H25 0.00097 -0.00014 0.00026
H26 -0.00015 0.00023 0.00051
H27 -0.00113 0.00006 -0.00047
Mg1 0.00260 0.00157 -0.00234
Mg2 0.00280 -0.00165 0.00210
Mg3 -0.01068 -0.00011 0.00073
Mg4 0.00452 -0.00048 -0.00028
Mg5 -0.01361 -0.00424 -0.00193
Mg6 -0.01186 0.00265 0.00067
Mg7 0.00173 0.00016 -0.00119
Mg8 -0.00269 0.00017 0.00007
Mg9 0.00075 -0.00009 0.00134
K1 0.00080 -0.00029 0.00040
Rb1 -0.00098 0.00034 -0.00007
Rb2 -0.00045 0.00017 -0.00001
Rb3 -0.00073 0.00053 0.00037
Rb4 0.00029 0.00033 -0.00008
Au1 0.00032 0.00032 0.00043
Au2 -0.00096 -0.00025 0.00061
Au3 0.00009 0.00044 -0.00027
Au4 -0.00001 -0.00021 0.00024

H15 moved by -0.00060 0.01499 -0.00001; energy -85063.405428
H1 -0.00031 -0.00023 0.00005
H2 0.00035 -0.00024 -0.00107
H3 0.00023 0.00019 0.00019
H4 0.00112 -0.00156 0.00175
H5 0.00044 -0.00004 -0.00054
H6 -0.00314 0.00081 -0.00386
H7 -0.00143 -0.00175 0.00257
H8 0.00029 0.00111 0.00009
H9 0.00350 0.00113 -0.00371
H10 0.00128 -0.00053 0.00000
H11 -0.00005 -0.00031 -0.00035
H12 -0.00052 -0.00140 -0.00036
H13 0.00024 0.01189 0.00334
H14 -0.00018 0.00065 0.00058
H15 0.00105 -0.05221 0.00088
H16 -0.00108 -0.00004 0.00007
H17 -0.00006 -0.00005 -0.00032
H18 -0.00041 -0.00127 0.00013
H19 0.00037 0.00010 -0.00074
H20 0.00046 -0.00034 -0.00061
H21 0.00160 0.00094 -0.00327
H22 -0.00023 0.00005 -0.00103
H23 -0.00026 -0.00006 0.00068
H24 -0.00098 0.00143 -0.00238
H25 0.00006 -0.00077 -0.00048
H26 0.00001 -0.00016 0.00011
H27 -0.00026 -0.00021 -0.00073
Mg1 -0.00092 0.00236 0.00029
Mg2 0.00086 0.00200 0.00113
Mg3 -0.00052 0.00958 -0.00075
Mg4 0.00045 0.00101 -0.00013
Mg5 0.00076 0.01466 0.00069
Mg6 -0.00171 0.01371 0.00051
Mg7 -0.00051 -0.00007 0.00128
Mg8 -0.00101 -0.00043 0.00207
Mg9 0.00090 0.00034 0.00141
K1 -0.00019 -0.00039 0.00023
Rb1 -0.00010 0.00286 0.00269
Rb2 0.00025 -0.00292 -0.00011
Rb3 -0.00024 0.00054 -0.00031
Rb4 -0.00018 -0.00043 -0.00037
Au1 0.00054 0.00003 0.00001
Au2 -0.00076 0.00051 -0.00020
Au3 -0.00004 0.00006 0.00044
Au4 0.00035 -0.00053 0.00016

H15 moved by 0.00060 -0.01499 0.00001; energy -85063.405418
H1 0.00013 0.00049 0.00044
H2 0.00046 -0.00071 -0.00018
H3 0.00022 0.00081 0.00041
H4 -0.00072 0.00183 -0.00137
H5 0.00056 -0.00052 -0.00072
H6 0.00265 -0.00078 0.00317
H7 0.00143 0.00171 -0.00216
H8 0.00062 -0.00040 -0.00091
H9 -0.00338 -0.00102 0.00402
H10 -0.00125 0.00044 0.00006
H11 -0.00010 -0.00117 -0.00057
H12 0.00082 0.00120 -0.00013
H13 -0.00030 -0.01276 -0.00304
H14 -0.00035 -0.00004 0.00029
H15 -0.00132 0.05365 -0.00083
H16 0.00147 0.00035 0.00018
H17 0.00008 -0.00085 -0.00036
H18 -0.00016 0.00136 -0.00011
H19 -0.00031 0.00055 0.00132
H20 0.00042 -0.00043 -0.00060
H21 -0.00217 -0.00129 0.00282
H22 0.00058 0.00065 0.00132
H23 -0.00013 0.00016 0.00078
H24 0.00104 -0.00107 0.00236
H25 -0.00019 0.00052 0.00110
H26 -0.00020 0.00025 0.00039
H27 -0.00007 0.00022 -0.00005
Mg1 0.00085 -0.00262 -0.00091
Mg2 -0.00123 -0.00214 -0.00046
Mg3 0.00077 -0.00947 0.00105
Mg4 -0.00002 -0.00156 -0.00051
Mg5 -0.00182 -0.01514 -0.00075
Mg6 0.00232 -0.01568 -0.00132
Mg7 0.00165 -0.00028 -0.00123
Mg8 -0.00065 0.00034 -0.00206
Mg9 -0.00130 -0.00013 -0.00139
K1 -0.00025 -0.00030 0.00054
Rb1 0.00053 -0.00229 -0.00300
Rb2 -0.00013 0.00360 0.00007
Rb3 -0.00019 0.00044 0.00111
Rb4 0.00011 0.00102 0.00021
Au1 0.00024 0.00006 0.00058
Au2 -0.00091 0.00022 0.00109
Au3 0.00047 0.00068 -0.00034
Au4 -0.00032 0.00010 -0.00031

H15 moved by -0.00682 -0.00434 0.01264; energy -85063.405401
H1 -0.00130 0.00010 0.00015
H2 0.00054 -0.00052 -0.00019
H3 -0.00029 0.00053 0.00024
H4 0.00390 0.00156 0.00116
H5 0.00059 -0.00036 -0.00049
H6 0.00178 -0.00079 0.00063
H7 -0.00713 0.00199 0.00726
H8 0.00036 0.00034 -0.00112
H9 -0.00277 -0.00205 0.00307
H10 -0.00069 -0.00030 -0.00076
H11 -0.00006 -0.00080 -0.00040
H12 -0.00253 -0.00002 -0.00153
H13 0.00121 -0.00320 -0.00231
H14 -0.00023 0.00029 0.00033
H15 0.02539 0.01646 -0.04671
H16 0.00009 0.00084 -0.00058
H17 0.00006 -0.00054 -0.00005
H18 -0.00156 0.00061 -0.00052
H19 -0.00101 -0.00009 0.00292
H20 0.00018 -0.00028 -0.00022
H21 -0.00396 -0.00521 0.00581
H22 0.00034 0.00028 0.00138
H23 -0.00014 0.00005 0.00086
H24 0.00147 -0.00134 0.00131
H25 0.00034 -0.00032 0.00203
H26 -0.00022 0.00029 0.00068
H27 -0.00058 -0.00012 -0.00002
Mg1 0.00336 0.00108 -0.00080
Mg2 -0.00109 -0.00010 0.00144
Mg3 -0.00447 -0.00350 0.01292
Mg4 0.00201 -0.00048 0.00033
Mg5 -0.00575 -0.00631 0.00695
Mg6 -0.00638 -0.00245 0.00784
Mg7 0.00315 0.00039 -0.00278
Mg8 -0.00193 0.00098 -0.00253
Mg9 -0.00135 0.00027 -0.00147
K1 0.00024 -0.00042 0.00048
Rb1 -0.00059 0.00128 0.00296
Rb2 -0.00026 0.00132 0.00045
Rb3 -0.00032 -0.00008 0.00025
Rb4 0.00018 0.00059 0.00006
Au1 0.00044 0.00000 0.00038
Au2 -0.00108 -0.00048 0.00120
Au3 -0.00011 0.00057 -0.00041
Au4 0.00016 -0.00007 -0.00021

H15 moved by 0.00682 0.00434 -0.01264; energy -85063.405396
H1 0.00114 0.00016 0.00034
H2 0.00027 -0.00042 -0.00107
H3 0.00075 0.00047 0.00036
H4 -0.00354 -0.00132 -0.00080
H5 0.00040 -0.00021 -0.00077
H6 -0.00224 0.00081 -0.00127
H7 0.00729 -0.00211 -0.00701
H8 0.00056 0.00035 0.00029
H9 0.00288 0.00218 -0.00274
H10 0.00074 0.00020 0.00081
H11 -0.00010 -0.00068 -0.00051
H12 0.00281 -0.00018 0.00103
H13 -0.00124 0.00265 0.00269
H14 -0.00029 0.00032 0.00054
H15 -0.02509 -0.01653 0.04814
H16 0.00029 -0.00054 0.00084
H17 -0.00004 -0.00036 -0.00063
H18 0.00098 -0.00052 0.00055
H19 0.00109 0.00074 -0.00234
H20 0.00069 -0.00048 -0.00098
H21 0.00334 0.00476 -0.00616
H22 0.00002 0.00043 -0.00109
H23 -0.00025 0.00006 0.00061
H24 -0.00141 0.00170 -0.00134
H25 -0.00049 0.00008 -0.00142
H26 0.00002 -0.00019 -0.00019
H27 0.00025 0.00013 -0.00076
Mg1 -0.00345 -0.00138 0.00016
Mg2 0.00070 -0.00007 -0.00077
Mg3 0.00462 0.00410 -0.01395
Mg4 -0.00158 -0.00006 -0.00098
Mg5 0.00495 0.00603 -0.00709
Mg6 0.00618 0.00119 -0.00858
Mg7 -0.00198 -0.00075 0.00283
Mg8 0.00024 -0.00105 0.00255
Mg9 0.00096 -0.00007 0.00149
K1 -0.00068 -0.00028 0.00030
Rb1 0.00103 -0.00068 -0.00332
Rb2 0.00039 -0.00062 -0.00050
Rb3 -0.00010 0.00108 0.00054
Rb4 -0.00026 -0.00001 -0.00022
Au1 0.00034 0.00009 0.00022
Au2 -0.00060 0.00120 -0.00031
Au3 0.00054 0.00016 0.00050
Au4 -0.00013 -0.00036 0.00005

H16 moved by 0.01500 -0.00001 0.00000; energy -85063.405253
H1 0.00046 0.00362 -0.00162
H2 0.00057 -0.00031 -0.00090
H3 0.00018 0.00080 0.00028
H4 0.00140 -0.00001 0.00019
H5 0.00040 -0.00023 -0.00063
H6 0.00025 0.00003 -0.00032
H7 0.00067 -0.00331 0.00196
H8 0.00065 0.00033 -0.00022
H9 -0.00007 -0.00069 0.00027
H10 0.00854 0.00078 0.00084
H11 0.00016 -0.00076 -0.00054
H12 0.00104 0.00114 -0.00018
H13 0.00853 -0.00146 -0.00033
H14 -0.00040 0.00044 0.00045
H15 0.00080 -0.00109 -0.00012
H16 -0.07575 -0.00049 0.00175
H17 -0.00008 0.00013 0.00037
H18 -0.00342 -0.00043 0.00014
H19 -0.00025 0.00040 0.00022
H20 0.00051 -0.00060 -0.00039
H21 0.00142 -0.00019 -0.00019
H22 0.00025 0.00059 -0.00128
H23 -0.00039 -0.00002 0.00066
H24 0.00175 -0.00058 -0.00418
H25 0.00009 -0.00038 0.00141
H26 0.00013 0.00050 0.00073
H27 0.00097 0.00135 0.00367
Mg1 0.00267 -0.00004 -0.00044
Mg2 -0.00198 -0.00094 0.00124
Mg3 -0.00120 0.00094 -0.00054
Mg4 0.03148 0.01681 0.00272
Mg5 -0.00559 0.00002 0.00014
Mg6 0.02760 -0.01588 -0.00445
Mg7 -0.00082 -0.00018 -0.00139
Mg8 -0.00231 -0.00091 0.00177
Mg9 0.00271 0.00037 0.00004
K1 -0.00004 -0.00051 0.00005
Rb1 0.00007 0.00048 0.00001
Rb2 -0.00123 -0.00150 -0.00011
Rb3 -0.00114 0.00047 -0.00131
Rb4 0.00214 0.00086 -0.00005
Au1 0.00020 -0.00005 0.00035
Au2 -0.00088 0.00047 0.00044
Au3 -0.00019 0.00015 -0.00044
Au4 0.00008 -0.00008 -0.00007

H16 moved by -0.01500 0.00001 0.00000; energy -85063.405248
H1 -0.00065 -0.00336 0.00210
H2 0.00024 -0.00063 -0.00036
H3 0.00026 0.00019 0.00032
H4 -0.00107 0.00028 0.00010
H5 0.00059 -0.00034 -0.00064
H6 -0.00070 -0.00001 -0.00033
H7 -0.00059 0.00325 -0.00163
H8 0.00026 0.00036 -0.00060
H9 0.00015 0.00079 0.00010
H10 -0.00840 -0.00087 -0.00077
H11 -0.00032 -0.00072 -0.00038
H12 -0.00077 -0.00133 -0.00032
H13 -0.00869 0.00083 0.00070
H14 -0.00013 0.00017 0.00042
H15 -0.00091 0.00139 0.00005
H16 0.07603 -0.00202 -0.00216
H17 0.00010 -0.00103 -0.00105
H18 0.00288 0.00036 -0.00012
H19 0.00031 0.00025 0.00037
H20 0.00036 -0.00017 -0.00081
H21 -0.00199 -0.00017 -0.00022
H22 0.00010 0.00012 0.00157
H23 0.00000 0.00012 0.00079
H24 -0.00167 0.00094 0.00417
H25 -0.00022 0.00014 -0.00080
H26 -0.00033 -0.00041 -0.00023
H27 -0.00133 -0.00134 -0.00445
Mg1 -0.00275 -0.00025 -0.00024
Mg2 0.00162 0.00075 -0.00057
Mg3 0.00143 -0.00092 0.00105
Mg4 -0.02953 -0.01583 -0.00309
Mg5 0.00519 -0.00005 -0.00019
Mg6 -0.02922 0.01603 0.00404
Mg7 0.00198 -0.00018 0.00143
Mg8 0.00064 0.00083 -0.00177
Mg9 -0.00311 -0.00016 0.00000
K1 -0.00039 -0.00019 0.00073
Rb1 0.00037 0.00004 -0.00045
Rb2 0.00135 0.00224 0.00007
Rb3 0.00071 0.00053 0.00212
Rb4 -0.00217 -0.00031 -0.00012
Au1 0.00058 0.00015 0.00025
Au2 -0.00080 0.00025 0.00045
Au3 0.00062 0.00059 0.00053
Au4 -0.00005 -0.00035 -0.00008

H16 moved by -0.00060 0.01499 -0.00001; energy -85063.405359
H1 0.00130 0.00138 -0.00104
H2 0.00048 -0.00051 -0.00057
H3 0.00116 0.00237 -0.00033
H4 0.00015 -0.00012 0.00003
H5 0.00054 -0.00047 -0.00101
H6 -0.00020 0.00035 -0.00049
H7 -0.00144 0.00159 -0.00125
H8 0.00049 0.00038 -0.00065
H9 -0.00063 0.00171 -0.00052
H10 -0.00088 -0.00146 -0.00010
H11 -0.00021 -0.00044 -0.00017
H12 0.00119 -0.00038 -0.00011
H13 0.00041 -0.00191 0.00004
H14 -0.00020 0.00124 0.00013
H15 -0.00122 -0.00006 0.00010
H16 0.00397 -0.06163 -0.00959
H17 0.00034 0.00074 0.00090
H18 0.00020 0.01308 0.00023
H19 -0.00002 0.00047 -0.00034
H20 0.00060 -0.00039 -0.00052
H21 -0.00049 -0.00039 -0.00028
H22 0.00051 0.00032 -0.00010
H23 -0.00020 0.00046 0.00120
H24 -0.00057 -0.00092 0.00107
H25 -0.00027 -0.00011 0.00005
H26 0.00003 0.00103 0.00101
H27 0.00065 -0.00068 0.00082
Mg1 -0.00012 -0.00217 0.00385
Mg2 -0.00147 -0.00075 0.00073
Mg3 0.00152 -0.00080 0.00071
Mg4 0.01257 0.02308 0.00275
Mg5 -0.00004 0.00147 0.00000
Mg6 -0.01296 0.02247 0.00344
Mg7 0.00027 -0.00027 0.00021
Mg8 -0.00061 0.00066 0.00043
Mg9 -0.00022 0.00114 -0.00030
K1 -0.00065 -0.00141 -0.00050
Rb1 0.00028 -0.00037 -0.00075
Rb2 -0.00140 -0.00103 -0.00016
Rb3 -0.00022 0.00117 0.00041
Rb4 -0.00188 0.00262 0.00050
Au1 0.00014 -0.00019 0.00078
Au2 -0.00098 -0.00003 0.00011
Au3 0.00013 -0.00067 -0.00049
Au4 -0.00003 -0.00054 -0.00022

H16 moved by 0.00060 -0.01499 0.00001; energy -85063.405359
H1 -0.00147 -0.00115 0.00154
H2 0.00033 -0.00043 -0.00069
H3 -0.00069 -0.00137 0.00091
H4 0.00018 0.00035 0.00028
H5 0.00045 -0.00010 -0.00025
H6 -0.00025 -0.00034 -0.00016
H7 0.00151 -0.00166 0.00159
H8 0.00043 0.00033 -0.00017
H9 0.00070 -0.00160 0.00087
H10 0.00087 0.00135 0.00015
H11 0.00005 -0.00103 -0.00074
H12 -0.00090 0.00017 -0.00039
H13 -0.00043 0.00126 0.00033
H14 -0.00033 -0.00064 0.00076
H15 0.00109 0.00033 -0.00017
H16 -0.00358 0.06101 0.00956
H17 -0.00032 -0.00165 -0.00159
H18 -0.00073 -0.01279 -0.00019
H19 0.00009 0.00018 0.00092
H20 0.00027 -0.00038 -0.00069
H21 -0.00007 0.00002 -0.00015
H22 -0.00017 0.00039 0.00039
H23 -0.00019 -0.00036 0.00026
H24 0.00065 0.00128 -0.00112
H25 0.00014 -0.00012 0.00056
H26 -0.00022 -0.00095 -0.00053
H27 -0.00100 0.00067 -0.00165
Mg1 0.00004 0.00190 -0.00444
Mg2 0.00110 0.00058 -0.00006
Mg3 -0.00128 0.00084 -0.00021
Mg4 -0.01121 -0.02320 -0.00325
Mg5 -0.00037 -0.00142 -0.00003
Mg6 0.01166 -0.02319 -0.00397
Mg7 0.00089 -0.00008 -0.00015
Mg8 -0.00106 -0.00074 -0.00041
Mg9 -0.00018 -0.00094 0.00035
K1 0.00020 0.00072 0.00127
Rb1 0.00017 0.00088 0.00030
Rb2 0.00153 0.00174 0.00011
Rb3 -0.00021 -0.00018 0.00038
Rb4 0.00196 -0.00224 -0.00073
Au1 0.00065 0.00031 -0.00022
Au2 -0.00069 0.00076 0.00078
Au3 0.00030 0.00141 0.00059
Au4 0.00007 0.00011 0.00007

H16 moved by -0.00682 -0.00434 0.01264; energy -85063.405578
H1 -0.00232 -0.00493 0.00213
H2 0.00015 -0.00072 -0.00053
H3 -0.00004 -0.00074 0.00035
H4 -0.00036 0.00003 0.00020
H5 0.00051 -0.00047 -0.00013
H6 -0.00041 -0.00020 0.00000
H7 0.00172 -0.00168 0.00032
H8 0.00034 0.00032 -0.00059
H9 0.00034 -0.00059 0.00016
H10 -0.00403 -0.00011 -0.00121
H11 -0.00020 -0.00060 -0.00012
H12 -0.00062 -0.00059 -0.00110
H13 -0.00350 0.00047 -0.00047
H14 -0.00025 -0.00028 0.00047
H15 -0.00010 0.00073 -0.00075
H16 0.03597 0.00933 -0.01565
H17 0.00029 0.00006 0.00012
H18 0.00118 -0.00128 -0.00187
H19 0.00013 0.00004 0.00108
H20 0.00038 -0.00049 -0.00081
H21 -0.00146 -0.00010 -0.00021
H22 -0.00010 0.00015 0.00234
H23 -0.00009 0.00041 0.00110
H24 -0.00363 0.00181 0.00479
H25 0.00024 -0.00017 0.00100
H26 -0.00004 0.00045 0.00080
H27 0.00230 0.00145 0.00072
Mg1 -0.00139 0.00173 -0.00058
Mg2 0.00230 0.00135 -0.00061
Mg3 -0.00083 0.00057 0.00022
Mg4 -0.01494 -0.01130 0.00521
Mg5 0.00222 -0.00017 0.00048
Mg6 -0.01279 0.00382 0.00800
Mg7 -0.00020 -0.00008 -0.00078
Mg8 0.00137 0.00094 -0.00239
Mg9 -0.00162 -0.00073 -0.00324
K1 -0.00047 -0.00013 0.00091
Rb1 0.00069 0.00023 -0.00038
Rb2 0.00085 0.00136 0.00059
Rb3 -0.00128 0.00029 -0.00019
Rb4 -0.00061 -0.00064 0.00066
Au1 0.00069 0.00006 -0.00009
Au2 -0.00079 0.00050 0.00089
Au3 0.00036 0.00029 -0.00053
Au4 0.00006 -0.00039 -0.00031

H16 moved by 0.00682 0.00434 -0.01264; energy -85063.405578
H1 0.00218 0.00527 -0.00166
H2 0.00065 -0.00023 -0.00072
H3 0.00049 0.00176 0.00026
H4 0.00069 0.00021 0.00010
H5 0.00049 -0.00011 -0.00113
H6 -0.00003 0.00022 -0.00065
H7 -0.00165 0.00161 0.00003
H8 0.00058 0.00038 -0.00022
H9 -0.00026 0.00068 0.00021
H10 0.00407 0.00001 0.00129
H11 0.00004 -0.00088 -0.00080
H12 0.00090 0.00039 0.00062
H13 0.00347 -0.00112 0.00082
H14 -0.00028 0.00087 0.00041
H15 -0.00002 -0.00045 0.00067
H16 -0.03583 -0.00945 0.01573
H17 -0.00026 -0.00096 -0.00079
H18 -0.00173 0.00125 0.00190
H19 -0.00008 0.00061 -0.00050
H20 0.00050 -0.00027 -0.00040
H21 0.00088 -0.00027 -0.00022
H22 0.00046 0.00057 -0.00204
H23 -0.00029 -0.00031 0.00035
H24 0.00363 -0.00141 -0.00475
H25 -0.00037 -0.00006 -0.00040
H26 -0.00016 -0.00035 -0.00030
H27 -0.00263 -0.00144 -0.00153
Mg1 0.00134 -0.00203 -0.00008
Mg2 -0.00269 -0.00155 0.00126
Mg3 0.00106 -0.00054 0.00028
Mg4 0.01579 0.01104 -0.00557
Mg5 -0.00263 0.00020 -0.00051
Mg6 0.01247 -0.00496 -0.00890
Mg7 0.00136 -0.00028 0.00084
Mg8 -0.00301 -0.00100 0.00240
Mg9 0.00118 0.00093 0.00325
K1 0.00003 -0.00057 -0.00013
Rb1 -0.00025 0.00028 -0.00006
Rb2 -0.00073 -0.00064 -0.00063
Rb3 0.00085 0.00070 0.00098
Rb4 0.00054 0.00123 -0.00082
Au1 0.00009 0.00005 0.00066
Au2 -0.00088 0.00022 0.00000
Au3 0.00006 0.00045 0.00062
Au4 -0.00003 -0.00004 0.00016

H17 moved by 0.01500 -0.00001 0.00000; energy -85063.405569
H1 -0.00009 0.00016 0.00023
H2 0.00040 -0.00043 -0.00077
H3 0.00033 0.00024 0.00027
H4 0.00022 0.00009 0.00013
H5 0.00052 -0.00025 -0.00057
H6 -0.00019 0.00005 -0.00030
H7 -0.00008 -0.00003 0.00013
H8 0.00060 0.00045 -0.00030
H9 -0.00041 0.00043 -0.00003
H10 0.00024 0.00016 0.00017
H11 0.00037 -0.00084 -0.00055
H12 0.00025 -0.00006 -0.00016
H13 -0.00009 -0.00038 0.00016
H14 -0.00033 0.00031 0.00052
H15 -0.00011 0.00007 -0.00003
H16 0.00011 0.00049 0.00053
H17 -0.03367 -0.02216 -0.02818
H18 -0.00032 0.00016 0.00001
H19 -0.00041 0.00055 0.00007
H20 0.00046 -0.00049 -0.00058
H21 -0.00084 0.00042 0.00017
H22 0.00012 0.00039 0.00011
H23 -0.00036 -0.00007 0.00068
H24 -0.00017 0.00017 0.00003
H25 -0.00021 -0.00048 0.00028
H26 -0.01326 0.00489 0.00480
H27 0.00003 0.00006 -0.00022
Mg1 0.00026 0.00005 -0.00016
Mg2 -0.00046 -0.00004 0.00040
Mg3 0.00012 0.00001 0.00008
Mg4 0.00002 -0.00057 -0.00056
Mg5 -0.00043 0.00000 -0.00032
Mg6 0.00031 -0.00073 -0.00040
Mg7 -0.00034 -0.00160 0.00028
Mg8 -0.00062 -0.00025 0.00017
Mg9 -0.00003 0.00009 0.00003
K1 -0.00047 -0.00015 -0.00001
Rb1 0.00033 0.00058 0.00021
Rb2 0.00336 0.00170 -0.00336
Rb3 0.00222 -0.00200 0.00145
Rb4 0.00452 -0.00030 0.00299
Au1 0.00033 -0.00005 0.00034
Au2 -0.00069 0.00053 0.00036
Au3 0.03765 0.01885 0.02178
Au4 0.00080 -0.00003 0.00013

H17 moved by -0.01500 0.00001 0.00000; energy -85063.405572
H1 -0.00008 0.00010 0.00026
H2 0.00041 -0.00052 -0.00049
H3 0.00012 0.00076 0.00032
H4 0.00011 0.00016 0.00016
H5 0.00048 -0.00032 -0.00069
H6 -0.00026 -0.00003 -0.00035
H7 0.00015 -0.00003 0.00021
H8 0.00031 0.00025 -0.00051
H9 0.00049 -0.00030 0.00038
H10 -0.00020 -0.00025 -0.00011
H11 -0.00053 -0.00064 -0.00038
H12 0.00004 -0.00014 -0.00034
H13 0.00004 -0.00027 0.00021
H14 -0.00020 0.00029 0.00035
H15 -0.00001 0.00021 -0.00005
H16 0.00029 -0.00017 -0.00026
H17 0.03293 0.02061 0.02654
H18 -0.00023 -0.00006 0.00001
H19 0.00047 0.00010 0.00051
H20 0.00042 -0.00027 -0.00062
H21 0.00027 -0.00079 -0.00059
H22 0.00023 0.00032 0.00018
H23 -0.00003 0.00017 0.00077
H24 0.00022 0.00019 -0.00005
H25 0.00008 0.00025 0.00033
H26 0.01318 -0.00466 -0.00421
H27 -0.00035 -0.00004 -0.00055
Mg1 -0.00033 -0.00036 -0.00046
Mg2 0.00009 -0.00015 0.00026
Mg3 0.00012 0.00001 0.00042
Mg4 0.00040 0.00003 -0.00011
Mg5 0.00002 0.00002 0.00028
Mg6 -0.00050 -0.00057 -0.00038
Mg7 0.00151 0.00118 -0.00024
Mg8 -0.00104 0.00017 -0.00016
Mg9 -0.00038 0.00011 -0.00001
K1 0.00002 -0.00054 0.00077
Rb1 0.00012 -0.00006 -0.00065
Rb2 -0.00332 -0.00102 0.00345
Rb3 -0.00269 0.00309 -0.00069
Rb4 -0.00440 0.00087 -0.00298
Au1 0.00045 0.00014 0.00026
Au2 -0.00099 0.00019 0.00053
Au3 -0.03669 -0.01762 -0.02108
Au4 -0.00076 -0.00040 -0.00028

H17 moved by -0.00060 0.01499 -0.00001; energy -85063.405041
H1 -0.00001 0.00038 0.00033
H2 0.00038 -0.00045 -0.00068
H3 0.00010 0.00057 0.00027
H4 0.00011 0.00033 0.00030
H5 0.00043 -0.00011 -0.00077
H6 -0.00008 -0.00002 -0.00025
H7 0.00004 0.00086 0.00020
H8 0.00041 0.00020 -0.00028
H9 0.00063 0.00331 -0.00115
H10 0.00008 0.00020 0.00027
H11 -0.00004 -0.00103 -0.00066
H12 0.00013 0.00007 0.00018
H13 -0.00029 0.00007 0.00051
H14 -0.00022 0.00017 0.00054
H15 -0.00005 0.00054 0.00000
H16 0.00078 0.00137 0.00146
H17 -0.01935 -0.10392 -0.08920
H18 -0.00024 0.00062 0.00011
H19 0.00030 0.00023 0.00034
H20 0.00041 -0.00029 -0.00071
H21 -0.00098 0.00052 0.00013
H22 0.00018 0.00046 0.00021
H23 -0.00013 -0.00008 0.00053
H24 -0.00007 0.00034 0.00017
H25 -0.00009 -0.00004 0.00023
H26 0.00467 0.00476 0.01979
H27 0.00081 0.00106 0.00031
Mg1 0.00078 -0.00112 -0.00054
Mg2 -0.00015 -0.00026 0.00006
Mg3 -0.00072 -0.00071 -0.00015
Mg4 -0.00037 -0.00099 -0.00116
Mg5 0.00003 -0.00048 -0.00055
Mg6 0.00026 -0.00173 -0.00086
Mg7 0.00132 -0.00387 0.00110
Mg8 -0.00060 -0.00057 0.00013
Mg9 -0.00074 -0.00034 0.00026
K1 -0.00062 0.00043 0.00021
Rb1 0.00051 0.00074 -0.00004
Rb2 0.00093 0.00113 -0.00061
Rb3 -0.00279 0.00324 -0.00067
Rb4 -0.00109 0.00084 -0.00039
Au1 0.00036 0.00009 0.00026
Au2 -0.00076 0.00061 0.00040
Au3 0.01552 0.09295 0.07021
Au4 0.00018 -0.00007 0.00016

H17 moved by 0.00060 -0.01499 0.00001; energy -85063.405043
H1 -0.00017 -0.00011 0.00016
H2 0.00042 -0.00049 -0.00058
H3 0.00035 0.00044 0.00032
H4 0.00022 -0.00008 -0.00001
H5 0.00056 -0.00046 -0.00050
H6 -0.00036 0.00004 -0.00040
H7 0.00003 -0.00091 0.00014
H8 0.00051 0.00049 -0.00054
H9 -0.00055 -0.00322 0.00153
H10 -0.00004 -0.00030 -0.00021
H11 -0.00012 -0.00045 -0.00026
H12 0.00016 -0.00026 -0.00068
H13 0.00023 -0.00071 -0.00014
H14 -0.00031 0.00044 0.00033
H15 -0.00008 -0.00026 -0.00008
H16 -0.00038 -0.00104 -0.00117
H17 0.02086 0.10536 0.09359
H18 -0.00031 -0.00052 -0.00009
H19 -0.00025 0.00044 0.00023
H20 0.00047 -0.00047 -0.00049
H21 0.00041 -0.00088 -0.00055
H22 0.00017 0.00025 0.00008
H23 -0.00026 0.00019 0.00094
H24 0.00012 0.00002 -0.00018
H25 -0.00004 -0.00018 0.00038
H26 -0.00494 -0.00463 -0.01966
H27 -0.00113 -0.00104 -0.00108
Mg1 -0.00085 0.00080 -0.00007
Mg2 -0.00021 0.00006 0.00061
Mg3 0.00096 0.00071 0.00066
Mg4 0.00079 0.00045 0.00051
Mg5 -0.00044 0.00050 0.00050
Mg6 -0.00045 0.00042 0.00006
Mg7 -0.00018 0.00347 -0.00109
Mg8 -0.00105 0.00048 -0.00013
Mg9 0.00034 0.00054 -0.00024
K1 0.00017 -0.00112 0.00054
Rb1 -0.00006 -0.00022 -0.00041
Rb2 -0.00080 -0.00037 0.00055
Rb3 0.00222 -0.00212 0.00141
Rb4 0.00099 -0.00021 0.00022
Au1 0.00042 0.00001 0.00033
Au2 -0.00092 0.00011 0.00050
Au3 -0.01635 -0.09477 -0.07472
Au4 -0.00015 -0.00036 -0.00031

H17 moved by -0.00682 -0.00434 0.01264; energy -85063.405468
H1 -0.00002 0.00014 0.00019
H2 0.00036 -0.00049 -0.00053
H3 0.00029 0.00047 0.00017
H4 0.00017 0.00013 0.00003
H5 0.00057 0.00004 -0.00050
H6 -0.00040 -0.00015 -0.00050
H7 0.00001 -0.00033 0.00010
H8 0.00026 0.00031 0.00020
H9 -0.00006 -0.00205 0.00081
H10 0.00000 0.00007 0.00022
H11 -0.00027 -0.00077 -0.00073
H12 0.00010 -0.00013 -0.00005
H13 -0.00023 -0.00008 0.00039
H14 -0.00024 0.00035 0.00063
H15 -0.00021 0.00007 0.00015
H16 0.00067 0.00074 0.00072
H17 -0.00129 -0.03774 -0.06935
H18 -0.00009 0.00004 0.00020
H19 -0.00035 0.00040 -0.00007
H20 0.00032 -0.00023 -0.00064
H21 -0.00093 0.00004 0.00007
H22 0.00014 0.00036 0.00012
H23 -0.00005 -0.00010 0.00061
H24 0.00004 0.00025 0.00015
H25 0.00072 0.00070 -0.00014
H26 0.00906 0.01755 0.00321
H27 0.00090 0.00086 0.00039
Mg1 -0.00079 0.00024 0.00021
Mg2 -0.00015 0.00010 0.00032
Mg3 0.00081 0.00062 0.00110
Mg4 -0.00015 -0.00046 -0.00103
Mg5 0.00014 -0.00017 -0.00039
Mg6 -0.00006 -0.00106 -0.00082
Mg7 0.00203 -0.00376 -0.00028
Mg8 -0.00058 -0.00023 -0.00001
Mg9 -0.00117 -0.00013 0.00009
K1 -0.00073 0.00019 -0.00022
Rb1 0.00049 0.00026 -0.00063
Rb2 -0.00451 -0.00152 0.00455
Rb3 0.00069 -0.00050 0.00095
Rb4 0.00015 0.00046 -0.00004
Au1 0.00051 -0.00008 0.00012
Au2 -0.00085 0.00028 0.00065
Au3 -0.00525 0.02543 0.05956
Au4 -0.00006 -0.00012 0.00004

H17 moved by 0.00682 0.00434 -0.01264; energy -85063.405480
H1 -0.00015 0.00012 0.00030
H2 0.00045 -0.00046 -0.00072
H3 0.00016 0.00054 0.00043
H4 0.00016 0.00011 0.00027
H5 0.00042 -0.00061 -0.00076
H6 -0.00005 0.00017 -0.00015
H7 0.00006 0.00027 0.00023
H8 0.00066 0.00038 -0.00101
H9 0.00014 0.00216 -0.00048
H10 0.00005 -0.00017 -0.00016
H11 0.00011 -0.00071 -0.00019
H12 0.00018 -0.00006 -0.00044
H13 0.00018 -0.00056 -0.00002
H14 -0.00029 0.00025 0.00025
H15 0.00008 0.00022 -0.00023
H16 -0.00027 -0.00041 -0.00045
H17 0.00225 0.03772 0.06790
H18 -0.00046 0.00005 -0.00018
H19 0.00041 0.00026 0.00065
H20 0.00056 -0.00053 -0.00056
H21 0.00036 -0.00040 -0.00049
H22 0.00021 0.00035 0.00018
H23 -0.00034 0.00020 0.00085
H24 0.00002 0.00011 -0.00016
H25 -0.00086 -0.00094 0.00075
H26 -0.00929 -0.01742 -0.00263
H27 -0.00123 -0.00085 -0.00116
Mg1 0.00071 -0.00055 -0.00083
Mg2 -0.00021 -0.00029 0.00035
Mg3 -0.00058 -0.00060 -0.00060
Mg4 0.00057 -0.00009 0.00037
Mg5 -0.00055 0.00019 0.00034
Mg6 -0.00013 -0.00024 0.00004
Mg7 -0.00089 0.00334 0.00032
Mg8 -0.00107 0.00015 0.00002
Mg9 0.00077 0.00033 -0.00006
K1 0.00027 -0.00088 0.00098
Rb1 -0.00003 0.00026 0.00017
Rb2 0.00437 0.00216 -0.00435
Rb3 -0.00111 0.00148 -0.00013
Rb4 -0.00026 0.00014 -0.00013
Au1 0.00027 0.00017 0.00047
Au2 -0.00083 0.00044 0.00024
Au3 0.00507 -0.02550 -0.05902
Au4 0.00009 -0.00031 -0.00019

H18 moved by 0.01500 -0.00001 0.00000; energy -85063.405381
H1 0.00364 -0.00050 -0.00644
H2 0.00052 -0.00038 -0.00075
H3 0.00094 0.00192 -0.00149
H4 0.00300 0.00014 0.00029
H5 0.00047 -0.00036 -0.00080
H6 0.00096 0.00001 -0.00032
H7 0.00416 0.00058 0.00700
H8 0.00071 0.00053 -0.00028
H9 0.00044 -0.00108 0.00169
H10 0.00092 -0.00106 0.00007
H11 0.00005 -0.00080 -0.00053
H12 0.00517 -0.00011 -0.00124
H13 0.00085 0.00071 0.00023
H14 -0.00038 0.00011 0.00032
H15 0.00551 0.00024 0.00150
H16 -0.00296 0.00055 0.00027
H17 -0.00003 -0.00042 -0.00013
H18 -0.05822 -0.00346 -0.00241
H19 -0.00087 0.00039 0.00020
H20 0.00061 -0.00059 -0.00051
H21 0.00084 -0.00005 -0.00034
H22 0.00103 0.00081 -0.00155
H23 -0.00032 0.00001 0.00035
H24 0.00078 0.00241 -0.00264
H25 0.00079 -0.00053 0.00193
H26 -0.00005 0.00017 0.00056
H27 0.00065 -0.00265 0.00321
Mg1 0.01071 -0.00001 -0.00007
Mg2 -0.00306 -0.00133 0.00206
Mg3 -0.00238 0.00164 -0.00178
Mg4 0.01452 -0.00564 -0.00249
Mg5 -0.00448 -0.00017 0.00006
Mg6 0.01534 0.00620 0.00135
Mg7 -0.00054 0.00016 -0.00124
Mg8 -0.00175 -0.00079 0.00163
Mg9 0.00169 0.00010 0.00006
K1 0.00250 0.00074 0.00111
Rb1 -0.00078 0.00086 0.00067
Rb2 -0.00016 0.00052 -0.00002
Rb3 -0.00027 0.00008 0.00000
Rb4 0.00012 0.00024 -0.00004
Au1 0.00020 0.00017 0.00048
Au2 -0.00092 0.00033 0.00035
Au3 0.00022 0.00039 -0.00027
Au4 -0.00019 -0.00003 -0.00004

H18 moved by -0.01500 0.00001 0.00000; energy -85063.405389
H1 -0.00385 0.00076 0.00689
H2 0.00029 -0.00057 -0.00051
H3 -0.00051 -0.00091 0.00209
H4 -0.00267 0.00011 -0.00002
H5 0.00053 -0.00022 -0.00047
H6 -0.00140 0.00002 -0.00033
H7 -0.00406 -0.00065 -0.00670
H8 0.00020 0.00017 -0.00054
H9 -0.00035 0.00118 -0.00132
H10 -0.00089 0.00094 -0.00002
H11 -0.00021 -0.00068 -0.00039
H12 -0.00481 -0.00009 0.00072
H13 -0.00089 -0.00138 0.00013
H14 -0.00014 0.00050 0.00055
H15 -0.00572 0.00004 -0.00161
H16 0.00334 -0.00012 -0.00001
H17 0.00006 -0.00048 -0.00054
H18 0.05774 0.00537 0.00254
H19 0.00093 0.00027 0.00039
H20 0.00027 -0.00018 -0.00069
H21 -0.00141 -0.00032 -0.00009
H22 -0.00068 -0.00010 0.00185
H23 -0.00007 0.00009 0.00111
H24 -0.00072 -0.00207 0.00263
H25 -0.00092 0.00029 -0.00131
H26 -0.00015 -0.00007 -0.00006
H27 -0.00098 0.00265 -0.00397
Mg1 -0.01079 -0.00030 -0.00051
Mg2 0.00271 0.00113 -0.00137
Mg3 0.00260 -0.00163 0.00231
Mg4 -0.01325 0.00421 0.00174
Mg5 0.00407 0.00025 -0.00011
Mg6 -0.01645 -0.00851 -0.00217
Mg7 0.00168 -0.00051 0.00128
Mg8 0.00009 0.00072 -0.00163
Mg9 -0.00210 0.00011 -0.00002
K1 -0.00291 -0.00138 -0.00028
Rb1 0.00123 -0.00036 -0.00113
Rb2 0.00027 0.00019 -0.00003
Rb3 -0.00017 0.00091 0.00079
Rb4 -0.00019 0.00035 -0.00012
Au1 0.00058 -0.00008 0.00012
Au2 -0.00076 0.00039 0.00054
Au3 0.00020 0.00034 0.00036
Au4 0.00022 -0.00040 -0.00011

H18 moved by -0.00060 0.01499 -0.00001; energy -85063.405386
H1 -0.00092 -0.00163 0.00200
H2 0.00040 -0.00036 -0.00055
H3 0.00408 0.00192 -0.00316
H4 0.00005 -0.00025 -0.00002
H5 0.00058 0.00025 -0.00068
H6 -0.00012 -0.00026 -0.00062
H7 0.00062 -0.00183 0.00150
H8 0.00066 0.00082 -0.00032
H9 -0.00291 0.00103 -0.00282
H10 -0.00119 -0.00030 0.00005
H11 -0.00010 -0.00053 -0.00047
H12 0.00014 -0.00129 -0.00010
H13 0.00110 -0.00081 0.00022
H14 -0.00033 0.00118 0.00083
H15 -0.00070 -0.00120 -0.00012
H16 -0.00007 0.01295 0.00282
H17 0.00012 0.00012 -0.00010
H18 -0.00250 -0.05787 -0.00064
H19 0.00007 -0.00017 -0.00067
H20 0.00029 -0.00016 -0.00062
H21 -0.00022 -0.00038 -0.00045
H22 0.00018 0.00003 -0.00088
H23 -0.00019 -0.00019 0.00083
H24 0.00117 0.00100 -0.00178
H25 -0.00023 -0.00029 -0.00080
H26 -0.00006 -0.00001 0.00032
H27 -0.00203 0.00131 -0.00324
Mg1 0.00003 0.00826 0.00038
Mg2 -0.00122 0.00234 0.00103
Mg3 0.00100 0.00188 0.00105
Mg4 -0.00297 0.01609 0.00062
Mg5 0.00002 0.00139 0.00006
Mg6 0.00385 0.01643 0.00050
Mg7 0.00190 -0.00015 0.00149
Mg8 -0.00167 -0.00006 0.00103
Mg9 -0.00061 0.00021 0.00256
K1 0.00167 0.00311 0.00182
Rb1 0.00077 0.00009 -0.00080
Rb2 -0.00020 -0.00076 -0.00020
Rb3 -0.00044 0.00043 -0.00013
Rb4 0.00033 -0.00161 -0.00030
Au1 0.00017 -0.00021 -0.00013
Au2 -0.00074 0.00007 0.00011
Au3 0.00016 -0.00011 0.00025
Au4 0.00006 -0.00048 0.00014

H18 moved by 0.00060 -0.01499 0.00001; energy -85063.405379
H1 0.00068 0.00191 -0.00145
H2 0.00041 -0.00059 -0.00070
H3 -0.00357 -0.00091 0.00371
H4 0.00028 0.00050 0.00032
H5 0.00041 -0.00082 -0.00057
H6 -0.00032 0.00027 -0.00002
H7 -0.00048 0.00178 -0.00108
H8 0.00025 -0.00012 -0.00050
H9 0.00295 -0.00092 0.00314
H10 0.00124 0.00021 0.00001
H11 -0.00006 -0.00095 -0.00045
H12 0.00012 0.00109 -0.00039
H13 -0.00115 0.00017 0.00014
H14 -0.00020 -0.00057 0.00005
H15 0.00060 0.00148 0.00004
H16 0.00046 -0.01287 -0.00262
H17 -0.00010 -0.00103 -0.00058
H18 0.00173 0.05904 0.00086
H19 -0.00001 0.00081 0.00125
H20 0.00059 -0.00061 -0.00058
H21 -0.00035 0.00001 0.00001
H22 0.00016 0.00067 0.00118
H23 -0.00020 0.00029 0.00063
H24 -0.00112 -0.00064 0.00176
H25 0.00010 0.00005 0.00141
H26 -0.00013 0.00010 0.00017
H27 0.00170 -0.00129 0.00245
Mg1 -0.00011 -0.00845 -0.00122
Mg2 0.00086 -0.00248 -0.00036
Mg3 -0.00076 -0.00181 -0.00054
Mg4 0.00425 -0.01728 -0.00136
Mg5 -0.00042 -0.00138 -0.00009
Mg6 -0.00481 -0.01824 -0.00131
Mg7 -0.00075 -0.00020 -0.00145
Mg8 0.00001 -0.00002 -0.00103
Mg9 0.00020 -0.00001 -0.00254
K1 -0.00199 -0.00369 -0.00092
Rb1 -0.00032 0.00043 0.00036
Rb2 0.00033 0.00148 0.00016
Rb3 0.00001 0.00055 0.00092
Rb4 -0.00041 0.00219 0.00014
Au1 0.00061 0.00030 0.00071
Au2 -0.00093 0.00065 0.00078
Au3 0.00027 0.00085 -0.00015
Au4 -0.00003 0.00006 -0.00030

H18 moved by -0.00682 -0.00434 0.01264; energy -85063.405452
H1 -0.00728 0.00207 0.00753
H2 0.00034 -0.00069 -0.00053
H3 -0.00300 -0.00176 0.00280
H4 -0.00120 0.00004 -0.00006
H5 0.00054 -0.00049 -0.00015
H6 -0.00087 -0.00010 -0.00016
H7 0.00400 0.00148 0.00149
H8 0.00045 0.00042 -0.00062
H9 0.00209 -0.00071 0.00093
H10 -0.00009 0.00054 -0.00075
H11 -0.00018 -0.00027 0.00007
H12 -0.00153 0.00034 -0.00079
H13 -0.00065 -0.00053 -0.00054
H14 -0.00020 0.00034 0.00038
H15 -0.00374 0.00053 -0.00193
H16 0.00186 -0.00350 -0.00249
H17 0.00000 -0.00055 -0.00028
H18 0.02546 0.01820 -0.03816
H19 0.00052 0.00007 0.00207
H20 0.00058 -0.00063 -0.00060
H21 -0.00099 -0.00039 0.00023
H22 -0.00088 -0.00041 0.00303
H23 -0.00015 0.00052 0.00254
H24 -0.00222 -0.00314 0.00345
H25 0.00025 -0.00045 0.00171
H26 0.00003 0.00015 0.00043
H27 0.00252 -0.00186 0.00153
Mg1 -0.00539 -0.00222 0.00813
Mg2 0.00352 0.00089 -0.00022
Mg3 -0.00093 -0.00009 0.00151
Mg4 -0.00683 -0.00244 0.00864
Mg5 0.00183 0.00001 0.00053
Mg6 -0.00772 -0.00898 0.00608
Mg7 -0.00090 0.00004 -0.00160
Mg8 0.00094 0.00075 -0.00295
Mg9 -0.00063 0.00167 -0.00364
K1 -0.00062 -0.00037 0.00229
Rb1 0.00131 -0.00038 -0.00087
Rb2 0.00017 0.00070 0.00012
Rb3 -0.00037 0.00017 0.00041
Rb4 -0.00013 0.00094 0.00018
Au1 0.00051 0.00005 0.00020
Au2 -0.00087 0.00049 0.00096
Au3 0.00032 0.00054 -0.00018
Au4 0.00015 -0.00101 -0.00072

H18 moved by 0.00682 0.00434 -0.01264; energy -85063.405443
H1 0.00720 -0.00187 -0.00713
H2 0.00046 -0.00026 -0.00072
H3 0.00350 0.00280 -0.00223
H4 0.00154 0.00020 0.00037
H5 0.00046 -0.00008 -0.00111
H6 0.00042 0.00012 -0.00049
H7 -0.00389 -0.00155 -0.00109
H8 0.00047 0.00027 -0.00020
H9 -0.00202 0.00081 -0.00057
H10 0.00012 -0.00064 0.00081
H11 0.00002 -0.00120 -0.00098
H12 0.00179 -0.00055 0.00030
H13 0.00061 -0.00013 0.00089
H14 -0.00033 0.00027 0.00048
H15 0.00360 -0.00025 0.00184
H16 -0.00145 0.00392 0.00274
H17 0.00002 -0.00035 -0.00039
H18 -0.02561 -0.01831 0.03966
H19 -0.00047 0.00058 -0.00149
H20 0.00030 -0.00014 -0.00061
H21 0.00041 0.00002 -0.00066
H22 0.00125 0.00112 -0.00274
H23 -0.00023 -0.00040 -0.00105
H24 0.00223 0.00343 -0.00342
H25 -0.00037 0.00021 -0.00110
H26 -0.00022 -0.00005 0.00007
H27 -0.00283 0.00188 -0.00232
Mg1 0.00525 0.00248 -0.01008
Mg2 -0.00390 -0.00107 0.00086
Mg3 0.00115 0.00013 -0.00100
Mg4 0.00728 0.00189 -0.00924
Mg5 -0.00223 0.00002 -0.00057
Mg6 0.00709 0.00735 -0.00699
Mg7 0.00206 -0.00039 0.00165
Mg8 -0.00257 -0.00082 0.00296
Mg9 0.00019 -0.00144 0.00364
K1 0.00015 -0.00035 -0.00154
Rb1 -0.00085 0.00088 0.00042
Rb2 -0.00006 0.00001 -0.00017
Rb3 -0.00006 0.00082 0.00038
Rb4 0.00006 -0.00036 -0.00035
Au1 0.00028 0.00005 0.00040
Au2 -0.00081 0.00022 -0.00007
Au3 0.00011 0.00020 0.00028
Au4 -0.00012 0.00057 0.00056

H19 moved by 0.01500 -0.00001 0.00000; energy -85063.405421
H1 0.00085 -0.00145 0.00332
H2 0.00040 -0.00055 -0.00086
H3 0.00085 0.00101 0.00319
H4 0.00140 0.00009 0.00031
H5 0.00107 -0.00088 -0.00103
H6 0.00154 0.00019 0.00000
H7 0.00101 0.00132 -0.00248
H8 0.00045 0.00100 -0.00013
H9 0.00158 -0.00054 -0.00302
H10 0.00005 -0.00031 0.00015
H11 -0.00006 -0.00072 -0.00038
H12 0.00090 -0.00024 0.00044
H13 0.00018 -0.00030 -0.00014
H14 -0.00049 0.00007 0.00019
H15 0.00089 0.00051 -0.00064
H16 -0.00009 0.00009 0.00007
H17 -0.00042 -0.00019 -0.00094
H18 -0.00117 0.00005 0.00010
H19 -0.05321 0.00946 0.00039
H20 0.00077 -0.00094 -0.00047
H21 -0.00339 -0.00028 -0.00207
H22 0.00999 -0.00035 0.00059
H23 0.00023 0.00036 0.00074
H24 0.00041 0.00042 -0.00114
H25 0.00489 0.00009 0.00032
H26 0.00124 -0.00226 0.00111
H27 0.00022 -0.00015 0.00064
Mg1 0.00908 -0.00042 -0.00138
Mg2 -0.00287 -0.00006 -0.00323
Mg3 -0.00298 -0.00050 0.00216
Mg4 0.00075 0.00047 -0.00237
Mg5 -0.00096 0.00005 0.00047
Mg6 0.00017 -0.00132 0.00160
Mg7 0.01801 0.00100 0.00743
Mg8 0.01592 -0.00475 -0.00749
Mg9 -0.00487 -0.00018 0.00116
K1 -0.00042 -0.00029 -0.00024
Rb1 0.00050 -0.00045 0.00012
Rb2 -0.00021 0.00061 0.00027
Rb3 -0.00077 0.00015 0.00046
Rb4 0.00013 0.00015 -0.00025
Au1 0.00096 0.00026 0.00058
Au2 -0.00374 0.00152 0.00147
Au3 0.00103 -0.00160 0.00121
Au4 0.00017 -0.00015 -0.00019

H19 moved by -0.01500 0.00001 0.00000; energy -85063.405419
H1 -0.00104 0.00171 -0.00283
H2 0.00039 -0.00042 -0.00040
H3 -0.00042 -0.00001 -0.00260
H4 -0.00107 0.00015 0.00001
H5 -0.00008 0.00029 -0.00024
H6 -0.00199 -0.00016 -0.00063
H7 -0.00092 -0.00139 0.00283
H8 0.00046 -0.00027 -0.00069
H9 -0.00148 0.00064 0.00340
H10 0.00000 0.00021 -0.00008
H11 -0.00009 -0.00076 -0.00053
H12 -0.00062 0.00004 -0.00094
H13 -0.00024 -0.00035 0.00052
H14 -0.00004 0.00053 0.00068
H15 -0.00102 -0.00024 0.00057
H16 0.00048 0.00022 0.00018
H17 0.00045 -0.00071 0.00027
H18 0.00063 0.00004 -0.00009
H19 0.05348 -0.00834 0.00231
H20 0.00011 0.00014 -0.00075
H21 0.00282 -0.00010 0.00172
H22 -0.00948 0.00105 -0.00029
H23 -0.00062 -0.00025 0.00072
H24 -0.00035 -0.00006 0.00111
H25 -0.00511 -0.00033 0.00029
H26 -0.00144 0.00239 -0.00062
H27 -0.00054 0.00016 -0.00143
Mg1 -0.00917 0.00014 0.00054
Mg2 0.00252 -0.00012 0.00384
Mg3 0.00322 0.00052 -0.00171
Mg4 -0.00033 -0.00101 0.00173
Mg5 0.00055 -0.00001 -0.00054
Mg6 -0.00036 0.00004 -0.00237
Mg7 -0.01786 -0.00140 -0.00846
Mg8 -0.01688 0.00419 0.00659
Mg9 0.00447 0.00038 -0.00109
K1 -0.00003 -0.00041 0.00102
Rb1 -0.00005 0.00096 -0.00056
Rb2 0.00034 0.00011 -0.00032
Rb3 0.00034 0.00086 0.00034
Rb4 -0.00021 0.00044 0.00009
Au1 -0.00017 -0.00016 0.00003
Au2 0.00208 -0.00076 -0.00052
Au3 -0.00060 0.00234 -0.00113
Au4 -0.00014 -0.00028 0.00003

H19 moved by -0.00060 0.01499 -0.00001; energy -85063.405635
H1 -0.00236 0.00092 -0.00279
H2 -0.00080 -0.00183 -0.00068
H3 0.00156 -0.00012 0.00249
H4 0.00004 -0.00003 0.00001
H5 0.00037 -0.00033 -0.00067
H6 -0.00041 -0.00012 -0.00013
H7 0.00172 0.00035 -0.00183
H8 0.00088 0.00475 0.00054
H9 -0.00171 -0.00039 0.00226
H10 -0.00017 -0.00029 -0.00002
H11 -0.00016 -0.00064 -0.00039
H12 -0.00034 -0.00028 -0.00097
H13 0.00014 -0.00049 0.00004
H14 -0.00026 0.00041 0.00052
H15 0.00020 -0.00009 -0.00042
H16 0.00028 0.00030 -0.00012
H17 0.00025 -0.00056 -0.00015
H18 -0.00018 -0.00044 -0.00043
H19 0.01091 -0.02454 -0.00360
H20 0.00121 -0.00234 -0.00084
H21 -0.00081 -0.00129 -0.00485
H22 -0.00006 -0.00084 0.00005
H23 -0.00047 -0.00009 0.00061
H24 -0.00006 -0.00020 -0.00003
H25 -0.00033 -0.00054 0.00029
H26 -0.00214 0.00156 -0.00168
H27 -0.00036 -0.00068 -0.00071
Mg1 -0.00056 0.00556 -0.00332
Mg2 -0.00004 0.00178 0.00048
Mg3 0.00038 0.00176 0.00031
Mg4 0.00017 -0.00042 0.00109
Mg5 -0.00006 0.00046 0.00121
Mg6 -0.00028 -0.00074 0.00045
Mg7 0.00057 0.00589 0.00044
Mg8 -0.00655 0.00953 0.00618
Mg9 -0.00005 0.00087 0.00027
K1 -0.00027 -0.00079 0.00060
Rb1 -0.00002 -0.00118 0.00057
Rb2 0.00069 0.00003 -0.00108
Rb3 -0.00050 -0.00031 0.00065
Rb4 -0.00048 -0.00031 -0.00094
Au1 0.00044 0.00007 0.00030
Au2 0.00001 0.00373 0.00655
Au3 -0.00048 0.00215 -0.00021
Au4 0.00004 -0.00022 -0.00008

H19 moved by 0.00060 -0.01499 0.00001; energy -85063.405626
H1 0.00220 -0.00065 0.00330
H2 0.00163 0.00088 -0.00060
H3 -0.00110 0.00111 -0.00189
H4 0.00029 0.00028 0.00029
H5 0.00062 -0.00024 -0.00059
H6 -0.00003 0.00013 -0.00052
H7 -0.00166 -0.00041 0.00218
H8 0.00003 -0.00405 -0.00134
H9 0.00177 0.00047 -0.00189
H10 0.00022 0.00019 0.00008
H11 0.00000 -0.00083 -0.00052
H12 0.00063 0.00008 0.00048
H13 -0.00019 -0.00016 0.00033
H14 -0.00027 0.00020 0.00036
H15 -0.00033 0.00037 0.00034
H16 0.00011 0.00000 0.00037
H17 -0.00023 -0.00035 -0.00053
H18 -0.00037 0.00053 0.00044
H19 -0.01112 0.02506 0.00443
H20 -0.00035 0.00157 -0.00039
H21 0.00024 0.00089 0.00450
H22 0.00039 0.00155 0.00025
H23 0.00007 0.00019 0.00085
H24 0.00011 0.00056 0.00001
H25 0.00022 0.00030 0.00032
H26 0.00189 -0.00144 0.00214
H27 0.00003 0.00069 -0.00007
Mg1 0.00050 -0.00577 0.00254
Mg2 -0.00033 -0.00196 0.00019
Mg3 -0.00014 -0.00173 0.00021
Mg4 0.00027 -0.00011 -0.00175
Mg5 -0.00036 -0.00043 -0.00128
Mg6 0.00009 -0.00054 -0.00123
Mg7 0.00064 -0.00622 -0.00032
Mg8 0.00512 -0.00952 -0.00636
Mg9 -0.00036 -0.00065 -0.00026
K1 -0.00017 0.00009 0.00018
Rb1 0.00046 0.00169 -0.00101
Rb2 -0.00057 0.00069 0.00103
Rb3 0.00008 0.00130 0.00015
Rb4 0.00040 0.00089 0.00077
Au1 0.00034 0.00002 0.00029
Au2 -0.00170 -0.00302 -0.00570
Au3 0.00092 -0.00144 0.00030
Au4 0.00000 -0.00021 -0.00007

H19 moved by -0.00682 -0.00434 0.01264; energy -85063.405260
H1 0.00334 -0.00170 0.00271
H2 0.00023 -0.00066 -0.00076
H3 0.00246 0.00125 0.00153
H4 -0.00034 -0.00008 0.00041
H5 0.00019 0.00008 -0.00046
H6 -0.00110 -0.00003 -0.00051
H7 -0.00369 -0.00261 0.00447
H8 0.00057 0.00133 0.00045
H9 -0.00369 0.00180 0.00380
H10 0.00112 -0.00013 0.00132
H11 -0.00003 -0.00072 -0.00054
H12 0.00135 -0.00076 0.00143
H13 -0.00104 -0.00053 0.00156
H14 -0.00019 0.00051 0.00072
H15 -0.00181 -0.00088 0.00201
H16 0.00024 -0.00039 0.00080
H17 -0.00004 -0.00050 -0.00057
H18 0.00004 -0.00063 0.00154
H19 0.02035 0.00032 -0.07794
H20 0.00041 -0.00059 -0.00097
H21 0.00225 -0.00058 0.01383
H22 -0.00466 0.00103 -0.00140
H23 -0.00033 -0.00008 0.00071
H24 -0.00106 -0.00014 0.00076
H25 -0.00232 -0.00011 -0.00056
H26 0.00026 -0.00035 0.00024
H27 0.00059 -0.00010 -0.00042
Mg1 -0.00494 -0.00379 0.02767
Mg2 -0.00183 -0.00026 0.00214
Mg3 0.00391 0.00032 -0.00055
Mg4 -0.00090 0.00098 -0.00198
Mg5 0.00000 0.00148 -0.00519
Mg6 0.00087 0.00120 -0.00362
Mg7 -0.00266 -0.00160 0.01095
Mg8 -0.01144 0.00262 0.01571
Mg9 0.00200 0.00010 -0.00001
K1 -0.00049 -0.00042 -0.00007
Rb1 0.00070 0.00146 -0.00070
Rb2 0.00049 -0.00023 -0.00048
Rb3 0.00019 0.00115 0.00072
Rb4 -0.00035 -0.00002 -0.00026
Au1 0.00012 -0.00008 0.00008
Au2 0.00077 0.00225 0.00099
Au3 0.00054 0.00047 0.00038
Au4 -0.00008 -0.00035 0.00005

H19 moved by 0.00682 0.00434 -0.01264; energy -85063.405261
H1 -0.00350 0.00196 -0.00224
H2 0.00057 -0.00031 -0.00050
H3 -0.00200 -0.00024 -0.00096
H4 0.00067 0.00033 -0.00012
H5 0.00080 -0.00065 -0.00080
H6 0.00064 0.00006 -0.00014
H7 0.00370 0.00250 -0.00407
H8 0.00035 -0.00058 -0.00125
H9 0.00373 -0.00166 -0.00340
H10 -0.00109 0.00003 -0.00127
H11 -0.00013 -0.00076 -0.00038
H12 -0.00108 0.00057 -0.00193
H13 0.00100 -0.00012 -0.00120
H14 -0.00034 0.00010 0.00016
H15 0.00168 0.00117 -0.00208
H16 0.00015 0.00069 -0.00054
H17 0.00006 -0.00040 -0.00012
H18 -0.00058 0.00072 -0.00153
H19 -0.02136 0.00117 0.07703
H20 0.00048 -0.00020 -0.00024
H21 -0.00288 0.00024 -0.01446
H22 0.00502 -0.00033 0.00172
H23 -0.00006 0.00019 0.00075
H24 0.00111 0.00050 -0.00077
H25 0.00219 -0.00012 0.00116
H26 -0.00043 0.00042 0.00027
H27 -0.00092 0.00011 -0.00035
Mg1 0.00494 0.00335 -0.02601
Mg2 0.00147 0.00006 -0.00146
Mg3 -0.00363 -0.00030 0.00106
Mg4 0.00134 -0.00151 0.00133
Mg5 -0.00041 -0.00145 0.00517
Mg6 -0.00108 -0.00247 0.00281
Mg7 0.00383 0.00124 -0.01081
Mg8 0.01083 -0.00339 -0.01659
Mg9 -0.00240 0.00011 0.00003
K1 0.00004 -0.00029 0.00084
Rb1 -0.00025 -0.00097 0.00025
Rb2 -0.00037 0.00095 0.00043
Rb3 -0.00062 -0.00015 0.00009
Rb4 0.00027 0.00061 0.00010
Au1 0.00066 0.00017 0.00051
Au2 -0.00246 -0.00149 -0.00004
Au3 -0.00009 0.00023 -0.00027
Au4 0.00011 -0.00008 -0.00021

H20 moved by 0.01500 -0.00001 0.00000; energy -85063.404521
H1 -0.00005 0.00015 0.00038
H2 0.02457 -0.00698 -0.00057
H3 0.00030 0.00050 0.00040
H4 0.00029 0.00015 -0.00010
H5 0.00266 -0.00029 -0.00135
H6 -0.00016 -0.00009 -0.00048
H7 -0.00007 -0.00004 0.00011
H8 0.00294 -0.00020 0.00008
H9 -0.00008 -0.00002 0.00006
H10 -0.00051 0.00018 -0.00009
H11 -0.00012 -0.00080 -0.00060
H12 -0.00008 -0.00018 -0.00018
H13 -0.00009 -0.00035 -0.00005
H14 0.00041 0.00030 0.00032
H15 0.00002 0.00016 -0.00029
H16 0.00027 0.00032 0.00015
H17 0.00003 -0.00048 -0.00048
H18 -0.00010 -0.00010 0.00021
H19 0.00036 0.00112 0.00069
H20 -0.17544 0.05174 0.00876
H21 0.00039 0.00134 -0.00036
H22 0.00075 0.00030 0.00019
H23 0.00000 -0.00019 0.00059
H24 0.00077 0.00032 -0.00006
H25 0.00107 -0.00138 -0.00097
H26 -0.00031 -0.00016 0.00014
H27 0.00156 -0.00303 0.00027
Mg1 0.00013 -0.00003 -0.00081
Mg2 -0.00041 -0.00006 0.00026
Mg3 0.00028 0.00010 0.00131
Mg4 0.00033 -0.00008 -0.00170
Mg5 0.00004 -0.00003 0.00077
Mg6 -0.00036 -0.00071 -0.00022
Mg7 0.00644 0.00512 0.00172
Mg8 -0.00211 -0.00346 -0.00111
Mg9 -0.00208 0.00016 0.00015
K1 -0.00012 -0.00001 0.00035
Rb1 0.00039 0.00034 -0.00017
Rb2 0.00025 0.00038 0.00026
Rb3 0.00025 0.00109 -0.00119
Rb4 -0.00006 0.00017 -0.00021
Au1 -0.00064 -0.00040 0.00027
Au2 0.13797 -0.04496 -0.00686
Au3 0.00007 0.00036 0.00026
Au4 0.00025 -0.00028 0.00013

H20 moved by -0.01500 0.00001 0.00000; energy -85063.404560
H1 -0.00012 0.00011 0.00011
H2 -0.02309 0.00607 -0.00055
H3 0.00015 0.00050 0.00019
H4 0.00004 0.00009 0.00040
H5 -0.00174 -0.00027 0.00013
H6 -0.00029 0.00011 -0.00016
H7 0.00014 -0.00002 0.00022
H8 -0.00207 0.00086 -0.00091
H9 0.00016 0.00012 0.00029
H10 0.00055 -0.00028 0.00015
H11 -0.00004 -0.00068 -0.00032
H12 0.00037 -0.00001 -0.00032
H13 0.00004 -0.00030 0.00042
H14 -0.00094 0.00030 0.00055
H15 -0.00015 0.00012 0.00021
H16 0.00012 -0.00001 0.00010
H17 -0.00001 -0.00043 -0.00020
H18 -0.00044 0.00019 -0.00020
H19 -0.00030 -0.00048 -0.00013
H20 0.16590 -0.04774 -0.00917
H21 -0.00097 -0.00171 -0.00007
H22 -0.00041 0.00042 0.00011
H23 -0.00039 0.00030 0.00087
H24 -0.00072 0.00005 0.00004
H25 -0.00119 0.00115 0.00159
H26 0.00012 0.00026 0.00036
H27 -0.00188 0.00308 -0.00105
Mg1 -0.00021 -0.00027 0.00020
Mg2 0.00005 -0.00013 0.00040
Mg3 -0.00004 -0.00007 -0.00081
Mg4 0.00009 -0.00046 0.00106
Mg5 -0.00045 0.00006 -0.00083
Mg6 0.00017 -0.00058 -0.00056
Mg7 -0.00541 -0.00542 -0.00166
Mg8 0.00051 0.00338 0.00112
Mg9 0.00170 0.00002 -0.00014
K1 -0.00033 -0.00068 0.00043
Rb1 0.00007 0.00015 -0.00027
Rb2 -0.00011 0.00034 -0.00032
Rb3 -0.00070 -0.00012 0.00202
Rb4 -0.00002 0.00042 0.00005
Au1 0.00149 0.00053 0.00034
Au2 -0.12981 0.04080 0.00674
Au3 0.00037 0.00037 -0.00016
Au4 -0.00023 -0.00015 -0.00028

H20 moved by -0.00060 0.01499 -0.00001; energy -85063.405480
H1 -0.00022 0.00028 0.00015
H2 -0.00298 -0.00218 0.00451
H3 0.00013 0.00052 0.00001
H4 0.00019 0.00016 0.00030
H5 0.00060 -0.00029 -0.00056
H6 -0.00032 0.00021 0.00011
H7 0.00013 -0.00010 -0.00009
H8 -0.00497 0.00636 0.00383
H9 0.00020 0.00003 0.00008
H10 0.00029 0.00046 -0.00060
H11 0.00004 -0.00063 -0.00022
H12 0.00045 0.00043 -0.00042
H13 0.00001 -0.00035 0.00007
H14 -0.00037 0.00027 0.00041
H15 -0.00015 0.00018 0.00006
H16 -0.00003 0.00013 -0.00013
H17 -0.00010 -0.00036 -0.00018
H18 -0.00048 0.00027 -0.00033
H19 -0.00051 -0.00169 -0.00093
H20 0.05640 -0.04293 0.00017
H21 -0.00020 -0.00142 0.00024
H22 -0.00008 0.00058 0.00030
H23 -0.00041 0.00047 0.00100
H24 -0.00025 0.00038 -0.00005
H25 -0.00103 0.00109 0.00179
H26 0.00022 0.00027 0.00046
H27 -0.00254 0.00338 -0.00120
Mg1 -0.00003 -0.00036 0.00076
Mg2 -0.00004 -0.00042 0.00022
Mg3 -0.00014 -0.00003 -0.00069
Mg4 0.00019 -0.00065 0.00090
Mg5 -0.00073 -0.00010 -0.00056
Mg6 0.00037 -0.00082 0.00000
Mg7 -0.00228 0.01196 0.00230
Mg8 0.00334 0.00113 -0.00006
Mg9 0.00126 -0.00021 -0.00056
K1 -0.00088 -0.00128 0.00034
Rb1 0.00041 0.00055 -0.00012
Rb2 -0.00003 0.00045 0.00046
Rb3 0.00060 0.00230 -0.00305
Rb4 -0.00029 0.00076 -0.00014
Au1 -0.00033 0.00009 0.00040
Au2 -0.04562 0.02085 -0.00841
Au3 0.00022 0.00042 -0.00016
Au4 -0.00008 -0.00013 -0.00041

H20 moved by 0.00060 -0.01499 0.00001; energy -85063.405499
H1 0.00005 -0.00002 0.00034
H2 0.00378 0.00150 -0.00576
H3 0.00032 0.00048 0.00058
H4 0.00013 0.00008 0.00001
H5 0.00039 -0.00029 -0.00071
H6 -0.00013 -0.00018 -0.00074
H7 -0.00006 0.00003 0.00043
H8 0.00591 -0.00562 -0.00463
H9 -0.00012 0.00008 0.00029
H10 -0.00025 -0.00057 0.00064
H11 -0.00019 -0.00084 -0.00069
H12 -0.00016 -0.00062 -0.00008
H13 -0.00005 -0.00030 0.00030
H14 -0.00016 0.00033 0.00046
H15 0.00002 0.00010 -0.00014
H16 0.00041 0.00017 0.00038
H17 0.00012 -0.00054 -0.00049
H18 -0.00006 -0.00017 0.00034
H19 0.00060 0.00233 0.00151
H20 -0.05647 0.04077 -0.00164
H21 -0.00033 0.00104 -0.00068
H22 0.00043 0.00013 -0.00001
H23 0.00001 -0.00035 0.00047
H24 0.00031 -0.00002 0.00003
H25 0.00085 -0.00129 -0.00113
H26 -0.00041 -0.00017 0.00004
H27 0.00212 -0.00327 0.00038
Mg1 -0.00006 0.00005 -0.00138
Mg2 -0.00033 0.00023 0.00044
Mg3 0.00038 0.00005 0.00116
Mg4 0.00023 0.00012 -0.00151
Mg5 0.00031 0.00013 0.00052
Mg6 -0.00056 -0.00046 -0.00077
Mg7 0.00357 -0.01152 -0.00195
Mg8 -0.00495 -0.00114 0.00008
Mg9 -0.00162 0.00042 0.00058
K1 0.00043 0.00055 0.00043
Rb1 0.00004 -0.00006 -0.00032
Rb2 0.00016 0.00027 -0.00053
Rb3 -0.00106 -0.00129 0.00392
Rb4 0.00021 -0.00016 -0.00003
Au1 0.00111 0.00000 0.00020
Au2 0.04474 -0.01999 0.00918
Au3 0.00021 0.00031 0.00024
Au4 0.00010 -0.00030 0.00024

H20 moved by -0.00682 -0.00434 0.01264; energy -85063.405455
H1 0.00003 0.00000 0.00031
H2 -0.00769 0.00695 -0.00916
H3 0.00026 0.00043 0.00038
H4 -0.00012 0.00004 0.00051
H5 -0.00058 -0.00014 -0.00030
H6 -0.00037 -0.00004 -0.00007
H7 0.00014 0.00007 0.00044
H8 -0.00092 0.00290 -0.00226
H9 0.00013 0.00014 0.00039
H10 0.00035 -0.00141 0.00166
H11 -0.00014 -0.00082 -0.00045
H12 0.00027 -0.00066 0.00008
H13 -0.00019 -0.00008 0.00049
H14 -0.00049 0.00028 0.00048
H15 -0.00026 0.00011 0.00032
H16 0.00040 0.00016 0.00011
H17 0.00005 -0.00056 -0.00038
H18 -0.00021 0.00003 0.00005
H19 0.00015 0.00034 0.00008
H20 0.07096 -0.00986 -0.02243
H21 -0.00144 -0.00225 -0.00014
H22 -0.00018 0.00042 0.00017
H23 -0.00024 0.00012 0.00070
H24 -0.00024 0.00041 -0.00001
H25 -0.00142 0.00138 0.00147
H26 0.00002 0.00002 0.00003
H27 0.00033 0.00005 -0.00078
Mg1 -0.00047 -0.00018 -0.00037
Mg2 0.00008 0.00002 -0.00009
Mg3 0.00020 -0.00001 -0.00078
Mg4 -0.00064 0.00002 0.00011
Mg5 0.00057 0.00033 -0.00106
Mg6 -0.00007 -0.00073 -0.00071
Mg7 -0.00302 -0.00331 0.00180
Mg8 0.00067 0.00074 0.00077
Mg9 0.00063 -0.00030 0.00060
K1 -0.00038 -0.00021 0.00063
Rb1 0.00016 0.00059 -0.00031
Rb2 0.00042 0.00040 -0.00073
Rb3 -0.00239 -0.00264 0.00626
Rb4 -0.00035 -0.00001 -0.00018
Au1 0.00075 0.00018 0.00043
Au2 -0.05504 0.00696 0.02200
Au3 0.00054 0.00036 0.00007
Au4 -0.00025 -0.00020 -0.00013

H20 moved by 0.00682 0.00434 -0.01264; energy -85063.405478
H1 -0.00020 0.00027 0.00018
H2 0.00850 -0.00785 0.00807
H3 0.00020 0.00058 0.00022
H4 0.00045 0.00021 -0.00021
H5 0.00155 -0.00042 -0.00096
H6 -0.00008 0.00006 -0.00057
H7 -0.00006 -0.00013 -0.00010
H8 0.00178 -0.00220 0.00146
H9 -0.00005 -0.00004 -0.00002
H10 -0.00031 0.00132 -0.00162
H11 -0.00002 -0.00065 -0.00047
H12 0.00002 0.00046 -0.00058
H13 0.00014 -0.00057 -0.00012
H14 -0.00004 0.00033 0.00039
H15 0.00013 0.00018 -0.00040
H16 -0.00001 0.00014 0.00015
H17 -0.00003 -0.00035 -0.00029
H18 -0.00033 0.00006 -0.00003
H19 -0.00010 0.00029 0.00048
H20 -0.07038 0.01007 0.02012
H21 0.00087 0.00188 -0.00029
H22 0.00053 0.00029 0.00013
H23 -0.00015 -0.00001 0.00076
H24 0.00029 -0.00005 -0.00001
H25 0.00127 -0.00159 -0.00084
H26 -0.00021 0.00007 0.00046
H27 -0.00064 -0.00005 0.00000
Mg1 0.00038 -0.00013 -0.00024
Mg2 -0.00044 -0.00021 0.00074
Mg3 0.00004 0.00003 0.00128
Mg4 0.00106 -0.00055 -0.00077
Mg5 -0.00097 -0.00030 0.00101
Mg6 -0.00013 -0.00055 -0.00007
Mg7 0.00409 0.00287 -0.00172
Mg8 -0.00229 -0.00080 -0.00076
Mg9 -0.00102 0.00049 -0.00056
K1 -0.00006 -0.00049 0.00015
Rb1 0.00029 -0.00009 -0.00014
Rb2 -0.00029 0.00032 0.00068
Rb3 0.00185 0.00344 -0.00514
Rb4 0.00027 0.00059 0.00000
Au1 0.00004 -0.00008 0.00018
Au2 0.05389 -0.00699 -0.02054
Au3 -0.00011 0.00038 0.00003
Au4 0.00027 -0.00023 -0.00003

H21 moved by 0.01500 -0.00001 0.00000; energy -85063.405458
H1 0.00091 -0.00015 0.00090
H2 0.00046 -0.00073 -0.00025
H3 0.00044 0.00047 0.00066
H4 -0.00085 0.00010 0.00021
H5 0.00099 -0.00084 -0.00047
H6 -0.00048 0.00003 -0.00022
H7 0.00074 0.00015 -0.00037
H8 0.00029 0.00071 0.00024
H9 0.00014 0.00041 -0.00015
H10 0.00130 0.00075 0.00279
H11 -0.00019 -0.00062 -0.00024
H12 0.00156 -0.00163 0.00290
H13 0.00049 -0.00091 -0.00223
H14 -0.00033 0.00032 0.00028
H15 0.00068 0.00206 -0.00330
H16 0.00190 0.00001 -0.00040
H17 -0.00055 -0.00116 -0.00164
H18 0.00085 0.00016 -0.00018
H19 -0.00307 -0.00031 0.00140
H20 0.00112 -0.00031 -0.00158
H21 -0.04790 0.00208 0.00559
H22 0.00061 0.00034 0.00130
H23 0.00026 0.00035 0.00099
H24 0.00961 -0.00121 -0.00070
H25 0.00027 0.00016 -0.00051
H26 0.00140 -0.00337 -0.00334
H27 0.00361 0.00033 -0.00045
Mg1 -0.00078 -0.00041 -0.00066
Mg2 0.00020 0.00047 -0.00203
Mg3 0.00056 -0.00065 0.00215
Mg4 -0.00275 -0.00014 -0.00172
Mg5 0.00920 -0.00010 0.00028
Mg6 -0.00255 -0.00111 0.00321
Mg7 0.01766 0.00341 -0.00477
Mg8 0.00939 -0.00176 0.00140
Mg9 -0.00448 -0.00025 -0.00143
K1 -0.00093 0.00010 0.00035
Rb1 0.00136 -0.00088 -0.00067
Rb2 0.00012 0.00047 0.00031
Rb3 -0.00038 0.00071 0.00072
Rb4 -0.00009 0.00007 -0.00013
Au1 0.00081 -0.00004 0.00051
Au2 -0.00372 0.00250 -0.00029
Au3 0.00172 0.00071 0.00180
Au4 0.00037 -0.00029 -0.00025

H21 moved by -0.01500 0.00001 0.00000; energy -85063.405463
H1 -0.00109 0.00041 -0.00042
H2 0.00033 -0.00023 -0.00102
H3 0.00001 0.00054 -0.00007
H4 0.00118 0.00014 0.00010
H5 0.00000 0.00026 -0.00079
H6 0.00003 -0.00001 -0.00042
H7 -0.00068 -0.00022 0.00070
H8 0.00063 -0.00001 -0.00103
H9 -0.00006 -0.00031 0.00052
H10 -0.00125 -0.00085 -0.00276
H11 0.00004 -0.00086 -0.00067
H12 -0.00125 0.00144 -0.00341
H13 -0.00056 0.00026 0.00260
H14 -0.00020 0.00029 0.00059
H15 -0.00084 -0.00178 0.00323
H16 -0.00151 0.00030 0.00064
H17 0.00057 0.00027 0.00098
H18 -0.00140 -0.00006 0.00019
H19 0.00314 0.00099 -0.00090
H20 -0.00024 -0.00049 0.00036
H21 0.04792 -0.00158 -0.00754
H22 -0.00026 0.00037 -0.00100
H23 -0.00066 -0.00024 0.00048
H24 -0.00939 0.00154 0.00067
H25 -0.00040 -0.00041 0.00114
H26 -0.00159 0.00350 0.00387
H27 -0.00400 -0.00033 -0.00033
Mg1 0.00070 0.00011 0.00007
Mg2 -0.00056 -0.00066 0.00269
Mg3 -0.00032 0.00068 -0.00167
Mg4 0.00318 -0.00040 0.00111
Mg5 -0.00961 0.00011 -0.00014
Mg6 0.00238 -0.00019 -0.00394
Mg7 -0.01763 -0.00423 0.00577
Mg8 -0.01065 0.00123 -0.00092
Mg9 0.00408 0.00046 0.00141
K1 0.00048 -0.00081 0.00043
Rb1 -0.00090 0.00140 0.00023
Rb2 0.00001 0.00025 -0.00035
Rb3 -0.00006 0.00028 0.00007
Rb4 0.00001 0.00052 -0.00003
Au1 -0.00002 0.00013 0.00009
Au2 0.00207 -0.00170 0.00115
Au3 -0.00130 0.00003 -0.00172
Au4 -0.00035 -0.00014 0.00009

H21 moved by -0.00060 0.01499 -0.00001; energy -85063.405562
H1 -0.00055 -0.00014 -0.00063
H2 -0.00105 -0.00110 -0.00245
H3 0.00014 0.00065 0.00012
H4 0.00016 -0.00027 -0.00066
H5 0.00028 -0.00047 -0.00076
H6 -0.00037 0.00030 -0.00059
H7 0.00057 -0.00037 -0.00072
H8 0.00028 0.00227 0.00338
H9 0.00024 0.00011 0.00008
H10 0.00085 -0.00075 0.00108
H11 -0.00009 -0.00056 -0.00032
H12 -0.00250 0.00068 -0.00333
H13 -0.00094 -0.00089 0.00164
H14 -0.00023 0.00045 0.00045
H15 0.00290 0.00129 -0.00380
H16 0.00012 -0.00004 0.00018
H17 0.00064 0.00030 0.00055
H18 -0.00018 -0.00015 -0.00022
H19 0.00007 -0.00072 -0.00071
H20 0.00192 -0.00157 -0.00259
H21 0.00323 -0.03417 0.01327
H22 -0.00005 0.00001 -0.00028
H23 -0.00042 0.00003 0.00074
H24 -0.00081 -0.00083 0.00002
H25 0.00012 -0.00081 -0.00012
H26 -0.00196 0.00213 0.00323
H27 -0.00059 -0.00046 -0.00030
Mg1 -0.00026 0.00012 0.00049
Mg2 -0.00013 -0.00065 0.00186
Mg3 0.00029 -0.00035 0.00211
Mg4 0.00069 0.00158 0.00006
Mg5 -0.00067 0.00591 0.00204
Mg6 -0.00062 0.00153 -0.00027
Mg7 0.00447 0.00853 -0.00387
Mg8 -0.00461 0.01171 -0.00435
Mg9 0.00005 0.00101 0.00008
K1 0.00007 -0.00142 0.00043
Rb1 -0.00042 -0.00201 -0.00084
Rb2 0.00044 -0.00006 -0.00062
Rb3 -0.00050 0.00011 0.00079
Rb4 -0.00048 0.00010 -0.00073
Au1 0.00055 0.00018 0.00032
Au2 0.00097 0.00914 -0.00399
Au3 -0.00168 -0.00004 -0.00065
Au4 0.00008 -0.00031 -0.00009

H21 moved by 0.00060 -0.01499 0.00001; energy -85063.405567
H1 0.00038 0.00041 0.00111
H2 0.00189 0.00013 0.00123
H3 0.00030 0.00035 0.00047
H4 0.00017 0.00051 0.00096
H5 0.00072 -0.00010 -0.00050
H6 -0.00008 -0.00028 -0.00006
H7 -0.00049 0.00031 0.00106
H8 0.00064 -0.00155 -0.00421
H9 -0.00016 -0.00001 0.00028
H10 -0.00080 0.00066 -0.00100
H11 -0.00007 -0.00092 -0.00060
H12 0.00277 -0.00089 0.00282
H13 0.00089 0.00025 -0.00127
H14 -0.00029 0.00016 0.00042
H15 -0.00301 -0.00102 0.00370
H16 0.00027 0.00035 0.00008
H17 -0.00061 -0.00120 -0.00122
H18 -0.00036 0.00023 0.00023
H19 0.00000 0.00140 0.00121
H20 -0.00108 0.00079 0.00141
H21 -0.00423 0.03382 -0.01432
H22 0.00040 0.00070 0.00057
H23 0.00003 0.00007 0.00072
H24 0.00084 0.00120 -0.00004
H25 -0.00025 0.00057 0.00073
H26 0.00174 -0.00204 -0.00271
H27 0.00029 0.00046 -0.00048
Mg1 0.00018 -0.00042 -0.00108
Mg2 -0.00023 0.00047 -0.00120
Mg3 -0.00005 0.00038 -0.00160
Mg4 -0.00027 -0.00211 -0.00072
Mg5 0.00031 -0.00585 -0.00192
Mg6 0.00043 -0.00280 -0.00052
Mg7 -0.00337 -0.00878 0.00397
Mg8 0.00343 -0.01202 0.00478
Mg9 -0.00046 -0.00080 -0.00004
K1 -0.00050 0.00072 0.00034
Rb1 0.00088 0.00261 0.00040
Rb2 -0.00032 0.00077 0.00058
Rb3 0.00007 0.00088 0.00000
Rb4 0.00040 0.00048 0.00057
Au1 0.00023 -0.00008 0.00027
Au2 -0.00267 -0.00847 0.00488
Au3 0.00209 0.00077 0.00075
Au4 -0.00005 -0.00012 -0.00006

H21 moved by -0.00682 -0.00434 0.01264; energy -85063.405221
H1 0.00099 -0.00065 0.00222
H2 0.00090 0.00007 -0.00026
H3 0.00079 0.00031 0.00103
H4 0.00066 -0.00054 0.00176
H5 0.00040 -0.00006 -0.00070
H6 -0.00004 -0.00057 0.00025
H7 -0.00188 -0.00088 0.00252
H8 0.00056 -0.00143 -0.00268
H9 -0.00094 -0.00032 0.00153
H10 0.00221 0.00084 0.00087
H11 -0.00007 -0.00073 -0.00041
H12 0.00321 -0.00148 0.00171
H13 -0.00276 0.00111 0.00359
H14 -0.00025 0.00027 0.00045
H15 -0.00468 -0.00375 0.00573
H16 -0.00056 0.00022 0.00035
H17 0.00041 -0.00003 0.00057
H18 -0.00092 -0.00015 0.00049
H19 -0.00011 -0.00307 0.01203
H20 -0.00044 0.00029 0.00056
H21 0.02739 0.02093 -0.07291
H22 0.00091 0.00035 0.00009
H23 -0.00043 -0.00004 0.00060
H24 -0.00350 0.00098 -0.00111
H25 -0.00125 -0.00027 0.00120
H26 -0.00132 0.00258 0.00208
H27 -0.00173 0.00006 -0.00121
Mg1 0.00038 0.00073 -0.00513
Mg2 -0.00132 0.00099 -0.00115
Mg3 0.00069 0.00178 -0.00352
Mg4 -0.00076 -0.00039 0.00021
Mg5 -0.00259 -0.00099 0.02162
Mg6 0.00389 -0.00090 -0.00177
Mg7 -0.01365 -0.00787 0.01659
Mg8 -0.00458 -0.00402 0.00958
Mg9 0.00153 0.00000 0.00111
K1 -0.00004 0.00000 0.00077
Rb1 -0.00026 0.00154 0.00139
Rb2 0.00003 0.00007 -0.00003
Rb3 0.00034 0.00042 -0.00061
Rb4 -0.00008 -0.00010 -0.00002
Au1 0.00018 0.00001 0.00027
Au2 -0.00030 -0.00544 0.00154
Au3 -0.00087 0.00026 -0.00103
Au4 -0.00012 -0.00010 -0.00016

H21 moved by 0.00682 0.00434 -0.01264; energy -85063.405223
H1 -0.00114 0.00090 -0.00172
H2 -0.00010 -0.00102 -0.00100
H3 -0.00033 0.00069 -0.00043
H4 -0.00034 0.00079 -0.00146
H5 0.00059 -0.00051 -0.00056
H6 -0.00042 0.00060 -0.00090
H7 0.00196 0.00082 -0.00219
H8 0.00035 0.00213 0.00188
H9 0.00101 0.00043 -0.00116
H10 -0.00216 -0.00095 -0.00078
H11 -0.00009 -0.00074 -0.00051
H12 -0.00293 0.00128 -0.00219
H13 0.00274 -0.00179 -0.00326
H14 -0.00027 0.00034 0.00042
H15 0.00462 0.00411 -0.00589
H16 0.00096 0.00008 -0.00009
H17 -0.00039 -0.00086 -0.00125
H18 0.00039 0.00024 -0.00047
H19 0.00021 0.00371 -0.01127
H20 0.00131 -0.00107 -0.00177
H21 -0.02618 -0.02070 0.07313
H22 -0.00056 0.00036 0.00019
H23 0.00004 0.00015 0.00086
H24 0.00351 -0.00062 0.00111
H25 0.00112 0.00003 -0.00060
H26 0.00114 -0.00248 -0.00160
H27 0.00139 -0.00005 0.00043
Mg1 -0.00047 -0.00104 0.00449
Mg2 0.00095 -0.00118 0.00182
Mg3 -0.00043 -0.00176 0.00405
Mg4 0.00118 -0.00014 -0.00087
Mg5 0.00188 0.00096 -0.02346
Mg6 -0.00412 -0.00036 0.00097
Mg7 0.01314 0.00697 -0.01550
Mg8 0.00302 0.00388 -0.00953
Mg9 -0.00192 0.00021 -0.00108
K1 -0.00041 -0.00070 0.00000
Rb1 0.00071 -0.00103 -0.00184
Rb2 0.00009 0.00065 -0.00002
Rb3 -0.00077 0.00057 0.00141
Rb4 0.00000 0.00068 -0.00014
Au1 0.00060 0.00009 0.00033
Au2 -0.00135 0.00618 -0.00070
Au3 0.00130 0.00048 0.00113
Au4 0.00015 -0.00034 0.00001

H22 moved by 0.01500 -0.00001 0.00000; energy -85063.405355
H1 0.00108 0.00181 -0.00391
H2 0.00070 -0.00033 -0.00026
H3 0.00049 0.00001 -0.00168
H4 0.00128 -0.00117 0.00274
H5 0.00124 -0.00448 -0.00371
H6 0.00142 0.00076 0.00290
H7 0.00133 0.00002 -0.00006
H8 0.00056 0.00107 0.00003
H9 0.00157 -0.00015 -0.00029
H10 -0.00025 -0.00002 0.00005
H11 -0.00027 -0.00100 0.00006
H12 -0.00085 -0.00023 -0.00029
H13 0.00018 -0.00037 0.00059
H14 -0.00047 -0.00069 -0.00078
H15 0.00089 -0.00023 0.00054
H16 0.00026 0.00050 -0.00004
H17 -0.00005 -0.00045 -0.00040
H18 0.00058 0.00009 -0.00078
H19 0.00969 0.00050 -0.00014
H20 0.00102 -0.00062 -0.00079
H21 0.00015 -0.00039 0.00082
H22 -0.06220 -0.00810 0.00119
H23 0.00041 0.00187 -0.00027
H24 -0.00400 -0.00021 0.00192
H25 0.00467 -0.00055 0.00037
H26 0.00040 -0.00023 0.00021
H27 0.00029 0.00016 -0.00129
Mg1 -0.00247 0.00020 0.00324
Mg2 0.00894 0.00104 0.00059
Mg3 -0.00281 0.00044 -0.00141
Mg4 0.00064 -0.00102 0.00188
Mg5 0.00014 0.00059 -0.00210
Mg6 -0.00075 -0.00050 -0.00095
Mg7 -0.00351 -0.00031 -0.00112
Mg8 0.01854 0.00431 0.00990
Mg9 0.02072 0.00198 -0.00927
K1 -0.00063 -0.00032 0.00086
Rb1 0.00062 0.00082 -0.00054
Rb2 0.00007 0.00003 -0.00030
Rb3 -0.00095 0.00055 0.00033
Rb4 0.00000 0.00030 0.00005
Au1 0.00114 0.00101 0.00192
Au2 -0.00057 0.00109 0.00108
Au3 0.00047 0.00035 0.00012
Au4 0.00026 0.00188 -0.00100

H22 moved by -0.01500 0.00001 0.00000; energy -85063.405350
H1 -0.00122 -0.00155 0.00439
H2 0.00011 -0.00062 -0.00099
H3 -0.00002 0.00099 0.00226
H4 -0.00096 0.00140 -0.00243
H5 -0.00027 0.00390 0.00245
H6 -0.00188 -0.00074 -0.00352
H7 -0.00126 -0.00009 0.00041
H8 0.00036 -0.00038 -0.00086
H9 -0.00150 0.00026 0.00067
H10 0.00029 -0.00008 0.00000
H11 0.00011 -0.00048 -0.00097
H12 0.00114 0.00003 -0.00021
H13 -0.00022 -0.00028 -0.00021
H14 -0.00006 0.00130 0.00165
H15 -0.00101 0.00051 -0.00062
H16 0.00012 -0.00019 0.00030
H17 0.00007 -0.00045 -0.00027
H18 -0.00112 0.00000 0.00080
H19 -0.00978 0.00016 0.00073
H20 -0.00014 -0.00015 -0.00042
H21 -0.00072 0.00002 -0.00125
H22 0.06244 0.00906 0.00151
H23 -0.00081 -0.00174 0.00173
H24 0.00405 0.00055 -0.00180
H25 -0.00473 0.00031 0.00024
H26 -0.00060 0.00033 0.00029
H27 -0.00063 -0.00015 0.00050
Mg1 0.00236 -0.00049 -0.00391
Mg2 -0.00931 -0.00122 -0.00011
Mg3 0.00305 -0.00041 0.00187
Mg4 -0.00020 0.00048 -0.00251
Mg5 -0.00055 -0.00056 0.00207
Mg6 0.00055 -0.00077 0.00012
Mg7 0.00465 -0.00005 0.00121
Mg8 -0.02117 -0.00484 -0.01106
Mg9 -0.01989 -0.00158 0.00813
K1 0.00019 -0.00038 -0.00009
Rb1 -0.00018 -0.00031 0.00010
Rb2 0.00005 0.00068 0.00025
Rb3 0.00052 0.00045 0.00047
Rb4 -0.00008 0.00029 -0.00021
Au1 -0.00037 -0.00093 -0.00132
Au2 -0.00111 -0.00038 -0.00020
Au3 -0.00004 0.00039 -0.00003
Au4 -0.00024 -0.00231 0.00083

H22 moved by -0.00060 0.01499 -0.00001; energy -85063.405653
H1 0.00241 0.00060 -0.00359
H2 0.00060 -0.00012 -0.00015
H3 -0.00107 0.00003 0.00230
H4 -0.00147 0.00026 -0.00171
H5 -0.00184 0.00389 0.00325
H6 0.00150 -0.00033 0.00164
H7 0.00014 -0.00022 0.00006
H8 0.00057 0.00075 -0.00018
H9 0.00008 -0.00006 0.00041
H10 -0.00008 0.00005 -0.00023
H11 -0.00029 -0.00085 -0.00016
H12 0.00004 -0.00067 -0.00073
H13 -0.00018 -0.00032 -0.00002
H14 0.00039 0.00177 0.00173
H15 -0.00021 -0.00015 -0.00032
H16 0.00042 0.00012 0.00000
H17 0.00005 -0.00035 -0.00028
H18 0.00015 -0.00026 -0.00073
H19 -0.00105 -0.00091 0.00032
H20 0.00035 -0.00015 -0.00047
H21 -0.00032 -0.00053 -0.00039
H22 -0.00589 -0.02285 -0.00133
H23 0.00151 0.00151 -0.00125
H24 0.00025 -0.00195 -0.00187
H25 0.00010 -0.00060 0.00027
H26 0.00013 -0.00007 0.00014
H27 0.00005 -0.00047 -0.00069
Mg1 -0.00024 0.00199 -0.00051
Mg2 0.00044 0.00572 -0.00029
Mg3 -0.00005 0.00183 0.00034
Mg4 0.00025 -0.00054 0.00128
Mg5 -0.00003 -0.00015 0.00086
Mg6 -0.00022 -0.00055 0.00024
Mg7 0.00064 0.00057 0.00053
Mg8 0.00277 0.00700 0.00337
Mg9 0.00129 0.00657 -0.00067
K1 -0.00025 -0.00078 0.00061
Rb1 0.00052 -0.00069 0.00033
Rb2 -0.00032 0.00007 -0.00077
Rb3 -0.00013 -0.00021 0.00052
Rb4 0.00029 -0.00024 -0.00068
Au1 -0.00180 -0.00100 -0.00105
Au2 -0.00063 -0.00036 0.00032
Au3 0.00030 0.00038 0.00004
Au4 0.00083 0.00228 -0.00050

H22 moved by 0.00060 -0.01499 0.00001; energy -85063.405643
H1 -0.00258 -0.00032 0.00409
H2 0.00020 -0.00083 -0.00112
H3 0.00152 0.00096 -0.00169
H4 0.00180 -0.00001 0.00201
H5 0.00287 -0.00448 -0.00455
H6 -0.00194 0.00033 -0.00228
H7 -0.00007 0.00016 0.00028
H8 0.00034 -0.00005 -0.00064
H9 -0.00001 0.00016 -0.00005
H10 0.00013 -0.00015 0.00029
H11 0.00013 -0.00063 -0.00076
H12 0.00025 0.00047 0.00023
H13 0.00014 -0.00033 0.00039
H14 -0.00093 -0.00117 -0.00087
H15 0.00009 0.00043 0.00024
H16 -0.00004 0.00019 0.00025
H17 -0.00003 -0.00056 -0.00040
H18 -0.00069 0.00035 0.00075
H19 0.00113 0.00155 0.00026
H20 0.00052 -0.00061 -0.00073
H21 -0.00025 0.00015 -0.00004
H22 0.00627 0.02350 0.00168
H23 -0.00185 -0.00137 0.00267
H24 -0.00019 0.00229 0.00194
H25 -0.00026 0.00036 0.00035
H26 -0.00033 0.00016 0.00035
H27 -0.00038 0.00047 -0.00008
Mg1 0.00016 -0.00229 -0.00011
Mg2 -0.00084 -0.00588 0.00080
Mg3 0.00031 -0.00180 0.00017
Mg4 0.00018 0.00001 -0.00193
Mg5 -0.00038 0.00017 -0.00089
Mg6 0.00003 -0.00072 -0.00104
Mg7 0.00051 -0.00092 -0.00049
Mg8 -0.00444 -0.00696 -0.00334
Mg9 -0.00177 -0.00639 0.00076
K1 -0.00019 0.00009 0.00017
Rb1 -0.00007 0.00120 -0.00076
Rb2 0.00044 0.00065 0.00073
Rb3 -0.00030 0.00120 0.00027
Rb4 -0.00037 0.00082 0.00052
Au1 0.00262 0.00109 0.00163
Au2 -0.00104 0.00108 0.00057
Au3 0.00013 0.00036 0.00005
Au4 -0.00081 -0.00272 0.00034

H22 moved by -0.00682 -0.00434 0.01264; energy -85063.405205
H1 -0.00505 -0.00336 0.00714
H2 0.00043 -0.00028 -0.00085
H3 -0.00190 0.00162 0.00314
H4 0.00292 -0.00097 0.00181
H5 -0.00028 0.00286 0.00080
H6 0.00173 0.00107 0.00002
H7 -0.00071 -0.00029 0.00066
H8 0.00049 0.00028 -0.00021
H9 -0.00058 0.00016 0.00037
H10 0.00026 -0.00057 0.00069
H11 0.00018 -0.00058 -0.00122
H12 0.00078 -0.00058 0.00134
H13 0.00094 -0.00047 0.00147
H14 -0.00010 0.00098 0.00136
H15 0.00068 -0.00054 0.00130
H16 -0.00110 -0.00025 0.00170
H17 0.00000 -0.00043 -0.00035
H18 -0.00223 -0.00081 0.00239
H19 -0.00380 0.00054 -0.00091
H20 0.00023 -0.00021 -0.00047
H21 0.00050 -0.00031 -0.00028
H22 0.02976 0.00963 -0.07776
H23 -0.00114 -0.00207 0.00166
H24 0.00003 -0.00138 0.01498
H25 -0.00224 0.00015 -0.00054
H26 -0.00037 0.00013 0.00022
H27 -0.00144 -0.00028 0.00046
Mg1 0.00389 -0.00086 -0.00171
Mg2 -0.00302 -0.00210 0.02374
Mg3 -0.00061 -0.00018 0.00109
Mg4 0.00087 0.00181 -0.00421
Mg5 -0.00156 0.00121 -0.00130
Mg6 0.00044 0.00157 -0.00573
Mg7 0.00236 -0.00018 0.00096
Mg8 -0.00380 -0.00120 0.00972
Mg9 -0.01471 -0.00277 0.01894
K1 0.00028 -0.00038 -0.00052
Rb1 -0.00045 0.00055 -0.00030
Rb2 -0.00016 -0.00006 -0.00021
Rb3 0.00005 0.00079 0.00066
Rb4 0.00007 0.00001 -0.00034
Au1 -0.00026 -0.00050 -0.00085
Au2 -0.00085 -0.00002 -0.00018
Au3 0.00007 0.00030 0.00011
Au4 -0.00058 -0.00203 0.00117

H22 moved by 0.00682 0.00434 -0.01264; energy -85063.405204
H1 0.00481 0.00355 -0.00657
H2 0.00038 -0.00066 -0.00040
H3 0.00233 -0.00060 -0.00252
H4 -0.00258 0.00121 -0.00152
H5 0.00125 -0.00340 -0.00203
H6 -0.00218 -0.00105 -0.00069
H7 0.00077 0.00023 -0.00033
H8 0.00043 0.00042 -0.00061
H9 0.00066 -0.00006 -0.00001
H10 -0.00021 0.00047 -0.00063
H11 -0.00034 -0.00089 0.00031
H12 -0.00049 0.00038 -0.00184
H13 -0.00100 -0.00019 -0.00111
H14 -0.00043 -0.00037 -0.00049
H15 -0.00082 0.00083 -0.00138
H16 0.00149 0.00055 -0.00145
H17 0.00002 -0.00047 -0.00032
H18 0.00168 0.00090 -0.00236
H19 0.00390 0.00012 0.00147
H20 0.00065 -0.00056 -0.00074
H21 -0.00106 -0.00006 -0.00014
H22 -0.03158 -0.00915 0.07745
H23 0.00076 0.00222 -0.00021
H24 -0.00003 0.00175 -0.01516
H25 0.00212 -0.00039 0.00116
H26 0.00017 -0.00004 0.00028
H27 0.00112 0.00028 -0.00123
Mg1 -0.00394 0.00054 0.00111
Mg2 0.00295 0.00199 -0.02130
Mg3 0.00087 0.00020 -0.00058
Mg4 -0.00045 -0.00234 0.00353
Mg5 0.00116 -0.00119 0.00126
Mg6 -0.00062 -0.00285 0.00496
Mg7 -0.00123 -0.00017 -0.00092
Mg8 0.00227 0.00115 -0.00955
Mg9 0.01615 0.00311 -0.02018
K1 -0.00073 -0.00033 0.00129
Rb1 0.00090 -0.00004 -0.00015
Rb2 0.00028 0.00078 0.00016
Rb3 -0.00048 0.00020 0.00014
Rb4 -0.00015 0.00058 0.00018
Au1 0.00102 0.00058 0.00143
Au2 -0.00082 0.00074 0.00108
Au3 0.00036 0.00043 -0.00002
Au4 0.00061 0.00159 -0.00134

H23 moved by 0.01500 -0.00001 0.00000; energy -85063.405654
H1 0.00005 0.00019 0.00004
H2 0.00059 -0.00039 -0.00064
H3 0.00024 0.00042 0.00018
H4 0.00012 0.00003 0.00011
H5 0.00035 -0.00018 -0.00056
H6 -0.00047 -0.00011 -0.00011
H7 0.00003 -0.00013 0.00023
H8 0.00064 0.00039 -0.00039
H9 -0.00002 0.00000 0.00036
H10 0.00022 -0.00015 -0.00017
H11 -0.01315 -0.00467 -0.00523
H12 0.00023 -0.00011 -0.00044
H13 0.00002 -0.00046 0.00021
H14 -0.00029 0.00031 0.00050
H15 -0.00004 0.00008 0.00001
H16 0.00000 0.00014 0.00014
H17 -0.00016 -0.00039 -0.00023
H18 -0.00040 0.00004 -0.00002
H19 0.00046 0.00007 0.00027
H20 0.00063 -0.00059 -0.00062
H21 0.00018 -0.00039 -0.00032
H22 0.00079 0.00206 -0.00006
H23 -0.02203 0.00942 0.01945
H24 0.00065 0.00184 0.00067
H25 0.00031 -0.00079 0.00038
H26 0.00121 -0.00037 -0.00003
H27 0.00125 -0.00133 -0.00140
Mg1 -0.00015 0.00003 -0.00035
Mg2 -0.00011 -0.00003 0.00119
Mg3 0.00022 0.00017 -0.00025
Mg4 0.00037 -0.00032 0.00032
Mg5 -0.00057 0.00018 0.00019
Mg6 0.00024 -0.00042 -0.00084
Mg7 0.00005 0.00052 0.00002
Mg8 -0.00172 -0.00015 -0.00009
Mg9 0.00082 -0.00126 -0.00015
K1 0.00211 0.00152 -0.00157
Rb1 0.00061 0.00009 0.00013
Rb2 -0.00004 0.00021 -0.00041
Rb3 -0.00014 0.00049 0.00022
Rb4 -0.00042 0.00024 0.00001
Au1 0.00012 0.00001 0.00027
Au2 -0.00087 0.00024 0.00040
Au3 0.00165 0.00069 0.00019
Au4 0.02643 -0.00714 -0.01157

H23 moved by -0.01500 0.00001 0.00000; energy -85063.405662
H1 -0.00022 0.00007 0.00045
H2 0.00021 -0.00056 -0.00061
H3 0.00021 0.00059 0.00041
H4 0.00020 0.00022 0.00018
H5 0.00065 -0.00039 -0.00070
H6 0.00003 0.00013 -0.00054
H7 0.00004 0.00007 0.00011
H8 0.00028 0.00031 -0.00043
H9 0.00010 0.00010 0.00001
H10 -0.00017 0.00005 0.00022
H11 0.01302 0.00314 0.00422
H12 0.00006 -0.00009 -0.00006
H13 -0.00007 -0.00019 0.00016
H14 -0.00024 0.00030 0.00037
H15 -0.00009 0.00020 -0.00009
H16 0.00039 0.00017 0.00012
H17 0.00017 -0.00051 -0.00044
H18 -0.00014 0.00005 0.00003
H19 -0.00039 0.00058 0.00030
H20 0.00025 -0.00018 -0.00058
H21 -0.00074 0.00002 -0.00011
H22 -0.00043 -0.00135 0.00036
H23 0.02116 -0.00889 -0.01672
H24 -0.00060 -0.00150 -0.00070
H25 -0.00044 0.00055 0.00023
H26 -0.00137 0.00046 0.00053
H27 -0.00157 0.00132 0.00061
Mg1 0.00007 -0.00033 -0.00027
Mg2 -0.00026 -0.00017 -0.00052
Mg3 0.00003 -0.00015 0.00075
Mg4 0.00005 -0.00022 -0.00097
Mg5 0.00016 -0.00015 -0.00022
Mg6 -0.00043 -0.00086 0.00006
Mg7 0.00109 -0.00087 0.00002
Mg8 0.00006 0.00007 0.00010
Mg9 -0.00126 0.00171 0.00013
K1 -0.00251 -0.00215 0.00227
Rb1 -0.00021 0.00045 -0.00058
Rb2 0.00017 0.00050 0.00038
Rb3 -0.00028 0.00052 0.00058
Rb4 0.00033 0.00035 -0.00016
Au1 0.00066 0.00008 0.00033
Au2 -0.00080 0.00048 0.00049
Au3 -0.00120 0.00005 -0.00009
Au4 -0.02598 0.00605 0.01039

H23 moved by -0.00060 0.01499 -0.00001; energy -85063.405034
H1 0.00000 0.00020 0.00007
H2 0.00045 -0.00023 -0.00057
H3 0.00024 0.00011 0.00012
H4 0.00012 0.00048 -0.00007
H5 0.00045 0.00049 -0.00046
H6 -0.00032 0.00026 -0.00106
H7 0.00005 0.00001 0.00011
H8 0.00046 0.00073 0.00002
H9 -0.00003 -0.00027 0.00008
H10 -0.00041 0.00061 0.00074
H11 -0.00293 0.00431 0.02475
H12 -0.00001 -0.00016 -0.00011
H13 0.00038 0.00015 0.00081
H14 -0.00018 0.00054 0.00070
H15 0.00003 0.00004 -0.00003
H16 0.00014 0.00055 0.00065
H17 -0.00010 -0.00059 -0.00063
H18 -0.00031 -0.00019 0.00045
H19 0.00032 0.00021 0.00025
H20 0.00019 0.00002 -0.00052
H21 -0.00001 -0.00018 -0.00017
H22 0.00192 0.00178 -0.00088
H23 0.00981 -0.10432 -0.07819
H24 0.00294 0.00303 0.00157
H25 -0.00137 0.00058 -0.00039
H26 0.00030 -0.00050 -0.00006
H27 -0.00374 0.00193 0.00158
Mg1 -0.00006 0.00035 -0.00038
Mg2 -0.00023 0.00041 0.00125
Mg3 0.00025 0.00038 0.00094
Mg4 0.00054 -0.00045 -0.00168
Mg5 -0.00029 -0.00049 -0.00035
Mg6 -0.00042 -0.00057 -0.00189
Mg7 0.00192 0.00009 0.00051
Mg8 -0.00226 -0.00057 0.00025
Mg9 -0.00179 0.02652 -0.00072
K1 0.00227 0.00244 -0.00152
Rb1 -0.00015 0.00085 -0.00010
Rb2 -0.00047 0.00064 -0.00030
Rb3 -0.00099 -0.00083 0.00072
Rb4 0.00095 0.00037 -0.00062
Au1 0.00029 0.00033 -0.00025
Au2 -0.00073 0.00035 0.00033
Au3 0.00081 0.00056 0.00051
Au4 -0.00804 0.06003 0.05454

H23 moved by 0.00060 -0.01499 0.00001; energy -85063.405023
H1 -0.00017 0.00006 0.00042
H2 0.00035 -0.00072 -0.00069
H3 0.00022 0.00090 0.00048
H4 0.00021 -0.00022 0.00038
H5 0.00055 -0.00107 -0.00081
H6 -0.00014 -0.00020 0.00039
H7 0.00002 -0.00007 0.00023
H8 0.00046 -0.00005 -0.00085
H9 0.00010 0.00038 0.00029
H10 0.00045 -0.00072 -0.00069
H11 0.00270 -0.00580 -0.02550
H12 0.00030 -0.00003 -0.00039
H13 -0.00044 -0.00080 -0.00046
H14 -0.00035 0.00007 0.00017
H15 -0.00016 0.00025 -0.00005
H16 0.00025 -0.00025 -0.00040
H17 0.00012 -0.00031 -0.00005
H18 -0.00024 0.00029 -0.00044
H19 -0.00026 0.00045 0.00033
H20 0.00069 -0.00079 -0.00069
H21 -0.00056 -0.00019 -0.00026
H22 -0.00163 -0.00111 0.00121
H23 -0.01009 0.10625 0.07634
H24 -0.00295 -0.00272 -0.00163
H25 0.00129 -0.00085 0.00102
H26 -0.00051 0.00060 0.00057
H27 0.00349 -0.00195 -0.00241
Mg1 -0.00003 -0.00066 -0.00024
Mg2 -0.00015 -0.00063 -0.00061
Mg3 0.00001 -0.00037 -0.00047
Mg4 -0.00011 -0.00009 0.00105
Mg5 -0.00013 0.00051 0.00031
Mg6 0.00023 -0.00072 0.00114
Mg7 -0.00081 -0.00045 -0.00047
Mg8 0.00063 0.00050 -0.00024
Mg9 0.00156 -0.02858 0.00086
K1 -0.00263 -0.00312 0.00222
Rb1 0.00057 -0.00034 -0.00036
Rb2 0.00061 0.00009 0.00028
Rb3 0.00057 0.00184 0.00008
Rb4 -0.00104 0.00023 0.00048
Au1 0.00050 -0.00024 0.00086
Au2 -0.00095 0.00037 0.00057
Au3 -0.00040 0.00017 -0.00043
Au4 0.00785 -0.05988 -0.05155

H23 moved by -0.00682 -0.00434 0.01264; energy -85063.405170
H1 -0.00045 0.00006 0.00077
H2 0.00033 -0.00047 -0.00066
H3 0.00002 0.00051 0.00058
H4 0.00024 -0.00015 0.00057
H5 0.00052 -0.00038 -0.00097
H6 -0.00012 -0.00049 0.00076
H7 0.00024 0.00004 0.00043
H8 0.00024 0.00018 -0.00033
H9 0.00027 0.00003 0.00025
H10 -0.00031 0.00020 0.00056
H11 0.00433 0.01625 0.00506
H12 -0.00014 -0.00005 0.00012
H13 0.00021 -0.00012 0.00058
H14 -0.00024 0.00008 0.00037
H15 0.00013 0.00017 0.00017
H16 0.00025 0.00043 0.00045
H17 0.00008 -0.00061 -0.00050
H18 -0.00052 0.00019 0.00152
H19 -0.00024 0.00038 0.00026
H20 0.00031 -0.00019 -0.00063
H21 -0.00036 -0.00007 -0.00019
H22 -0.00147 -0.00255 0.00045
H23 0.02183 -0.03999 -0.10564
H24 0.00118 0.00145 -0.00017
H25 0.00050 -0.00051 0.00028
H26 -0.00044 0.00010 0.00001
H27 -0.00238 0.00191 0.00046
Mg1 0.00006 0.00003 -0.00104
Mg2 0.00024 0.00004 -0.00083
Mg3 -0.00051 0.00020 0.00009
Mg4 0.00073 -0.00059 -0.00140
Mg5 -0.00010 -0.00027 -0.00067
Mg6 -0.00085 -0.00115 -0.00124
Mg7 0.00098 -0.00057 0.00090
Mg8 -0.00037 -0.00009 0.00133
Mg9 -0.00004 -0.01107 0.00323
K1 -0.00327 -0.00293 0.00352
Rb1 -0.00035 0.00055 -0.00016
Rb2 -0.00039 0.00061 -0.00036
Rb3 -0.00067 0.00037 0.00078
Rb4 0.00070 0.00055 -0.00060
Au1 0.00058 0.00009 0.00045
Au2 -0.00081 0.00046 0.00036
Au3 -0.00009 0.00058 0.00012
Au4 -0.01987 0.03680 0.09095

H23 moved by 0.00682 0.00434 -0.01264; energy -85063.405152
H1 0.00028 0.00020 -0.00029
H2 0.00048 -0.00048 -0.00060
H3 0.00043 0.00049 0.00001
H4 0.00009 0.00040 -0.00028
H5 0.00048 -0.00019 -0.00029
H6 -0.00032 0.00050 -0.00141
H7 -0.00018 -0.00010 -0.00010
H8 0.00068 0.00053 -0.00048
H9 -0.00019 0.00007 0.00011
H10 0.00035 -0.00030 -0.00050
H11 -0.00445 -0.01746 -0.00593
H12 0.00043 -0.00014 -0.00062
H13 -0.00026 -0.00053 -0.00022
H14 -0.00029 0.00054 0.00051
H15 -0.00026 0.00011 -0.00025
H16 0.00014 -0.00013 -0.00020
H17 -0.00006 -0.00029 -0.00018
H18 -0.00002 -0.00010 -0.00154
H19 0.00030 0.00028 0.00032
H20 0.00057 -0.00058 -0.00057
H21 -0.00020 -0.00030 -0.00024
H22 0.00182 0.00324 -0.00016
H23 -0.02291 0.03677 0.10503
H24 -0.00112 -0.00109 0.00017
H25 -0.00065 0.00028 0.00032
H26 0.00025 -0.00001 0.00049
H27 0.00207 -0.00193 -0.00124
Mg1 -0.00014 -0.00033 0.00043
Mg2 -0.00062 -0.00023 0.00151
Mg3 0.00075 -0.00017 0.00042
Mg4 -0.00030 0.00007 0.00075
Mg5 -0.00031 0.00030 0.00063
Mg6 0.00066 -0.00011 0.00046
Mg7 0.00016 0.00022 -0.00087
Mg8 -0.00129 0.00001 -0.00133
Mg9 -0.00025 0.01131 -0.00342
K1 0.00303 0.00243 -0.00293
Rb1 0.00080 -0.00004 -0.00030
Rb2 0.00051 0.00010 0.00032
Rb3 0.00025 0.00063 0.00002
Rb4 -0.00078 0.00003 0.00045
Au1 0.00020 0.00000 0.00014
Au2 -0.00087 0.00026 0.00053
Au3 0.00052 0.00015 -0.00003
Au4 0.02019 -0.03441 -0.08868

H24 moved by 0.01500 -0.00001 0.00000; energy -85063.405367
H1 0.00077 0.00050 -0.00031
H2 0.00131 0.00030 -0.00099
H3 0.00040 0.00049 0.00004
H4 0.00073 -0.00014 0.00059
H5 0.00096 -0.00262 0.00039
H6 -0.00032 -0.00030 -0.00014
H7 -0.00071 -0.00003 0.00011
H8 0.00068 0.00073 0.00014
H9 -0.00013 0.00001 0.00008
H10 0.00192 0.00003 0.00033
H11 -0.00024 -0.00014 0.00074
H12 0.00129 -0.00013 0.00000
H13 0.00103 0.00002 0.00410
H14 -0.00043 0.00044 -0.00015
H15 0.00009 -0.00087 0.00141
H16 0.00189 -0.00039 -0.00346
H17 -0.00018 -0.00055 -0.00046
H18 0.00047 0.00122 -0.00183
H19 0.00041 0.00025 -0.00082
H20 0.00119 -0.00063 -0.00060
H21 0.00914 -0.00062 0.00059
H22 -0.00385 0.00042 -0.00203
H23 0.00043 0.00303 0.00345
H24 -0.06046 -0.00666 -0.00553
H25 0.00046 -0.00032 0.00117
H26 0.00049 -0.00017 0.00005
H27 0.00537 0.00046 -0.00069
Mg1 0.00012 -0.00062 0.00151
Mg2 -0.00072 0.00007 0.00091
Mg3 0.00047 0.00045 -0.00110
Mg4 -0.00249 -0.00109 0.00155
Mg5 -0.00240 0.00079 -0.00329
Mg6 0.00878 -0.00011 -0.00011
Mg7 -0.00385 -0.00024 0.00088
Mg8 0.01471 0.00444 -0.00659
Mg9 0.02162 0.00034 0.00996
K1 -0.00086 -0.00069 0.00051
Rb1 0.00075 0.00151 0.00015
Rb2 0.00032 0.00002 -0.00049
Rb3 -0.00046 0.00036 0.00013
Rb4 -0.00031 0.00060 -0.00007
Au1 0.00081 -0.00142 0.00159
Au2 -0.00044 0.00141 -0.00004
Au3 0.00076 0.00045 0.00011
Au4 0.00046 -0.00061 -0.00179

H24 moved by -0.01500 0.00001 0.00000; energy -85063.405368
H1 -0.00094 -0.00024 0.00079
H2 -0.00050 -0.00125 -0.00027
H3 0.00006 0.00051 0.00055
H4 -0.00040 0.00039 -0.00030
H5 0.00003 0.00203 -0.00166
H6 -0.00014 0.00032 -0.00051
H7 0.00078 -0.00004 0.00024
H8 0.00024 -0.00003 -0.00096
H9 0.00020 0.00009 0.00029
H10 -0.00187 -0.00014 -0.00029
H11 0.00008 -0.00133 -0.00165
H12 -0.00101 -0.00006 -0.00051
H13 -0.00105 -0.00067 -0.00374
H14 -0.00010 0.00017 0.00102
H15 -0.00020 0.00114 -0.00147
H16 -0.00153 0.00069 0.00369
H17 0.00021 -0.00034 -0.00021
H18 -0.00103 -0.00113 0.00184
H19 -0.00035 0.00040 0.00140
H20 -0.00031 -0.00014 -0.00060
H21 -0.00985 0.00027 -0.00102
H22 0.00420 0.00030 0.00219
H23 -0.00083 -0.00291 -0.00199
H24 0.06023 0.00764 0.00331
H25 -0.00060 0.00008 -0.00055
H26 -0.00068 0.00028 0.00046
H27 -0.00561 -0.00044 -0.00009
Mg1 -0.00021 0.00032 -0.00214
Mg2 0.00034 -0.00026 -0.00020
Mg3 -0.00022 -0.00042 0.00159
Mg4 0.00293 0.00054 -0.00216
Mg5 0.00197 -0.00077 0.00329
Mg6 -0.00898 -0.00121 -0.00050
Mg7 0.00498 -0.00010 -0.00088
Mg8 -0.01720 -0.00509 0.00750
Mg9 -0.02078 -0.00018 -0.00872
K1 0.00042 -0.00001 0.00027
Rb1 -0.00031 -0.00100 -0.00059
Rb2 -0.00020 0.00070 0.00044
Rb3 0.00004 0.00064 0.00067
Rb4 0.00024 -0.00001 -0.00009
Au1 -0.00004 0.00152 -0.00099
Au2 -0.00124 -0.00070 0.00093
Au3 -0.00033 0.00028 -0.00003
Au4 -0.00044 0.00019 0.00162

H24 moved by -0.00060 0.01499 -0.00001; energy -85063.405634
H1 0.00028 -0.00002 -0.00049
H2 0.00140 0.00070 -0.00107
H3 0.00041 0.00059 0.00004
H4 -0.00036 -0.00012 -0.00078
H5 -0.00113 0.00179 -0.00267
H6 -0.00046 0.00001 -0.00044
H7 0.00004 -0.00034 -0.00057
H8 0.00071 0.00085 -0.00008
H9 0.00014 0.00028 -0.00011
H10 -0.00005 -0.00025 -0.00003
H11 -0.00058 0.00006 0.00062
H12 0.00001 -0.00018 -0.00061
H13 0.00080 -0.00145 0.00183
H14 0.00006 0.00028 0.00109
H15 -0.00261 0.00133 -0.00289
H16 -0.00064 -0.00095 0.00139
H17 0.00001 -0.00028 -0.00021
H18 0.00195 0.00091 -0.00230
H19 0.00026 -0.00004 -0.00005
H20 0.00054 -0.00017 -0.00019
H21 -0.00203 -0.00124 -0.00040
H22 -0.00004 -0.00177 -0.00262
H23 0.00146 0.00289 0.00405
H24 -0.00459 -0.02514 0.01435
H25 -0.00026 -0.00063 0.00002
H26 0.00010 0.00014 0.00041
H27 0.00003 -0.00059 -0.00022
Mg1 -0.00015 -0.00067 0.00107
Mg2 -0.00012 -0.00009 0.00154
Mg3 0.00017 -0.00033 0.00190
Mg4 -0.00020 0.00136 0.00011
Mg5 0.00028 0.00181 0.00073
Mg6 0.00069 0.00617 -0.00342
Mg7 0.00063 0.00093 -0.00032
Mg8 0.00257 0.00853 -0.00373
Mg9 -0.00038 0.00728 -0.00215
K1 -0.00031 -0.00125 0.00035
Rb1 0.00130 -0.00230 -0.00073
Rb2 -0.00025 -0.00036 -0.00091
Rb3 -0.00012 0.00016 0.00081
Rb4 0.00025 0.00015 -0.00059
Au1 -0.00090 0.00242 -0.00097
Au2 -0.00076 -0.00014 -0.00040
Au3 0.00027 0.00032 -0.00004
Au4 0.00158 -0.00063 -0.00134

H24 moved by 0.00060 -0.01499 0.00001; energy -85063.405629
H1 -0.00045 0.00029 0.00097
H2 -0.00062 -0.00166 -0.00018
H3 0.00005 0.00041 0.00054
H4 0.00068 0.00036 0.00107
H5 0.00217 -0.00240 0.00146
H6 0.00001 0.00001 -0.00021
H7 0.00004 0.00027 0.00090
H8 0.00020 -0.00015 -0.00074
H9 -0.00007 -0.00018 0.00047
H10 0.00009 0.00015 0.00009
H11 0.00042 -0.00153 -0.00153
H12 0.00028 -0.00002 0.00011
H13 -0.00084 0.00081 -0.00145
H14 -0.00059 0.00033 -0.00022
H15 0.00246 -0.00104 0.00278
H16 0.00102 0.00127 -0.00112
H17 0.00002 -0.00062 -0.00047
H18 -0.00247 -0.00082 0.00230
H19 -0.00019 0.00070 0.00062
H20 0.00033 -0.00059 -0.00101
H21 0.00148 0.00086 -0.00003
H22 0.00040 0.00251 0.00282
H23 -0.00183 -0.00277 -0.00256
H24 0.00488 0.02548 -0.01442
H25 0.00013 0.00039 0.00059
H26 -0.00030 -0.00005 0.00009
H27 -0.00039 0.00059 -0.00056
Mg1 0.00007 0.00038 -0.00169
Mg2 -0.00024 -0.00009 -0.00085
Mg3 0.00008 0.00036 -0.00139
Mg4 0.00064 -0.00188 -0.00077
Mg5 -0.00069 -0.00177 -0.00078
Mg6 -0.00090 -0.00753 0.00265
Mg7 0.00051 -0.00129 0.00038
Mg8 -0.00442 -0.00856 0.00386
Mg9 -0.00012 -0.00704 0.00210
K1 -0.00013 0.00055 0.00043
Rb1 -0.00085 0.00280 0.00028
Rb2 0.00037 0.00108 0.00087
Rb3 -0.00031 0.00084 -0.00002
Rb4 -0.00032 0.00043 0.00043
Au1 0.00169 -0.00233 0.00158
Au2 -0.00091 0.00086 0.00130
Au3 0.00016 0.00041 0.00014
Au4 -0.00153 0.00020 0.00118

H24 moved by -0.00682 -0.00434 0.01264; energy -85063.405201
H1 -0.00202 -0.00116 0.00266
H2 -0.00052 -0.00140 -0.00050
H3 -0.00062 0.00044 0.00140
H4 0.00154 -0.00071 0.00200
H5 0.00111 -0.00109 -0.00030
H6 0.00087 0.00017 0.00080
H7 0.00033 -0.00090 0.00169
H8 0.00022 -0.00023 -0.00091
H9 0.00007 -0.00040 0.00072
H10 -0.00078 -0.00023 -0.00012
H11 0.00001 -0.00094 -0.00081
H12 -0.00034 -0.00035 0.00008
H13 0.00284 0.00050 0.00211
H14 -0.00046 0.00002 -0.00005
H15 0.00293 -0.00163 0.00204
H16 -0.00385 0.00149 0.00455
H17 0.00013 -0.00030 -0.00009
H18 -0.00346 -0.00231 0.00320
H19 -0.00116 0.00041 0.00113
H20 0.00002 -0.00037 -0.00076
H21 -0.00477 0.00033 -0.00196
H22 0.00372 -0.00058 0.01739
H23 -0.00040 -0.00080 -0.00090
H24 0.02665 0.02297 -0.07568
H25 0.00066 -0.00006 0.00028
H26 -0.00034 0.00024 0.00036
H27 -0.00280 0.00006 -0.00119
Mg1 0.00102 0.00129 -0.00326
Mg2 -0.00007 0.00068 -0.00576
Mg3 -0.00103 0.00112 -0.00140
Mg4 0.00367 0.00077 -0.00130
Mg5 -0.00197 0.00025 0.00168
Mg6 -0.00590 -0.00560 0.02079
Mg7 0.00278 -0.00064 0.00022
Mg8 -0.01363 -0.00828 0.01720
Mg9 -0.00353 -0.00378 0.01182
K1 0.00012 0.00026 0.00053
Rb1 -0.00022 0.00040 0.00034
Rb2 -0.00021 -0.00009 0.00033
Rb3 -0.00044 0.00064 -0.00044
Rb4 0.00025 -0.00043 -0.00007
Au1 0.00101 -0.00001 0.00089
Au2 -0.00116 -0.00002 0.00080
Au3 -0.00009 0.00033 -0.00015
Au4 -0.00020 -0.00004 0.00064

H24 moved by 0.00682 0.00434 -0.01264; energy -85063.405203
H1 0.00185 0.00142 -0.00218
H2 0.00132 0.00045 -0.00075
H3 0.00107 0.00057 -0.00080
H4 -0.00120 0.00096 -0.00170
H5 -0.00012 0.00055 -0.00098
H6 -0.00131 -0.00014 -0.00144
H7 -0.00027 0.00084 -0.00135
H8 0.00069 0.00093 0.00009
H9 0.00001 0.00051 -0.00036
H10 0.00083 0.00013 0.00018
H11 -0.00017 -0.00054 -0.00012
H12 0.00063 0.00015 -0.00057
H13 -0.00289 -0.00117 -0.00172
H14 -0.00007 0.00059 0.00093
H15 -0.00307 0.00193 -0.00212
H16 0.00429 -0.00122 -0.00434
H17 -0.00011 -0.00060 -0.00058
H18 0.00296 0.00244 -0.00323
H19 0.00122 0.00025 -0.00056
H20 0.00086 -0.00040 -0.00045
H21 0.00422 -0.00069 0.00152
H22 -0.00329 0.00131 -0.01691
H23 -0.00001 0.00086 0.00232
H24 -0.02491 -0.02226 0.07673
H25 -0.00080 -0.00018 0.00032
H26 0.00015 -0.00015 0.00014
H27 0.00246 -0.00006 0.00042
Mg1 -0.00109 -0.00160 0.00265
Mg2 -0.00030 -0.00086 0.00642
Mg3 0.00127 -0.00109 0.00191
Mg4 -0.00327 -0.00130 0.00064
Mg5 0.00156 -0.00021 -0.00173
Mg6 0.00570 0.00478 -0.02376
Mg7 -0.00164 0.00028 -0.00017
Mg8 0.01029 0.00736 -0.01597
Mg9 0.00306 0.00401 -0.01194
K1 -0.00056 -0.00096 0.00023
Rb1 0.00066 0.00012 -0.00079
Rb2 0.00033 0.00080 -0.00038
Rb3 0.00002 0.00035 0.00124
Rb4 -0.00033 0.00102 -0.00009
Au1 -0.00024 0.00013 -0.00032
Au2 -0.00052 0.00072 0.00008
Au3 0.00051 0.00040 0.00025
Au4 0.00021 -0.00040 -0.00077

H25 moved by 0.01500 -0.00001 0.00000; energy -85063.405365
H1 0.00105 0.00012 0.00027
H2 0.00094 -0.00059 -0.00062
H3 0.00141 0.00052 0.00036
H4 0.00123 0.00170 -0.00334
H5 0.00230 0.00353 0.00194
H6 0.00076 -0.00078 -0.00351
H7 0.00134 -0.00175 0.00416
H8 0.00064 -0.00080 -0.00105
H9 0.00066 0.00071 0.00267
H10 0.00007 0.00024 -0.00030
H11 -0.00033 -0.00072 -0.00106
H12 0.00100 0.00005 -0.00088
H13 -0.00034 -0.00033 0.00023
H14 -0.00043 0.00124 0.00170
H15 -0.00110 0.00023 -0.00008
H16 0.00035 -0.00004 0.00051
H17 -0.00013 -0.00048 0.00051
H18 0.00059 -0.00009 0.00079
H19 0.00507 0.00026 0.00028
H20 0.00156 -0.00128 -0.00190
H21 0.00005 0.00001 -0.00138
H22 0.00484 0.00072 0.00022
H23 0.00018 -0.00126 0.00117
H24 0.00056 0.00001 0.00108
H25 -0.06054 -0.00080 0.00052
H26 0.00032 0.00232 -0.00024
H27 -0.00333 -0.00020 0.00043
Mg1 -0.00292 -0.00029 -0.00274
Mg2 -0.00318 -0.00020 0.00235
Mg3 0.00991 -0.00053 0.00024
Mg4 -0.00041 -0.00033 -0.00060
Mg5 0.00023 -0.00072 0.00225
Mg6 0.00023 0.00018 -0.00275
Mg7 0.01868 0.00111 -0.00813
Mg8 -0.00455 0.00009 0.00002
Mg9 0.01931 -0.00294 0.00896
K1 0.00035 -0.00031 0.00045
Rb1 -0.00054 0.00014 -0.00015
Rb2 0.00030 0.00046 -0.00002
Rb3 0.00183 0.00110 0.00040
Rb4 -0.00026 0.00031 -0.00006
Au1 0.00111 -0.00081 -0.00154
Au2 -0.00027 -0.00005 -0.00056
Au3 0.00070 0.00197 -0.00144
Au4 0.00075 -0.00167 0.00082

H25 moved by -0.01500 0.00001 0.00000; energy -85063.405366
H1 -0.00123 0.00013 0.00023
H2 -0.00014 -0.00036 -0.00063
H3 -0.00095 0.00049 0.00024
H4 -0.00087 -0.00146 0.00365
H5 -0.00131 -0.00412 -0.00322
H6 -0.00119 0.00080 0.00288
H7 -0.00130 0.00168 -0.00381
H8 0.00027 0.00150 0.00022
H9 -0.00061 -0.00061 -0.00231
H10 -0.00003 -0.00034 0.00036
H11 0.00017 -0.00075 0.00014
H12 -0.00072 -0.00025 0.00039
H13 0.00029 -0.00031 0.00014
H14 -0.00009 -0.00064 -0.00084
H15 0.00097 0.00006 0.00000
H16 0.00004 0.00035 -0.00025
H17 0.00015 -0.00042 -0.00118
H18 -0.00113 0.00018 -0.00077
H19 -0.00493 0.00040 0.00030
H20 -0.00069 0.00051 0.00069
H21 -0.00062 -0.00038 0.00094
H22 -0.00455 -0.00002 0.00008
H23 -0.00057 0.00138 0.00029
H24 -0.00050 0.00035 -0.00111
H25 0.06056 0.00011 0.00243
H26 -0.00052 -0.00221 0.00074
H27 0.00300 0.00018 -0.00109
Mg1 0.00284 0.00000 0.00207
Mg2 0.00282 0.00002 -0.00173
Mg3 -0.00967 0.00055 0.00012
Mg4 0.00084 -0.00020 -0.00009
Mg5 -0.00063 0.00074 -0.00228
Mg6 -0.00043 -0.00147 0.00198
Mg7 -0.01648 -0.00125 0.00710
Mg8 0.00290 -0.00015 0.00003
Mg9 -0.02094 0.00346 -0.01012
K1 -0.00079 -0.00038 0.00032
Rb1 0.00099 0.00037 -0.00029
Rb2 -0.00018 0.00026 -0.00003
Rb3 -0.00225 -0.00011 0.00039
Rb4 0.00019 0.00028 -0.00010
Au1 -0.00033 0.00090 0.00215
Au2 -0.00139 0.00076 0.00144
Au3 -0.00028 -0.00124 0.00152
Au4 -0.00072 0.00125 -0.00099

H25 moved by -0.00060 0.01499 -0.00001; energy -85063.405627
H1 -0.00016 -0.00011 0.00003
H2 0.00036 -0.00010 -0.00050
H3 0.00010 0.00025 0.00041
H4 0.00228 0.00040 -0.00253
H5 0.00206 0.00178 0.00123
H6 -0.00175 -0.00021 0.00210
H7 -0.00208 0.00056 -0.00288
H8 0.00035 0.00132 -0.00018
H9 0.00119 -0.00031 0.00186
H10 0.00029 -0.00019 -0.00004
H11 0.00016 -0.00062 0.00001
H12 0.00052 -0.00038 -0.00087
H13 -0.00001 -0.00017 -0.00029
H14 -0.00050 0.00119 0.00130
H15 -0.00001 -0.00050 -0.00049
H16 -0.00007 0.00016 -0.00009
H17 -0.00035 -0.00040 0.00042
H18 -0.00071 -0.00014 -0.00070
H19 0.00003 -0.00008 0.00027
H20 -0.00087 0.00079 0.00091
H21 -0.00001 -0.00087 -0.00042
H22 -0.00044 -0.00016 0.00006
H23 -0.00088 0.00080 0.00011
H24 -0.00019 -0.00033 -0.00027
H25 0.00191 -0.02557 0.00604
H26 0.00125 0.00188 -0.00090
H27 0.00009 -0.00092 -0.00357
Mg1 0.00025 0.00177 -0.00002
Mg2 -0.00003 0.00197 0.00039
Mg3 -0.00076 0.00625 0.00131
Mg4 0.00018 -0.00014 0.00085
Mg5 -0.00039 0.00001 0.00110
Mg6 0.00013 -0.00085 0.00102
Mg7 0.00128 0.00647 -0.00178
Mg8 -0.00062 0.00101 0.00037
Mg9 -0.00329 0.00646 -0.00234
K1 -0.00011 -0.00090 0.00058
Rb1 0.00009 -0.00006 -0.00003
Rb2 0.00002 -0.00007 -0.00064
Rb3 0.00002 -0.00257 0.00082
Rb4 -0.00005 0.00000 -0.00070
Au1 0.00129 -0.00055 -0.00069
Au2 -0.00107 -0.00048 0.00093
Au3 0.00119 0.00238 -0.00140
Au4 -0.00070 0.00127 -0.00082

H25 moved by 0.00060 -0.01499 0.00001; energy -85063.405629
H1 -0.00001 0.00037 0.00046
H2 0.00045 -0.00084 -0.00076
H3 0.00035 0.00075 0.00018
H4 -0.00195 -0.00014 0.00283
H5 -0.00107 -0.00235 -0.00251
H6 0.00130 0.00022 -0.00274
H7 0.00215 -0.00061 0.00322
H8 0.00057 -0.00062 -0.00064
H9 -0.00111 0.00040 -0.00150
H10 -0.00025 0.00009 0.00011
H11 -0.00032 -0.00086 -0.00093
H12 -0.00023 0.00018 0.00037
H13 -0.00004 -0.00048 0.00066
H14 -0.00003 -0.00059 -0.00043
H15 -0.00012 0.00079 0.00041
H16 0.00047 0.00015 0.00035
H17 0.00037 -0.00051 -0.00110
H18 0.00017 0.00023 0.00071
H19 0.00002 0.00073 0.00031
H20 0.00176 -0.00156 -0.00213
H21 -0.00056 0.00050 0.00000
H22 0.00080 0.00087 0.00024
H23 0.00048 -0.00068 0.00133
H24 0.00025 0.00069 0.00025
H25 -0.00201 0.02563 -0.00541
H26 -0.00142 -0.00175 0.00137
H27 -0.00041 0.00090 0.00286
Mg1 -0.00033 -0.00207 -0.00059
Mg2 -0.00034 -0.00216 0.00028
Mg3 0.00101 -0.00626 -0.00095
Mg4 0.00025 -0.00040 -0.00153
Mg5 -0.00001 0.00001 -0.00114
Mg6 -0.00033 -0.00044 -0.00180
Mg7 -0.00021 -0.00690 0.00191
Mg8 -0.00104 -0.00110 -0.00037
Mg9 0.00291 -0.00635 0.00240
K1 -0.00034 0.00021 0.00020
Rb1 0.00035 0.00058 -0.00042
Rb2 0.00010 0.00079 0.00059
Rb3 -0.00045 0.00348 -0.00001
Rb4 -0.00002 0.00059 0.00054
Au1 -0.00052 0.00064 0.00128
Au2 -0.00061 0.00120 -0.00005
Au3 -0.00075 -0.00163 0.00148
Au4 0.00072 -0.00168 0.00066

H25 moved by -0.00682 -0.00434 0.01264; energy -85063.405246
H1 -0.00057 -0.00004 0.00061
H2 0.00007 -0.00023 -0.00050
H3 -0.00034 0.00047 0.00040
H4 -0.00436 -0.00274 0.00610
H5 0.00022 -0.00092 -0.00159
H6 -0.00301 0.00171 0.00288
H7 0.00346 -0.00154 0.00271
H8 0.00021 0.00129 0.00028
H9 0.00182 0.00102 0.00063
H10 -0.00107 -0.00039 0.00151
H11 -0.00006 -0.00078 -0.00069
H12 -0.00176 -0.00087 0.00199
H13 0.00012 -0.00093 0.00093
H14 -0.00024 0.00006 0.00023
H15 0.00045 -0.00038 0.00163
H16 0.00113 0.00006 0.00115
H17 0.00016 -0.00052 -0.00143
H18 0.00081 -0.00071 0.00168
H19 -0.00229 0.00047 -0.00056
H20 -0.00078 0.00088 0.00054
H21 -0.00121 -0.00047 0.00078
H22 -0.00177 0.00030 -0.00069
H23 -0.00011 -0.00015 0.00051
H24 0.00057 0.00019 -0.00015
H25 0.02585 0.01209 -0.07296
H26 -0.00080 -0.00257 0.00061
H27 0.00113 -0.00350 0.01318
Mg1 -0.00112 -0.00059 0.00072
Mg2 0.00360 -0.00048 -0.00050
Mg3 -0.00443 -0.00014 0.01907
Mg4 0.00055 0.00105 -0.00549
Mg5 0.00067 0.00182 -0.00374
Mg6 -0.00140 0.00049 -0.00201
Mg7 -0.01162 -0.00380 0.01693
Mg8 0.00091 0.00008 0.00051
Mg9 -0.00267 -0.00220 0.01059
K1 -0.00049 0.00014 0.00009
Rb1 0.00061 0.00026 -0.00058
Rb2 -0.00007 -0.00008 -0.00024
Rb3 -0.00129 0.00206 0.00162
Rb4 0.00009 -0.00012 -0.00040
Au1 0.00031 0.00043 0.00063
Au2 -0.00099 0.00029 0.00061
Au3 -0.00025 -0.00098 0.00203
Au4 -0.00005 -0.00007 0.00039

H25 moved by 0.00682 0.00434 -0.01264; energy -85063.405234
H1 0.00039 0.00031 -0.00013
H2 0.00074 -0.00071 -0.00075
H3 0.00079 0.00054 0.00019
H4 0.00462 0.00294 -0.00572
H5 0.00080 0.00039 0.00035
H6 0.00254 -0.00166 -0.00351
H7 -0.00337 0.00147 -0.00239
H8 0.00070 -0.00059 -0.00109
H9 -0.00175 -0.00092 -0.00028
H10 0.00111 0.00028 -0.00145
H11 -0.00010 -0.00069 -0.00023
H12 0.00203 0.00068 -0.00248
H13 -0.00016 0.00027 -0.00056
H14 -0.00030 0.00055 0.00066
H15 -0.00057 0.00066 -0.00171
H16 -0.00074 0.00024 -0.00090
H17 -0.00014 -0.00038 0.00075
H18 -0.00137 0.00081 -0.00167
H19 0.00235 0.00019 0.00114
H20 0.00166 -0.00165 -0.00174
H21 0.00065 0.00010 -0.00120
H22 0.00214 0.00041 0.00098
H23 -0.00028 0.00024 0.00095
H24 -0.00051 0.00016 0.00014
H25 -0.02785 -0.01268 0.07312
H26 0.00062 0.00270 -0.00012
H27 -0.00152 0.00354 -0.01411
Mg1 0.00106 0.00028 -0.00133
Mg2 -0.00394 0.00027 0.00118
Mg3 0.00480 0.00034 -0.01692
Mg4 -0.00012 -0.00158 0.00485
Mg5 -0.00109 -0.00179 0.00368
Mg6 0.00121 -0.00178 0.00123
Mg7 0.01449 0.00365 -0.01816
Mg8 -0.00257 -0.00016 -0.00050
Mg9 0.00232 0.00237 -0.01045
K1 0.00005 -0.00085 0.00068
Rb1 -0.00018 0.00025 0.00013
Rb2 0.00019 0.00080 0.00020
Rb3 0.00086 -0.00108 -0.00081
Rb4 -0.00016 0.00071 0.00024
Au1 0.00048 -0.00035 -0.00006
Au2 -0.00069 0.00041 0.00028
Au3 0.00067 0.00171 -0.00194
Au4 0.00009 -0.00038 -0.00053

H26 moved by 0.01500 -0.00001 0.00000; energy -85063.405631
H1 0.00006 0.00010 0.00038
H2 0.00059 -0.00035 -0.00049
H3 0.00025 0.00065 0.00040
H4 0.00019 0.00023 0.00004
H5 0.00063 -0.00014 -0.00059
H6 -0.00030 0.00004 -0.00050
H7 -0.00004 0.00003 0.00019
H8 0.00032 0.00011 -0.00069
H9 -0.00017 0.00012 0.00012
H10 -0.00016 -0.00007 -0.00003
H11 -0.00016 -0.00076 -0.00050
H12 0.00007 -0.00007 -0.00027
H13 0.00003 -0.00025 0.00013
H14 -0.00023 0.00031 0.00050
H15 -0.00001 0.00025 -0.00012
H16 0.00042 0.00029 0.00037
H17 -0.01323 0.00381 0.00483
H18 -0.00022 0.00008 0.00019
H19 0.00137 -0.00164 0.00075
H20 0.00023 -0.00008 -0.00048
H21 0.00122 -0.00199 -0.00149
H22 0.00068 0.00060 0.00018
H23 0.00107 0.00050 0.00117
H24 0.00061 0.00040 0.00009
H25 0.00035 0.00123 0.00016
H26 -0.02494 -0.00970 -0.02645
H27 0.00091 0.00157 0.00077
Mg1 -0.00001 -0.00023 -0.00128
Mg2 -0.00030 -0.00028 0.00041
Mg3 0.00028 -0.00009 0.00085
Mg4 0.00037 -0.00023 -0.00078
Mg5 0.00011 -0.00019 0.00061
Mg6 -0.00043 -0.00081 -0.00059
Mg7 0.00182 -0.00363 0.00023
Mg8 -0.00174 0.00012 0.00009
Mg9 -0.00080 -0.00060 -0.00011
K1 0.00190 -0.00277 0.00292
Rb1 0.00043 0.00021 -0.00068
Rb2 -0.00011 0.00045 0.00044
Rb3 -0.00006 0.00052 0.00057
Rb4 -0.00041 0.00038 -0.00011
Au1 0.00057 0.00006 0.00020
Au2 -0.00109 -0.00013 0.00028
Au3 0.02849 0.01256 0.01862
Au4 0.00142 -0.00061 -0.00035

H26 moved by -0.01500 0.00001 0.00000; energy -85063.405630
H1 -0.00023 0.00016 0.00011
H2 0.00022 -0.00060 -0.00076
H3 0.00021 0.00035 0.00019
H4 0.00014 0.00002 0.00026
H5 0.00037 -0.00043 -0.00068
H6 -0.00015 -0.00002 -0.00015
H7 0.00011 -0.00009 0.00014
H8 0.00059 0.00059 -0.00013
H9 0.00024 -0.00002 0.00023
H10 0.00020 -0.00004 0.00009
H11 0.00001 -0.00072 -0.00042
H12 0.00022 -0.00013 -0.00023
H13 -0.00008 -0.00040 0.00023
H14 -0.00030 0.00030 0.00037
H15 -0.00011 0.00003 0.00004
H16 -0.00003 0.00002 -0.00011
H17 0.01321 -0.00475 -0.00560
H18 -0.00032 0.00001 -0.00018
H19 -0.00131 0.00228 -0.00017
H20 0.00065 -0.00069 -0.00072
H21 -0.00178 0.00160 0.00105
H22 -0.00033 0.00010 0.00011
H23 -0.00151 -0.00040 0.00028
H24 -0.00056 -0.00005 -0.00011
H25 -0.00049 -0.00148 0.00046
H26 0.02556 0.01021 0.02797
H27 -0.00126 -0.00158 -0.00157
Mg1 -0.00007 -0.00007 0.00066
Mg2 -0.00007 0.00009 0.00026
Mg3 -0.00004 0.00011 -0.00034
Mg4 0.00006 -0.00030 0.00013
Mg5 -0.00052 0.00022 -0.00065
Mg6 0.00023 -0.00048 -0.00018
Mg7 -0.00078 0.00346 -0.00019
Mg8 0.00009 -0.00020 -0.00008
Mg9 0.00039 0.00081 0.00013
K1 -0.00235 0.00213 -0.00222
Rb1 0.00005 0.00032 0.00023
Rb2 0.00022 0.00026 -0.00047
Rb3 -0.00037 0.00049 0.00023
Rb4 0.00035 0.00021 -0.00004
Au1 0.00021 0.00003 0.00039
Au2 -0.00058 0.00085 0.00061
Au3 -0.02868 -0.01240 -0.01932
Au4 -0.00142 0.00018 0.00020

H26 moved by -0.00060 0.01499 -0.00001; energy -85063.405033
H1 -0.00014 0.00022 0.00012
H2 0.00029 -0.00044 -0.00067
H3 0.00021 0.00009 0.00006
H4 0.00027 0.00018 -0.00002
H5 0.00071 0.00043 -0.00041
H6 -0.00015 -0.00038 -0.00047
H7 -0.00003 0.00035 -0.00014
H8 0.00045 0.00131 -0.00004
H9 -0.00001 0.00013 -0.00044
H10 0.00011 0.00035 0.00054
H11 -0.00004 -0.00088 -0.00076
H12 0.00020 -0.00027 0.00000
H13 -0.00033 0.00008 0.00060
H14 -0.00030 0.00047 0.00082
H15 -0.00024 -0.00007 0.00007
H16 0.00064 0.00115 0.00118
H17 0.00536 0.00426 0.02452
H18 -0.00016 0.00000 0.00016
H19 -0.00232 0.00180 -0.00094
H20 0.00024 -0.00018 -0.00068
H21 -0.00374 0.00182 0.00163
H22 -0.00012 0.00022 0.00006
H23 -0.00065 -0.00052 0.00036
H24 -0.00022 0.00026 0.00013
H25 0.00214 0.00170 -0.00091
H26 -0.00953 -0.10531 -0.08076
H27 0.00373 0.00248 0.00222
Mg1 -0.00002 0.00039 0.00072
Mg2 -0.00029 0.00039 0.00038
Mg3 0.00016 0.00064 0.00126
Mg4 -0.00014 -0.00050 -0.00186
Mg5 -0.00015 -0.00008 -0.00128
Mg6 0.00022 -0.00119 -0.00081
Mg7 -0.00182 0.02063 0.00087
Mg8 0.00012 -0.00102 0.00014
Mg9 -0.00199 0.00052 0.00036
K1 -0.00324 0.00359 -0.00291
Rb1 0.00053 0.00104 -0.00002
Rb2 0.00068 0.00060 -0.00049
Rb3 0.00062 -0.00111 0.00072
Rb4 -0.00104 0.00035 -0.00065
Au1 0.00048 -0.00002 -0.00002
Au2 -0.00047 0.00077 0.00026
Au3 0.01051 0.06580 0.05668
Au4 -0.00055 -0.00003 0.00040

H26 moved by 0.00060 -0.01499 0.00001; energy -85063.405024
H1 -0.00003 0.00005 0.00037
H2 0.00052 -0.00051 -0.00059
H3 0.00025 0.00092 0.00054
H4 0.00006 0.00007 0.00032
H5 0.00028 -0.00102 -0.00086
H6 -0.00030 0.00041 -0.00017
H7 0.00010 -0.00041 0.00048
H8 0.00047 -0.00063 -0.00078
H9 0.00008 0.00001 0.00078
H10 -0.00007 -0.00046 -0.00049
H11 -0.00011 -0.00060 -0.00015
H12 0.00009 0.00008 -0.00050
H13 0.00028 -0.00074 -0.00024
H14 -0.00023 0.00014 0.00004
H15 0.00012 0.00036 -0.00015
H16 -0.00026 -0.00085 -0.00094
H17 -0.00525 -0.00518 -0.02503
H18 -0.00039 0.00010 -0.00015
H19 0.00244 -0.00117 0.00156
H20 0.00064 -0.00059 -0.00053
H21 0.00324 -0.00221 -0.00210
H22 0.00048 0.00049 0.00024
H23 0.00028 0.00064 0.00110
H24 0.00028 0.00010 -0.00015
H25 -0.00235 -0.00200 0.00157
H26 0.00845 0.10675 0.07813
H27 -0.00414 -0.00250 -0.00305
Mg1 -0.00005 -0.00071 -0.00136
Mg2 -0.00007 -0.00059 0.00028
Mg3 0.00006 -0.00064 -0.00080
Mg4 0.00057 -0.00004 0.00123
Mg5 -0.00026 0.00011 0.00126
Mg6 -0.00041 -0.00009 0.00004
Mg7 0.00321 -0.02292 -0.00093
Mg8 -0.00178 0.00096 -0.00013
Mg9 0.00163 -0.00032 -0.00034
K1 0.00270 -0.00424 0.00355
Rb1 -0.00006 -0.00053 -0.00044
Rb2 -0.00058 0.00012 0.00047
Rb3 -0.00106 0.00213 0.00008
Rb4 0.00098 0.00024 0.00051
Au1 0.00030 0.00011 0.00062
Au2 -0.00121 -0.00006 0.00063
Au3 -0.00949 -0.06437 -0.05334
Au4 0.00059 -0.00041 -0.00057

H26 moved by -0.00682 -0.00434 0.01264; energy -85063.405411
H1 0.00008 0.00014 0.00049
H2 0.00031 -0.00050 -0.00077
H3 0.00040 0.00042 0.00047
H4 -0.00006 0.00005 0.00050
H5 0.00040 -0.00029 -0.00078
H6 -0.00033 0.00000 -0.00013
H7 0.00006 -0.00041 0.00062
H8 0.00037 0.00003 -0.00011
H9 0.00033 -0.00038 0.00125
H10 0.00014 0.00025 0.00035
H11 -0.00013 -0.00084 -0.00057
H12 0.00018 0.00002 0.00076
H13 -0.00025 -0.00028 0.00054
H14 -0.00021 0.00020 0.00044
H15 -0.00025 0.00003 0.00024
H16 0.00036 0.00046 0.00071
H17 0.00851 0.01306 0.00076
H18 -0.00007 0.00012 0.00022
H19 0.00081 -0.00075 0.00027
H20 0.00050 -0.00041 -0.00084
H21 -0.00299 0.00243 0.00085
H22 0.00000 0.00019 0.00008
H23 -0.00090 -0.00026 0.00017
H24 -0.00035 0.00018 -0.00004
H25 -0.00133 -0.00227 0.00054
H26 -0.00917 -0.03347 -0.08128
H27 0.00144 0.00123 -0.00017
Mg1 -0.00046 0.00001 -0.00052
Mg2 -0.00014 0.00017 -0.00033
Mg3 0.00051 0.00029 -0.00062
Mg4 -0.00034 -0.00064 -0.00112
Mg5 0.00002 -0.00013 -0.00120
Mg6 0.00016 -0.00076 -0.00094
Mg7 0.00135 -0.00732 0.00178
Mg8 -0.00043 -0.00035 0.00119
Mg9 -0.00010 0.00017 0.00125
K1 0.00159 -0.00245 0.00289
Rb1 0.00068 0.00064 0.00030
Rb2 0.00066 0.00052 -0.00078
Rb3 0.00012 0.00037 0.00062
Rb4 -0.00043 0.00053 -0.00055
Au1 0.00040 0.00005 0.00036
Au2 -0.00060 0.00081 0.00022
Au3 -0.00013 0.02888 0.07268
Au4 -0.00075 0.00028 0.00023

H26 moved by 0.00682 0.00434 -0.01264; energy -85063.405401
H1 -0.00025 0.00013 -0.00001
H2 0.00049 -0.00044 -0.00048
H3 0.00005 0.00058 0.00012
H4 0.00039 0.00020 -0.00021
H5 0.00060 -0.00028 -0.00049
H6 -0.00011 0.00002 -0.00052
H7 0.00001 0.00035 -0.00029
H8 0.00054 0.00068 -0.00071
H9 -0.00025 0.00048 -0.00089
H10 -0.00010 -0.00035 -0.00029
H11 -0.00003 -0.00063 -0.00035
H12 0.00010 -0.00022 -0.00128
H13 0.00021 -0.00037 -0.00017
H14 -0.00033 0.00041 0.00043
H15 0.00013 0.00025 -0.00032
H16 0.00003 -0.00016 -0.00045
H17 -0.00836 -0.01380 -0.00150
H18 -0.00048 -0.00003 -0.00020
H19 -0.00077 0.00143 0.00030
H20 0.00037 -0.00036 -0.00036
H21 0.00246 -0.00284 -0.00129
H22 0.00035 0.00052 0.00022
H23 0.00051 0.00037 0.00129
H24 0.00041 0.00018 0.00002
H25 0.00119 0.00202 0.00007
H26 0.00804 0.03174 0.08128
H27 -0.00177 -0.00122 -0.00059
Mg1 0.00038 -0.00031 -0.00009
Mg2 -0.00023 -0.00036 0.00101
Mg3 -0.00027 -0.00027 0.00114
Mg4 0.00077 0.00011 0.00047
Mg5 -0.00044 0.00016 0.00117
Mg6 -0.00035 -0.00052 0.00017
Mg7 -0.00015 0.00711 -0.00189
Mg8 -0.00122 0.00028 -0.00120
Mg9 -0.00031 0.00003 -0.00124
K1 -0.00211 0.00180 -0.00216
Rb1 -0.00023 -0.00012 -0.00076
Rb2 -0.00054 0.00020 0.00073
Rb3 -0.00055 0.00063 0.00018
Rb4 0.00037 0.00006 0.00039
Au1 0.00038 0.00004 0.00024
Au2 -0.00108 -0.00009 0.00067
Au3 0.00135 -0.02666 -0.07180
Au4 0.00078 -0.00071 -0.00039

H27 moved by 0.01500 -0.00001 0.00000; energy -85063.405360
H1 -0.00105 0.00015 0.00023
H2 0.00118 -0.00056 -0.00084
H3 -0.00005 0.00048 0.00028
H4 0.00112 0.00040 -0.00051
H5 0.00092 0.00114 -0.00093
H6 -0.00021 0.00025 -0.00072
H7 0.00088 -0.00035 0.00076
H8 0.00076 -0.00025 -0.00096
H9 0.00011 -0.00023 0.00055
H10 0.00160 -0.00111 -0.00382
H11 -0.00018 -0.00154 -0.00207
H12 0.00117 0.00153 -0.00309
H13 0.00152 -0.00032 0.00034
H14 -0.00035 0.00032 0.00089
H15 0.00090 0.00009 -0.00004
H16 0.00136 0.00102 0.00397
H17 0.00020 0.00053 0.00137
H18 0.00056 -0.00178 0.00299
H19 0.00041 0.00015 0.00134
H20 0.00215 -0.00265 0.00012
H21 0.00355 -0.00047 -0.00011
H22 0.00064 0.00059 -0.00104
H23 0.00122 -0.00351 -0.00237
H24 0.00547 0.00060 -0.00002
H25 -0.00324 0.00002 0.00015
H26 0.00098 0.00403 0.00411
H27 -0.06120 0.00152 0.00164
Mg1 0.00032 0.00071 -0.00239
Mg2 0.00009 -0.00076 0.00257
Mg3 -0.00043 0.00014 0.00032
Mg4 0.00997 -0.00017 -0.00021
Mg5 -0.00355 -0.00047 0.00186
Mg6 -0.00330 0.00001 -0.00291
Mg7 0.01914 -0.00296 0.00762
Mg8 -0.00450 -0.00054 0.00036
Mg9 0.02025 0.00271 -0.01040
K1 0.00153 -0.00031 0.00038
Rb1 -0.00078 0.00028 -0.00022
Rb2 -0.00023 0.00027 -0.00004
Rb3 0.00016 0.00043 0.00028
Rb4 0.00026 0.00034 0.00000
Au1 0.00077 0.00076 -0.00050
Au2 -0.00108 -0.00038 0.00113
Au3 0.00018 -0.00027 -0.00225
Au4 0.00077 0.00018 0.00216

H27 moved by -0.01500 0.00001 0.00000; energy -85063.405365
H1 0.00087 0.00011 0.00026
H2 -0.00038 -0.00039 -0.00041
H3 0.00050 0.00052 0.00032
H4 -0.00079 -0.00015 0.00080
H5 0.00007 -0.00172 -0.00034
H6 -0.00023 -0.00023 0.00006
H7 -0.00081 0.00029 -0.00043
H8 0.00015 0.00094 0.00013
H9 -0.00004 0.00033 -0.00020
H10 -0.00159 0.00100 0.00385
H11 0.00002 0.00007 0.00117
H12 -0.00090 -0.00172 0.00258
H13 -0.00156 -0.00033 0.00001
H14 -0.00018 0.00029 -0.00002
H15 -0.00103 0.00020 -0.00005
H16 -0.00094 -0.00072 -0.00372
H17 -0.00018 -0.00143 -0.00204
H18 -0.00107 0.00188 -0.00299
H19 -0.00036 0.00050 -0.00075
H20 -0.00129 0.00188 -0.00132
H21 -0.00406 0.00010 -0.00032
H22 -0.00028 0.00012 0.00134
H23 -0.00160 0.00363 0.00385
H24 -0.00551 -0.00025 0.00000
H25 0.00309 -0.00023 0.00034
H26 -0.00119 -0.00393 -0.00361
H27 0.06087 -0.00093 -0.00479
Mg1 -0.00039 -0.00100 0.00176
Mg2 -0.00046 0.00058 -0.00192
Mg3 0.00067 -0.00011 0.00023
Mg4 -0.00953 -0.00038 -0.00030
Mg5 0.00313 0.00048 -0.00184
Mg6 0.00311 -0.00131 0.00219
Mg7 -0.01681 0.00230 -0.00652
Mg8 0.00285 0.00049 -0.00038
Mg9 -0.02180 -0.00279 0.01165
K1 -0.00197 -0.00037 0.00039
Rb1 0.00122 0.00023 -0.00022
Rb2 0.00036 0.00045 -0.00001
Rb3 -0.00059 0.00056 0.00052
Rb4 -0.00034 0.00024 -0.00017
Au1 0.00002 -0.00067 0.00110
Au2 -0.00058 0.00107 -0.00024
Au3 0.00024 0.00101 0.00234
Au4 -0.00074 -0.00061 -0.00232

H27 moved by -0.00060 0.01499 -0.00001; energy -85063.405631
H1 -0.00003 -0.00031 -0.00041
H2 -0.00027 -0.00001 -0.00016
H3 0.00026 0.00069 -0.00024
H4 0.00067 -0.00009 -0.00066
H5 0.00096 0.00043 -0.00104
H6 0.00005 -0.00009 -0.00053
H7 -0.00056 -0.00023 -0.00073
H8 0.00014 0.00128 0.00001
H9 -0.00024 -0.00002 0.00000
H10 -0.00114 -0.00053 0.00172
H11 -0.00003 0.00010 0.00071
H12 0.00247 0.00078 -0.00285
H13 0.00002 -0.00052 0.00028
H14 -0.00043 0.00054 0.00083
H15 -0.00016 -0.00007 -0.00029
H16 0.00149 -0.00049 0.00220
H17 0.00005 0.00057 0.00100
H18 -0.00297 0.00131 -0.00336
H19 -0.00014 -0.00036 -0.00020
H20 -0.00266 0.00289 -0.00112
H21 -0.00012 -0.00062 -0.00013
H22 0.00031 -0.00012 -0.00021
H23 -0.00157 0.00208 0.00308
H24 0.00027 -0.00041 0.00011
H25 -0.00013 -0.00102 -0.00432
H26 0.00144 0.00244 0.00328
H27 0.00343 -0.02517 0.00821
Mg1 0.00018 -0.00041 0.00146
Mg2 -0.00048 -0.00021 0.00173
Mg3 0.00019 0.00026 0.00193
Mg4 0.00001 0.00564 -0.00141
Mg5 -0.00057 0.00186 0.00014
Mg6 0.00053 0.00145 -0.00004
Mg7 -0.00164 0.00650 -0.00257
Mg8 -0.00048 0.00116 0.00045
Mg9 0.00042 0.00601 -0.00209
K1 -0.00030 -0.00425 0.00064
Rb1 0.00017 -0.00021 -0.00015
Rb2 0.00009 0.00007 -0.00063
Rb3 -0.00024 -0.00008 0.00057
Rb4 -0.00002 -0.00037 -0.00097
Au1 0.00082 0.00092 -0.00037
Au2 0.00016 -0.00033 -0.00105
Au3 0.00062 -0.00034 -0.00141
Au4 -0.00059 -0.00070 -0.00141

H27 moved by 0.00060 -0.01499 0.00001; energy -85063.405631
H1 -0.00014 0.00057 0.00090
H2 0.00109 -0.00094 -0.00110
H3 0.00020 0.00032 0.00083
H4 -0.00034 0.00033 0.00095
H5 0.00002 -0.00101 -0.00021
H6 -0.00049 0.00010 -0.00012
H7 0.00063 0.00017 0.00106
H8 0.00078 -0.00058 -0.00083
H9 0.00031 0.00012 0.00036
H10 0.00117 0.00044 -0.00165
H11 -0.00013 -0.00157 -0.00161
H12 -0.00216 -0.00098 0.00234
H13 -0.00007 -0.00013 0.00009
H14 -0.00010 0.00007 0.00004
H15 0.00003 0.00035 0.00022
H16 -0.00109 0.00082 -0.00194
H17 -0.00003 -0.00146 -0.00167
H18 0.00240 -0.00122 0.00335
H19 0.00020 0.00101 0.00077
H20 0.00358 -0.00370 -0.00008
H21 -0.00047 0.00025 -0.00030
H22 0.00004 0.00083 0.00051
H23 0.00118 -0.00197 -0.00160
H24 -0.00020 0.00077 -0.00013
H25 0.00000 0.00082 0.00487
H26 -0.00163 -0.00235 -0.00278
H27 -0.00388 0.02502 -0.00902
Mg1 -0.00026 0.00011 -0.00208
Mg2 0.00011 0.00003 -0.00106
Mg3 0.00006 -0.00023 -0.00141
Mg4 0.00041 -0.00620 0.00088
Mg5 0.00017 -0.00183 -0.00018
Mg6 -0.00073 -0.00272 -0.00075
Mg7 0.00280 -0.00678 0.00262
Mg8 -0.00118 -0.00125 -0.00043
Mg9 -0.00074 -0.00573 0.00202
K1 -0.00015 0.00355 0.00013
Rb1 0.00028 0.00073 -0.00029
Rb2 0.00003 0.00064 0.00058
Rb3 -0.00019 0.00107 0.00022
Rb4 -0.00005 0.00096 0.00081
Au1 -0.00004 -0.00084 0.00097
Au2 -0.00185 0.00104 0.00195
Au3 -0.00019 0.00108 0.00152
Au4 0.00061 0.00027 0.00126

H27 moved by -0.00682 -0.00434 0.01264; energy -85063.405199
H1 0.00033 -0.00070 0.00185
H2 0.00023 -0.00069 -0.00072
H3 0.00034 -0.00004 0.00104
H4 -0.00186 -0.00087 0.00257
H5 0.00000 -0.00183 -0.00054
H6 -0.00111 -0.00017 0.00090
H7 0.00133 -0.00083 0.00212
H8 0.00042 0.00002 -0.00055
H9 0.00085 0.00007 0.00099
H10 -0.00390 0.00167 0.00446
H11 -0.00010 -0.00021 0.00079
H12 -0.00374 -0.00308 0.00423
H13 -0.00075 -0.00045 0.00017
H14 -0.00009 0.00011 -0.00022
H15 -0.00042 -0.00006 0.00034
H16 0.00271 0.00111 0.00113
H17 0.00005 -0.00061 -0.00047
H18 0.00314 -0.00174 0.00236
H19 0.00077 0.00037 0.00029
H20 0.00108 -0.00090 -0.00110
H21 -0.00216 0.00014 -0.00110
H22 -0.00083 0.00010 0.00114
H23 -0.00129 0.00278 0.00246
H24 -0.00285 0.00029 -0.00094
H25 0.00210 -0.00260 0.01483
H26 -0.00007 -0.00027 -0.00093
H27 0.03098 0.01412 -0.07652
Mg1 -0.00133 0.00091 -0.00205
Mg2 0.00083 0.00154 -0.00316
Mg3 0.00040 0.00060 -0.00518
Mg4 -0.00470 -0.00262 0.01785
Mg5 0.00391 0.00041 -0.00076
Mg6 -0.00145 -0.00094 0.00088
Mg7 -0.00315 -0.00330 0.01021
Mg8 0.00076 -0.00019 0.00002
Mg9 -0.01843 -0.00560 0.02191
K1 -0.00102 0.00183 0.00143
Rb1 0.00071 0.00044 0.00004
Rb2 0.00018 0.00002 -0.00008
Rb3 -0.00050 0.00100 0.00001
Rb4 -0.00013 -0.00048 -0.00029
Au1 -0.00001 -0.00047 0.00136
Au2 -0.00102 0.00100 0.00056
Au3 0.00025 0.00049 0.00032
Au4 -0.00048 -0.00032 -0.00168

H27 moved by 0.00682 0.00434 -0.01264; energy -85063.405210
H1 -0.00051 0.00096 -0.00136
H2 0.00057 -0.00025 -0.00053
H3 0.00011 0.00105 -0.00045
H4 0.00219 0.00112 -0.00228
H5 0.00098 0.00124 -0.00072
H6 0.00066 0.00020 -0.00155
H7 -0.00125 0.00076 -0.00178
H8 0.00050 0.00068 -0.00026
H9 -0.00077 0.00004 -0.00062
H10 0.00399 -0.00182 -0.00445
H11 -0.00006 -0.00127 -0.00171
H12 0.00409 0.00294 -0.00478
H13 0.00071 -0.00021 0.00019
H14 -0.00044 0.00050 0.00109
H15 0.00029 0.00034 -0.00042
H16 -0.00232 -0.00081 -0.00085
H17 -0.00003 -0.00030 -0.00022
H18 -0.00370 0.00183 -0.00234
H19 -0.00071 0.00028 0.00028
H20 -0.00023 0.00018 -0.00011
H21 0.00158 -0.00052 0.00068
H22 0.00118 0.00061 -0.00085
H23 0.00091 -0.00267 -0.00101
H24 0.00290 0.00008 0.00091
H25 -0.00217 0.00234 -0.01405
H26 -0.00015 0.00031 0.00138
H27 -0.02922 -0.01396 0.07623
Mg1 0.00124 -0.00121 0.00143
Mg2 -0.00118 -0.00174 0.00385
Mg3 -0.00017 -0.00058 0.00567
Mg4 0.00505 0.00221 -0.02039
Mg5 -0.00435 -0.00037 0.00071
Mg6 0.00124 -0.00033 -0.00167
Mg7 0.00424 0.00299 -0.01027
Mg8 -0.00241 0.00012 -0.00001
Mg9 0.01603 0.00551 -0.02040
K1 0.00058 -0.00252 -0.00068
Rb1 -0.00027 0.00007 -0.00049
Rb2 -0.00006 0.00070 0.00003
Rb3 0.00006 0.00000 0.00079
Rb4 0.00006 0.00107 0.00013
Au1 0.00079 0.00057 -0.00076
Au2 -0.00065 -0.00028 0.00032
Au3 0.00018 0.00025 -0.00020
Au4 0.00051 -0.00010 0.00153

Mg1 moved by 0.01500 -0.00001 0.00000; energy -85063.404620
H1 0.01516 -0.00421 -0.00095
H2 0.00040 -0.00072 -0.00029
H3 0.02952 0.01352 0.00435
H4 -0.00395 0.00010 0.00024
H5 0.00014 0.00023 -0.00033
H6 -0.00563 -0.00009 -0.00024
H7 0.01593 0.00565 0.00164
H8 0.00015 0.00035 -0.00103
H9 0.02717 -0.00927 -0.00293
H10 -0.00173 0.00111 -0.00153
H11 -0.00042 -0.00086 -0.00038
H12 -0.00279 0.00100 -0.00264
H13 -0.00161 -0.00162 0.00153
H14 0.00009 0.00076 0.00084
H15 -0.00268 -0.00084 0.00224
H16 0.00290 0.00018 -0.00002
H17 0.00031 0.00038 -0.00079
H18 0.01048 0.00057 -0.00043
H19 0.00914 0.00014 -0.00055
H20 0.00061 -0.00036 -0.00101
H21 -0.00102 -0.00043 -0.00021
H22 -0.00226 0.00006 0.00342
H23 -0.00031 0.00003 0.00078
H24 0.00019 0.00008 0.00130
H25 -0.00293 0.00005 -0.00246
H26 -0.00007 0.00006 -0.00022
H27 0.00019 0.00024 -0.00163
Mg1 -0.15990 -0.00418 -0.00469
Mg2 0.03483 -0.00053 0.00047
Mg3 0.03391 -0.00051 -0.00001
Mg4 -0.00020 -0.00752 0.01107
Mg5 0.00465 -0.00004 -0.00004
Mg6 -0.00113 0.00625 -0.01145
Mg7 -0.00124 -0.00028 0.00435
Mg8 -0.00202 0.00042 -0.00496
Mg9 0.00317 -0.00030 0.00009
K1 -0.00029 0.00016 0.00397
Rb1 0.00027 0.00045 -0.00111
Rb2 0.00122 -0.00057 -0.00062
Rb3 0.00061 0.00141 0.00118
Rb4 -0.00093 0.00079 0.00038
Au1 0.00053 -0.00039 -0.00006
Au2 -0.00071 0.00082 0.00070
Au3 0.00055 -0.00171 0.00218
Au4 -0.00034 -0.00035 -0.00012

Mg1 moved by -0.01500 0.00001 0.00000; energy -85063.404621
H1 -0.01442 0.00371 0.00142
H2 0.00041 -0.00022 -0.00096
H3 -0.02756 -0.01132 -0.00333
H4 0.00428 0.00016 0.00007
H5 0.00085 -0.00078 -0.00092
H6 0.00518 0.00009 -0.00041
H7 -0.01683 -0.00655 -0.00130
H8 0.00077 0.00035 0.00021
H9 -0.02857 0.01055 0.00354
H10 0.00177 -0.00120 0.00159
H11 0.00026 -0.00062 -0.00054
H12 0.00305 -0.00118 0.00214
H13 0.00156 0.00098 -0.00116
H14 -0.00062 -0.00015 0.00004
H15 0.00258 0.00114 -0.00233
H16 -0.00252 0.00012 0.00028
H17 -0.00028 -0.00128 0.00011
H18 -0.01102 -0.00042 0.00027
H19 -0.00911 0.00048 0.00145
H20 0.00026 -0.00040 -0.00020
H21 0.00046 0.00007 -0.00024
H22 0.00257 0.00065 -0.00307
H23 -0.00008 0.00007 0.00068
H24 -0.00014 0.00028 -0.00130
H25 0.00284 -0.00029 0.00311
H26 -0.00013 0.00003 0.00072
H27 -0.00052 -0.00023 0.00087
Mg1 0.15993 0.00321 0.00312
Mg2 -0.03419 0.00036 0.00024
Mg3 -0.03471 0.00056 0.00055
Mg4 0.00061 0.00689 -0.01168
Mg5 -0.00506 0.00004 0.00001
Mg6 0.00096 -0.00762 0.01071
Mg7 0.00241 -0.00007 -0.00435
Mg8 0.00033 -0.00051 0.00492
Mg9 -0.00357 0.00053 -0.00010
K1 -0.00016 -0.00085 -0.00319
Rb1 0.00017 0.00007 0.00067
Rb2 -0.00110 0.00128 0.00057
Rb3 -0.00104 -0.00043 -0.00038
Rb4 0.00085 -0.00021 -0.00055
Au1 0.00025 0.00048 0.00064
Au2 -0.00097 -0.00010 0.00019
Au3 -0.00012 0.00243 -0.00208
Au4 0.00037 -0.00008 -0.00003

Mg1 moved by -0.00060 0.01499 -0.00001; energy -85063.405118
H1 -0.00661 0.01705 0.00009
H2 0.00030 -0.00058 -0.00084
H3 0.01414 0.02196 0.00518
H4 0.00024 0.00141 0.00026
H5 0.00035 -0.00111 -0.00100
H6 0.00013 0.00143 0.00010
H7 0.00700 0.01734 -0.00024
H8 0.00031 0.00004 -0.00057
H9 -0.01726 0.02069 0.00478
H10 0.00092 -0.00075 0.00115
H11 -0.00015 -0.00090 -0.00019
H12 0.00160 0.00239 0.00112
H13 -0.00106 -0.00108 0.00106
H14 -0.00014 -0.00064 -0.00057
H15 -0.00168 0.00260 0.00123
H16 0.00019 -0.00188 0.00170
H17 0.00021 -0.00144 -0.00006
H18 -0.00055 0.00835 0.00023
H19 -0.00061 0.00596 -0.00200
H20 0.00055 -0.00059 -0.00062
H21 -0.00052 0.00008 0.00078
H22 0.00062 0.00252 0.00011
H23 -0.00001 0.00057 0.00122
H24 -0.00044 -0.00036 0.00121
H25 -0.00010 0.00178 0.00047
H26 -0.00018 0.00060 0.00060
H27 0.00067 -0.00023 0.00130
Mg1 0.00268 -0.09335 0.00391
Mg2 -0.00191 -0.01373 -0.00064
Mg3 0.00012 -0.01296 0.00023
Mg4 -0.00731 0.00814 -0.01163
Mg5 -0.00021 0.00036 -0.00114
Mg6 0.00665 0.00687 -0.01036
Mg7 -0.00049 -0.00183 -0.00178
Mg8 0.00022 -0.00127 0.00117
Mg9 -0.00035 0.00036 -0.00141
K1 0.00024 -0.00151 0.00253
Rb1 0.00049 -0.00003 -0.00062
Rb2 -0.00056 0.00214 0.00076
Rb3 0.00076 0.00261 0.00181
Rb4 0.00158 0.00578 0.00125
Au1 0.00054 0.00092 0.00066
Au2 -0.00080 0.00124 0.00049
Au3 0.00056 0.00144 -0.00132
Au4 -0.00015 -0.00040 -0.00038

Mg1 moved by 0.00060 -0.01499 0.00001; energy -85063.405119
H1 0.00736 -0.01752 0.00041
H2 0.00051 -0.00037 -0.00041
H3 -0.01285 -0.02060 -0.00434
H4 0.00009 -0.00117 0.00004
H5 0.00064 0.00053 -0.00027
H6 -0.00058 -0.00141 -0.00075
H7 -0.00774 -0.01800 0.00061
H8 0.00061 0.00066 -0.00025
H9 0.01617 -0.02001 -0.00421
H10 -0.00089 0.00063 -0.00109
H11 -0.00001 -0.00057 -0.00072
H12 -0.00131 -0.00260 -0.00160
H13 0.00102 0.00042 -0.00070
H14 -0.00038 0.00123 0.00142
H15 0.00155 -0.00233 -0.00130
H16 0.00020 0.00219 -0.00149
H17 -0.00018 0.00053 -0.00061
H18 0.00001 -0.00833 -0.00013
H19 0.00067 -0.00537 0.00283
H20 0.00033 -0.00018 -0.00058
H21 -0.00006 -0.00046 -0.00122
H22 -0.00026 -0.00181 0.00017
H23 -0.00038 -0.00046 0.00024
H24 0.00051 0.00072 -0.00123
H25 -0.00004 -0.00202 0.00012
H26 -0.00002 -0.00049 -0.00010
H27 -0.00101 0.00024 -0.00208
Mg1 -0.00265 0.09370 -0.00573
Mg2 0.00142 0.01355 0.00131
Mg3 0.00026 0.01300 0.00028
Mg4 0.00794 -0.00876 0.01117
Mg5 -0.00020 -0.00032 0.00110
Mg6 -0.00701 -0.00820 0.00973
Mg7 0.00165 0.00146 0.00186
Mg8 -0.00189 0.00122 -0.00114
Mg9 -0.00006 -0.00015 0.00145
K1 -0.00067 0.00079 -0.00177
Rb1 -0.00004 0.00054 0.00016
Rb2 0.00067 -0.00142 -0.00080
Rb3 -0.00121 -0.00161 -0.00101
Rb4 -0.00160 -0.00511 -0.00139
Au1 0.00025 -0.00082 -0.00006
Au2 -0.00087 -0.00054 0.00041
Au3 -0.00012 -0.00073 0.00143
Au4 0.00017 -0.00003 0.00023

Mg1 moved by -0.00682 -0.00434 0.01264; energy -85063.405047
H1 -0.00660 -0.00229 0.00871
H2 0.00094 0.00015 -0.00078
H3 -0.01276 -0.00732 0.00587
H4 0.00210 -0.00012 0.00084
H5 0.00066 -0.00094 -0.00142
H6 0.00201 -0.00025 0.00001
H7 -0.00867 -0.00796 0.00698
H8 0.00031 -0.00171 -0.00086
H9 -0.01070 0.00108 0.00735
H10 -0.00018 -0.00003 0.00001
H11 0.00001 -0.00093 -0.00070
H12 -0.00036 -0.00077 0.00097
H13 0.00162 0.00079 -0.00096
H14 -0.00031 -0.00044 -0.00019
H15 0.00338 0.00048 -0.00082
H16 -0.00115 0.00423 0.00064
H17 -0.00006 -0.00074 0.00031
H18 -0.00503 -0.00223 0.01021
H19 -0.00485 -0.00366 0.02583
H20 -0.00010 0.00055 -0.00040
H21 -0.00018 0.00050 -0.00527
H22 0.00414 -0.00017 -0.00114
H23 -0.00023 -0.00015 -0.00021
H24 0.00162 0.00161 -0.00267
H25 -0.00075 -0.00059 0.00153
H26 -0.00090 0.00073 0.00000
H27 -0.00232 0.00139 -0.00249
Mg1 0.07062 0.03310 -0.07258
Mg2 -0.01620 0.00314 -0.00401
Mg3 -0.01541 0.00369 -0.00418
Mg4 0.01236 -0.00836 -0.00153
Mg5 -0.00249 -0.00127 0.00257
Mg6 -0.01119 -0.01528 0.00893
Mg7 0.00942 -0.00019 0.00637
Mg8 -0.00756 0.00250 0.00960
Mg9 -0.00202 -0.00055 0.00309
K1 0.00280 0.00158 0.00254
Rb1 -0.00106 -0.00009 0.00126
Rb2 -0.00081 0.00047 0.00027
Rb3 0.00001 0.00002 -0.00054
Rb4 0.00045 -0.00088 -0.00096
Au1 0.00048 0.00035 0.00108
Au2 -0.00110 -0.00148 -0.00194
Au3 -0.00022 0.00150 -0.00144
Au4 0.00025 0.00056 0.00011

Mg1 moved by 0.00682 0.00434 -0.01264; energy -85063.405052
H1 0.00630 0.00262 -0.00819
H2 -0.00013 -0.00110 -0.00048
H3 0.01330 0.00838 -0.00512
H4 -0.00177 0.00037 -0.00053
H5 0.00033 0.00037 0.00016
H6 -0.00246 0.00027 -0.00067
H7 0.00840 0.00755 -0.00668
H8 0.00061 0.00242 0.00004
H9 0.01083 -0.00095 -0.00710
H10 0.00022 -0.00008 0.00005
H11 -0.00016 -0.00055 -0.00022
H12 0.00066 0.00057 -0.00145
H13 -0.00167 -0.00144 0.00134
H14 -0.00022 0.00105 0.00106
H15 -0.00345 -0.00017 0.00075
H16 0.00153 -0.00391 -0.00038
H17 0.00008 -0.00015 -0.00099
H18 0.00446 0.00170 -0.00888
H19 0.00491 0.00444 -0.02759
H20 0.00098 -0.00131 -0.00081
H21 -0.00039 -0.00087 0.00482
H22 -0.00387 0.00090 0.00146
H23 -0.00016 0.00025 0.00168
H24 -0.00157 -0.00125 0.00266
H25 0.00060 0.00035 -0.00094
H26 0.00071 -0.00063 0.00050
H27 0.00199 -0.00137 0.00171
Mg1 -0.07023 -0.03232 0.07281
Mg2 0.01594 -0.00337 0.00486
Mg3 0.01555 -0.00363 0.00453
Mg4 -0.01185 0.00777 0.00089
Mg5 0.00205 0.00127 -0.00260
Mg6 0.01081 0.01365 -0.00951
Mg7 -0.00827 -0.00017 -0.00635
Mg8 0.00587 -0.00259 -0.00974
Mg9 0.00166 0.00076 -0.00309
K1 -0.00322 -0.00228 -0.00176
Rb1 0.00150 0.00061 -0.00170
Rb2 0.00093 0.00024 -0.00032
Rb3 -0.00044 0.00098 0.00134
Rb4 -0.00053 0.00147 0.00080
Au1 0.00030 -0.00026 -0.00049
Au2 -0.00057 0.00220 0.00283
Au3 0.00066 -0.00080 0.00155
Au4 -0.00022 -0.00099 -0.00026

Mg2 moved by 0.01500 -0.00001 0.00000; energy -85063.404640
H1 0.01573 0.00479 0.00127
H2 0.00059 -0.00009 -0.00093
H3 0.02587 -0.01038 -0.00293
H4 0.01450 -0.00414 -0.00098
H5 0.00086 -0.00019 -0.00024
H6 0.02921 0.01182 0.00241
H7 -0.00416 0.00000 0.00019
H8 0.00087 -0.00054 -0.00086
H9 -0.00526 0.00010 0.00006
H10 0.00265 0.00018 0.00017
H11 0.00029 -0.00141 0.00001
H12 0.01143 -0.00025 -0.00008
H13 -0.00153 0.00096 -0.00123
H14 -0.00056 0.00064 0.00090
H15 -0.00307 0.00107 -0.00240
H16 -0.00161 -0.00120 0.00165
H17 -0.00027 -0.00043 -0.00045
H18 -0.00315 -0.00110 0.00245
H19 -0.00264 0.00036 -0.00308
H20 0.00021 -0.00025 -0.00037
H21 0.00010 -0.00012 -0.00133
H22 0.00931 0.00135 0.00200
H23 -0.00012 0.00002 0.00127
H24 -0.00050 0.00022 -0.00016
H25 -0.00309 -0.00008 0.00319
H26 -0.00021 -0.00007 0.00020
H27 0.00011 -0.00028 0.00086
Mg1 0.03397 -0.00041 -0.00084
Mg2 -0.15723 -0.00303 0.00437
Mg3 0.03346 0.00138 0.00072
Mg4 0.00014 0.00698 -0.01205
Mg5 -0.00099 -0.00702 0.01189
Mg6 0.00460 -0.00064 -0.00040
Mg7 0.00377 0.00029 -0.00012
Mg8 -0.00181 -0.00018 0.00480
Mg9 -0.00200 0.00019 -0.00538
K1 -0.00006 -0.00074 -0.00294
Rb1 0.00009 0.00004 0.00080
Rb2 0.00074 0.00128 0.00051
Rb3 0.00137 -0.00053 -0.00048
Rb4 -0.00078 -0.00033 -0.00049
Au1 0.00019 -0.00055 0.00014
Au2 -0.00090 0.00023 -0.00024
Au3 -0.00017 0.00044 0.00023
Au4 0.00005 0.00162 -0.00212

Mg2 moved by -0.01500 0.00001 0.00000; energy -85063.404645
H1 -0.01692 -0.00536 -0.00080
H2 0.00022 -0.00086 -0.00033
H3 -0.02678 0.01251 0.00393
H4 -0.01323 0.00365 0.00128
H5 0.00014 -0.00038 -0.00103
H6 -0.02818 -0.01057 -0.00289
H7 0.00423 -0.00005 0.00016
H8 0.00005 0.00125 0.00005
H9 0.00534 -0.00001 0.00029
H10 -0.00261 -0.00029 -0.00011
H11 -0.00045 -0.00007 -0.00093
H12 -0.01114 0.00013 -0.00063
H13 0.00148 -0.00160 0.00160
H14 0.00003 -0.00004 -0.00003
H15 0.00291 -0.00077 0.00232
H16 0.00199 0.00152 -0.00139
H17 0.00029 -0.00047 -0.00023
H18 0.00263 0.00121 -0.00245
H19 0.00275 0.00029 0.00372
H20 0.00067 -0.00052 -0.00083
H21 -0.00066 -0.00025 0.00091
H22 -0.00894 -0.00066 -0.00143
H23 -0.00027 0.00009 0.00019
H24 0.00056 0.00014 0.00012
H25 0.00291 -0.00016 -0.00255
H26 0.00002 0.00016 0.00030
H27 -0.00044 0.00029 -0.00163
Mg1 -0.03505 0.00015 0.00028
Mg2 0.15679 0.00211 -0.00450
Mg3 -0.03222 -0.00131 -0.00019
Mg4 0.00030 -0.00762 0.01144
Mg5 0.00057 0.00695 -0.01188
Mg6 -0.00479 -0.00067 -0.00037
Mg7 -0.00263 -0.00063 0.00012
Mg8 0.00019 0.00009 -0.00483
Mg9 0.00156 0.00003 0.00534
K1 -0.00038 0.00005 0.00372
Rb1 0.00036 0.00047 -0.00124
Rb2 -0.00062 -0.00057 -0.00056
Rb3 -0.00180 0.00152 0.00128
Rb4 0.00071 0.00091 0.00033
Au1 0.00059 0.00064 0.00045
Au2 -0.00078 0.00050 0.00114
Au3 0.00060 0.00029 -0.00013
Au4 -0.00002 -0.00207 0.00197

Mg2 moved by -0.00060 0.01499 -0.00001; energy -85063.405128
H1 0.00607 0.01763 -0.00041
H2 0.00027 -0.00063 -0.00086
H3 -0.01532 0.02292 0.00498
H4 -0.00537 0.01582 -0.00047
H5 0.00018 -0.00042 -0.00085
H6 0.01601 0.02086 0.00295
H7 0.00009 0.00124 0.00027
H8 0.00020 -0.00072 -0.00196
H9 0.00015 0.00138 0.00049
H10 -0.00016 -0.00175 0.00185
H11 -0.00026 -0.00172 -0.00021
H12 -0.00045 0.00915 -0.00139
H13 0.00118 -0.00125 0.00116
H14 -0.00021 -0.00018 0.00016
H15 0.00161 0.00223 0.00162
H16 -0.00058 -0.00050 0.00109
H17 0.00008 -0.00061 -0.00013
H18 -0.00139 0.00245 0.00122
H19 0.00016 0.00220 0.00089
H20 0.00048 -0.00071 -0.00056
H21 0.00026 -0.00073 0.00124
H22 0.00094 0.00615 0.00038
H23 -0.00013 0.00059 0.00109
H24 0.00021 0.00018 0.00099
H25 -0.00005 0.00194 0.00039
H26 -0.00028 0.00054 0.00064
H27 -0.00085 -0.00013 0.00110
Mg1 -0.00181 -0.01380 -0.00135
Mg2 0.00354 -0.09209 0.00689
Mg3 -0.00211 -0.01289 0.00025
Mg4 0.00814 0.00758 -0.01126
Mg5 -0.00715 0.00767 -0.01158
Mg6 -0.00053 -0.00035 -0.00147
Mg7 0.00016 0.00003 -0.00150
Mg8 -0.00085 -0.00093 0.00067
Mg9 0.00059 -0.00210 -0.00173
K1 -0.00070 -0.00136 0.00267
Rb1 -0.00012 -0.00004 -0.00061
Rb2 0.00089 0.00214 0.00074
Rb3 -0.00092 0.00249 0.00181
Rb4 -0.00142 0.00503 0.00106
Au1 0.00048 0.00064 0.00043
Au2 -0.00082 0.00131 0.00068
Au3 0.00024 0.00018 -0.00026
Au4 -0.00044 0.00057 -0.00114

Mg2 moved by 0.00060 -0.01499 0.00001; energy -85063.405129
H1 -0.00700 -0.01792 0.00092
H2 0.00053 -0.00032 -0.00040
H3 0.01468 -0.02134 -0.00406
H4 0.00655 -0.01623 0.00080
H5 0.00082 -0.00016 -0.00041
H6 -0.01547 -0.02038 -0.00347
H7 -0.00002 -0.00130 0.00007
H8 0.00071 0.00141 0.00112
H9 -0.00007 -0.00128 -0.00013
H10 0.00021 0.00166 -0.00185
H11 0.00009 0.00024 -0.00070
H12 0.00074 -0.00938 0.00095
H13 -0.00123 0.00059 -0.00079
H14 -0.00032 0.00078 0.00071
H15 -0.00173 -0.00196 -0.00169
H16 0.00097 0.00079 -0.00083
H17 -0.00006 -0.00029 -0.00055
H18 0.00084 -0.00237 -0.00120
H19 -0.00012 -0.00154 -0.00032
H20 0.00040 -0.00006 -0.00064
H21 -0.00084 0.00035 -0.00167
H22 -0.00059 -0.00546 0.00018
H23 -0.00026 -0.00046 0.00038
H24 -0.00015 0.00017 -0.00103
H25 -0.00007 -0.00218 0.00021
H26 0.00008 -0.00044 -0.00013
H27 0.00052 0.00014 -0.00188
Mg1 0.00186 0.01350 0.00074
Mg2 -0.00381 0.09223 -0.00744
Mg3 0.00223 0.01294 0.00026
Mg4 -0.00792 -0.00816 0.01078
Mg5 0.00693 -0.00770 0.01172
Mg6 0.00034 -0.00092 0.00069
Mg7 0.00098 -0.00037 0.00156
Mg8 -0.00079 0.00088 -0.00064
Mg9 -0.00101 0.00229 0.00179
K1 0.00026 0.00064 -0.00191
Rb1 0.00055 0.00055 0.00015
Rb2 -0.00074 -0.00142 -0.00079
Rb3 0.00050 -0.00149 -0.00101
Rb4 0.00130 -0.00439 -0.00120
Au1 0.00030 -0.00056 0.00017
Au2 -0.00085 -0.00058 0.00021
Au3 0.00018 0.00055 0.00035
Au4 0.00045 -0.00102 0.00100

Mg2 moved by -0.00682 -0.00434 0.01264; energy -85063.404991
H1 -0.00783 -0.00680 0.00805
H2 -0.00008 -0.00104 -0.00078
H3 -0.01181 0.00340 0.00898
H4 -0.00622 -0.00228 0.00845
H5 0.00066 -0.00195 -0.00204
H6 -0.01622 -0.00948 0.00454
H7 0.00201 -0.00034 0.00090
H8 -0.00008 -0.00068 -0.00085
H9 0.00277 -0.00035 0.00056
H10 -0.00121 0.00400 0.00023
H11 -0.00027 -0.00032 -0.00025
H12 -0.00490 -0.00418 0.01399
H13 -0.00040 -0.00040 0.00024
H14 -0.00034 -0.00061 -0.00061
H15 -0.00062 -0.00028 0.00111
H16 0.00202 0.00134 -0.00125
H17 0.00018 -0.00064 -0.00041
H18 0.00287 0.00054 -0.00102
H19 -0.00174 -0.00023 0.00188
H20 0.00048 -0.00044 -0.00120
H21 -0.00261 0.00115 -0.00226
H22 -0.00408 -0.00225 0.02095
H23 0.00047 0.00073 -0.00012
H24 0.00069 0.00118 -0.00573
H25 0.00301 -0.00062 -0.00092
H26 0.00007 0.00000 -0.00046
H27 0.00179 0.00143 -0.00345
Mg1 -0.01553 0.00313 -0.00448
Mg2 0.07586 0.03441 -0.07910
Mg3 -0.01458 0.00298 -0.00391
Mg4 -0.01226 -0.01570 0.00980
Mg5 0.01234 -0.00837 -0.00030
Mg6 -0.00223 -0.00212 0.00225
Mg7 -0.00065 -0.00132 0.00316
Mg8 0.00776 0.00210 0.00502
Mg9 -0.00851 -0.00052 0.01128
K1 -0.00324 0.00185 0.00551
Rb1 0.00175 0.00042 0.00050
Rb2 -0.00002 -0.00023 -0.00037
Rb3 -0.00122 0.00044 0.00015
Rb4 0.00034 -0.00028 -0.00047
Au1 0.00144 0.00087 0.00124
Au2 -0.00066 0.00104 0.00071
Au3 0.00053 0.00089 0.00005
Au4 0.00027 -0.00045 0.00044

Mg2 moved by 0.00682 0.00434 -0.01264; energy -85063.404982
H1 0.00736 0.00677 -0.00759
H2 0.00088 0.00009 -0.00048
H3 0.01220 -0.00228 -0.00845
H4 0.00642 0.00260 -0.00811
H5 0.00033 0.00139 0.00079
H6 0.01617 0.00980 -0.00495
H7 -0.00194 0.00028 -0.00056
H8 0.00099 0.00137 0.00003
H9 -0.00269 0.00044 -0.00020
H10 0.00125 -0.00408 -0.00018
H11 0.00011 -0.00116 -0.00067
H12 0.00515 0.00332 -0.01289
H13 0.00035 -0.00026 0.00012
H14 -0.00019 0.00122 0.00148
H15 0.00051 0.00056 -0.00117
H16 -0.00163 -0.00103 0.00152
H17 -0.00016 -0.00026 -0.00027
H18 -0.00336 -0.00043 0.00104
H19 0.00180 0.00088 -0.00132
H20 0.00040 -0.00032 0.00000
H21 0.00204 -0.00152 0.00182
H22 0.00427 0.00292 -0.02245
H23 -0.00086 -0.00062 0.00159
H24 -0.00063 -0.00082 0.00569
H25 -0.00322 0.00039 0.00155
H26 -0.00027 0.00009 0.00096
H27 -0.00213 -0.00142 0.00268
Mg1 0.01537 -0.00338 0.00373
Mg2 -0.07576 -0.03369 0.07967
Mg3 0.01491 -0.00296 0.00459
Mg4 0.01247 0.01477 -0.01022
Mg5 -0.01266 0.00835 0.00028
Mg6 0.00200 0.00082 -0.00302
Mg7 0.00182 0.00097 -0.00314
Mg8 -0.00941 -0.00218 -0.00502
Mg9 0.00812 0.00072 -0.01150
K1 0.00278 -0.00251 -0.00467
Rb1 -0.00131 0.00009 -0.00095
Rb2 0.00014 0.00094 0.00032
Rb3 0.00080 0.00055 0.00066
Rb4 -0.00041 0.00087 0.00031
Au1 -0.00066 -0.00078 -0.00065
Au2 -0.00101 -0.00032 0.00018
Au3 -0.00010 -0.00015 0.00005
Au4 -0.00024 -0.00002 -0.00059

Mg3 moved by 0.01500 -0.00001 0.00000; energy -85063.404585
H1 -0.00408 0.00017 0.00019
H2 0.00024 -0.00062 -0.00067
H3 -0.00469 0.00051 0.00039
H4 0.01582 0.00531 0.00147
H5 0.00067 -0.00089 -0.00132
H6 0.03058 -0.01283 -0.00331
H7 0.01681 -0.00589 -0.00145
H8 0.00035 0.00120 0.00062
H9 0.03213 0.01426 0.00438
H10 -0.00126 -0.00142 0.00143
H11 -0.00010 0.00008 -0.00100
H12 -0.00282 -0.00099 0.00205
H13 0.00267 -0.00030 0.00022
H14 -0.00035 -0.00045 -0.00039
H15 0.01073 -0.00004 0.00021
H16 -0.00112 0.00151 -0.00124
H17 0.00001 -0.00129 0.00020
H18 -0.00277 0.00084 -0.00231
H19 -0.00309 0.00046 0.00316
H20 0.00060 -0.00064 -0.00051
H21 0.00015 0.00000 0.00075
H22 -0.00274 0.00005 -0.00240
H23 -0.00010 0.00017 0.00008
H24 0.00037 0.00024 -0.00116
H25 0.00972 -0.00061 0.00006
H26 0.00007 0.00010 0.00082
H27 -0.00071 0.00005 -0.00034
Mg1 0.03479 0.00118 0.00028
Mg2 0.03216 -0.00093 0.00025
Mg3 -0.16475 -0.00038 -0.00148
Mg4 0.00465 -0.00011 -0.00033
Mg5 -0.00051 0.00703 -0.01161
Mg6 -0.00057 -0.00746 0.01078
Mg7 -0.00067 -0.00087 -0.00400
Mg8 0.00186 -0.00025 -0.00010
Mg9 -0.00137 0.00062 0.00485
K1 0.00026 -0.00041 0.00029
Rb1 0.00027 0.00027 -0.00047
Rb2 -0.00214 0.00006 -0.00006
Rb3 -0.00301 0.00020 0.00027
Rb4 0.00178 0.00053 -0.00010
Au1 0.00056 0.00100 0.00075
Au2 -0.00095 0.00019 0.00093
Au3 0.00027 0.00224 -0.00222
Au4 0.00028 -0.00190 0.00204

Mg3 moved by -0.01500 0.00001 0.00000; energy -85063.404582
H1 0.00391 0.00010 0.00031
H2 0.00057 -0.00033 -0.00059
H3 0.00514 0.00048 0.00020
H4 -0.01644 -0.00587 -0.00118
H5 0.00032 0.00033 0.00006
H6 -0.03263 0.01420 0.00282
H7 -0.01573 0.00500 0.00178
H8 0.00056 -0.00050 -0.00144
H9 -0.03056 -0.01283 -0.00374
H10 0.00130 0.00133 -0.00137
H11 -0.00006 -0.00155 0.00008
H12 0.00314 0.00082 -0.00256
H13 -0.00272 -0.00036 0.00014
H14 -0.00018 0.00106 0.00126
H15 -0.01086 0.00039 -0.00049
H16 0.00151 -0.00119 0.00150
H17 0.00001 0.00039 -0.00088
H18 0.00220 -0.00073 0.00231
H19 0.00311 0.00019 -0.00254
H20 0.00028 -0.00013 -0.00070
H21 -0.00072 -0.00038 -0.00117
H22 0.00312 0.00066 0.00272
H23 -0.00029 -0.00007 0.00138
H24 -0.00032 0.00012 0.00115
H25 -0.00986 0.00038 0.00082
H26 -0.00026 -0.00001 -0.00032
H27 0.00038 -0.00003 -0.00046
Mg1 -0.03383 -0.00144 -0.00087
Mg2 -0.03352 0.00077 0.00043
Mg3 0.16502 -0.00063 0.00143
Mg4 -0.00422 -0.00046 -0.00032
Mg5 0.00011 -0.00710 0.01161
Mg6 0.00036 0.00609 -0.01151
Mg7 0.00178 0.00052 0.00400
Mg8 -0.00351 0.00016 0.00007
Mg9 0.00100 -0.00041 -0.00488
K1 -0.00070 -0.00029 0.00048
Rb1 0.00017 0.00025 0.00003
Rb2 0.00227 0.00063 0.00001
Rb3 0.00257 0.00083 0.00054
Rb4 -0.00186 0.00005 -0.00006
Au1 0.00022 -0.00091 -0.00015
Au2 -0.00072 0.00053 -0.00003
Au3 0.00016 -0.00151 0.00233
Au4 -0.00025 0.00147 -0.00219

Mg3 moved by -0.00060 0.01499 -0.00001; energy -85063.404994
H1 0.00015 0.00154 0.00028
H2 0.00044 -0.00062 -0.00066
H3 0.00041 0.00216 0.00016
H4 0.00612 0.01782 -0.00014
H5 0.00044 -0.00082 -0.00106
H6 -0.01992 0.02422 0.00372
H7 -0.00730 0.01746 0.00008
H8 0.00063 -0.00052 -0.00123
H9 0.01751 0.02348 0.00512
H10 -0.00094 -0.00061 0.00098
H11 0.00000 -0.00154 -0.00007
H12 -0.00137 0.00195 0.00117
H13 -0.00006 -0.00232 0.00192
H14 -0.00040 -0.00039 -0.00012
H15 -0.00038 0.00967 -0.00120
H16 0.00117 -0.00069 0.00108
H17 0.00000 -0.00112 0.00012
H18 0.00147 0.00192 0.00151
H19 -0.00035 0.00204 0.00085
H20 0.00052 -0.00041 -0.00059
H21 -0.00096 -0.00059 0.00135
H22 0.00071 0.00220 0.00088
H23 -0.00004 0.00043 0.00119
H24 0.00045 -0.00015 0.00147
H25 -0.00100 0.00614 0.00198
H26 -0.00021 0.00069 0.00073
H27 -0.00002 0.00025 0.00046
Mg1 -0.00203 -0.01320 -0.00074
Mg2 -0.00010 -0.01292 0.00018
Mg3 0.00684 -0.10987 -0.00062
Mg4 0.00019 0.00018 -0.00133
Mg5 0.00629 0.00719 -0.01055
Mg6 -0.00627 0.00688 -0.01091
Mg7 0.00068 -0.00160 -0.00133
Mg8 -0.00064 0.00039 -0.00096
Mg9 -0.00039 -0.00166 -0.00209
K1 -0.00026 -0.00089 0.00030
Rb1 0.00030 -0.00053 0.00050
Rb2 -0.00035 0.00907 0.00373
Rb3 -0.00092 0.00906 0.00541
Rb4 0.00006 0.00215 0.00054
Au1 0.00016 0.00079 0.00052
Au2 -0.00066 0.00081 0.00047
Au3 0.00019 0.00120 -0.00154
Au4 -0.00018 0.00074 -0.00155

Mg3 moved by 0.00060 -0.01499 0.00001; energy -85063.404993
H1 -0.00032 -0.00128 0.00020
H2 0.00037 -0.00033 -0.00060
H3 0.00005 -0.00116 0.00044
H4 -0.00659 -0.01818 0.00046
H5 0.00055 0.00024 -0.00020
H6 0.01816 -0.02354 -0.00422
H7 0.00831 -0.01824 0.00029
H8 0.00030 0.00121 0.00041
H9 -0.01637 -0.02286 -0.00456
H10 0.00098 0.00050 -0.00092
H11 -0.00015 0.00007 -0.00084
H12 0.00165 -0.00215 -0.00165
H13 0.00002 0.00168 -0.00161
H14 -0.00013 0.00099 0.00099
H15 0.00026 -0.00941 0.00117
H16 -0.00079 0.00098 -0.00082
H17 0.00001 0.00023 -0.00079
H18 -0.00200 -0.00184 -0.00149
H19 0.00042 -0.00139 -0.00029
H20 0.00036 -0.00036 -0.00061
H21 0.00040 0.00021 -0.00179
H22 -0.00037 -0.00149 -0.00060
H23 -0.00035 -0.00032 0.00027
H24 -0.00040 0.00051 -0.00150
H25 0.00086 -0.00637 -0.00115
H26 0.00001 -0.00058 -0.00022
H27 -0.00031 -0.00024 -0.00125
Mg1 0.00181 0.01291 0.00013
Mg2 -0.00014 0.01274 0.00050
Mg3 -0.00650 0.11019 0.00014
Mg4 0.00024 -0.00070 0.00068
Mg5 -0.00688 -0.00720 0.01066
Mg6 0.00626 -0.00821 0.01030
Mg7 0.00044 0.00124 0.00141
Mg8 -0.00102 -0.00045 0.00099
Mg9 0.00001 0.00185 0.00215
K1 -0.00018 0.00018 0.00045
Rb1 0.00015 0.00103 -0.00095
Rb2 0.00046 -0.00820 -0.00369
Rb3 0.00051 -0.00820 -0.00472
Rb4 -0.00014 -0.00157 -0.00070
Au1 0.00062 -0.00070 0.00008
Au2 -0.00101 -0.00009 0.00041
Au3 0.00022 -0.00048 0.00163
Au4 0.00022 -0.00119 0.00140

Mg3 moved by -0.00682 -0.00434 0.01264; energy -85063.405077
H1 0.00163 -0.00033 0.00098
H2 0.00055 -0.00056 -0.00094
H3 0.00235 -0.00014 0.00065
H4 -0.00788 -0.00739 0.00746
H5 -0.00020 -0.00130 -0.00128
H6 -0.01078 0.00109 0.00718
H7 -0.00672 -0.00245 0.00877
H8 0.00081 -0.00078 -0.00090
H9 -0.01652 -0.01012 0.00424
H10 0.00160 0.00110 -0.00125
H11 0.00007 -0.00114 0.00018
H12 0.00349 0.00033 -0.00126
H13 -0.00122 0.00349 0.00075
H14 -0.00019 0.00008 0.00023
H15 -0.00537 -0.00362 0.01387
H16 -0.00014 0.00012 0.00023
H17 -0.00013 -0.00021 -0.00007
H18 -0.00133 -0.00027 0.00119
H19 0.00318 -0.00013 -0.00109
H20 0.00123 -0.00100 -0.00145
H21 0.00132 0.00147 -0.00347
H22 -0.00001 -0.00002 0.00122
H23 -0.00071 0.00046 0.00070
H24 -0.00139 0.00159 -0.00171
H25 -0.00431 -0.00080 0.01755
H26 0.00036 0.00073 -0.00045
H27 0.00009 0.00133 -0.00559
Mg1 -0.01566 0.00297 -0.00486
Mg2 -0.01515 0.00404 -0.00369
Mg3 0.07387 0.03209 -0.06711
Mg4 -0.00183 -0.00159 0.00214
Mg5 -0.01204 -0.01515 0.01029
Mg6 0.01149 -0.00889 -0.00139
Mg7 -0.00753 -0.00067 0.00994
Mg8 -0.00205 -0.00072 0.00209
Mg9 0.00926 -0.00072 0.00608
K1 -0.00042 -0.00021 0.00095
Rb1 -0.00006 0.00153 0.00267
Rb2 0.00113 0.00114 -0.00127
Rb3 0.00098 0.00268 -0.00096
Rb4 -0.00095 -0.00026 -0.00013
Au1 -0.00036 -0.00013 0.00101
Au2 -0.00057 0.00103 -0.00031
Au3 0.00071 0.00018 0.00026
Au4 -0.00062 0.00115 -0.00147

Mg3 moved by 0.00682 0.00434 -0.01264; energy -85063.405075
H1 -0.00179 0.00059 -0.00049
H2 0.00026 -0.00039 -0.00032
H3 -0.00189 0.00114 -0.00006
H4 0.00788 0.00731 -0.00718
H5 0.00120 0.00074 0.00002
H6 0.01048 -0.00112 -0.00794
H7 0.00664 0.00248 -0.00839
H8 0.00011 0.00147 0.00009
H9 0.01688 0.01044 -0.00361
H10 -0.00156 -0.00119 0.00131
H11 -0.00023 -0.00033 -0.00111
H12 -0.00315 -0.00050 0.00077
H13 0.00116 -0.00412 -0.00038
H14 -0.00034 0.00053 0.00064
H15 0.00525 0.00325 -0.01242
H16 0.00054 0.00018 0.00003
H17 0.00016 -0.00069 -0.00061
H18 0.00080 0.00035 -0.00116
H19 -0.00319 0.00078 0.00168
H20 -0.00035 0.00024 0.00025
H21 -0.00189 -0.00184 0.00306
H22 0.00034 0.00073 -0.00094
H23 0.00032 -0.00035 0.00075
H24 0.00144 -0.00123 0.00168
H25 0.00415 0.00043 -0.01860
H26 -0.00056 -0.00063 0.00096
H27 -0.00041 -0.00131 0.00480
Mg1 0.01568 -0.00329 0.00442
Mg2 0.01469 -0.00420 0.00421
Mg3 -0.07341 -0.03074 0.06741
Mg4 0.00223 0.00103 -0.00279
Mg5 0.01143 0.01479 -0.01011
Mg6 -0.01160 0.00756 0.00063
Mg7 0.00867 0.00029 -0.01007
Mg8 0.00043 0.00063 -0.00210
Mg9 -0.00967 0.00092 -0.00609
K1 -0.00004 -0.00049 -0.00018
Rb1 0.00052 -0.00101 -0.00310
Rb2 -0.00100 -0.00044 0.00121
Rb3 -0.00142 -0.00167 0.00178
Rb4 0.00087 0.00084 -0.00003
Au1 0.00114 0.00021 -0.00042
Au2 -0.00111 -0.00031 0.00120
Au3 -0.00029 0.00052 -0.00015
Au4 0.00066 -0.00161 0.00133

Mg4 moved by 0.01500 -0.00001 0.00000; energy -85063.404604
H1 0.01105 -0.00018 0.00052
H2 0.00017 -0.00064 -0.00059
H3 0.00294 0.00053 0.00033
H4 -0.00316 -0.00115 0.00243
H5 0.00053 -0.00021 -0.00008
H6 -0.00140 -0.00143 0.00101
H7 -0.00298 0.00116 -0.00215
H8 0.00042 -0.00007 -0.00069
H9 -0.00117 0.00129 -0.00102
H10 0.03516 -0.01672 -0.00251
H11 -0.00030 -0.00018 0.00031
H12 0.01220 0.00182 0.00117
H13 -0.00555 -0.00032 0.00034
H14 -0.00028 0.00031 0.00077
H15 -0.00437 0.00020 -0.00021
H16 0.02992 0.01261 0.00272
H17 -0.00018 -0.00104 -0.00107
H18 0.01318 -0.00267 -0.00189
H19 0.00057 0.00030 -0.00077
H20 0.00056 -0.00040 -0.00155
H21 -0.00326 0.00018 -0.00286
H22 0.00060 0.00041 0.00117
H23 -0.00004 0.00038 0.00154
H24 -0.00267 -0.00034 0.00245
H25 -0.00070 -0.00018 0.00036
H26 0.00006 -0.00030 -0.00044
H27 0.00959 0.00021 -0.00100
Mg1 -0.00044 -0.00774 0.01119
Mg2 -0.00027 0.00799 -0.01165
Mg3 0.00456 0.00018 0.00029
Mg4 -0.16234 0.00465 0.00039
Mg5 0.03337 -0.00016 0.00090
Mg6 0.03479 -0.00009 -0.00127
Mg7 -0.00092 -0.00004 0.00489
Mg8 0.00197 -0.00012 0.00001
Mg9 -0.00134 0.00016 -0.00398
K1 -0.00327 -0.00048 0.00055
Rb1 0.00173 0.00043 -0.00001
Rb2 0.00197 0.00070 -0.00006
Rb3 0.00096 0.00031 0.00070
Rb4 -0.00253 -0.00028 -0.00020
Au1 0.00056 0.00010 -0.00038
Au2 -0.00045 0.00074 0.00040
Au3 0.00060 0.00087 0.00069
Au4 0.00015 -0.00079 -0.00075

Mg4 moved by -0.01500 0.00001 0.00000; energy -85063.404598
H1 -0.01122 0.00032 0.00022
H2 0.00063 -0.00031 -0.00067
H3 -0.00249 0.00048 0.00027
H4 0.00345 0.00137 -0.00212
H5 0.00046 -0.00036 -0.00118
H6 0.00095 0.00144 -0.00166
H7 0.00309 -0.00125 0.00250
H8 0.00050 0.00077 -0.00012
H9 0.00124 -0.00121 0.00138
H10 -0.03329 0.01516 0.00237
H11 0.00015 -0.00130 -0.00123
H12 -0.01112 -0.00140 -0.00162
H13 0.00550 -0.00031 0.00003
H14 -0.00025 0.00030 0.00011
H15 0.00424 0.00008 0.00012
H16 -0.03109 -0.01362 -0.00271
H17 0.00020 0.00014 0.00039
H18 -0.01461 0.00347 0.00199
H19 -0.00051 0.00036 0.00134
H20 0.00032 -0.00037 0.00035
H21 0.00267 -0.00054 0.00240
H22 -0.00024 0.00030 -0.00089
H23 -0.00035 -0.00028 -0.00008
H24 0.00275 0.00072 -0.00250
H25 0.00056 -0.00006 0.00028
H26 -0.00026 0.00039 0.00094
H27 -0.00991 -0.00017 -0.00006
Mg1 0.00037 0.00755 -0.01187
Mg2 -0.00012 -0.00806 0.01226
Mg3 -0.00431 -0.00012 0.00021
Mg4 0.16267 -0.00378 -0.00072
Mg5 -0.03280 0.00014 -0.00092
Mg6 -0.03606 -0.00124 0.00051
Mg7 0.00204 -0.00033 -0.00479
Mg8 -0.00363 0.00002 0.00003
Mg9 0.00096 0.00004 0.00405
K1 0.00283 -0.00025 0.00021
Rb1 -0.00128 0.00009 -0.00043
Rb2 -0.00184 0.00003 0.00002
Rb3 -0.00139 0.00067 0.00010
Rb4 0.00245 0.00091 0.00005
Au1 0.00022 -0.00001 0.00096
Au2 -0.00123 -0.00001 0.00048
Au3 -0.00018 -0.00013 -0.00060
Au4 -0.00012 0.00036 0.00060

Mg4 moved by -0.00060 0.01499 -0.00001; energy -85063.404976
H1 -0.00052 0.01053 -0.00407
H2 0.00055 -0.00066 -0.00082
H3 0.00019 -0.00163 0.00191
H4 -0.00134 0.00234 0.00146
H5 0.00034 -0.00016 -0.00047
H6 -0.00114 -0.00049 0.00076
H7 0.00176 0.00202 0.00152
H8 0.00035 -0.00050 -0.00041
H9 0.00097 -0.00056 0.00116
H10 -0.01915 0.02432 0.00341
H11 0.00017 -0.00145 -0.00103
H12 0.00290 0.01509 0.00002
H13 0.00015 0.00144 0.00029
H14 -0.00021 -0.00036 0.00050
H15 0.00034 0.00143 0.00029
H16 0.01478 0.02318 0.00364
H17 -0.00028 -0.00116 -0.00094
H18 -0.00616 0.01702 0.00055
H19 0.00075 0.00020 0.00217
H20 0.00062 -0.00076 -0.00026
H21 -0.00003 0.00165 0.00045
H22 -0.00059 0.00005 0.00206
H23 -0.00025 -0.00014 0.00022
H24 -0.00068 0.00179 0.00124
H25 -0.00011 0.00001 0.00188
H26 -0.00007 -0.00016 -0.00022
H27 -0.00045 0.00594 -0.00126
Mg1 -0.00732 0.00835 -0.01151
Mg2 0.00722 0.00777 -0.01061
Mg3 0.00012 0.00044 -0.00106
Mg4 0.01083 -0.11196 0.00708
Mg5 -0.00035 -0.01318 -0.00067
Mg6 -0.00196 -0.01419 -0.00142
Mg7 -0.00105 -0.00145 -0.00371
Mg8 -0.00089 -0.00054 -0.00266
Mg9 0.00139 -0.00094 -0.00284
K1 -0.00030 0.00765 0.00574
Rb1 0.00041 0.00121 0.00099
Rb2 0.00024 0.00221 0.00016
Rb3 0.00000 0.00009 0.00117
Rb4 -0.00086 0.01248 0.00298
Au1 0.00040 -0.00018 0.00036
Au2 -0.00102 0.00143 0.00162
Au3 0.00015 0.00120 0.00023
Au4 0.00008 0.00059 0.00010

Mg4 moved by 0.00060 -0.01499 0.00001; energy -85063.404986
H1 0.00034 -0.01024 0.00439
H2 0.00025 -0.00028 -0.00043
H3 0.00026 0.00262 -0.00126
H4 0.00167 -0.00208 -0.00116
H5 0.00065 -0.00042 -0.00080
H6 0.00068 0.00053 -0.00141
H7 -0.00170 -0.00207 -0.00119
H8 0.00056 0.00119 -0.00041
H9 -0.00089 0.00067 -0.00080
H10 0.02047 -0.02499 -0.00350
H11 -0.00033 -0.00003 0.00012
H12 -0.00196 -0.01471 -0.00049
H13 -0.00020 -0.00209 0.00007
H14 -0.00031 0.00097 0.00037
H15 -0.00047 -0.00115 -0.00037
H16 -0.01539 -0.02336 -0.00355
H17 0.00031 0.00026 0.00027
H18 0.00477 -0.01621 -0.00049
H19 -0.00069 0.00046 -0.00158
H20 0.00025 -0.00001 -0.00095
H21 -0.00053 -0.00202 -0.00087
H22 0.00095 0.00066 -0.00176
H23 -0.00014 0.00025 0.00124
H24 0.00073 -0.00143 -0.00124
H25 -0.00002 -0.00025 -0.00126
H26 -0.00013 0.00026 0.00072
H27 0.00012 -0.00589 0.00027
Mg1 0.00704 -0.00858 0.01070
Mg2 -0.00739 -0.00791 0.01110
Mg3 0.00012 -0.00044 0.00156
Mg4 -0.01049 0.11103 -0.00680
Mg5 -0.00018 0.01318 0.00061
Mg6 0.00189 0.01288 0.00063
Mg7 0.00217 0.00112 0.00374
Mg8 -0.00076 0.00047 0.00267
Mg9 -0.00177 0.00116 0.00284
K1 -0.00014 -0.00822 -0.00485
Rb1 0.00003 -0.00071 -0.00144
Rb2 -0.00011 -0.00149 -0.00021
Rb3 -0.00042 0.00091 -0.00035
Rb4 0.00081 -0.01213 -0.00323
Au1 0.00039 0.00028 0.00022
Au2 -0.00066 -0.00072 -0.00075
Au3 0.00028 -0.00046 -0.00014
Au4 -0.00005 -0.00102 -0.00026

Mg4 moved by -0.00682 -0.00434 0.01264; energy -85063.405017
H1 -0.00541 -0.00646 0.01866
H2 0.00010 0.00009 -0.00068
H3 -0.00103 0.00447 0.00121
H4 0.00364 0.00073 -0.00080
H5 0.00087 0.00026 -0.00121
H6 0.00121 0.00120 -0.00150
H7 -0.00067 -0.00047 0.00141
H8 0.00027 0.00077 0.00019
H9 -0.00025 0.00002 0.00029
H10 -0.01206 0.00264 0.00743
H11 0.00002 -0.00134 -0.00157
H12 -0.00450 -0.00418 0.00733
H13 0.00254 -0.00088 0.00041
H14 -0.00041 0.00037 0.00057
H15 0.00178 -0.00010 0.00063
H16 -0.01608 -0.01017 0.00531
H17 -0.00001 -0.00069 -0.00088
H18 -0.00689 -0.00260 0.00898
H19 -0.00216 0.00150 -0.00197
H20 -0.00084 0.00071 -0.00012
H21 -0.00016 -0.00060 0.00082
H22 0.00205 0.00185 -0.00328
H23 0.00029 -0.00118 -0.00068
H24 0.00309 0.00040 -0.00151
H25 0.00002 0.00086 -0.00510
H26 -0.00057 -0.00106 -0.00076
H27 -0.00460 -0.00284 0.01981
Mg1 0.01177 -0.00825 -0.00169
Mg2 -0.01207 -0.01559 0.01027
Mg3 -0.00193 -0.00102 0.00278
Mg4 0.07335 0.03533 -0.07491
Mg5 -0.01470 0.00327 -0.00411
Mg6 -0.01724 0.00239 -0.00435
Mg7 0.01044 -0.00137 0.00609
Mg8 -0.00199 -0.00064 0.00460
Mg9 -0.00855 -0.00101 0.01000
K1 0.00122 0.00227 -0.00091
Rb1 -0.00057 -0.00003 -0.00053
Rb2 -0.00090 -0.00017 0.00000
Rb3 -0.00056 0.00080 0.00058
Rb4 0.00122 -0.00002 -0.00225
Au1 0.00067 0.00054 0.00014
Au2 -0.00062 -0.00024 -0.00101
Au3 -0.00028 0.00034 0.00102
Au4 0.00048 0.00009 0.00129

Mg4 moved by 0.00682 0.00434 -0.01264; energy -85063.405024
H1 0.00520 0.00764 -0.02001
H2 0.00070 -0.00103 -0.00057
H3 0.00149 -0.00348 -0.00061
H4 -0.00338 -0.00052 0.00109
H5 0.00012 -0.00083 -0.00005
H6 -0.00166 -0.00119 0.00085
H7 0.00073 0.00041 -0.00108
H8 0.00065 -0.00007 -0.00100
H9 0.00033 0.00008 0.00007
H10 0.01197 -0.00273 -0.00723
H11 -0.00018 -0.00014 0.00065
H12 0.00499 0.00419 -0.00785
H13 -0.00259 0.00024 -0.00004
H14 -0.00012 0.00024 0.00031
H15 -0.00191 0.00038 -0.00071
H16 0.01618 0.01025 -0.00529
H17 0.00003 -0.00022 0.00020
H18 0.00644 0.00264 -0.00900
H19 0.00222 -0.00085 0.00254
H20 0.00170 -0.00146 -0.00108
H21 -0.00039 0.00023 -0.00123
H22 -0.00170 -0.00113 0.00355
H23 -0.00068 0.00128 0.00213
H24 -0.00298 -0.00003 0.00147
H25 -0.00016 -0.00111 0.00573
H26 0.00036 0.00114 0.00124
H27 0.00424 0.00268 -0.01870
Mg1 -0.01192 0.00798 0.00104
Mg2 0.01189 0.01581 -0.00984
Mg3 0.00221 0.00107 -0.00228
Mg4 -0.07280 -0.03702 0.07450
Mg5 0.01437 -0.00328 0.00422
Mg6 0.01691 -0.00364 0.00339
Mg7 -0.00928 0.00103 -0.00600
Mg8 0.00030 0.00056 -0.00456
Mg9 0.00814 0.00121 -0.00980
K1 -0.00166 -0.00299 0.00165
Rb1 0.00101 0.00054 0.00008
Rb2 0.00103 0.00089 -0.00005
Rb3 0.00014 0.00019 0.00023
Rb4 -0.00130 0.00064 0.00209
Au1 0.00012 -0.00044 0.00045
Au2 -0.00105 0.00095 0.00189
Au3 0.00071 0.00040 -0.00092
Au4 -0.00045 -0.00052 -0.00144

Mg5 moved by 0.01500 -0.00001 0.00000; energy -85063.404629
H1 -0.00314 0.00127 -0.00212
H2 0.00064 -0.00015 -0.00137
H3 -0.00139 0.00170 -0.00114
H4 0.01147 -0.00006 0.00026
H5 0.00047 -0.00033 -0.00073
H6 0.00202 0.00017 -0.00013
H7 -0.00287 -0.00120 0.00248
H8 0.00095 0.00072 0.00015
H9 -0.00163 -0.00130 0.00181
H10 0.03193 0.01446 0.00338
H11 0.00030 -0.00085 -0.00061
H12 0.01335 -0.00283 -0.00124
H13 0.02933 -0.01338 -0.00390
H14 -0.00051 0.00021 0.00040
H15 0.01335 0.00228 0.00125
H16 -0.00520 0.00011 0.00009
H17 -0.00021 -0.00023 0.00003
H18 -0.00455 0.00009 0.00012
H19 -0.00072 0.00044 0.00018
H20 0.00068 -0.00089 0.00027
H21 0.00910 -0.00029 0.00202
H22 0.00052 0.00054 -0.00123
H23 -0.00056 -0.00005 0.00062
H24 -0.00218 0.00059 -0.00317
H25 0.00036 -0.00029 0.00151
H26 0.00022 0.00012 0.00072
H27 -0.00348 -0.00050 0.00252
Mg1 0.00481 0.00006 -0.00032
Mg2 -0.00096 -0.00712 0.01229
Mg3 -0.00020 0.00664 -0.01160
Mg4 0.03282 0.00094 0.00065
Mg5 -0.15854 -0.00131 0.00198
Mg6 0.03411 -0.00151 -0.00087
Mg7 -0.00079 0.00019 -0.00622
Mg8 -0.00218 -0.00079 0.00436
Mg9 0.00309 0.00042 -0.00017
K1 0.00109 -0.00142 -0.00091
Rb1 -0.00068 0.00134 0.00107
Rb2 -0.00056 0.00002 -0.00041
Rb3 -0.00010 0.00002 -0.00226
Rb4 0.00062 0.00125 0.00018
Au1 -0.00001 0.00014 0.00043
Au2 -0.00090 0.00063 0.00010
Au3 0.00005 0.00019 -0.00045
Au4 0.00004 -0.00003 -0.00002

Mg5 moved by -0.01500 0.00001 0.00000; energy -85063.404634
H1 0.00300 -0.00102 0.00261
H2 0.00016 -0.00079 0.00012
H3 0.00184 -0.00071 0.00173
H4 -0.01114 0.00022 0.00028
H5 0.00052 -0.00023 -0.00053
H6 -0.00247 -0.00013 -0.00052
H7 0.00291 0.00112 -0.00213
H8 -0.00003 -0.00003 -0.00097
H9 0.00170 0.00138 -0.00145
H10 -0.03348 -0.01595 -0.00363
H11 -0.00046 -0.00063 -0.00032
H12 -0.01396 0.00334 0.00076
H13 -0.02792 0.01151 0.00386
H14 -0.00001 0.00040 0.00047
H15 -0.01262 -0.00133 -0.00129
H16 0.00558 0.00021 0.00018
H17 0.00024 -0.00068 -0.00070
H18 0.00400 -0.00001 -0.00011
H19 0.00078 0.00020 0.00042
H20 0.00019 0.00013 -0.00147
H21 -0.00970 -0.00007 -0.00272
H22 -0.00017 0.00017 0.00150
H23 0.00017 0.00014 0.00083
H24 0.00219 -0.00021 0.00310
H25 -0.00050 0.00005 -0.00092
H26 -0.00042 -0.00002 -0.00022
H27 0.00320 0.00051 -0.00334
Mg1 -0.00489 -0.00033 -0.00031
Mg2 0.00060 0.00703 -0.01168
Mg3 0.00042 -0.00651 0.01205
Mg4 -0.03336 -0.00155 -0.00137
Mg5 0.15836 0.00258 -0.00112
Mg6 -0.03332 0.00017 0.00004
Mg7 0.00197 -0.00056 0.00634
Mg8 0.00048 0.00071 -0.00432
Mg9 -0.00348 -0.00021 0.00023
K1 -0.00153 0.00072 0.00168
Rb1 0.00111 -0.00082 -0.00152
Rb2 0.00068 0.00070 0.00036
Rb3 -0.00034 0.00097 0.00305
Rb4 -0.00070 -0.00066 -0.00034
Au1 0.00079 -0.00004 0.00016
Au2 -0.00078 0.00009 0.00078
Au3 0.00037 0.00055 0.00055
Au4 -0.00002 -0.00040 -0.00013

Mg5 moved by -0.00060 0.01499 -0.00001; energy -85063.405097
H1 0.00146 0.00217 0.00182
H2 0.00046 -0.00064 -0.00033
H3 0.00138 -0.00030 0.00138
H4 -0.00048 0.00975 -0.00270
H5 0.00051 -0.00003 -0.00040
H6 -0.00032 -0.00150 0.00150
H7 -0.00116 0.00230 0.00132
H8 0.00051 -0.00066 -0.00062
H9 -0.00082 -0.00045 0.00129
H10 0.01762 0.02365 0.00388
H11 0.00006 -0.00186 -0.00144
H12 -0.00562 0.01642 -0.00049
H13 -0.01584 0.02201 0.00478
H14 -0.00021 0.00007 0.00056
H15 0.00356 0.01539 -0.00019
H16 0.00044 0.00160 0.00043
H17 0.00001 -0.00095 -0.00074
H18 -0.00031 0.00142 0.00035
H19 0.00009 0.00076 0.00221
H20 0.00038 -0.00048 -0.00033
H21 -0.00076 0.00570 0.00035
H22 0.00074 0.00022 0.00189
H23 -0.00002 -0.00043 0.00032
H24 0.00090 0.00198 0.00144
H25 -0.00082 -0.00014 0.00200
H26 -0.00032 -0.00005 -0.00009
H27 -0.00051 0.00185 0.00034
Mg1 -0.00028 0.00017 -0.00172
Mg2 -0.00722 0.00762 -0.01137
Mg3 0.00729 0.00725 -0.01073
Mg4 -0.00121 -0.01351 -0.00109
Mg5 0.00418 -0.09637 0.00687
Mg6 -0.00162 -0.01425 -0.00162
Mg7 0.00189 -0.00207 -0.00356
Mg8 -0.00191 -0.00103 -0.00455
Mg9 -0.00051 0.00044 -0.00189
K1 -0.00118 0.00123 0.00169
Rb1 0.00150 0.00308 0.00306
Rb2 -0.00136 0.00479 0.00053
Rb3 -0.00082 -0.00021 0.00285
Rb4 0.00103 0.00260 0.00047
Au1 0.00030 -0.00026 0.00032
Au2 -0.00105 0.00117 0.00188
Au3 0.00042 0.00088 0.00013
Au4 -0.00039 0.00068 0.00022

Mg5 moved by 0.00060 -0.01499 0.00001; energy -85063.405098
H1 -0.00163 -0.00190 -0.00134
H2 0.00034 -0.00031 -0.00093
H3 -0.00092 0.00131 -0.00079
H4 0.00081 -0.00948 0.00291
H5 0.00048 -0.00055 -0.00087
H6 -0.00013 0.00152 -0.00210
H7 0.00124 -0.00235 -0.00099
H8 0.00041 0.00134 -0.00021
H9 0.00089 0.00056 -0.00093
H10 -0.01864 -0.02422 -0.00402
H11 -0.00022 0.00040 0.00054
H12 0.00508 -0.01595 -0.00002
H13 0.01693 -0.02324 -0.00473
H14 -0.00032 0.00054 0.00031
H15 -0.00305 -0.01456 0.00011
H16 -0.00005 -0.00130 -0.00017
H17 0.00001 0.00005 0.00006
H18 -0.00023 -0.00133 -0.00034
H19 -0.00003 -0.00012 -0.00162
H20 0.00049 -0.00029 -0.00088
H21 0.00020 -0.00605 -0.00103
H22 -0.00038 0.00050 -0.00159
H23 -0.00038 0.00055 0.00115
H24 -0.00084 -0.00163 -0.00145
H25 0.00068 -0.00009 -0.00138
H26 0.00012 0.00016 0.00059
H27 0.00017 -0.00184 -0.00110
Mg1 0.00020 -0.00049 0.00110
Mg2 0.00668 -0.00776 0.01186
Mg3 -0.00688 -0.00718 0.01107
Mg4 0.00176 0.01295 0.00043
Mg5 -0.00454 0.09603 -0.00570
Mg6 0.00131 0.01295 0.00083
Mg7 -0.00073 0.00176 0.00358
Mg8 0.00026 0.00101 0.00458
Mg9 0.00011 -0.00024 0.00191
K1 0.00072 -0.00193 -0.00092
Rb1 -0.00102 -0.00255 -0.00346
Rb2 0.00154 -0.00413 -0.00058
Rb3 0.00040 0.00122 -0.00205
Rb4 -0.00114 -0.00202 -0.00064
Au1 0.00048 0.00035 0.00028
Au2 -0.00062 -0.00043 -0.00103
Au3 0.00000 -0.00014 -0.00004
Au4 0.00043 -0.00112 -0.00038

Mg5 moved by -0.00682 -0.00434 0.01264; energy -85063.404979
H1 -0.00063 -0.00031 0.00114
H2 -0.00029 -0.00081 -0.00106
H3 0.00017 0.00043 0.00057
H4 -0.00491 -0.00462 0.01642
H5 0.00028 -0.00039 -0.00127
H6 -0.00120 0.00431 -0.00035
H7 0.00318 0.00052 -0.00085
H8 0.00018 0.00103 0.00121
H9 0.00167 0.00123 -0.00124
H10 -0.01717 -0.01107 0.00410
H11 -0.00024 -0.00079 -0.00075
H12 -0.00617 -0.00248 0.00819
H13 -0.01282 0.00274 0.00868
H14 -0.00019 0.00010 0.00034
H15 -0.00535 -0.00423 0.00752
H16 0.00277 -0.00022 0.00064
H17 -0.00014 -0.00086 -0.00105
H18 0.00180 -0.00031 0.00046
H19 0.00078 0.00120 -0.00479
H20 0.00101 -0.00055 -0.00192
H21 -0.00425 -0.00014 0.02260
H22 -0.00190 0.00097 -0.00172
H23 0.00010 -0.00004 0.00025
H24 -0.00198 0.00000 0.00143
H25 0.00186 0.00099 -0.00309
H26 0.00035 -0.00101 -0.00114
H27 0.00309 -0.00010 -0.00179
Mg1 -0.00224 -0.00127 0.00235
Mg2 0.01216 -0.00842 -0.00003
Mg3 -0.01148 -0.01429 0.01052
Mg4 -0.01404 0.00248 -0.00459
Mg5 0.07340 0.03360 -0.08188
Mg6 -0.01507 0.00295 -0.00452
Mg7 -0.00761 -0.00214 0.01254
Mg8 0.00677 -0.00403 0.00573
Mg9 -0.00126 -0.00075 0.00347
K1 -0.00130 -0.00016 0.00045
Rb1 0.00192 0.00151 -0.00061
Rb2 0.00055 -0.00037 -0.00059
Rb3 -0.00318 0.00272 0.00466
Rb4 -0.00025 -0.00034 -0.00060
Au1 0.00064 0.00070 0.00025
Au2 -0.00017 0.00243 -0.00120
Au3 0.00125 0.00057 0.00093
Au4 -0.00011 -0.00075 0.00059

Mg5 moved by 0.00682 0.00434 -0.01264; energy -85063.404973
H1 0.00045 0.00057 -0.00067
H2 0.00109 -0.00014 -0.00020
H3 0.00028 0.00057 0.00002
H4 0.00527 0.00565 -0.01789
H5 0.00072 -0.00018 0.00001
H6 0.00076 -0.00430 -0.00029
H7 -0.00316 -0.00060 0.00118
H8 0.00073 -0.00033 -0.00200
H9 -0.00160 -0.00113 0.00159
H10 0.01694 0.01076 -0.00432
H11 0.00008 -0.00068 -0.00017
H12 0.00658 0.00221 -0.00873
H13 0.01281 -0.00350 -0.00823
H14 -0.00034 0.00051 0.00053
H15 0.00547 0.00477 -0.00761
H16 -0.00238 0.00053 -0.00038
H17 0.00016 -0.00004 0.00037
H18 -0.00235 0.00040 -0.00045
H19 -0.00073 -0.00056 0.00538
H20 -0.00014 -0.00022 0.00070
H21 0.00387 -0.00022 -0.02121
H22 0.00225 -0.00026 0.00201
H23 -0.00048 0.00013 0.00121
H24 0.00204 0.00036 -0.00144
H25 -0.00199 -0.00123 0.00368
H26 -0.00054 0.00110 0.00162
H27 -0.00334 0.00011 0.00100
Mg1 0.00219 0.00099 -0.00298
Mg2 -0.01260 0.00827 0.00067
Mg3 0.01191 0.01468 -0.01025
Mg4 0.01440 -0.00300 0.00376
Mg5 -0.07429 -0.03459 0.08213
Mg6 0.01495 -0.00429 0.00387
Mg7 0.00874 0.00179 -0.01219
Mg8 -0.00842 0.00398 -0.00568
Mg9 0.00082 0.00096 -0.00342
K1 0.00085 -0.00054 0.00031
Rb1 -0.00147 -0.00101 0.00016
Rb2 -0.00043 0.00110 0.00054
Rb3 0.00278 -0.00176 -0.00392
Rb4 0.00018 0.00094 0.00043
Au1 0.00014 -0.00061 0.00034
Au2 -0.00152 -0.00167 0.00204
Au3 -0.00083 0.00017 -0.00082
Au4 0.00015 0.00032 -0.00074

Mg6 moved by 0.01500 -0.00001 0.00000; energy -85063.404634
H1 -0.00295 -0.00104 0.00262
H2 0.00042 -0.00061 0.00006
H3 -0.00136 -0.00071 0.00167
H4 -0.00275 0.00133 -0.00210
H5 0.00057 -0.00041 -0.00099
H6 -0.00167 0.00124 -0.00190
H7 0.01085 0.00016 0.00024
H8 0.00000 0.00040 -0.00068
H9 0.00250 0.00015 -0.00019
H10 -0.00545 0.00006 -0.00006
H11 -0.00025 -0.00121 -0.00112
H12 -0.00405 -0.00023 -0.00020
H13 0.02977 0.01247 0.00438
H14 -0.00001 0.00041 0.00013
H15 0.01169 -0.00107 -0.00147
H16 0.02931 -0.01165 -0.00355
H17 0.00041 -0.00008 0.00004
H18 0.01609 0.00542 0.00151
H19 0.00030 0.00016 0.00152
H20 0.00017 0.00007 -0.00056
H21 -0.00272 -0.00080 0.00297
H22 -0.00047 0.00021 0.00039
H23 0.00014 -0.00026 -0.00009
H24 0.00892 0.00135 -0.00185
H25 0.00026 0.00013 -0.00099
H26 -0.00043 0.00034 0.00047
H27 -0.00340 0.00051 -0.00358
Mg1 -0.00110 0.00668 -0.01161
Mg2 0.00452 -0.00032 0.00027
Mg3 -0.00033 -0.00623 0.01153
Mg4 0.03617 -0.00079 -0.00170
Mg5 0.03302 -0.00011 0.00027
Mg6 -0.15806 -0.00634 -0.00265
Mg7 0.00415 -0.00053 0.00032
Mg8 -0.00198 0.00100 -0.00398
Mg9 -0.00207 -0.00074 0.00547
K1 0.00106 0.00078 0.00146
Rb1 -0.00015 -0.00090 -0.00160
Rb2 -0.00102 0.00056 0.00043
Rb3 -0.00093 0.00137 0.00325
Rb4 0.00121 -0.00062 -0.00031
Au1 0.00063 -0.00013 0.00086
Au2 -0.00101 -0.00026 0.00083
Au3 0.00008 0.00002 -0.00014
Au4 -0.00010 0.00024 0.00064

Mg6 moved by -0.01500 0.00001 0.00000; energy -85063.404637
H1 0.00274 0.00128 -0.00212
H2 0.00038 -0.00034 -0.00131
H3 0.00181 0.00170 -0.00108
H4 0.00311 -0.00111 0.00240
H5 0.00043 -0.00016 -0.00027
H6 0.00122 -0.00124 0.00125
H7 -0.01078 -0.00031 0.00032
H8 0.00091 0.00030 -0.00013
H9 -0.00242 -0.00004 0.00055
H10 0.00548 -0.00015 0.00012
H11 0.00009 -0.00027 0.00020
H12 0.00434 0.00003 -0.00030
H13 -0.03143 -0.01441 -0.00445
H14 -0.00052 0.00020 0.00075
H15 -0.01260 0.00201 0.00140
H16 -0.02751 0.01075 0.00348
H17 -0.00039 -0.00083 -0.00073
H18 -0.01569 -0.00452 -0.00147
H19 -0.00023 0.00050 -0.00096
H20 0.00070 -0.00084 -0.00065
H21 0.00221 0.00044 -0.00346
H22 0.00082 0.00050 -0.00007
H23 -0.00053 0.00036 0.00155
H24 -0.00884 -0.00094 0.00156
H25 -0.00040 -0.00036 0.00158
H26 0.00023 -0.00026 0.00002
H27 0.00301 -0.00049 0.00274
Mg1 0.00099 -0.00689 0.01095
Mg2 -0.00488 0.00017 0.00039
Mg3 0.00059 0.00635 -0.01107
Mg4 -0.03468 0.00021 0.00097
Mg5 -0.03441 0.00010 -0.00037
Mg6 0.15779 0.00603 0.00284
Mg7 -0.00301 0.00016 -0.00023
Mg8 0.00036 -0.00110 0.00402
Mg9 0.00163 0.00094 -0.00539
K1 -0.00150 -0.00147 -0.00068
Rb1 0.00060 0.00141 0.00116
Rb2 0.00115 0.00017 -0.00047
Rb3 0.00051 -0.00038 -0.00245
Rb4 -0.00128 0.00122 0.00015
Au1 0.00016 0.00022 -0.00027
Au2 -0.00067 0.00099 0.00006
Au3 0.00035 0.00072 0.00024
Au4 0.00013 -0.00066 -0.00079

Mg6 moved by -0.00060 0.01499 -0.00001; energy -85063.405084
H1 -0.00166 0.00231 0.00163
H2 0.00010 -0.00078 -0.00039
H3 -0.00083 -0.00010 0.00126
H4 0.00178 0.00245 0.00166
H5 0.00056 -0.00036 -0.00052
H6 0.00082 -0.00058 0.00096
H7 -0.00024 0.00923 -0.00255
H8 0.00036 -0.00008 -0.00029
H9 -0.00004 -0.00177 0.00191
H10 0.00017 0.00157 0.00028
H11 -0.00008 -0.00131 -0.00085
H12 0.00027 0.00129 -0.00003
H13 0.01419 0.02121 0.00510
H14 -0.00027 -0.00060 0.00035
H15 -0.00466 0.01511 0.00085
H16 -0.01626 0.02246 0.00437
H17 -0.00009 -0.00154 -0.00124
H18 0.00683 0.01777 0.00027
H19 -0.00066 0.00021 0.00201
H20 0.00038 -0.00059 -0.00081
H21 -0.00065 0.00199 -0.00017
H22 0.00034 0.00045 0.00288
H23 0.00001 0.00015 0.00029
H24 0.00022 0.00704 -0.00350
H25 0.00074 -0.00030 0.00209
H26 -0.00025 -0.00052 -0.00017
H27 0.00063 0.00210 0.00046
Mg1 0.00702 0.00741 -0.01067
Mg2 -0.00036 0.00019 -0.00131
Mg3 -0.00672 0.00757 -0.01120
Mg4 -0.00070 -0.01377 -0.00103
Mg5 -0.00234 -0.01363 -0.00087
Mg6 -0.00009 -0.09768 0.00790
Mg7 0.00032 0.00007 -0.00189
Mg8 0.00179 -0.00022 -0.00430
Mg9 -0.00273 -0.00145 -0.00371
K1 0.00062 0.00117 0.00158
Rb1 -0.00094 0.00246 0.00234
Rb2 0.00175 0.00612 0.00074
Rb3 0.00103 -0.00018 0.00403
Rb4 -0.00063 0.00239 0.00041
Au1 0.00060 0.00000 0.00053
Au2 -0.00080 0.00098 0.00137
Au3 0.00068 0.00128 0.00026
Au4 -0.00021 0.00051 -0.00001

Mg6 moved by 0.00060 -0.01499 0.00001; energy -85063.405106
H1 0.00150 -0.00204 -0.00115
H2 0.00071 -0.00016 -0.00087
H3 0.00128 0.00111 -0.00067
H4 -0.00145 -0.00219 -0.00137
H5 0.00043 -0.00022 -0.00075
H6 -0.00126 0.00062 -0.00161
H7 0.00031 -0.00924 0.00276
H8 0.00055 0.00077 -0.00052
H9 0.00011 0.00187 -0.00150
H10 -0.00013 -0.00167 -0.00022
H11 -0.00007 -0.00016 -0.00007
H12 0.00002 -0.00148 -0.00046
H13 -0.01509 -0.02222 -0.00496
H14 -0.00027 0.00121 0.00051
H15 0.00373 -0.01410 -0.00093
H16 0.01786 -0.02281 -0.00438
H17 0.00011 0.00065 0.00059
H18 -0.00660 -0.01709 -0.00025
H19 0.00072 0.00045 -0.00143
H20 0.00050 -0.00018 -0.00039
H21 0.00007 -0.00235 -0.00025
H22 0.00002 0.00026 -0.00257
H23 -0.00040 -0.00004 0.00116
H24 -0.00018 -0.00661 0.00337
H25 -0.00088 0.00006 -0.00148
H26 0.00005 0.00062 0.00068
H27 -0.00095 -0.00209 -0.00123
Mg1 -0.00694 -0.00767 0.00989
Mg2 -0.00002 -0.00039 0.00197
Mg3 0.00680 -0.00748 0.01153
Mg4 0.00100 0.01322 0.00037
Mg5 0.00205 0.01363 0.00083
Mg6 -0.00030 0.09583 -0.00765
Mg7 0.00082 -0.00042 0.00193
Mg8 -0.00343 0.00018 0.00432
Mg9 0.00231 0.00168 0.00371
K1 -0.00105 -0.00187 -0.00081
Rb1 0.00135 -0.00194 -0.00276
Rb2 -0.00168 -0.00550 -0.00081
Rb3 -0.00147 0.00120 -0.00323
Rb4 0.00057 -0.00179 -0.00057
Au1 0.00018 0.00011 0.00006
Au2 -0.00088 -0.00027 -0.00048
Au3 -0.00026 -0.00056 -0.00017
Au4 0.00024 -0.00093 -0.00014

Mg6 moved by -0.00682 -0.00434 0.01264; energy -85063.405009
H1 0.00332 0.00077 -0.00091
H2 0.00107 0.00025 -0.00115
H3 0.00178 0.00147 -0.00068
H4 -0.00045 -0.00038 0.00119
H5 -0.00019 0.00100 -0.00118
H6 -0.00056 0.00002 -0.00034
H7 -0.00492 -0.00402 0.01448
H8 0.00084 0.00052 0.00017
H9 -0.00125 0.00422 0.00068
H10 0.00234 -0.00033 0.00060
H11 0.00015 -0.00095 -0.00091
H12 0.00214 -0.00030 0.00047
H13 -0.01416 -0.00878 0.00505
H14 -0.00025 0.00044 0.00112
H15 -0.00536 -0.00267 0.00833
H16 -0.01169 0.00176 0.00810
H17 -0.00016 -0.00070 -0.00083
H18 -0.00799 -0.00634 0.00687
H19 0.00178 0.00122 -0.00284
H20 0.00072 -0.00021 -0.00069
H21 0.00403 -0.00030 -0.00140
H22 -0.00002 0.00091 -0.00614
H23 -0.00079 -0.00113 -0.00027
H24 -0.00405 -0.00514 0.02438
H25 -0.00244 0.00093 -0.00193
H26 -0.00007 -0.00030 -0.00051
H27 -0.00105 -0.00062 0.00103
Mg1 -0.01083 -0.01416 0.00897
Mg2 -0.00232 -0.00096 0.00315
Mg3 0.01164 -0.00778 -0.00061
Mg4 -0.01673 0.00295 -0.00400
Mg5 -0.01570 0.00298 -0.00478
Mg6 0.07096 0.03635 -0.07743
Mg7 -0.00144 -0.00079 0.00338
Mg8 -0.00870 -0.00391 0.00949
Mg9 0.01022 -0.00042 0.00723
K1 -0.00045 -0.00103 -0.00055
Rb1 -0.00081 0.00219 0.00053
Rb2 0.00041 -0.00105 -0.00124
Rb3 0.00280 0.00280 0.00376
Rb4 -0.00077 0.00040 -0.00020
Au1 -0.00025 0.00058 -0.00082
Au2 -0.00055 0.00075 -0.00099
Au3 0.00046 0.00006 0.00082
Au4 -0.00073 -0.00030 0.00059

Mg6 moved by 0.00682 0.00434 -0.01264; energy -85063.405012
H1 -0.00355 -0.00054 0.00140
H2 -0.00026 -0.00119 -0.00011
H3 -0.00132 -0.00048 0.00126
H4 0.00077 0.00063 -0.00091
H5 0.00119 -0.00157 -0.00008
H6 0.00011 0.00001 -0.00031
H7 0.00498 0.00474 -0.01578
H8 0.00008 0.00019 -0.00097
H9 0.00134 -0.00413 -0.00032
H10 -0.00231 0.00024 -0.00053
H11 -0.00031 -0.00052 -0.00001
H12 -0.00186 0.00010 -0.00097
H13 0.01402 0.00806 -0.00486
H14 -0.00028 0.00017 -0.00025
H15 0.00534 0.00289 -0.00844
H16 0.01204 -0.00151 -0.00773
H17 0.00018 -0.00021 0.00015
H18 0.00773 0.00672 -0.00683
H19 -0.00171 -0.00056 0.00340
H20 0.00016 -0.00056 -0.00051
H21 -0.00451 -0.00007 0.00094
H22 0.00037 -0.00021 0.00646
H23 0.00040 0.00122 0.00171
H24 0.00402 0.00498 -0.02217
H25 0.00231 -0.00117 0.00254
H26 -0.00012 0.00038 0.00100
H27 0.00073 0.00063 -0.00180
Mg1 0.01092 0.01422 -0.00979
Mg2 0.00198 0.00079 -0.00249
Mg3 -0.01147 0.00784 0.00110
Mg4 0.01729 -0.00353 0.00351
Mg5 0.01520 -0.00292 0.00456
Mg6 -0.07148 -0.03834 0.07625
Mg7 0.00254 0.00043 -0.00331
Mg8 0.00706 0.00380 -0.00934
Mg9 -0.01061 0.00061 -0.00716
K1 0.00000 0.00033 0.00132
Rb1 0.00125 -0.00166 -0.00097
Rb2 -0.00029 0.00177 0.00118
Rb3 -0.00326 -0.00182 -0.00298
Rb4 0.00070 0.00019 0.00004
Au1 0.00103 -0.00047 0.00140
Au2 -0.00113 -0.00003 0.00187
Au3 -0.00003 0.00067 -0.00072
Au4 0.00075 -0.00013 -0.00074

Mg7 moved by 0.01500 -0.00001 0.00000; energy -85063.404822
H1 -0.00108 0.00120 -0.00159
H2 0.00010 -0.00300 -0.00232
H3 -0.00067 0.00026 -0.00138
H4 -0.00101 -0.00073 0.00217
H5 -0.00055 -0.00172 -0.00129
H6 -0.00153 0.00054 0.00157
H7 0.00196 -0.00014 0.00054
H8 0.00128 0.00250 0.00200
H9 0.00229 0.00011 0.00013
H10 0.00294 -0.00014 -0.00008
H11 0.00009 -0.00038 0.00043
H12 0.00208 0.00029 -0.00032
H13 -0.00125 0.00002 0.00198
H14 -0.00006 -0.00017 -0.00023
H15 -0.00122 -0.00099 0.00200
H16 -0.00120 -0.00021 -0.00168
H17 -0.00091 0.00028 0.00115
H18 -0.00138 0.00133 -0.00191
H19 0.01848 0.00102 0.00679
H20 0.00636 -0.00305 -0.00254
H21 0.01795 0.00463 -0.00540
H22 -0.00390 0.00025 0.00004
H23 -0.00071 0.00140 0.00140
H24 -0.00438 0.00006 0.00019
H25 0.01697 0.00126 -0.00476
H26 0.00124 -0.00253 0.00099
H27 0.01720 -0.00138 0.00399
Mg1 -0.00186 -0.00129 0.00881
Mg2 0.00301 -0.00038 0.00049
Mg3 -0.00111 0.00008 -0.01000
Mg4 -0.00127 -0.00193 0.01000
Mg5 -0.00158 0.00127 -0.01003
Mg6 0.00348 -0.00075 -0.00085
Mg7 -0.13368 0.00410 0.00129
Mg8 0.03428 -0.00971 -0.00017
Mg9 0.02808 -0.00004 -0.00062
K1 -0.00086 -0.00239 0.00097
Rb1 0.00173 0.00187 -0.00012
Rb2 0.00062 0.00031 -0.00082
Rb3 -0.00106 0.00275 0.00000
Rb4 -0.00046 0.00089 0.00010
Au1 -0.00018 0.00027 0.00125
Au2 -0.00090 0.00426 0.00152
Au3 0.00328 0.00033 -0.00242
Au4 -0.00059 -0.00030 -0.00124

Mg7 moved by -0.01500 0.00001 0.00000; energy -85063.404807
H1 0.00091 -0.00094 0.00208
H2 0.00072 0.00203 0.00105
H3 0.00113 0.00075 0.00198
H4 0.00134 0.00097 -0.00187
H5 0.00155 0.00116 0.00003
H6 0.00108 -0.00052 -0.00221
H7 -0.00189 0.00008 -0.00021
H8 -0.00038 -0.00176 -0.00279
H9 -0.00221 -0.00001 0.00023
H10 -0.00290 0.00004 0.00014
H11 -0.00025 -0.00109 -0.00135
H12 -0.00179 -0.00049 -0.00016
H13 0.00120 -0.00067 -0.00161
H14 -0.00047 0.00078 0.00111
H15 0.00109 0.00127 -0.00208
H16 0.00159 0.00052 0.00194
H17 0.00094 -0.00116 -0.00181
H18 0.00084 -0.00124 0.00192
H19 -0.01739 -0.00035 -0.00534
H20 -0.00549 0.00235 0.00136
H21 -0.01734 -0.00463 0.00417
H22 0.00426 0.00045 0.00025
H23 0.00033 -0.00130 0.00006
H24 0.00445 0.00029 -0.00021
H25 -0.01820 -0.00164 0.00625
H26 -0.00136 0.00241 -0.00051
H27 -0.01875 0.00164 -0.00561
Mg1 0.00179 0.00099 -0.00944
Mg2 -0.00338 0.00019 0.00017
Mg3 0.00134 -0.00005 0.01050
Mg4 0.00169 0.00140 -0.01067
Mg5 0.00118 -0.00124 0.01000
Mg6 -0.00368 -0.00053 0.00008
Mg7 0.13444 -0.00461 -0.00136
Mg8 -0.03487 0.00941 0.00021
Mg9 -0.02925 0.00028 0.00067
K1 0.00042 0.00170 -0.00020
Rb1 -0.00128 -0.00135 -0.00032
Rb2 -0.00049 0.00041 0.00077
Rb3 0.00064 -0.00175 0.00080
Rb4 0.00038 -0.00030 -0.00026
Au1 0.00097 -0.00018 -0.00066
Au2 -0.00069 -0.00353 -0.00064
Au3 -0.00286 0.00036 0.00248
Au4 0.00062 -0.00013 0.00109

Mg7 moved by -0.00060 0.01499 -0.00001; energy -85063.405291
H1 -0.00001 0.00045 0.00065
H2 0.00380 -0.00004 -0.00050
H3 0.00003 0.00066 0.00053
H4 -0.00018 0.00029 0.00075
H5 0.00046 0.00023 -0.00053
H6 -0.00023 0.00017 -0.00024
H7 0.00006 0.00041 0.00175
H8 0.00064 -0.00305 -0.00086
H9 0.00007 0.00108 -0.00044
H10 -0.00026 0.00150 -0.00080
H11 0.00003 -0.00112 -0.00075
H12 -0.00002 -0.00007 0.00164
H13 0.00002 0.00011 0.00054
H14 -0.00015 -0.00014 0.00016
H15 -0.00035 0.00028 0.00040
H16 0.00025 0.00007 0.00028
H17 -0.00134 -0.00423 -0.00662
H18 0.00010 0.00004 0.00053
H19 0.00042 0.00640 0.00102
H20 0.00536 0.01123 0.00259
H21 0.00280 0.00839 -0.00373
H22 0.00021 0.00110 0.00033
H23 0.00052 0.00030 0.00071
H24 0.00014 0.00129 -0.00022
H25 0.00049 0.00659 -0.00100
H26 -0.00381 0.02282 -0.00271
H27 -0.00346 0.00657 -0.00347
Mg1 -0.00007 -0.00175 -0.00133
Mg2 0.00015 0.00014 -0.00071
Mg3 -0.00052 -0.00144 -0.00080
Mg4 0.00042 -0.00149 -0.00251
Mg5 0.00022 -0.00194 -0.00238
Mg6 -0.00058 -0.00041 -0.00119
Mg7 0.01028 -0.07008 0.00508
Mg8 -0.01061 -0.00762 0.00005
Mg9 -0.00155 -0.00554 0.00162
K1 -0.00125 0.00282 -0.00108
Rb1 0.00181 0.00284 -0.00122
Rb2 -0.00154 0.00080 0.00259
Rb3 0.00102 0.00552 -0.00263
Rb4 0.00155 0.00070 0.00232
Au1 0.00042 0.00008 0.00025
Au2 -0.00763 0.01210 0.00207
Au3 0.00253 0.00390 0.00964
Au4 -0.00025 0.00004 0.00023

Mg7 moved by 0.00060 -0.01499 0.00001; energy -85063.405299
H1 -0.00016 -0.00019 -0.00016
H2 -0.00307 -0.00093 -0.00078
H3 0.00043 0.00034 0.00007
H4 0.00050 -0.00005 -0.00044
H5 0.00053 -0.00082 -0.00074
H6 -0.00022 -0.00014 -0.00040
H7 0.00001 -0.00048 -0.00143
H8 0.00026 0.00363 -0.00006
H9 0.00000 -0.00096 0.00081
H10 0.00031 -0.00162 0.00084
H11 -0.00018 -0.00035 -0.00017
H12 0.00031 -0.00013 -0.00210
H13 -0.00006 -0.00076 -0.00019
H14 -0.00038 0.00075 0.00071
H15 0.00023 0.00001 -0.00049
H16 0.00013 0.00022 -0.00004
H17 0.00137 0.00329 0.00598
H18 -0.00065 0.00006 -0.00052
H19 -0.00055 -0.00575 -0.00059
H20 -0.00471 -0.01289 -0.00411
H21 -0.00342 -0.00885 0.00332
H22 0.00015 -0.00039 -0.00004
H23 -0.00091 -0.00019 0.00076
H24 -0.00008 -0.00094 0.00020
H25 -0.00046 -0.00677 0.00150
H26 0.00337 -0.02064 0.00344
H27 0.00323 -0.00662 0.00273
Mg1 -0.00001 0.00145 0.00067
Mg2 -0.00052 -0.00032 0.00137
Mg3 0.00076 0.00146 0.00126
Mg4 0.00001 0.00093 0.00190
Mg5 -0.00064 0.00195 0.00238
Mg6 0.00039 -0.00087 0.00043
Mg7 -0.00911 0.06933 -0.00444
Mg8 0.00889 0.00770 -0.00002
Mg9 0.00126 0.00573 -0.00160
K1 0.00078 -0.00350 0.00182
Rb1 -0.00134 -0.00232 0.00076
Rb2 0.00166 -0.00009 -0.00265
Rb3 -0.00150 -0.00458 0.00347
Rb4 -0.00163 -0.00011 -0.00248
Au1 0.00036 0.00001 0.00035
Au2 0.00646 -0.01223 -0.00137
Au3 -0.00213 -0.00290 -0.00959
Au4 0.00028 -0.00046 -0.00039

Mg7 moved by -0.00682 -0.00434 0.01264; energy -85063.405164
H1 -0.00085 0.00089 -0.00083
H2 0.00058 0.00033 0.00023
H3 -0.00026 0.00078 -0.00046
H4 0.00210 0.00165 -0.00299
H5 0.00131 0.00093 0.00071
H6 0.00135 -0.00040 -0.00256
H7 -0.00081 0.00169 -0.00395
H8 0.00050 0.00202 -0.00263
H9 -0.00091 -0.00089 -0.00197
H10 -0.00129 -0.00082 -0.00366
H11 -0.00010 -0.00068 -0.00064
H12 -0.00067 0.00169 -0.00337
H13 0.00153 -0.00036 -0.00192
H14 -0.00043 0.00085 0.00102
H15 0.00159 0.00173 -0.00300
H16 -0.00036 0.00045 -0.00050
H17 0.00106 0.00124 0.00095
H18 -0.00093 0.00065 -0.00105
H19 -0.00181 -0.00113 0.01187
H20 -0.00234 -0.00073 0.00251
H21 -0.01300 -0.00806 0.01491
H22 0.00109 0.00058 0.00070
H23 -0.00016 -0.00023 0.00146
H24 0.00280 -0.00035 0.00046
H25 -0.01572 -0.00464 0.01739
H26 0.00051 -0.00440 0.00301
H27 -0.00158 -0.00316 0.01113
Mg1 0.00453 -0.00052 0.00361
Mg2 -0.00187 -0.00131 0.00318
Mg3 -0.00256 -0.00088 0.01312
Mg4 0.00487 -0.00211 0.00270
Mg5 -0.00488 -0.00320 0.01365
Mg6 -0.00139 -0.00227 0.00301
Mg7 0.06142 0.02184 -0.06297
Mg8 -0.01394 0.00660 -0.00986
Mg9 -0.01414 0.00274 -0.01010
K1 0.00068 -0.00139 0.00043
Rb1 -0.00106 -0.00147 -0.00054
Rb2 -0.00008 0.00108 0.00021
Rb3 -0.00100 -0.00439 0.00199
Rb4 0.00019 0.00119 0.00004
Au1 0.00085 -0.00059 -0.00045
Au2 -0.00246 -0.00255 0.00616
Au3 -0.00261 -0.00181 -0.00110
Au4 0.00026 -0.00058 0.00011

Mg7 moved by 0.00682 0.00434 -0.01264; energy -85063.405171
H1 0.00069 -0.00064 0.00134
H2 0.00025 -0.00128 -0.00149
H3 0.00072 0.00022 0.00106
H4 -0.00179 -0.00142 0.00331
H5 -0.00031 -0.00150 -0.00197
H6 -0.00181 0.00041 0.00193
H7 0.00088 -0.00173 0.00420
H8 0.00042 -0.00133 0.00182
H9 0.00097 0.00097 0.00230
H10 0.00136 0.00074 0.00380
H11 -0.00006 -0.00079 -0.00027
H12 0.00097 -0.00192 0.00293
H13 -0.00158 -0.00029 0.00227
H14 -0.00010 -0.00024 -0.00015
H15 -0.00171 -0.00144 0.00290
H16 0.00075 -0.00014 0.00074
H17 -0.00103 -0.00213 -0.00159
H18 0.00037 -0.00055 0.00104
H19 0.00182 0.00183 -0.01140
H20 0.00325 0.00004 -0.00368
H21 0.01414 0.00822 -0.01651
H22 -0.00073 0.00013 -0.00040
H23 -0.00023 0.00034 0.00001
H24 -0.00274 0.00071 -0.00049
H25 0.01379 0.00420 -0.01540
H26 -0.00071 0.00434 -0.00246
H27 0.00132 0.00314 -0.01177
Mg1 -0.00451 0.00025 -0.00419
Mg2 0.00150 0.00115 -0.00257
Mg3 0.00266 0.00092 -0.01253
Mg4 -0.00455 0.00158 -0.00337
Mg5 0.00468 0.00328 -0.01386
Mg6 0.00120 0.00096 -0.00373
Mg7 -0.06020 -0.02253 0.06268
Mg8 0.01230 -0.00671 0.00994
Mg9 0.01366 -0.00250 0.01008
K1 -0.00113 0.00070 0.00035
Rb1 0.00152 0.00199 0.00010
Rb2 0.00020 -0.00036 -0.00025
Rb3 0.00055 0.00531 -0.00118
Rb4 -0.00027 -0.00061 -0.00020
Au1 -0.00006 0.00067 0.00104
Au2 0.00073 0.00335 -0.00527
Au3 0.00304 0.00251 0.00114
Au4 -0.00023 0.00015 -0.00027

Mg8 moved by 0.01500 -0.00001 0.00000; energy -85063.404859
H1 0.00237 0.00016 -0.00013
H2 0.00494 0.00323 0.00110
H3 0.00200 0.00033 0.00028
H4 -0.00082 0.00062 -0.00138
H5 -0.00148 0.00276 0.00052
H6 -0.00167 -0.00049 -0.00235
H7 -0.00074 -0.00081 0.00149
H8 0.00147 -0.00118 -0.00159
H9 -0.00120 0.00029 0.00198
H10 -0.00114 0.00001 -0.00149
H11 0.00007 -0.00102 -0.00120
H12 -0.00076 0.00049 -0.00178
H13 0.00246 -0.00026 0.00073
H14 0.00072 0.00133 0.00197
H15 0.00180 0.00004 -0.00036
H16 -0.00128 0.00032 0.00199
H17 0.00022 -0.00022 0.00015
H18 -0.00119 -0.00083 0.00129
H19 0.01607 -0.00467 -0.00551
H20 -0.00089 0.00370 0.00185
H21 0.00953 -0.00365 -0.00071
H22 0.02053 0.00498 0.00925
H23 -0.00109 -0.00142 0.00029
H24 0.01641 0.00457 -0.00452
H25 -0.00380 -0.00006 0.00038
H26 -0.00101 0.00096 0.00054
H27 -0.00383 0.00020 -0.00042
Mg1 -0.00121 0.00086 -0.00858
Mg2 -0.00119 -0.00015 0.00995
Mg3 0.00281 0.00031 0.00033
Mg4 0.00301 -0.00022 -0.00016
Mg5 -0.00153 -0.00112 0.00790
Mg6 -0.00126 0.00192 -0.00948
Mg7 0.03461 -0.00836 0.00022
Mg8 -0.12727 -0.01846 -0.00505
Mg9 0.02800 0.00715 0.00091
K1 0.00148 -0.00025 0.00038
Rb1 -0.00241 0.00048 -0.00027
Rb2 -0.00083 0.00010 0.00011
Rb3 0.00169 0.00058 0.00002
Rb4 0.00058 0.00022 0.00017
Au1 -0.00243 -0.00043 -0.00181
Au2 0.00915 0.00817 0.00275
Au3 -0.00039 -0.00005 -0.00040
Au4 -0.00054 -0.00012 0.00066

Mg8 moved by -0.01500 0.00001 0.00000; energy -85063.404883
H1 -0.00253 0.00010 0.00062
H2 -0.00409 -0.00405 -0.00231
H3 -0.00155 0.00068 0.00033
H4 0.00115 -0.00038 0.00167
H5 0.00241 -0.00325 -0.00176
H6 0.00122 0.00052 0.00171
H7 0.00081 0.00075 -0.00116
H8 -0.00053 0.00186 0.00075
H9 0.00127 -0.00019 -0.00161
H10 0.00118 -0.00012 0.00155
H11 -0.00023 -0.00046 0.00029
H12 0.00105 -0.00069 0.00129
H13 -0.00250 -0.00040 -0.00037
H14 -0.00123 -0.00071 -0.00107
H15 -0.00193 0.00025 0.00028
H16 0.00167 -0.00002 -0.00173
H17 -0.00020 -0.00068 -0.00082
H18 0.00065 0.00093 -0.00127
H19 -0.01673 0.00572 0.00680
H20 0.00173 -0.00449 -0.00307
H21 -0.01052 0.00361 -0.00002
H22 -0.01918 -0.00384 -0.00800
H23 0.00070 0.00154 0.00118
H24 -0.01550 -0.00370 0.00380
H25 0.00366 -0.00019 0.00022
H26 0.00082 -0.00087 -0.00004
H27 0.00351 -0.00020 -0.00035
Mg1 0.00113 -0.00115 0.00794
Mg2 0.00082 -0.00002 -0.00931
Mg3 -0.00256 -0.00028 0.00018
Mg4 -0.00258 -0.00031 -0.00050
Mg5 0.00112 0.00115 -0.00793
Mg6 0.00107 -0.00320 0.00872
Mg7 -0.03453 0.00839 -0.00016
Mg8 0.12581 0.01639 0.00455
Mg9 -0.02771 -0.00665 -0.00086
K1 -0.00192 -0.00046 0.00039
Rb1 0.00285 0.00002 -0.00017
Rb2 0.00095 0.00062 -0.00015
Rb3 -0.00211 0.00040 0.00079
Rb4 -0.00066 0.00037 -0.00034
Au1 0.00315 0.00053 0.00235
Au2 -0.01130 -0.00799 -0.00207
Au3 0.00082 0.00079 0.00049
Au4 0.00058 -0.00030 -0.00082

Mg8 moved by -0.00060 0.01499 -0.00001; energy -85063.405261
H1 -0.00006 0.00168 0.00182
H2 -0.00289 0.01572 0.00247
H3 0.00007 0.00068 -0.00065
H4 0.00007 0.00043 0.00053
H5 0.00160 0.00161 -0.00049
H6 -0.00054 -0.00045 -0.00079
H7 0.00024 0.00044 0.00020
H8 -0.00006 0.00088 0.00157
H9 0.00062 -0.00057 -0.00050
H10 0.00091 0.00112 0.00081
H11 0.00002 -0.00119 -0.00089
H12 0.00130 -0.00036 0.00087
H13 -0.00011 0.00136 0.00135
H14 -0.00048 -0.00014 0.00045
H15 -0.00034 -0.00025 0.00094
H16 -0.00061 0.00081 0.00096
H17 -0.00021 -0.00099 -0.00088
H18 -0.00099 0.00003 0.00046
H19 -0.00516 0.00985 0.00495
H20 -0.00289 0.00045 -0.00129
H21 -0.00238 0.01191 -0.00183
H22 0.00392 0.00729 0.00330
H23 -0.00027 -0.00042 0.00044
H24 0.00420 0.00874 -0.00361
H25 0.00021 0.00093 0.00087
H26 0.00010 -0.00097 -0.00039
H27 -0.00052 0.00118 -0.00044
Mg1 0.00048 -0.00142 0.00284
Mg2 -0.00028 -0.00100 0.00207
Mg3 -0.00019 0.00041 -0.00053
Mg4 0.00003 -0.00077 -0.00126
Mg5 -0.00090 -0.00100 -0.00585
Mg6 0.00100 -0.00091 -0.00407
Mg7 -0.01032 -0.00792 0.00002
Mg8 -0.01246 -0.07476 -0.01418
Mg9 0.00615 -0.00506 0.00062
K1 -0.00027 0.00141 0.00064
Rb1 -0.00024 0.00743 -0.00092
Rb2 -0.00052 0.00130 0.00273
Rb3 0.00033 0.00098 -0.00154
Rb4 0.00023 0.00066 0.00131
Au1 0.00036 -0.00002 -0.00004
Au2 0.02069 0.02053 0.00713
Au3 0.00068 0.00053 0.00057
Au4 -0.00051 -0.00017 0.00020

Mg8 moved by 0.00060 -0.01499 0.00001; energy -85063.405252
H1 -0.00011 -0.00145 -0.00133
H2 0.00365 -0.01790 -0.00414
H3 0.00038 0.00033 0.00124
H4 0.00027 -0.00019 -0.00023
H5 -0.00063 -0.00222 -0.00078
H6 0.00010 0.00048 0.00015
H7 -0.00018 -0.00050 0.00014
H8 0.00099 -0.00027 -0.00248
H9 -0.00055 0.00068 0.00087
H10 -0.00087 -0.00124 -0.00075
H11 -0.00018 -0.00029 -0.00003
H12 -0.00102 0.00016 -0.00137
H13 0.00005 -0.00202 -0.00100
H14 -0.00005 0.00074 0.00042
H15 0.00022 0.00054 -0.00100
H16 0.00101 -0.00051 -0.00071
H17 0.00023 0.00009 0.00020
H18 0.00045 0.00006 -0.00045
H19 0.00506 -0.00924 -0.00424
H20 0.00383 -0.00122 0.00008
H21 0.00140 -0.01199 0.00103
H22 -0.00362 -0.00668 -0.00305
H23 -0.00012 0.00054 0.00102
H24 -0.00405 -0.00840 0.00348
H25 -0.00034 -0.00118 -0.00027
H26 -0.00030 0.00108 0.00089
H27 0.00020 -0.00118 -0.00033
Mg1 -0.00056 0.00111 -0.00351
Mg2 -0.00009 0.00081 -0.00145
Mg3 0.00043 -0.00039 0.00103
Mg4 0.00040 0.00025 0.00061
Mg5 0.00050 0.00102 0.00582
Mg6 -0.00119 -0.00039 0.00333
Mg7 0.01156 0.00749 0.00005
Mg8 0.01228 0.07664 0.01546
Mg9 -0.00666 0.00521 -0.00060
K1 -0.00017 -0.00213 0.00013
Rb1 0.00067 -0.00683 0.00043
Rb2 0.00064 -0.00059 -0.00278
Rb3 -0.00076 0.00002 0.00236
Rb4 -0.00031 -0.00007 -0.00148
Au1 0.00041 0.00012 0.00066
Au2 -0.02327 -0.02043 -0.00658
Au3 -0.00025 0.00020 -0.00049
Au4 0.00053 -0.00026 -0.00037

Mg8 moved by -0.00682 -0.00434 0.01264; energy -85063.405276
H1 -0.00142 0.00123 -0.00582
H2 -0.00161 -0.00427 0.00123
H3 -0.00058 -0.00038 -0.00152
H4 -0.00071 0.00081 -0.00080
H5 0.00128 -0.00141 0.00053
H6 -0.00054 0.00003 -0.00048
H7 0.00168 0.00131 -0.00210
H8 0.00035 0.00355 -0.00182
H9 0.00161 -0.00011 -0.00167
H10 -0.00094 -0.00008 -0.00075
H11 -0.00030 -0.00037 0.00015
H12 -0.00127 0.00051 -0.00199
H13 -0.00108 -0.00004 -0.00418
H14 -0.00040 0.00047 0.00007
H15 -0.00090 0.00203 -0.00214
H16 0.00261 0.00030 -0.00243
H17 0.00011 -0.00029 -0.00031
H18 0.00175 0.00138 -0.00263
H19 -0.01260 0.00535 0.01699
H20 0.00107 -0.00263 -0.00132
H21 -0.00346 -0.00573 0.00910
H22 -0.00142 -0.00053 0.01058
H23 0.00016 0.00109 0.00238
H24 -0.01368 -0.00723 0.01450
H25 0.00159 -0.00014 0.00072
H26 0.00034 0.00004 0.00157
H27 0.00196 -0.00005 -0.00005
Mg1 -0.00387 0.00062 0.01036
Mg2 0.00441 0.00095 0.00279
Mg3 -0.00111 -0.00105 0.00220
Mg4 -0.00105 -0.00240 0.00371
Mg5 0.00423 -0.00284 0.00438
Mg6 -0.00319 -0.00550 0.01121
Mg7 -0.01253 0.00600 -0.01007
Mg8 0.05741 0.01630 -0.04965
Mg9 -0.01439 -0.00123 -0.01012
K1 -0.00087 -0.00061 0.00073
Rb1 0.00146 -0.00223 -0.00085
Rb2 0.00065 0.00191 0.00049
Rb3 -0.00114 0.00007 0.00120
Rb4 -0.00032 0.00088 0.00006
Au1 0.00109 -0.00081 0.00106
Au2 -0.00499 -0.00434 0.00549
Au3 0.00003 0.00021 -0.00005
Au4 0.00054 -0.00076 -0.00076

Mg8 moved by 0.00682 0.00434 -0.01264; energy -85063.405258
H1 0.00121 -0.00096 0.00617
H2 0.00242 0.00344 -0.00248
H3 0.00103 0.00136 0.00211
H4 0.00104 -0.00058 0.00111
H5 -0.00029 0.00084 -0.00181
H6 0.00010 -0.00001 -0.00016
H7 -0.00161 -0.00139 0.00245
H8 0.00057 -0.00283 0.00099
H9 -0.00154 0.00020 0.00204
H10 0.00098 -0.00001 0.00079
H11 0.00014 -0.00111 -0.00106
H12 0.00154 -0.00071 0.00147
H13 0.00104 -0.00062 0.00463
H14 -0.00013 0.00013 0.00080
H15 0.00078 -0.00177 0.00206
H16 -0.00222 0.00001 0.00267
H17 -0.00009 -0.00061 -0.00037
H18 -0.00227 -0.00129 0.00262
H19 0.01159 -0.00408 -0.01545
H20 -0.00022 0.00186 0.00012
H21 0.00284 0.00542 -0.00959
H22 0.00162 0.00123 -0.01053
H23 -0.00055 -0.00098 -0.00092
H24 0.01547 0.00847 -0.01583
H25 -0.00173 -0.00010 -0.00010
H26 -0.00054 0.00006 -0.00107
H27 -0.00229 0.00006 -0.00074
Mg1 0.00366 -0.00080 -0.01091
Mg2 -0.00469 -0.00107 -0.00212
Mg3 0.00136 0.00110 -0.00172
Mg4 0.00148 0.00184 -0.00428
Mg5 -0.00472 0.00292 -0.00443
Mg6 0.00311 0.00428 -0.01201
Mg7 0.01366 -0.00629 0.01006
Mg8 -0.05961 -0.01841 0.05035
Mg9 0.01409 0.00146 0.01020
K1 0.00042 -0.00009 0.00005
Rb1 -0.00102 0.00275 0.00041
Rb2 -0.00053 -0.00121 -0.00054
Rb3 0.00071 0.00092 -0.00042
Rb4 0.00024 -0.00030 -0.00022
Au1 -0.00031 0.00093 -0.00046
Au2 0.00339 0.00511 -0.00458
Au3 0.00039 0.00052 0.00013
Au4 -0.00051 0.00033 0.00059

Mg9 moved by 0.01500 -0.00001 0.00000; energy -85063.404802
H1 -0.00146 -0.00104 0.00256
H2 -0.00055 -0.00066 -0.00035
H3 -0.00081 0.00088 0.00191
H4 0.00230 0.00032 -0.00026
H5 0.00177 0.00185 -0.00094
H6 0.00260 -0.00010 -0.00033
H7 -0.00119 0.00108 -0.00184
H8 -0.00013 0.00048 -0.00043
H9 -0.00107 -0.00035 -0.00137
H10 -0.00147 0.00032 0.00192
H11 -0.00136 -0.00076 -0.00039
H12 -0.00084 -0.00110 0.00139
H13 -0.00144 -0.00060 -0.00223
H14 -0.00162 -0.00014 -0.00033
H15 -0.00101 0.00120 -0.00155
H16 0.00310 0.00025 0.00007
H17 0.00019 -0.00099 -0.00158
H18 0.00162 -0.00028 0.00043
H19 -0.00464 0.00029 0.00037
H20 -0.00147 0.00100 -0.00016
H21 -0.00457 -0.00010 -0.00044
H22 0.01984 0.00260 -0.00593
H23 0.00086 -0.00173 0.00086
H24 0.02058 0.00090 0.00726
H25 0.02069 -0.00254 0.00790
H26 -0.00070 -0.00180 -0.00059
H27 0.02145 0.00154 -0.00952
Mg1 0.00333 -0.00016 -0.00068
Mg2 -0.00197 0.00063 -0.01024
Mg3 -0.00105 -0.00024 0.01077
Mg4 -0.00093 0.00127 -0.01032
Mg5 0.00308 -0.00017 0.00046
Mg6 -0.00195 -0.00324 0.01008
Mg7 0.02961 -0.00043 -0.00111
Mg8 0.02668 0.00741 0.00071
Mg9 -0.13557 -0.00500 -0.00019
K1 -0.00087 0.00175 -0.00009
Rb1 0.00169 -0.00125 -0.00019
Rb2 0.00001 0.00072 0.00045
Rb3 -0.00046 -0.00196 0.00100
Rb4 0.00006 -0.00016 -0.00045
Au1 0.00446 0.00053 0.00117
Au2 -0.00038 -0.00039 0.00044
Au3 -0.00027 0.00061 0.00192
Au4 0.00383 -0.00040 -0.00016

Mg9 moved by -0.01500 0.00001 0.00000; energy -85063.404807
H1 0.00129 0.00130 -0.00207
H2 0.00135 -0.00027 -0.00090
H3 0.00127 0.00013 -0.00131
H4 -0.00197 -0.00007 0.00055
H5 -0.00074 -0.00218 -0.00033
H6 -0.00305 0.00012 -0.00032
H7 0.00126 -0.00114 0.00218
H8 0.00104 0.00023 -0.00038
H9 0.00114 0.00046 0.00173
H10 0.00151 -0.00042 -0.00186
H11 0.00120 -0.00070 -0.00050
H12 0.00113 0.00090 -0.00189
H13 0.00139 -0.00005 0.00259
H14 0.00109 0.00073 0.00118
H15 0.00088 -0.00092 0.00148
H16 -0.00272 0.00006 0.00019
H17 -0.00016 0.00008 0.00089
H18 -0.00216 0.00037 -0.00041
H19 0.00469 0.00036 0.00020
H20 0.00231 -0.00173 -0.00103
H21 0.00399 -0.00027 0.00002
H22 -0.02077 -0.00208 0.00717
H23 -0.00122 0.00157 0.00061
H24 -0.02182 -0.00053 -0.00830
H25 -0.01956 0.00205 -0.00632
H26 0.00049 0.00187 0.00107
H27 -0.02060 -0.00129 0.00771
Mg1 -0.00341 -0.00014 0.00006
Mg2 0.00159 -0.00082 0.01091
Mg3 0.00131 0.00025 -0.01026
Mg4 0.00137 -0.00180 0.00968
Mg5 -0.00349 0.00019 -0.00050
Mg6 0.00175 0.00195 -0.01087
Mg7 -0.02772 0.00007 0.00114
Mg8 -0.02904 -0.00766 -0.00071
Mg9 0.13529 0.00566 0.00035
K1 0.00042 -0.00244 0.00085
Rb1 -0.00124 0.00178 -0.00026
Rb2 0.00011 -0.00001 -0.00050
Rb3 0.00002 0.00294 -0.00019
Rb4 -0.00014 0.00075 0.00029
Au1 -0.00370 -0.00039 -0.00055
Au2 -0.00127 0.00108 0.00044
Au3 0.00068 0.00013 -0.00180
Au4 -0.00380 -0.00009 -0.00004

Mg9 moved by -0.00060 0.01499 -0.00001; energy -85063.405250
H1 -0.00028 0.00045 0.00048
H2 -0.00010 -0.00083 -0.00103
H3 0.00051 0.00074 0.00039
H4 0.00008 0.00063 0.00193
H5 0.00208 0.02104 -0.00637
H6 -0.00051 0.00128 -0.00114
H7 0.00053 -0.00002 0.00081
H8 0.00032 -0.00042 -0.00065
H9 -0.00004 0.00010 -0.00004
H10 -0.00001 0.00003 0.00000
H11 0.00049 -0.00450 -0.00624
H12 -0.00027 0.00003 0.00022
H13 -0.00012 -0.00033 0.00050
H14 -0.00030 -0.00437 -0.00499
H15 0.00017 0.00035 0.00041
H16 0.00034 0.00119 -0.00036
H17 0.00000 -0.00087 -0.00071
H18 -0.00035 0.00017 0.00188
H19 -0.00007 0.00107 0.00038
H20 0.00058 -0.00075 -0.00115
H21 -0.00047 0.00070 -0.00021
H22 0.00125 0.00683 0.00005
H23 -0.00180 0.02884 -0.00390
H24 -0.00046 0.00731 -0.00227
H25 -0.00413 0.00629 -0.00229
H26 -0.00078 0.00052 0.00012
H27 0.00166 0.00590 -0.00305
Mg1 -0.00059 0.00009 -0.00123
Mg2 -0.00003 -0.00232 -0.00072
Mg3 0.00068 -0.00171 -0.00149
Mg4 0.00032 -0.00138 -0.00155
Mg5 -0.00002 0.00037 -0.00076
Mg6 -0.00086 -0.00215 -0.00241
Mg7 -0.00080 -0.00580 0.00116
Mg8 0.00497 -0.00515 0.00044
Mg9 0.00011 -0.07622 0.01433
K1 0.00039 0.00304 -0.00141
Rb1 -0.00063 0.00240 -0.00138
Rb2 0.00173 0.00045 0.00228
Rb3 -0.00127 0.00421 -0.00160
Rb4 -0.00167 0.00039 0.00208
Au1 0.00039 0.00441 0.00876
Au2 -0.00048 0.00257 0.00109
Au3 0.00010 0.00063 0.00052
Au4 -0.00068 0.00481 0.00912

Mg9 moved by 0.00060 -0.01499 0.00001; energy -85063.405250
H1 0.00010 -0.00019 0.00002
H2 0.00091 -0.00011 -0.00022
H3 -0.00006 0.00027 0.00021
H4 0.00025 -0.00039 -0.00165
H5 -0.00136 -0.02379 0.00520
H6 0.00006 -0.00124 0.00050
H7 -0.00045 -0.00005 -0.00046
H8 0.00060 0.00111 -0.00016
H9 0.00012 0.00001 0.00041
H10 0.00006 -0.00014 0.00005
H11 -0.00065 0.00298 0.00540
H12 0.00056 -0.00022 -0.00072
H13 0.00006 -0.00032 -0.00015
H14 -0.00023 0.00502 0.00581
H15 -0.00030 -0.00006 -0.00049
H16 0.00005 -0.00090 0.00060
H17 0.00003 -0.00003 0.00004
H18 -0.00020 -0.00007 -0.00184
H19 0.00012 -0.00042 0.00019
H20 0.00028 -0.00001 -0.00004
H21 -0.00011 -0.00108 -0.00022
H22 -0.00069 -0.00608 0.00010
H23 0.00122 -0.02627 0.00539
H24 0.00072 -0.00698 0.00240
H25 0.00388 -0.00646 0.00284
H26 0.00058 -0.00041 0.00038
H27 -0.00217 -0.00594 0.00239
Mg1 0.00051 -0.00039 0.00059
Mg2 -0.00033 0.00213 0.00134
Mg3 -0.00044 0.00173 0.00194
Mg4 0.00011 0.00083 0.00095
Mg5 -0.00039 -0.00034 0.00073
Mg6 0.00067 0.00084 0.00166
Mg7 0.00182 0.00547 -0.00111
Mg8 -0.00657 0.00517 -0.00042
Mg9 -0.00002 0.07593 -0.01454
K1 -0.00081 -0.00372 0.00216
Rb1 0.00106 -0.00189 0.00092
Rb2 -0.00161 0.00027 -0.00232
Rb3 0.00087 -0.00323 0.00243
Rb4 0.00160 0.00020 -0.00224
Au1 0.00036 -0.00458 -0.00803
Au2 -0.00119 -0.00189 -0.00021
Au3 0.00032 0.00010 -0.00043
Au4 0.00068 -0.00482 -0.00937

Mg9 moved by -0.00682 -0.00434 0.01264; energy -85063.405092
H1 0.00175 0.00180 -0.00295
H2 0.00102 -0.00054 -0.00046
H3 0.00156 0.00045 -0.00175
H4 -0.00085 0.00176 -0.00341
H5 -0.00048 -0.00937 0.00399
H6 -0.00151 -0.00118 -0.00329
H7 -0.00072 0.00061 -0.00113
H8 0.00087 0.00057 -0.00066
H9 -0.00034 0.00022 -0.00006
H10 0.00186 -0.00023 -0.00225
H11 0.00004 0.00172 0.00242
H12 0.00191 0.00152 -0.00309
H13 -0.00049 0.00010 -0.00038
H14 0.00050 0.00359 0.00325
H15 -0.00081 0.00072 -0.00117
H16 -0.00118 -0.00046 -0.00301
H17 -0.00005 0.00013 0.00051
H18 -0.00110 0.00230 -0.00357
H19 0.00318 0.00039 0.00081
H20 0.00139 -0.00139 -0.00016
H21 0.00056 -0.00048 0.00034
H22 -0.01785 -0.00358 0.01918
H23 -0.00039 -0.00784 0.00510
H24 -0.00177 -0.00369 0.01275
H25 -0.00029 -0.00254 0.01194
H26 0.00027 0.00106 0.00196
H27 -0.01878 -0.00431 0.01905
Mg1 -0.00137 -0.00140 0.00282
Mg2 -0.00401 -0.00145 0.01401
Mg3 0.00466 -0.00098 0.00360
Mg4 -0.00259 -0.00318 0.01187
Mg5 -0.00196 -0.00162 0.00280
Mg6 0.00550 -0.00194 0.00394
Mg7 -0.01291 0.00289 -0.00969
Mg8 -0.01479 -0.00151 -0.01004
Mg9 0.06265 0.03675 -0.06879
K1 -0.00039 -0.00365 0.00118
Rb1 0.00001 0.00001 -0.00024
Rb2 0.00000 0.00124 -0.00023
Rb3 0.00088 -0.00095 0.00109
Rb4 -0.00001 0.00158 0.00016
Au1 -0.00178 -0.00414 -0.00305
Au2 -0.00157 0.00016 0.00163
Au3 0.00041 -0.00027 -0.00111
Au4 -0.00108 -0.00286 -0.00387

Mg9 moved by 0.00682 0.00434 -0.01264; energy -85063.405089
H1 -0.00194 -0.00155 0.00346
H2 -0.00021 -0.00041 -0.00079
H3 -0.00111 0.00054 0.00235
H4 0.00116 -0.00149 0.00363
H5 0.00150 0.00864 -0.00535
H6 0.00104 0.00117 0.00259
H7 0.00081 -0.00068 0.00150
H8 0.00004 0.00012 -0.00016
H9 0.00042 -0.00013 0.00043
H10 -0.00182 0.00013 0.00229
H11 -0.00021 -0.00319 -0.00331
H12 -0.00161 -0.00171 0.00257
H13 0.00044 -0.00075 0.00073
H14 -0.00103 -0.00298 -0.00240
H15 0.00067 -0.00044 0.00107
H16 0.00158 0.00079 0.00332
H17 0.00007 -0.00103 -0.00118
H18 0.00056 -0.00224 0.00366
H19 -0.00312 0.00026 -0.00022
H20 -0.00052 0.00063 -0.00105
H21 -0.00114 0.00011 -0.00078
H22 0.01632 0.00411 -0.01754
H23 -0.00005 0.00790 -0.00354
H24 0.00193 0.00404 -0.01259
H25 0.00009 0.00235 -0.01149
H26 -0.00048 -0.00097 -0.00147
H27 0.02052 0.00464 -0.02140
Mg1 0.00129 0.00113 -0.00349
Mg2 0.00346 0.00127 -0.01320
Mg3 -0.00432 0.00103 -0.00308
Mg4 0.00317 0.00266 -0.01258
Mg5 0.00154 0.00163 -0.00278
Mg6 -0.00582 0.00066 -0.00478
Mg7 0.01413 -0.00326 0.00977
Mg8 0.01302 0.00144 0.01001
Mg9 -0.06313 -0.03651 0.06904
K1 -0.00004 0.00299 -0.00040
Rb1 0.00044 0.00049 -0.00020
Rb2 0.00012 -0.00052 0.00019
Rb3 -0.00130 0.00195 -0.00031
Rb4 -0.00006 -0.00100 -0.00032
Au1 0.00254 0.00424 0.00369
Au2 -0.00010 0.00056 -0.00074
Au3 0.00002 0.00102 0.00120
Au4 0.00112 0.00240 0.00367

K1 moved by 0.01500 -0.00001 0.00000; energy -85063.405579
H1 0.00055 0.00016 0.00026
H2 0.00035 -0.00054 -0.00061
H3 0.00221 0.00050 0.00030
H4 -0.00018 0.00018 0.00059
H5 0.00041 0.00086 0.00026
H6 -0.00067 -0.00037 0.00099
H7 -0.00024 -0.00004 -0.00020
H8 0.00684 0.00393 -0.00177
H9 -0.00057 0.00046 -0.00123
H10 0.00020 0.00055 0.00029
H11 -0.00024 -0.00026 0.00043
H12 0.00284 -0.00174 -0.00190
H13 -0.00029 -0.00033 0.00023
H14 0.00387 -0.00245 0.00183
H15 -0.00108 0.00014 -0.00004
H16 0.00037 -0.00027 -0.00022
H17 -0.00023 -0.00086 -0.00120
H18 0.00241 0.00193 0.00163
H19 -0.00016 0.00027 -0.00015
H20 0.00055 -0.00104 -0.00096
H21 -0.00099 0.00008 -0.00029
H22 -0.00023 0.00031 0.00051
H23 0.00209 0.00255 -0.00084
H24 -0.00061 0.00007 0.00001
H25 0.00050 0.00002 0.00034
H26 0.00203 -0.00287 0.00264
H27 0.00159 0.00000 -0.00039
Mg1 -0.00010 0.00030 0.00337
Mg2 -0.00004 -0.00058 -0.00332
Mg3 0.00060 -0.00002 0.00027
Mg4 -0.00284 -0.00045 -0.00032
Mg5 0.00110 -0.00089 -0.00091
Mg6 0.00119 0.00024 0.00033
Mg7 -0.00007 -0.00122 0.00040
Mg8 0.00087 -0.00003 0.00017
Mg9 -0.00084 0.00068 -0.00034
K1 -0.03193 0.00009 -0.00074
Rb1 0.00581 0.00025 0.00010
Rb2 0.00065 0.00050 0.00002
Rb3 -0.00157 0.00053 0.00041
Rb4 -0.00102 0.00027 -0.00003
Au1 0.00291 -0.00330 -0.00113
Au2 -0.00014 0.00247 0.00131
Au3 0.00222 -0.00012 0.00377
Au4 0.00187 0.00006 -0.00387

K1 moved by -0.01500 0.00001 0.00000; energy -85063.405585
H1 -0.00072 0.00010 0.00022
H2 0.00046 -0.00040 -0.00064
H3 -0.00176 0.00051 0.00029
H4 0.00051 0.00007 -0.00029
H5 0.00059 -0.00144 -0.00153
H6 0.00022 0.00039 -0.00162
H7 0.00030 -0.00002 0.00054
H8 -0.00568 -0.00296 0.00093
H9 0.00065 -0.00035 0.00161
H10 -0.00015 -0.00065 -0.00023
H11 0.00009 -0.00122 -0.00136
H12 -0.00249 0.00144 0.00132
H13 0.00024 -0.00032 0.00014
H14 -0.00458 0.00324 -0.00100
H15 0.00095 0.00016 -0.00002
H16 0.00002 0.00057 0.00047
H17 0.00025 -0.00004 0.00052
H18 -0.00301 -0.00194 -0.00170
H19 0.00023 0.00039 0.00073
H20 0.00034 0.00027 -0.00025
H21 0.00042 -0.00044 -0.00014
H22 0.00059 0.00040 -0.00022
H23 -0.00253 -0.00253 0.00239
H24 0.00066 0.00030 -0.00003
H25 -0.00064 -0.00026 0.00028
H26 -0.00221 0.00290 -0.00206
H27 -0.00192 0.00000 -0.00038
Mg1 0.00004 -0.00061 -0.00401
Mg2 -0.00036 0.00037 0.00398
Mg3 -0.00035 0.00003 0.00022
Mg4 0.00327 -0.00004 -0.00031
Mg5 -0.00153 0.00091 0.00085
Mg6 -0.00137 -0.00154 -0.00113
Mg7 0.00121 0.00086 -0.00035
Mg8 -0.00253 -0.00006 -0.00015
Mg9 0.00045 -0.00047 0.00037
K1 0.03149 -0.00092 0.00141
Rb1 -0.00535 0.00026 -0.00051
Rb2 -0.00053 0.00023 -0.00007
Rb3 0.00115 0.00046 0.00037
Rb4 0.00095 0.00030 -0.00011
Au1 -0.00222 0.00349 0.00172
Au2 -0.00152 -0.00174 -0.00044
Au3 -0.00178 0.00082 -0.00361
Au4 -0.00188 -0.00052 0.00379

K1 moved by -0.00060 0.01499 -0.00001; energy -85063.405562
H1 -0.00011 0.00038 -0.00046
H2 0.00063 -0.00014 -0.00046
H3 0.00014 0.00214 -0.00004
H4 0.00068 0.00003 -0.00053
H5 0.00056 -0.00162 -0.00102
H6 -0.00025 0.00048 -0.00040
H7 -0.00048 -0.00011 -0.00047
H8 0.00530 0.00365 -0.00155
H9 0.00013 0.00059 0.00021
H10 0.00020 -0.00117 -0.00016
H11 -0.00015 0.00000 0.00043
H12 -0.00064 0.00302 0.00127
H13 0.00000 -0.00070 0.00009
H14 -0.00336 0.00276 -0.00054
H15 -0.00009 0.00009 -0.00018
H16 0.00003 -0.00091 -0.00005
H17 0.00022 0.00035 0.00070
H18 0.00062 0.00334 0.00162
H19 0.00010 -0.00011 0.00011
H20 0.00077 -0.00127 -0.00055
H21 0.00020 -0.00125 0.00009
H22 0.00023 -0.00008 -0.00003
H23 0.00152 0.00278 -0.00039
H24 -0.00029 -0.00073 0.00021
H25 -0.00006 -0.00068 0.00071
H26 -0.00258 0.00394 -0.00231
H27 -0.00020 -0.00388 0.00086
Mg1 0.00047 -0.00129 0.00173
Mg2 -0.00059 -0.00108 0.00251
Mg3 0.00004 -0.00052 0.00021
Mg4 0.00023 0.00761 0.00539
Mg5 -0.00133 0.00159 0.00018
Mg6 0.00098 0.00089 -0.00009
Mg7 -0.00143 0.00294 -0.00125
Mg8 -0.00079 0.00174 0.00036
Mg9 0.00190 0.00354 -0.00157
K1 0.00156 -0.03395 0.00092
Rb1 -0.00010 -0.00104 -0.00039
Rb2 0.00005 0.00038 -0.00084
Rb3 -0.00021 0.00160 0.00359
Rb4 -0.00015 0.00349 -0.00372
Au1 -0.00269 0.00392 0.00111
Au2 -0.00097 0.00025 0.00014
Au3 -0.00086 -0.00012 -0.00301
Au4 0.00076 -0.00085 -0.00244

K1 moved by 0.00060 -0.01499 0.00001; energy -85063.405572
H1 -0.00007 -0.00013 0.00095
H2 0.00018 -0.00080 -0.00078
H3 0.00031 -0.00114 0.00064
H4 -0.00035 0.00021 0.00082
H5 0.00045 0.00105 -0.00024
H6 -0.00019 -0.00046 -0.00026
H7 0.00055 0.00004 0.00080
H8 -0.00422 -0.00286 0.00072
H9 -0.00006 -0.00050 0.00015
H10 -0.00017 0.00105 0.00022
H11 -0.00001 -0.00148 -0.00135
H12 0.00104 -0.00336 -0.00189
H13 -0.00005 0.00004 0.00028
H14 0.00271 -0.00209 0.00139
H15 -0.00004 0.00019 0.00010
H16 0.00037 0.00120 0.00031
H17 -0.00020 -0.00125 -0.00139
H18 -0.00127 -0.00339 -0.00172
H19 -0.00004 0.00076 0.00046
H20 0.00010 0.00049 -0.00066
H21 -0.00077 0.00087 -0.00052
H22 0.00013 0.00078 0.00032
H23 -0.00197 -0.00273 0.00191
H24 0.00035 0.00109 -0.00023
H25 -0.00008 0.00044 -0.00011
H26 0.00248 -0.00393 0.00293
H27 -0.00012 0.00392 -0.00165
Mg1 -0.00055 0.00101 -0.00233
Mg2 0.00022 0.00091 -0.00183
Mg3 0.00020 0.00055 0.00031
Mg4 0.00020 -0.00827 -0.00618
Mg5 0.00091 -0.00155 -0.00024
Mg6 -0.00117 -0.00216 -0.00070
Mg7 0.00261 -0.00330 0.00135
Mg8 -0.00086 -0.00181 -0.00034
Mg9 -0.00234 -0.00334 0.00164
K1 -0.00196 0.03344 0.00006
Rb1 0.00054 0.00155 -0.00007
Rb2 0.00007 0.00033 0.00079
Rb3 -0.00021 -0.00061 -0.00277
Rb4 0.00008 -0.00288 0.00350
Au1 0.00331 -0.00368 -0.00051
Au2 -0.00067 0.00048 0.00073
Au3 0.00129 0.00085 0.00311
Au4 -0.00073 0.00043 0.00228

K1 moved by -0.00682 -0.00434 0.01264; energy -85063.405580
H1 -0.00042 -0.00053 0.00001
H2 0.00046 -0.00032 -0.00075
H3 -0.00061 0.00020 -0.00088
H4 0.00068 -0.00006 -0.00033
H5 0.00070 -0.00014 -0.00062
H6 0.00077 0.00047 -0.00190
H7 -0.00016 -0.00022 0.00007
H8 -0.00411 -0.00233 0.00140
H9 -0.00066 0.00019 -0.00026
H10 0.00015 -0.00065 0.00012
H11 0.00037 -0.00124 -0.00185
H12 -0.00129 0.00060 0.00243
H13 0.00014 -0.00049 0.00006
H14 -0.00047 0.00043 0.00062
H15 0.00040 0.00003 0.00004
H16 -0.00012 -0.00010 0.00045
H17 -0.00027 -0.00064 -0.00106
H18 -0.00121 -0.00064 0.00139
H19 -0.00043 0.00064 -0.00014
H20 0.00026 0.00014 -0.00024
H21 -0.00013 0.00004 0.00011
H22 0.00075 0.00070 -0.00059
H23 -0.00349 -0.00368 0.00370
H24 0.00052 0.00047 0.00011
H25 -0.00028 0.00014 -0.00003
H26 0.00184 -0.00240 0.00272
H27 -0.00098 0.00135 0.00039
Mg1 0.00285 0.00190 0.00182
Mg2 -0.00294 0.00221 0.00556
Mg3 -0.00015 0.00010 0.00075
Mg4 0.00178 0.00202 -0.00165
Mg5 -0.00159 0.00103 0.00017
Mg6 -0.00010 -0.00045 -0.00091
Mg7 0.00195 -0.00180 0.00011
Mg8 -0.00164 -0.00035 0.00024
Mg9 -0.00092 -0.00270 0.00070
K1 0.01315 0.00967 -0.02834
Rb1 -0.00204 0.00054 -0.00117
Rb2 -0.00037 0.00003 0.00067
Rb3 0.00034 0.00264 0.00162
Rb4 0.00057 -0.00350 0.00280
Au1 -0.00057 0.00049 0.00053
Au2 -0.00120 -0.00130 0.00013
Au3 0.00222 -0.00088 0.00474
Au4 -0.00377 -0.00160 0.00727

K1 moved by 0.00682 0.00434 -0.01264; energy -85063.405566
H1 0.00025 0.00079 0.00048
H2 0.00035 -0.00062 -0.00051
H3 0.00108 0.00079 0.00131
H4 -0.00035 0.00031 0.00063
H5 0.00030 -0.00042 -0.00064
H6 -0.00124 -0.00044 0.00128
H7 0.00023 0.00016 0.00027
H8 0.00518 0.00317 -0.00218
H9 0.00073 -0.00009 0.00062
H10 -0.00011 0.00054 -0.00007
H11 -0.00051 -0.00023 0.00091
H12 0.00164 -0.00088 -0.00299
H13 -0.00019 -0.00017 0.00030
H14 -0.00003 0.00016 0.00026
H15 -0.00053 0.00026 -0.00012
H16 0.00052 0.00040 -0.00020
H17 0.00029 -0.00025 0.00039
H18 0.00068 0.00075 -0.00135
H19 0.00049 0.00002 0.00072
H20 0.00062 -0.00090 -0.00096
H21 -0.00044 -0.00041 -0.00054
H22 -0.00040 0.00001 0.00088
H23 0.00291 0.00357 -0.00205
H24 -0.00046 -0.00010 -0.00013
H25 0.00014 -0.00038 0.00065
H26 -0.00198 0.00245 -0.00219
H27 0.00064 -0.00134 -0.00115
Mg1 -0.00295 -0.00221 -0.00245
Mg2 0.00259 -0.00246 -0.00499
Mg3 0.00041 -0.00009 -0.00025
Mg4 -0.00135 -0.00252 0.00102
Mg5 0.00117 -0.00100 -0.00021
Mg6 -0.00009 -0.00082 0.00013
Mg7 -0.00080 0.00144 -0.00007
Mg8 -0.00003 0.00026 -0.00023
Mg9 0.00050 0.00288 -0.00067
K1 -0.01357 -0.01001 0.02868
Rb1 0.00246 -0.00002 0.00072
Rb2 0.00051 0.00069 -0.00070
Rb3 -0.00075 -0.00162 -0.00083
Rb4 -0.00067 0.00414 -0.00297
Au1 0.00136 -0.00041 0.00004
Au2 -0.00047 0.00202 0.00075
Au3 -0.00170 0.00157 -0.00455
Au4 0.00355 0.00104 -0.00707

Rb1 moved by 0.01500 -0.00001 0.00000; energy -85063.405647
H1 -0.00034 0.00013 0.00019
H2 0.00096 0.00009 -0.00038
H3 0.00014 0.00057 0.00026
H4 0.00038 0.00016 -0.00005
H5 0.00042 -0.00090 -0.00116
H6 -0.00029 0.00040 -0.00144
H7 0.00007 -0.00012 0.00040
H8 0.00271 -0.00001 0.00087
H9 -0.00006 -0.00039 0.00147
H10 -0.00016 -0.00035 -0.00037
H11 -0.00011 -0.00106 -0.00098
H12 -0.00087 -0.00092 -0.00149
H13 0.00023 -0.00025 0.00016
H14 0.00034 0.00027 -0.00016
H15 0.00114 -0.00012 -0.00043
H16 0.00005 0.00020 0.00062
H17 0.00011 -0.00017 0.00012
H18 -0.00128 0.00055 0.00093
H19 0.00030 0.00010 0.00092
H20 0.00060 -0.00019 -0.00052
H21 0.00083 -0.00080 -0.00039
H22 0.00057 0.00066 -0.00034
H23 0.00024 -0.00031 0.00015
H24 0.00056 0.00128 0.00013
H25 -0.00083 -0.00028 0.00031
H26 0.00006 0.00033 0.00099
H27 -0.00117 -0.00009 -0.00038
Mg1 0.00001 0.00012 -0.00172
Mg2 -0.00032 -0.00043 0.00196
Mg3 0.00017 0.00009 -0.00003
Mg4 0.00172 -0.00002 -0.00037
Mg5 -0.00109 0.00124 0.00193
Mg6 -0.00049 -0.00181 -0.00222
Mg7 0.00208 0.00145 -0.00013
Mg8 -0.00346 -0.00060 -0.00013
Mg9 0.00127 -0.00069 0.00028
K1 0.00535 -0.00044 0.00068
Rb1 -0.02325 0.00194 -0.00029
Rb2 -0.00068 0.00040 -0.00014
Rb3 0.00111 0.00040 0.00041
Rb4 -0.00020 0.00027 -0.00012
Au1 0.00150 0.00201 0.00085
Au2 -0.00057 -0.00289 -0.00013
Au3 0.00601 0.00137 -0.00595
Au4 0.00618 -0.00120 0.00567

Rb1 moved by -0.01500 0.00001 0.00000; energy -85063.405640
H1 0.00017 0.00013 0.00031
H2 -0.00015 -0.00105 -0.00088
H3 0.00031 0.00043 0.00034
H4 -0.00006 0.00008 0.00035
H5 0.00057 0.00032 -0.00011
H6 -0.00017 -0.00038 0.00079
H7 0.00000 0.00005 -0.00006
H8 -0.00190 0.00082 -0.00175
H9 0.00015 0.00049 -0.00110
H10 0.00020 0.00026 0.00042
H11 -0.00004 -0.00042 0.00006
H12 0.00115 0.00073 0.00101
H13 -0.00028 -0.00041 0.00020
H14 -0.00082 0.00038 0.00101
H15 -0.00127 0.00041 0.00037
H16 0.00034 0.00010 -0.00037
H17 -0.00009 -0.00074 -0.00080
H18 0.00073 -0.00045 -0.00090
H19 -0.00024 0.00055 -0.00034
H20 0.00027 -0.00057 -0.00068
H21 -0.00142 0.00041 -0.00004
H22 -0.00022 0.00004 0.00063
H23 -0.00057 0.00038 0.00131
H24 -0.00050 -0.00092 -0.00015
H25 0.00070 0.00004 0.00030
H26 -0.00031 -0.00027 -0.00050
H27 0.00084 0.00010 -0.00040
Mg1 -0.00009 -0.00042 0.00108
Mg2 -0.00005 0.00025 -0.00130
Mg3 0.00007 -0.00007 0.00056
Mg4 -0.00129 -0.00052 -0.00029
Mg5 0.00071 -0.00121 -0.00196
Mg6 0.00027 0.00052 0.00143
Mg7 -0.00093 -0.00182 0.00018
Mg8 0.00179 0.00054 0.00014
Mg9 -0.00167 0.00089 -0.00025
K1 -0.00581 -0.00025 0.00007
Rb1 0.02374 -0.00148 -0.00059
Rb2 0.00080 0.00029 0.00012
Rb3 -0.00154 0.00060 0.00039
Rb4 0.00013 0.00032 -0.00005
Au1 -0.00066 -0.00185 -0.00027
Au2 -0.00112 0.00365 0.00101
Au3 -0.00583 -0.00068 0.00630
Au4 -0.00590 0.00072 -0.00559

Rb1 moved by -0.00060 0.01499 -0.00001; energy -85063.405707
H1 -0.00009 -0.00025 0.00004
H2 0.00031 -0.00020 -0.00073
H3 0.00021 0.00060 0.00061
H4 -0.00004 0.00009 -0.00034
H5 0.00047 -0.00141 -0.00084
H6 -0.00015 0.00054 -0.00023
H7 0.00023 -0.00005 -0.00026
H8 -0.00106 0.00154 -0.00223
H9 -0.00003 0.00071 0.00015
H10 -0.00022 -0.00067 -0.00016
H11 -0.00029 -0.00023 -0.00005
H12 -0.00064 -0.00021 -0.00092
H13 0.00000 -0.00110 -0.00014
H14 -0.00012 0.00081 -0.00003
H15 -0.00021 0.00269 0.00192
H16 0.00042 -0.00046 -0.00002
H17 0.00033 0.00003 -0.00001
H18 0.00038 -0.00012 -0.00050
H19 -0.00067 -0.00112 0.00082
H20 0.00052 -0.00008 -0.00004
H21 -0.00148 -0.00256 -0.00011
H22 0.00072 -0.00058 0.00050
H23 -0.00039 0.00065 0.00121
H24 0.00125 -0.00236 -0.00003
H25 -0.00015 -0.00044 0.00014
H26 -0.00016 0.00081 0.00090
H27 -0.00010 -0.00046 -0.00032
Mg1 0.00014 -0.00044 -0.00066
Mg2 -0.00039 -0.00038 0.00025
Mg3 0.00013 -0.00077 0.00151
Mg4 0.00033 0.00069 -0.00024
Mg5 0.00091 0.00281 0.00294
Mg6 -0.00123 0.00155 0.00206
Mg7 0.00210 0.00240 -0.00024
Mg8 -0.00050 0.00709 -0.00036
Mg9 -0.00176 0.00223 -0.00038
K1 -0.00045 -0.00165 0.00026
Rb1 0.00291 -0.01521 0.00150
Rb2 0.00011 0.00188 -0.00336
Rb3 -0.00035 0.00052 0.00120
Rb4 0.00003 -0.00007 -0.00049
Au1 0.00209 0.00214 0.00036
Au2 -0.00295 0.00189 -0.00011
Au3 0.00133 -0.00021 -0.00165
Au4 -0.00148 -0.00064 -0.00192

Rb1 moved by 0.00060 -0.01499 0.00001; energy -85063.405701
H1 -0.00009 0.00051 0.00044
H2 0.00047 -0.00066 -0.00055
H3 0.00024 0.00040 -0.00002
H4 0.00036 0.00015 0.00064
H5 0.00051 0.00084 -0.00042
H6 -0.00030 -0.00053 -0.00042
H7 -0.00016 -0.00002 0.00059
H8 0.00191 -0.00077 0.00136
H9 0.00011 -0.00062 0.00021
H10 0.00026 0.00057 0.00022
H11 0.00014 -0.00124 -0.00087
H12 0.00093 0.00000 0.00043
H13 -0.00004 0.00044 0.00051
H14 -0.00039 -0.00018 0.00089
H15 0.00008 -0.00247 -0.00210
H16 -0.00003 0.00077 0.00028
H17 -0.00031 -0.00093 -0.00067
H18 -0.00092 0.00021 0.00051
H19 0.00075 0.00179 -0.00026
H20 0.00034 -0.00068 -0.00115
H21 0.00089 0.00211 -0.00033
H22 -0.00038 0.00129 -0.00022
H23 0.00001 -0.00056 0.00025
H24 -0.00122 0.00274 0.00001
H25 0.00002 0.00020 0.00047
H26 -0.00003 -0.00073 -0.00041
H27 -0.00023 0.00047 -0.00046
Mg1 -0.00023 0.00014 0.00005
Mg2 0.00003 0.00020 0.00043
Mg3 0.00011 0.00080 -0.00099
Mg4 0.00010 -0.00123 -0.00041
Mg5 -0.00133 -0.00280 -0.00302
Mg6 0.00104 -0.00284 -0.00288
Mg7 -0.00099 -0.00276 0.00030
Mg8 -0.00117 -0.00724 0.00038
Mg9 0.00139 -0.00200 0.00041
K1 0.00001 0.00094 0.00052
Rb1 -0.00236 0.01554 -0.00158
Rb2 0.00002 -0.00116 0.00327
Rb3 -0.00008 0.00047 -0.00040
Rb4 -0.00011 0.00065 0.00032
Au1 -0.00122 -0.00197 0.00021
Au2 0.00119 -0.00103 0.00097
Au3 -0.00087 0.00097 0.00173
Au4 0.00150 0.00024 0.00176

Rb1 moved by -0.00682 -0.00434 0.01264; energy -85063.405657
H1 -0.00003 0.00019 -0.00022
H2 0.00024 -0.00075 -0.00033
H3 0.00021 0.00092 -0.00033
H4 -0.00012 -0.00006 -0.00012
H5 0.00046 0.00061 0.00009
H6 -0.00086 -0.00011 -0.00152
H7 0.00029 -0.00012 -0.00035
H8 0.00063 0.00007 0.00076
H9 0.00086 0.00032 -0.00191
H10 -0.00002 -0.00025 0.00006
H11 -0.00031 -0.00061 -0.00050
H12 -0.00023 -0.00039 -0.00007
H13 -0.00017 -0.00058 0.00021
H14 -0.00075 0.00032 0.00150
H15 -0.00072 0.00186 0.00339
H16 0.00039 -0.00012 -0.00026
H17 0.00023 -0.00055 -0.00079
H18 0.00076 -0.00060 -0.00067
H19 0.00040 0.00154 -0.00025
H20 0.00038 -0.00047 -0.00083
H21 -0.00085 0.00023 0.00106
H22 -0.00044 0.00093 0.00020
H23 -0.00003 0.00016 0.00114
H24 -0.00027 -0.00001 0.00052
H25 0.00038 0.00022 0.00009
H26 -0.00057 -0.00017 0.00009
H27 0.00028 0.00024 -0.00013
Mg1 -0.00087 -0.00056 0.00140
Mg2 0.00080 -0.00014 0.00069
Mg3 -0.00012 0.00079 0.00300
Mg4 -0.00034 0.00037 -0.00019
Mg5 0.00099 0.00143 -0.00062
Mg6 -0.00076 0.00137 0.00060
Mg7 -0.00050 -0.00253 -0.00039
Mg8 0.00026 -0.00242 -0.00068
Mg9 -0.00041 -0.00111 -0.00034
K1 -0.00249 -0.00006 -0.00057
Rb1 0.01072 0.00524 -0.01779
Rb2 0.00035 -0.00291 0.00362
Rb3 -0.00088 0.00123 0.00025
Rb4 0.00006 0.00034 0.00223
Au1 -0.00050 -0.00206 -0.00041
Au2 -0.00048 0.00029 0.00099
Au3 -0.00708 -0.00131 0.00683
Au4 0.00111 -0.00075 0.00056

Rb1 moved by 0.00682 0.00434 -0.01264; energy -85063.405670
H1 -0.00015 0.00007 0.00071
H2 0.00057 -0.00019 -0.00093
H3 0.00023 0.00009 0.00091
H4 0.00045 0.00031 0.00041
H5 0.00053 -0.00119 -0.00135
H6 0.00042 0.00014 0.00089
H7 -0.00021 0.00006 0.00068
H8 0.00029 0.00062 -0.00156
H9 -0.00078 -0.00021 0.00231
H10 0.00006 0.00015 0.00000
H11 0.00015 -0.00086 -0.00041
H12 0.00051 0.00019 -0.00043
H13 0.00012 -0.00008 0.00015
H14 0.00029 0.00034 -0.00066
H15 0.00059 -0.00168 -0.00359
H16 0.00000 0.00043 0.00051
H17 -0.00021 -0.00035 0.00013
H18 -0.00131 0.00070 0.00069
H19 -0.00033 -0.00087 0.00083
H20 0.00050 -0.00029 -0.00037
H21 0.00027 -0.00061 -0.00148
H22 0.00079 -0.00022 0.00010
H23 -0.00036 -0.00006 0.00033
H24 0.00032 0.00036 -0.00054
H25 -0.00051 -0.00045 0.00052
H26 0.00033 0.00023 0.00041
H27 -0.00061 -0.00023 -0.00065
Mg1 0.00079 0.00024 -0.00202
Mg2 -0.00117 -0.00006 -0.00002
Mg3 0.00035 -0.00080 -0.00251
Mg4 0.00078 -0.00091 -0.00046
Mg5 -0.00139 -0.00139 0.00059
Mg6 0.00055 -0.00266 -0.00137
Mg7 0.00163 0.00216 0.00043
Mg8 -0.00191 0.00234 0.00067
Mg9 0.00000 0.00133 0.00036
K1 0.00206 -0.00064 0.00134
Rb1 -0.00991 -0.00466 0.01725
Rb2 -0.00025 0.00368 -0.00370
Rb3 0.00045 -0.00023 0.00054
Rb4 -0.00013 0.00026 -0.00237
Au1 0.00134 0.00223 0.00100
Au2 -0.00118 0.00042 -0.00009
Au3 0.00711 0.00198 -0.00646
Au4 -0.00110 0.00033 -0.00075

Rb2 moved by 0.01500 -0.00001 0.00000; energy -85063.405588
H1 -0.00037 0.00003 0.00033
H2 0.00088 0.00018 -0.00058
H3 -0.00073 0.00033 0.00030
H4 0.00035 -0.00016 0.00007
H5 0.00017 -0.00105 -0.00153
H6 0.00205 0.00216 0.00027
H7 0.00020 0.00038 0.00022
H8 0.00318 0.00263 -0.00188
H9 0.00181 -0.00107 0.00015
H10 -0.00118 0.00089 0.00028
H11 0.00303 -0.00171 0.00264
H12 -0.00009 -0.00008 -0.00016
H13 0.00129 -0.00096 0.00012
H14 0.00440 -0.00169 0.00325
H15 0.00045 0.00035 -0.00008
H16 -0.00109 -0.00137 -0.00016
H17 0.00340 0.00056 -0.00355
H18 -0.00049 -0.00023 -0.00007
H19 -0.00024 0.00095 0.00087
H20 0.00062 -0.00047 -0.00012
H21 -0.00023 0.00020 -0.00009
H22 0.00018 -0.00003 -0.00024
H23 -0.00029 -0.00050 -0.00005
H24 0.00029 -0.00012 -0.00029
H25 0.00018 -0.00015 0.00027
H26 -0.00027 0.00067 0.00109
H27 -0.00046 0.00002 -0.00040
Mg1 0.00111 -0.00073 -0.00091
Mg2 0.00051 0.00074 0.00089
Mg3 -0.00209 -0.00047 0.00016
Mg4 0.00212 -0.00001 -0.00035
Mg5 -0.00081 -0.00146 -0.00028
Mg6 -0.00120 0.00103 0.00002
Mg7 0.00112 -0.00176 -0.00039
Mg8 -0.00172 -0.00066 0.00000
Mg9 -0.00025 0.00178 0.00049
K1 0.00037 -0.00034 0.00019
Rb1 -0.00052 0.00028 -0.00027
Rb2 -0.03108 0.00228 0.00020
Rb3 -0.00076 0.00059 0.00039
Rb4 0.00599 0.00024 -0.00004
Au1 0.00484 0.00068 0.00562
Au2 0.00153 -0.00199 -0.00555
Au3 0.00216 -0.00015 -0.00436
Au4 0.00163 0.00024 0.00355

Rb2 moved by -0.01500 0.00001 0.00000; energy -85063.405587
H1 0.00020 0.00024 0.00016
H2 -0.00008 -0.00113 -0.00068
H3 0.00119 0.00069 0.00030
H4 -0.00002 0.00040 0.00022
H5 0.00080 0.00049 0.00025
H6 -0.00252 -0.00221 -0.00096
H7 -0.00012 -0.00044 0.00012
H8 -0.00239 -0.00200 0.00121
H9 -0.00169 0.00110 0.00018
H10 0.00122 -0.00100 -0.00023
H11 -0.00327 0.00026 -0.00372
H12 0.00038 -0.00012 -0.00033
H13 -0.00133 0.00027 0.00024
H14 -0.00474 0.00223 -0.00221
H15 -0.00057 -0.00007 0.00000
H16 0.00149 0.00166 0.00041
H17 -0.00328 -0.00144 0.00271
H18 -0.00005 0.00032 0.00008
H19 0.00030 -0.00030 -0.00029
H20 0.00026 -0.00029 -0.00109
H21 -0.00034 -0.00057 -0.00034
H22 0.00017 0.00074 0.00053
H23 -0.00009 0.00059 0.00151
H24 -0.00023 0.00048 0.00028
H25 -0.00031 -0.00009 0.00034
H26 0.00006 -0.00058 -0.00058
H27 0.00013 -0.00002 -0.00038
Mg1 -0.00121 0.00042 0.00028
Mg2 -0.00085 -0.00094 -0.00024
Mg3 0.00232 0.00053 0.00035
Mg4 -0.00169 -0.00051 -0.00029
Mg5 0.00043 0.00150 0.00025
Mg6 0.00097 -0.00231 -0.00079
Mg7 0.00002 0.00141 0.00043
Mg8 0.00006 0.00058 -0.00001
Mg9 -0.00015 -0.00156 -0.00047
K1 -0.00081 -0.00037 0.00060
Rb1 0.00096 0.00025 -0.00019
Rb2 0.03100 -0.00134 -0.00030
Rb3 0.00033 0.00039 0.00043
Rb4 -0.00607 0.00037 -0.00013
Au1 -0.00392 -0.00061 -0.00485
Au2 -0.00324 0.00274 0.00658
Au3 -0.00169 0.00090 0.00438
Au4 -0.00163 -0.00064 -0.00376

Rb2 moved by -0.00060 0.01499 -0.00001; energy -85063.405599
H1 -0.00012 -0.00055 0.00036
H2 0.00043 -0.00002 -0.00015
H3 0.00014 0.00014 0.00021
H4 0.00021 -0.00132 0.00027
H5 0.00049 0.00014 -0.00020
H6 -0.00007 0.00375 0.00042
H7 0.00009 -0.00163 0.00028
H8 0.00135 0.00186 -0.00060
H9 0.00062 0.00191 0.00006
H10 0.00124 -0.00124 -0.00020
H11 -0.00160 0.00024 -0.00183
H12 -0.00013 -0.00117 -0.00015
H13 -0.00047 0.00874 0.00041
H14 -0.00219 0.00137 -0.00052
H15 0.00010 -0.00309 0.00009
H16 -0.00163 -0.00125 -0.00019
H17 0.00123 0.00030 -0.00138
H18 -0.00010 -0.00106 0.00013
H19 0.00029 -0.00002 -0.00041
H20 0.00045 -0.00029 -0.00053
H21 -0.00017 -0.00061 -0.00065
H22 -0.00015 0.00007 -0.00061
H23 -0.00034 0.00034 0.00108
H24 -0.00033 -0.00055 -0.00097
H25 0.00003 -0.00055 -0.00031
H26 0.00001 0.00027 0.00054
H27 -0.00024 -0.00029 -0.00095
Mg1 -0.00102 0.00162 -0.00005
Mg2 0.00072 0.00170 0.00073
Mg3 -0.00007 0.00858 0.00395
Mg4 0.00047 0.00159 -0.00014
Mg5 -0.00051 0.00454 0.00046
Mg6 0.00014 0.00515 0.00003
Mg7 0.00050 0.00033 0.00102
Mg8 -0.00105 0.00092 0.00205
Mg9 0.00017 0.00014 0.00128
K1 -0.00011 -0.00032 0.00009
Rb1 0.00031 0.00178 -0.00355
Rb2 0.00313 -0.02970 0.00049
Rb3 -0.00024 0.00230 -0.00242
Rb4 -0.00041 -0.00123 -0.00044
Au1 0.00079 -0.00064 -0.00002
Au2 -0.00208 -0.00062 0.00126
Au3 -0.00062 -0.00049 0.00085
Au4 0.00072 -0.00113 0.00021

Rb2 moved by 0.00060 -0.01499 0.00001; energy -85063.405590
H1 -0.00005 0.00081 0.00013
H2 0.00038 -0.00093 -0.00111
H3 0.00031 0.00086 0.00039
H4 0.00013 0.00155 0.00003
H5 0.00051 -0.00070 -0.00106
H6 -0.00048 -0.00395 -0.00119
H7 -0.00002 0.00156 0.00006
H8 -0.00044 -0.00115 -0.00021
H9 -0.00046 -0.00198 0.00022
H10 -0.00118 0.00113 0.00026
H11 0.00144 -0.00174 0.00092
H12 0.00042 0.00097 -0.00034
H13 0.00038 -0.00874 0.00000
H14 0.00167 -0.00075 0.00139
H15 -0.00023 0.00343 -0.00018
H16 0.00200 0.00155 0.00044
H17 -0.00122 -0.00123 0.00072
H18 -0.00044 0.00115 -0.00011
H19 -0.00023 0.00068 0.00099
H20 0.00043 -0.00048 -0.00068
H21 -0.00039 0.00024 0.00021
H22 0.00050 0.00064 0.00090
H23 -0.00005 -0.00024 0.00038
H24 0.00037 0.00090 0.00094
H25 -0.00016 0.00031 0.00092
H26 -0.00020 -0.00018 -0.00004
H27 -0.00009 0.00030 0.00016
Mg1 0.00092 -0.00191 -0.00058
Mg2 -0.00108 -0.00188 -0.00008
Mg3 0.00032 -0.00871 -0.00355
Mg4 -0.00004 -0.00212 -0.00051
Mg5 0.00011 -0.00447 -0.00050
Mg6 -0.00034 -0.00635 -0.00081
Mg7 0.00065 -0.00068 -0.00096
Mg8 -0.00061 -0.00100 -0.00201
Mg9 -0.00057 0.00006 -0.00125
K1 -0.00033 -0.00037 0.00069
Rb1 0.00013 -0.00127 0.00315
Rb2 -0.00294 0.03022 -0.00031
Rb3 -0.00019 -0.00129 0.00318
Rb4 0.00033 0.00181 0.00028
Au1 -0.00004 0.00072 0.00059
Au2 0.00043 0.00132 -0.00040
Au3 0.00102 0.00123 -0.00072
Au4 -0.00067 0.00071 -0.00034

Rb2 moved by -0.00682 -0.00434 0.01264; energy -85063.405517
H1 0.00005 0.00020 0.00011
H2 -0.00032 -0.00106 0.00146
H3 0.00066 0.00047 0.00038
H4 0.00003 0.00034 0.00029
H5 0.00024 -0.00026 -0.00093
H6 -0.00109 -0.00064 0.00036
H7 -0.00001 -0.00008 0.00027
H8 -0.00257 -0.00254 0.00249
H9 -0.00071 0.00043 0.00109
H10 0.00031 -0.00025 0.00032
H11 0.00176 -0.00114 0.00154
H12 0.00036 0.00011 -0.00020
H13 -0.00049 -0.00278 0.00086
H14 0.00052 0.00019 0.00102
H15 -0.00036 0.00091 0.00038
H16 0.00125 0.00114 0.00087
H17 -0.00463 -0.00172 0.00397
H18 -0.00022 0.00034 0.00010
H19 0.00033 -0.00074 -0.00040
H20 0.00059 0.00007 -0.00128
H21 -0.00006 -0.00073 -0.00017
H22 0.00003 -0.00003 0.00002
H23 -0.00044 -0.00004 0.00038
H24 -0.00039 -0.00023 0.00028
H25 -0.00020 -0.00050 0.00010
H26 0.00032 -0.00071 -0.00090
H27 -0.00002 -0.00043 -0.00046
Mg1 -0.00080 0.00025 0.00014
Mg2 -0.00031 -0.00034 0.00008
Mg3 0.00118 0.00089 -0.00096
Mg4 -0.00078 -0.00077 -0.00031
Mg5 -0.00014 -0.00016 -0.00062
Mg6 0.00071 -0.00242 -0.00147
Mg7 -0.00034 0.00260 0.00054
Mg8 -0.00024 0.00231 0.00079
Mg9 0.00012 0.00127 0.00010
K1 -0.00049 -0.00105 0.00104
Rb1 0.00044 -0.00301 0.00343
Rb2 0.01391 0.00847 -0.03743
Rb3 -0.00005 -0.00268 0.00352
Rb4 -0.00275 0.00054 -0.00126
Au1 0.00249 0.00003 0.00187
Au2 -0.00621 0.00297 0.00916
Au3 -0.00321 0.00113 0.00678
Au4 0.00153 -0.00031 0.00265

Rb2 moved by 0.00682 0.00434 -0.01264; energy -85063.405522
H1 -0.00023 0.00007 0.00037
H2 0.00109 0.00012 -0.00259
H3 -0.00020 0.00053 0.00021
H4 0.00030 -0.00009 0.00000
H5 0.00076 -0.00031 -0.00033
H6 0.00065 0.00068 -0.00100
H7 0.00008 0.00001 0.00006
H8 0.00327 0.00314 -0.00308
H9 0.00081 -0.00035 -0.00074
H10 -0.00028 0.00015 -0.00026
H11 -0.00195 -0.00034 -0.00246
H12 -0.00007 -0.00030 -0.00030
H13 0.00043 0.00212 -0.00047
H14 -0.00107 0.00044 -0.00017
H15 0.00024 -0.00062 -0.00045
H16 -0.00086 -0.00084 -0.00063
H17 0.00493 0.00086 -0.00494
H18 -0.00033 -0.00025 -0.00009
H19 -0.00027 0.00139 0.00097
H20 0.00027 -0.00082 0.00005
H21 -0.00051 0.00037 -0.00025
H22 0.00032 0.00073 0.00027
H23 0.00005 0.00014 0.00108
H24 0.00044 0.00059 -0.00029
H25 0.00007 0.00026 0.00051
H26 -0.00054 0.00078 0.00141
H27 -0.00031 0.00044 -0.00032
Mg1 0.00071 -0.00054 -0.00075
Mg2 -0.00005 0.00015 0.00059
Mg3 -0.00093 -0.00082 0.00149
Mg4 0.00121 0.00023 -0.00034
Mg5 -0.00026 0.00016 0.00058
Mg6 -0.00092 0.00113 0.00070
Mg7 0.00147 -0.00295 -0.00050
Mg8 -0.00141 -0.00237 -0.00078
Mg9 -0.00052 -0.00106 -0.00007
K1 0.00004 0.00035 -0.00026
Rb1 0.00002 0.00348 -0.00383
Rb2 -0.01369 -0.00785 0.03728
Rb3 -0.00039 0.00371 -0.00275
Rb4 0.00268 0.00005 0.00110
Au1 -0.00169 0.00006 -0.00129
Au2 0.00431 -0.00214 -0.00789
Au3 0.00388 -0.00039 -0.00698
Au4 -0.00156 -0.00012 -0.00285

Rb3 moved by 0.01500 -0.00001 0.00000; energy -85063.405639
H1 -0.00114 -0.00012 0.00007
H2 0.00003 -0.00098 -0.00040
H3 -0.00004 0.00039 0.00023
H4 0.00157 -0.00038 -0.00036
H5 0.00328 -0.00301 0.00126
H6 -0.00006 0.00036 0.00010
H7 0.00266 0.00333 0.00304
H8 0.00029 0.00087 0.00028
H9 0.00024 -0.00012 -0.00028
H10 -0.00067 -0.00001 0.00108
H11 0.00243 0.00154 -0.00190
H12 -0.00026 0.00007 0.00017
H13 0.00175 -0.00041 0.00019
H14 -0.00049 -0.00030 -0.00043
H15 0.00045 0.00014 0.00011
H16 -0.00073 0.00011 -0.00166
H17 0.00250 -0.00292 0.00125
H18 -0.00032 -0.00018 -0.00028
H19 -0.00052 0.00001 0.00036
H20 0.00090 0.00047 -0.00258
H21 -0.00044 -0.00048 0.00026
H22 -0.00056 0.00041 0.00008
H23 -0.00012 -0.00072 -0.00004
H24 -0.00022 0.00027 -0.00038
H25 0.00197 0.00021 0.00024
H26 0.00006 0.00090 0.00102
H27 0.00021 0.00000 -0.00053
Mg1 0.00077 0.00088 0.00076
Mg2 0.00141 -0.00074 -0.00023
Mg3 -0.00266 -0.00084 -0.00012
Mg4 0.00139 0.00000 -0.00001
Mg5 -0.00007 -0.00059 -0.00369
Mg6 -0.00083 0.00059 0.00323
Mg7 -0.00029 0.00105 -0.00093
Mg8 0.00107 0.00059 0.00013
Mg9 -0.00044 -0.00098 0.00081
K1 -0.00158 -0.00040 0.00029
Rb1 0.00155 0.00016 -0.00033
Rb2 -0.00048 0.00032 -0.00013
Rb3 -0.02387 -0.00104 -0.00431
Rb4 0.00058 0.00024 -0.00003
Au1 0.00472 -0.00011 0.00683
Au2 0.00212 0.00176 -0.00307
Au3 0.00210 -0.00406 -0.00096
Au4 0.00175 0.00376 0.00087

Rb3 moved by -0.01500 0.00001 0.00000; energy -85063.405645
H1 0.00096 0.00037 0.00040
H2 0.00077 0.00003 -0.00085
H3 0.00050 0.00061 0.00036
H4 -0.00131 0.00070 0.00072
H5 -0.00238 0.00255 -0.00264
H6 -0.00039 -0.00033 -0.00075
H7 -0.00258 -0.00331 -0.00265
H8 0.00063 -0.00017 -0.00110
H9 -0.00016 0.00023 0.00065
H10 0.00072 -0.00009 -0.00104
H11 -0.00265 -0.00313 0.00101
H12 0.00054 -0.00027 -0.00066
H13 -0.00181 -0.00024 0.00017
H14 -0.00004 0.00091 0.00131
H15 -0.00058 0.00015 -0.00018
H16 0.00112 0.00019 0.00190
H17 -0.00242 0.00190 -0.00189
H18 -0.00022 0.00027 0.00029
H19 0.00058 0.00063 0.00022
H20 -0.00004 -0.00122 0.00136
H21 -0.00013 0.00011 -0.00068
H22 0.00091 0.00029 0.00021
H23 -0.00026 0.00083 0.00151
H24 0.00028 0.00009 0.00037
H25 -0.00211 -0.00043 0.00037
H26 -0.00026 -0.00080 -0.00052
H27 -0.00054 0.00001 -0.00026
Mg1 -0.00087 -0.00116 -0.00136
Mg2 -0.00176 0.00056 0.00091
Mg3 0.00292 0.00082 0.00061
Mg4 -0.00096 -0.00052 -0.00063
Mg5 -0.00031 0.00063 0.00367
Mg6 0.00060 -0.00186 -0.00402
Mg7 0.00142 -0.00140 0.00098
Mg8 -0.00273 -0.00065 -0.00014
Mg9 0.00004 0.00119 -0.00079
K1 0.00114 -0.00029 0.00050
Rb1 -0.00110 0.00033 -0.00012
Rb2 0.00060 0.00041 0.00007
Rb3 0.02365 0.00206 0.00537
Rb4 -0.00065 0.00033 -0.00012
Au1 -0.00402 0.00024 -0.00643
Au2 -0.00371 -0.00100 0.00384
Au3 -0.00164 0.00471 0.00105
Au4 -0.00175 -0.00427 -0.00102

Rb3 moved by -0.00060 0.01499 -0.00001; energy -85063.405499
H1 -0.00015 -0.00008 0.00004
H2 -0.00006 -0.00050 -0.00040
H3 0.00024 0.00001 0.00027
H4 0.00061 0.00140 0.00016
H5 -0.00116 0.00217 -0.00164
H6 0.00002 -0.00131 -0.00030
H7 0.00203 0.00567 0.00397
H8 0.00060 0.00143 -0.00046
H9 -0.00010 -0.00106 0.00036
H10 0.00011 0.00031 0.00006
H11 0.00211 0.00154 -0.00178
H12 0.00070 -0.00028 -0.00098
H13 0.00000 0.00118 -0.00023
H14 -0.00026 0.00103 0.00109
H15 -0.00012 0.00019 -0.00073
H16 0.00021 0.00083 0.00018
H17 -0.00257 0.00217 -0.00204
H18 -0.00068 -0.00002 -0.00061
H19 -0.00031 -0.00048 0.00058
H20 0.00104 0.00141 -0.00321
H21 -0.00006 -0.00055 -0.00033
H22 0.00025 -0.00035 0.00028
H23 -0.00021 -0.00125 0.00014
H24 -0.00010 -0.00017 -0.00001
H25 0.00045 -0.00310 0.00147
H26 -0.00010 -0.00160 -0.00048
H27 -0.00024 -0.00057 -0.00001
Mg1 0.00084 0.00195 0.00032
Mg2 -0.00127 0.00188 0.00041
Mg3 -0.00008 0.00874 0.00570
Mg4 -0.00001 -0.00070 -0.00022
Mg5 -0.00068 -0.00070 0.00227
Mg6 0.00081 -0.00136 0.00244
Mg7 0.00288 0.00494 -0.00275
Mg8 -0.00081 0.00042 -0.00030
Mg9 -0.00266 0.00378 -0.00183
K1 -0.00014 0.00076 0.00330
Rb1 0.00007 0.00028 0.00059
Rb2 0.00018 0.00216 -0.00312
Rb3 -0.00089 -0.04339 -0.00050
Rb4 -0.00008 0.00018 -0.00088
Au1 -0.00063 -0.00099 -0.00196
Au2 0.00041 0.00000 -0.00064
Au3 -0.00336 0.00809 0.00106
Au4 0.00315 0.00591 0.00070

Rb3 moved by 0.00060 -0.01499 0.00001; energy -85063.405483
H1 -0.00002 0.00034 0.00044
H2 0.00086 -0.00045 -0.00086
H3 0.00022 0.00099 0.00032
H4 -0.00034 -0.00105 0.00019
H5 0.00210 -0.00270 0.00034
H6 -0.00046 0.00134 -0.00035
H7 -0.00182 -0.00551 -0.00344
H8 0.00031 -0.00073 -0.00035
H9 0.00017 0.00117 0.00001
H10 -0.00007 -0.00041 0.00000
H11 -0.00237 -0.00310 0.00090
H12 -0.00041 0.00009 0.00048
H13 -0.00005 -0.00183 0.00058
H14 -0.00027 -0.00042 -0.00022
H15 -0.00001 0.00010 0.00065
H16 0.00019 -0.00052 0.00008
H17 0.00271 -0.00317 0.00141
H18 0.00014 0.00011 0.00064
H19 0.00036 0.00113 0.00000
H20 -0.00014 -0.00216 0.00195
H21 -0.00051 0.00019 -0.00009
H22 0.00010 0.00106 0.00001
H23 -0.00017 0.00136 0.00132
H24 0.00016 0.00053 0.00000
H25 -0.00059 0.00293 -0.00085
H26 -0.00011 0.00171 0.00098
H27 -0.00009 0.00058 -0.00075
Mg1 -0.00093 -0.00226 -0.00092
Mg2 0.00090 -0.00207 0.00026
Mg3 0.00031 -0.00856 -0.00507
Mg4 0.00044 0.00016 -0.00044
Mg5 0.00027 0.00071 -0.00232
Mg6 -0.00100 0.00006 -0.00324
Mg7 -0.00169 -0.00525 0.00273
Mg8 -0.00084 -0.00051 0.00029
Mg9 0.00222 -0.00355 0.00182
K1 -0.00031 -0.00146 -0.00256
Rb1 0.00038 0.00023 -0.00104
Rb2 -0.00006 -0.00145 0.00311
Rb3 0.00035 0.04449 0.00100
Rb4 0.00001 0.00041 0.00072
Au1 0.00143 0.00107 0.00257
Au2 -0.00209 0.00072 0.00154
Au3 0.00401 -0.00769 -0.00098
Au4 -0.00331 -0.00659 -0.00088

Rb3 moved by -0.00682 -0.00434 0.01264; energy -85063.405575
H1 0.00033 -0.00009 0.00050
H2 0.00125 -0.00017 -0.00116
H3 0.00036 0.00040 0.00026
H4 -0.00036 -0.00022 0.00188
H5 0.00148 -0.00115 0.00021
H6 -0.00020 -0.00054 -0.00022
H7 -0.00033 -0.00045 0.00147
H8 0.00105 -0.00043 -0.00162
H9 -0.00021 -0.00033 0.00058
H10 0.00108 -0.00021 -0.00129
H11 -0.00277 -0.00322 0.00144
H12 0.00053 -0.00057 -0.00066
H13 -0.00065 -0.00024 0.00141
H14 -0.00045 0.00017 0.00000
H15 -0.00027 -0.00047 -0.00025
H16 -0.00082 -0.00007 -0.00043
H17 0.00053 -0.00094 0.00016
H18 -0.00046 -0.00029 0.00000
H19 0.00043 0.00091 0.00058
H20 -0.00124 -0.00418 0.00484
H21 0.00000 0.00040 -0.00114
H22 0.00044 0.00063 0.00040
H23 -0.00037 0.00106 0.00165
H24 -0.00005 0.00058 -0.00068
H25 -0.00116 0.00096 0.00132
H26 -0.00003 0.00040 0.00049
H27 -0.00042 0.00032 -0.00083
Mg1 -0.00003 -0.00002 -0.00115
Mg2 -0.00134 0.00080 0.00032
Mg3 0.00137 0.00214 -0.00112
Mg4 -0.00002 0.00039 0.00003
Mg5 -0.00236 0.00250 0.00483
Mg6 0.00238 0.00216 0.00286
Mg7 -0.00003 -0.00477 0.00176
Mg8 -0.00204 -0.00211 0.00009
Mg9 0.00111 -0.00213 0.00057
K1 0.00040 0.00202 0.00175
Rb1 -0.00034 0.00096 -0.00031
Rb2 0.00027 -0.00252 0.00325
Rb3 0.00692 0.01299 -0.03082
Rb4 -0.00035 -0.00027 0.00083
Au1 0.00340 -0.00044 0.00383
Au2 -0.00571 -0.00037 0.00623
Au3 -0.00003 0.00020 -0.00042
Au4 -0.00130 -0.00384 -0.00146

Rb3 moved by 0.00682 0.00434 -0.01264; energy -85063.405564
H1 -0.00050 0.00035 -0.00001
H2 -0.00045 -0.00080 -0.00007
H3 0.00009 0.00060 0.00034
H4 0.00065 0.00052 -0.00154
H5 -0.00049 0.00057 -0.00146
H6 -0.00025 0.00056 -0.00042
H7 0.00038 0.00035 -0.00117
H8 -0.00015 0.00114 0.00081
H9 0.00029 0.00043 -0.00022
H10 -0.00102 0.00010 0.00132
H11 0.00250 0.00161 -0.00234
H12 -0.00025 0.00037 0.00017
H13 0.00057 -0.00037 -0.00079
H14 -0.00008 0.00044 0.00087
H15 0.00014 0.00075 0.00017
H16 0.00121 0.00037 0.00069
H17 -0.00051 0.00005 -0.00085
H18 -0.00008 0.00038 0.00001
H19 -0.00038 -0.00027 -0.00001
H20 0.00225 0.00363 -0.00637
H21 -0.00057 -0.00077 0.00071
H22 -0.00009 0.00007 -0.00011
H23 -0.00001 -0.00095 -0.00019
H24 0.00010 -0.00022 0.00066
H25 0.00104 -0.00119 -0.00073
H26 -0.00017 -0.00031 0.00000
H27 0.00009 -0.00031 0.00005
Mg1 -0.00006 -0.00028 0.00054
Mg2 0.00098 -0.00099 0.00034
Mg3 -0.00112 -0.00215 0.00160
Mg4 0.00044 -0.00092 -0.00068
Mg5 0.00194 -0.00243 -0.00479
Mg6 -0.00256 -0.00343 -0.00362
Mg7 0.00118 0.00449 -0.00174
Mg8 0.00039 0.00205 -0.00009
Mg9 -0.00152 0.00234 -0.00054
K1 -0.00086 -0.00275 -0.00097
Rb1 0.00079 -0.00046 -0.00013
Rb2 -0.00013 0.00320 -0.00327
Rb3 -0.00744 -0.01229 0.03196
Rb4 0.00026 0.00086 -0.00100
Au1 -0.00268 0.00053 -0.00326
Au2 0.00431 0.00122 -0.00567
Au3 0.00044 0.00057 0.00052
Au4 0.00129 0.00336 0.00129

Rb4 moved by 0.01500 -0.00001 0.00000; energy -85063.405654
H1 0.00036 0.00024 0.00019
H2 0.00032 -0.00050 -0.00063
H3 0.00142 -0.00003 0.00013
H4 -0.00005 0.00020 0.00022
H5 0.00042 0.00037 -0.00001
H6 -0.00139 0.00101 0.00008
H7 -0.00019 -0.00029 0.00011
H8 0.00041 -0.00018 -0.00159
H9 -0.00122 -0.00120 -0.00031
H10 0.00309 0.00463 0.00108
H11 0.00392 0.00007 -0.00261
H12 0.00034 -0.00029 -0.00032
H13 -0.00114 -0.00064 0.00013
H14 0.00088 0.00113 -0.00008
H15 -0.00039 -0.00002 -0.00001
H16 0.00231 -0.00163 -0.00001
H17 0.00437 -0.00131 0.00193
H18 -0.00012 0.00042 0.00010
H19 0.00020 -0.00011 -0.00013
H20 0.00042 -0.00064 -0.00107
H21 -0.00033 -0.00063 -0.00044
H22 0.00022 0.00069 0.00041
H23 -0.00057 0.00103 0.00175
H24 -0.00025 0.00045 0.00028
H25 -0.00029 -0.00014 0.00033
H26 -0.00047 -0.00098 -0.00078
H27 0.00013 0.00003 -0.00033
Mg1 -0.00092 0.00140 0.00033
Mg2 -0.00094 -0.00149 -0.00010
Mg3 0.00194 0.00018 0.00021
Mg4 -0.00227 -0.00123 -0.00050
Mg5 0.00044 0.00113 0.00047
Mg6 0.00116 -0.00119 -0.00078
Mg7 0.00016 0.00140 0.00061
Mg8 -0.00021 0.00026 0.00011
Mg9 -0.00010 -0.00153 -0.00046
K1 -0.00121 -0.00049 0.00053
Rb1 0.00006 0.00032 -0.00017
Rb2 0.00610 0.00023 -0.00003
Rb3 0.00040 0.00048 0.00036
Rb4 -0.02206 -0.00216 0.00221
Au1 0.00211 -0.00048 -0.00259
Au2 -0.00011 0.00134 0.00137
Au3 0.00169 0.00142 0.00187
Au4 0.00137 -0.00128 -0.00185

Rb4 moved by -0.01500 0.00001 0.00000; energy -85063.405654
H1 -0.00053 0.00002 0.00029
H2 0.00049 -0.00044 -0.00064
H3 -0.00097 0.00108 0.00047
H4 0.00038 0.00005 0.00007
H5 0.00058 -0.00094 -0.00126
H6 0.00094 -0.00097 -0.00072
H7 0.00025 0.00023 0.00023
H8 0.00053 0.00086 0.00080
H9 0.00129 0.00132 0.00068
H10 -0.00304 -0.00463 -0.00099
H11 -0.00389 -0.00155 0.00153
H12 -0.00005 0.00010 -0.00018
H13 0.00109 -0.00002 0.00023
H14 -0.00146 -0.00055 0.00101
H15 0.00027 0.00030 -0.00007
H16 -0.00200 0.00204 0.00029
H17 -0.00456 0.00041 -0.00278
H18 -0.00043 -0.00033 -0.00008
H19 -0.00014 0.00076 0.00071
H20 0.00046 -0.00014 -0.00014
H21 -0.00023 0.00026 0.00001
H22 0.00014 0.00002 -0.00012
H23 0.00017 -0.00093 -0.00028
H24 0.00030 -0.00010 -0.00030
H25 0.00016 -0.00010 0.00029
H26 0.00029 0.00107 0.00128
H27 -0.00046 -0.00002 -0.00045
Mg1 0.00087 -0.00170 -0.00094
Mg2 0.00055 0.00130 0.00077
Mg3 -0.00170 -0.00016 0.00029
Mg4 0.00271 0.00065 -0.00017
Mg5 -0.00087 -0.00109 -0.00049
Mg6 -0.00133 -0.00009 0.00001
Mg7 0.00099 -0.00175 -0.00057
Mg8 -0.00145 -0.00033 -0.00010
Mg9 -0.00030 0.00174 0.00048
K1 0.00076 -0.00018 0.00022
Rb1 0.00039 0.00019 -0.00026
Rb2 -0.00597 0.00048 -0.00001
Rb3 -0.00083 0.00052 0.00043
Rb4 0.02213 0.00250 -0.00220
Au1 -0.00137 0.00056 0.00327
Au2 -0.00155 -0.00061 -0.00044
Au3 -0.00134 -0.00066 -0.00182
Au4 -0.00127 0.00087 0.00165

Rb4 moved by -0.00060 0.01499 -0.00001; energy -85063.405535
H1 0.00006 -0.00286 0.00049
H2 0.00035 -0.00037 -0.00034
H3 0.00001 0.00978 0.00183
H4 -0.00007 -0.00104 0.00033
H5 0.00066 0.00024 -0.00035
H6 0.00101 -0.00104 -0.00084
H7 0.00021 -0.00115 0.00039
H8 0.00089 0.00159 0.00040
H9 -0.00155 -0.00111 -0.00038
H10 0.00211 0.00816 0.00183
H11 0.00028 -0.00023 -0.00032
H12 0.00021 -0.00190 -0.00015
H13 -0.00023 -0.00078 0.00009
H14 0.00026 0.00148 0.00024
H15 -0.00009 -0.00058 0.00004
H16 0.00064 0.00279 0.00021
H17 -0.00074 0.00008 -0.00038
H18 -0.00033 -0.00186 0.00010
H19 -0.00012 -0.00026 -0.00035
H20 0.00031 0.00008 -0.00085
H21 -0.00051 -0.00037 -0.00086
H22 0.00018 -0.00019 -0.00038
H23 -0.00024 0.00008 0.00099
H24 0.00034 0.00004 -0.00076
H25 -0.00004 -0.00041 -0.00028
H26 0.00000 0.00014 0.00063
H27 -0.00013 -0.00067 -0.00151
Mg1 0.00050 0.00522 0.00041
Mg2 -0.00078 0.00462 0.00094
Mg3 0.00029 0.00187 0.00037
Mg4 -0.00028 0.01217 0.00324
Mg5 0.00072 0.00231 0.00053
Mg6 -0.00106 0.00143 -0.00004
Mg7 0.00119 0.00019 0.00154
Mg8 -0.00093 0.00031 0.00078
Mg9 -0.00066 0.00025 0.00134
K1 -0.00019 0.00282 -0.00304
Rb1 0.00020 -0.00010 -0.00031
Rb2 -0.00025 -0.00116 -0.00029
Rb3 -0.00028 0.00038 -0.00034
Rb4 -0.00156 -0.03846 -0.00401
Au1 0.00005 -0.00059 -0.00019
Au2 -0.00062 -0.00078 -0.00035
Au3 0.00043 0.00017 -0.00015
Au4 -0.00023 -0.00030 -0.00025

Rb4 moved by 0.00060 -0.01499 0.00001; energy -85063.405526
H1 -0.00023 0.00306 0.00000
H2 0.00046 -0.00057 -0.00091
H3 0.00047 -0.00944 -0.00138
H4 0.00040 0.00129 -0.00003
H5 0.00033 -0.00081 -0.00092
H6 -0.00148 0.00107 0.00020
H7 -0.00014 0.00110 -0.00005
H8 0.00003 -0.00090 -0.00121
H9 0.00166 0.00122 0.00075
H10 -0.00184 -0.00782 -0.00162
H11 -0.00046 -0.00125 -0.00059
H12 0.00007 0.00173 -0.00034
H13 0.00018 0.00013 0.00027
H14 -0.00080 -0.00087 0.00064
H15 -0.00004 0.00087 -0.00013
H16 -0.00036 -0.00227 0.00010
H17 0.00079 -0.00099 -0.00028
H18 -0.00021 0.00197 -0.00008
H19 0.00019 0.00092 0.00094
H20 0.00056 -0.00085 -0.00036
H21 -0.00006 0.00000 0.00043
H22 0.00017 0.00090 0.00068
H23 -0.00015 0.00002 0.00047
H24 -0.00029 0.00032 0.00074
H25 -0.00009 0.00017 0.00090
H26 -0.00020 -0.00006 -0.00014
H27 -0.00020 0.00067 0.00072
Mg1 -0.00057 -0.00559 -0.00104
Mg2 0.00040 -0.00486 -0.00028
Mg3 -0.00004 -0.00186 0.00014
Mg4 0.00070 -0.01247 -0.00380
Mg5 -0.00115 -0.00229 -0.00056
Mg6 0.00087 -0.00272 -0.00074
Mg7 -0.00004 -0.00054 -0.00149
Mg8 -0.00073 -0.00039 -0.00078
Mg9 0.00025 -0.00004 -0.00132
K1 -0.00025 -0.00355 0.00387
Rb1 0.00024 0.00062 -0.00012
Rb2 0.00037 0.00188 0.00024
Rb3 -0.00015 0.00061 0.00113
Rb4 0.00137 0.03897 0.00361
Au1 0.00075 0.00067 0.00077
Au2 -0.00105 0.00151 0.00123
Au3 0.00000 0.00058 0.00025
Au4 0.00027 -0.00012 0.00009

Rb4 moved by -0.00682 -0.00434 0.01264; energy -85063.405675
H1 -0.00035 0.00099 0.00042
H2 0.00037 -0.00019 -0.00064
H3 -0.00031 -0.00075 0.00057
H4 0.00035 0.00024 0.00013
H5 0.00060 -0.00114 -0.00159
H6 0.00021 -0.00053 -0.00011
H7 0.00008 0.00019 0.00021
H8 -0.00007 -0.00010 -0.00025
H9 0.00082 0.00055 0.00092
H10 -0.00142 -0.00254 -0.00001
H11 -0.00425 -0.00138 0.00172
H12 0.00001 0.00031 -0.00001
H13 0.00051 -0.00021 0.00040
H14 -0.00181 -0.00094 0.00157
H15 0.00009 0.00018 -0.00002
H16 -0.00093 0.00080 0.00111
H17 0.00068 -0.00037 -0.00007
H18 -0.00029 0.00024 0.00016
H19 -0.00015 -0.00003 0.00016
H20 0.00038 -0.00045 -0.00047
H21 -0.00024 -0.00048 -0.00007
H22 0.00027 -0.00015 -0.00020
H23 0.00006 -0.00088 -0.00046
H24 0.00007 -0.00034 -0.00006
H25 0.00005 -0.00055 -0.00002
H26 0.00002 0.00000 -0.00004
H27 -0.00025 -0.00056 -0.00052
Mg1 0.00062 -0.00130 -0.00110
Mg2 -0.00002 0.00013 0.00011
Mg3 -0.00079 -0.00008 0.00035
Mg4 0.00141 -0.00081 -0.00260
Mg5 -0.00057 -0.00070 -0.00063
Mg6 -0.00059 -0.00059 -0.00040
Mg7 0.00075 0.00102 0.00021
Mg8 -0.00088 0.00091 0.00040
Mg9 -0.00042 0.00264 0.00054
K1 0.00027 -0.00427 0.00318
Rb1 0.00027 -0.00001 0.00194
Rb2 -0.00263 0.00055 -0.00120
Rb3 -0.00044 -0.00013 0.00133
Rb4 0.01251 0.00952 -0.01282
Au1 -0.00261 0.00040 0.00516
Au2 -0.00048 -0.00009 0.00061
Au3 -0.00006 0.00030 0.00031
Au4 -0.00085 0.00062 0.00176

Rb4 moved by 0.00682 0.00434 -0.01264; energy -85063.405680
H1 0.00018 -0.00073 0.00006
H2 0.00044 -0.00075 -0.00062
H3 0.00077 0.00180 0.00002
H4 -0.00003 0.00000 0.00016
H5 0.00041 0.00057 0.00031
H6 -0.00065 0.00056 -0.00054
H7 -0.00001 -0.00025 0.00012
H8 0.00099 0.00080 -0.00055
H9 -0.00075 -0.00045 -0.00055
H10 0.00145 0.00242 0.00009
H11 0.00433 -0.00011 -0.00279
H12 0.00028 -0.00051 -0.00049
H13 -0.00056 -0.00044 -0.00003
H14 0.00115 0.00149 -0.00058
H15 -0.00022 0.00010 -0.00005
H16 0.00131 -0.00049 -0.00086
H17 -0.00063 -0.00054 -0.00059
H18 -0.00025 -0.00014 -0.00014
H19 0.00021 0.00068 0.00041
H20 0.00050 -0.00031 -0.00072
H21 -0.00033 0.00011 -0.00036
H22 0.00009 0.00085 0.00049
H23 -0.00046 0.00097 0.00193
H24 -0.00002 0.00069 0.00004
H25 -0.00019 0.00031 0.00063
H26 -0.00022 0.00009 0.00053
H27 -0.00009 0.00057 -0.00025
Mg1 -0.00069 0.00102 0.00047
Mg2 -0.00036 -0.00030 0.00057
Mg3 0.00104 0.00011 0.00015
Mg4 -0.00098 0.00022 0.00194
Mg5 0.00015 0.00072 0.00060
Mg6 0.00041 -0.00070 -0.00039
Mg7 0.00040 -0.00136 -0.00017
Mg8 -0.00079 -0.00098 -0.00039
Mg9 0.00003 -0.00242 -0.00052
K1 -0.00070 0.00352 -0.00239
Rb1 0.00016 0.00052 -0.00240
Rb2 0.00274 0.00016 0.00115
Rb3 0.00002 0.00113 -0.00053
Rb4 -0.01265 -0.00878 0.01243
Au1 0.00321 -0.00034 -0.00431
Au2 -0.00118 0.00080 0.00030
Au3 0.00049 0.00044 -0.00021
Au4 0.00098 -0.00103 -0.00197

Au1 moved by 0.01500 -0.00001 0.00000; energy -85063.405283
H1 0.00001 0.00006 0.00011
H2 -0.00288 0.00096 0.00008
H3 0.00047 0.00020 -0.00017
H4 0.00004 0.00013 0.00009
H5 0.02453 0.00265 0.00291
H6 -0.00025 0.00001 -0.00032
H7 0.00006 0.00004 0.00036
H8 0.00065 0.00045 -0.00048
H9 -0.00018 0.00019 0.00055
H10 0.00009 0.00001 0.00001
H11 0.00009 -0.00073 -0.00037
H12 0.00035 -0.00019 -0.00040
H13 0.00001 -0.00036 0.00029
H14 0.03055 0.00470 0.00478
H15 0.00001 0.00029 0.00011
H16 0.00001 -0.00012 0.00030
H17 -0.00005 -0.00048 -0.00024
H18 -0.00046 -0.00019 -0.00004
H19 0.00059 0.00039 0.00029
H20 -0.00065 -0.00113 -0.00100
H21 0.00013 -0.00002 -0.00018
H22 0.00090 -0.00179 -0.00094
H23 -0.00047 -0.00006 0.00077
H24 0.00045 -0.00109 0.00051
H25 0.00069 0.00083 0.00093
H26 0.00008 0.00014 0.00039
H27 0.00022 0.00045 -0.00051
Mg1 0.00010 0.00001 -0.00007
Mg2 -0.00038 -0.00001 0.00148
Mg3 0.00029 -0.00021 -0.00063
Mg4 0.00038 -0.00024 0.00009
Mg5 -0.00060 -0.00008 0.00001
Mg6 0.00014 -0.00041 -0.00094
Mg7 -0.00002 -0.00013 0.00028
Mg8 -0.00357 -0.00013 -0.00069
Mg9 0.00388 0.00027 -0.00025
K1 0.00239 -0.00334 -0.00038
Rb1 0.00128 0.00190 -0.00014
Rb2 0.00437 0.00095 0.00490
Rb3 0.00419 -0.00038 0.00618
Rb4 0.00172 0.00001 -0.00276
Au1 -0.07210 -0.00412 -0.01554
Au2 0.00245 0.00056 0.00081
Au3 0.00037 0.00033 -0.00007
Au4 0.00012 -0.00032 -0.00010

Au1 moved by -0.01500 0.00001 0.00000; energy -85063.405273
H1 -0.00019 0.00019 0.00038
H2 0.00389 -0.00194 -0.00134
H3 -0.00001 0.00080 0.00076
H4 0.00029 0.00012 0.00022
H5 -0.02358 -0.00390 -0.00497
H6 -0.00020 0.00001 -0.00032
H7 0.00001 -0.00011 -0.00002
H8 0.00029 0.00025 -0.00034
H9 0.00026 -0.00010 -0.00020
H10 -0.00005 -0.00012 0.00006
H11 -0.00025 -0.00074 -0.00055
H12 -0.00006 -0.00002 -0.00009
H13 -0.00006 -0.00030 0.00008
H14 -0.03078 -0.00315 -0.00292
H15 -0.00014 -0.00001 -0.00019
H16 0.00038 0.00041 -0.00004
H17 0.00007 -0.00042 -0.00044
H18 -0.00008 0.00027 0.00005
H19 -0.00054 0.00024 0.00028
H20 0.00147 0.00039 -0.00018
H21 -0.00070 -0.00038 -0.00025
H22 -0.00060 0.00257 0.00127
H23 0.00008 0.00017 0.00069
H24 -0.00041 0.00146 -0.00055
H25 -0.00076 -0.00104 -0.00030
H26 -0.00028 -0.00005 0.00011
H27 -0.00053 -0.00044 -0.00028
Mg1 -0.00018 -0.00029 -0.00053
Mg2 0.00002 -0.00017 -0.00085
Mg3 -0.00005 0.00024 0.00112
Mg4 0.00004 -0.00027 -0.00075
Mg5 0.00020 0.00013 -0.00007
Mg6 -0.00033 -0.00085 0.00017
Mg7 0.00113 -0.00015 -0.00019
Mg8 0.00201 0.00015 0.00076
Mg9 -0.00428 -0.00008 0.00035
K1 -0.00274 0.00246 0.00113
Rb1 -0.00088 -0.00150 -0.00029
Rb2 -0.00438 -0.00024 -0.00519
Rb3 -0.00455 0.00134 -0.00516
Rb4 -0.00176 0.00058 0.00247
Au1 0.07250 0.00419 0.01601
Au2 -0.00427 0.00002 -0.00002
Au3 0.00006 0.00040 0.00016
Au4 -0.00008 -0.00011 -0.00005

Au1 moved by -0.00060 0.01499 -0.00001; energy -85063.404352
H1 0.00011 0.00002 0.00009
H2 0.00056 -0.00048 -0.00080
H3 0.00066 0.00016 -0.00003
H4 -0.00001 -0.00013 -0.00075
H5 0.00291 0.08116 0.06838
H6 -0.00045 -0.00023 -0.00076
H7 -0.00012 -0.00035 0.00004
H8 0.00035 0.00031 -0.00022
H9 -0.00038 -0.00066 -0.00088
H10 0.00005 0.00010 -0.00009
H11 -0.00011 -0.00063 -0.00079
H12 0.00026 -0.00002 -0.00041
H13 -0.00006 -0.00020 0.00001
H14 0.00218 0.10615 0.07069
H15 -0.00034 0.00011 -0.00026
H16 0.00010 -0.00013 -0.00001
H17 -0.00008 -0.00041 -0.00052
H18 -0.00014 -0.00022 -0.00002
H19 0.00021 0.00036 0.00026
H20 0.00002 -0.00033 -0.00067
H21 -0.00039 -0.00007 -0.00027
H22 0.00109 -0.00054 -0.00025
H23 -0.00022 0.00035 0.00087
H24 -0.00150 0.00260 -0.00013
H25 -0.00093 -0.00078 0.00008
H26 -0.00009 -0.00001 0.00025
H27 0.00056 0.00092 -0.00032
Mg1 -0.00048 0.00070 0.00010
Mg2 -0.00077 0.00048 0.00112
Mg3 0.00107 0.00080 0.00086
Mg4 0.00028 -0.00047 0.00021
Mg5 -0.00010 -0.00027 0.00071
Mg6 -0.00030 -0.00069 0.00016
Mg7 0.00080 -0.00012 -0.00059
Mg8 -0.00115 -0.00011 -0.00127
Mg9 0.00010 0.00464 -0.00313
K1 -0.00364 0.00332 0.00035
Rb1 0.00207 0.00225 -0.00100
Rb2 0.00050 -0.00034 -0.00015
Rb3 -0.00055 -0.00049 -0.00084
Rb4 -0.00060 -0.00036 -0.00007
Au1 -0.00104 -0.19571 -0.13149
Au2 -0.00096 0.00023 0.00077
Au3 0.00022 0.00055 0.00006
Au4 0.00029 -0.00146 0.00070

Au1 moved by 0.00060 -0.01499 0.00001; energy -85063.404343
H1 -0.00029 0.00023 0.00040
H2 0.00022 -0.00046 -0.00046
H3 -0.00020 0.00085 0.00063
H4 0.00034 0.00038 0.00105
H5 -0.00156 -0.07930 -0.06506
H6 0.00001 0.00027 0.00012
H7 0.00019 0.00027 0.00030
H8 0.00057 0.00039 -0.00060
H9 0.00045 0.00076 0.00123
H10 -0.00002 -0.00022 0.00015
H11 -0.00005 -0.00084 -0.00012
H12 0.00003 -0.00018 -0.00010
H13 0.00002 -0.00047 0.00034
H14 -0.00304 -0.10960 -0.07544
H15 0.00021 0.00017 0.00018
H16 0.00028 0.00036 0.00027
H17 0.00010 -0.00048 -0.00014
H18 -0.00040 0.00027 0.00002
H19 -0.00016 0.00029 0.00031
H20 0.00087 -0.00045 -0.00053
H21 -0.00019 -0.00031 -0.00017
H22 -0.00079 0.00130 0.00058
H23 -0.00017 -0.00023 0.00061
H24 0.00147 -0.00214 0.00006
H25 0.00084 0.00056 0.00056
H26 -0.00010 0.00012 0.00027
H27 -0.00083 -0.00087 -0.00049
Mg1 0.00040 -0.00099 -0.00072
Mg2 0.00040 -0.00067 -0.00049
Mg3 -0.00083 -0.00078 -0.00038
Mg4 0.00018 -0.00002 -0.00082
Mg5 -0.00031 0.00032 -0.00074
Mg6 0.00007 -0.00054 -0.00090
Mg7 0.00031 -0.00021 0.00065
Mg8 -0.00042 0.00006 0.00130
Mg9 -0.00050 -0.00437 0.00319
K1 0.00335 -0.00423 0.00037
Rb1 -0.00171 -0.00187 0.00055
Rb2 -0.00043 0.00103 0.00006
Rb3 0.00017 0.00151 0.00168
Rb4 0.00057 0.00092 -0.00014
Au1 0.00171 0.19750 0.13318
Au2 -0.00073 0.00043 0.00010
Au3 0.00020 0.00018 0.00003
Au4 -0.00026 0.00107 -0.00089

Au1 moved by -0.00682 -0.00434 0.01264; energy -85063.405014
H1 0.00000 0.00024 0.00009
H2 0.00236 -0.00142 -0.00067
H3 0.00027 0.00071 0.00025
H4 0.00022 0.00028 0.00012
H5 -0.00808 0.02546 0.06511
H6 -0.00022 -0.00007 -0.00035
H7 -0.00006 0.00005 -0.00012
H8 0.00039 0.00062 -0.00044
H9 0.00002 0.00000 -0.00043
H10 -0.00001 -0.00014 0.00012
H11 -0.00012 -0.00086 -0.00028
H12 0.00007 -0.00020 -0.00018
H13 -0.00009 -0.00032 0.00040
H14 -0.01241 0.02712 0.06080
H15 -0.00013 -0.00017 -0.00011
H16 0.00035 0.00073 -0.00009
H17 0.00010 -0.00047 -0.00049
H18 -0.00006 -0.00014 -0.00010
H19 -0.00006 0.00029 0.00020
H20 0.00101 0.00004 -0.00025
H21 -0.00028 -0.00028 -0.00014
H22 0.00090 0.00059 0.00002
H23 -0.00009 -0.00044 0.00066
H24 0.00134 -0.00095 0.00060
H25 -0.00169 -0.00125 -0.00071
H26 -0.00026 -0.00025 0.00011
H27 -0.00121 -0.00106 0.00013
Mg1 -0.00027 -0.00016 0.00019
Mg2 -0.00005 -0.00020 0.00046
Mg3 0.00015 0.00009 0.00147
Mg4 -0.00042 -0.00015 -0.00112
Mg5 0.00006 0.00018 -0.00024
Mg6 0.00030 -0.00048 -0.00106
Mg7 0.00157 -0.00019 -0.00021
Mg8 -0.00115 -0.00031 0.00042
Mg9 -0.00147 0.00587 0.00059
K1 -0.00160 0.00054 0.00055
Rb1 -0.00040 -0.00111 -0.00046
Rb2 0.00228 0.00020 0.00158
Rb3 0.00347 -0.00049 0.00413
Rb4 -0.00306 0.00010 0.00423
Au1 0.02101 -0.05336 -0.13470
Au2 -0.00251 0.00039 -0.00012
Au3 0.00008 0.00009 0.00042
Au4 -0.00029 0.00089 -0.00037

Au1 moved by 0.00682 0.00434 -0.01264; energy -85063.405013
H1 -0.00018 0.00001 0.00040
H2 -0.00153 0.00046 -0.00056
H3 0.00019 0.00029 0.00034
H4 0.00012 -0.00003 0.00020
H5 0.00960 -0.02467 -0.06597
H6 -0.00023 0.00011 -0.00030
H7 0.00014 -0.00013 0.00046
H8 0.00053 0.00007 -0.00038
H9 0.00004 0.00009 0.00078
H10 0.00004 0.00003 -0.00006
H11 -0.00003 -0.00062 -0.00065
H12 0.00022 0.00000 -0.00031
H13 0.00005 -0.00033 -0.00003
H14 0.01138 -0.02752 -0.05972
H15 0.00000 0.00045 0.00003
H16 0.00004 -0.00050 0.00040
H17 -0.00008 -0.00043 -0.00018
H18 -0.00048 0.00020 0.00012
H19 0.00011 0.00035 0.00036
H20 -0.00016 -0.00079 -0.00095
H21 -0.00029 -0.00010 -0.00029
H22 -0.00059 0.00017 0.00029
H23 -0.00030 0.00055 0.00080
H24 -0.00129 0.00130 -0.00063
H25 0.00158 0.00102 0.00132
H26 0.00007 0.00035 0.00039
H27 0.00089 0.00107 -0.00092
Mg1 0.00019 -0.00012 -0.00081
Mg2 -0.00032 0.00000 0.00018
Mg3 0.00010 -0.00007 -0.00097
Mg4 0.00089 -0.00034 0.00046
Mg5 -0.00047 -0.00013 0.00018
Mg6 -0.00053 -0.00076 0.00029
Mg7 -0.00043 -0.00013 0.00028
Mg8 -0.00046 0.00025 -0.00037
Mg9 0.00105 -0.00557 -0.00045
K1 0.00117 -0.00125 0.00021
Rb1 0.00076 0.00151 0.00002
Rb2 -0.00218 0.00051 -0.00165
Rb3 -0.00383 0.00149 -0.00328
Rb4 0.00316 0.00047 -0.00465
Au1 -0.02042 0.05314 0.13476
Au2 0.00082 0.00027 0.00097
Au3 0.00035 0.00065 -0.00033
Au4 0.00031 -0.00128 0.00021

Au2 moved by 0.01500 -0.00001 0.00000; energy -85063.403763
H1 -0.00008 0.00018 0.00036
H2 0.12851 -0.01768 0.00997
H3 0.00015 0.00068 0.00043
H4 0.00029 0.00005 -0.00002
H5 -0.00109 -0.00088 -0.00068
H6 -0.00021 -0.00002 -0.00059
H7 0.00004 -0.00011 -0.00008
H8 0.00150 0.00620 0.00173
H9 0.00008 0.00005 0.00019
H10 0.00022 -0.00009 -0.00008
H11 -0.00007 -0.00064 -0.00046
H12 0.00006 0.00006 -0.00047
H13 0.00032 -0.00023 -0.00034
H14 -0.00042 0.00044 0.00051
H15 0.00005 0.00022 -0.00022
H16 0.00016 0.00001 0.00010
H17 0.00016 -0.00036 -0.00025
H18 -0.00035 0.00014 -0.00005
H19 -0.00291 0.00096 0.00080
H20 0.12938 -0.03783 -0.00627
H21 -0.00321 0.00140 -0.00054
H22 0.00044 0.00059 0.00036
H23 -0.00023 0.00017 0.00079
H24 0.00044 0.00031 -0.00015
H25 0.00049 -0.00030 0.00038
H26 -0.00034 0.00040 0.00052
H27 -0.00043 0.00103 -0.00041
Mg1 0.00008 -0.00013 -0.00049
Mg2 -0.00023 -0.00009 0.00050
Mg3 -0.00001 0.00018 0.00054
Mg4 0.00059 -0.00044 0.00011
Mg5 -0.00027 -0.00020 0.00062
Mg6 -0.00025 -0.00063 -0.00011
Mg7 0.00023 -0.00716 -0.00435
Mg8 0.00984 0.02264 0.00834
Mg9 0.00026 0.00044 -0.00050
K1 0.00046 -0.00047 0.00028
Rb1 0.00052 -0.00182 -0.00037
Rb2 0.00249 -0.00082 -0.00545
Rb3 0.00262 0.00185 -0.00344
Rb4 0.00066 0.00054 0.00080
Au1 0.00375 0.00006 0.00013
Au2 -0.27378 0.03103 -0.00194
Au3 0.00005 0.00044 -0.00011
Au4 0.00005 -0.00016 -0.00013

Au2 moved by -0.01500 0.00001 0.00000; energy -85063.403798
H1 -0.00011 0.00010 0.00013
H2 -0.11636 0.01659 -0.00947
H3 0.00028 0.00032 0.00014
H4 0.00004 0.00020 0.00034
H5 0.00210 0.00034 -0.00056
H6 -0.00024 0.00004 -0.00004
H7 0.00004 0.00006 0.00041
H8 -0.00035 -0.00529 -0.00239
H9 0.00002 0.00005 0.00015
H10 -0.00015 -0.00001 0.00013
H11 -0.00008 -0.00083 -0.00045
H12 0.00024 -0.00025 -0.00002
H13 -0.00038 -0.00041 0.00070
H14 -0.00011 0.00016 0.00036
H15 -0.00019 0.00006 0.00016
H16 0.00024 0.00031 0.00014
H17 -0.00014 -0.00054 -0.00044
H18 -0.00019 -0.00004 0.00005
H19 0.00292 -0.00051 -0.00039
H20 -0.13840 0.04203 0.00614
H21 0.00257 -0.00199 0.00018
H22 -0.00010 0.00016 -0.00004
H23 -0.00016 -0.00005 0.00068
H24 -0.00036 0.00012 0.00012
H25 -0.00063 0.00012 0.00028
H26 0.00017 -0.00031 -0.00002
H27 0.00008 -0.00095 -0.00038
Mg1 -0.00017 -0.00020 -0.00003
Mg2 -0.00011 -0.00011 0.00014
Mg3 0.00022 -0.00016 -0.00009
Mg4 -0.00018 -0.00011 -0.00071
Mg5 -0.00014 0.00024 -0.00076
Mg6 0.00008 -0.00069 -0.00063
Mg7 0.00045 0.00697 0.00440
Mg8 -0.01063 -0.02216 -0.00812
Mg9 -0.00064 -0.00030 0.00050
K1 -0.00093 -0.00023 0.00049
Rb1 -0.00003 0.00231 -0.00008
Rb2 -0.00228 0.00150 0.00527
Rb3 -0.00321 -0.00089 0.00438
Rb4 -0.00078 0.00005 -0.00097
Au1 -0.00297 0.00002 0.00045
Au2 0.27017 -0.03569 -0.00029
Au3 0.00039 0.00030 0.00021
Au4 -0.00003 -0.00027 -0.00004

Au2 moved by -0.00060 0.01499 -0.00001; energy -85063.404842
H1 -0.00007 -0.00047 -0.00008
H2 -0.01486 0.01012 -0.01156
H3 0.00008 0.00028 0.00030
H4 0.00028 -0.00033 -0.00032
H5 0.00076 -0.00116 -0.00105
H6 0.00013 -0.00028 -0.00138
H7 -0.00007 -0.00037 -0.00005
H8 0.00573 0.05436 0.02154
H9 -0.00016 0.00016 0.00042
H10 -0.00038 -0.00066 -0.00049
H11 -0.00005 -0.00054 -0.00055
H12 -0.00037 -0.00084 -0.00075
H13 0.00029 -0.00055 -0.00060
H14 -0.00028 0.00072 0.00074
H15 0.00053 0.00030 -0.00064
H16 0.00030 -0.00023 0.00021
H17 0.00017 -0.00019 -0.00025
H18 -0.00030 -0.00025 0.00004
H19 0.00129 0.00365 0.00424
H20 -0.04809 0.02015 -0.00858
H21 0.00196 0.00861 -0.00291
H22 0.00089 -0.00035 -0.00016
H23 -0.00031 0.00003 0.00078
H24 0.00107 -0.00027 -0.00003
H25 -0.00050 -0.00096 -0.00026
H26 -0.00057 0.00042 0.00064
H27 -0.00091 -0.00072 -0.00028
Mg1 0.00041 0.00076 -0.00189
Mg2 -0.00030 0.00085 0.00138
Mg3 -0.00005 0.00046 0.00109
Mg4 0.00057 0.00083 -0.00045
Mg5 0.00007 0.00086 0.00277
Mg6 -0.00071 -0.00004 -0.00006
Mg7 0.00413 0.01288 0.00315
Mg8 0.00742 0.02024 0.00576
Mg9 -0.00093 0.00229 0.00015
K1 0.00184 -0.00040 -0.00045
Rb1 -0.00301 0.00160 -0.00159
Rb2 -0.00239 -0.00066 0.00157
Rb3 0.00104 0.00014 0.00026
Rb4 0.00090 -0.00083 -0.00051
Au1 0.00052 -0.00004 0.00049
Au2 0.04414 -0.12894 -0.01079
Au3 -0.00033 -0.00040 0.00017
Au4 0.00009 -0.00020 0.00000

Au2 moved by 0.00060 -0.01499 0.00001; energy -85063.404827
H1 -0.00011 0.00073 0.00056
H2 0.01478 -0.00965 0.01051
H3 0.00037 0.00071 0.00027
H4 0.00005 0.00056 0.00063
H5 0.00024 0.00060 -0.00021
H6 -0.00058 0.00029 0.00074
H7 0.00015 0.00030 0.00037
H8 -0.00554 -0.05777 -0.02512
H9 0.00025 -0.00007 -0.00006
H10 0.00044 0.00054 0.00054
H11 -0.00011 -0.00093 -0.00036
H12 0.00067 0.00062 0.00025
H13 -0.00035 -0.00011 0.00097
H14 -0.00025 -0.00011 0.00013
H15 -0.00067 -0.00004 0.00056
H16 0.00009 0.00054 0.00003
H17 -0.00016 -0.00070 -0.00042
H18 -0.00025 0.00034 -0.00005
H19 -0.00122 -0.00312 -0.00372
H20 0.04817 -0.02046 0.00768
H21 -0.00248 -0.00903 0.00247
H22 -0.00055 0.00106 0.00045
H23 -0.00008 0.00008 0.00069
H24 -0.00100 0.00065 0.00001
H25 0.00035 0.00073 0.00091
H26 0.00039 -0.00035 -0.00014
H27 0.00053 0.00079 -0.00052
Mg1 -0.00050 -0.00105 0.00135
Mg2 -0.00004 -0.00103 -0.00072
Mg3 0.00028 -0.00042 -0.00060
Mg4 -0.00016 -0.00136 -0.00015
Mg5 -0.00048 -0.00077 -0.00289
Mg6 0.00053 -0.00123 -0.00070
Mg7 -0.00366 -0.01233 -0.00286
Mg8 -0.00793 -0.01957 -0.00536
Mg9 0.00057 -0.00208 -0.00014
K1 -0.00230 -0.00035 0.00123
Rb1 0.00354 -0.00122 0.00116
Rb2 0.00252 0.00137 -0.00163
Rb3 -0.00149 0.00085 0.00054
Rb4 -0.00099 0.00141 0.00034
Au1 0.00025 0.00014 0.00010
Au2 -0.04400 0.13054 0.01340
Au3 0.00077 0.00115 -0.00009
Au4 -0.00007 -0.00023 -0.00016

Au2 moved by -0.00682 -0.00434 0.01264; energy -85063.404897
H1 0.00021 0.00020 0.00089
H2 -0.04251 -0.00478 0.01656
H3 0.00049 0.00072 0.00077
H4 0.00006 0.00012 0.00053
H5 0.00100 0.00002 -0.00096
H6 -0.00016 0.00013 -0.00003
H7 -0.00027 -0.00004 0.00094
H8 -0.00020 0.00229 0.01764
H9 -0.00033 0.00023 0.00080
H10 -0.00002 -0.00039 0.00119
H11 -0.00013 -0.00084 -0.00045
H12 0.00043 -0.00067 0.00031
H13 -0.00049 -0.00077 0.00146
H14 -0.00033 0.00041 0.00034
H15 -0.00044 -0.00050 0.00072
H16 0.00018 0.00005 0.00045
H17 -0.00018 -0.00061 -0.00026
H18 -0.00031 -0.00020 0.00038
H19 0.00187 0.00413 0.00153
H20 -0.05404 0.00515 0.02001
H21 -0.00022 -0.00734 0.00027
H22 0.00037 0.00037 -0.00022
H23 -0.00018 -0.00009 0.00056
H24 -0.00086 -0.00044 -0.00006
H25 -0.00105 0.00062 0.00030
H26 0.00003 -0.00040 -0.00034
H27 0.00074 -0.00147 -0.00042
Mg1 -0.00003 -0.00040 -0.00195
Mg2 -0.00068 -0.00019 -0.00004
Mg3 0.00062 -0.00015 -0.00068
Mg4 -0.00012 0.00049 -0.00158
Mg5 -0.00053 0.00111 -0.00255
Mg6 0.00049 -0.00004 -0.00158
Mg7 0.00025 0.00098 0.00792
Mg8 -0.00561 -0.01037 0.00269
Mg9 -0.00018 -0.00017 0.00157
K1 -0.00041 -0.00050 0.00069
Rb1 0.00058 0.00034 0.00035
Rb2 -0.00534 0.00164 0.00779
Rb3 -0.00500 -0.00112 0.00644
Rb4 0.00010 -0.00014 -0.00003
Au1 -0.00089 0.00036 0.00006
Au2 0.11245 0.01171 -0.08225
Au3 0.00061 0.00092 0.00018
Au4 0.00000 -0.00033 0.00007

Au2 moved by 0.00682 0.00434 -0.01264; energy -85063.404879
H1 -0.00039 0.00006 -0.00041
H2 0.04386 0.00400 -0.01699
H3 -0.00005 0.00027 -0.00020
H4 0.00026 0.00012 -0.00021
H5 0.00001 -0.00057 -0.00029
H6 -0.00029 -0.00013 -0.00062
H7 0.00035 -0.00002 -0.00060
H8 0.00106 -0.00142 -0.01828
H9 0.00043 -0.00013 -0.00045
H10 0.00009 0.00025 -0.00111
H11 -0.00003 -0.00063 -0.00046
H12 -0.00013 0.00045 -0.00080
H13 0.00043 0.00013 -0.00110
H14 -0.00019 0.00020 0.00053
H15 0.00030 0.00077 -0.00078
H16 0.00022 0.00026 -0.00021
H17 0.00020 -0.00029 -0.00042
H18 -0.00023 0.00029 -0.00037
H19 -0.00180 -0.00362 -0.00112
H20 0.05419 -0.00498 -0.02159
H21 -0.00041 0.00687 -0.00062
H22 -0.00004 0.00034 0.00052
H23 -0.00021 0.00020 0.00091
H24 0.00093 0.00084 0.00003
H25 0.00091 -0.00082 0.00033
H26 -0.00021 0.00048 0.00084
H27 -0.00106 0.00151 -0.00037
Mg1 -0.00007 0.00008 0.00141
Mg2 0.00034 0.00002 0.00071
Mg3 -0.00040 0.00018 0.00115
Mg4 0.00051 -0.00102 0.00096
Mg5 0.00015 -0.00105 0.00244
Mg6 -0.00067 -0.00125 0.00081
Mg7 0.00058 -0.00128 -0.00785
Mg8 0.00429 0.01030 -0.00269
Mg9 -0.00020 0.00034 -0.00155
K1 -0.00004 -0.00020 0.00008
Rb1 -0.00011 0.00017 -0.00082
Rb2 0.00569 -0.00103 -0.00816
Rb3 0.00427 0.00202 -0.00534
Rb4 -0.00021 0.00071 -0.00015
Au1 0.00163 -0.00026 0.00054
Au2 -0.11383 -0.01191 0.08263
Au3 -0.00017 -0.00015 -0.00009
Au4 0.00002 -0.00010 -0.00023

Au3 moved by 0.01500 -0.00001 0.00000; energy -85063.405180
H1 -0.00011 0.00016 0.00026
H2 0.00058 -0.00029 -0.00070
H3 0.00036 0.00034 0.00048
H4 0.00036 0.00007 -0.00011
H5 0.00068 -0.00029 -0.00048
H6 -0.00001 0.00021 -0.00048
H7 -0.00002 -0.00028 0.00004
H8 0.00053 0.00042 -0.00083
H9 0.00025 -0.00019 0.00028
H10 0.00001 -0.00002 -0.00007
H11 0.00087 -0.00087 -0.00080
H12 -0.00001 -0.00010 -0.00042
H13 0.00031 -0.00080 -0.00031
H14 -0.00028 0.00043 0.00042
H15 0.00006 -0.00010 -0.00044
H16 -0.00021 0.00005 0.00006
H17 0.03697 0.01672 0.01921
H18 -0.00026 -0.00001 0.00012
H19 0.00085 -0.00033 0.00088
H20 0.00029 -0.00039 -0.00030
H21 0.00126 -0.00203 -0.00133
H22 0.00043 0.00046 0.00014
H23 0.00122 0.00071 0.00136
H24 0.00057 0.00026 -0.00004
H25 0.00042 0.00086 0.00037
H26 0.02878 0.01137 0.01882
H27 -0.00022 0.00040 -0.00023
Mg1 0.00029 0.00020 -0.00052
Mg2 -0.00057 -0.00009 0.00051
Mg3 0.00018 -0.00001 0.00088
Mg4 0.00060 -0.00032 -0.00071
Mg5 -0.00037 0.00022 0.00121
Mg6 -0.00023 -0.00018 -0.00001
Mg7 0.00364 0.00228 -0.00087
Mg8 -0.00143 0.00041 -0.00040
Mg9 -0.00066 -0.00004 -0.00008
K1 0.00177 -0.00134 0.00338
Rb1 0.00624 0.00163 -0.00510
Rb2 0.00197 -0.00039 -0.00338
Rb3 0.00165 -0.00305 -0.00011
Rb4 0.00151 0.00058 0.00055
Au1 0.00055 0.00006 0.00023
Au2 -0.00101 -0.00020 0.00063
Au3 -0.08561 -0.02607 -0.03183
Au4 -0.00220 -0.00045 -0.00027

Au3 moved by -0.01500 0.00001 0.00000; energy -85063.405174
H1 -0.00006 0.00011 0.00022
H2 0.00023 -0.00066 -0.00055
H3 0.00010 0.00066 0.00011
H4 -0.00003 0.00018 0.00040
H5 0.00031 -0.00029 -0.00078
H6 -0.00045 -0.00018 -0.00017
H7 0.00009 0.00022 0.00029
H8 0.00038 0.00026 0.00003
H9 -0.00018 0.00028 0.00008
H10 0.00004 -0.00009 0.00013
H11 -0.00101 -0.00060 -0.00011
H12 0.00030 -0.00010 -0.00009
H13 -0.00036 0.00014 0.00067
H14 -0.00025 0.00018 0.00045
H15 -0.00019 0.00039 0.00036
H16 0.00060 0.00026 0.00021
H17 -0.03736 -0.01804 -0.02050
H18 -0.00028 0.00011 -0.00011
H19 -0.00078 0.00101 -0.00029
H20 0.00059 -0.00038 -0.00090
H21 -0.00177 0.00162 0.00088
H22 -0.00008 0.00026 0.00015
H23 -0.00163 -0.00061 0.00010
H24 -0.00052 0.00010 0.00003
H25 -0.00057 -0.00111 0.00026
H26 -0.02838 -0.01087 -0.01782
H27 -0.00016 -0.00041 -0.00056
Mg1 -0.00038 -0.00051 -0.00008
Mg2 0.00020 -0.00012 0.00017
Mg3 0.00008 0.00002 -0.00036
Mg4 -0.00018 -0.00022 0.00008
Mg5 -0.00005 -0.00019 -0.00123
Mg6 0.00004 -0.00111 -0.00077
Mg7 -0.00251 -0.00262 0.00084
Mg8 -0.00022 -0.00048 0.00038
Mg9 0.00029 0.00022 0.00007
K1 -0.00223 0.00065 -0.00273
Rb1 -0.00560 -0.00105 0.00444
Rb2 -0.00189 0.00110 0.00347
Rb3 -0.00210 0.00418 0.00091
Rb4 -0.00152 0.00003 -0.00062
Au1 0.00023 0.00003 0.00037
Au2 -0.00067 0.00092 0.00027
Au3 0.08591 0.02669 0.03222
Au4 0.00200 0.00001 0.00010

Au3 moved by -0.00060 0.01499 -0.00001; energy -85063.404549
H1 -0.00013 0.00004 0.00005
H2 0.00045 -0.00039 -0.00063
H3 0.00044 0.00080 0.00008
H4 0.00015 0.00022 -0.00004
H5 0.00054 -0.00019 -0.00055
H6 -0.00055 0.00027 -0.00052
H7 0.00007 -0.00110 0.00045
H8 0.00060 0.00068 -0.00080
H9 0.00004 -0.00220 0.00172
H10 -0.00014 -0.00043 -0.00026
H11 -0.00019 -0.00061 -0.00016
H12 0.00014 -0.00030 -0.00091
H13 0.00016 -0.00074 0.00011
H14 -0.00034 0.00050 0.00039
H15 -0.00014 -0.00015 0.00007
H16 -0.00001 -0.00088 -0.00044
H17 0.01748 0.09485 0.07370
H18 -0.00026 -0.00042 0.00005
H19 -0.00192 0.00205 -0.00005
H20 0.00044 -0.00033 -0.00061
H21 0.00002 -0.00052 -0.00026
H22 0.00015 0.00037 0.00006
H23 0.00007 0.00024 0.00120
H24 0.00009 0.00014 -0.00002
H25 0.00147 0.00187 0.00030
H26 0.01095 0.06492 0.05999
H27 -0.00082 -0.00075 -0.00086
Mg1 -0.00208 0.00079 0.00028
Mg2 -0.00009 -0.00029 0.00092
Mg3 0.00195 0.00089 0.00131
Mg4 0.00070 0.00057 0.00023
Mg5 -0.00039 0.00051 0.00025
Mg6 -0.00044 0.00023 -0.00064
Mg7 0.00042 0.00308 -0.00137
Mg8 -0.00122 0.00009 -0.00035
Mg9 0.00008 0.00038 -0.00053
K1 -0.00080 -0.00082 -0.00167
Rb1 0.00101 -0.00036 -0.00162
Rb2 -0.00055 -0.00047 0.00044
Rb3 -0.00477 0.00854 0.00051
Rb4 0.00095 0.00014 0.00033
Au1 0.00035 0.00023 0.00002
Au2 -0.00076 -0.00039 0.00086
Au3 -0.02304 -0.17135 -0.13080
Au4 -0.00009 0.00031 -0.00024

Au3 moved by 0.00060 -0.01499 0.00001; energy -85063.404550
H1 -0.00005 0.00024 0.00044
H2 0.00036 -0.00055 -0.00063
H3 0.00000 0.00021 0.00051
H4 0.00017 0.00003 0.00035
H5 0.00045 -0.00039 -0.00073
H6 0.00011 -0.00024 -0.00012
H7 0.00000 0.00110 -0.00012
H8 0.00032 -0.00002 0.00000
H9 0.00005 0.00246 -0.00144
H10 0.00018 0.00033 0.00031
H11 0.00004 -0.00087 -0.00076
H12 0.00014 0.00011 0.00040
H13 -0.00021 0.00010 0.00025
H14 -0.00019 0.00009 0.00047
H15 0.00002 0.00046 -0.00016
H16 0.00040 0.00121 0.00071
H17 -0.01611 -0.09294 -0.06974
H18 -0.00030 0.00054 -0.00004
H19 0.00208 -0.00144 0.00065
H20 0.00044 -0.00044 -0.00060
H21 -0.00053 0.00012 -0.00019
H22 0.00021 0.00035 0.00024
H23 -0.00046 -0.00012 0.00026
H24 -0.00004 0.00023 0.00000
H25 -0.00170 -0.00220 0.00033
H26 -0.01178 -0.06535 -0.06286
H27 0.00045 0.00074 0.00006
Mg1 0.00208 -0.00119 -0.00092
Mg2 -0.00027 0.00007 -0.00026
Mg3 -0.00179 -0.00094 -0.00088
Mg4 -0.00027 -0.00113 -0.00086
Mg5 -0.00004 -0.00049 -0.00027
Mg6 0.00026 -0.00155 -0.00013
Mg7 0.00068 -0.00351 0.00135
Mg8 -0.00043 -0.00017 0.00034
Mg9 -0.00044 -0.00019 0.00055
K1 0.00030 0.00011 0.00234
Rb1 -0.00057 0.00084 0.00119
Rb2 0.00065 0.00123 -0.00046
Rb3 0.00413 -0.00718 0.00033
Rb4 -0.00100 0.00049 -0.00046
Au1 0.00043 -0.00014 0.00058
Au2 -0.00092 0.00110 0.00006
Au3 0.02301 0.16963 0.12979
Au4 0.00009 -0.00074 0.00008

Au3 moved by -0.00682 -0.00434 0.01264; energy -85063.404931
H1 -0.00022 0.00011 0.00030
H2 0.00034 -0.00063 -0.00054
H3 -0.00020 0.00055 0.00053
H4 0.00012 0.00006 0.00047
H5 0.00027 -0.00081 -0.00090
H6 0.00008 -0.00012 0.00006
H7 0.00016 0.00097 0.00014
H8 0.00034 -0.00040 -0.00026
H9 -0.00015 0.00306 -0.00170
H10 0.00005 -0.00010 -0.00009
H11 -0.00062 -0.00052 -0.00013
H12 0.00022 0.00010 -0.00043
H13 0.00007 -0.00001 0.00012
H14 -0.00024 -0.00005 0.00014
H15 0.00017 0.00070 -0.00009
H16 0.00003 0.00005 -0.00063
H17 -0.00368 0.02661 0.05964
H18 -0.00055 0.00038 -0.00038
H19 0.00121 -0.00004 0.00093
H20 0.00069 -0.00056 -0.00068
H21 0.00044 0.00020 -0.00016
H22 0.00013 0.00031 0.00028
H23 -0.00081 0.00010 0.00059
H24 -0.00018 0.00008 -0.00018
H25 -0.00201 -0.00243 0.00117
H26 -0.00104 0.02234 0.07036
H27 -0.00191 -0.00129 -0.00156
Mg1 0.00224 -0.00173 -0.00129
Mg2 0.00012 -0.00031 0.00009
Mg3 -0.00240 -0.00171 -0.00167
Mg4 0.00044 -0.00032 0.00103
Mg5 -0.00051 -0.00017 0.00002
Mg6 -0.00009 -0.00095 0.00026
Mg7 -0.00287 0.00574 0.00129
Mg8 -0.00081 0.00015 0.00013
Mg9 0.00152 0.00054 0.00004
K1 0.00207 -0.00220 0.00495
Rb1 -0.00775 -0.00180 0.00558
Rb2 -0.00444 0.00150 0.00667
Rb3 -0.00065 0.00073 -0.00003
Rb4 0.00053 0.00012 0.00061
Au1 0.00023 -0.00001 0.00074
Au2 -0.00092 0.00093 0.00035
Au3 0.01974 -0.04880 -0.14619
Au4 0.00081 -0.00037 0.00044

Au3 moved by 0.00682 0.00434 -0.01264; energy -85063.404929
H1 0.00004 0.00016 0.00018
H2 0.00047 -0.00032 -0.00072
H3 0.00064 0.00046 0.00006
H4 0.00021 0.00019 -0.00018
H5 0.00072 0.00024 -0.00036
H6 -0.00052 0.00014 -0.00071
H7 -0.00010 -0.00099 0.00019
H8 0.00057 0.00109 -0.00053
H9 0.00019 -0.00282 0.00195
H10 -0.00001 0.00000 0.00015
H11 0.00046 -0.00096 -0.00078
H12 0.00006 -0.00030 -0.00010
H13 -0.00012 -0.00062 0.00025
H14 -0.00029 0.00065 0.00073
H15 -0.00029 -0.00039 0.00000
H16 0.00036 0.00028 0.00089
H17 0.00448 -0.02647 -0.06083
H18 0.00000 -0.00026 0.00039
H19 -0.00116 0.00070 -0.00033
H20 0.00019 -0.00021 -0.00052
H21 -0.00095 -0.00062 -0.00028
H22 0.00022 0.00041 0.00002
H23 0.00043 0.00001 0.00089
H24 0.00024 0.00028 0.00017
H25 0.00186 0.00219 -0.00054
H26 0.00013 -0.02369 -0.07100
H27 0.00155 0.00128 0.00079
Mg1 -0.00224 0.00136 0.00065
Mg2 -0.00049 0.00010 0.00059
Mg3 0.00256 0.00164 0.00217
Mg4 0.00000 -0.00022 -0.00167
Mg5 0.00008 0.00020 -0.00003
Mg6 -0.00010 -0.00036 -0.00102
Mg7 0.00404 -0.00612 -0.00134
Mg8 -0.00085 -0.00022 -0.00015
Mg9 -0.00191 -0.00035 -0.00004
K1 -0.00260 0.00151 -0.00431
Rb1 0.00855 0.00236 -0.00628
Rb2 0.00437 -0.00071 -0.00640
Rb3 0.00021 0.00026 0.00084
Rb4 -0.00060 0.00049 -0.00074
Au1 0.00055 0.00010 -0.00014
Au2 -0.00077 -0.00023 0.00056
Au3 -0.01938 0.04985 0.14815
Au4 -0.00084 -0.00007 -0.00059

Au4 moved by 0.01500 -0.00001 0.00000; energy -85063.405220
H1 -0.00006 0.00011 0.00020
H2 0.00049 -0.00054 -0.00056
H3 0.00035 0.00065 0.00013
H4 0.00008 0.00042 0.00019
H5 0.00030 -0.00020 -0.00070
H6 -0.00008 0.00054 -0.00056
H7 0.00020 0.00013 0.00043
H8 0.00061 0.00019 -0.00021
H9 0.00015 0.00001 0.00024
H10 -0.00016 -0.00011 -0.00010
H11 0.03486 -0.01536 -0.01872
H12 0.00025 -0.00004 -0.00039
H13 0.00020 0.00020 0.00074
H14 -0.00017 0.00023 0.00050
H15 -0.00004 0.00048 0.00027
H16 0.00026 0.00010 0.00020
H17 0.00079 -0.00025 0.00007
H18 -0.00048 0.00009 0.00006
H19 0.00018 0.00036 0.00026
H20 0.00068 -0.00047 -0.00081
H21 0.00007 -0.00010 -0.00015
H22 0.00042 0.00119 -0.00014
H23 0.02574 -0.00663 -0.01099
H24 0.00046 0.00172 0.00052
H25 0.00067 -0.00080 0.00039
H26 0.00132 -0.00046 -0.00006
H27 0.00061 -0.00057 -0.00077
Mg1 -0.00039 -0.00034 -0.00027
Mg2 -0.00014 -0.00054 0.00050
Mg3 0.00038 -0.00018 -0.00043
Mg4 0.00035 -0.00020 0.00033
Mg5 -0.00018 -0.00041 -0.00030
Mg6 -0.00021 -0.00087 -0.00139
Mg7 -0.00004 -0.00049 -0.00013
Mg8 -0.00138 -0.00058 0.00013
Mg9 0.00361 -0.00042 0.00055
K1 0.00167 0.00048 -0.00273
Rb1 0.00616 -0.00095 0.00382
Rb2 0.00171 0.00113 0.00302
Rb3 0.00155 0.00387 0.00095
Rb4 0.00125 0.00011 -0.00048
Au1 0.00049 0.00033 0.00009
Au2 -0.00080 0.00044 0.00048
Au3 -0.00178 0.00018 -0.00017
Au4 -0.07996 0.01757 0.02599

Au4 moved by -0.01500 0.00001 0.00000; energy -85063.405219
H1 -0.00011 0.00016 0.00027
H2 0.00031 -0.00041 -0.00070
H3 0.00010 0.00036 0.00046
H4 0.00025 -0.00017 0.00010
H5 0.00069 -0.00038 -0.00057
H6 -0.00035 -0.00052 -0.00009
H7 -0.00013 -0.00019 -0.00010
H8 0.00031 0.00050 -0.00060
H9 -0.00007 0.00010 0.00011
H10 0.00020 0.00002 0.00017
H11 -0.03472 0.01336 0.01705
H12 0.00004 -0.00014 -0.00011
H13 -0.00024 -0.00085 -0.00038
H14 -0.00036 0.00037 0.00038
H15 -0.00009 -0.00019 -0.00034
H16 0.00013 0.00020 0.00005
H17 -0.00077 -0.00065 -0.00073
H18 -0.00006 0.00001 -0.00007
H19 -0.00013 0.00031 0.00031
H20 0.00020 -0.00031 -0.00040
H21 -0.00065 -0.00026 -0.00027
H22 -0.00008 -0.00047 0.00044
H23 -0.02665 0.00724 0.01313
H24 -0.00044 -0.00143 -0.00055
H25 -0.00079 0.00056 0.00023
H26 -0.00152 0.00056 0.00057
H27 -0.00089 0.00057 -0.00002
Mg1 0.00031 0.00001 -0.00033
Mg2 -0.00022 0.00034 0.00017
Mg3 -0.00015 0.00019 0.00094
Mg4 0.00008 -0.00034 -0.00097
Mg5 -0.00024 0.00042 0.00025
Mg6 0.00002 -0.00041 0.00065
Mg7 0.00117 0.00009 0.00014
Mg8 -0.00026 0.00051 -0.00015
Mg9 -0.00403 0.00063 -0.00060
K1 -0.00208 -0.00116 0.00337
Rb1 -0.00592 0.00154 -0.00447
Rb2 -0.00155 -0.00040 -0.00294
Rb3 -0.00195 -0.00274 -0.00014
Rb4 -0.00138 0.00051 0.00040
Au1 0.00029 -0.00024 0.00050
Au2 -0.00087 0.00028 0.00042
Au3 0.00242 0.00053 0.00026
Au4 0.08015 -0.01809 -0.02589

Au4 moved by -0.00060 0.01499 -0.00001; energy -85063.404573
H1 0.00005 0.00006 -0.00009
H2 0.00047 -0.00042 -0.00057
H3 0.00008 0.00077 0.00009
H4 0.00017 -0.00098 0.00036
H5 0.00051 0.00003 -0.00051
H6 0.00004 -0.00255 0.00102
H7 -0.00003 0.00004 -0.00004
H8 0.00056 0.00071 -0.00059
H9 0.00036 0.00025 0.00001
H10 0.00026 -0.00079 -0.00031
H11 -0.01685 0.09404 0.07544
H12 0.00012 -0.00051 -0.00020
H13 -0.00029 -0.00089 0.00000
H14 -0.00033 0.00058 0.00011
H15 -0.00007 -0.00018 0.00001
H16 0.00032 -0.00017 -0.00012
H17 0.00016 -0.00031 -0.00009
H18 -0.00008 -0.00021 -0.00093
H19 0.00009 0.00032 0.00016
H20 0.00037 -0.00031 -0.00059
H21 -0.00037 -0.00029 -0.00015
H22 0.00221 0.00287 0.00004
H23 -0.00768 0.05982 0.05870
H24 -0.00041 -0.00034 -0.00019
H25 -0.00151 0.00129 0.00019
H26 -0.00055 0.00025 0.00070
H27 0.00023 -0.00045 -0.00046
Mg1 -0.00016 -0.00035 0.00047
Mg2 0.00162 0.00074 0.00134
Mg3 -0.00153 0.00088 0.00129
Mg4 -0.00036 0.00051 -0.00002
Mg5 -0.00003 0.00092 -0.00024
Mg6 0.00036 0.00010 0.00006
Mg7 0.00050 0.00007 -0.00037
Mg8 -0.00071 0.00003 -0.00059
Mg9 -0.00049 0.00484 -0.00161
K1 0.00002 -0.00102 -0.00115
Rb1 -0.00098 -0.00018 -0.00171
Rb2 0.00045 -0.00055 -0.00031
Rb3 0.00382 0.00691 0.00050
Rb4 -0.00117 0.00019 0.00031
Au1 0.00028 -0.00126 0.00112
Au2 -0.00079 0.00037 0.00034
Au3 0.00008 0.00088 -0.00008
Au4 0.02123 -0.16574 -0.13134

Au4 moved by 0.00060 -0.01499 0.00001; energy -85063.404592
H1 -0.00023 0.00021 0.00058
H2 0.00033 -0.00054 -0.00069
H3 0.00039 0.00025 0.00050
H4 0.00016 0.00129 -0.00007
H5 0.00048 -0.00060 -0.00076
H6 -0.00052 0.00275 -0.00176
H7 0.00010 -0.00010 0.00039
H8 0.00036 -0.00003 -0.00023
H9 -0.00031 -0.00014 0.00036
H10 -0.00023 0.00071 0.00038
H11 0.01563 -0.09269 -0.07152
H12 0.00018 0.00034 -0.00030
H13 0.00025 0.00025 0.00036
H14 -0.00020 0.00001 0.00076
H15 -0.00006 0.00049 -0.00009
H16 0.00006 0.00047 0.00038
H17 -0.00015 -0.00060 -0.00058
H18 -0.00046 0.00031 0.00093
H19 -0.00003 0.00034 0.00042
H20 0.00051 -0.00047 -0.00062
H21 -0.00020 -0.00008 -0.00028
H22 -0.00196 -0.00223 0.00027
H23 0.00752 -0.06012 -0.06050
H24 0.00042 0.00066 0.00016
H25 0.00146 -0.00159 0.00044
H26 0.00035 -0.00014 -0.00020
H27 -0.00050 0.00044 -0.00034
Mg1 0.00008 0.00001 -0.00109
Mg2 -0.00207 -0.00103 -0.00071
Mg3 0.00186 -0.00093 -0.00085
Mg4 0.00079 -0.00106 -0.00061
Mg5 -0.00039 -0.00093 0.00020
Mg6 -0.00055 -0.00139 -0.00081
Mg7 0.00061 -0.00044 0.00041
Mg8 -0.00093 -0.00011 0.00059
Mg9 0.00012 -0.00482 0.00153
K1 -0.00041 0.00031 0.00186
Rb1 0.00142 0.00067 0.00127
Rb2 -0.00030 0.00131 0.00031
Rb3 -0.00407 -0.00564 0.00034
Rb4 0.00108 0.00044 -0.00044
Au1 0.00050 0.00130 -0.00048
Au2 -0.00089 0.00035 0.00055
Au3 0.00038 -0.00015 0.00016
Au4 -0.02062 0.16292 0.12980

Au4 moved by -0.00682 -0.00434 0.01264; energy -85063.404684
H1 0.00000 0.00015 0.00037
H2 0.00030 -0.00060 -0.00071
H3 0.00046 0.00038 0.00064
H4 0.00013 0.00080 -0.00003
H5 0.00059 -0.00083 -0.00070
H6 -0.00054 0.00259 -0.00194
H7 -0.00015 -0.00017 0.00016
H8 0.00041 -0.00006 -0.00075
H9 -0.00048 0.00004 0.00036
H10 0.00048 -0.00010 -0.00050
H11 -0.02764 0.04249 0.07953
H12 0.00041 0.00016 -0.00049
H13 -0.00046 -0.00056 -0.00053
H14 -0.00027 0.00004 0.00054
H15 -0.00034 0.00028 -0.00041
H16 0.00013 0.00014 -0.00011
H17 -0.00023 -0.00038 -0.00032
H18 -0.00020 0.00029 -0.00033
H19 -0.00015 0.00031 0.00042
H20 0.00052 -0.00064 -0.00056
H21 -0.00057 -0.00021 -0.00043
H22 -0.00131 -0.00113 0.00103
H23 -0.01951 0.02895 0.08780
H24 -0.00151 -0.00155 -0.00065
H25 0.00078 -0.00081 0.00098
H26 -0.00085 0.00063 0.00059
H27 0.00129 -0.00067 -0.00115
Mg1 0.00012 -0.00028 -0.00046
Mg2 -0.00249 -0.00115 -0.00077
Mg3 0.00231 -0.00137 -0.00059
Mg4 -0.00025 -0.00040 0.00040
Mg5 -0.00023 0.00018 0.00096
Mg6 0.00043 -0.00067 0.00099
Mg7 -0.00012 0.00010 -0.00008
Mg8 0.00001 0.00045 -0.00016
Mg9 -0.00191 0.00670 -0.00099
K1 -0.00428 -0.00262 0.00675
Rb1 0.00250 -0.00040 0.00103
Rb2 0.00230 0.00065 0.00325
Rb3 -0.00135 -0.00211 -0.00057
Rb4 -0.00183 0.00023 0.00106
Au1 0.00036 0.00094 0.00009
Au2 -0.00090 0.00038 0.00062
Au3 0.00111 0.00016 0.00056
Au4 0.05293 -0.07032 -0.17489

Au4 moved by 0.00682 0.00434 -0.01264; energy -85063.404676
H1 -0.00017 0.00012 0.00010
H2 0.00051 -0.00035 -0.00055
H3 0.00000 0.00062 -0.00006
H4 0.00020 -0.00052 0.00032
H5 0.00040 0.00027 -0.00056
H6 0.00006 -0.00248 0.00119
H7 0.00021 0.00011 0.00017
H8 0.00052 0.00076 -0.00006
H9 0.00054 0.00007 -0.00001
H10 -0.00044 0.00002 0.00057
H11 0.02754 -0.04116 -0.07927
H12 -0.00011 -0.00034 -0.00001
H13 0.00042 -0.00008 0.00090
H14 -0.00026 0.00058 0.00035
H15 0.00021 0.00002 0.00032
H16 0.00026 0.00016 0.00037
H17 0.00024 -0.00053 -0.00036
H18 -0.00034 -0.00020 0.00031
H19 0.00022 0.00035 0.00016
H20 0.00036 -0.00013 -0.00064
H21 0.00000 -0.00016 0.00001
H22 0.00167 0.00189 -0.00072
H23 0.01893 -0.03160 -0.08904
H24 0.00154 0.00188 0.00065
H25 -0.00092 0.00058 -0.00035
H26 0.00067 -0.00054 -0.00009
H27 -0.00158 0.00065 0.00037
Mg1 -0.00020 -0.00003 -0.00014
Mg2 0.00206 0.00089 0.00148
Mg3 -0.00200 0.00133 0.00108
Mg4 0.00068 -0.00014 -0.00103
Mg5 -0.00019 -0.00018 -0.00099
Mg6 -0.00061 -0.00061 -0.00175
Mg7 0.00125 -0.00046 0.00010
Mg8 -0.00169 -0.00054 0.00013
Mg9 0.00156 -0.00657 0.00087
K1 0.00405 0.00200 -0.00636
Rb1 -0.00205 0.00091 -0.00146
Rb2 -0.00213 0.00010 -0.00322
Rb3 0.00098 0.00321 0.00140
Rb4 0.00170 0.00038 -0.00115
Au1 0.00043 -0.00088 0.00051
Au2 -0.00077 0.00033 0.00028
Au3 -0.00062 0.00058 -0.00048
Au4 -0.05312 0.06971 0.17668
```

The force constants are Φ(iα, jβ) = −ΔF(jβ)/Δu(iα), with the forces at rest taken off. In the first cell the force on H1 changes by -0.05755 eV/Å along its shift, so its spring that way is 0.05755/0.015 = 3.837 eV/Å² from this one sense. The two senses are averaged, and symmetry supplies the other atoms.

An exact Φ is symmetric, and each row sums to zero over the atoms, since moving the whole crystal costs nothing. The raw one is asymmetric by 0.00027 eV/Å² in root mean square and 0.0096 at most, and its sums miss zero by up to 0.00045. Both faults were taken out. That repair, weighted by the masses and applied to a mode's eigenvector, measures the mode's noise, which is taken as no less than the root-mean-square asymmetry divided by the mode's mean mass, weighted by the squared displacements. For the lowest mode its size is 4.56e-05 eV/Å²/amu, which is worth 521.47 × √4.56e-05 = 3.5 cm⁻¹. A mode whose frequency is under its own noise can't be told from zero.

Each site's own block of Φ gives the springs that hold it when all other atoms stand still, and the frequencies at which it would rattle alone:

| Site | Atoms | Principal springs (eV/Å²) | Lone frequencies (cm⁻¹) |
| --- | --- | --- | --- |
| H1 | 1 | 3.12 3.82 4.32 | 918 1015 1080 |
| H2 | 1 | 1.19 1.84 10.82 | 566 705 1708 |
| H3 | 1 | 1.33 4.78 4.87 | 598 1136 1147 |
| H4 | 1 | 3.32 3.83 4.23 | 947 1016 1069 |
| H5 | 1 | 1.29 2.53 13.93 | 590 827 1938 |
| H6 | 1 | 1.02 4.31 5.17 | 523 1078 1181 |
| H7 | 1 | 3.48 4.05 4.47 | 969 1045 1099 |
| H8 | 1 | 0.85 1.46 6.92 | 480 628 1366 |
| H9 | 1 | 1.09 4.19 5.03 | 541 1064 1164 |
| H10 | 1 | 1.20 4.70 5.80 | 568 1125 1250 |
| H11 | 1 | 1.50 1.80 14.40 | 636 696 1971 |
| H12 | 1 | 3.23 3.53 4.04 | 934 976 1044 |
| H13 | 1 | 1.51 4.68 5.22 | 638 1124 1187 |
| H14 | 1 | 1.36 2.06 14.20 | 605 745 1957 |
| H15 | 1 | 3.38 3.51 3.75 | 955 973 1006 |
| H16 | 1 | 1.24 4.22 5.07 | 579 1068 1169 |
| H17 | 1 | 1.50 1.85 14.45 | 636 707 1974 |
| H18 | 1 | 3.15 3.61 4.21 | 922 986 1066 |
| H19 | 1 | 1.45 3.72 6.28 | 625 1002 1301 |
| H20 | 1 | 1.13 1.72 12.52 | 552 681 1838 |
| H21 | 1 | 1.94 3.18 5.56 | 724 926 1224 |
| H22 | 1 | 1.45 4.28 6.18 | 625 1074 1292 |
| H23 | 1 | 1.25 3.01 13.62 | 582 901 1917 |
| H24 | 1 | 1.40 4.11 6.09 | 614 1053 1281 |
| H25 | 1 | 1.67 4.04 5.72 | 672 1043 1242 |
| H26 | 1 | 1.15 2.95 13.94 | 558 892 1939 |
| H27 | 1 | 1.58 4.05 5.83 | 654 1045 1254 |
| Mg1 | 1 | 5.61 6.40 10.69 | 251 268 346 |
| Mg2 | 1 | 5.55 6.53 10.50 | 249 270 343 |
| Mg3 | 1 | 5.38 7.34 10.99 | 245 287 351 |
| Mg4 | 1 | 5.61 7.52 10.86 | 251 290 349 |
| Mg5 | 1 | 5.93 6.78 10.57 | 258 275 344 |
| Mg6 | 1 | 5.65 6.78 10.57 | 251 275 344 |
| Mg7 | 1 | 4.38 5.05 8.96 | 221 238 317 |
| Mg8 | 1 | 3.69 5.43 8.89 | 203 246 315 |
| Mg9 | 1 | 4.14 6.05 9.06 | 215 260 318 |
| K1 | 1 | 2.08 2.23 2.33 | 120 125 127 |
| Rb1 | 1 | 0.97 1.37 1.59 | 56 66 71 |
| Rb2 | 1 | 1.91 2.16 2.94 | 78 83 97 |
| Rb3 | 1 | 1.49 2.73 2.98 | 69 93 97 |
| Rb4 | 1 | 0.91 1.51 2.64 | 54 69 92 |
| Au1 | 1 | 4.27 5.30 22.65 | 77 86 177 |
| Au2 | 1 | 6.44 8.47 18.62 | 94 108 160 |
| Au3 | 1 | 4.57 5.28 23.13 | 79 85 179 |
| Au4 | 1 | 4.41 5.10 22.69 | 78 84 177 |

#### The modes

Dividing Φ by the square roots of the two masses gives the dynamical matrix, whose eigenvalues are the squared frequencies. Three are the crystal's rigid translations, which leaves 132 optical modes. The matrix was first split by the point group's representations, so that each mode has a label however close two frequencies lie. By symmetry the optical modes are 132A, allowed in both Raman and infrared spectra.

For the highest mode the eigenvalue is 16.2544 eV/Å²/amu, and 521.47 × √16.2544 = 2102.4 cm⁻¹. These are transverse frequencies, without the field of a long polar wave. The number of atoms that take part is the inverse of the sum of the squares of their shares of the kinetic energy.

| Mode | cm⁻¹ | THz | Symmetry | Allowed in | Atoms taking part | Kinetic energy and motion |
| --- | --- | --- | --- | --- | --- | --- |
| 1 | 29.7 | 0.89 | A | Raman and infrared | 5.6 | Au 60%, Rb 35% |
| 2 | 32.1 | 0.96 | A | Raman and infrared | 6.5 | Au 63%, Rb 24% |
| 3 | 33.8 | 1.01 | A | Raman and infrared | 3.5 | Au 85%; shifts AuH₂ groups |
| 4 | 39.4 | 1.18 | A | Raman and infrared | 4.3 | Au 72%, Rb 27%; shifts AuH₂ groups |
| 5 | 40.4 | 1.21 | A | Raman and infrared | 5.4 | Au 58%, Rb 33% |
| 6 | 43.0 | 1.29 | A | Raman and infrared | 2.6 | Au 86%; shifts AuH₂ groups |
| 7 | 45.3 | 1.36 | A | Raman and infrared | 4.1 | Au 70%, Rb 21%; shifts AuH₂ groups |
| 8 | 46.4 | 1.39 | A | Raman and infrared | 5.9 | Au 54%, Rb 38% |
| 9 | 50.3 | 1.51 | A | Raman and infrared | 7.1 | Au 49%, Rb 34%, Mg 15% |
| 10 | 52.1 | 1.56 | A | Raman and infrared | 6.4 | Au 51%, Rb 45% |
| 11 | 54.1 | 1.62 | A | Raman and infrared | 6.1 | Au 54%, Rb 30% |
| 12 | 56.4 | 1.69 | A | Raman and infrared | 7.1 | Rb 50%, Au 33% |
| 13 | 57.6 | 1.73 | A | Raman and infrared | 7.4 | Au 43%, Rb 40% |
| 14 | 59.2 | 1.77 | A | Raman and infrared | 10.2 | Rb 43%, Au 30%, Mg 23% |
| 15 | 65.5 | 1.96 | A | Raman and infrared | 5.9 | Rb 69% |
| 16 | 66.4 | 1.99 | A | Raman and infrared | 8.6 | Rb 51%, Au 25%, Mg 17% |
| 17 | 68.4 | 2.05 | A | Raman and infrared | 8.3 | Rb 49%, Au 29%, Mg 17% |
| 18 | 72.6 | 2.18 | A | Raman and infrared | 3.9 | Rb 71%, Au 23% |
| 19 | 73.8 | 2.21 | A | Raman and infrared | 3.0 | Rb 69%, Au 27% |
| 20 | 82.8 | 2.48 | A | Raman and infrared | 4.6 | Rb 75% |
| 21 | 90.4 | 2.71 | A | Raman and infrared | 3.9 | Rb 70%, Au 19% |
| 22 | 92.1 | 2.76 | A | Raman and infrared | 2.0 | Rb 81% |
| 23 | 96.4 | 2.89 | A | Raman and infrared | 2.0 | Rb 72%, Au 23% |
| 24 | 107.5 | 3.22 | A | Raman and infrared | 2.0 | K 70%, Rb 17% |
| 25 | 114.4 | 3.43 | A | Raman and infrared | 2.1 | K 67%, Rb 21% |
| 26 | 117.2 | 3.51 | A | Raman and infrared | 1.8 | K 74% |
| 27 | 140.2 | 4.20 | A | Raman and infrared | 4.0 | Mg 93% |
| 28 | 141.5 | 4.24 | A | Raman and infrared | 4.8 | Mg 89% |
| 29 | 144.2 | 4.32 | A | Raman and infrared | 5.5 | Mg 78% |
| 30 | 153.1 | 4.59 | A | Raman and infrared | 5.4 | Mg 86% |
| 31 | 161.2 | 4.83 | A | Raman and infrared | 5.3 | Mg 81% |
| 32 | 162.9 | 4.88 | A | Raman and infrared | 7.0 | Mg 92% |
| 33 | 165.0 | 4.95 | A | Raman and infrared | 7.2 | Mg 93% |
| 34 | 168.6 | 5.05 | A | Raman and infrared | 5.8 | Mg 87% |
| 35 | 169.9 | 5.09 | A | Raman and infrared | 7.8 | Mg 95% |
| 36 | 181.0 | 5.43 | A | Raman and infrared | 7.2 | Mg 92% |
| 37 | 183.3 | 5.50 | A | Raman and infrared | 6.4 | Mg 93% |
| 38 | 188.6 | 5.65 | A | Raman and infrared | 3.9 | Mg 86% |
| 39 | 195.7 | 5.87 | A | Raman and infrared | 6.6 | Mg 96% |
| 40 | 198.6 | 5.95 | A | Raman and infrared | 6.0 | Mg 92% |
| 41 | 209.8 | 6.29 | A | Raman and infrared | 6.6 | Mg 90% |
| 42 | 242.8 | 7.28 | A | Raman and infrared | 5.6 | Mg 93% |
| 43 | 251.4 | 7.54 | A | Raman and infrared | 5.3 | Mg 97% |
| 44 | 255.0 | 7.65 | A | Raman and infrared | 4.9 | Mg 97% |
| 45 | 287.2 | 8.61 | A | Raman and infrared | 6.4 | Mg 95% |
| 46 | 314.1 | 9.42 | A | Raman and infrared | 3.7 | H 88%; turns AuH₂ groups |
| 47 | 322.9 | 9.68 | A | Raman and infrared | 4.1 | Mg 75%, H 25% |
| 48 | 327.6 | 9.82 | A | Raman and infrared | 2.7 | Mg 90% |
| 49 | 338.3 | 10.14 | A | Raman and infrared | 4.8 | Mg 94% |
| 50 | 341.2 | 10.23 | A | Raman and infrared | 4.9 | Mg 95% |
| 51 | 352.9 | 10.58 | A | Raman and infrared | 5.0 | Mg 89% |
| 52 | 353.4 | 10.60 | A | Raman and infrared | 4.6 | Mg 97% |
| 53 | 358.2 | 10.74 | A | Raman and infrared | 6.3 | H 73%, Mg 27%; turns AuH₂ groups |
| 54 | 376.8 | 11.30 | A | Raman and infrared | 4.2 | H 92%; turns AuH₃ groups |
| 55 | 381.8 | 11.45 | A | Raman and infrared | 6.1 | H 91%; turns AuH₂ groups |
| 56 | 432.5 | 12.97 | A | Raman and infrared | 2.4 | H 96%; turns AuH₃ groups |
| 57 | 469.9 | 14.09 | A | Raman and infrared | 2.2 | H 95% |
| 58 | 493.4 | 14.79 | A | Raman and infrared | 2.3 | H 95% |
| 59 | 495.1 | 14.84 | A | Raman and infrared | 5.1 | H 95% |
| 60 | 510.3 | 15.30 | A | Raman and infrared | 8.5 | H 96% |
| 61 | 526.7 | 15.79 | A | Raman and infrared | 3.1 | H 97% |
| 62 | 534.7 | 16.03 | A | Raman and infrared | 5.5 | H 97% |
| 63 | 547.8 | 16.42 | A | Raman and infrared | 4.6 | H 98% |
| 64 | 552.7 | 16.57 | A | Raman and infrared | 3.3 | H 98%; turns AuH₂ groups |
| 65 | 565.4 | 16.95 | A | Raman and infrared | 12.3 | H 98% |
| 66 | 574.7 | 17.23 | A | Raman and infrared | 5.6 | H 98% |
| 67 | 588.1 | 17.63 | A | Raman and infrared | 5.8 | H 98% |
| 68 | 602.9 | 18.07 | A | Raman and infrared | 5.5 | H 97%; bends AuH₃ groups |
| 69 | 637.5 | 19.11 | A | Raman and infrared | 5.3 | H 98% |
| 70 | 663.3 | 19.89 | A | Raman and infrared | 5.9 | H 98% |
| 71 | 679.5 | 20.37 | A | Raman and infrared | 8.1 | H 98% |
| 72 | 685.2 | 20.54 | A | Raman and infrared | 2.7 | H 97% |
| 73 | 744.0 | 22.30 | A | Raman and infrared | 3.1 | H 98% |
| 74 | 755.9 | 22.66 | A | Raman and infrared | 3.0 | H 98%; bends AuH₃ groups |
| 75 | 775.5 | 23.25 | A | Raman and infrared | 6.4 | H 97%; stretches Mg–H |
| 76 | 787.6 | 23.61 | A | Raman and infrared | 7.4 | H 97%; stretches Mg–H |
| 77 | 796.5 | 23.88 | A | Raman and infrared | 3.9 | H 99%; bends AuH₃ groups |
| 78 | 799.9 | 23.98 | A | Raman and infrared | 6.0 | H 99% |
| 79 | 815.2 | 24.44 | A | Raman and infrared | 3.7 | H 99%; turns AuH₂ groups |
| 80 | 821.0 | 24.61 | A | Raman and infrared | 4.4 | H 99%; turns AuH₂ groups |
| 81 | 825.3 | 24.74 | A | Raman and infrared | 7.4 | H 99%; stretches Mg–H |
| 82 | 851.4 | 25.52 | A | Raman and infrared | 5.9 | H 99%; stretches Mg–H |
| 83 | 871.5 | 26.13 | A | Raman and infrared | 7.3 | H 97%; stretches Mg–H |
| 84 | 897.2 | 26.90 | A | Raman and infrared | 8.2 | H 98%; stretches Mg–H |
| 85 | 900.5 | 27.00 | A | Raman and infrared | 6.7 | H 98%; stretches Mg–H |
| 86 | 911.7 | 27.33 | A | Raman and infrared | 7.4 | H 99%; stretches Mg–H |
| 87 | 915.9 | 27.46 | A | Raman and infrared | 6.6 | H 98%; stretches Mg–H |
| 88 | 931.1 | 27.92 | A | Raman and infrared | 6.7 | H 99%; stretches Mg–H |
| 89 | 932.4 | 27.95 | A | Raman and infrared | 8.0 | H 99%; stretches Mg–H |
| 90 | 938.0 | 28.12 | A | Raman and infrared | 8.7 | H 98%; stretches Mg–H |
| 91 | 949.7 | 28.47 | A | Raman and infrared | 12.8 | H 98%; stretches Mg–H |
| 92 | 967.3 | 29.00 | A | Raman and infrared | 10.2 | H 98%; stretches Mg–H |
| 93 | 975.5 | 29.24 | A | Raman and infrared | 4.9 | H 98%; stretches Mg–H |
| 94 | 982.4 | 29.45 | A | Raman and infrared | 9.8 | H 98%; stretches Mg–H |
| 95 | 988.3 | 29.63 | A | Raman and infrared | 9.4 | H 99%; stretches Mg–H |
| 96 | 1010.3 | 30.29 | A | Raman and infrared | 13.8 | H 95%; stretches Mg–H |
| 97 | 1022.3 | 30.65 | A | Raman and infrared | 6.5 | H 98%; stretches Mg–H |
| 98 | 1059.1 | 31.75 | A | Raman and infrared | 11.2 | H 97%; stretches Mg–H |
| 99 | 1061.1 | 31.81 | A | Raman and infrared | 9.4 | H 98%; stretches Mg–H |
| 100 | 1084.2 | 32.50 | A | Raman and infrared | 12.3 | H 98%; stretches Mg–H |
| 101 | 1094.3 | 32.81 | A | Raman and infrared | 10.0 | H 99%; stretches Mg–H |
| 102 | 1096.6 | 32.88 | A | Raman and infrared | 8.6 | H 100%; stretches Mg–H |
| 103 | 1106.8 | 33.18 | A | Raman and infrared | 9.1 | H 99%; stretches Mg–H |
| 104 | 1111.9 | 33.33 | A | Raman and infrared | 8.2 | H 99%; stretches Mg–H |
| 105 | 1113.5 | 33.38 | A | Raman and infrared | 9.9 | H 99%; stretches Mg–H |
| 106 | 1117.7 | 33.51 | A | Raman and infrared | 12.1 | H 99%; stretches Mg–H |
| 107 | 1119.4 | 33.56 | A | Raman and infrared | 11.1 | H 99%; stretches Mg–H |
| 108 | 1137.4 | 34.10 | A | Raman and infrared | 10.4 | H 99%; stretches Mg–H |
| 109 | 1154.1 | 34.60 | A | Raman and infrared | 7.5 | H 99%; stretches Mg–H |
| 110 | 1165.3 | 34.94 | A | Raman and infrared | 9.1 | H 99%; stretches Mg–H |
| 111 | 1186.3 | 35.56 | A | Raman and infrared | 11.0 | H 99%; stretches Mg–H |
| 112 | 1199.8 | 35.97 | A | Raman and infrared | 6.3 | H 99%; stretches Mg–H |
| 113 | 1201.5 | 36.02 | A | Raman and infrared | 12.2 | H 99%; stretches Mg–H |
| 114 | 1207.9 | 36.21 | A | Raman and infrared | 7.9 | H 99%; stretches Mg–H |
| 115 | 1218.8 | 36.54 | A | Raman and infrared | 6.5 | H 99%; stretches Mg–H |
| 116 | 1250.7 | 37.50 | A | Raman and infrared | 7.2 | H 99%; stretches Mg–H |
| 117 | 1263.0 | 37.86 | A | Raman and infrared | 7.7 | H 99%; stretches Mg–H |
| 118 | 1282.8 | 38.46 | A | Raman and infrared | 15.7 | H 99%; stretches Mg–H |
| 119 | 1302.8 | 39.06 | A | Raman and infrared | 7.2 | H 99%; stretches Mg–H |
| 120 | 1329.8 | 39.87 | A | Raman and infrared | 3.4 | H 99%; stretches Mg–H |
| 121 | 1360.1 | 40.77 | A | Raman and infrared | 3.3 | H 100%; stretches Mg–H |
| 122 | 1375.3 | 41.23 | A | Raman and infrared | 2.9 | H 100%; stretches Mg–H |
| 123 | 1399.8 | 41.96 | A | Raman and infrared | 4.2 | H 100%; stretches Mg–H |
| 124 | 1428.7 | 42.83 | A | Raman and infrared | 3.7 | H 99%; stretches Mg–H |
| 125 | 1644.8 | 49.31 | A | Raman and infrared | 1.7 | H 99%; stretches Au–H out of phase |
| 126 | 1798.1 | 53.91 | A | Raman and infrared | 2.6 | H 99%; stretches Au–H out of phase |
| 127 | 1805.7 | 54.13 | A | Raman and infrared | 3.0 | H 99%; stretches Au–H out of phase |
| 128 | 1817.2 | 54.48 | A | Raman and infrared | 3.7 | H 99%; stretches Au–H out of phase |
| 129 | 1907.1 | 57.17 | A | Raman and infrared | 1.6 | H 100%; stretches Au–H |
| 130 | 2089.1 | 62.63 | A | Raman and infrared | 2.0 | H 100%; stretches Au–H symmetrically |
| 131 | 2091.3 | 62.69 | A | Raman and infrared | 2.1 | H 100%; stretches Au–H symmetrically |
| 132 | 2102.4 | 63.03 | A | Raman and infrared | 2.0 | H 100%; stretches Au–H symmetrically |

The eigenvectors of the lowest and highest modes follow, weighted by mass and of unit length, with one partner of any degenerate set:

| Atom | 30 cm⁻¹ (A) | 32 cm⁻¹ (A) | 34 cm⁻¹ (A) | 2091 cm⁻¹ (A) | 2102 cm⁻¹ (A) |
| --- | --- | --- | --- | --- | --- |
| H1 | -0.007 0.004 -0.007 | 0.021 0.007 -0.007 | -0.005 0.001 -0.005 | 0.000 0.001 0.000 | 0.000 -0.001 0.001 |
| H2 | -0.012 0.009 -0.028 | 0.031 -0.011 0.001 | -0.013 0.010 -0.011 | -0.016 0.001 -0.001 | 0.000 0.000 0.000 |
| H3 | -0.007 0.004 -0.008 | 0.019 0.007 -0.003 | -0.001 0.002 -0.014 | -0.001 0.000 0.000 | 0.001 -0.001 0.001 |
| H4 | -0.006 0.004 -0.007 | 0.018 0.003 -0.007 | -0.003 0.002 -0.006 | 0.000 0.000 -0.002 | 0.000 -0.001 0.000 |
| H5 | -0.014 -0.005 0.023 | 0.014 0.004 -0.027 | 0.015 -0.005 -0.054 | 0.035 0.497 0.462 | 0.001 0.006 0.005 |
| H6 | -0.005 0.006 -0.009 | 0.021 0.000 -0.002 | -0.005 0.004 -0.018 | 0.000 -0.002 0.000 | 0.000 -0.001 0.000 |
| H7 | -0.006 0.005 -0.004 | 0.021 0.002 -0.011 | -0.003 0.002 -0.007 | 0.000 0.002 0.000 | 0.000 -0.002 0.001 |
| H8 | -0.009 0.007 -0.033 | 0.005 0.000 0.020 | -0.010 0.002 -0.002 | 0.000 0.000 0.000 | 0.000 0.002 -0.001 |
| H9 | -0.007 0.004 -0.011 | 0.019 0.005 -0.010 | -0.005 0.006 -0.023 | 0.002 0.001 0.003 | 0.000 -0.006 0.003 |
| H10 | -0.006 0.008 -0.003 | 0.018 0.001 -0.006 | -0.001 0.007 -0.002 | 0.000 0.001 0.000 | 0.000 0.000 0.001 |
| H11 | 0.001 0.014 -0.001 | -0.028 0.013 -0.014 | -0.002 0.005 0.011 | -0.014 0.060 0.073 | -0.009 0.034 0.041 |
| H12 | -0.007 0.005 -0.007 | 0.021 0.005 -0.005 | -0.003 0.006 -0.009 | 0.000 0.000 0.000 | 0.000 -0.001 0.002 |
| H13 | -0.005 0.006 -0.007 | 0.019 0.001 -0.008 | -0.004 0.006 -0.002 | 0.000 0.001 0.000 | 0.000 0.000 0.000 |
| H14 | -0.017 -0.016 0.033 | -0.050 -0.045 0.022 | 0.009 -0.038 -0.023 | -0.027 -0.519 -0.500 | 0.000 -0.004 -0.004 |
| H15 | -0.006 0.006 -0.006 | 0.020 -0.001 -0.010 | -0.003 0.011 -0.007 | 0.000 0.000 0.000 | 0.000 -0.002 0.000 |
| H16 | -0.008 0.003 -0.009 | 0.023 0.007 -0.003 | -0.002 0.003 0.005 | 0.000 0.003 -0.001 | -0.001 -0.003 -0.002 |
| H17 | 0.049 -0.009 -0.009 | -0.017 0.012 0.014 | 0.013 0.020 0.022 | -0.003 -0.010 -0.012 | 0.134 0.477 0.555 |
| H18 | -0.006 0.004 -0.006 | 0.019 0.004 -0.009 | -0.003 0.006 -0.008 | 0.000 0.002 0.000 | 0.000 -0.002 0.000 |
| H19 | -0.011 -0.009 -0.009 | 0.024 0.012 -0.006 | 0.000 -0.003 -0.007 | 0.001 0.000 0.001 | -0.001 -0.003 -0.002 |
| H20 | -0.014 0.000 -0.021 | 0.036 0.017 0.010 | -0.013 0.008 -0.016 | 0.010 -0.003 -0.001 | -0.002 0.001 0.000 |
| H21 | -0.006 0.005 -0.007 | 0.019 0.007 -0.007 | -0.005 0.015 -0.003 | 0.001 0.001 0.000 | -0.010 0.005 0.004 |
| H22 | -0.012 0.005 -0.006 | 0.023 0.006 -0.006 | 0.000 -0.020 -0.012 | 0.013 -0.010 -0.008 | 0.000 -0.001 -0.001 |
| H23 | -0.015 0.001 0.004 | 0.017 0.009 -0.004 | -0.012 -0.002 0.015 | 0.009 -0.053 -0.063 | 0.004 -0.028 -0.034 |
| H24 | -0.004 -0.003 -0.007 | 0.019 0.008 -0.007 | -0.004 0.009 -0.007 | 0.004 0.002 0.002 | 0.001 0.000 -0.001 |
| H25 | -0.006 -0.002 -0.008 | 0.017 0.004 -0.007 | -0.006 -0.007 -0.010 | -0.012 -0.005 -0.005 | 0.002 0.000 -0.003 |
| H26 | -0.016 -0.005 0.002 | 0.020 0.011 0.006 | 0.001 0.004 0.037 | 0.001 0.006 0.007 | -0.096 -0.421 -0.504 |
| H27 | -0.012 0.003 -0.007 | 0.022 0.009 -0.006 | 0.000 0.022 -0.004 | -0.004 0.001 0.002 | 0.012 0.007 0.007 |
| Mg1 | -0.031 0.021 -0.040 | 0.099 0.025 -0.035 | -0.013 0.019 -0.036 | 0.000 0.000 0.000 | 0.000 0.001 0.000 |
| Mg2 | -0.033 0.026 -0.033 | 0.099 0.032 -0.026 | -0.020 0.000 -0.055 | 0.000 0.000 0.001 | 0.000 0.000 0.000 |
| Mg3 | -0.033 0.013 -0.040 | 0.099 0.009 -0.034 | -0.020 0.016 -0.052 | 0.000 0.000 0.001 | 0.000 0.001 0.000 |
| Mg4 | -0.036 0.020 -0.047 | 0.104 0.037 -0.034 | -0.013 0.020 -0.037 | 0.000 0.000 0.000 | 0.000 0.000 -0.001 |
| Mg5 | -0.028 0.029 -0.039 | 0.097 0.002 -0.042 | -0.014 0.044 -0.019 | 0.000 0.000 0.000 | 0.000 0.000 -0.001 |
| Mg6 | -0.029 0.030 -0.020 | 0.099 0.006 -0.051 | -0.015 0.032 -0.034 | 0.000 -0.001 0.000 | 0.000 0.001 0.000 |
| Mg7 | -0.044 -0.001 -0.058 | 0.109 0.052 -0.013 | -0.017 0.032 -0.014 | 0.001 -0.001 -0.001 | -0.001 0.011 0.001 |
| Mg8 | -0.043 0.009 -0.054 | 0.117 0.015 -0.018 | -0.029 0.030 -0.064 | -0.001 -0.001 -0.001 | 0.000 0.000 0.001 |
| Mg9 | -0.044 -0.004 -0.007 | 0.096 0.041 -0.043 | -0.016 -0.005 -0.051 | -0.001 -0.010 0.001 | -0.001 0.001 0.001 |
| K1 | -0.036 -0.048 0.028 | 0.039 0.001 -0.007 | 0.044 -0.137 0.087 | -0.001 0.001 0.000 | 0.001 -0.001 0.001 |
| Rb1 | -0.044 0.125 -0.049 | -0.096 -0.268 -0.049 | -0.038 0.085 0.106 | 0.000 0.000 0.000 | 0.000 0.000 0.000 |
| Rb2 | 0.210 0.068 -0.145 | -0.218 -0.024 -0.079 | -0.015 0.015 0.030 | 0.000 0.000 0.000 | 0.001 0.000 -0.001 |
| Rb3 | 0.247 -0.039 -0.044 | -0.006 0.074 -0.128 | -0.103 0.031 -0.091 | 0.000 0.000 0.000 | 0.000 0.000 0.000 |
| Rb4 | 0.192 -0.055 0.398 | -0.193 0.033 0.206 | 0.148 -0.035 0.153 | 0.000 0.000 0.000 | -0.001 0.000 -0.001 |
| Au1 | -0.255 -0.168 0.430 | -0.382 -0.368 0.011 | 0.212 -0.346 -0.541 | 0.000 0.006 0.003 | 0.000 0.000 0.000 |
| Au2 | -0.175 0.073 -0.410 | 0.448 0.040 0.137 | -0.187 0.134 -0.166 | 0.000 0.000 0.000 | 0.000 0.000 0.000 |
| Au3 | 0.279 -0.124 -0.026 | 0.005 0.155 0.147 | 0.125 0.153 0.458 | 0.000 0.000 0.000 | -0.002 -0.008 -0.004 |
| Au4 | -0.106 0.123 0.018 | -0.102 0.211 -0.149 | -0.104 -0.016 0.218 | 0.000 -0.001 -0.001 | 0.000 -0.001 0.000 |

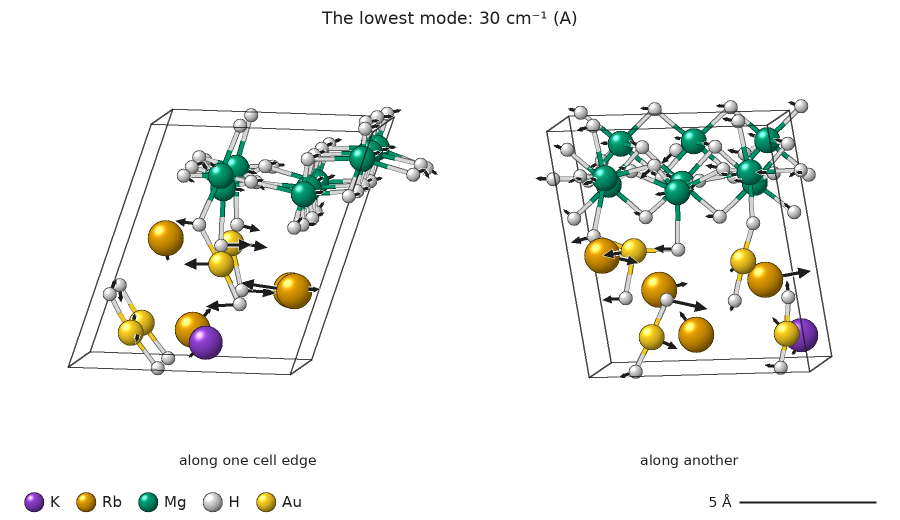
The lowest mode of ordering F1-1 (P1), at 30 cm⁻¹ (A). Its kinetic energy and motion: Au 60%, Rb 35%. The arrows give the atoms' displacements, much enlarged and seen along two edges of the cell. Those under 15% of the largest are left out.

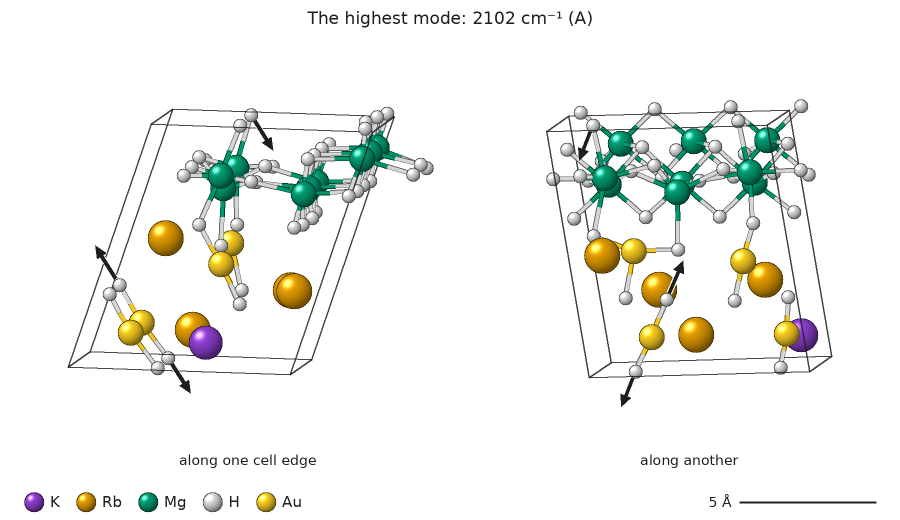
The highest mode of ordering F1-1 (P1), at 2102 cm⁻¹ (A). Its kinetic energy and motion: H 100%; stretches Au–H symmetrically. The arrows give the atoms' displacements, much enlarged and seen along two edges of the cell. Those under 15% of the largest are left out.

#### Convergence and error bars

To test the settings, a mode was frozen in, by 0.03 Å for the atom that moves most, in both senses. The table has its normal coordinate Q in Å √amu, and the returned forces projected on it, in eV/(Å √amu). The frequency is 521.47 times the root of (F₋ − F₊)/2Q.

| Mode | k-mesh | Cutoff (eV) | Q | F₊ | F₋ | cm⁻¹ |
| --- | --- | --- | --- | --- | --- | --- |
| 30 cm⁻¹ (A) | 3×3×3 | 500 | 0.59134 | -0.002007 | 0.001840 | 29.74 |
| 30 cm⁻¹ (A) | 5×4×4 | 500 | 0.59134 | -0.002012 | 0.001831 | 29.73 |
| 30 cm⁻¹ (A) | 3×3×3 | 650 | 0.59134 | -0.002046 | 0.001806 | 29.76 |
| 2102 cm⁻¹ (A) | 3×3×3 | 500 | 0.04046 | -0.701878 | 0.616612 | 2105.06 |
| 2102 cm⁻¹ (A) | 5×4×4 | 500 | 0.04046 | -0.701846 | 0.616646 | 2105.06 |
| 2102 cm⁻¹ (A) | 3×3×3 | 650 | 0.04046 | -0.700366 | 0.617102 | 2104.25 |

So the mode at 30 cm⁻¹ (A) moves by 0.02 for the finer mesh, 0.01 for the higher cutoff, 0.06 for freezing the mode in place of single atoms and 0.21 for the noise in the force constants, which add in quadrature to ±0.3 cm⁻¹.

So the mode at 2102 cm⁻¹ (A) moves by 0.00 for the finer mesh, 0.82 for the higher cutoff, 2.66 for freezing the mode in place of single atoms and 0.08 for the noise in the force constants, which add in quadrature to ±2.8 cm⁻¹.

The error bars are numerical, and rounded up. They leave out the functional's own error, which is usually the larger, and all effects of temperature.

#### Against the learned potential

The search for structures calculated the same modes in its learned interatomic potential, which is neither PET-MAD nor PET-OMat, and returned the frequencies in the last column.

| Place | DFT (cm⁻¹) | Potential (cm⁻¹) |
| --- | --- | --- |
| 1 | 30 | 29 |
| 2 | 32 | 32 |
| 3 | 34 | 35 |
| 4 | 39 | 40 |
| 5 | 40 | 41 |
| 6 | 43 | 43 |
| 7 | 45 | 46 |
| 8 | 46 | 48 |
| 9 | 50 | 50 |
| 10 | 52 | 51 |
| 11 | 54 | 55 |
| 12 | 56 | 57 |
| 13 | 58 | 58 |
| 14 | 59 | 59 |
| 15 | 65 | 65 |
| 16 | 66 | 66 |
| 17 | 68 | 69 |
| 18 | 73 | 73 |
| 19 | 74 | 73 |
| 20 | 83 | 83 |
| 21 | 90 | 90 |
| 22 | 92 | 91 |
| 23 | 96 | 96 |
| 24 | 107 | 106 |
| 25 | 114 | 115 |
| 26 | 117 | 116 |
| 27 | 140 | 141 |
| 28 | 141 | 144 |
| 29 | 144 | 145 |
| 30 | 153 | 150 |
| 31 | 161 | 162 |
| 32 | 163 | 163 |
| 33 | 165 | 166 |
| 34 | 169 | 169 |
| 35 | 170 | 171 |
| 36 | 181 | 182 |
| 37 | 183 | 184 |
| 38 | 189 | 191 |
| 39 | 196 | 198 |
| 40 | 199 | 200 |
| 41 | 210 | 210 |
| 42 | 243 | 245 |
| 43 | 251 | 254 |
| 44 | 255 | 257 |
| 45 | 287 | 290 |
| 46 | 314 | 313 |
| 47 | 323 | 323 |
| 48 | 328 | 330 |
| 49 | 338 | 342 |
| 50 | 341 | 345 |
| 51 | 353 | 347 |
| 52 | 353 | 357 |
| 53 | 358 | 358 |
| 54 | 377 | 370 |
| 55 | 382 | 374 |
| 56 | 432 | 431 |
| 57 | 470 | 483 |
| 58 | 493 | 503 |
| 59 | 495 | 504 |
| 60 | 510 | 521 |
| 61 | 527 | 531 |
| 62 | 535 | 539 |
| 63 | 548 | 547 |
| 64 | 553 | 555 |
| 65 | 565 | 562 |
| 66 | 575 | 584 |
| 67 | 588 | 595 |
| 68 | 603 | 603 |
| 69 | 637 | 649 |
| 70 | 663 | 671 |
| 71 | 679 | 686 |
| 72 | 685 | 688 |
| 73 | 744 | 747 |
| 74 | 756 | 758 |
| 75 | 775 | 779 |
| 76 | 788 | 794 |
| 77 | 797 | 799 |
| 78 | 800 | 811 |
| 79 | 815 | 817 |
| 80 | 821 | 826 |
| 81 | 825 | 829 |
| 82 | 851 | 861 |
| 83 | 872 | 879 |
| 84 | 897 | 906 |
| 85 | 901 | 908 |
| 86 | 912 | 921 |
| 87 | 916 | 925 |
| 88 | 931 | 934 |
| 89 | 932 | 940 |
| 90 | 938 | 945 |
| 91 | 950 | 954 |
| 92 | 967 | 969 |
| 93 | 975 | 975 |
| 94 | 982 | 990 |
| 95 | 988 | 998 |
| 96 | 1010 | 1019 |
| 97 | 1022 | 1037 |
| 98 | 1059 | 1070 |
| 99 | 1061 | 1071 |
| 100 | 1084 | 1097 |
| 101 | 1094 | 1108 |
| 102 | 1097 | 1111 |
| 103 | 1107 | 1118 |
| 104 | 1112 | 1124 |
| 105 | 1114 | 1126 |
| 106 | 1118 | 1129 |
| 107 | 1119 | 1132 |
| 108 | 1137 | 1148 |
| 109 | 1154 | 1164 |
| 110 | 1165 | 1178 |
| 111 | 1186 | 1203 |
| 112 | 1200 | 1215 |
| 113 | 1202 | 1220 |
| 114 | 1208 | 1223 |
| 115 | 1219 | 1232 |
| 116 | 1251 | 1269 |
| 117 | 1263 | 1285 |
| 118 | 1283 | 1301 |
| 119 | 1303 | 1320 |
| 120 | 1330 | 1347 |
| 121 | 1360 | 1382 |
| 122 | 1375 | 1390 |
| 123 | 1400 | 1417 |
| 124 | 1429 | 1442 |
| 125 | 1645 | 1663 |
| 126 | 1798 | 1836 |
| 127 | 1806 | 1841 |
| 128 | 1817 | 1853 |
| 129 | 1907 | 1908 |
| 130 | 2089 | 2119 |
| 131 | 2091 | 2121 |
| 132 | 2102 | 2131 |

Paired in order of frequency, the learned potential's 132 optical modes differ from DFT's by 11 cm⁻¹ in root mean square, and by 37 at most. Above 100 cm⁻¹ the potential is 0.9% higher at the median. Its lowest is 29 cm⁻¹ and its highest 2131. Each method is on its own relaxed cell.

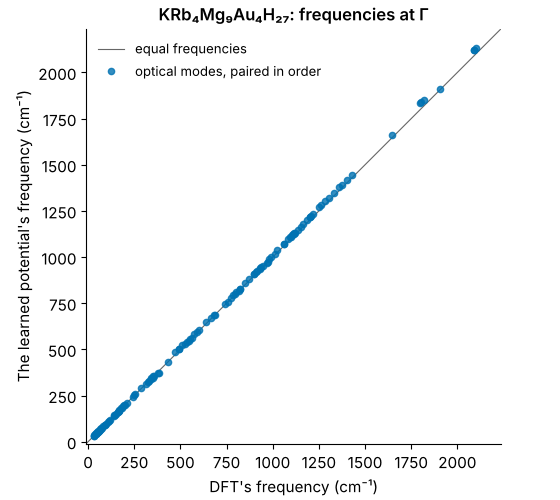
The optical frequencies at Γ of ordering F1-1 (P1), in the learned potential against DFT, paired in order of frequency and not by symmetry. An imaginary frequency is drawn as negative.

### Ordering F1-2 (P1)

#### The relaxed cell

Frequencies are curvatures of the energy at its minimum, and a low one moves a lot with a small error in the structure. So the cell and the atoms were relaxed again with the settings that give the forces: r²SCAN+rVV10 in our DFT code, with projector-augmented waves up to 500 eV and a mesh of 3×3×3 k-points through Γ. All the runs here are without spin polarisation or spin–orbit coupling. Our DFT code's steps follow, between which the energy can also shift slightly as the basis follows the cell. The aim was forces under 0.004 eV/Å and stresses under 0.01 GPa.

| Step | Energy above the lowest (meV/atom) | Largest force component (eV/Å) | Pressure (GPa) |
| --- | --- | --- | --- |
| 1 | 0.053 | 0.0361 | -0.032 |
| 2 | 0.036 | 0.0495 | -0.012 |
| 3 | 0.017 | 0.0458 | 0.003 |
| 4 | 0.001 | 0.0042 | 0.000 |
| 5 | 0.000 | 0.0021 | 0.000 |

The volume went from 14.792 to 14.752 Å³ per atom. The total energy at rest is -1890.2976 eV per atom, which compares only with runs of the same build and settings. The space group is P1 and the point group 1. The gap on this mesh is 2.45 eV. The primitive cell that it returned, averaged over that symmetry, has these vectors, as rows in Å. They fix the Cartesian axes x, y and z of every tensor below:

```
 8.7386   0.0090  -0.0003
 0.2907   9.3815  -0.0080
 4.3678   2.7585   8.0951
```

| Atom | Fractional coordinates in the primitive cell |
| --- | --- |
| H1 | 0.30219 0.73586 0.99694 |
| H2 | 0.08476 0.48200 0.46487 |
| H3 | 0.31966 0.02058 0.93931 |
| H4 | 0.96716 0.73688 0.99219 |
| H5 | 0.82452 0.58735 0.35422 |
| H6 | 0.97209 0.01685 0.96676 |
| H7 | 0.63652 0.73917 0.99121 |
| H8 | 0.22494 0.28400 0.60932 |
| H9 | 0.64807 0.02154 0.95489 |
| H10 | 0.24087 0.59755 0.78957 |
| H11 | 0.98091 0.30340 0.05567 |
| H12 | 0.25194 0.87833 0.75174 |
| H13 | 0.90047 0.58985 0.80722 |
| H14 | 0.73056 0.26801 0.65234 |
| H15 | 0.91665 0.87877 0.74909 |
| H16 | 0.57085 0.59006 0.79589 |
| H17 | 0.55953 0.30567 0.04415 |
| H18 | 0.58733 0.87494 0.74979 |
| H19 | 0.34319 0.83291 0.22253 |
| H20 | 0.45084 0.54056 0.46895 |
| H21 | 0.18733 0.79937 0.52009 |
| H22 | 0.03196 0.81474 0.22630 |
| H23 | 0.79607 1.00053 0.37618 |
| H24 | 0.88309 0.75717 0.52473 |
| H25 | 0.68193 0.79990 0.22823 |
| H26 | 0.45401 0.00056 0.36071 |
| H27 | 0.53930 0.78113 0.52539 |
| Mg1 | 0.46879 0.88369 0.98559 |
| Mg2 | 0.13512 0.88085 0.98618 |
| Mg3 | 0.80222 0.88425 0.98288 |
| Mg4 | 0.41485 0.72592 0.76956 |
| Mg5 | 0.08446 0.73000 0.76136 |
| Mg6 | 0.74997 0.72519 0.76232 |
| Mg7 | 0.43308 0.78087 0.38256 |
| Mg8 | 0.11652 0.71761 0.38159 |
| Mg9 | 0.78373 0.79219 0.37402 |
| K1 | 0.88985 0.29616 0.82504 |
| Rb1 | 0.07906 0.13152 0.45732 |
| Rb2 | 0.50809 0.12747 0.56531 |
| Rb3 | 0.69529 0.48351 0.17627 |
| Rb4 | 0.35312 0.32679 0.87818 |
| Au1 | 0.77820 0.43102 0.50950 |
| Au2 | 0.26467 0.47759 0.48841 |
| Au3 | 0.51530 0.14759 0.19274 |
| Au4 | 0.88838 0.14581 0.20507 |

#### Displaced cells and force constants

Each atom that symmetry doesn't relate to an earlier one was moved by 0.015 Å, in as many directions as its site's symmetry needs, and in both senses unless symmetry turns one into the other. That takes 270 cells, where there would be 270 without symmetry. Our DFT code returned these energies in eV (at zero smearing) and forces along x, y and z in eV/Å, with the shifts in Å:

```
at rest; energy -85063.391891
H1 0.00012 0.00033 -0.00030
H2 0.00017 -0.00110 0.00013
H3 -0.00027 0.00099 -0.00129
H4 -0.00046 -0.00008 0.00030
H5 0.00031 -0.00019 0.00084
H6 0.00014 0.00024 0.00052
H7 0.00031 0.00012 -0.00030
H8 0.00005 -0.00079 0.00122
H9 0.00000 -0.00007 0.00013
H10 0.00001 -0.00096 -0.00095
H11 -0.00045 0.00070 -0.00047
H12 -0.00011 0.00035 0.00002
H13 -0.00013 -0.00013 -0.00033
H14 -0.00015 -0.00026 0.00044
H15 0.00003 -0.00003 -0.00018
H16 0.00023 -0.00039 -0.00093
H17 0.00044 0.00048 -0.00057
H18 0.00012 -0.00039 -0.00024
H19 -0.00027 0.00014 -0.00017
H20 0.00003 0.00035 -0.00013
H21 -0.00086 -0.00008 0.00011
H22 -0.00012 -0.00020 0.00003
H23 0.00000 -0.00041 0.00016
H24 0.00026 -0.00001 0.00056
H25 0.00036 -0.00006 0.00044
H26 0.00060 0.00034 -0.00030
H27 0.00025 -0.00031 0.00027
Mg1 0.00000 -0.00032 0.00023
Mg2 0.00059 -0.00015 -0.00054
Mg3 -0.00057 0.00014 -0.00037
Mg4 -0.00036 0.00000 0.00158
Mg5 -0.00005 0.00036 0.00045
Mg6 -0.00019 -0.00043 0.00089
Mg7 -0.00047 -0.00055 -0.00041
Mg8 0.00141 0.00086 -0.00049
Mg9 -0.00047 0.00190 -0.00102
K1 0.00032 0.00029 0.00012
Rb1 -0.00025 -0.00001 -0.00055
Rb2 -0.00072 0.00041 0.00134
Rb3 -0.00006 0.00093 0.00019
Rb4 0.00040 -0.00041 0.00156
Au1 0.00016 0.00021 -0.00157
Au2 -0.00056 0.00137 -0.00112
Au3 -0.00033 -0.00113 0.00043
Au4 0.00053 -0.00206 0.00028

H1 moved by 0.01500 0.00002 0.00000; energy -85063.391462
H1 -0.05728 0.00025 0.00018
H2 0.00006 -0.00101 0.00010
H3 -0.00340 0.00095 -0.00123
H4 0.00411 -0.00050 0.00121
H5 0.00027 -0.00001 0.00063
H6 0.00104 -0.00082 0.00043
H7 0.00530 0.00049 -0.00133
H8 0.00001 -0.00112 0.00137
H9 0.00088 0.00100 0.00015
H10 0.00068 0.00030 0.00105
H11 -0.00045 0.00079 -0.00057
H12 0.00394 -0.00067 0.00698
H13 0.00103 -0.00014 -0.00039
H14 -0.00022 -0.00012 0.00024
H15 0.00291 0.00008 -0.00014
H16 0.00075 -0.00175 -0.00286
H17 0.00042 0.00042 -0.00048
H18 0.00404 0.00026 -0.00717
H19 0.00066 0.00241 0.00369
H20 0.00007 0.00049 -0.00003
H21 0.00016 0.00035 0.00179
H22 0.00099 -0.00274 -0.00427
H23 0.00013 -0.00051 -0.00014
H24 0.00115 -0.00042 -0.00115
H25 0.00150 -0.00003 0.00047
H26 0.00075 0.00041 -0.00007
H27 -0.00073 -0.00033 0.00026
Mg1 0.01540 0.00668 -0.00163
Mg2 0.01607 -0.00658 0.00161
Mg3 -0.00453 0.00005 -0.00045
Mg4 0.01086 0.00003 0.00142
Mg5 -0.00313 -0.00111 -0.00133
Mg6 -0.00309 0.00130 0.00282
Mg7 -0.00147 -0.00057 -0.00187
Mg8 0.00383 0.00075 -0.00066
Mg9 -0.00184 0.00212 0.00036
K1 0.00002 0.00032 0.00011
Rb1 -0.00050 0.00000 -0.00061
Rb2 -0.00018 0.00040 0.00129
Rb3 -0.00111 0.00100 0.00011
Rb4 0.00089 -0.00054 0.00154
Au1 0.00030 0.00005 -0.00135
Au2 -0.00054 0.00135 -0.00075
Au3 -0.00032 -0.00112 0.00025
Au4 0.00057 -0.00216 0.00045

H1 moved by -0.01500 -0.00002 0.00000; energy -85063.391458
H1 0.05757 -0.00161 -0.00079
H2 0.00028 -0.00119 0.00016
H3 0.00287 0.00090 -0.00133
H4 -0.00509 0.00035 -0.00063
H5 0.00036 -0.00036 0.00104
H6 -0.00075 0.00132 0.00060
H7 -0.00459 -0.00025 0.00071
H8 0.00009 -0.00047 0.00108
H9 -0.00089 -0.00112 0.00010
H10 -0.00064 -0.00222 -0.00295
H11 -0.00045 0.00062 -0.00038
H12 -0.00413 0.00137 -0.00698
H13 -0.00128 -0.00013 -0.00029
H14 -0.00007 -0.00040 0.00064
H15 -0.00284 -0.00012 -0.00025
H16 -0.00031 0.00098 0.00100
H17 0.00045 0.00054 -0.00066
H18 -0.00384 -0.00103 0.00663
H19 -0.00122 -0.00211 -0.00401
H20 -0.00001 0.00020 -0.00023
H21 -0.00188 -0.00051 -0.00156
H22 -0.00121 0.00236 0.00434
H23 -0.00014 -0.00031 0.00047
H24 -0.00065 0.00040 0.00227
H25 -0.00077 -0.00009 0.00042
H26 0.00046 0.00027 -0.00053
H27 0.00124 -0.00029 0.00030
Mg1 -0.01450 -0.00633 0.00207
Mg2 -0.01585 0.00731 -0.00274
Mg3 0.00338 0.00019 -0.00029
Mg4 -0.01157 0.00002 0.00188
Mg5 0.00302 0.00184 0.00225
Mg6 0.00272 -0.00214 -0.00102
Mg7 0.00054 -0.00052 0.00105
Mg8 -0.00101 0.00098 -0.00031
Mg9 0.00089 0.00168 -0.00241
K1 0.00062 0.00027 0.00013
Rb1 0.00000 -0.00002 -0.00047
Rb2 -0.00127 0.00042 0.00139
Rb3 0.00098 0.00086 0.00027
Rb4 -0.00008 -0.00027 0.00157
Au1 0.00002 0.00037 -0.00178
Au2 -0.00057 0.00141 -0.00148
Au3 -0.00034 -0.00115 0.00060
Au4 0.00049 -0.00196 0.00011

H1 moved by 0.00046 0.01499 -0.00001; energy -85063.391464
H1 -0.00073 -0.05748 -0.00867
H2 0.00013 -0.00118 -0.00012
H3 -0.00043 0.01391 -0.00460
H4 0.00015 -0.00129 0.00031
H5 0.00023 -0.00033 0.00093
H6 -0.00095 -0.00011 0.00062
H7 0.00006 -0.00109 -0.00040
H8 -0.00012 -0.00048 0.00110
H9 0.00118 -0.00029 0.00022
H10 0.00320 0.00011 0.00269
H11 -0.00045 0.00095 -0.00057
H12 -0.00078 -0.00139 -0.00124
H13 -0.00007 -0.00040 -0.00014
H14 -0.00007 -0.00003 0.00040
H15 0.00015 -0.00038 0.00000
H16 -0.00315 0.00089 0.00273
H17 0.00041 0.00071 -0.00069
H18 0.00101 -0.00215 -0.00194
H19 0.00129 0.00087 0.00267
H20 0.00002 0.00050 -0.00004
H21 -0.00054 -0.00038 0.00130
H22 -0.00169 0.00023 0.00282
H23 -0.00008 -0.00034 0.00019
H24 -0.00009 -0.00019 0.00183
H25 0.00040 -0.00032 0.00072
H26 0.00067 0.00042 -0.00029
H27 0.00021 -0.00078 0.00136
Mg1 0.00500 0.01738 -0.00062
Mg2 -0.00412 0.01765 -0.00129
Mg3 -0.00072 0.00157 -0.00034
Mg4 0.00019 0.01019 0.00607
Mg5 -0.00127 0.00239 -0.00041
Mg6 0.00087 0.00172 0.00008
Mg7 -0.00155 -0.00017 -0.00203
Mg8 0.00145 0.00244 -0.00227
Mg9 0.00064 0.00222 -0.00240
K1 0.00038 -0.00033 0.00036
Rb1 -0.00025 -0.00040 -0.00051
Rb2 -0.00073 0.00061 0.00192
Rb3 0.00008 0.00069 0.00062
Rb4 0.00032 -0.00349 0.00151
Au1 0.00020 0.00012 -0.00164
Au2 -0.00062 0.00082 -0.00099
Au3 -0.00039 -0.00123 0.00044
Au4 0.00060 -0.00215 0.00028

H1 moved by -0.00046 -0.01499 0.00001; energy -85063.391460
H1 0.00086 0.05690 0.00840
H2 0.00020 -0.00102 0.00039
H3 -0.00011 -0.01170 0.00196
H4 -0.00105 0.00113 0.00029
H5 0.00039 -0.00003 0.00074
H6 0.00123 0.00058 0.00041
H7 0.00055 0.00132 -0.00021
H8 0.00022 -0.00110 0.00134
H9 -0.00117 0.00015 0.00003
H10 -0.00322 -0.00203 -0.00465
H11 -0.00046 0.00045 -0.00037
H12 0.00063 0.00207 0.00137
H13 -0.00019 0.00014 -0.00053
H14 -0.00022 -0.00049 0.00047
H15 -0.00008 0.00033 -0.00037
H16 0.00366 -0.00167 -0.00465
H17 0.00047 0.00025 -0.00045
H18 -0.00084 0.00136 0.00152
H19 -0.00183 -0.00059 -0.00301
H20 0.00004 0.00019 -0.00023
H21 -0.00118 0.00022 -0.00107
H22 0.00146 -0.00064 -0.00278
H23 0.00007 -0.00049 0.00014
H24 0.00060 0.00017 -0.00072
H25 0.00032 0.00019 0.00016
H26 0.00054 0.00026 -0.00031
H27 0.00030 0.00017 -0.00081
Mg1 -0.00413 -0.01737 0.00106
Mg2 0.00454 -0.01743 0.00020
Mg3 -0.00042 -0.00127 -0.00038
Mg4 -0.00090 -0.01026 -0.00322
Mg5 0.00117 -0.00172 0.00131
Mg6 -0.00125 -0.00263 0.00170
Mg7 0.00061 -0.00092 0.00122
Mg8 0.00137 -0.00072 0.00130
Mg9 -0.00159 0.00158 0.00035
K1 0.00026 0.00092 -0.00011
Rb1 -0.00025 0.00040 -0.00060
Rb2 -0.00071 0.00023 0.00077
Rb3 -0.00021 0.00116 -0.00024
Rb4 0.00049 0.00270 0.00161
Au1 0.00012 0.00030 -0.00149
Au2 -0.00049 0.00194 -0.00125
Au3 -0.00027 -0.00104 0.00041
Au4 0.00047 -0.00196 0.00027

H1 moved by 0.00682 0.00431 0.01264; energy -85063.391456
H1 -0.02555 -0.02271 -0.04687
H2 0.00015 -0.00093 0.00036
H3 -0.00171 0.00419 -0.00404
H4 0.00108 -0.00065 -0.00022
H5 0.00031 -0.00033 0.00101
H6 0.00015 -0.00040 -0.00026
H7 0.00329 -0.00013 -0.00176
H8 0.00014 -0.00154 0.00142
H9 0.00072 0.00026 -0.00052
H10 0.00276 0.00095 0.00170
H11 -0.00041 0.00073 -0.00059
H12 0.00734 -0.00205 0.00733
H13 0.00042 -0.00020 -0.00026
H14 -0.00014 -0.00032 0.00053
H15 0.00121 0.00011 -0.00033
H16 -0.00208 0.00051 -0.00003
H17 0.00039 0.00046 -0.00063
H18 -0.00367 -0.00180 0.00090
H19 0.00326 0.00390 0.00550
H20 0.00014 0.00054 0.00003
H21 0.00024 0.00075 0.00324
H22 -0.00353 0.00219 0.00267
H23 -0.00016 -0.00026 0.00039
H24 0.00007 0.00038 0.00213
H25 0.00090 0.00007 0.00085
H26 0.00082 0.00053 0.00005
H27 -0.00020 0.00007 0.00200
Mg1 0.00728 0.00800 0.00702
Mg2 0.00730 0.00230 0.00841
Mg3 -0.00242 0.00050 0.00034
Mg4 0.00494 0.00583 0.02010
Mg5 -0.00375 -0.00099 -0.00033
Mg6 0.00082 -0.00032 0.00189
Mg7 -0.00281 -0.00073 -0.00338
Mg8 0.00224 -0.00003 -0.00682
Mg9 0.00118 0.00181 -0.00287
K1 0.00026 0.00003 0.00014
Rb1 -0.00042 0.00004 -0.00112
Rb2 -0.00046 0.00102 0.00112
Rb3 -0.00060 0.00107 0.00037
Rb4 0.00056 -0.00156 0.00180
Au1 0.00010 0.00019 -0.00174
Au2 -0.00041 0.00142 -0.00034
Au3 -0.00029 -0.00100 0.00041
Au4 0.00052 -0.00187 0.00041

H1 moved by -0.00682 -0.00431 -0.01264; energy -85063.391451
H1 0.02528 0.02381 0.04822
H2 0.00018 -0.00127 -0.00009
H3 0.00115 -0.00234 0.00146
H4 -0.00197 0.00050 0.00083
H5 0.00031 -0.00004 0.00066
H6 0.00014 0.00088 0.00129
H7 -0.00266 0.00036 0.00115
H8 -0.00003 -0.00005 0.00103
H9 -0.00073 -0.00039 0.00077
H10 -0.00277 -0.00289 -0.00364
H11 -0.00049 0.00067 -0.00035
H12 -0.00765 0.00281 -0.00736
H13 -0.00068 -0.00006 -0.00040
H14 -0.00015 -0.00020 0.00034
H15 -0.00116 -0.00016 -0.00004
H16 0.00255 -0.00128 -0.00182
H17 0.00049 0.00050 -0.00052
H18 0.00386 0.00103 -0.00132
H19 -0.00374 -0.00353 -0.00575
H20 -0.00008 0.00015 -0.00030
H21 -0.00198 -0.00091 -0.00300
H22 0.00326 -0.00257 -0.00263
H23 0.00015 -0.00057 -0.00006
H24 0.00043 -0.00041 -0.00101
H25 -0.00016 -0.00019 0.00003
H26 0.00039 0.00016 -0.00065
H27 0.00072 -0.00069 -0.00144
Mg1 -0.00683 -0.00827 -0.00666
Mg2 -0.00610 -0.00266 -0.00944
Mg3 0.00127 -0.00021 -0.00107
Mg4 -0.00555 -0.00660 -0.01882
Mg5 0.00366 0.00171 0.00120
Mg6 -0.00117 -0.00056 -0.00011
Mg7 0.00184 -0.00036 0.00255
Mg8 0.00062 0.00175 0.00578
Mg9 -0.00213 0.00199 0.00082
K1 0.00038 0.00056 0.00010
Rb1 -0.00008 -0.00005 0.00003
Rb2 -0.00099 -0.00020 0.00156
Rb3 0.00047 0.00079 0.00002
Rb4 0.00024 0.00077 0.00131
Au1 0.00022 0.00023 -0.00140
Au2 -0.00070 0.00133 -0.00189
Au3 -0.00037 -0.00127 0.00045
Au4 0.00054 -0.00224 0.00015

H2 moved by 0.01500 0.00002 0.00000; energy -85063.390722
H1 0.00001 0.00029 -0.00025
H2 -0.15800 -0.01152 -0.01368
H3 -0.00032 0.00099 -0.00142
H4 -0.00042 -0.00008 0.00041
H5 0.00402 -0.00112 0.00135
H6 0.00012 0.00028 0.00060
H7 0.00039 0.00011 -0.00041
H8 0.00547 -0.00157 0.00256
H9 0.00009 0.00002 -0.00003
H10 -0.00017 -0.00097 -0.00081
H11 -0.00049 0.00070 -0.00043
H12 -0.00008 0.00038 0.00011
H13 -0.00047 -0.00022 -0.00041
H14 0.00181 0.00034 -0.00017
H15 -0.00016 0.00004 -0.00011
H16 0.00037 -0.00052 -0.00117
H17 0.00041 0.00050 -0.00066
H18 0.00021 -0.00039 -0.00026
H19 -0.00026 0.00142 -0.00086
H20 0.02374 0.00161 0.00209
H21 -0.00077 0.00157 0.00026
H22 0.00013 -0.00037 0.00026
H23 0.00017 -0.00049 0.00022
H24 0.00113 -0.00104 0.00035
H25 0.00088 -0.00007 0.00038
H26 0.00082 0.00048 -0.00037
H27 0.00097 0.00020 0.00025
Mg1 -0.00003 -0.00024 0.00090
Mg2 0.00077 -0.00003 -0.00101
Mg3 -0.00071 0.00012 -0.00032
Mg4 -0.00061 -0.00009 0.00124
Mg5 0.00015 0.00032 -0.00029
Mg6 -0.00011 -0.00014 0.00155
Mg7 -0.00108 -0.00381 0.00073
Mg8 0.00575 0.00320 -0.00140
Mg9 -0.00123 0.00246 -0.00107
K1 0.00100 0.00027 -0.00010
Rb1 0.00034 -0.00002 -0.00050
Rb2 -0.00057 0.00021 0.00139
Rb3 -0.00043 0.00137 0.00080
Rb4 0.00025 -0.00036 0.00152
Au1 -0.00506 -0.00013 -0.00080
Au2 0.12153 0.00959 0.00880
Au3 -0.00013 -0.00117 0.00052
Au4 0.00062 -0.00212 0.00020

H2 moved by -0.01500 -0.00002 0.00000; energy -85063.390776
H1 0.00023 0.00036 -0.00035
H2 0.14662 0.00896 0.01246
H3 -0.00021 0.00098 -0.00116
H4 -0.00049 -0.00008 0.00019
H5 -0.00349 0.00077 0.00030
H6 0.00016 0.00021 0.00042
H7 0.00024 0.00013 -0.00020
H8 -0.00545 -0.00003 -0.00010
H9 -0.00008 -0.00015 0.00029
H10 0.00019 -0.00096 -0.00111
H11 -0.00041 0.00070 -0.00052
H12 -0.00015 0.00031 -0.00006
H13 0.00022 -0.00004 -0.00025
H14 -0.00215 -0.00087 0.00106
H15 0.00023 -0.00008 -0.00026
H16 0.00009 -0.00026 -0.00069
H17 0.00047 0.00046 -0.00048
H18 0.00002 -0.00039 -0.00023
H19 -0.00027 -0.00113 0.00052
H20 -0.02294 -0.00056 -0.00247
H21 -0.00094 -0.00173 -0.00003
H22 -0.00037 -0.00002 -0.00021
H23 -0.00018 -0.00032 0.00010
H24 -0.00063 0.00104 0.00077
H25 -0.00016 -0.00005 0.00049
H26 0.00038 0.00021 -0.00023
H27 -0.00047 -0.00080 0.00030
Mg1 0.00002 -0.00041 -0.00043
Mg2 0.00041 -0.00028 -0.00007
Mg3 -0.00043 0.00016 -0.00040
Mg4 -0.00010 0.00009 0.00190
Mg5 -0.00026 0.00041 0.00119
Mg6 -0.00028 -0.00073 0.00021
Mg7 0.00019 0.00272 -0.00155
Mg8 -0.00302 -0.00156 0.00045
Mg9 0.00028 0.00133 -0.00097
K1 -0.00038 0.00032 0.00035
Rb1 -0.00085 0.00001 -0.00059
Rb2 -0.00086 0.00058 0.00129
Rb3 0.00030 0.00049 -0.00043
Rb4 0.00058 -0.00045 0.00161
Au1 0.00572 0.00064 -0.00240
Au2 -0.11170 -0.00686 -0.00941
Au3 -0.00053 -0.00110 0.00034
Au4 0.00045 -0.00199 0.00036

H2 moved by 0.00046 0.01499 -0.00001; energy -85063.391641
H1 0.00021 0.00025 -0.00012
H2 -0.01410 -0.03186 0.00170
H3 -0.00021 0.00099 -0.00119
H4 -0.00037 -0.00001 0.00020
H5 0.00052 -0.00022 0.00052
H6 0.00025 0.00032 0.00030
H7 0.00013 0.00019 -0.00022
H8 -0.00618 0.00210 -0.00309
H9 -0.00016 -0.00005 0.00026
H10 0.00006 -0.00104 -0.00093
H11 -0.00041 0.00071 -0.00059
H12 -0.00009 0.00048 0.00003
H13 -0.00014 0.00027 0.00002
H14 0.00037 -0.00018 0.00015
H15 0.00014 0.00029 -0.00008
H16 0.00003 -0.00045 -0.00073
H17 0.00040 0.00049 -0.00056
H18 0.00002 -0.00029 -0.00007
H19 -0.00015 -0.00122 0.00055
H20 0.00578 -0.00236 -0.00496
H21 -0.00048 -0.00049 -0.00019
H22 -0.00027 0.00012 -0.00040
H23 -0.00009 -0.00016 0.00001
H24 -0.00058 0.00123 0.00080
H25 0.00045 0.00026 0.00013
H26 0.00049 0.00037 -0.00035
H27 0.00031 0.00005 0.00039
Mg1 0.00027 -0.00044 -0.00033
Mg2 0.00021 -0.00031 -0.00006
Mg3 -0.00044 -0.00004 -0.00022
Mg4 -0.00020 -0.00014 0.00110
Mg5 -0.00049 0.00018 0.00063
Mg6 0.00007 -0.00076 0.00021
Mg7 0.00183 0.00000 -0.00010
Mg8 -0.00212 0.02043 -0.00510
Mg9 -0.00020 0.00159 -0.00071
K1 -0.00029 0.00079 0.00060
Rb1 -0.00079 -0.00021 -0.00059
Rb2 -0.00069 0.00080 0.00110
Rb3 0.00044 0.00088 0.00009
Rb4 0.00047 -0.00035 0.00123
Au1 -0.00160 0.00023 -0.00097
Au2 0.01751 0.01066 0.01067
Au3 -0.00053 -0.00107 0.00045
Au4 0.00061 -0.00201 0.00044

H2 moved by -0.00046 -0.01499 0.00001; energy -85063.391677
H1 0.00003 0.00041 -0.00047
H2 0.01569 0.02904 -0.00090
H3 -0.00033 0.00098 -0.00139
H4 -0.00055 -0.00015 0.00040
H5 0.00011 -0.00015 0.00115
H6 0.00003 0.00017 0.00073
H7 0.00049 0.00004 -0.00039
H8 0.00631 -0.00363 0.00551
H9 0.00016 -0.00009 0.00000
H10 -0.00004 -0.00087 -0.00097
H11 -0.00050 0.00070 -0.00036
H12 -0.00014 0.00022 0.00002
H13 -0.00012 -0.00053 -0.00068
H14 -0.00068 -0.00033 0.00074
H15 -0.00007 -0.00034 -0.00028
H16 0.00043 -0.00033 -0.00112
H17 0.00048 0.00047 -0.00058
H18 0.00021 -0.00049 -0.00042
H19 -0.00038 0.00147 -0.00087
H20 -0.00597 0.00318 0.00467
H21 -0.00122 0.00031 0.00041
H22 0.00002 -0.00050 0.00044
H23 0.00008 -0.00065 0.00031
H24 0.00106 -0.00122 0.00032
H25 0.00027 -0.00039 0.00075
H26 0.00071 0.00031 -0.00025
H27 0.00020 -0.00068 0.00016
Mg1 -0.00027 -0.00021 0.00078
Mg2 0.00097 0.00001 -0.00101
Mg3 -0.00070 0.00032 -0.00052
Mg4 -0.00051 0.00015 0.00206
Mg5 0.00038 0.00054 0.00028
Mg6 -0.00045 -0.00011 0.00155
Mg7 -0.00273 -0.00102 -0.00072
Mg8 0.00481 -0.01744 0.00362
Mg9 -0.00072 0.00220 -0.00133
K1 0.00091 -0.00020 -0.00035
Rb1 0.00028 0.00011 -0.00050
Rb2 -0.00074 0.00002 0.00158
Rb3 -0.00056 0.00097 0.00028
Rb4 0.00035 -0.00046 0.00189
Au1 0.00196 0.00017 -0.00217
Au2 -0.01960 -0.00868 -0.01289
Au3 -0.00014 -0.00120 0.00040
Au4 0.00045 -0.00210 0.00012

H2 moved by 0.00682 0.00431 0.01264; energy -85063.391447
H1 0.00007 0.00008 0.00008
H2 -0.08439 -0.01273 -0.02036
H3 -0.00028 0.00087 -0.00122
H4 -0.00029 -0.00001 0.00048
H5 0.00241 -0.00101 0.00094
H6 0.00020 0.00030 0.00064
H7 0.00020 0.00018 -0.00024
H8 0.00428 -0.00317 0.00056
H9 -0.00004 0.00002 0.00015
H10 0.00020 -0.00130 -0.00110
H11 -0.00041 0.00071 -0.00044
H12 0.00010 0.00027 0.00024
H13 -0.00042 0.00052 0.00037
H14 0.00055 -0.00018 0.00014
H15 -0.00012 0.00053 0.00019
H16 0.00002 -0.00055 -0.00103
H17 0.00032 0.00053 -0.00062
H18 0.00003 -0.00044 -0.00014
H19 -0.00046 0.00042 -0.00057
H20 0.01175 -0.00457 -0.00703
H21 -0.00042 0.00226 0.00012
H22 0.00024 -0.00059 0.00012
H23 0.00004 -0.00044 0.00013
H24 0.00014 0.00023 0.00035
H25 0.00062 -0.00012 0.00052
H26 0.00079 0.00046 -0.00045
H27 0.00043 -0.00040 0.00024
Mg1 0.00031 -0.00017 0.00034
Mg2 0.00034 0.00004 -0.00100
Mg3 -0.00063 0.00007 -0.00069
Mg4 -0.00041 0.00015 0.00124
Mg5 -0.00078 0.00004 -0.00056
Mg6 0.00059 -0.00060 0.00091
Mg7 -0.00174 -0.00188 0.00036
Mg8 0.00402 0.00335 0.00175
Mg9 -0.00048 0.00247 -0.00081
K1 0.00071 0.00034 0.00104
Rb1 0.00009 -0.00003 -0.00014
Rb2 -0.00056 0.00014 0.00124
Rb3 0.00003 0.00093 0.00011
Rb4 0.00036 -0.00062 0.00156
Au1 -0.00210 0.00040 -0.00077
Au2 0.06436 0.01680 0.02260
Au3 -0.00031 -0.00115 0.00051
Au4 0.00063 -0.00214 0.00024

H2 moved by -0.00682 -0.00431 -0.01264; energy -85063.391454
H1 0.00017 0.00058 -0.00069
H2 0.08191 0.01101 0.02123
H3 -0.00026 0.00111 -0.00136
H4 -0.00063 -0.00015 0.00012
H5 -0.00183 0.00065 0.00073
H6 0.00007 0.00019 0.00039
H7 0.00043 0.00005 -0.00037
H8 -0.00423 0.00157 0.00187
H9 0.00004 -0.00015 0.00011
H10 -0.00018 -0.00062 -0.00082
H11 -0.00049 0.00069 -0.00050
H12 -0.00033 0.00042 -0.00019
H13 0.00016 -0.00078 -0.00104
H14 -0.00085 -0.00033 0.00075
H15 0.00019 -0.00059 -0.00056
H16 0.00044 -0.00023 -0.00083
H17 0.00056 0.00043 -0.00052
H18 0.00020 -0.00034 -0.00035
H19 -0.00008 -0.00014 0.00024
H20 -0.01159 0.00533 0.00655
H21 -0.00130 -0.00242 0.00011
H22 -0.00049 0.00021 -0.00006
H23 -0.00005 -0.00039 0.00020
H24 0.00038 -0.00026 0.00076
H25 0.00010 0.00000 0.00036
H26 0.00041 0.00022 -0.00015
H27 0.00007 -0.00023 0.00031
Mg1 -0.00032 -0.00048 0.00013
Mg2 0.00085 -0.00036 -0.00008
Mg3 -0.00051 0.00021 -0.00004
Mg4 -0.00030 -0.00013 0.00192
Mg5 0.00068 0.00068 0.00147
Mg6 -0.00098 -0.00026 0.00087
Mg7 0.00082 0.00082 -0.00119
Mg8 -0.00126 -0.00179 -0.00276
Mg9 -0.00047 0.00132 -0.00125
K1 -0.00009 0.00022 -0.00072
Rb1 -0.00059 0.00000 -0.00096
Rb2 -0.00087 0.00068 0.00145
Rb3 -0.00014 0.00093 0.00026
Rb4 0.00045 -0.00019 0.00156
Au1 0.00251 0.00003 -0.00242
Au2 -0.06272 -0.01440 -0.02517
Au3 -0.00035 -0.00113 0.00034
Au4 0.00043 -0.00198 0.00032

H3 moved by 0.01500 0.00002 0.00000; energy -85063.391344
H1 -0.00301 0.00036 -0.00028
H2 0.00011 -0.00104 0.00013
H3 -0.07274 0.00226 -0.00250
H4 0.00043 0.00096 0.00025
H5 0.00034 0.00024 0.00046
H6 0.00852 0.00056 -0.00046
H7 0.00113 -0.00094 -0.00026
H8 0.00018 -0.00150 0.00198
H9 0.00846 -0.00038 0.00119
H10 -0.00006 0.00011 -0.00097
H11 -0.00033 0.00053 -0.00055
H12 0.00067 0.00418 0.00236
H13 0.00035 -0.00014 -0.00034
H14 -0.00018 0.00006 0.00004
H15 0.00118 -0.00009 -0.00016
H16 0.00017 -0.00130 -0.00096
H17 0.00056 0.00061 -0.00048
H18 0.00081 -0.00406 -0.00240
H19 0.00037 -0.00132 0.00334
H20 0.00011 0.00045 -0.00010
H21 -0.00066 -0.00001 0.00087
H22 0.00018 0.00119 -0.00293
H23 0.00000 -0.00043 -0.00005
H24 0.00042 -0.00019 -0.00031
H25 0.00156 0.00001 0.00040
H26 0.00061 0.00037 -0.00011
H27 -0.00001 -0.00033 0.00027
Mg1 0.02871 -0.01561 0.00494
Mg2 0.02644 0.01350 -0.00483
Mg3 -0.00534 0.00020 -0.00050
Mg4 0.00230 -0.00008 0.00154
Mg5 -0.00163 -0.00071 -0.00012
Mg6 -0.00171 0.00067 0.00150
Mg7 -0.00141 -0.00029 -0.00158
Mg8 0.00328 0.00092 -0.00048
Mg9 -0.00158 0.00167 0.00010
K1 -0.00063 0.00038 0.00007
Rb1 -0.00030 0.00001 -0.00060
Rb2 0.00112 0.00041 0.00137
Rb3 -0.00036 0.00093 0.00021
Rb4 0.00165 -0.00024 0.00151
Au1 0.00045 -0.00012 -0.00127
Au2 -0.00059 0.00149 -0.00089
Au3 -0.00021 -0.00145 0.00000
Au4 0.00064 -0.00182 0.00062

H3 moved by -0.01500 -0.00002 0.00000; energy -85063.391352
H1 0.00325 0.00045 -0.00031
H2 0.00022 -0.00116 0.00014
H3 0.07212 0.00247 -0.00099
H4 -0.00133 -0.00114 0.00036
H5 0.00029 -0.00061 0.00121
H6 -0.00834 -0.00008 0.00151
H7 -0.00052 0.00116 -0.00034
H8 -0.00007 -0.00008 0.00046
H9 -0.00836 0.00023 -0.00092
H10 0.00009 -0.00202 -0.00092
H11 -0.00058 0.00088 -0.00039
H12 -0.00088 -0.00350 -0.00232
H13 -0.00060 -0.00012 -0.00033
H14 -0.00011 -0.00057 0.00084
H15 -0.00111 0.00003 -0.00022
H16 0.00028 0.00052 -0.00089
H17 0.00032 0.00035 -0.00066
H18 -0.00059 0.00327 0.00190
H19 -0.00093 0.00160 -0.00368
H20 -0.00005 0.00024 -0.00017
H21 -0.00106 -0.00015 -0.00064
H22 -0.00040 -0.00159 0.00298
H23 -0.00001 -0.00039 0.00038
H24 0.00009 0.00017 0.00143
H25 -0.00084 -0.00014 0.00050
H26 0.00059 0.00031 -0.00049
H27 0.00052 -0.00030 0.00028
Mg1 -0.02724 0.01355 -0.00401
Mg2 -0.02665 -0.01519 0.00420
Mg3 0.00420 0.00014 -0.00023
Mg4 -0.00301 0.00008 0.00155
Mg5 0.00151 0.00143 0.00101
Mg6 0.00134 -0.00152 0.00027
Mg7 0.00048 -0.00079 0.00076
Mg8 -0.00046 0.00081 -0.00049
Mg9 0.00062 0.00214 -0.00216
K1 0.00127 0.00019 0.00018
Rb1 -0.00020 -0.00003 -0.00049
Rb2 -0.00256 0.00042 0.00133
Rb3 0.00023 0.00092 0.00018
Rb4 -0.00085 -0.00065 0.00161
Au1 -0.00012 0.00054 -0.00186
Au2 -0.00052 0.00126 -0.00135
Au3 -0.00045 -0.00082 0.00085
Au4 0.00042 -0.00230 -0.00007

H3 moved by 0.00046 0.01499 -0.00001; energy -85063.391397
H1 0.00004 0.01303 -0.00078
H2 0.00017 -0.00109 -0.00001
H3 -0.00247 -0.06673 0.01120
H4 0.00061 -0.00041 0.00012
H5 0.00026 0.00019 0.00066
H6 -0.00032 -0.00117 0.00069
H7 -0.00071 -0.00030 -0.00045
H8 -0.00021 -0.00033 0.00060
H9 0.00110 -0.00144 0.00037
H10 0.00025 0.00106 -0.00037
H11 -0.00075 0.00084 -0.00031
H12 0.00146 0.00203 0.00165
H13 -0.00011 0.00007 -0.00038
H14 -0.00007 -0.00004 0.00012
H15 0.00005 -0.00033 -0.00012
H16 -0.00002 0.00146 -0.00026
H17 0.00069 0.00055 -0.00044
H18 -0.00125 0.00091 0.00112
H19 -0.00084 -0.00046 -0.00113
H20 0.00004 0.00038 -0.00004
H21 -0.00083 0.00005 0.00032
H22 0.00044 -0.00065 -0.00103
H23 0.00009 -0.00082 0.00032
H24 0.00028 0.00006 0.00056
H25 0.00039 -0.00034 0.00056
H26 0.00044 -0.00008 -0.00015
H27 0.00026 -0.00016 0.00085
Mg1 -0.01088 0.02099 -0.00400
Mg2 0.01251 0.02195 -0.00488
Mg3 -0.00075 0.00181 -0.00018
Mg4 -0.00027 -0.00206 -0.00248
Mg5 -0.00129 -0.00044 0.00012
Mg6 0.00092 -0.00109 0.00063
Mg7 -0.00020 -0.00033 -0.00067
Mg8 0.00161 0.00103 0.00063
Mg9 -0.00091 0.00224 -0.00122
K1 0.00044 -0.00001 0.00040
Rb1 -0.00031 0.00007 -0.00116
Rb2 -0.00066 0.00189 0.00091
Rb3 0.00001 0.00039 0.00050
Rb4 0.00090 0.00883 0.00009
Au1 0.00046 -0.00007 -0.00154
Au2 -0.00078 0.00123 -0.00141
Au3 -0.00020 -0.00089 0.00031
Au4 0.00044 -0.00182 0.00024

H3 moved by -0.00046 -0.01499 0.00001; energy -85063.391366
H1 0.00021 -0.01259 0.00022
H2 0.00016 -0.00111 0.00028
H3 0.00209 0.06907 -0.01414
H4 -0.00153 0.00026 0.00048
H5 0.00037 -0.00055 0.00101
H6 0.00063 0.00165 0.00033
H7 0.00134 0.00054 -0.00015
H8 0.00031 -0.00125 0.00184
H9 -0.00112 0.00130 -0.00012
H10 -0.00024 -0.00297 -0.00156
H11 -0.00016 0.00057 -0.00063
H12 -0.00169 -0.00132 -0.00160
H13 -0.00015 -0.00033 -0.00029
H14 -0.00022 -0.00048 0.00075
H15 0.00002 0.00028 -0.00024
H16 0.00050 -0.00224 -0.00162
H17 0.00019 0.00041 -0.00070
H18 0.00149 -0.00167 -0.00161
H19 0.00027 0.00076 0.00076
H20 0.00002 0.00031 -0.00022
H21 -0.00090 -0.00021 -0.00010
H22 -0.00066 0.00026 0.00106
H23 -0.00010 -0.00001 0.00001
H24 0.00024 -0.00008 0.00055
H25 0.00034 0.00021 0.00032
H26 0.00076 0.00076 -0.00045
H27 0.00025 -0.00046 -0.00031
Mg1 0.01171 -0.02194 0.00469
Mg2 -0.01234 -0.02273 0.00408
Mg3 -0.00039 -0.00155 -0.00055
Mg4 -0.00045 0.00203 0.00566
Mg5 0.00121 0.00114 0.00079
Mg6 -0.00132 0.00022 0.00115
Mg7 -0.00073 -0.00077 -0.00013
Mg8 0.00121 0.00068 -0.00161
Mg9 -0.00004 0.00156 -0.00082
K1 0.00020 0.00060 -0.00016
Rb1 -0.00019 -0.00008 0.00006
Rb2 -0.00078 -0.00106 0.00177
Rb3 -0.00014 0.00146 -0.00012
Rb4 -0.00006 -0.00902 0.00289
Au1 -0.00015 0.00049 -0.00159
Au2 -0.00033 0.00153 -0.00083
Au3 -0.00046 -0.00137 0.00054
Au4 0.00063 -0.00229 0.00031

H3 moved by 0.00682 0.00431 0.01264; energy -85063.391637
H1 -0.00125 0.00127 -0.00226
H2 0.00003 -0.00099 0.00019
H3 -0.03386 -0.00768 -0.01824
H4 0.00026 0.00023 -0.00048
H5 0.00032 -0.00036 0.00106
H6 0.00351 0.00009 -0.00063
H7 0.00040 -0.00053 -0.00105
H8 0.00041 -0.00207 0.00203
H9 0.00382 -0.00046 -0.00014
H10 0.00013 0.00063 -0.00084
H11 -0.00050 0.00075 -0.00060
H12 0.00228 0.00533 0.00223
H13 0.00010 -0.00003 -0.00025
H14 -0.00020 -0.00038 0.00050
H15 0.00049 -0.00002 -0.00025
H16 0.00010 0.00024 -0.00084
H17 0.00054 0.00059 -0.00066
H18 -0.00140 0.00107 -0.00010
H19 0.00231 -0.00270 0.00434
H20 0.00014 0.00063 -0.00007
H21 -0.00046 0.00014 0.00134
H22 -0.00157 -0.00140 0.00098
H23 -0.00010 -0.00036 0.00027
H24 0.00011 0.00014 0.00109
H25 0.00094 -0.00020 0.00060
H26 0.00068 0.00047 -0.00004
H27 0.00012 0.00019 0.00100
Mg1 0.01236 -0.00470 0.00928
Mg2 0.01305 0.00901 0.00443
Mg3 -0.00266 0.00071 0.00000
Mg4 0.00086 -0.00199 0.00160
Mg5 -0.00225 -0.00119 0.00001
Mg6 0.00057 -0.00096 0.00102
Mg7 -0.00224 -0.00058 -0.00246
Mg8 0.00227 0.00175 -0.00229
Mg9 0.00030 0.00168 -0.00187
K1 -0.00006 0.00031 0.00024
Rb1 -0.00034 -0.00026 -0.00132
Rb2 0.00011 0.00117 0.00131
Rb3 -0.00021 0.00084 0.00017
Rb4 0.00098 0.00098 0.00175
Au1 -0.00002 0.00012 -0.00172
Au2 -0.00042 0.00124 -0.00053
Au3 -0.00007 -0.00102 0.00052
Au4 0.00042 -0.00170 0.00066

H3 moved by -0.00682 -0.00431 -0.01264; energy -85063.391664
H1 0.00150 -0.00050 0.00168
H2 0.00030 -0.00121 0.00007
H3 0.03333 0.01000 0.01571
H4 -0.00117 -0.00039 0.00109
H5 0.00030 -0.00001 0.00061
H6 -0.00322 0.00040 0.00167
H7 0.00022 0.00076 0.00045
H8 -0.00031 0.00049 0.00042
H9 -0.00382 0.00032 0.00039
H10 -0.00010 -0.00256 -0.00106
H11 -0.00040 0.00066 -0.00034
H12 -0.00254 -0.00471 -0.00221
H13 -0.00036 -0.00023 -0.00042
H14 -0.00010 -0.00014 0.00037
H15 -0.00043 -0.00003 -0.00011
H16 0.00036 -0.00101 -0.00101
H17 0.00034 0.00038 -0.00049
H18 0.00163 -0.00184 -0.00038
H19 -0.00282 0.00295 -0.00463
H20 -0.00008 0.00006 -0.00019
H21 -0.00127 -0.00030 -0.00111
H22 0.00134 0.00101 -0.00094
H23 0.00010 -0.00047 0.00006
H24 0.00039 -0.00017 0.00003
H25 -0.00021 0.00007 0.00028
H26 0.00053 0.00021 -0.00056
H27 0.00040 -0.00082 -0.00046
Mg1 -0.01216 0.00383 -0.00892
Mg2 -0.01207 -0.00942 -0.00529
Mg3 0.00152 -0.00043 -0.00073
Mg4 -0.00160 0.00201 0.00150
Mg5 0.00217 0.00191 0.00088
Mg6 -0.00094 0.00009 0.00075
Mg7 0.00129 -0.00052 0.00164
Mg8 0.00057 -0.00001 0.00131
Mg9 -0.00125 0.00212 -0.00018
K1 0.00070 0.00027 0.00000
Rb1 -0.00015 0.00025 0.00022
Rb2 -0.00156 -0.00035 0.00122
Rb3 0.00008 0.00101 0.00022
Rb4 -0.00018 -0.00183 0.00134
Au1 0.00034 0.00030 -0.00141
Au2 -0.00069 0.00150 -0.00171
Au3 -0.00059 -0.00125 0.00033
Au4 0.00064 -0.00241 -0.00011

H4 moved by 0.01500 0.00002 0.00000; energy -85063.391450
H1 0.00475 0.00079 -0.00114
H2 0.00020 -0.00101 0.00029
H3 0.00061 0.00203 -0.00127
H4 -0.05838 -0.00105 0.00146
H5 0.00027 -0.00025 0.00107
H6 -0.00323 0.00085 0.00040
H7 0.00491 -0.00009 0.00039
H8 -0.00001 -0.00065 0.00106
H9 0.00073 -0.00110 0.00002
H10 0.00064 -0.00230 -0.00300
H11 -0.00057 0.00072 -0.00044
H12 0.00427 0.00134 -0.00723
H13 0.00060 0.00154 0.00161
H14 0.00000 -0.00038 0.00051
H15 0.00405 -0.00115 0.00683
H16 0.00143 -0.00043 -0.00089
H17 0.00048 0.00053 -0.00057
H18 0.00293 -0.00038 -0.00036
H19 0.00098 0.00021 -0.00013
H20 0.00016 0.00029 -0.00038
H21 -0.00187 -0.00004 0.00014
H22 0.00106 0.00141 0.00341
H23 -0.00006 -0.00035 0.00022
H24 0.00082 0.00049 0.00233
H25 0.00145 -0.00217 -0.00361
H26 0.00064 0.00026 -0.00049
H27 0.00119 -0.00085 -0.00145
Mg1 -0.00409 -0.00024 0.00028
Mg2 0.01501 0.00586 -0.00234
Mg3 0.01492 -0.00613 0.00148
Mg4 -0.00361 0.00160 0.00341
Mg5 0.01114 0.00053 0.00044
Mg6 -0.00312 -0.00197 -0.00090
Mg7 -0.00166 -0.00016 0.00112
Mg8 0.00042 0.00102 -0.00211
Mg9 0.00170 0.00190 -0.00110
K1 0.00053 0.00017 0.00009
Rb1 -0.00005 0.00019 -0.00085
Rb2 -0.00100 -0.00007 0.00191
Rb3 0.00170 0.00071 0.00024
Rb4 0.00016 -0.00015 0.00157
Au1 0.00000 0.00039 -0.00165
Au2 -0.00044 0.00129 -0.00112
Au3 -0.00013 -0.00110 0.00052
Au4 0.00044 -0.00206 0.00020

H4 moved by -0.01500 -0.00002 0.00000; energy -85063.391464
H1 -0.00444 -0.00013 0.00053
H2 0.00013 -0.00119 -0.00002
H3 -0.00116 -0.00005 -0.00131
H4 0.05746 -0.00101 -0.00092
H5 0.00035 -0.00012 0.00059
H6 0.00351 -0.00049 0.00063
H7 -0.00436 0.00032 -0.00101
H8 0.00011 -0.00094 0.00139
H9 -0.00071 0.00098 0.00023
H10 -0.00064 0.00039 0.00109
H11 -0.00034 0.00069 -0.00051
H12 -0.00453 -0.00064 0.00723
H13 -0.00083 -0.00180 -0.00228
H14 -0.00029 -0.00013 0.00037
H15 -0.00394 0.00111 -0.00724
H16 -0.00097 -0.00036 -0.00097
H17 0.00040 0.00043 -0.00057
H18 -0.00270 -0.00040 -0.00015
H19 -0.00152 0.00008 -0.00020
H20 -0.00010 0.00040 0.00012
H21 0.00014 -0.00012 0.00010
H22 -0.00129 -0.00179 -0.00333
H23 0.00005 -0.00047 0.00010
H24 -0.00031 -0.00052 -0.00121
H25 -0.00071 0.00205 0.00451
H26 0.00056 0.00042 -0.00011
H27 -0.00068 0.00023 0.00199
Mg1 0.00409 -0.00045 0.00019
Mg2 -0.01291 -0.00519 0.00125
Mg3 -0.01696 0.00741 -0.00223
Mg4 0.00290 -0.00158 -0.00024
Mg5 -0.01124 0.00022 0.00056
Mg6 0.00272 0.00112 0.00270
Mg7 0.00072 -0.00093 -0.00194
Mg8 0.00240 0.00071 0.00112
Mg9 -0.00264 0.00190 -0.00094
K1 0.00011 0.00042 0.00014
Rb1 -0.00045 -0.00021 -0.00025
Rb2 -0.00044 0.00089 0.00078
Rb3 -0.00187 0.00111 0.00018
Rb4 0.00065 -0.00066 0.00154
Au1 0.00033 0.00003 -0.00149
Au2 -0.00068 0.00146 -0.00111
Au3 -0.00053 -0.00117 0.00033
Au4 0.00062 -0.00205 0.00036

H4 moved by 0.00046 0.01499 -0.00001; energy -85063.391447
H1 -0.00017 -0.00085 -0.00037
H2 0.00017 -0.00103 0.00019
H3 0.00081 0.00064 -0.00136
H4 -0.00218 -0.05920 -0.00495
H5 0.00030 -0.00031 0.00066
H6 -0.00029 0.01436 -0.00080
H7 0.00073 -0.00105 -0.00042
H8 0.00009 -0.00027 0.00073
H9 -0.00121 -0.00041 0.00021
H10 -0.00310 0.00006 0.00234
H11 -0.00034 0.00173 -0.00049
H12 0.00106 -0.00125 -0.00200
H13 0.00363 0.00173 0.00316
H14 -0.00018 -0.00002 0.00046
H15 -0.00072 -0.00184 -0.00153
H16 0.00038 -0.00064 -0.00066
H17 0.00048 0.00070 -0.00065
H18 0.00020 -0.00075 -0.00003
H19 -0.00020 -0.00002 0.00012
H20 0.00001 0.00039 -0.00009
H21 -0.00087 -0.00047 0.00103
H22 0.00124 -0.00006 0.00211
H23 0.00010 0.00000 0.00045
H24 0.00052 -0.00026 0.00180
H25 -0.00125 0.00021 0.00279
H26 0.00049 0.00042 -0.00031
H27 0.00002 -0.00053 0.00131
Mg1 -0.00010 0.00099 0.00014
Mg2 0.00545 0.01607 -0.00099
Mg3 -0.00590 0.01820 -0.00082
Mg4 0.00073 0.00220 0.00082
Mg5 0.00044 0.00985 0.00270
Mg6 -0.00154 0.00183 -0.00006
Mg7 0.00037 -0.00041 -0.00177
Mg8 0.00087 0.00123 -0.00177
Mg9 -0.00060 0.00243 -0.00324
K1 0.00076 -0.00133 0.00056
Rb1 -0.00030 -0.00002 -0.00038
Rb2 -0.00079 0.00027 0.00164
Rb3 0.00091 0.00257 0.00014
Rb4 0.00031 -0.00153 0.00179
Au1 0.00015 -0.00003 -0.00166
Au2 -0.00048 0.00087 -0.00090
Au3 -0.00027 -0.00106 0.00050
Au4 0.00024 -0.00339 -0.00041

H4 moved by -0.00046 -0.01499 0.00001; energy -85063.391456
H1 0.00039 0.00151 -0.00022
H2 0.00016 -0.00118 0.00007
H3 -0.00134 0.00132 -0.00122
H4 0.00133 0.05793 0.00571
H5 0.00032 -0.00006 0.00101
H6 0.00056 -0.01361 0.00182
H7 -0.00008 0.00129 -0.00019
H8 0.00001 -0.00131 0.00171
H9 0.00121 0.00026 0.00005
H10 0.00316 -0.00197 -0.00429
H11 -0.00056 -0.00032 -0.00044
H12 -0.00135 0.00192 0.00211
H13 -0.00393 -0.00200 -0.00388
H14 -0.00011 -0.00049 0.00041
H15 0.00086 0.00176 0.00124
H16 0.00008 -0.00013 -0.00120
H17 0.00040 0.00026 -0.00049
H18 0.00004 -0.00003 -0.00045
H19 -0.00035 0.00031 -0.00046
H20 0.00005 0.00030 -0.00017
H21 -0.00085 0.00032 -0.00080
H22 -0.00147 -0.00034 -0.00206
H23 -0.00011 -0.00082 -0.00012
H24 -0.00001 0.00025 -0.00069
H25 0.00198 -0.00035 -0.00193
H26 0.00071 0.00026 -0.00029
H27 0.00049 -0.00009 -0.00076
Mg1 0.00009 -0.00162 0.00034
Mg2 -0.00345 -0.01580 -0.00008
Mg3 0.00396 -0.01734 0.00009
Mg4 -0.00144 -0.00223 0.00233
Mg5 -0.00053 -0.00920 -0.00204
Mg6 0.00114 -0.00274 0.00184
Mg7 -0.00131 -0.00069 0.00096
Mg8 0.00194 0.00049 0.00079
Mg9 -0.00033 0.00138 0.00119
K1 -0.00012 0.00193 -0.00032
Rb1 -0.00020 0.00001 -0.00071
Rb2 -0.00065 0.00057 0.00104
Rb3 -0.00113 -0.00082 0.00033
Rb4 0.00049 0.00072 0.00132
Au1 0.00018 0.00045 -0.00147
Au2 -0.00064 0.00189 -0.00134
Au3 -0.00039 -0.00121 0.00035
Au4 0.00082 -0.00075 0.00093

H4 moved by 0.00682 0.00431 0.01264; energy -85063.391468
H1 0.00287 0.00018 -0.00163
H2 0.00028 -0.00113 0.00037
H3 0.00038 0.00120 -0.00202
H4 -0.02605 -0.02129 -0.04535
H5 0.00047 -0.00061 0.00183
H6 -0.00155 0.00546 -0.00203
H7 0.00186 -0.00044 -0.00088
H8 0.00003 -0.00094 0.00109
H9 -0.00004 -0.00079 -0.00065
H10 -0.00212 -0.00021 -0.00026
H11 -0.00045 0.00101 -0.00051
H12 -0.00377 -0.00114 0.00084
H13 0.00309 0.00249 0.00218
H14 0.00002 -0.00071 0.00080
H15 0.00740 -0.00259 0.00722
H16 0.00083 -0.00038 -0.00079
H17 0.00046 0.00045 -0.00070
H18 0.00157 -0.00036 -0.00042
H19 0.00045 0.00024 0.00023
H20 -0.00012 0.00024 0.00005
H21 -0.00126 0.00051 0.00180
H22 0.00305 0.00206 0.00455
H23 -0.00002 -0.00005 0.00061
H24 0.00095 0.00090 0.00352
H25 -0.00267 0.00142 0.00287
H26 0.00048 0.00048 -0.00017
H27 0.00006 0.00009 0.00172
Mg1 -0.00179 0.00002 0.00100
Mg2 0.00731 0.00759 0.00599
Mg3 0.00637 0.00241 0.00820
Mg4 0.00044 0.00016 0.00264
Mg5 0.00517 0.00509 0.01603
Mg6 -0.00378 -0.00167 0.00024
Mg7 0.00095 -0.00091 -0.00217
Mg8 -0.00048 0.00078 -0.00316
Mg9 0.00014 0.00054 -0.00488
K1 0.00050 -0.00039 0.00039
Rb1 -0.00034 0.00049 -0.00114
Rb2 -0.00057 0.00068 0.00126
Rb3 0.00026 0.00106 0.00194
Rb4 0.00034 -0.00077 0.00173
Au1 -0.00009 0.00089 -0.00199
Au2 -0.00062 0.00156 -0.00094
Au3 -0.00043 -0.00094 0.00064
Au4 0.00045 -0.00266 -0.00002

H4 moved by -0.00682 -0.00431 -0.01264; energy -85063.391461
H1 -0.00262 0.00048 0.00103
H2 0.00006 -0.00108 -0.00011
H3 -0.00093 0.00077 -0.00057
H4 0.02458 0.02148 0.04775
H5 0.00016 0.00024 -0.00015
H6 0.00181 -0.00507 0.00303
H7 -0.00120 0.00068 0.00028
H8 0.00007 -0.00065 0.00137
H9 0.00005 0.00066 0.00091
H10 0.00215 -0.00171 -0.00164
H11 -0.00045 0.00039 -0.00043
H12 0.00350 0.00184 -0.00073
H13 -0.00339 -0.00278 -0.00287
H14 -0.00031 0.00019 0.00008
H15 -0.00741 0.00260 -0.00767
H16 -0.00037 -0.00040 -0.00107
H17 0.00042 0.00051 -0.00044
H18 -0.00135 -0.00042 -0.00006
H19 -0.00098 0.00005 -0.00057
H20 0.00018 0.00045 -0.00031
H21 -0.00045 -0.00066 -0.00156
H22 -0.00322 -0.00241 -0.00442
H23 0.00001 -0.00077 -0.00028
H24 -0.00045 -0.00093 -0.00240
H25 0.00337 -0.00155 -0.00199
H26 0.00073 0.00021 -0.00043
H27 0.00045 -0.00071 -0.00117
Mg1 0.00177 -0.00066 -0.00053
Mg2 -0.00567 -0.00751 -0.00719
Mg3 -0.00746 -0.00218 -0.00888
Mg4 -0.00113 -0.00017 0.00052
Mg5 -0.00515 -0.00505 -0.01683
Mg6 0.00340 0.00081 0.00151
Mg7 -0.00189 -0.00018 0.00135
Mg8 0.00327 0.00096 0.00217
Mg9 -0.00104 0.00324 0.00281
K1 0.00013 0.00098 -0.00015
Rb1 -0.00017 -0.00050 0.00005
Rb2 -0.00087 0.00014 0.00143
Rb3 -0.00038 0.00080 -0.00157
Rb4 0.00047 -0.00004 0.00138
Au1 0.00041 -0.00046 -0.00114
Au2 -0.00049 0.00119 -0.00130
Au3 -0.00023 -0.00132 0.00021
Au4 0.00062 -0.00145 0.00058

H5 moved by 0.01500 0.00002 0.00000; energy -85063.391723
H1 0.00008 0.00025 -0.00025
H2 0.00394 -0.00102 0.00060
H3 -0.00024 0.00093 -0.00127
H4 -0.00050 -0.00009 0.00051
H5 -0.02263 0.01374 -0.02077
H6 -0.00006 0.00015 0.00059
H7 0.00048 0.00013 -0.00009
H8 0.00055 -0.00104 0.00145
H9 0.00025 -0.00022 0.00039
H10 0.00004 -0.00094 -0.00104
H11 -0.00046 0.00071 -0.00050
H12 -0.00010 0.00028 0.00006
H13 -0.00016 -0.00015 -0.00008
H14 -0.01287 -0.00381 0.00461
H15 0.00010 0.00001 -0.00005
H16 0.00013 -0.00042 -0.00096
H17 0.00045 0.00055 -0.00048
H18 0.00007 -0.00048 -0.00018
H19 0.00028 0.00028 -0.00029
H20 0.00201 0.00011 -0.00007
H21 -0.00035 0.00019 0.00020
H22 0.00043 0.00205 -0.00126
H23 -0.00017 -0.00038 0.00008
H24 0.00067 0.00161 0.00087
H25 0.00241 -0.00179 0.00179
H26 0.00075 0.00012 -0.00027
H27 0.00072 -0.00082 0.00007
Mg1 -0.00028 -0.00011 0.00017
Mg2 0.00096 0.00020 -0.00039
Mg3 -0.00048 0.00026 -0.00123
Mg4 -0.00033 0.00013 0.00200
Mg5 -0.00008 0.00032 0.00010
Mg6 -0.00012 -0.00047 0.00016
Mg7 -0.00168 -0.00052 0.00004
Mg8 -0.00037 -0.00029 -0.00014
Mg9 0.00067 0.00042 -0.00064
K1 0.00001 0.00029 -0.00025
Rb1 -0.00035 0.00001 -0.00059
Rb2 -0.00074 0.00040 0.00153
Rb3 0.00307 0.00275 0.00274
Rb4 0.00040 -0.00060 0.00161
Au1 0.02557 -0.01091 0.01204
Au2 -0.00226 0.00144 -0.00138
Au3 -0.00012 -0.00119 0.00028
Au4 0.00033 -0.00207 0.00030

H5 moved by -0.01500 -0.00002 0.00000; energy -85063.391711
H1 0.00016 0.00040 -0.00034
H2 -0.00357 -0.00120 -0.00032
H3 -0.00029 0.00104 -0.00131
H4 -0.00042 -0.00007 0.00009
H5 0.02383 -0.01458 0.02352
H6 0.00034 0.00034 0.00043
H7 0.00015 0.00011 -0.00051
H8 -0.00045 -0.00054 0.00100
H9 -0.00025 0.00009 -0.00014
H10 -0.00002 -0.00098 -0.00086
H11 -0.00044 0.00069 -0.00044
H12 -0.00012 0.00041 -0.00002
H13 -0.00010 -0.00011 -0.00059
H14 0.01247 0.00336 -0.00381
H15 -0.00003 -0.00006 -0.00032
H16 0.00034 -0.00036 -0.00090
H17 0.00043 0.00041 -0.00066
H18 0.00016 -0.00030 -0.00031
H19 -0.00083 0.00001 -0.00005
H20 -0.00196 0.00058 -0.00020
H21 -0.00138 -0.00035 0.00002
H22 -0.00067 -0.00241 0.00130
H23 0.00016 -0.00044 0.00025
H24 -0.00017 -0.00162 0.00026
H25 -0.00171 0.00169 -0.00093
H26 0.00045 0.00057 -0.00033
H27 -0.00022 0.00020 0.00048
Mg1 0.00028 -0.00053 0.00030
Mg2 0.00021 -0.00050 -0.00071
Mg3 -0.00066 0.00002 0.00051
Mg4 -0.00039 -0.00012 0.00115
Mg5 -0.00002 0.00040 0.00080
Mg6 -0.00026 -0.00039 0.00161
Mg7 0.00075 -0.00058 -0.00085
Mg8 0.00318 0.00201 -0.00084
Mg9 -0.00156 0.00315 -0.00146
K1 0.00064 0.00030 0.00050
Rb1 -0.00014 -0.00003 -0.00051
Rb2 -0.00072 0.00041 0.00115
Rb3 -0.00329 -0.00099 -0.00246
Rb4 0.00040 -0.00021 0.00151
Au1 -0.02563 0.01201 -0.01601
Au2 0.00115 0.00131 -0.00086
Au3 -0.00054 -0.00107 0.00058
Au4 0.00073 -0.00204 0.00026

H5 moved by 0.00046 0.01499 -0.00001; energy -85063.390999
H1 0.00030 0.00016 -0.00051
H2 -0.00068 -0.00110 -0.00033
H3 0.00016 0.00134 -0.00185
H4 -0.00052 -0.00020 -0.00012
H5 0.01365 -0.11932 0.08104
H6 -0.00011 0.00081 0.00001
H7 0.00016 0.00013 -0.00055
H8 -0.00020 -0.00096 0.00150
H9 -0.00029 0.00081 -0.00112
H10 -0.00007 -0.00124 -0.00079
H11 -0.00041 0.00088 -0.00079
H12 -0.00011 0.00043 0.00000
H13 -0.00005 -0.00049 0.00000
H14 -0.00483 0.00767 -0.02388
H15 0.00006 0.00020 -0.00015
H16 0.00018 -0.00054 -0.00065
H17 0.00043 0.00069 -0.00111
H18 0.00017 0.00004 -0.00011
H19 0.00035 0.00007 -0.00024
H20 0.00016 0.00034 -0.00027
H21 -0.00030 -0.00030 0.00021
H22 0.00417 0.00387 -0.00294
H23 -0.00011 0.00036 -0.00009
H24 0.00262 0.00193 0.00204
H25 -0.00337 0.00200 -0.00160
H26 0.00045 0.00110 -0.00068
H27 -0.00112 0.00041 0.00100
Mg1 -0.00057 -0.00102 0.00085
Mg2 0.00064 -0.00021 0.00137
Mg3 -0.00001 -0.00042 0.00129
Mg4 -0.00037 0.00018 0.00089
Mg5 0.00003 0.00064 0.00048
Mg6 -0.00016 -0.00037 -0.00052
Mg7 0.00093 -0.00012 -0.00119
Mg8 -0.00136 0.00311 -0.00155
Mg9 -0.00287 0.02695 0.00088
K1 0.00110 0.00075 0.00028
Rb1 0.00024 -0.00117 -0.00093
Rb2 -0.00181 -0.00089 0.00119
Rb3 0.00323 0.00366 0.00233
Rb4 -0.00031 0.00003 0.00201
Au1 -0.00943 0.07214 -0.05628
Au2 -0.00007 0.00050 -0.00088
Au3 -0.00037 -0.00112 0.00102
Au4 0.00046 -0.00176 0.00076

H5 moved by -0.00046 -0.01499 0.00001; energy -85063.391007
H1 -0.00005 0.00048 -0.00008
H2 0.00098 -0.00109 0.00058
H3 -0.00069 0.00063 -0.00074
H4 -0.00039 0.00004 0.00072
H5 -0.01355 0.11842 -0.08375
H6 0.00039 -0.00031 0.00101
H7 0.00047 0.00009 -0.00006
H8 0.00029 -0.00063 0.00095
H9 0.00030 -0.00094 0.00137
H10 0.00009 -0.00069 -0.00111
H11 -0.00049 0.00053 -0.00016
H12 -0.00012 0.00026 0.00005
H13 -0.00021 0.00022 -0.00066
H14 0.00457 -0.00822 0.02505
H15 0.00001 -0.00025 -0.00021
H16 0.00029 -0.00027 -0.00122
H17 0.00045 0.00027 -0.00004
H18 0.00007 -0.00082 -0.00038
H19 -0.00088 0.00021 -0.00010
H20 -0.00009 0.00035 0.00000
H21 -0.00142 0.00013 0.00002
H22 -0.00431 -0.00420 0.00292
H23 0.00010 -0.00117 0.00042
H24 -0.00204 -0.00190 -0.00087
H25 0.00401 -0.00210 0.00244
H26 0.00074 -0.00041 0.00008
H27 0.00159 -0.00101 -0.00043
Mg1 0.00056 0.00038 -0.00038
Mg2 0.00055 -0.00009 -0.00243
Mg3 -0.00113 0.00070 -0.00200
Mg4 -0.00036 -0.00016 0.00224
Mg5 -0.00013 0.00008 0.00041
Mg6 -0.00021 -0.00048 0.00226
Mg7 -0.00184 -0.00095 0.00036
Mg8 0.00412 -0.00132 0.00055
Mg9 0.00165 -0.02107 -0.00273
K1 -0.00043 -0.00017 0.00000
Rb1 -0.00073 0.00114 -0.00016
Rb2 0.00036 0.00169 0.00150
Rb3 -0.00344 -0.00180 -0.00201
Rb4 0.00111 -0.00084 0.00112
Au1 0.01053 -0.07343 0.05712
Au2 -0.00102 0.00222 -0.00134
Au3 -0.00030 -0.00114 -0.00015
Au4 0.00060 -0.00235 -0.00020

H5 moved by 0.00682 0.00431 0.01264; energy -85063.391319
H1 -0.00002 0.00033 -0.00009
H2 0.00205 -0.00135 0.00016
H3 -0.00046 0.00093 -0.00100
H4 -0.00029 -0.00027 0.00120
H5 -0.02462 0.04348 -0.09285
H6 0.00017 -0.00001 0.00087
H7 0.00058 0.00004 0.00009
H8 0.00031 -0.00078 0.00142
H9 0.00023 -0.00030 0.00076
H10 -0.00012 -0.00093 -0.00080
H11 -0.00045 0.00085 -0.00054
H12 -0.00023 0.00032 0.00028
H13 0.00002 -0.00022 0.00009
H14 -0.00355 -0.01713 0.00208
H15 0.00033 -0.00003 0.00020
H16 0.00017 -0.00009 -0.00041
H17 0.00048 0.00068 -0.00053
H18 -0.00005 -0.00017 0.00022
H19 -0.00021 0.00024 -0.00028
H20 0.00033 0.00020 -0.00014
H21 -0.00029 0.00009 0.00015
H22 -0.00145 -0.00147 -0.00013
H23 -0.00004 -0.00033 -0.00020
H24 0.00204 0.00320 0.00140
H25 0.00249 -0.00190 0.00131
H26 0.00068 0.00024 -0.00043
H27 -0.00012 -0.00002 0.00021
Mg1 0.00003 -0.00014 -0.00033
Mg2 0.00103 0.00012 -0.00130
Mg3 -0.00096 0.00045 -0.00143
Mg4 0.00011 -0.00008 0.00132
Mg5 -0.00015 0.00024 -0.00033
Mg6 -0.00042 -0.00050 -0.00058
Mg7 -0.00122 -0.00045 0.00064
Mg8 0.00073 0.00074 0.00127
Mg9 -0.00075 0.01287 0.00244
K1 -0.00032 0.00000 -0.00053
Rb1 -0.00056 -0.00008 -0.00020
Rb2 -0.00034 0.00039 0.00164
Rb3 0.00430 0.00352 0.00363
Rb4 0.00072 -0.00057 0.00117
Au1 0.02082 -0.04024 0.08049
Au2 -0.00125 0.00148 -0.00164
Au3 -0.00010 -0.00122 0.00033
Au4 0.00037 -0.00209 0.00037

H5 moved by -0.00682 -0.00431 -0.01264; energy -85063.391294
H1 0.00027 0.00032 -0.00050
H2 -0.00171 -0.00086 0.00009
H3 -0.00008 0.00105 -0.00158
H4 -0.00063 0.00011 -0.00062
H5 0.02580 -0.04094 0.09348
H6 0.00011 0.00051 0.00016
H7 0.00005 0.00019 -0.00070
H8 -0.00021 -0.00080 0.00102
H9 -0.00023 0.00017 -0.00050
H10 0.00015 -0.00099 -0.00111
H11 -0.00045 0.00056 -0.00040
H12 0.00000 0.00037 -0.00023
H13 -0.00028 -0.00004 -0.00076
H14 0.00318 0.01640 -0.00121
H15 -0.00026 -0.00001 -0.00058
H16 0.00029 -0.00068 -0.00145
H17 0.00039 0.00028 -0.00061
H18 0.00028 -0.00061 -0.00071
H19 -0.00034 0.00005 -0.00005
H20 -0.00026 0.00050 -0.00012
H21 -0.00143 -0.00025 0.00007
H22 0.00121 0.00106 0.00021
H23 0.00004 -0.00049 0.00053
H24 -0.00152 -0.00319 -0.00027
H25 -0.00179 0.00180 -0.00043
H26 0.00052 0.00044 -0.00017
H27 0.00065 -0.00061 0.00033
Mg1 -0.00003 -0.00051 0.00080
Mg2 0.00014 -0.00044 0.00022
Mg3 -0.00018 -0.00017 0.00070
Mg4 -0.00083 0.00009 0.00184
Mg5 0.00005 0.00048 0.00123
Mg6 0.00004 -0.00035 0.00237
Mg7 0.00028 -0.00064 -0.00147
Mg8 0.00211 0.00100 -0.00227
Mg9 -0.00029 -0.00909 -0.00470
K1 0.00096 0.00059 0.00078
Rb1 0.00006 0.00006 -0.00090
Rb2 -0.00112 0.00042 0.00104
Rb3 -0.00469 -0.00184 -0.00342
Rb4 0.00009 -0.00024 0.00195
Au1 -0.02060 0.03814 -0.08220
Au2 0.00013 0.00127 -0.00059
Au3 -0.00056 -0.00105 0.00052
Au4 0.00070 -0.00203 0.00018

H6 moved by 0.01500 0.00002 0.00000; energy -85063.391329
H1 0.00101 -0.00080 -0.00039
H2 0.00015 -0.00099 0.00018
H3 0.00822 0.00024 -0.00160
H4 -0.00382 -0.00030 0.00024
H5 0.00011 -0.00043 0.00106
H6 -0.07499 -0.00013 0.00023
H7 0.00110 0.00139 -0.00027
H8 -0.00026 -0.00041 0.00059
H9 0.00953 0.00065 -0.00039
H10 -0.00007 -0.00158 -0.00104
H11 -0.00090 0.00154 -0.00023
H12 0.00038 -0.00234 -0.00170
H13 -0.00019 0.00028 -0.00032
H14 0.00008 -0.00045 0.00069
H15 0.00054 0.00287 0.00145
H16 0.00069 -0.00040 -0.00089
H17 0.00045 0.00034 -0.00073
H18 0.00127 -0.00046 -0.00030
H19 0.00151 0.00026 -0.00031
H20 0.00009 0.00042 -0.00029
H21 -0.00111 0.00008 0.00013
H22 0.00157 -0.00195 0.00378
H23 -0.00031 -0.00028 0.00015
H24 0.00017 0.00021 0.00171
H25 0.00131 0.00142 -0.00274
H26 0.00053 0.00029 -0.00045
H27 0.00027 -0.00059 -0.00066
Mg1 -0.00539 -0.00056 0.00009
Mg2 0.02820 -0.01660 0.00154
Mg3 0.03005 0.01700 -0.00170
Mg4 -0.00156 0.00090 0.00231
Mg5 0.00215 0.00034 0.00052
Mg6 -0.00156 -0.00143 0.00004
Mg7 -0.00174 -0.00054 0.00076
Mg8 0.00000 0.00124 -0.00176
Mg9 0.00231 0.00210 -0.00109
K1 0.00211 0.00087 0.00001
Rb1 -0.00032 -0.00008 -0.00130
Rb2 -0.00129 0.00044 0.00233
Rb3 0.00012 0.00066 0.00038
Rb4 -0.00073 -0.00152 0.00180
Au1 0.00006 0.00044 -0.00167
Au2 -0.00057 0.00107 -0.00092
Au3 -0.00004 -0.00076 0.00086
Au4 0.00089 -0.00245 -0.00007

H6 moved by -0.01500 -0.00002 0.00000; energy -85063.391325
H1 -0.00078 0.00144 -0.00020
H2 0.00018 -0.00121 0.00008
H3 -0.00865 0.00172 -0.00099
H4 0.00291 0.00031 0.00038
H5 0.00051 0.00006 0.00061
H6 0.07541 0.00348 0.00044
H7 -0.00045 -0.00117 -0.00034
H8 0.00036 -0.00118 0.00186
H9 -0.00964 -0.00080 0.00066
H10 0.00008 -0.00033 -0.00085
H11 -0.00002 -0.00014 -0.00071
H12 -0.00062 0.00303 0.00174
H13 -0.00005 -0.00052 -0.00034
H14 -0.00038 -0.00007 0.00019
H15 -0.00046 -0.00293 -0.00182
H16 -0.00022 -0.00038 -0.00097
H17 0.00043 0.00062 -0.00041
H18 -0.00103 -0.00033 -0.00020
H19 -0.00206 0.00001 -0.00001
H20 -0.00003 0.00027 0.00003
H21 -0.00061 -0.00024 0.00011
H22 -0.00182 0.00154 -0.00371
H23 0.00030 -0.00055 0.00017
H24 0.00034 -0.00024 -0.00059
H25 -0.00056 -0.00155 0.00363
H26 0.00067 0.00039 -0.00014
H27 0.00024 -0.00003 0.00120
Mg1 0.00538 -0.00003 0.00037
Mg2 -0.02561 0.01491 -0.00244
Mg3 -0.03273 -0.01828 0.00115
Mg4 0.00086 -0.00089 0.00084
Mg5 -0.00224 0.00037 0.00032
Mg6 0.00115 0.00058 0.00173
Mg7 0.00079 -0.00055 -0.00158
Mg8 0.00282 0.00049 0.00076
Mg9 -0.00324 0.00170 -0.00094
K1 -0.00148 -0.00027 0.00023
Rb1 -0.00018 0.00007 0.00021
Rb2 -0.00015 0.00038 0.00037
Rb3 -0.00026 0.00119 0.00001
Rb4 0.00154 0.00068 0.00132
Au1 0.00027 -0.00002 -0.00146
Au2 -0.00055 0.00168 -0.00132
Au3 -0.00062 -0.00152 -0.00001
Au4 0.00019 -0.00166 0.00063

H6 moved by 0.00046 0.01499 -0.00001; energy -85063.391442
H1 -0.00092 -0.00001 -0.00038
H2 0.00020 -0.00103 0.00016
H3 0.00030 -0.00046 -0.00117
H4 0.00009 0.01376 0.00143
H5 0.00021 0.00037 0.00039
H6 -0.00372 -0.05990 0.00768
H7 0.00137 -0.00012 -0.00040
H8 0.00015 -0.00003 0.00002
H9 -0.00046 -0.00164 0.00012
H10 -0.00071 0.00045 -0.00025
H11 0.00029 0.00443 0.00070
H12 -0.00132 0.00119 0.00130
H13 0.00078 0.00155 0.00036
H14 -0.00029 0.00008 0.00034
H15 0.00116 0.00082 0.00117
H16 0.00023 -0.00008 -0.00079
H17 0.00038 0.00045 -0.00042
H18 0.00016 -0.00066 -0.00002
H19 -0.00042 0.00005 -0.00020
H20 0.00014 0.00058 -0.00012
H21 -0.00089 0.00024 0.00071
H22 -0.00083 -0.00054 -0.00150
H23 0.00016 0.00000 0.00085
H24 0.00057 -0.00002 0.00059
H25 0.00123 -0.00019 -0.00126
H26 0.00059 -0.00005 -0.00018
H27 0.00001 -0.00042 0.00034
Mg1 0.00001 0.00106 0.00014
Mg2 -0.00769 0.01888 -0.00207
Mg3 0.01288 0.02368 -0.00235
Mg4 0.00102 -0.00055 0.00114
Mg5 -0.00013 -0.00121 -0.00418
Mg6 -0.00146 -0.00100 0.00037
Mg7 -0.00110 -0.00038 -0.00021
Mg8 0.00190 0.00039 -0.00009
Mg9 -0.00024 0.00326 0.00002
K1 -0.00067 0.00273 -0.00076
Rb1 -0.00067 0.00055 -0.00090
Rb2 -0.00043 0.00082 0.00095
Rb3 -0.00033 -0.00037 0.00112
Rb4 -0.00065 -0.00140 0.00206
Au1 0.00023 -0.00001 -0.00134
Au2 -0.00051 0.00095 -0.00106
Au3 -0.00057 -0.00083 0.00045
Au4 -0.00006 -0.00542 -0.00276

H6 moved by -0.00046 -0.01499 0.00001; energy -85063.391429
H1 0.00116 0.00068 -0.00022
H2 0.00014 -0.00118 0.00010
H3 -0.00087 0.00243 -0.00141
H4 -0.00101 -0.01414 -0.00082
H5 0.00042 -0.00074 0.00128
H6 0.00442 0.06137 -0.00669
H7 -0.00074 0.00036 -0.00020
H8 -0.00005 -0.00156 0.00242
H9 0.00052 0.00151 0.00013
H10 0.00074 -0.00237 -0.00167
H11 -0.00117 -0.00294 -0.00161
H12 0.00109 -0.00048 -0.00124
H13 -0.00105 -0.00182 -0.00104
H14 0.00000 -0.00059 0.00054
H15 -0.00109 -0.00085 -0.00152
H16 0.00023 -0.00069 -0.00107
H17 0.00050 0.00050 -0.00072
H18 0.00007 -0.00011 -0.00047
H19 -0.00013 0.00024 -0.00014
H20 -0.00008 0.00011 -0.00015
H21 -0.00083 -0.00040 -0.00048
H22 0.00059 0.00016 0.00153
H23 -0.00016 -0.00081 -0.00052
H24 -0.00006 0.00000 0.00052
H25 -0.00049 0.00007 0.00211
H26 0.00061 0.00073 -0.00042
H27 0.00050 -0.00020 0.00020
Mg1 -0.00002 -0.00173 0.00033
Mg2 0.00975 -0.01959 0.00108
Mg3 -0.01520 -0.02399 0.00174
Mg4 -0.00175 0.00054 0.00201
Mg5 0.00003 0.00190 0.00511
Mg6 0.00108 0.00012 0.00141
Mg7 0.00016 -0.00071 -0.00059
Mg8 0.00092 0.00132 -0.00088
Mg9 -0.00070 0.00054 -0.00205
K1 0.00119 -0.00195 0.00089
Rb1 0.00017 -0.00056 -0.00020
Rb2 -0.00101 0.00001 0.00173
Rb3 0.00021 0.00223 -0.00074
Rb4 0.00144 0.00059 0.00106
Au1 0.00009 0.00044 -0.00179
Au2 -0.00060 0.00181 -0.00118
Au3 -0.00010 -0.00144 0.00041
Au4 0.00111 0.00122 0.00321

H6 moved by 0.00682 0.00431 0.01264; energy -85063.391681
H1 0.00015 -0.00018 -0.00113
H2 0.00024 -0.00122 0.00031
H3 0.00282 0.00042 -0.00216
H4 -0.00189 0.00274 -0.00149
H5 0.00026 -0.00056 0.00127
H6 -0.03442 -0.01169 -0.01129
H7 0.00105 0.00071 -0.00114
H8 -0.00033 -0.00190 0.00225
H9 0.00507 -0.00014 -0.00120
H10 -0.00032 -0.00009 -0.00088
H11 -0.00021 0.00325 0.00018
H12 -0.00181 0.00200 0.00034
H13 0.00017 0.00109 -0.00021
H14 0.00006 -0.00045 0.00094
H15 0.00209 0.00436 0.00171
H16 0.00040 -0.00014 -0.00060
H17 0.00045 0.00033 -0.00074
H18 0.00066 -0.00023 -0.00013
H19 0.00077 -0.00004 -0.00021
H20 -0.00003 0.00006 0.00014
H21 -0.00088 0.00026 0.00081
H22 0.00309 -0.00278 0.00359
H23 0.00017 0.00048 0.00158
H24 0.00048 0.00014 0.00224
H25 -0.00161 -0.00134 0.00086
H26 0.00043 0.00032 -0.00028
H27 -0.00015 -0.00029 0.00085
Mg1 -0.00239 -0.00043 0.00061
Mg2 0.01235 -0.00447 0.00672
Mg3 0.01465 0.01120 0.00570
Mg4 0.00064 -0.00069 0.00154
Mg5 0.00101 -0.00159 -0.00026
Mg6 -0.00242 -0.00209 -0.00003
Mg7 0.00036 -0.00057 -0.00112
Mg8 -0.00081 0.00138 -0.00213
Mg9 0.00086 0.00312 -0.00390
K1 0.00082 0.00141 0.00087
Rb1 -0.00134 0.00005 -0.00269
Rb2 0.00024 0.00059 0.00064
Rb3 0.00032 0.00035 0.00082
Rb4 -0.00008 -0.00078 0.00208
Au1 0.00003 0.00057 -0.00173
Au2 -0.00081 0.00215 -0.00132
Au3 -0.00045 -0.00065 0.00093
Au4 0.00030 -0.00466 -0.00235

H6 moved by -0.00682 -0.00431 -0.01264; energy -85063.391663
H1 0.00009 0.00084 0.00054
H2 0.00009 -0.00099 -0.00004
H3 -0.00338 0.00155 -0.00043
H4 0.00099 -0.00279 0.00213
H5 0.00036 0.00019 0.00040
H6 0.03516 0.01261 0.01213
H7 -0.00042 -0.00048 0.00055
H8 0.00043 0.00032 0.00020
H9 -0.00506 0.00001 0.00148
H10 0.00033 -0.00181 -0.00102
H11 -0.00070 -0.00181 -0.00111
H12 0.00158 -0.00131 -0.00028
H13 -0.00042 -0.00136 -0.00045
H14 -0.00035 -0.00006 -0.00006
H15 -0.00206 -0.00449 -0.00210
H16 0.00006 -0.00064 -0.00126
H17 0.00043 0.00063 -0.00040
H18 -0.00043 -0.00055 -0.00035
H19 -0.00131 0.00033 -0.00014
H20 0.00010 0.00064 -0.00040
H21 -0.00084 -0.00042 -0.00058
H22 -0.00328 0.00234 -0.00350
H23 -0.00017 -0.00128 -0.00122
H24 0.00003 -0.00017 -0.00111
H25 0.00234 0.00123 -0.00001
H26 0.00078 0.00037 -0.00032
H27 0.00066 -0.00033 -0.00031
Mg1 0.00239 -0.00023 -0.00014
Mg2 -0.01112 0.00410 -0.00792
Mg3 -0.01633 -0.01131 -0.00614
Mg4 -0.00134 0.00070 0.00161
Mg5 -0.00114 0.00231 0.00111
Mg6 0.00205 0.00124 0.00179
Mg7 -0.00132 -0.00052 0.00031
Mg8 0.00361 0.00035 0.00115
Mg9 -0.00177 0.00069 0.00185
K1 -0.00019 -0.00081 -0.00063
Rb1 0.00084 -0.00006 0.00162
Rb2 -0.00168 0.00023 0.00204
Rb3 -0.00045 0.00150 -0.00043
Rb4 0.00089 -0.00003 0.00103
Au1 0.00029 -0.00015 -0.00141
Au2 -0.00031 0.00060 -0.00092
Au3 -0.00021 -0.00162 -0.00008
Au4 0.00077 0.00047 0.00283

H7 moved by 0.01500 0.00002 0.00000; energy -85063.391440
H1 0.00503 -0.00006 0.00069
H2 0.00024 -0.00128 0.00001
H3 0.00056 -0.00006 -0.00127
H4 0.00421 0.00018 -0.00047
H5 0.00047 -0.00035 0.00112
H6 0.00091 0.00128 0.00062
H7 -0.06043 0.00277 -0.00315
H8 0.00015 -0.00054 0.00121
H9 -0.00323 -0.00040 0.00009
H10 0.00121 -0.00092 -0.00094
H11 -0.00040 0.00063 -0.00041
H12 0.00258 0.00026 0.00008
H13 0.00056 -0.00171 -0.00210
H14 -0.00021 -0.00035 0.00061
H15 0.00382 0.00131 -0.00726
H16 0.00088 0.00097 0.00093
H17 0.00033 0.00047 -0.00064
H18 0.00428 -0.00119 0.00694
H19 0.00079 -0.00159 -0.00353
H20 -0.00009 0.00026 -0.00003
H21 -0.00016 -0.00063 -0.00159
H22 0.00119 -0.00035 -0.00007
H23 0.00001 -0.00043 0.00039
H24 -0.00051 0.00002 0.00051
H25 0.00168 0.00199 0.00455
H26 0.00052 0.00038 -0.00034
H27 0.00110 0.00025 0.00208
Mg1 0.01559 -0.00742 0.00165
Mg2 -0.00356 -0.00011 -0.00052
Mg3 0.01572 0.00747 -0.00213
Mg4 -0.00340 -0.00154 -0.00030
Mg5 -0.00292 0.00172 0.00223
Mg6 0.01060 -0.00054 0.00096
Mg7 0.00152 -0.00064 -0.00029
Mg8 0.00059 0.00066 0.00112
Mg9 -0.00170 0.00144 -0.00245
K1 0.00047 0.00033 0.00017
Rb1 -0.00021 -0.00021 -0.00016
Rb2 -0.00093 0.00090 0.00083
Rb3 0.00266 -0.00096 0.00191
Rb4 0.00017 -0.00060 0.00155
Au1 0.00016 0.00033 -0.00173
Au2 -0.00057 0.00146 -0.00153
Au3 -0.00042 -0.00115 0.00054
Au4 0.00070 -0.00205 0.00012

H7 moved by -0.01500 -0.00002 0.00000; energy -85063.391431
H1 -0.00486 0.00073 -0.00130
H2 0.00009 -0.00092 0.00025
H3 -0.00109 0.00204 -0.00131
H4 -0.00505 -0.00033 0.00106
H5 0.00015 -0.00003 0.00056
H6 -0.00064 -0.00078 0.00041
H7 0.06109 -0.00454 0.00248
H8 -0.00005 -0.00104 0.00124
H9 0.00323 0.00015 0.00017
H10 -0.00119 -0.00100 -0.00098
H11 -0.00050 0.00077 -0.00053
H12 -0.00280 0.00043 -0.00006
H13 -0.00084 0.00144 0.00143
H14 -0.00009 -0.00017 0.00027
H15 -0.00379 -0.00135 0.00685
H16 -0.00039 -0.00175 -0.00279
H17 0.00054 0.00048 -0.00050
H18 -0.00401 0.00042 -0.00748
H19 -0.00134 0.00189 0.00321
H20 0.00015 0.00043 -0.00024
H21 -0.00156 0.00047 0.00182
H22 -0.00143 -0.00004 0.00014
H23 -0.00002 -0.00039 -0.00006
H24 0.00102 -0.00005 0.00061
H25 -0.00097 -0.00211 -0.00364
H26 0.00068 0.00031 -0.00027
H27 -0.00059 -0.00087 -0.00153
Mg1 -0.01653 0.00783 -0.00119
Mg2 0.00474 -0.00024 -0.00057
Mg3 -0.01594 -0.00618 0.00138
Mg4 0.00267 0.00156 0.00348
Mg5 0.00284 -0.00099 -0.00130
Mg6 -0.01098 -0.00028 0.00091
Mg7 -0.00246 -0.00045 -0.00052
Mg8 0.00223 0.00107 -0.00211
Mg9 0.00076 0.00236 0.00040
K1 0.00017 0.00026 0.00007
Rb1 -0.00029 0.00020 -0.00094
Rb2 -0.00051 -0.00008 0.00186
Rb3 -0.00279 0.00278 -0.00148
Rb4 0.00063 -0.00021 0.00156
Au1 0.00016 0.00010 -0.00141
Au2 -0.00055 0.00129 -0.00070
Au3 -0.00024 -0.00111 0.00032
Au4 0.00036 -0.00207 0.00044

H7 moved by 0.00046 0.01499 -0.00001; energy -85063.391420
H1 0.00066 -0.00091 -0.00034
H2 0.00016 -0.00103 0.00018
H3 -0.00129 0.00056 -0.00136
H4 -0.00053 -0.00124 0.00012
H5 0.00033 -0.00017 0.00074
H6 0.00144 -0.00001 0.00063
H7 0.00202 -0.06320 -0.00246
H8 0.00005 -0.00061 0.00134
H9 0.00048 0.01379 -0.00192
H10 -0.00010 -0.00128 -0.00069
H11 -0.00049 0.00096 -0.00054
H12 -0.00003 -0.00003 0.00020
H13 -0.00373 0.00149 0.00287
H14 -0.00022 0.00023 0.00012
H15 0.00075 -0.00182 -0.00187
H16 0.00346 0.00097 0.00234
H17 0.00043 0.00146 -0.00053
H18 -0.00042 -0.00218 -0.00161
H19 -0.00166 0.00050 0.00191
H20 0.00004 0.00026 -0.00022
H21 -0.00102 -0.00044 0.00106
H22 -0.00013 -0.00040 0.00035
H23 0.00009 -0.00036 0.00013
H24 0.00022 -0.00035 0.00166
H25 0.00218 0.00053 0.00319
H26 0.00053 0.00078 -0.00001
H27 0.00058 -0.00051 0.00151
Mg1 -0.00575 0.01715 0.00008
Mg2 0.00042 0.00114 -0.00060
Mg3 0.00550 0.01810 -0.00068
Mg4 -0.00158 0.00203 0.00068
Mg5 0.00105 0.00266 -0.00033
Mg6 -0.00008 0.00881 0.00244
Mg7 -0.00027 -0.00006 -0.00253
Mg8 0.00215 0.00130 -0.00179
Mg9 -0.00163 0.00193 -0.00245
K1 -0.00021 -0.00136 0.00053
Rb1 -0.00016 -0.00002 -0.00039
Rb2 -0.00068 0.00032 0.00166
Rb3 -0.00311 0.00606 -0.00269
Rb4 0.00065 -0.00154 0.00183
Au1 0.00012 -0.00010 -0.00160
Au2 -0.00046 0.00103 -0.00098
Au3 -0.00016 -0.00243 -0.00030
Au4 0.00040 -0.00200 0.00032

H7 moved by -0.00046 -0.01499 0.00001; energy -85063.391421
H1 -0.00040 0.00156 -0.00026
H2 0.00018 -0.00117 0.00008
H3 0.00075 0.00141 -0.00122
H4 -0.00041 0.00107 0.00049
H5 0.00030 -0.00019 0.00092
H6 -0.00116 0.00049 0.00040
H7 -0.00165 0.06239 0.00194
H8 0.00005 -0.00097 0.00111
H9 -0.00047 -0.01367 0.00214
H10 0.00012 -0.00063 -0.00122
H11 -0.00042 0.00045 -0.00040
H12 -0.00020 0.00073 -0.00014
H13 0.00352 -0.00177 -0.00358
H14 -0.00008 -0.00074 0.00076
H15 -0.00074 0.00174 0.00158
H16 -0.00304 -0.00176 -0.00425
H17 0.00045 -0.00049 -0.00060
H18 0.00072 0.00139 0.00120
H19 0.00111 -0.00022 -0.00225
H20 0.00002 0.00043 -0.00004
H21 -0.00071 0.00029 -0.00083
H22 -0.00010 0.00000 -0.00030
H23 -0.00010 -0.00047 0.00020
H24 0.00029 0.00033 -0.00054
H25 -0.00146 -0.00067 -0.00232
H26 0.00067 -0.00010 -0.00058
H27 -0.00007 -0.00011 -0.00096
Mg1 0.00495 -0.01726 0.00040
Mg2 0.00077 -0.00142 -0.00049
Mg3 -0.00574 -0.01716 -0.00007
Mg4 0.00086 -0.00206 0.00248
Mg5 -0.00114 -0.00199 0.00123
Mg6 -0.00031 -0.00976 -0.00093
Mg7 -0.00067 -0.00102 0.00171
Mg8 0.00067 0.00042 0.00081
Mg9 0.00070 0.00187 0.00041
K1 0.00084 0.00195 -0.00028
Rb1 -0.00034 0.00002 -0.00071
Rb2 -0.00076 0.00051 0.00102
Rb3 0.00313 -0.00438 0.00325
Rb4 0.00017 0.00073 0.00128
Au1 0.00020 0.00052 -0.00153
Au2 -0.00065 0.00173 -0.00126
Au3 -0.00050 0.00015 0.00112
Au4 0.00067 -0.00211 0.00023

H7 moved by 0.00682 0.00431 0.01264; energy -85063.391455
H1 0.00163 -0.00026 -0.00083
H2 0.00011 -0.00109 0.00018
H3 -0.00016 0.00027 -0.00202
H4 0.00218 -0.00042 -0.00095
H5 0.00057 -0.00047 0.00131
H6 0.00088 0.00055 -0.00024
H7 -0.02890 -0.01786 -0.04700
H8 0.00008 -0.00113 0.00129
H9 -0.00133 0.00421 -0.00243
H10 0.00046 -0.00097 -0.00080
H11 -0.00039 0.00062 -0.00055
H12 0.00104 0.00030 -0.00006
H13 -0.00266 0.00096 0.00054
H14 -0.00020 -0.00035 0.00064
H15 -0.00379 -0.00175 0.00095
H16 0.00292 0.00165 0.00143
H17 0.00036 0.00074 -0.00068
H18 0.00757 -0.00264 0.00738
H19 -0.00255 0.00125 0.00145
H20 -0.00008 0.00050 0.00003
H21 -0.00104 0.00033 0.00147
H22 0.00026 -0.00021 0.00042
H23 0.00009 -0.00035 0.00049
H24 -0.00015 0.00053 0.00215
H25 0.00495 0.00350 0.00668
H26 0.00056 0.00078 0.00012
H27 0.00121 0.00061 0.00341
Mg1 0.00687 0.00151 0.00824
Mg2 -0.00131 0.00019 0.00022
Mg3 0.00691 0.00854 0.00650
Mg4 -0.00401 -0.00116 0.00098
Mg5 0.00094 0.00056 0.00140
Mg6 0.00466 0.00409 0.01489
Mg7 0.00081 -0.00186 -0.00446
Mg8 0.00238 0.00084 -0.00183
Mg9 -0.00308 0.00119 -0.00415
K1 0.00026 -0.00031 0.00041
Rb1 -0.00003 0.00024 -0.00087
Rb2 -0.00103 0.00112 0.00082
Rb3 0.00270 -0.00134 0.00376
Rb4 0.00033 -0.00099 0.00173
Au1 0.00028 0.00025 -0.00191
Au2 -0.00069 0.00149 -0.00069
Au3 -0.00041 -0.00176 0.00031
Au4 0.00079 -0.00188 0.00029

H7 moved by -0.00682 -0.00431 -0.01264; energy -85063.391450
H1 -0.00136 0.00091 0.00025
H2 0.00022 -0.00112 0.00008
H3 -0.00037 0.00170 -0.00055
H4 -0.00309 0.00025 0.00155
H5 0.00006 0.00009 0.00036
H6 -0.00061 -0.00006 0.00126
H7 0.02896 0.01858 0.04810
H8 0.00002 -0.00045 0.00116
H9 0.00131 -0.00445 0.00268
H10 -0.00044 -0.00094 -0.00110
H11 -0.00051 0.00079 -0.00039
H12 -0.00128 0.00039 0.00012
H13 0.00241 -0.00121 -0.00119
H14 -0.00009 -0.00017 0.00024
H15 0.00382 0.00170 -0.00126
H16 -0.00250 -0.00246 -0.00331
H17 0.00051 0.00022 -0.00047
H18 -0.00743 0.00192 -0.00796
H19 0.00199 -0.00096 -0.00180
H20 0.00014 0.00019 -0.00030
H21 -0.00069 -0.00049 -0.00124
H22 -0.00048 -0.00018 -0.00037
H23 -0.00010 -0.00047 -0.00016
H24 0.00067 -0.00056 -0.00103
H25 -0.00413 -0.00356 -0.00570
H26 0.00064 -0.00009 -0.00072
H27 -0.00072 -0.00123 -0.00285
Mg1 -0.00682 -0.00221 -0.00772
Mg2 0.00249 -0.00048 -0.00131
Mg3 -0.00759 -0.00788 -0.00736
Mg4 0.00331 0.00117 0.00215
Mg5 -0.00101 0.00014 -0.00049
Mg6 -0.00497 -0.00567 -0.01478
Mg7 -0.00170 0.00075 0.00362
Mg8 0.00043 0.00089 0.00085
Mg9 0.00210 0.00261 0.00210
K1 0.00038 0.00090 -0.00017
Rb1 -0.00048 -0.00025 -0.00023
Rb2 -0.00041 -0.00030 0.00186
Rb3 -0.00279 0.00311 -0.00335
Rb4 0.00048 0.00018 0.00137
Au1 0.00004 0.00018 -0.00123
Au2 -0.00042 0.00126 -0.00155
Au3 -0.00025 -0.00050 0.00056
Au4 0.00028 -0.00223 0.00027

H8 moved by 0.01500 0.00002 0.00000; energy -85063.391715
H1 0.00008 0.00015 -0.00011
H2 0.00562 -0.00748 0.00438
H3 -0.00014 0.00072 -0.00083
H4 -0.00052 -0.00003 0.00030
H5 0.00081 -0.00044 0.00096
H6 -0.00017 0.00035 0.00019
H7 0.00042 0.00011 -0.00032
H8 -0.02359 0.01024 0.00058
H9 0.00023 -0.00002 -0.00002
H10 -0.00014 -0.00100 -0.00092
H11 -0.00055 0.00077 -0.00052
H12 -0.00034 0.00025 0.00017
H13 -0.00020 -0.00024 -0.00035
H14 -0.00010 -0.00032 0.00058
H15 0.00007 0.00017 -0.00033
H16 0.00041 -0.00044 -0.00097
H17 0.00059 0.00053 -0.00073
H18 0.00036 -0.00061 -0.00002
H19 -0.00032 -0.00002 -0.00008
H20 0.00276 0.00547 -0.00254
H21 -0.00106 0.00024 0.00015
H22 -0.00006 -0.00032 0.00015
H23 0.00020 -0.00045 -0.00005
H24 0.00047 -0.00029 0.00050
H25 0.00061 0.00006 0.00019
H26 0.00048 0.00042 -0.00048
H27 0.00056 -0.00002 0.00027
Mg1 -0.00032 -0.00020 -0.00004
Mg2 0.00101 0.00009 -0.00103
Mg3 -0.00069 -0.00007 0.00010
Mg4 -0.00038 0.00012 0.00129
Mg5 0.00043 0.00028 0.00034
Mg6 -0.00066 -0.00030 0.00106
Mg7 0.00014 -0.00092 0.00007
Mg8 0.00265 0.00145 -0.00045
Mg9 -0.00106 0.00219 -0.00092
K1 0.00405 -0.00096 -0.00241
Rb1 0.00174 0.00126 0.00043
Rb2 0.00668 -0.00489 0.00031
Rb3 -0.00020 0.00085 0.00062
Rb4 0.00026 -0.00079 0.00112
Au1 0.00003 0.00028 -0.00164
Au2 -0.00058 -0.00278 0.00019
Au3 -0.00026 -0.00124 0.00046
Au4 0.00070 -0.00216 0.00033

H8 moved by -0.01500 -0.00002 0.00000; energy -85063.391714
H1 0.00016 0.00050 -0.00047
H2 -0.00532 0.00535 -0.00417
H3 -0.00039 0.00125 -0.00174
H4 -0.00040 -0.00013 0.00031
H5 -0.00019 0.00008 0.00071
H6 0.00045 0.00013 0.00084
H7 0.00021 0.00012 -0.00028
H8 0.02348 -0.01101 0.00143
H9 -0.00023 -0.00012 0.00029
H10 0.00016 -0.00092 -0.00099
H11 -0.00036 0.00064 -0.00042
H12 0.00012 0.00044 -0.00012
H13 -0.00005 -0.00002 -0.00033
H14 -0.00019 -0.00020 0.00030
H15 0.00000 -0.00022 -0.00004
H16 0.00005 -0.00034 -0.00089
H17 0.00029 0.00043 -0.00041
H18 -0.00013 -0.00017 -0.00046
H19 -0.00021 0.00027 -0.00022
H20 -0.00271 -0.00474 0.00225
H21 -0.00065 -0.00043 0.00006
H22 -0.00017 -0.00008 -0.00010
H23 -0.00020 -0.00037 0.00037
H24 0.00005 0.00026 0.00061
H25 0.00010 -0.00019 0.00070
H26 0.00072 0.00025 -0.00012
H27 -0.00006 -0.00061 0.00027
Mg1 0.00032 -0.00044 0.00048
Mg2 0.00017 -0.00039 -0.00006
Mg3 -0.00045 0.00036 -0.00084
Mg4 -0.00033 -0.00011 0.00186
Mg5 -0.00053 0.00043 0.00057
Mg6 0.00027 -0.00056 0.00071
Mg7 -0.00103 -0.00014 -0.00088
Mg8 0.00012 0.00026 -0.00051
Mg9 0.00012 0.00161 -0.00113
K1 -0.00354 0.00161 0.00280
Rb1 -0.00230 -0.00134 -0.00157
Rb2 -0.00786 0.00547 0.00232
Rb3 0.00008 0.00099 -0.00023
Rb4 0.00057 -0.00001 0.00200
Au1 0.00028 0.00014 -0.00149
Au2 -0.00038 0.00494 -0.00203
Au3 -0.00041 -0.00102 0.00039
Au4 0.00037 -0.00195 0.00023

H8 moved by 0.00046 0.01499 -0.00001; energy -85063.391277
H1 -0.00021 0.00064 -0.00110
H2 -0.00043 0.00155 -0.00312
H3 -0.00097 0.00146 -0.00258
H4 -0.00032 0.00043 -0.00013
H5 0.00008 -0.00035 0.00104
H6 0.00051 0.00100 -0.00126
H7 0.00057 0.00029 -0.00090
H8 0.01021 -0.08201 0.04252
H9 0.00052 0.00057 -0.00031
H10 0.00011 -0.00035 -0.00093
H11 -0.00042 0.00048 -0.00052
H12 -0.00053 0.00163 -0.00048
H13 -0.00018 0.00003 -0.00029
H14 -0.00004 -0.00061 0.00055
H15 0.00030 0.00075 -0.00039
H16 0.00028 -0.00035 -0.00093
H17 0.00037 0.00034 -0.00061
H18 0.00002 0.00009 -0.00061
H19 -0.00096 0.00446 -0.00315
H20 0.00074 0.00599 -0.00530
H21 -0.00122 0.00146 0.00129
H22 -0.00085 0.00024 -0.00040
H23 -0.00001 -0.00002 0.00025
H24 -0.00005 0.00049 0.00082
H25 0.00155 0.00087 -0.00041
H26 0.00081 0.00113 -0.00018
H27 0.00085 0.00057 0.00063
Mg1 -0.00006 -0.00062 0.00277
Mg2 0.00168 -0.00135 0.00138
Mg3 -0.00157 -0.00080 0.00094
Mg4 -0.00004 -0.00086 0.00161
Mg5 -0.00023 -0.00065 -0.00003
Mg6 -0.00033 -0.00089 0.00091
Mg7 -0.00223 -0.00365 -0.00267
Mg8 0.00289 0.00112 -0.00387
Mg9 -0.00071 0.00108 -0.00107
K1 -0.00214 0.00201 0.00200
Rb1 0.00039 0.00127 -0.00030
Rb2 -0.00465 0.00345 0.00188
Rb3 -0.00060 0.00194 0.00046
Rb4 0.00084 0.00075 0.00180
Au1 0.00008 0.00013 -0.00193
Au2 -0.00432 0.05874 -0.02919
Au3 -0.00043 -0.00079 0.00106
Au4 0.00071 -0.00163 0.00077

H8 moved by -0.00046 -0.01499 0.00001; energy -85063.391319
H1 0.00045 0.00001 0.00051
H2 0.00077 -0.00383 0.00338
H3 0.00044 0.00051 0.00000
H4 -0.00060 -0.00060 0.00073
H5 0.00055 -0.00002 0.00063
H6 -0.00024 -0.00051 0.00232
H7 0.00006 -0.00006 0.00029
H8 -0.00975 0.07673 -0.03668
H9 -0.00051 -0.00071 0.00056
H10 -0.00008 -0.00157 -0.00099
H11 -0.00048 0.00093 -0.00042
H12 0.00031 -0.00097 0.00053
H13 -0.00008 -0.00030 -0.00038
H14 -0.00025 0.00010 0.00033
H15 -0.00024 -0.00082 0.00002
H16 0.00018 -0.00044 -0.00093
H17 0.00051 0.00063 -0.00053
H18 0.00022 -0.00087 0.00013
H19 0.00041 -0.00416 0.00282
H20 -0.00063 -0.00532 0.00500
H21 -0.00049 -0.00170 -0.00107
H22 0.00063 -0.00064 0.00047
H23 0.00000 -0.00080 0.00008
H24 0.00057 -0.00052 0.00029
H25 -0.00082 -0.00101 0.00130
H26 0.00039 -0.00046 -0.00042
H27 -0.00034 -0.00121 -0.00008
Mg1 0.00005 -0.00002 -0.00232
Mg2 -0.00051 0.00106 -0.00249
Mg3 0.00044 0.00109 -0.00168
Mg4 -0.00068 0.00089 0.00155
Mg5 0.00014 0.00141 0.00097
Mg6 -0.00006 0.00005 0.00087
Mg7 0.00137 0.00269 0.00178
Mg8 -0.00020 0.00072 0.00280
Mg9 -0.00023 0.00273 -0.00099
K1 0.00278 -0.00147 -0.00174
Rb1 -0.00098 -0.00136 -0.00084
Rb2 0.00336 -0.00270 0.00079
Rb3 0.00048 -0.00009 -0.00009
Rb4 -0.00002 -0.00156 0.00133
Au1 0.00023 0.00030 -0.00120
Au2 0.00274 -0.05212 0.02379
Au3 -0.00023 -0.00148 -0.00021
Au4 0.00035 -0.00249 -0.00022

H8 moved by 0.00682 0.00431 0.01264; energy -85063.391767
H1 0.00013 0.00024 -0.00028
H2 0.00355 -0.00684 0.00111
H3 0.00023 0.00046 -0.00081
H4 -0.00058 -0.00032 0.00025
H5 0.00066 -0.00012 0.00097
H6 -0.00043 -0.00049 0.00151
H7 0.00042 0.00026 -0.00044
H8 -0.00797 0.01456 -0.02132
H9 -0.00004 0.00017 0.00043
H10 -0.00006 -0.00038 -0.00132
H11 -0.00062 0.00048 0.00009
H12 -0.00034 0.00009 -0.00038
H13 -0.00022 0.00026 -0.00070
H14 -0.00019 -0.00038 0.00029
H15 0.00016 -0.00013 -0.00087
H16 0.00048 -0.00019 -0.00113
H17 0.00056 0.00031 -0.00004
H18 0.00026 -0.00037 -0.00041
H19 -0.00021 0.00023 0.00046
H20 0.00173 0.00021 -0.00263
H21 -0.00046 -0.00279 -0.00046
H22 0.00013 -0.00036 0.00044
H23 0.00013 -0.00080 0.00041
H24 0.00072 -0.00028 0.00047
H25 0.00018 -0.00001 0.00063
H26 0.00035 0.00019 0.00000
H27 0.00006 -0.00031 0.00012
Mg1 -0.00055 -0.00019 -0.00001
Mg2 0.00048 0.00098 -0.00121
Mg3 0.00006 0.00057 -0.00007
Mg4 -0.00054 -0.00027 0.00193
Mg5 0.00052 0.00004 0.00215
Mg6 -0.00058 -0.00065 0.00143
Mg7 0.00139 -0.00108 -0.00199
Mg8 0.00121 -0.00056 -0.00251
Mg9 -0.00076 0.00212 -0.00136
K1 -0.00050 0.00065 0.00214
Rb1 0.00194 0.00256 0.00134
Rb2 -0.00023 0.00026 0.00170
Rb3 0.00030 0.00108 -0.00039
Rb4 -0.00073 -0.00083 0.00130
Au1 -0.00004 0.00006 -0.00169
Au2 -0.00072 -0.00589 0.02041
Au3 -0.00071 -0.00078 0.00039
Au4 0.00082 -0.00174 0.00007

H8 moved by -0.00682 -0.00431 -0.01264; energy -85063.391743
H1 0.00012 0.00041 -0.00031
H2 -0.00324 0.00466 -0.00081
H3 -0.00076 0.00150 -0.00176
H4 -0.00033 0.00016 0.00035
H5 -0.00003 -0.00025 0.00070
H6 0.00070 0.00097 -0.00047
H7 0.00021 -0.00003 -0.00016
H8 0.00808 -0.01609 0.02345
H9 0.00004 -0.00031 -0.00017
H10 0.00008 -0.00152 -0.00059
H11 -0.00029 0.00092 -0.00102
H12 0.00011 0.00060 0.00043
H13 -0.00004 -0.00052 0.00003
H14 -0.00010 -0.00014 0.00058
H15 -0.00009 0.00008 0.00050
H16 -0.00001 -0.00058 -0.00073
H17 0.00032 0.00065 -0.00110
H18 -0.00002 -0.00041 -0.00008
H19 -0.00033 0.00000 -0.00075
H20 -0.00166 0.00046 0.00240
H21 -0.00126 0.00261 0.00067
H22 -0.00036 -0.00004 -0.00039
H23 -0.00014 -0.00003 -0.00008
H24 -0.00021 0.00025 0.00065
H25 0.00053 -0.00012 0.00026
H26 0.00085 0.00048 -0.00059
H27 0.00044 -0.00031 0.00043
Mg1 0.00054 -0.00045 0.00045
Mg2 0.00070 -0.00127 0.00011
Mg3 -0.00119 -0.00028 -0.00066
Mg4 -0.00018 0.00027 0.00122
Mg5 -0.00061 0.00066 -0.00124
Mg6 0.00019 -0.00021 0.00034
Mg7 -0.00228 0.00004 0.00121
Mg8 0.00155 0.00230 0.00156
Mg9 -0.00018 0.00169 -0.00069
K1 0.00113 -0.00007 -0.00189
Rb1 -0.00258 -0.00270 -0.00250
Rb2 -0.00126 0.00060 0.00099
Rb3 -0.00042 0.00076 0.00077
Rb4 0.00156 0.00003 0.00185
Au1 0.00037 0.00037 -0.00144
Au2 -0.00024 0.00873 -0.02247
Au3 0.00005 -0.00149 0.00045
Au4 0.00024 -0.00237 0.00048

H9 moved by 0.01500 0.00002 0.00000; energy -85063.391340
H1 0.00101 0.00146 -0.00030
H2 0.00025 -0.00126 0.00009
H3 0.00808 0.00183 -0.00159
H4 0.00025 -0.00132 0.00028
H5 0.00056 -0.00049 0.00108
H6 0.00978 -0.00055 0.00163
H7 -0.00291 0.00079 -0.00031
H8 0.00028 -0.00028 0.00088
H9 -0.07345 0.00508 0.00000
H10 0.00051 -0.00099 -0.00094
H11 -0.00041 0.00086 -0.00028
H12 0.00107 0.00044 0.00005
H13 -0.00016 -0.00062 -0.00029
H14 -0.00035 -0.00064 0.00099
H15 0.00041 -0.00348 -0.00204
H16 0.00017 0.00031 -0.00085
H17 -0.00014 -0.00003 -0.00069
H18 0.00056 0.00260 0.00148
H19 0.00126 0.00179 -0.00420
H20 -0.00010 0.00020 -0.00004
H21 -0.00077 -0.00027 -0.00088
H22 0.00145 -0.00030 0.00016
H23 -0.00006 -0.00034 0.00039
H24 0.00008 -0.00010 0.00057
H25 0.00098 -0.00123 0.00323
H26 0.00034 0.00037 -0.00011
H27 0.00034 -0.00003 0.00118
Mg1 0.02553 0.01375 -0.00253
Mg2 -0.00474 0.00005 -0.00025
Mg3 0.03191 -0.01905 0.00285
Mg4 -0.00163 -0.00086 0.00089
Mg5 -0.00161 0.00130 0.00117
Mg6 0.00222 -0.00044 0.00064
Mg7 0.00173 -0.00065 -0.00027
Mg8 0.00018 0.00037 0.00085
Mg9 -0.00153 0.00199 -0.00216
K1 0.00126 -0.00130 0.00078
Rb1 -0.00035 0.00008 0.00030
Rb2 -0.00148 0.00039 0.00009
Rb3 0.00012 0.00107 0.00000
Rb4 -0.00077 0.00115 0.00130
Au1 -0.00014 0.00046 -0.00179
Au2 -0.00055 0.00149 -0.00156
Au3 0.00014 -0.00109 0.00045
Au4 0.00066 -0.00250 -0.00023

H9 moved by -0.01500 -0.00002 0.00000; energy -85063.391341
H1 -0.00076 -0.00082 -0.00029
H2 0.00008 -0.00094 0.00017
H3 -0.00873 0.00012 -0.00099
H4 -0.00119 0.00115 0.00033
H5 0.00006 0.00011 0.00059
H6 -0.00939 0.00102 -0.00058
H7 0.00354 -0.00039 -0.00028
H8 -0.00018 -0.00130 0.00156
H9 0.07335 -0.00242 -0.00033
H10 -0.00049 -0.00093 -0.00097
H11 -0.00049 0.00055 -0.00066
H12 -0.00130 0.00024 -0.00001
H13 -0.00011 0.00038 -0.00037
H14 0.00005 0.00012 -0.00011
H15 -0.00036 0.00342 0.00167
H16 0.00030 -0.00107 -0.00100
H17 0.00102 0.00098 -0.00046
H18 -0.00032 -0.00339 -0.00197
H19 -0.00179 -0.00151 0.00388
H20 0.00016 0.00049 -0.00022
H21 -0.00096 0.00011 0.00111
H22 -0.00169 -0.00011 -0.00009
H23 0.00005 -0.00049 -0.00006
H24 0.00043 0.00008 0.00055
H25 -0.00027 0.00111 -0.00235
H26 0.00087 0.00031 -0.00049
H27 0.00017 -0.00060 -0.00063
Mg1 -0.02695 -0.01574 0.00329
Mg2 0.00593 -0.00030 -0.00085
Mg3 -0.03157 0.01779 -0.00329
Mg4 0.00090 0.00087 0.00226
Mg5 0.00153 -0.00058 -0.00027
Mg6 -0.00261 -0.00043 0.00108
Mg7 -0.00268 -0.00044 -0.00053
Mg8 0.00262 0.00136 -0.00184
Mg9 0.00060 0.00182 0.00010
K1 -0.00060 0.00190 -0.00054
Rb1 -0.00015 -0.00009 -0.00139
Rb2 0.00004 0.00043 0.00262
Rb3 -0.00024 0.00078 0.00039
Rb4 0.00158 -0.00200 0.00182
Au1 0.00047 -0.00004 -0.00134
Au2 -0.00056 0.00126 -0.00068
Au3 -0.00080 -0.00117 0.00040
Au4 0.00040 -0.00162 0.00078

H9 moved by 0.00046 0.01499 -0.00001; energy -85063.391455
H1 0.00121 0.00012 -0.00040
H2 0.00026 -0.00109 0.00018
H3 -0.00030 -0.00034 -0.00114
H4 -0.00147 -0.00042 0.00011
H5 0.00017 0.00069 0.00035
H6 0.00114 -0.00137 0.00061
H7 -0.00007 0.01377 0.00032
H8 0.00011 -0.00014 0.00125
H9 0.00149 -0.05797 0.00877
H10 -0.00002 -0.00075 -0.00088
H11 -0.00038 0.00070 -0.00036
H12 -0.00011 0.00006 0.00025
H13 -0.00098 0.00153 0.00030
H14 -0.00027 0.00054 -0.00054
H15 -0.00121 0.00096 0.00118
H16 0.00095 0.00125 -0.00034
H17 -0.00002 0.00450 0.00082
H18 0.00133 0.00076 0.00108
H19 0.00040 -0.00022 -0.00197
H20 0.00011 0.00032 -0.00016
H21 -0.00122 -0.00003 0.00030
H22 0.00018 -0.00031 0.00005
H23 0.00004 -0.00072 0.00032
H24 0.00029 0.00023 0.00106
H25 -0.00031 -0.00038 -0.00093
H26 0.00052 0.00057 0.00025
H27 0.00054 -0.00040 0.00044
Mg1 0.00885 0.01878 -0.00225
Mg2 0.00027 0.00117 -0.00053
Mg3 -0.01240 0.02288 -0.00329
Mg4 -0.00167 -0.00060 0.00111
Mg5 0.00124 -0.00016 -0.00001
Mg6 -0.00021 -0.00227 -0.00344
Mg7 -0.00045 0.00055 0.00037
Mg8 0.00106 0.00025 -0.00013
Mg9 -0.00007 0.00192 -0.00107
K1 0.00018 0.00067 0.00036
Rb1 0.00020 0.00065 -0.00087
Rb2 -0.00104 0.00095 0.00086
Rb3 0.00012 -0.00016 0.00112
Rb4 0.00165 -0.00150 0.00207
Au1 0.00012 -0.00048 -0.00124
Au2 -0.00062 0.00151 -0.00143
Au3 -0.00021 -0.00412 -0.00281
Au4 0.00061 -0.00187 0.00028

H9 moved by -0.00046 -0.01499 0.00001; energy -85063.391452
H1 -0.00097 0.00055 -0.00019
H2 0.00008 -0.00111 0.00008
H3 -0.00021 0.00232 -0.00144
H4 0.00056 0.00027 0.00050
H5 0.00046 -0.00106 0.00132
H6 -0.00091 0.00186 0.00041
H7 0.00071 -0.01375 -0.00091
H8 -0.00001 -0.00144 0.00120
H9 -0.00158 0.05885 -0.00872
H10 0.00005 -0.00116 -0.00103
H11 -0.00053 0.00070 -0.00058
H12 -0.00012 0.00064 -0.00020
H13 0.00073 -0.00179 -0.00098
H14 -0.00003 -0.00105 0.00141
H15 0.00127 -0.00099 -0.00154
H16 -0.00049 -0.00204 -0.00154
H17 0.00089 -0.00345 -0.00192
H18 -0.00110 -0.00152 -0.00157
H19 -0.00093 0.00052 0.00160
H20 -0.00005 0.00037 -0.00010
H21 -0.00050 -0.00013 -0.00008
H22 -0.00041 -0.00008 -0.00001
H23 -0.00005 -0.00011 0.00001
H24 0.00022 -0.00025 0.00006
H25 0.00103 0.00026 0.00179
H26 0.00068 0.00013 -0.00085
H27 -0.00003 -0.00023 0.00010
Mg1 -0.00985 -0.01993 0.00290
Mg2 0.00092 -0.00150 -0.00055
Mg3 0.01227 -0.02307 0.00274
Mg4 0.00096 0.00060 0.00205
Mg5 -0.00134 0.00086 0.00092
Mg6 -0.00018 0.00139 0.00525
Mg7 -0.00048 -0.00164 -0.00117
Mg8 0.00175 0.00147 -0.00083
Mg9 -0.00087 0.00188 -0.00097
K1 0.00054 0.00004 -0.00017
Rb1 -0.00070 -0.00065 -0.00023
Rb2 -0.00040 -0.00012 0.00182
Rb3 -0.00025 0.00201 -0.00074
Rb4 -0.00083 0.00069 0.00104
Au1 0.00021 0.00091 -0.00190
Au2 -0.00050 0.00124 -0.00081
Au3 -0.00045 0.00177 0.00355
Au4 0.00046 -0.00224 0.00028

H9 moved by 0.00682 0.00431 0.01264; energy -85063.391688
H1 0.00085 0.00085 -0.00100
H2 0.00010 -0.00106 0.00018
H3 0.00435 0.00116 -0.00217
H4 -0.00052 -0.00066 -0.00052
H5 0.00060 -0.00112 0.00167
H6 0.00426 -0.00057 -0.00007
H7 -0.00126 0.00267 -0.00207
H8 0.00004 -0.00073 0.00157
H9 -0.03200 -0.00763 -0.01237
H10 0.00025 -0.00081 -0.00068
H11 -0.00039 0.00071 -0.00046
H12 0.00042 0.00049 0.00017
H13 -0.00045 0.00080 -0.00025
H14 -0.00004 -0.00158 0.00187
H15 -0.00170 0.00204 0.00025
H16 0.00048 0.00099 -0.00091
H17 -0.00010 0.00259 -0.00001
H18 0.00199 0.00378 0.00153
H19 -0.00198 -0.00081 0.00008
H20 -0.00013 0.00036 0.00002
H21 -0.00122 -0.00009 0.00086
H22 0.00026 -0.00044 0.00012
H23 0.00012 -0.00040 0.00041
H24 0.00010 0.00027 0.00111
H25 0.00252 -0.00215 0.00334
H26 0.00036 0.00105 0.00108
H27 0.00070 -0.00006 0.00166
Mg1 0.01150 0.00802 0.00535
Mg2 -0.00193 0.00004 -0.00002
Mg3 0.01345 -0.00587 0.00713
Mg4 -0.00234 -0.00135 0.00095
Mg5 0.00094 -0.00039 0.00029
Mg6 0.00064 -0.00239 0.00036
Mg7 0.00048 0.00029 -0.00241
Mg8 0.00226 0.00096 -0.00094
Mg9 -0.00213 0.00219 -0.00253
K1 0.00121 0.00046 0.00121
Rb1 0.00089 0.00019 -0.00180
Rb2 -0.00240 0.00063 -0.00049
Rb3 -0.00033 0.00051 0.00058
Rb4 -0.00017 0.00046 0.00195
Au1 0.00019 0.00095 -0.00243
Au2 -0.00053 0.00130 -0.00077
Au3 -0.00004 -0.00360 -0.00208
Au4 0.00070 -0.00202 0.00025

H9 moved by -0.00682 -0.00431 -0.01264; energy -85063.391684
H1 -0.00060 -0.00020 0.00042
H2 0.00024 -0.00115 0.00008
H3 -0.00490 0.00081 -0.00039
H4 -0.00040 0.00050 0.00113
H5 0.00002 0.00075 -0.00001
H6 -0.00399 0.00104 0.00108
H7 0.00190 -0.00232 0.00149
H8 0.00006 -0.00084 0.00088
H9 0.03230 0.00783 0.01255
H10 -0.00023 -0.00111 -0.00122
H11 -0.00052 0.00070 -0.00049
H12 -0.00065 0.00020 -0.00011
H13 0.00018 -0.00105 -0.00041
H14 -0.00025 0.00107 -0.00100
H15 0.00177 -0.00208 -0.00061
H16 -0.00001 -0.00178 -0.00094
H17 0.00097 -0.00161 -0.00112
H18 -0.00178 -0.00463 -0.00204
H19 0.00145 0.00111 -0.00045
H20 0.00019 0.00033 -0.00028
H21 -0.00051 -0.00007 -0.00063
H22 -0.00049 0.00005 -0.00007
H23 -0.00013 -0.00042 -0.00009
H24 0.00042 -0.00029 0.00000
H25 -0.00178 0.00199 -0.00243
H26 0.00084 -0.00035 -0.00164
H27 -0.00019 -0.00056 -0.00111
Mg1 -0.01189 -0.00891 -0.00464
Mg2 0.00312 -0.00034 -0.00107
Mg3 -0.01453 0.00605 -0.00801
Mg4 0.00164 0.00136 0.00219
Mg5 -0.00102 0.00111 0.00060
Mg6 -0.00105 0.00154 0.00137
Mg7 -0.00140 -0.00138 0.00160
Mg8 0.00055 0.00076 -0.00004
Mg9 0.00117 0.00161 0.00049
K1 -0.00057 0.00013 -0.00097
Rb1 -0.00140 -0.00020 0.00071
Rb2 0.00097 0.00019 0.00320
Rb3 0.00020 0.00135 -0.00018
Rb4 0.00098 -0.00127 0.00116
Au1 0.00014 -0.00052 -0.00070
Au2 -0.00059 0.00146 -0.00147
Au3 -0.00059 0.00126 0.00287
Au4 0.00037 -0.00210 0.00031

H10 moved by 0.01500 0.00002 0.00000; energy -85063.391248
H1 0.00077 0.00352 0.00155
H2 -0.00001 -0.00105 0.00043
H3 -0.00035 0.00123 -0.00121
H4 0.00019 -0.00323 -0.00150
H5 0.00034 -0.00026 0.00068
H6 0.00007 -0.00048 0.00041
H7 0.00152 -0.00002 -0.00036
H8 -0.00010 -0.00069 0.00119
H9 0.00050 -0.00011 0.00016
H10 -0.08581 0.00213 -0.00243
H11 -0.00051 0.00124 -0.00114
H12 -0.00346 0.00023 0.00000
H13 0.00859 -0.00110 -0.00053
H14 -0.00003 -0.00033 0.00035
H15 0.00090 -0.00129 -0.00015
H16 0.00895 0.00013 -0.00135
H17 0.00066 0.00042 -0.00047
H18 0.00102 0.00081 -0.00028
H19 -0.00025 0.00034 0.00107
H20 -0.00052 0.00012 0.00004
H21 0.00043 -0.00102 0.00370
H22 -0.00039 -0.00008 0.00011
H23 0.00019 0.00002 -0.00029
H24 0.00212 -0.00002 0.00059
H25 0.00043 -0.00035 -0.00071
H26 0.00041 0.00026 -0.00022
H27 0.00172 0.00081 -0.00374
Mg1 -0.00170 -0.00116 -0.00066
Mg2 0.00319 -0.00006 -0.00054
Mg3 -0.00187 0.00113 0.00044
Mg4 0.03419 0.01944 -0.00072
Mg5 0.03277 -0.01879 0.00420
Mg6 -0.00568 -0.00036 0.00068
Mg7 0.00241 -0.00039 -0.00045
Mg8 0.00023 0.00003 -0.00195
Mg9 -0.00191 0.00198 0.00032
K1 -0.00074 -0.00086 0.00021
Rb1 -0.00045 0.00024 -0.00076
Rb2 -0.00054 0.00024 0.00169
Rb3 -0.00071 0.00089 0.00111
Rb4 0.00360 -0.00226 0.00218
Au1 0.00018 0.00022 -0.00153
Au2 -0.00041 0.00179 -0.00136
Au3 -0.00030 -0.00098 0.00039
Au4 0.00037 -0.00231 0.00083

H10 moved by -0.01500 -0.00002 0.00000; energy -85063.391248
H1 -0.00055 -0.00286 -0.00214
H2 0.00035 -0.00116 -0.00017
H3 -0.00020 0.00073 -0.00138
H4 -0.00109 0.00308 0.00211
H5 0.00028 -0.00011 0.00099
H6 0.00021 0.00096 0.00061
H7 -0.00089 0.00027 -0.00024
H8 0.00020 -0.00090 0.00126
H9 -0.00049 -0.00001 0.00010
H10 0.08578 -0.00723 0.00107
H11 -0.00039 0.00017 0.00020
H12 0.00323 0.00029 0.00004
H13 -0.00896 0.00086 -0.00014
H14 -0.00026 -0.00018 0.00052
H15 -0.00081 0.00125 -0.00022
H16 -0.00838 -0.00089 -0.00052
H17 0.00021 0.00054 -0.00067
H18 -0.00081 -0.00158 -0.00021
H19 -0.00030 -0.00005 -0.00141
H20 0.00058 0.00058 -0.00029
H21 -0.00214 0.00087 -0.00348
H22 0.00016 -0.00031 -0.00006
H23 -0.00020 -0.00085 0.00062
H24 -0.00160 0.00000 0.00051
H25 0.00029 0.00022 0.00159
H26 0.00079 0.00042 -0.00038
H27 -0.00123 -0.00142 0.00429
Mg1 0.00172 0.00051 0.00113
Mg2 -0.00201 -0.00023 -0.00048
Mg3 0.00071 -0.00085 -0.00117
Mg4 -0.03317 -0.01777 0.00364
Mg5 -0.03454 0.02117 -0.00363
Mg6 0.00529 -0.00055 0.00111
Mg7 -0.00335 -0.00070 -0.00039
Mg8 0.00258 0.00170 0.00097
Mg9 0.00098 0.00182 -0.00236
K1 0.00138 0.00147 0.00003
Rb1 -0.00006 -0.00026 -0.00034
Rb2 -0.00089 0.00059 0.00099
Rb3 0.00058 0.00097 -0.00075
Rb4 -0.00278 0.00140 0.00094
Au1 0.00015 0.00021 -0.00160
Au2 -0.00071 0.00098 -0.00086
Au3 -0.00036 -0.00129 0.00045
Au4 0.00069 -0.00181 -0.00028

H10 moved by 0.00046 0.01499 -0.00001; energy -85063.391351
H1 0.00139 0.00145 0.00100
H2 0.00015 -0.00118 -0.00023
H3 0.00080 0.00298 -0.00064
H4 -0.00178 0.00087 0.00150
H5 0.00033 -0.00046 0.00095
H6 -0.00049 0.00165 0.00139
H7 0.00039 -0.00022 -0.00024
H8 0.00000 -0.00017 0.00170
H9 -0.00001 0.00014 0.00025
H10 0.00188 -0.07125 0.00763
H11 -0.00023 0.00156 -0.00134
H12 -0.00004 0.01405 0.00041
H13 0.00141 -0.00203 -0.00028
H14 -0.00014 -0.00019 0.00060
H15 -0.00098 -0.00054 -0.00031
H16 -0.00030 -0.00170 -0.00086
H17 0.00029 0.00070 -0.00088
H18 0.00112 -0.00063 -0.00032
H19 -0.00001 -0.00010 0.00019
H20 -0.00022 0.00098 0.00126
H21 -0.00160 -0.00083 -0.00101
H22 -0.00016 -0.00009 0.00059
H23 0.00009 0.00029 -0.00035
H24 0.00024 -0.00021 0.00079
H25 0.00008 -0.00021 0.00065
H26 0.00062 0.00072 -0.00074
H27 0.00135 -0.00075 -0.00120
Mg1 -0.00122 -0.00095 -0.00023
Mg2 0.00048 -0.00179 -0.00492
Mg3 0.00073 -0.00040 -0.00075
Mg4 0.01715 0.02517 -0.00140
Mg5 -0.01496 0.02420 -0.00300
Mg6 -0.00052 0.00120 0.00061
Mg7 -0.00025 0.00102 0.00004
Mg8 0.00129 0.00202 -0.00098
Mg9 -0.00092 0.00200 -0.00098
K1 -0.00064 -0.00083 0.00029
Rb1 0.00002 -0.00063 0.00006
Rb2 -0.00120 -0.00063 0.00200
Rb3 -0.00010 0.00127 0.00027
Rb4 -0.00376 0.00669 -0.00062
Au1 0.00004 0.00035 -0.00156
Au2 -0.00054 0.00081 -0.00060
Au3 -0.00043 -0.00145 0.00059
Au4 0.00065 -0.00286 0.00064

H10 moved by -0.00046 -0.01499 0.00001; energy -85063.391383
H1 -0.00115 -0.00082 -0.00160
H2 0.00018 -0.00101 0.00050
H3 -0.00133 -0.00100 -0.00193
H4 0.00087 -0.00105 -0.00090
H5 0.00029 0.00010 0.00072
H6 0.00076 -0.00116 -0.00034
H7 0.00024 0.00044 -0.00037
H8 0.00010 -0.00141 0.00073
H9 0.00002 -0.00028 0.00001
H10 -0.00231 0.06867 -0.00939
H11 -0.00067 -0.00016 0.00041
H12 -0.00019 -0.01314 -0.00038
H13 -0.00165 0.00177 -0.00038
H14 -0.00015 -0.00032 0.00027
H15 0.00105 0.00048 -0.00006
H16 0.00071 0.00092 -0.00100
H17 0.00059 0.00026 -0.00027
H18 -0.00088 -0.00016 -0.00017
H19 -0.00054 0.00038 -0.00053
H20 0.00029 -0.00030 -0.00154
H21 -0.00011 0.00067 0.00127
H22 -0.00007 -0.00031 -0.00053
H23 -0.00009 -0.00113 0.00068
H24 0.00027 0.00018 0.00034
H25 0.00064 0.00009 0.00023
H26 0.00058 -0.00004 0.00014
H27 -0.00086 0.00011 0.00178
Mg1 0.00121 0.00033 0.00069
Mg2 0.00070 0.00151 0.00380
Mg3 -0.00187 0.00070 0.00001
Mg4 -0.01669 -0.02465 0.00440
Mg5 0.01387 -0.02314 0.00374
Mg6 0.00015 -0.00204 0.00116
Mg7 -0.00069 -0.00212 -0.00088
Mg8 0.00153 -0.00031 -0.00001
Mg9 -0.00001 0.00180 -0.00109
K1 0.00129 0.00142 -0.00005
Rb1 -0.00052 0.00062 -0.00115
Rb2 -0.00025 0.00146 0.00069
Rb3 -0.00003 0.00057 0.00012
Rb4 0.00483 -0.00789 0.00388
Au1 0.00028 0.00007 -0.00157
Au2 -0.00056 0.00196 -0.00160
Au3 -0.00023 -0.00082 0.00026
Au4 0.00042 -0.00125 -0.00009

H10 moved by 0.00682 0.00431 0.01264; energy -85063.391625
H1 0.00248 0.00516 0.00164
H2 0.00021 -0.00109 -0.00005
H3 -0.00002 0.00218 -0.00112
H4 -0.00228 0.00164 0.00048
H5 0.00026 -0.00016 0.00095
H6 -0.00015 0.00092 0.00063
H7 0.00089 0.00018 -0.00025
H8 0.00000 -0.00055 0.00095
H9 0.00024 0.00003 0.00042
H10 -0.03934 -0.01196 -0.01545
H11 -0.00062 0.00051 -0.00025
H12 -0.00166 0.00210 -0.00205
H13 0.00372 -0.00099 -0.00135
H14 -0.00001 -0.00031 0.00036
H15 0.00008 -0.00072 -0.00102
H16 0.00456 -0.00049 -0.00205
H17 0.00056 0.00033 -0.00029
H18 0.00088 0.00006 -0.00105
H19 -0.00008 0.00021 0.00182
H20 -0.00038 0.00109 0.00183
H21 0.00182 -0.00172 0.00378
H22 -0.00023 0.00010 0.00083
H23 -0.00005 -0.00060 0.00049
H24 0.00134 -0.00004 0.00062
H25 0.00002 -0.00015 0.00128
H26 0.00048 -0.00001 0.00007
H27 -0.00188 -0.00129 0.00110
Mg1 -0.00247 -0.00176 -0.00071
Mg2 0.00188 -0.00215 -0.00101
Mg3 0.00041 -0.00039 -0.00045
Mg4 0.01770 0.01277 0.00680
Mg5 0.01369 -0.00507 0.00822
Mg6 -0.00281 -0.00012 0.00127
Mg7 0.00075 0.00064 -0.00434
Mg8 -0.00044 0.00025 -0.00254
Mg9 0.00035 0.00193 -0.00180
K1 -0.00020 -0.00037 0.00057
Rb1 -0.00061 0.00007 -0.00068
Rb2 -0.00056 0.00014 0.00188
Rb3 0.00057 0.00093 -0.00021
Rb4 0.00144 -0.00053 0.00217
Au1 0.00006 0.00037 -0.00150
Au2 -0.00056 0.00190 -0.00014
Au3 -0.00040 -0.00092 0.00020
Au4 0.00033 -0.00211 -0.00007

H10 moved by -0.00682 -0.00431 -0.01264; energy -85063.391658
H1 -0.00220 -0.00443 -0.00221
H2 0.00012 -0.00111 0.00031
H3 -0.00052 -0.00019 -0.00147
H4 0.00136 -0.00180 0.00011
H5 0.00037 -0.00021 0.00072
H6 0.00043 -0.00044 0.00040
H7 -0.00026 0.00005 -0.00036
H8 0.00010 -0.00104 0.00150
H9 -0.00023 -0.00016 -0.00017
H10 0.03892 0.00960 0.01375
H11 -0.00029 0.00090 -0.00070
H12 0.00142 -0.00152 0.00207
H13 -0.00397 0.00074 0.00070
H14 -0.00028 -0.00021 0.00052
H15 0.00000 0.00067 0.00065
H16 -0.00410 -0.00030 0.00017
H17 0.00031 0.00063 -0.00085
H18 -0.00065 -0.00084 0.00055
H19 -0.00046 0.00009 -0.00217
H20 0.00046 -0.00042 -0.00214
H21 -0.00359 0.00160 -0.00360
H22 -0.00001 -0.00049 -0.00078
H23 0.00004 -0.00022 -0.00016
H24 -0.00084 0.00002 0.00050
H25 0.00070 0.00002 -0.00040
H26 0.00073 0.00069 -0.00066
H27 0.00238 0.00065 -0.00052
Mg1 0.00245 0.00110 0.00120
Mg2 -0.00067 0.00184 -0.00004
Mg3 -0.00156 0.00068 -0.00028
Mg4 -0.01789 -0.01240 -0.00398
Mg5 -0.01385 0.00590 -0.00716
Mg6 0.00242 -0.00074 0.00050
Mg7 -0.00173 -0.00175 0.00355
Mg8 0.00326 0.00148 0.00155
Mg9 -0.00127 0.00186 -0.00026
K1 0.00084 0.00096 -0.00033
Rb1 0.00011 -0.00008 -0.00042
Rb2 -0.00088 0.00069 0.00080
Rb3 -0.00070 0.00093 0.00060
Rb4 -0.00064 -0.00028 0.00092
Au1 0.00027 0.00006 -0.00163
Au2 -0.00055 0.00085 -0.00208
Au3 -0.00026 -0.00135 0.00065
Au4 0.00073 -0.00201 0.00062

H11 moved by 0.01500 0.00002 0.00000; energy -85063.391660
H1 0.00012 0.00033 -0.00025
H2 0.00012 -0.00105 0.00019
H3 -0.00014 0.00069 -0.00132
H4 -0.00057 0.00004 0.00032
H5 0.00030 -0.00015 0.00083
H6 -0.00030 0.00101 0.00080
H7 0.00036 0.00008 -0.00025
H8 -0.00004 -0.00076 0.00107
H9 0.00004 0.00001 0.00016
H10 -0.00004 -0.00073 -0.00120
H11 -0.03049 -0.01374 0.01849
H12 -0.00020 0.00047 0.00005
H13 -0.00021 -0.00019 -0.00029
H14 -0.00004 -0.00029 0.00042
H15 0.00000 -0.00005 -0.00017
H16 0.00047 -0.00028 -0.00095
H17 0.00097 0.00039 -0.00053
H18 0.00023 -0.00036 -0.00026
H19 -0.00026 0.00024 -0.00014
H20 -0.00001 0.00022 -0.00017
H21 -0.00096 -0.00006 0.00006
H22 -0.00032 0.00010 0.00012
H23 -0.01325 0.00183 -0.00183
H24 0.00018 0.00040 0.00043
H25 0.00006 -0.00034 0.00039
H26 0.00058 0.00034 -0.00039
H27 0.00007 -0.00045 0.00029
Mg1 -0.00033 -0.00028 0.00009
Mg2 0.00100 0.00000 -0.00062
Mg3 -0.00063 0.00005 -0.00013
Mg4 -0.00054 -0.00023 0.00158
Mg5 0.00034 0.00023 0.00048
Mg6 -0.00041 -0.00040 0.00099
Mg7 -0.00023 -0.00069 -0.00027
Mg8 0.00153 0.00075 -0.00057
Mg9 -0.00181 0.00169 -0.00124
K1 0.00378 0.00185 0.00358
Rb1 -0.00034 0.00020 -0.00085
Rb2 -0.00084 0.00053 0.00181
Rb3 0.00227 -0.00119 -0.00076
Rb4 0.00491 -0.00098 -0.00142
Au1 0.00031 0.00026 -0.00158
Au2 -0.00057 0.00136 -0.00118
Au3 0.00077 -0.00106 0.00019
Au4 0.03411 0.01025 -0.01599

H11 moved by -0.01500 -0.00002 0.00000; energy -85063.391676
H1 0.00012 0.00032 -0.00034
H2 0.00021 -0.00115 0.00008
H3 -0.00039 0.00129 -0.00126
H4 -0.00035 -0.00019 0.00028
H5 0.00032 -0.00022 0.00084
H6 0.00058 -0.00049 0.00024
H7 0.00027 0.00015 -0.00036
H8 0.00014 -0.00083 0.00137
H9 -0.00004 -0.00014 0.00010
H10 0.00007 -0.00117 -0.00072
H11 0.02901 0.01427 -0.01816
H12 -0.00003 0.00023 0.00000
H13 -0.00005 -0.00007 -0.00038
H14 -0.00026 -0.00023 0.00046
H15 0.00007 0.00000 -0.00020
H16 -0.00001 -0.00050 -0.00092
H17 -0.00009 0.00057 -0.00061
H18 0.00000 -0.00041 -0.00023
H19 -0.00028 0.00005 -0.00020
H20 0.00007 0.00047 -0.00009
H21 -0.00077 -0.00010 0.00016
H22 0.00009 -0.00049 -0.00007
H23 0.01335 -0.00250 0.00206
H24 0.00033 -0.00043 0.00068
H25 0.00067 0.00022 0.00049
H26 0.00062 0.00034 -0.00021
H27 0.00045 -0.00017 0.00025
Mg1 0.00033 -0.00037 0.00038
Mg2 0.00019 -0.00031 -0.00047
Mg3 -0.00052 0.00023 -0.00060
Mg4 -0.00019 0.00024 0.00158
Mg5 -0.00043 0.00048 0.00042
Mg6 0.00003 -0.00046 0.00078
Mg7 -0.00071 -0.00040 -0.00055
Mg8 0.00129 0.00098 -0.00041
Mg9 0.00087 0.00204 -0.00082
K1 -0.00321 -0.00131 -0.00349
Rb1 -0.00016 -0.00020 -0.00025
Rb2 -0.00061 0.00030 0.00089
Rb3 -0.00244 0.00313 0.00117
Rb4 -0.00390 0.00015 0.00437
Au1 0.00001 0.00016 -0.00155
Au2 -0.00055 0.00140 -0.00106
Au3 -0.00143 -0.00121 0.00066
Au4 -0.03268 -0.01364 0.01565

H11 moved by 0.00046 0.01499 -0.00001; energy -85063.391119
H1 0.00021 0.00058 -0.00039
H2 0.00016 -0.00110 0.00015
H3 -0.00044 0.00112 -0.00119
H4 -0.00045 0.00096 0.00031
H5 0.00032 0.00000 0.00094
H6 0.00096 0.00392 0.00181
H7 0.00025 0.00038 -0.00045
H8 0.00011 -0.00102 0.00100
H9 0.00016 -0.00007 0.00006
H10 0.00055 -0.00010 -0.00178
H11 -0.01481 -0.10271 0.09141
H12 -0.00010 0.00089 -0.00001
H13 -0.00060 0.00053 -0.00090
H14 -0.00015 -0.00036 0.00038
H15 0.00004 0.00046 -0.00025
H16 0.00027 -0.00014 -0.00116
H17 0.00056 0.00018 -0.00038
H18 0.00018 -0.00021 -0.00068
H19 -0.00029 0.00025 -0.00025
H20 0.00006 0.00045 -0.00004
H21 -0.00099 0.00011 -0.00003
H22 0.00011 -0.00035 0.00004
H23 0.00265 0.00461 -0.01890
H24 -0.00035 0.00084 0.00014
H25 0.00037 0.00006 0.00041
H26 0.00064 0.00020 -0.00013
H27 0.00100 0.00041 -0.00018
Mg1 0.00010 -0.00054 0.00051
Mg2 0.00140 -0.00117 -0.00028
Mg3 -0.00151 -0.00069 -0.00003
Mg4 -0.00088 -0.00067 0.00217
Mg5 0.00007 -0.00087 0.00097
Mg6 0.00024 -0.00101 0.00157
Mg7 -0.00079 -0.00092 -0.00049
Mg8 0.00170 0.00041 -0.00062
Mg9 -0.00061 -0.00185 -0.00249
K1 0.00169 0.00150 0.00108
Rb1 0.00012 0.00045 -0.00064
Rb2 -0.00117 0.00109 0.00145
Rb3 -0.00227 0.00323 0.00101
Rb4 -0.00029 0.00009 0.00152
Au1 0.00017 0.00029 -0.00148
Au2 -0.00062 0.00154 -0.00113
Au3 -0.00013 -0.00103 0.00018
Au4 0.01239 0.09029 -0.07327

H11 moved by -0.00046 -0.01499 0.00001; energy -85063.391086
H1 0.00003 0.00008 -0.00020
H2 0.00017 -0.00110 0.00012
H3 -0.00010 0.00086 -0.00139
H4 -0.00047 -0.00110 0.00029
H5 0.00030 -0.00036 0.00073
H6 -0.00069 -0.00345 -0.00080
H7 0.00038 -0.00014 -0.00015
H8 -0.00001 -0.00057 0.00145
H9 -0.00015 -0.00006 0.00020
H10 -0.00051 -0.00180 -0.00015
H11 0.01484 0.10656 -0.09768
H12 -0.00013 -0.00019 0.00005
H13 0.00033 -0.00078 0.00022
H14 -0.00014 -0.00016 0.00050
H15 0.00003 -0.00050 -0.00012
H16 0.00020 -0.00063 -0.00070
H17 0.00032 0.00078 -0.00076
H18 0.00005 -0.00056 0.00020
H19 -0.00026 0.00004 -0.00009
H20 0.00000 0.00025 -0.00023
H21 -0.00073 -0.00027 0.00025
H22 -0.00036 -0.00002 0.00001
H23 -0.00267 -0.00539 0.01963
H24 0.00086 -0.00086 0.00097
H25 0.00037 -0.00017 0.00047
H26 0.00057 0.00048 -0.00047
H27 -0.00048 -0.00103 0.00072
Mg1 -0.00010 -0.00011 -0.00005
Mg2 -0.00022 0.00084 -0.00081
Mg3 0.00036 0.00096 -0.00071
Mg4 0.00016 0.00067 0.00099
Mg5 -0.00016 0.00156 -0.00005
Mg6 -0.00062 0.00014 0.00021
Mg7 -0.00015 -0.00018 -0.00032
Mg8 0.00112 0.00131 -0.00035
Mg9 -0.00034 0.00561 0.00047
K1 -0.00104 -0.00087 -0.00083
Rb1 -0.00062 -0.00046 -0.00046
Rb2 -0.00028 -0.00026 0.00125
Rb3 0.00203 -0.00128 -0.00058
Rb4 0.00107 -0.00087 0.00160
Au1 0.00015 0.00012 -0.00165
Au2 -0.00049 0.00122 -0.00111
Au3 -0.00052 -0.00124 0.00067
Au4 -0.01211 -0.09704 0.07869

H11 moved by 0.00682 0.00431 0.01264; energy -85063.391486
H1 0.00007 0.00032 -0.00035
H2 0.00019 -0.00118 0.00020
H3 -0.00033 0.00103 -0.00141
H4 -0.00048 0.00025 0.00027
H5 0.00028 -0.00038 0.00090
H6 0.00038 0.00261 0.00124
H7 0.00037 0.00012 -0.00041
H8 -0.00001 -0.00088 0.00168
H9 0.00023 0.00005 0.00002
H10 -0.00042 -0.00133 -0.00052
H11 -0.00205 0.04428 -0.07728
H12 -0.00034 0.00039 0.00023
H13 0.00024 -0.00055 0.00007
H14 -0.00001 -0.00028 0.00075
H15 0.00020 -0.00002 -0.00001
H16 0.00027 -0.00048 -0.00063
H17 0.00066 0.00052 -0.00086
H18 0.00013 -0.00032 0.00004
H19 -0.00019 0.00015 -0.00019
H20 -0.00007 0.00013 -0.00009
H21 -0.00075 -0.00015 0.00025
H22 0.00039 -0.00048 -0.00038
H23 -0.00845 -0.01900 0.00495
H24 0.00107 -0.00056 0.00096
H25 -0.00031 -0.00054 0.00006
H26 0.00056 0.00055 -0.00050
H27 -0.00093 -0.00103 0.00096
Mg1 -0.00007 -0.00055 0.00015
Mg2 0.00146 -0.00061 0.00006
Mg3 -0.00137 -0.00046 0.00036
Mg4 0.00006 0.00017 0.00089
Mg5 0.00004 0.00084 -0.00004
Mg6 -0.00073 -0.00023 0.00027
Mg7 0.00028 -0.00050 -0.00027
Mg8 0.00087 0.00108 -0.00048
Mg9 -0.00086 0.00569 -0.00058
K1 0.00491 0.00240 0.00499
Rb1 -0.00072 -0.00011 -0.00094
Rb2 -0.00008 -0.00013 0.00079
Rb3 -0.00093 0.00193 0.00094
Rb4 0.00044 -0.00059 0.00149
Au1 0.00024 0.00047 -0.00149
Au2 -0.00061 0.00155 -0.00119
Au3 -0.00009 -0.00130 0.00049
Au4 0.00649 -0.03284 0.06462

H11 moved by -0.00682 -0.00431 -0.01264; energy -85063.391492
H1 0.00018 0.00033 -0.00024
H2 0.00015 -0.00102 0.00006
H3 -0.00021 0.00095 -0.00117
H4 -0.00044 -0.00040 0.00034
H5 0.00034 0.00001 0.00077
H6 -0.00010 -0.00210 -0.00017
H7 0.00026 0.00012 -0.00019
H8 0.00012 -0.00070 0.00076
H9 -0.00022 -0.00019 0.00024
H10 0.00045 -0.00058 -0.00139
H11 0.00224 -0.04150 0.07681
H12 0.00012 0.00031 -0.00018
H13 -0.00051 0.00031 -0.00075
H14 -0.00029 -0.00024 0.00012
H15 -0.00013 -0.00003 -0.00036
H16 0.00020 -0.00029 -0.00123
H17 0.00022 0.00043 -0.00028
H18 0.00010 -0.00046 -0.00053
H19 -0.00035 0.00014 -0.00015
H20 0.00013 0.00056 -0.00017
H21 -0.00097 -0.00001 -0.00002
H22 -0.00062 0.00009 0.00043
H23 0.00841 0.01818 -0.00468
H24 -0.00056 0.00054 0.00015
H25 0.00103 0.00041 0.00082
H26 0.00065 0.00013 -0.00010
H27 0.00145 0.00041 -0.00041
Mg1 0.00007 -0.00009 0.00032
Mg2 -0.00028 0.00030 -0.00115
Mg3 0.00022 0.00073 -0.00109
Mg4 -0.00078 -0.00017 0.00226
Mg5 -0.00014 -0.00014 0.00095
Mg6 0.00035 -0.00064 0.00151
Mg7 -0.00121 -0.00060 -0.00055
Mg8 0.00195 0.00064 -0.00050
Mg9 -0.00010 -0.00196 -0.00147
K1 -0.00458 -0.00192 -0.00506
Rb1 0.00023 0.00010 -0.00014
Rb2 -0.00137 0.00096 0.00190
Rb3 0.00080 -0.00008 -0.00058
Rb4 0.00033 -0.00021 0.00162
Au1 0.00008 -0.00005 -0.00164
Au2 -0.00050 0.00120 -0.00105
Au3 -0.00057 -0.00096 0.00036
Au4 -0.00615 0.02749 -0.06418

H12 moved by 0.01500 0.00002 0.00000; energy -85063.391487
H1 0.00414 -0.00051 0.00671
H2 0.00020 -0.00108 0.00036
H3 0.00050 0.00254 0.00062
H4 0.00396 0.00098 -0.00673
H5 0.00032 -0.00018 0.00069
H6 0.00065 -0.00098 -0.00135
H7 0.00300 0.00012 -0.00036
H8 -0.00018 -0.00121 0.00123
H9 0.00119 -0.00010 0.00014
H10 -0.00334 -0.00070 -0.00104
H11 -0.00053 0.00072 -0.00071
H12 -0.05374 -0.00315 0.00146
H13 0.00076 0.00099 -0.00032
H14 -0.00004 -0.00019 0.00040
H15 0.00479 0.00049 -0.00095
H16 0.00112 -0.00143 -0.00101
H17 0.00054 0.00048 -0.00056
H18 0.00480 -0.00054 0.00043
H19 0.00050 0.00060 0.00152
H20 -0.00017 0.00006 0.00002
H21 0.00054 0.00252 0.00364
H22 -0.00112 -0.00005 0.00020
H23 0.00009 -0.00027 -0.00018
H24 0.00142 0.00009 0.00059
H25 0.00124 -0.00047 -0.00122
H26 0.00053 0.00030 -0.00024
H27 0.00131 -0.00263 -0.00309
Mg1 -0.00299 -0.00168 -0.00143
Mg2 0.01184 -0.00009 -0.00057
Mg3 -0.00357 0.00182 0.00143
Mg4 0.01237 -0.00402 0.00345
Mg5 0.01289 0.00458 -0.00130
Mg6 -0.00430 -0.00045 0.00096
Mg7 0.00145 -0.00045 -0.00037
Mg8 0.00050 -0.00028 -0.00225
Mg9 -0.00146 0.00236 0.00038
K1 0.00010 0.00051 0.00013
Rb1 -0.00126 0.00081 -0.00181
Rb2 0.00193 0.00153 0.00044
Rb3 -0.00043 0.00035 0.00068
Rb4 0.00059 -0.00047 0.00151
Au1 0.00036 0.00016 -0.00153
Au2 -0.00069 0.00195 -0.00109
Au3 -0.00046 -0.00110 0.00041
Au4 0.00066 -0.00197 0.00067

H12 moved by -0.01500 -0.00002 0.00000; energy -85063.391490
H1 -0.00394 0.00115 -0.00726
H2 0.00013 -0.00112 -0.00010
H3 -0.00106 -0.00057 -0.00321
H4 -0.00484 -0.00115 0.00738
H5 0.00031 -0.00019 0.00098
H6 -0.00035 0.00146 0.00238
H7 -0.00238 0.00011 -0.00022
H8 0.00028 -0.00038 0.00123
H9 -0.00118 -0.00003 0.00012
H10 0.00336 -0.00108 -0.00087
H11 -0.00037 0.00069 -0.00024
H12 0.05355 0.00553 -0.00142
H13 -0.00100 -0.00127 -0.00035
H14 -0.00025 -0.00032 0.00047
H15 -0.00480 -0.00056 0.00060
H16 -0.00067 0.00064 -0.00084
H17 0.00034 0.00048 -0.00058
H18 -0.00450 -0.00024 -0.00090
H19 -0.00105 -0.00032 -0.00187
H20 0.00023 0.00063 -0.00028
H21 -0.00226 -0.00270 -0.00343
H22 0.00089 -0.00035 -0.00015
H23 -0.00009 -0.00055 0.00051
H24 -0.00091 -0.00013 0.00051
H25 -0.00051 0.00034 0.00210
H26 0.00067 0.00038 -0.00036
H27 -0.00081 0.00199 0.00362
Mg1 0.00300 0.00102 0.00187
Mg2 -0.01066 -0.00024 -0.00059
Mg3 0.00241 -0.00154 -0.00219
Mg4 -0.01229 0.00318 -0.00024
Mg5 -0.01385 -0.00478 0.00222
Mg6 0.00392 -0.00037 0.00082
Mg7 -0.00239 -0.00064 -0.00046
Mg8 0.00232 0.00202 0.00127
Mg9 0.00052 0.00144 -0.00243
K1 0.00054 0.00007 0.00011
Rb1 0.00076 -0.00083 0.00073
Rb2 -0.00334 -0.00065 0.00219
Rb3 0.00030 0.00151 -0.00030
Rb4 0.00022 -0.00035 0.00160
Au1 -0.00004 0.00026 -0.00160
Au2 -0.00042 0.00080 -0.00115
Au3 -0.00020 -0.00117 0.00044
Au4 0.00041 -0.00215 -0.00011

H12 moved by 0.00046 0.01499 -0.00001; energy -85063.391464
H1 -0.00081 -0.00139 -0.00187
H2 0.00020 -0.00097 -0.00001
H3 0.00362 0.00260 0.00214
H4 0.00071 -0.00165 -0.00171
H5 0.00025 -0.00010 0.00081
H6 -0.00254 0.00113 0.00358
H7 0.00031 -0.00026 -0.00019
H8 -0.00005 0.00051 0.00052
H9 0.00014 -0.00036 0.00034
H10 -0.00014 0.01251 -0.00339
H11 -0.00034 0.00124 -0.00067
H12 -0.00606 -0.05690 -0.00188
H13 0.00117 -0.00053 -0.00037
H14 -0.00006 -0.00004 0.00043
H15 -0.00028 -0.00129 -0.00016
H16 -0.00098 -0.00061 -0.00092
H17 0.00041 0.00063 -0.00060
H18 0.00023 -0.00153 -0.00036
H19 -0.00012 -0.00004 0.00079
H20 0.00011 0.00087 0.00043
H21 0.00069 0.00070 0.00243
H22 -0.00001 -0.00077 0.00084
H23 0.00000 -0.00047 0.00014
H24 0.00034 -0.00009 0.00089
H25 0.00022 -0.00035 0.00130
H26 0.00058 0.00017 -0.00033
H27 -0.00133 0.00049 0.00252
Mg1 -0.00115 0.00214 -0.00047
Mg2 0.00114 0.00910 0.00121
Mg3 0.00025 0.00225 -0.00101
Mg4 -0.00186 0.01498 0.00075
Mg5 0.00283 0.01614 -0.00055
Mg6 -0.00021 0.00089 0.00071
Mg7 -0.00077 -0.00051 -0.00271
Mg8 0.00074 0.00059 -0.00148
Mg9 0.00051 0.00200 -0.00236
K1 0.00027 -0.00072 0.00026
Rb1 0.00046 -0.00009 0.00022
Rb2 0.00147 0.00400 -0.00034
Rb3 -0.00021 0.00069 0.00077
Rb4 0.00065 -0.00220 0.00183
Au1 0.00024 0.00035 -0.00144
Au2 -0.00078 0.00079 -0.00037
Au3 -0.00037 -0.00130 0.00026
Au4 0.00052 -0.00255 0.00003

H12 moved by -0.00046 -0.01499 0.00001; energy -85063.391449
H1 0.00098 0.00206 0.00121
H2 0.00013 -0.00123 0.00027
H3 -0.00410 -0.00061 -0.00468
H4 -0.00156 0.00151 0.00224
H5 0.00038 -0.00027 0.00086
H6 0.00279 -0.00063 -0.00251
H7 0.00031 0.00049 -0.00042
H8 0.00015 -0.00208 0.00191
H9 -0.00014 0.00022 -0.00009
H10 0.00016 -0.01468 0.00153
H11 -0.00057 0.00016 -0.00027
H12 0.00582 0.05867 0.00181
H13 -0.00144 0.00028 -0.00029
H14 -0.00023 -0.00048 0.00044
H15 0.00036 0.00124 -0.00020
H16 0.00145 -0.00015 -0.00093
H17 0.00047 0.00033 -0.00054
H18 -0.00002 0.00076 -0.00013
H19 -0.00043 0.00033 -0.00113
H20 -0.00005 -0.00018 -0.00070
H21 -0.00241 -0.00085 -0.00220
H22 -0.00022 0.00036 -0.00080
H23 -0.00001 -0.00036 0.00020
H24 0.00017 0.00007 0.00023
H25 0.00050 0.00022 -0.00042
H26 0.00062 0.00051 -0.00027
H27 0.00184 -0.00110 -0.00196
Mg1 0.00115 -0.00274 0.00094
Mg2 0.00003 -0.00934 -0.00210
Mg3 -0.00139 -0.00192 0.00028
Mg4 0.00183 -0.01551 0.00244
Mg5 -0.00373 -0.01603 0.00146
Mg6 -0.00018 -0.00176 0.00105
Mg7 -0.00017 -0.00059 0.00190
Mg8 0.00208 0.00113 0.00051
Mg9 -0.00145 0.00180 0.00031
K1 0.00037 0.00130 -0.00001
Rb1 -0.00096 0.00009 -0.00131
Rb2 -0.00279 -0.00305 0.00290
Rb3 0.00008 0.00116 -0.00038
Rb4 0.00016 0.00138 0.00128
Au1 0.00008 0.00007 -0.00169
Au2 -0.00033 0.00197 -0.00185
Au3 -0.00029 -0.00097 0.00058
Au4 0.00054 -0.00157 0.00051

H12 moved by 0.00682 0.00431 0.01264; energy -85063.391485
H1 0.00760 -0.00185 0.00703
H2 0.00026 -0.00105 0.00037
H3 0.00318 0.00347 0.00127
H4 -0.00425 -0.00160 0.00116
H5 0.00033 -0.00018 0.00101
H6 -0.00186 0.00107 0.00127
H7 0.00158 0.00015 -0.00048
H8 0.00004 -0.00104 0.00071
H9 0.00060 0.00002 0.00026
H10 -0.00153 0.00341 -0.00385
H11 -0.00043 0.00084 -0.00044
H12 -0.02430 -0.01994 -0.04471
H13 0.00057 0.00008 -0.00109
H14 -0.00010 -0.00033 0.00041
H15 0.00287 -0.00009 -0.00142
H16 0.00033 -0.00104 -0.00178
H17 0.00050 0.00024 -0.00025
H18 0.00152 -0.00090 -0.00090
H19 0.00069 0.00086 0.00265
H20 0.00001 0.00054 0.00040
H21 0.00288 0.00386 0.00493
H22 -0.00057 0.00011 0.00178
H23 -0.00011 -0.00047 0.00034
H24 0.00103 0.00029 0.00101
H25 0.00019 0.00019 0.00172
H26 0.00054 0.00008 0.00055
H27 -0.00221 0.00117 0.00198
Mg1 -0.00370 -0.00130 -0.00020
Mg2 0.00609 0.00406 0.01456
Mg3 0.00025 0.00024 0.00075
Mg4 0.00583 0.00272 0.01039
Mg5 0.00572 0.00712 0.00732
Mg6 -0.00204 -0.00020 0.00168
Mg7 0.00021 -0.00198 -0.00373
Mg8 -0.00045 -0.00059 -0.00373
Mg9 0.00077 0.00169 -0.00275
K1 0.00029 -0.00002 0.00032
Rb1 -0.00150 0.00091 -0.00151
Rb2 -0.00060 0.00020 0.00310
Rb3 0.00005 0.00120 0.00012
Rb4 0.00051 -0.00100 0.00190
Au1 0.00008 0.00030 -0.00156
Au2 -0.00084 0.00180 -0.00057
Au3 -0.00047 -0.00076 -0.00007
Au4 0.00046 -0.00225 0.00007

H12 moved by -0.00682 -0.00431 -0.01264; energy -85063.391489
H1 -0.00727 0.00244 -0.00753
H2 0.00007 -0.00115 -0.00011
H3 -0.00367 -0.00146 -0.00382
H4 0.00337 0.00144 -0.00062
H5 0.00029 -0.00019 0.00066
H6 0.00213 -0.00058 -0.00024
H7 -0.00094 0.00008 -0.00014
H8 0.00006 -0.00055 0.00175
H9 -0.00059 -0.00016 0.00000
H10 0.00157 -0.00522 0.00196
H11 -0.00047 0.00057 -0.00051
H12 0.02451 0.02036 0.04302
H13 -0.00082 -0.00034 0.00043
H14 -0.00019 -0.00018 0.00047
H15 -0.00281 0.00004 0.00106
H16 0.00012 0.00027 -0.00009
H17 0.00037 0.00073 -0.00089
H18 -0.00131 0.00012 0.00041
H19 -0.00122 -0.00058 -0.00299
H20 0.00006 0.00015 -0.00067
H21 -0.00468 -0.00409 -0.00477
H22 0.00033 -0.00050 -0.00173
H23 0.00010 -0.00036 -0.00002
H24 -0.00053 -0.00032 0.00011
H25 0.00054 -0.00032 -0.00084
H26 0.00067 0.00061 -0.00115
H27 0.00273 -0.00179 -0.00142
Mg1 0.00368 0.00067 0.00069
Mg2 -0.00499 -0.00376 -0.01401
Mg3 -0.00142 0.00006 -0.00149
Mg4 -0.00654 -0.00270 -0.00728
Mg5 -0.00624 -0.00675 -0.00632
Mg6 0.00166 -0.00066 0.00009
Mg7 -0.00118 0.00091 0.00293
Mg8 0.00329 0.00234 0.00274
Mg9 -0.00171 0.00211 0.00070
K1 0.00035 0.00060 -0.00008
Rb1 0.00101 -0.00094 0.00042
Rb2 -0.00087 0.00060 -0.00039
Rb3 -0.00018 0.00065 0.00027
Rb4 0.00031 0.00018 0.00122
Au1 0.00024 0.00012 -0.00157
Au2 -0.00027 0.00095 -0.00166
Au3 -0.00018 -0.00152 0.00092
Au4 0.00061 -0.00186 0.00049

H13 moved by 0.01500 0.00002 0.00000; energy -85063.391325
H1 0.00128 0.00035 -0.00027
H2 -0.00018 -0.00110 -0.00003
H3 0.00021 0.00099 -0.00127
H4 0.00025 0.00369 0.00248
H5 0.00028 -0.00011 0.00101
H6 0.00007 0.00116 0.00058
H7 0.00102 -0.00352 -0.00244
H8 -0.00002 -0.00084 0.00117
H9 -0.00002 -0.00092 0.00006
H10 0.00884 0.00031 -0.00156
H11 -0.00053 0.00024 0.00017
H12 0.00076 0.00163 -0.00006
H13 -0.07526 -0.00089 -0.00119
H14 -0.00015 -0.00019 0.00049
H15 -0.00280 -0.00025 -0.00023
H16 0.00859 -0.00125 -0.00014
H17 0.00042 0.00087 -0.00110
H18 0.00097 -0.00153 -0.00016
H19 -0.00004 -0.00001 -0.00117
H20 -0.00009 0.00031 -0.00034
H21 -0.00036 0.00085 -0.00305
H22 0.00009 -0.00006 0.00118
H23 0.00003 -0.00087 0.00067
H24 0.00125 -0.00097 0.00464
H25 0.00003 -0.00007 0.00044
H26 0.00063 0.00072 -0.00073
H27 0.00172 -0.00039 0.00025
Mg1 -0.00158 0.00074 0.00095
Mg2 -0.00088 -0.00125 -0.00139
Mg3 0.00209 0.00011 -0.00030
Mg4 -0.00580 -0.00002 0.00165
Mg5 0.02757 0.01523 -0.00417
Mg6 0.02833 -0.01476 0.00531
Mg7 -0.00164 -0.00061 0.00079
Mg8 0.00382 0.00080 -0.00045
Mg9 -0.00183 0.00209 -0.00236
K1 0.00199 0.00031 0.00012
Rb1 0.00001 -0.00001 -0.00056
Rb2 -0.00098 0.00041 0.00140
Rb3 0.00173 0.00088 0.00045
Rb4 -0.00075 -0.00019 0.00150
Au1 0.00030 0.00029 -0.00160
Au2 -0.00014 0.00099 -0.00135
Au3 0.00002 -0.00142 0.00089
Au4 0.00077 -0.00174 -0.00026

H13 moved by -0.01500 -0.00002 0.00000; energy -85063.391329
H1 -0.00103 0.00031 -0.00031
H2 0.00051 -0.00110 0.00029
H3 -0.00074 0.00098 -0.00131
H4 -0.00118 -0.00384 -0.00187
H5 0.00034 -0.00027 0.00067
H6 0.00020 -0.00068 0.00044
H7 -0.00038 0.00377 0.00184
H8 0.00012 -0.00075 0.00128
H9 0.00003 0.00078 0.00019
H10 -0.00871 -0.00220 -0.00036
H11 -0.00038 0.00117 -0.00111
H12 -0.00100 -0.00093 0.00011
H13 0.07514 -0.00215 0.00142
H14 -0.00014 -0.00033 0.00039
H15 0.00287 0.00005 -0.00013
H16 -0.00823 0.00049 -0.00174
H17 0.00046 0.00009 -0.00004
H18 -0.00072 0.00077 -0.00033
H19 -0.00051 0.00030 0.00083
H20 0.00015 0.00038 0.00007
H21 -0.00138 -0.00101 0.00328
H22 -0.00033 -0.00034 -0.00113
H23 -0.00003 0.00004 -0.00034
H24 -0.00072 0.00094 -0.00353
H25 0.00069 -0.00005 0.00044
H26 0.00057 -0.00004 0.00014
H27 -0.00121 -0.00022 0.00028
Mg1 0.00156 -0.00139 -0.00048
Mg2 0.00208 0.00094 0.00031
Mg3 -0.00323 0.00018 -0.00038
Mg4 0.00509 -0.00002 0.00151
Mg5 -0.02630 -0.01314 0.00464
Mg6 -0.03023 0.01534 -0.00399
Mg7 0.00071 -0.00048 -0.00160
Mg8 -0.00100 0.00093 -0.00056
Mg9 0.00088 0.00170 0.00032
K1 -0.00135 0.00033 0.00012
Rb1 -0.00051 0.00000 -0.00054
Rb2 -0.00046 0.00042 0.00129
Rb3 -0.00186 0.00098 -0.00009
Rb4 0.00156 -0.00060 0.00160
Au1 0.00002 0.00013 -0.00154
Au2 -0.00097 0.00176 -0.00088
Au3 -0.00068 -0.00084 -0.00004
Au4 0.00029 -0.00236 0.00082

H13 moved by 0.00046 0.01499 -0.00001; energy -85063.391411
H1 0.00015 0.00005 -0.00028
H2 0.00007 -0.00070 0.00080
H3 -0.00027 0.00118 -0.00123
H4 0.00123 0.00184 0.00198
H5 0.00029 -0.00054 0.00086
H6 0.00054 0.00195 0.00119
H7 -0.00124 0.00167 0.00119
H8 -0.00006 -0.00062 0.00168
H9 -0.00050 0.00159 0.00093
H10 -0.00071 -0.00279 -0.00083
H11 -0.00052 0.00135 -0.00115
H12 0.00105 -0.00006 -0.00019
H13 -0.00185 -0.06388 0.01049
H14 0.00003 -0.00010 0.00064
H15 0.00004 0.01228 -0.00078
H16 0.00156 -0.00209 -0.00070
H17 0.00054 0.00105 -0.00114
H18 -0.00095 -0.00087 -0.00042
H19 -0.00030 -0.00005 0.00011
H20 0.00005 0.00029 -0.00047
H21 -0.00020 -0.00062 -0.00126
H22 -0.00006 -0.00021 0.00025
H23 0.00014 0.00014 -0.00023
H24 -0.00019 -0.00104 -0.00028
H25 0.00036 0.00009 0.00114
H26 0.00049 0.00089 -0.00066
H27 0.00029 -0.00048 0.00044
Mg1 0.00128 -0.00108 -0.00011
Mg2 -0.00077 -0.00105 -0.00088
Mg3 -0.00051 -0.00175 -0.00430
Mg4 -0.00053 0.00176 0.00166
Mg5 0.01231 0.02265 -0.00398
Mg6 -0.01205 0.02124 -0.00353
Mg7 -0.00085 -0.00009 -0.00067
Mg8 0.00138 0.00271 -0.00136
Mg9 -0.00019 0.00191 -0.00137
K1 0.00055 0.00530 0.00012
Rb1 -0.00032 -0.00076 0.00009
Rb2 -0.00071 0.00003 0.00170
Rb3 0.00009 0.00253 -0.00027
Rb4 0.00061 -0.00085 0.00176
Au1 0.00017 0.00041 -0.00156
Au2 -0.00062 0.00122 -0.00041
Au3 0.00022 -0.00176 0.00055
Au4 -0.00003 -0.00273 0.00048

H13 moved by -0.00046 -0.01499 0.00001; energy -85063.391417
H1 0.00009 0.00059 -0.00031
H2 0.00027 -0.00151 -0.00054
H3 -0.00027 0.00079 -0.00135
H4 -0.00214 -0.00201 -0.00137
H5 0.00034 0.00017 0.00081
H6 -0.00025 -0.00146 -0.00014
H7 0.00187 -0.00146 -0.00181
H8 0.00016 -0.00096 0.00076
H9 0.00050 -0.00172 -0.00066
H10 0.00070 0.00087 -0.00107
H11 -0.00039 0.00006 0.00021
H12 -0.00127 0.00074 0.00024
H13 0.00142 0.06319 -0.01072
H14 -0.00032 -0.00042 0.00024
H15 0.00003 -0.01213 0.00038
H16 -0.00107 0.00132 -0.00116
H17 0.00034 -0.00009 0.00001
H18 0.00118 0.00008 -0.00007
H19 -0.00025 0.00034 -0.00044
H20 0.00001 0.00040 0.00021
H21 -0.00154 0.00046 0.00151
H22 -0.00017 -0.00018 -0.00018
H23 -0.00015 -0.00097 0.00057
H24 0.00072 0.00100 0.00144
H25 0.00037 -0.00022 -0.00026
H26 0.00071 -0.00021 0.00006
H27 0.00022 -0.00015 0.00012
Mg1 -0.00128 0.00045 0.00057
Mg2 0.00194 0.00077 -0.00021
Mg3 -0.00063 0.00206 0.00354
Mg4 -0.00019 -0.00173 0.00149
Mg5 -0.01139 -0.02144 0.00461
Mg6 0.01083 -0.02180 0.00509
Mg7 -0.00008 -0.00100 -0.00016
Mg8 0.00145 -0.00100 0.00036
Mg9 -0.00076 0.00189 -0.00069
K1 0.00007 -0.00524 0.00015
Rb1 -0.00018 0.00075 -0.00118
Rb2 -0.00073 0.00080 0.00098
Rb3 -0.00022 -0.00068 0.00065
Rb4 0.00020 0.00003 0.00135
Au1 0.00015 0.00001 -0.00157
Au2 -0.00050 0.00154 -0.00182
Au3 -0.00088 -0.00051 0.00030
Au4 0.00110 -0.00139 0.00007

H13 moved by 0.00682 0.00431 0.01264; energy -85063.391627
H1 0.00060 0.00042 -0.00025
H2 -0.00008 -0.00069 0.00089
H3 -0.00006 0.00101 -0.00117
H4 0.00200 0.00511 0.00241
H5 0.00050 0.00002 0.00114
H6 0.00022 0.00174 0.00066
H7 -0.00131 0.00170 -0.00011
H8 -0.00002 -0.00073 0.00096
H9 -0.00011 0.00056 0.00020
H10 0.00355 -0.00088 -0.00215
H11 -0.00047 0.00020 0.00017
H12 0.00062 0.00077 -0.00084
H13 -0.03524 -0.00928 -0.01918
H14 -0.00012 -0.00021 0.00043
H15 -0.00121 0.00080 -0.00191
H16 0.00401 -0.00115 -0.00140
H17 0.00040 0.00045 -0.00057
H18 0.00023 -0.00108 -0.00095
H19 -0.00047 0.00012 0.00063
H20 -0.00023 0.00042 -0.00022
H21 -0.00239 -0.00097 0.00089
H22 0.00034 0.00001 0.00194
H23 0.00007 -0.00100 0.00092
H24 0.00364 -0.00228 0.00606
H25 0.00025 0.00036 0.00128
H26 0.00056 0.00027 -0.00007
H27 0.00104 -0.00049 0.00044
Mg1 0.00079 -0.00082 0.00019
Mg2 -0.00162 -0.00163 -0.00131
Mg3 0.00066 -0.00183 -0.00036
Mg4 -0.00272 0.00044 0.00192
Mg5 0.01256 0.00940 0.00510
Mg6 0.01282 -0.00496 0.01010
Mg7 0.00038 -0.00071 -0.00109
Mg8 0.00286 0.00050 -0.00452
Mg9 -0.00292 0.00186 -0.00325
K1 0.00110 0.00183 0.00119
Rb1 -0.00016 -0.00001 -0.00048
Rb2 -0.00079 0.00038 0.00129
Rb3 0.00082 0.00163 0.00086
Rb4 -0.00008 -0.00039 0.00179
Au1 0.00031 0.00048 -0.00136
Au2 -0.00080 0.00187 -0.00012
Au3 -0.00046 -0.00129 0.00028
Au4 0.00095 -0.00193 -0.00044

H13 moved by -0.00682 -0.00431 -0.01264; energy -85063.391639
H1 -0.00036 0.00023 -0.00035
H2 0.00042 -0.00152 -0.00064
H3 -0.00048 0.00096 -0.00141
H4 -0.00288 -0.00520 -0.00178
H5 0.00012 -0.00039 0.00054
H6 0.00005 -0.00124 0.00037
H7 0.00194 -0.00149 -0.00051
H8 0.00012 -0.00086 0.00149
H9 0.00013 -0.00071 0.00005
H10 -0.00354 -0.00104 0.00023
H11 -0.00044 0.00120 -0.00111
H12 -0.00085 -0.00007 0.00088
H13 0.03498 0.00870 0.01846
H14 -0.00017 -0.00031 0.00045
H15 0.00127 -0.00096 0.00154
H16 -0.00355 0.00038 -0.00045
H17 0.00048 0.00051 -0.00057
H18 0.00001 0.00030 0.00047
H19 -0.00007 0.00017 -0.00097
H20 0.00029 0.00027 -0.00004
H21 0.00067 0.00081 -0.00065
H22 -0.00057 -0.00040 -0.00190
H23 -0.00007 0.00018 -0.00060
H24 -0.00318 0.00231 -0.00502
H25 0.00047 -0.00048 -0.00040
H26 0.00064 0.00042 -0.00053
H27 -0.00054 -0.00013 0.00011
Mg1 -0.00081 0.00018 0.00028
Mg2 0.00279 0.00132 0.00024
Mg3 -0.00178 0.00211 -0.00033
Mg4 0.00200 -0.00043 0.00123
Mg5 -0.01244 -0.00857 -0.00443
Mg6 -0.01339 0.00432 -0.00821
Mg7 -0.00131 -0.00039 0.00027
Mg8 -0.00007 0.00123 0.00357
Mg9 0.00200 0.00195 0.00120
K1 -0.00045 -0.00125 -0.00093
Rb1 -0.00034 0.00000 -0.00062
Rb2 -0.00065 0.00044 0.00139
Rb3 -0.00095 0.00023 -0.00031
Rb4 0.00088 -0.00043 0.00133
Au1 0.00001 -0.00005 -0.00177
Au2 -0.00032 0.00089 -0.00212
Au3 -0.00020 -0.00098 0.00057
Au4 0.00011 -0.00219 0.00099

H14 moved by 0.01500 0.00002 0.00000; energy -85063.391660
H1 0.00004 0.00040 -0.00027
H2 0.00214 -0.00064 -0.00026
H3 -0.00030 0.00106 -0.00135
H4 -0.00031 -0.00012 0.00043
H5 -0.01234 -0.00456 0.00518
H6 0.00037 0.00009 0.00069
H7 0.00026 0.00005 -0.00031
H8 0.00009 -0.00069 0.00111
H9 -0.00020 -0.00018 0.00040
H10 0.00013 -0.00095 -0.00086
H11 -0.00034 0.00069 -0.00036
H12 -0.00001 0.00043 -0.00001
H13 -0.00013 0.00005 -0.00036
H14 -0.03072 0.00997 -0.01788
H15 0.00004 -0.00013 -0.00010
H16 0.00012 -0.00055 -0.00101
H17 0.00038 0.00042 -0.00053
H18 -0.00001 -0.00038 -0.00025
H19 -0.00053 0.00021 -0.00023
H20 0.00090 0.00042 -0.00002
H21 -0.00093 -0.00004 0.00011
H22 -0.00056 -0.00113 0.00052
H23 -0.00001 -0.00052 0.00021
H24 0.00001 -0.00035 0.00028
H25 0.00042 0.00004 0.00039
H26 0.00067 0.00035 -0.00018
H27 0.00026 -0.00015 0.00034
Mg1 0.00037 -0.00037 0.00038
Mg2 0.00035 -0.00015 -0.00097
Mg3 -0.00074 0.00036 -0.00053
Mg4 -0.00041 -0.00004 0.00142
Mg5 -0.00031 0.00025 0.00032
Mg6 0.00011 -0.00043 0.00106
Mg7 -0.00042 -0.00084 -0.00032
Mg8 0.00277 0.00081 0.00005
Mg9 -0.00191 0.00267 -0.00058
K1 0.00592 0.00229 0.00363
Rb1 0.00028 -0.00006 -0.00074
Rb2 0.00324 0.00303 0.00236
Rb3 -0.00045 0.00087 -0.00013
Rb4 0.00143 -0.00087 0.00082
Au1 0.03103 -0.00996 0.00854
Au2 -0.00101 0.00172 -0.00161
Au3 -0.00033 -0.00105 0.00040
Au4 0.00063 -0.00203 0.00025

H14 moved by -0.01500 -0.00002 0.00000; energy -85063.391668
H1 0.00020 0.00025 -0.00032
H2 -0.00181 -0.00156 0.00052
H3 -0.00024 0.00091 -0.00122
H4 -0.00061 -0.00004 0.00018
H5 0.01300 0.00403 -0.00339
H6 -0.00009 0.00040 0.00035
H7 0.00038 0.00018 -0.00030
H8 0.00001 -0.00089 0.00134
H9 0.00021 0.00004 -0.00013
H10 -0.00010 -0.00096 -0.00105
H11 -0.00056 0.00071 -0.00057
H12 -0.00022 0.00026 0.00006
H13 -0.00013 -0.00031 -0.00031
H14 0.02986 -0.00946 0.01756
H15 0.00003 0.00007 -0.00026
H16 0.00035 -0.00024 -0.00085
H17 0.00050 0.00054 -0.00061
H18 0.00024 -0.00041 -0.00024
H19 -0.00002 0.00008 -0.00010
H20 -0.00084 0.00027 -0.00025
H21 -0.00079 -0.00013 0.00012
H22 0.00031 0.00073 -0.00046
H23 0.00000 -0.00030 0.00012
H24 0.00050 0.00032 0.00084
H25 0.00031 -0.00018 0.00050
H26 0.00053 0.00033 -0.00042
H27 0.00025 -0.00048 0.00021
Mg1 -0.00037 -0.00026 0.00008
Mg2 0.00083 -0.00015 -0.00013
Mg3 -0.00041 -0.00006 -0.00022
Mg4 -0.00031 0.00005 0.00173
Mg5 0.00021 0.00047 0.00057
Mg6 -0.00049 -0.00042 0.00072
Mg7 -0.00052 -0.00024 -0.00050
Mg8 0.00005 0.00093 -0.00103
Mg9 0.00096 0.00120 -0.00146
K1 -0.00507 -0.00162 -0.00318
Rb1 -0.00076 0.00002 -0.00037
Rb2 -0.00482 -0.00234 0.00028
Rb3 0.00030 0.00098 0.00050
Rb4 -0.00066 0.00008 0.00234
Au1 -0.03022 0.00952 -0.01079
Au2 -0.00010 0.00102 -0.00062
Au3 -0.00033 -0.00121 0.00045
Au4 0.00044 -0.00208 0.00031

H14 moved by 0.00046 0.01499 -0.00001; energy -85063.391027
H1 0.00026 0.00055 -0.00052
H2 0.00083 -0.00103 -0.00014
H3 0.00004 0.00120 -0.00167
H4 -0.00058 0.00016 -0.00024
H5 -0.00372 0.00777 -0.01992
H6 -0.00004 0.00058 0.00028
H7 0.00023 0.00060 -0.00053
H8 -0.00001 -0.00114 0.00123
H9 -0.00038 0.00073 -0.00149
H10 -0.00006 -0.00089 -0.00099
H11 -0.00048 0.00060 -0.00044
H12 -0.00004 0.00056 -0.00018
H13 -0.00006 0.00003 -0.00037
H14 0.00924 -0.11571 0.09685
H15 -0.00016 0.00036 -0.00041
H16 -0.00003 0.00075 -0.00054
H17 0.00043 0.00036 -0.00058
H18 0.00029 0.00034 -0.00042
H19 -0.00006 0.00025 -0.00030
H20 0.00023 0.00032 -0.00002
H21 -0.00090 0.00009 0.00008
H22 0.00078 0.00110 -0.00069
H23 0.00000 -0.00024 0.00032
H24 0.00004 -0.00017 0.00073
H25 -0.00051 0.00081 -0.00008
H26 0.00058 0.00053 -0.00025
H27 0.00023 -0.00009 0.00036
Mg1 -0.00054 -0.00120 0.00095
Mg2 0.00037 -0.00058 0.00042
Mg3 0.00016 -0.00062 0.00053
Mg4 -0.00020 -0.00065 0.00175
Mg5 0.00005 0.00009 0.00081
Mg6 -0.00046 -0.00139 0.00102
Mg7 -0.00001 -0.00105 -0.00058
Mg8 0.00065 0.00048 -0.00109
Mg9 -0.00023 -0.00234 -0.00293
K1 0.00237 0.00132 0.00101
Rb1 -0.00027 0.00046 -0.00068
Rb2 0.00190 0.00230 0.00202
Rb3 0.00048 0.00165 0.00040
Rb4 -0.00018 0.00062 0.00185
Au1 -0.00963 0.10354 -0.07511
Au2 -0.00077 0.00178 -0.00164
Au3 -0.00046 -0.00092 0.00071
Au4 0.00061 -0.00186 0.00043

H14 moved by -0.00046 -0.01499 0.00001; energy -85063.391051
H1 -0.00002 0.00009 -0.00007
H2 -0.00050 -0.00117 0.00040
H3 -0.00059 0.00077 -0.00090
H4 -0.00034 -0.00032 0.00084
H5 0.00426 -0.00809 0.02119
H6 0.00032 -0.00009 0.00076
H7 0.00040 -0.00038 -0.00007
H8 0.00011 -0.00043 0.00121
H9 0.00040 -0.00087 0.00178
H10 0.00008 -0.00102 -0.00092
H11 -0.00042 0.00081 -0.00050
H12 -0.00018 0.00012 0.00022
H13 -0.00020 -0.00030 -0.00030
H14 -0.00860 0.11195 -0.09032
H15 0.00023 -0.00042 0.00004
H16 0.00049 -0.00154 -0.00132
H17 0.00045 0.00061 -0.00057
H18 -0.00007 -0.00113 -0.00007
H19 -0.00049 0.00004 -0.00003
H20 -0.00018 0.00037 -0.00025
H21 -0.00082 -0.00026 0.00015
H22 -0.00101 -0.00150 0.00075
H23 0.00000 -0.00058 0.00001
H24 0.00046 0.00013 0.00038
H25 0.00124 -0.00094 0.00097
H26 0.00062 0.00016 -0.00036
H27 0.00028 -0.00054 0.00019
Mg1 0.00054 0.00057 -0.00050
Mg2 0.00082 0.00028 -0.00151
Mg3 -0.00131 0.00091 -0.00127
Mg4 -0.00051 0.00067 0.00140
Mg5 -0.00015 0.00064 0.00009
Mg6 0.00008 0.00055 0.00076
Mg7 -0.00094 -0.00003 -0.00025
Mg8 0.00219 0.00126 0.00010
Mg9 -0.00073 0.00619 0.00086
K1 -0.00174 -0.00079 -0.00077
Rb1 -0.00021 -0.00050 -0.00042
Rb2 -0.00345 -0.00153 0.00064
Rb3 -0.00062 0.00020 -0.00004
Rb4 0.00097 -0.00145 0.00127
Au1 0.00924 -0.09977 0.06678
Au2 -0.00034 0.00096 -0.00059
Au3 -0.00020 -0.00136 0.00013
Au4 0.00045 -0.00225 0.00012

H14 moved by 0.00682 0.00431 0.01264; energy -85063.391394
H1 -0.00004 0.00040 -0.00016
H2 0.00071 -0.00111 -0.00006
H3 -0.00053 0.00083 -0.00110
H4 -0.00036 -0.00001 0.00052
H5 -0.00289 -0.02053 0.00367
H6 0.00040 0.00018 0.00094
H7 0.00040 -0.00005 -0.00015
H8 0.00017 -0.00076 0.00093
H9 0.00027 -0.00073 0.00126
H10 -0.00003 -0.00080 -0.00101
H11 -0.00043 0.00062 -0.00007
H12 -0.00007 0.00044 -0.00006
H13 -0.00007 0.00017 -0.00045
H14 -0.02646 0.04972 -0.08163
H15 0.00008 -0.00010 -0.00022
H16 0.00007 0.00019 -0.00090
H17 0.00048 0.00028 -0.00017
H18 0.00001 -0.00036 -0.00031
H19 -0.00054 0.00014 -0.00006
H20 0.00025 0.00042 -0.00008
H21 -0.00101 -0.00003 0.00006
H22 -0.00110 -0.00134 0.00080
H23 0.00005 -0.00066 0.00029
H24 -0.00038 -0.00065 -0.00008
H25 0.00124 -0.00057 0.00094
H26 0.00068 -0.00002 0.00001
H27 0.00062 -0.00052 0.00004
Mg1 0.00046 0.00017 -0.00009
Mg2 0.00071 -0.00006 -0.00133
Mg3 -0.00115 0.00058 -0.00096
Mg4 -0.00005 -0.00032 0.00185
Mg5 -0.00022 0.00012 0.00041
Mg6 -0.00035 -0.00071 0.00149
Mg7 -0.00090 -0.00045 -0.00025
Mg8 0.00296 0.00065 -0.00002
Mg9 -0.00157 0.00560 -0.00041
K1 0.00658 0.00234 0.00416
Rb1 -0.00050 0.00055 0.00009
Rb2 0.00304 0.00299 0.00245
Rb3 -0.00085 0.00050 -0.00058
Rb4 0.00058 -0.00027 0.00186
Au1 0.02014 -0.03539 0.06931
Au2 -0.00070 0.00129 -0.00135
Au3 -0.00037 -0.00089 0.00016
Au4 0.00066 -0.00181 0.00027

H14 moved by -0.00682 -0.00431 -0.01264; energy -85063.391391
H1 0.00028 0.00025 -0.00044
H2 -0.00040 -0.00109 0.00033
H3 -0.00001 0.00114 -0.00148
H4 -0.00055 -0.00015 0.00009
H5 0.00356 0.02024 -0.00194
H6 -0.00012 0.00030 0.00010
H7 0.00022 0.00028 -0.00045
H8 -0.00007 -0.00082 0.00151
H9 -0.00026 0.00058 -0.00098
H10 0.00005 -0.00112 -0.00090
H11 -0.00048 0.00078 -0.00087
H12 -0.00015 0.00025 0.00011
H13 -0.00019 -0.00042 -0.00022
H14 0.02549 -0.05223 0.08266
H15 -0.00001 0.00004 -0.00015
H16 0.00039 -0.00097 -0.00098
H17 0.00040 0.00068 -0.00096
H18 0.00022 -0.00042 -0.00018
H19 -0.00001 0.00015 -0.00028
H20 -0.00020 0.00027 -0.00019
H21 -0.00071 -0.00013 0.00017
H22 0.00087 0.00094 -0.00075
H23 -0.00006 -0.00017 0.00004
H24 0.00090 0.00062 0.00120
H25 -0.00052 0.00044 -0.00005
H26 0.00052 0.00070 -0.00060
H27 -0.00012 -0.00010 0.00051
Mg1 -0.00046 -0.00081 0.00055
Mg2 0.00048 -0.00024 0.00024
Mg3 0.00000 -0.00029 0.00023
Mg4 -0.00067 0.00033 0.00130
Mg5 0.00012 0.00060 0.00048
Mg6 -0.00003 -0.00014 0.00029
Mg7 -0.00004 -0.00063 -0.00057
Mg8 -0.00014 0.00110 -0.00097
Mg9 0.00063 -0.00174 -0.00164
K1 -0.00559 -0.00166 -0.00372
Rb1 0.00001 -0.00057 -0.00117
Rb2 -0.00460 -0.00225 0.00024
Rb3 0.00071 0.00135 0.00095
Rb4 0.00023 -0.00055 0.00126
Au1 -0.01943 0.03769 -0.07290
Au2 -0.00040 0.00145 -0.00087
Au3 -0.00030 -0.00138 0.00069
Au4 0.00041 -0.00231 0.00029

H15 moved by 0.01500 0.00002 0.00000; energy -85063.391500
H1 0.00300 0.00035 -0.00044
H2 -0.00003 -0.00099 0.00002
H3 0.00088 0.00097 -0.00135
H4 0.00352 -0.00100 0.00726
H5 0.00037 -0.00016 0.00114
H6 0.00063 0.00136 0.00233
H7 0.00414 0.00073 -0.00707
H8 0.00009 -0.00052 0.00126
H9 0.00040 -0.00132 -0.00171
H10 0.00086 -0.00201 -0.00101
H11 -0.00048 0.00071 -0.00027
H12 0.00473 -0.00013 0.00098
H13 -0.00296 0.00003 -0.00032
H14 -0.00014 -0.00045 0.00056
H15 -0.05213 0.00190 0.00142
H16 0.00112 0.00071 -0.00088
H17 0.00040 0.00046 -0.00078
H18 0.00567 0.00000 -0.00173
H19 0.00069 -0.00017 -0.00163
H20 0.00009 0.00041 -0.00037
H21 -0.00004 -0.00305 -0.00407
H22 0.00085 -0.00007 0.00141
H23 0.00002 -0.00052 0.00045
H24 0.00050 0.00258 0.00353
H25 -0.00069 -0.00008 0.00049
H26 0.00065 0.00052 -0.00057
H27 0.00125 -0.00027 0.00034
Mg1 -0.00260 0.00140 0.00224
Mg2 -0.00234 -0.00177 -0.00230
Mg3 0.01013 0.00003 -0.00079
Mg4 -0.00469 -0.00019 0.00152
Mg5 0.01370 -0.00425 0.00239
Mg6 0.01153 0.00288 -0.00028
Mg7 -0.00163 -0.00020 0.00083
Mg8 0.00331 0.00104 -0.00056
Mg9 -0.00145 0.00172 -0.00237
K1 0.00079 0.00014 0.00010
Rb1 0.00096 0.00004 -0.00065
Rb2 -0.00174 0.00049 0.00132
Rb3 0.00047 0.00096 0.00021
Rb4 0.00006 -0.00037 0.00155
Au1 0.00021 0.00046 -0.00171
Au2 -0.00040 0.00077 -0.00123
Au3 -0.00023 -0.00103 0.00080
Au4 0.00054 -0.00209 -0.00008

H15 moved by -0.01500 -0.00002 0.00000; energy -85063.391500
H1 -0.00276 0.00030 -0.00013
H2 0.00036 -0.00121 0.00024
H3 -0.00142 0.00101 -0.00122
H4 -0.00447 0.00082 -0.00661
H5 0.00025 -0.00021 0.00053
H6 -0.00038 -0.00087 -0.00130
H7 -0.00347 -0.00051 0.00650
H8 0.00001 -0.00106 0.00119
H9 -0.00037 0.00118 0.00196
H10 -0.00085 0.00008 -0.00090
H11 -0.00042 0.00069 -0.00068
H12 -0.00487 0.00081 -0.00091
H13 0.00270 -0.00018 -0.00036
H14 -0.00015 -0.00006 0.00032
H15 0.05214 -0.00021 -0.00188
H16 -0.00064 -0.00150 -0.00097
H17 0.00048 0.00050 -0.00036
H18 -0.00553 -0.00079 0.00127
H19 -0.00124 0.00046 0.00129
H20 -0.00003 0.00028 0.00010
H21 -0.00170 0.00287 0.00428
H22 -0.00108 -0.00032 -0.00136
H23 -0.00003 -0.00031 -0.00012
H24 0.00002 -0.00261 -0.00243
H25 0.00142 -0.00004 0.00039
H26 0.00055 0.00016 -0.00003
H27 -0.00074 -0.00037 0.00019
Mg1 0.00257 -0.00206 -0.00180
Mg2 0.00353 0.00145 0.00118
Mg3 -0.01127 0.00022 -0.00002
Mg4 0.00397 0.00025 0.00163
Mg5 -0.01295 0.00409 -0.00145
Mg6 -0.01268 -0.00458 0.00209
Mg7 0.00069 -0.00089 -0.00165
Mg8 -0.00049 0.00069 -0.00043
Mg9 0.00051 0.00208 0.00032
K1 -0.00015 0.00045 0.00014
Rb1 -0.00147 -0.00007 -0.00042
Rb2 0.00030 0.00033 0.00137
Rb3 -0.00060 0.00089 0.00018
Rb4 0.00074 -0.00045 0.00156
Au1 0.00011 -0.00004 -0.00142
Au2 -0.00071 0.00198 -0.00101
Au3 -0.00043 -0.00123 0.00006
Au4 0.00052 -0.00202 0.00064

H15 moved by 0.00046 0.01499 -0.00001; energy -85063.391498
H1 0.00031 -0.00003 -0.00008
H2 0.00022 -0.00079 0.00065
H3 -0.00029 0.00068 -0.00116
H4 -0.00150 -0.00186 -0.00140
H5 0.00035 0.00004 0.00073
H6 0.00307 0.00103 0.00403
H7 0.00180 -0.00167 -0.00270
H8 0.00025 0.00000 0.00073
H9 -0.00345 0.00098 0.00403
H10 -0.00123 -0.00145 -0.00093
H11 -0.00048 0.00119 -0.00061
H12 0.00055 -0.00095 0.00013
H13 -0.00038 0.01197 -0.00333
H14 -0.00025 0.00013 0.00028
H15 -0.00042 -0.05216 -0.00188
H16 0.00147 -0.00062 -0.00087
H17 0.00051 0.00096 -0.00062
H18 0.00012 -0.00171 -0.00033
H19 -0.00060 -0.00008 0.00083
H20 0.00003 0.00042 -0.00016
H21 -0.00275 0.00097 0.00322
H22 0.00028 -0.00049 0.00119
H23 0.00006 -0.00049 0.00021
H24 0.00138 0.00120 0.00308
H25 0.00025 -0.00072 0.00121
H26 0.00050 0.00017 -0.00017
H27 0.00034 -0.00053 0.00059
Mg1 0.00085 0.00216 -0.00040
Mg2 -0.00038 0.00194 -0.00135
Mg3 -0.00005 0.00989 0.00099
Mg4 -0.00055 0.00131 0.00140
Mg5 -0.00138 0.01519 -0.00032
Mg6 0.00121 0.01384 -0.00003
Mg7 0.00059 -0.00046 -0.00165
Mg8 0.00159 0.00050 -0.00250
Mg9 -0.00156 0.00215 -0.00241
K1 0.00017 -0.00295 0.00012
Rb1 0.00004 0.00246 -0.00315
Rb2 -0.00072 0.00029 0.00158
Rb3 -0.00003 0.00099 0.00092
Rb4 0.00053 -0.00112 0.00186
Au1 0.00003 0.00020 -0.00125
Au2 -0.00061 0.00146 -0.00044
Au3 -0.00005 -0.00155 -0.00003
Au4 0.00016 -0.00246 -0.00002

H15 moved by -0.00046 -0.01499 0.00001; energy -85063.391493
H1 -0.00007 0.00068 -0.00052
H2 0.00012 -0.00142 -0.00039
H3 -0.00025 0.00128 -0.00142
H4 0.00052 0.00172 0.00192
H5 0.00027 -0.00041 0.00093
H6 -0.00275 -0.00053 -0.00295
H7 -0.00110 0.00193 0.00202
H8 -0.00014 -0.00158 0.00172
H9 0.00342 -0.00111 -0.00372
H10 0.00125 -0.00045 -0.00098
H11 -0.00043 0.00022 -0.00033
H12 -0.00080 0.00164 -0.00009
H13 0.00012 -0.01245 0.00272
H14 -0.00005 -0.00064 0.00059
H15 0.00060 0.05326 0.00138
H16 -0.00101 -0.00014 -0.00098
H17 0.00037 0.00001 -0.00051
H18 0.00013 0.00093 -0.00016
H19 0.00005 0.00036 -0.00118
H20 0.00003 0.00028 -0.00010
H21 0.00102 -0.00111 -0.00298
H22 -0.00051 0.00009 -0.00114
H23 -0.00007 -0.00033 0.00012
H24 -0.00087 -0.00123 -0.00196
H25 0.00047 0.00058 -0.00033
H26 0.00070 0.00051 -0.00043
H27 0.00017 -0.00010 -0.00004
Mg1 -0.00086 -0.00276 0.00087
Mg2 0.00157 -0.00220 0.00026
Mg3 -0.00109 -0.00951 -0.00150
Mg4 -0.00017 -0.00132 0.00174
Mg5 0.00197 -0.01499 0.00124
Mg6 -0.00239 -0.01536 0.00184
Mg7 -0.00153 -0.00064 0.00083
Mg8 0.00122 0.00122 0.00153
Mg9 0.00062 0.00166 0.00036
K1 0.00047 0.00351 0.00012
Rb1 -0.00053 -0.00242 0.00194
Rb2 -0.00073 0.00054 0.00111
Rb3 -0.00010 0.00085 -0.00053
Rb4 0.00028 0.00031 0.00125
Au1 0.00030 0.00022 -0.00188
Au2 -0.00051 0.00130 -0.00179
Au3 -0.00061 -0.00073 0.00087
Au4 0.00090 -0.00166 0.00056

H15 moved by 0.00682 0.00431 0.01264; energy -85063.391480
H1 0.00151 0.00039 -0.00053
H2 0.00016 -0.00088 0.00055
H3 0.00026 0.00094 -0.00138
H4 0.00701 -0.00239 0.00767
H5 0.00046 -0.00009 0.00127
H6 0.00259 0.00207 0.00313
H7 -0.00350 -0.00139 0.00071
H8 0.00000 -0.00062 0.00053
H9 -0.00239 0.00087 0.00129
H10 0.00006 -0.00167 -0.00179
H11 -0.00046 0.00079 -0.00024
H12 0.00155 -0.00020 -0.00042
H13 -0.00150 0.00299 -0.00273
H14 -0.00010 -0.00043 0.00044
H15 -0.02180 -0.01633 -0.04773
H16 0.00093 -0.00007 -0.00162
H17 0.00045 0.00057 -0.00046
H18 0.00388 -0.00058 -0.00211
H19 -0.00046 0.00029 0.00112
H20 -0.00013 0.00035 0.00002
H21 -0.00380 0.00211 0.00245
H22 0.00093 0.00001 0.00254
H23 0.00008 -0.00049 0.00056
H24 0.00203 0.00388 0.00472
H25 -0.00017 0.00012 0.00220
H26 0.00052 0.00028 -0.00009
H27 0.00072 -0.00013 0.00072
Mg1 0.00099 -0.00004 0.00160
Mg2 -0.00297 -0.00165 -0.00102
Mg3 0.00460 0.00449 0.01437
Mg4 -0.00247 0.00003 0.00218
Mg5 0.00646 0.00294 0.00906
Mg6 0.00435 0.00466 0.00803
Mg7 0.00102 -0.00083 -0.00209
Mg8 0.00207 0.00002 -0.00304
Mg9 -0.00253 0.00157 -0.00374
K1 0.00046 -0.00080 0.00052
Rb1 0.00005 -0.00074 0.00230
Rb2 -0.00118 0.00055 0.00142
Rb3 0.00029 0.00155 0.00007
Rb4 0.00032 -0.00066 0.00170
Au1 0.00022 0.00050 -0.00162
Au2 -0.00067 0.00164 -0.00054
Au3 -0.00053 -0.00131 0.00021
Au4 0.00067 -0.00227 -0.00021

H15 moved by -0.00682 -0.00431 -0.01264; energy -85063.391491
H1 -0.00126 0.00026 -0.00007
H2 0.00018 -0.00133 -0.00028
H3 -0.00080 0.00103 -0.00120
H4 -0.00784 0.00216 -0.00698
H5 0.00016 -0.00029 0.00040
H6 -0.00228 -0.00156 -0.00207
H7 0.00416 0.00161 -0.00138
H8 0.00010 -0.00097 0.00192
H9 0.00238 -0.00100 -0.00103
H10 -0.00005 -0.00024 -0.00012
H11 -0.00044 0.00062 -0.00071
H12 -0.00180 0.00089 0.00046
H13 0.00126 -0.00314 0.00206
H14 -0.00019 -0.00009 0.00044
H15 0.02220 0.01591 0.04574
H16 -0.00046 -0.00071 -0.00023
H17 0.00043 0.00039 -0.00068
H18 -0.00366 -0.00020 0.00164
H19 -0.00008 0.00000 -0.00146
H20 0.00019 0.00034 -0.00028
H21 0.00209 -0.00226 -0.00219
H22 -0.00115 -0.00041 -0.00249
H23 -0.00009 -0.00033 -0.00023
H24 -0.00155 -0.00398 -0.00366
H25 0.00088 -0.00025 -0.00132
H26 0.00068 0.00040 -0.00051
H27 -0.00022 -0.00049 -0.00017
Mg1 -0.00102 -0.00059 -0.00114
Mg2 0.00414 0.00135 -0.00005
Mg3 -0.00580 -0.00359 -0.01349
Mg4 0.00176 -0.00002 0.00097
Mg5 -0.00656 -0.00220 -0.00819
Mg6 -0.00512 -0.00582 -0.00617
Mg7 -0.00195 -0.00026 0.00127
Mg8 0.00070 0.00172 0.00205
Mg9 0.00162 0.00223 0.00169
K1 0.00018 0.00138 -0.00027
Rb1 -0.00053 0.00079 -0.00345
Rb2 -0.00025 0.00027 0.00127
Rb3 -0.00041 0.00030 0.00032
Rb4 0.00049 -0.00016 0.00141
Au1 0.00011 -0.00008 -0.00151
Au2 -0.00045 0.00112 -0.00170
Au3 -0.00013 -0.00096 0.00064
Au4 0.00039 -0.00185 0.00076

H16 moved by 0.01500 0.00002 0.00000; energy -85063.391300
H1 0.00066 -0.00309 -0.00216
H2 0.00030 -0.00130 -0.00012
H3 -0.00032 0.00072 -0.00133
H4 0.00074 0.00004 0.00033
H5 0.00021 -0.00024 0.00084
H6 0.00059 0.00023 0.00048
H7 0.00094 0.00335 0.00147
H8 0.00023 -0.00075 0.00140
H9 -0.00007 0.00065 0.00021
H10 0.00863 -0.00172 -0.00024
H11 -0.00021 0.00073 -0.00056
H12 0.00080 -0.00089 0.00009
H13 0.00833 0.00094 -0.00075
H14 -0.00026 -0.00052 0.00040
H15 0.00091 0.00119 -0.00025
H16 -0.07906 -0.00368 0.00140
H17 0.00036 -0.00020 0.00026
H18 -0.00311 0.00010 -0.00011
H19 -0.00057 0.00007 -0.00023
H20 0.00011 0.00057 0.00008
H21 0.00083 -0.00010 0.00018
H22 -0.00005 -0.00043 -0.00137
H23 -0.00020 -0.00034 0.00008
H24 0.00197 0.00082 -0.00358
H25 0.00052 0.00022 0.00153
H26 0.00081 -0.00017 0.00024
H27 0.00135 -0.00168 0.00422
Mg1 0.00267 -0.00043 0.00011
Mg2 -0.00115 0.00069 0.00036
Mg3 -0.00190 -0.00078 -0.00112
Mg4 0.03000 -0.01643 0.00429
Mg5 -0.00540 0.00033 0.00061
Mg6 0.03127 0.01795 -0.00343
Mg7 -0.00183 -0.00054 -0.00183
Mg8 -0.00005 0.00176 0.00121
Mg9 0.00241 0.00162 -0.00100
K1 -0.00090 0.00179 0.00005
Rb1 -0.00042 -0.00023 -0.00034
Rb2 -0.00054 0.00055 0.00096
Rb3 -0.00091 0.00093 -0.00130
Rb4 0.00306 -0.00029 0.00144
Au1 -0.00005 0.00037 -0.00148
Au2 -0.00063 0.00125 -0.00114
Au3 -0.00066 -0.00084 -0.00016
Au4 0.00061 -0.00220 0.00029

H16 moved by -0.01500 -0.00002 0.00000; energy -85063.391293
H1 -0.00040 0.00375 0.00157
H2 0.00003 -0.00090 0.00039
H3 -0.00021 0.00124 -0.00126
H4 -0.00165 -0.00019 0.00028
H5 0.00042 -0.00013 0.00083
H6 -0.00031 0.00026 0.00055
H7 -0.00032 -0.00311 -0.00207
H8 -0.00013 -0.00084 0.00104
H9 0.00006 -0.00080 0.00004
H10 -0.00871 -0.00018 -0.00168
H11 -0.00069 0.00067 -0.00037
H12 -0.00100 0.00159 -0.00004
H13 -0.00848 -0.00117 0.00007
H14 -0.00003 0.00000 0.00048
H15 -0.00085 -0.00123 -0.00012
H16 0.07950 -0.00003 -0.00263
H17 0.00052 0.00116 -0.00140
H18 0.00334 -0.00104 -0.00038
H19 0.00002 0.00021 -0.00011
H20 -0.00005 0.00012 -0.00034
H21 -0.00255 -0.00005 0.00003
H22 -0.00018 0.00004 0.00143
H23 0.00019 -0.00049 0.00025
H24 -0.00148 -0.00083 0.00468
H25 0.00020 -0.00034 -0.00064
H26 0.00039 0.00086 -0.00084
H27 -0.00081 0.00106 -0.00367
Mg1 -0.00267 -0.00020 0.00042
Mg2 0.00232 -0.00100 -0.00144
Mg3 0.00078 0.00106 0.00039
Mg4 -0.03223 0.01798 -0.00141
Mg5 0.00530 0.00033 0.00030
Mg6 -0.03008 -0.01728 0.00484
Mg7 0.00088 -0.00056 0.00102
Mg8 0.00288 -0.00003 -0.00218
Mg9 -0.00335 0.00219 -0.00107
K1 0.00154 -0.00118 0.00020
Rb1 -0.00007 0.00022 -0.00075
Rb2 -0.00091 0.00028 0.00172
Rb3 0.00078 0.00092 0.00166
Rb4 -0.00229 -0.00058 0.00169
Au1 0.00038 0.00006 -0.00165
Au2 -0.00049 0.00150 -0.00110
Au3 -0.00001 -0.00143 0.00102
Au4 0.00046 -0.00191 0.00026

H16 moved by 0.00046 0.01499 -0.00001; energy -85063.391401
H1 -0.00123 0.00153 0.00099
H2 0.00004 -0.00116 0.00002
H3 -0.00119 0.00285 -0.00069
H4 -0.00046 -0.00034 0.00042
H5 0.00028 -0.00032 0.00124
H6 0.00015 0.00055 0.00071
H7 0.00169 0.00153 0.00100
H8 0.00001 -0.00074 0.00147
H9 0.00069 0.00158 0.00086
H10 0.00081 -0.00231 -0.00086
H11 -0.00033 0.00095 -0.00073
H12 -0.00112 0.00010 -0.00012
H13 -0.00075 -0.00178 -0.00021
H14 -0.00030 0.00087 0.00081
H15 0.00117 -0.00027 -0.00031
H16 -0.00393 -0.06497 0.00894
H17 0.00018 0.00164 -0.00176
H18 -0.00019 0.01299 -0.00021
H19 -0.00022 0.00027 0.00045
H20 -0.00018 0.00034 -0.00022
H21 -0.00068 -0.00029 0.00018
H22 -0.00045 -0.00026 0.00028
H23 0.00000 -0.00003 -0.00026
H24 0.00084 -0.00107 -0.00051
H25 0.00057 -0.00008 0.00065
H26 0.00053 0.00127 -0.00102
H27 -0.00057 -0.00094 -0.00099
Mg1 0.00007 -0.00226 -0.00400
Mg2 0.00184 -0.00079 -0.00094
Mg3 -0.00190 -0.00060 -0.00082
Mg4 -0.01392 0.02414 -0.00146
Mg5 -0.00013 0.00181 0.00042
Mg6 0.01388 0.02281 -0.00270
Mg7 -0.00010 -0.00056 -0.00056
Mg8 0.00123 0.00162 -0.00094
Mg9 -0.00051 0.00298 -0.00064
K1 0.00153 -0.00085 0.00032
Rb1 -0.00028 -0.00065 -0.00003
Rb2 -0.00039 -0.00057 0.00206
Rb3 -0.00010 0.00149 0.00017
Rb4 0.00303 0.00318 0.00055
Au1 0.00056 -0.00013 -0.00213
Au2 -0.00038 0.00095 -0.00077
Au3 -0.00043 -0.00214 0.00091
Au4 0.00064 -0.00234 0.00042

H16 moved by -0.00046 -0.01499 0.00001; energy -85063.391417
H1 0.00147 -0.00090 -0.00159
H2 0.00029 -0.00104 0.00024
H3 0.00064 -0.00088 -0.00188
H4 -0.00046 0.00017 0.00018
H5 0.00035 -0.00005 0.00042
H6 0.00013 -0.00007 0.00032
H7 -0.00106 -0.00132 -0.00161
H8 0.00009 -0.00084 0.00098
H9 -0.00068 -0.00171 -0.00059
H10 -0.00074 0.00039 -0.00104
H11 -0.00057 0.00046 -0.00021
H12 0.00089 0.00058 0.00017
H13 0.00046 0.00152 -0.00046
H14 0.00001 -0.00141 0.00006
H15 -0.00109 0.00021 -0.00006
H16 0.00450 0.06331 -0.01057
H17 0.00070 -0.00068 0.00063
H18 0.00042 -0.01356 -0.00030
H19 -0.00033 0.00002 -0.00079
H20 0.00024 0.00035 -0.00005
H21 -0.00105 0.00013 0.00006
H22 0.00022 -0.00013 -0.00021
H23 0.00000 -0.00080 0.00059
H24 -0.00035 0.00104 0.00166
H25 0.00016 -0.00004 0.00024
H26 0.00067 -0.00060 0.00043
H27 0.00110 0.00030 0.00158
Mg1 -0.00007 0.00164 0.00444
Mg2 -0.00066 0.00051 -0.00016
Mg3 0.00076 0.00090 0.00008
Mg4 0.01220 -0.02368 0.00445
Mg5 0.00002 -0.00107 0.00048
Mg6 -0.01317 -0.02317 0.00426
Mg7 -0.00084 -0.00053 -0.00027
Mg8 0.00159 0.00010 -0.00006
Mg9 -0.00043 0.00082 -0.00143
K1 -0.00091 0.00143 -0.00007
Rb1 -0.00023 0.00064 -0.00107
Rb2 -0.00105 0.00141 0.00063
Rb3 -0.00002 0.00035 0.00022
Rb4 -0.00243 -0.00426 0.00265
Au1 -0.00026 0.00058 -0.00096
Au2 -0.00073 0.00180 -0.00147
Au3 -0.00023 -0.00012 -0.00007
Au4 0.00042 -0.00177 0.00014

H16 moved by 0.00682 0.00431 0.01264; energy -85063.391653
H1 -0.00166 0.00231 -0.00007
H2 -0.00001 -0.00104 -0.00006
H3 -0.00058 0.00198 -0.00123
H4 0.00011 0.00013 0.00039
H5 0.00023 0.00000 0.00140
H6 0.00038 0.00044 0.00083
H7 0.00257 0.00473 0.00147
H8 0.00008 -0.00076 0.00119
H9 0.00023 0.00124 0.00018
H10 0.00375 -0.00162 -0.00154
H11 -0.00032 0.00059 -0.00022
H12 -0.00007 -0.00027 -0.00080
H13 0.00412 0.00004 -0.00138
H14 -0.00031 0.00028 0.00049
H15 0.00079 0.00049 -0.00098
H16 -0.03477 -0.01159 -0.01406
H17 0.00060 -0.00055 0.00053
H18 -0.00133 0.00148 -0.00207
H19 -0.00044 0.00035 0.00058
H20 -0.00002 0.00065 -0.00015
H21 -0.00046 -0.00017 0.00015
H22 -0.00034 -0.00021 0.00092
H23 -0.00008 -0.00070 0.00050
H24 -0.00176 -0.00095 0.00142
H25 0.00081 0.00024 0.00214
H26 0.00083 -0.00045 0.00071
H27 0.00362 -0.00298 0.00491
Mg1 0.00106 -0.00234 -0.00019
Mg2 0.00151 -0.00083 -0.00065
Mg3 -0.00273 -0.00125 -0.00108
Mg4 0.01216 -0.00392 0.00965
Mg5 -0.00249 0.00052 0.00108
Mg6 0.01449 0.01065 0.00522
Mg7 -0.00249 -0.00065 -0.00251
Mg8 0.00223 0.00075 -0.00129
Mg9 0.00079 0.00252 -0.00429
K1 -0.00008 0.00087 0.00058
Rb1 0.00009 -0.00022 -0.00051
Rb2 -0.00081 0.00032 0.00154
Rb3 -0.00186 0.00109 -0.00176
Rb4 0.00204 0.00034 0.00216
Au1 0.00038 0.00029 -0.00198
Au2 -0.00050 0.00109 -0.00066
Au3 -0.00039 -0.00086 -0.00062
Au4 0.00062 -0.00200 0.00005

H16 moved by -0.00682 -0.00431 -0.01264; energy -85063.391677
H1 0.00190 -0.00166 -0.00054
H2 0.00034 -0.00116 0.00033
H3 0.00005 -0.00001 -0.00135
H4 -0.00102 -0.00029 0.00021
H5 0.00040 -0.00037 0.00026
H6 -0.00010 0.00005 0.00020
H7 -0.00191 -0.00443 -0.00205
H8 0.00002 -0.00083 0.00125
H9 -0.00023 -0.00136 0.00007
H10 -0.00372 -0.00029 -0.00035
H11 -0.00058 0.00082 -0.00072
H12 -0.00015 0.00096 0.00085
H13 -0.00437 -0.00030 0.00070
H14 0.00002 -0.00080 0.00038
H15 -0.00072 -0.00054 0.00061
H16 0.03496 0.01052 0.01234
H17 0.00028 0.00151 -0.00167
H18 0.00156 -0.00237 0.00156
H19 -0.00011 -0.00006 -0.00092
H20 0.00008 0.00004 -0.00011
H21 -0.00127 0.00001 0.00008
H22 0.00011 -0.00018 -0.00086
H23 0.00008 -0.00012 -0.00016
H24 0.00227 0.00093 -0.00028
H25 -0.00008 -0.00037 -0.00126
H26 0.00037 0.00114 -0.00130
H27 -0.00316 0.00240 -0.00442
Mg1 -0.00103 0.00169 0.00070
Mg2 -0.00034 0.00053 -0.00044
Mg3 0.00157 0.00153 0.00037
Mg4 -0.01292 0.00401 -0.00636
Mg5 0.00239 0.00020 -0.00018
Mg6 -0.01452 -0.01129 -0.00374
Mg7 0.00156 -0.00043 0.00169
Mg8 0.00059 0.00097 0.00030
Mg9 -0.00177 0.00127 0.00225
K1 0.00072 -0.00028 -0.00033
Rb1 -0.00059 0.00021 -0.00058
Rb2 -0.00064 0.00050 0.00114
Rb3 0.00171 0.00077 0.00212
Rb4 -0.00124 -0.00117 0.00097
Au1 -0.00006 0.00015 -0.00113
Au2 -0.00061 0.00166 -0.00158
Au3 -0.00027 -0.00142 0.00147
Au4 0.00044 -0.00212 0.00051

H17 moved by 0.01500 0.00002 0.00000; energy -85063.391668
H1 0.00010 0.00029 -0.00034
H2 0.00014 -0.00114 0.00001
H3 -0.00015 0.00123 -0.00132
H4 -0.00042 -0.00004 0.00029
H5 0.00032 -0.00020 0.00089
H6 0.00015 0.00018 0.00054
H7 0.00021 0.00011 -0.00033
H8 0.00020 -0.00087 0.00131
H9 -0.00058 -0.00048 -0.00004
H10 0.00024 -0.00111 -0.00088
H11 0.00008 0.00081 -0.00053
H12 -0.00002 0.00032 0.00006
H13 -0.00015 -0.00003 -0.00041
H14 -0.00021 -0.00027 0.00052
H15 -0.00001 0.00005 -0.00018
H16 0.00015 -0.00064 -0.00062
H17 -0.03013 0.01489 -0.01969
H18 0.00005 -0.00049 -0.00026
H19 -0.00072 -0.00021 -0.00034
H20 0.00006 0.00047 -0.00013
H21 -0.00123 -0.00058 0.00044
H22 -0.00018 -0.00025 0.00000
H23 -0.00010 -0.00036 0.00016
H24 0.00009 -0.00001 0.00059
H25 0.00012 0.00039 0.00045
H26 -0.01318 -0.00234 0.00233
H27 0.00025 -0.00019 0.00029
Mg1 0.00027 -0.00052 0.00040
Mg2 0.00033 -0.00017 -0.00043
Mg3 -0.00056 0.00015 -0.00060
Mg4 -0.00052 0.00026 0.00151
Mg5 -0.00030 0.00033 0.00024
Mg6 0.00021 -0.00039 0.00089
Mg7 -0.00164 0.00020 -0.00030
Mg8 0.00159 0.00104 -0.00042
Mg9 -0.00013 0.00195 -0.00107
K1 0.00407 -0.00121 -0.00336
Rb1 -0.00025 -0.00028 -0.00020
Rb2 -0.00086 0.00024 0.00095
Rb3 0.00224 0.00341 0.00136
Rb4 0.00507 0.00014 0.00431
Au1 0.00008 0.00031 -0.00151
Au2 -0.00040 0.00118 -0.00113
Au3 0.03428 -0.01393 0.01599
Au4 0.00143 -0.00223 0.00053

H17 moved by -0.01500 -0.00002 0.00000; energy -85063.391651
H1 0.00014 0.00036 -0.00026
H2 0.00020 -0.00106 0.00025
H3 -0.00038 0.00074 -0.00126
H4 -0.00050 -0.00012 0.00031
H5 0.00030 -0.00017 0.00078
H6 0.00013 0.00030 0.00049
H7 0.00042 0.00013 -0.00027
H8 -0.00010 -0.00072 0.00113
H9 0.00058 0.00038 0.00031
H10 -0.00022 -0.00080 -0.00104
H11 -0.00099 0.00060 -0.00041
H12 -0.00021 0.00038 -0.00001
H13 -0.00011 -0.00023 -0.00026
H14 -0.00009 -0.00025 0.00036
H15 0.00007 -0.00010 -0.00019
H16 0.00031 -0.00012 -0.00126
H17 0.03162 -0.01477 0.01978
H18 0.00018 -0.00028 -0.00023
H19 0.00017 0.00050 0.00000
H20 0.00000 0.00022 -0.00013
H21 -0.00049 0.00042 -0.00021
H22 -0.00006 -0.00014 0.00005
H23 0.00010 -0.00047 0.00018
H24 0.00042 -0.00002 0.00052
H25 0.00060 -0.00051 0.00043
H26 0.01429 0.00318 -0.00304
H27 0.00024 -0.00042 0.00024
Mg1 -0.00028 -0.00013 0.00006
Mg2 0.00085 -0.00014 -0.00066
Mg3 -0.00057 0.00013 -0.00013
Mg4 -0.00020 -0.00026 0.00165
Mg5 0.00021 0.00038 0.00066
Mg6 -0.00060 -0.00048 0.00088
Mg7 0.00068 -0.00136 -0.00051
Mg8 0.00123 0.00068 -0.00057
Mg9 -0.00080 0.00184 -0.00098
K1 -0.00333 0.00174 0.00344
Rb1 -0.00026 0.00028 -0.00089
Rb2 -0.00057 0.00060 0.00175
Rb3 -0.00234 -0.00148 -0.00094
Rb4 -0.00448 -0.00097 -0.00136
Au1 0.00024 0.00011 -0.00163
Au2 -0.00072 0.00157 -0.00111
Au3 -0.03534 0.01235 -0.01599
Au4 -0.00036 -0.00189 0.00003

H17 moved by 0.00046 0.01499 -0.00001; energy -85063.391121
H1 0.00006 0.00056 -0.00036
H2 0.00019 -0.00109 0.00017
H3 -0.00013 0.00106 -0.00126
H4 -0.00041 0.00014 0.00017
H5 0.00039 0.00002 0.00097
H6 -0.00001 0.00022 0.00043
H7 0.00030 0.00109 -0.00032
H8 0.00010 -0.00094 0.00104
H9 -0.00052 0.00390 0.00152
H10 -0.00004 -0.00074 -0.00118
H11 -0.00053 0.00041 -0.00027
H12 -0.00011 0.00049 -0.00031
H13 0.00026 0.00044 -0.00077
H14 -0.00020 -0.00038 0.00028
H15 0.00001 0.00046 -0.00023
H16 -0.00046 0.00079 -0.00219
H17 0.01389 -0.10318 0.08946
H18 0.00011 0.00022 -0.00031
H19 -0.00048 -0.00002 -0.00019
H20 0.00005 0.00044 -0.00001
H21 -0.00011 0.00070 -0.00031
H22 -0.00010 -0.00008 -0.00005
H23 -0.00006 -0.00055 0.00036
H24 0.00037 0.00016 0.00037
H25 0.00035 0.00003 0.00049
H26 -0.00273 0.00515 -0.01975
H27 -0.00065 0.00062 -0.00038
Mg1 -0.00091 -0.00129 0.00053
Mg2 0.00054 -0.00035 -0.00031
Mg3 0.00037 -0.00062 0.00007
Mg4 0.00018 -0.00071 0.00231
Mg5 -0.00032 -0.00018 0.00103
Mg6 -0.00048 -0.00169 0.00143
Mg7 -0.00098 -0.00432 -0.00132
Mg8 0.00115 0.00036 -0.00062
Mg9 0.00002 0.00147 -0.00122
K1 -0.00084 0.00126 0.00083
Rb1 -0.00064 0.00045 -0.00063
Rb2 -0.00033 0.00111 0.00151
Rb3 0.00248 0.00374 0.00143
Rb4 0.00144 0.00013 0.00173
Au1 0.00018 0.00021 -0.00156
Au2 -0.00064 0.00163 -0.00105
Au3 -0.01112 0.09081 -0.07154
Au4 0.00038 -0.00193 0.00004

H17 moved by -0.00046 -0.01499 0.00001; energy -85063.391094
H1 0.00018 0.00009 -0.00023
H2 0.00014 -0.00111 0.00010
H3 -0.00040 0.00092 -0.00132
H4 -0.00051 -0.00030 0.00043
H5 0.00024 -0.00039 0.00071
H6 0.00028 0.00027 0.00060
H7 0.00033 -0.00085 -0.00028
H8 0.00000 -0.00064 0.00140
H9 0.00053 -0.00405 -0.00128
H10 0.00006 -0.00117 -0.00073
H11 -0.00038 0.00100 -0.00067
H12 -0.00011 0.00020 0.00036
H13 -0.00051 -0.00069 0.00009
H14 -0.00009 -0.00014 0.00060
H15 0.00006 -0.00050 -0.00014
H16 0.00091 -0.00155 0.00030
H17 -0.01413 0.10652 -0.09579
H18 0.00012 -0.00099 -0.00018
H19 -0.00005 0.00032 -0.00015
H20 0.00001 0.00025 -0.00025
H21 -0.00161 -0.00085 0.00053
H22 -0.00013 -0.00031 0.00010
H23 0.00005 -0.00027 -0.00003
H24 0.00014 -0.00018 0.00074
H25 0.00037 -0.00014 0.00039
H26 0.00398 -0.00443 0.01953
H27 0.00116 -0.00124 0.00092
Mg1 0.00090 0.00062 -0.00007
Mg2 0.00064 0.00003 -0.00078
Mg3 -0.00151 0.00088 -0.00081
Mg4 -0.00088 0.00070 0.00084
Mg5 0.00022 0.00089 -0.00013
Mg6 0.00009 0.00081 0.00036
Mg7 0.00004 0.00319 0.00054
Mg8 0.00166 0.00136 -0.00036
Mg9 -0.00095 0.00232 -0.00082
K1 0.00147 -0.00063 -0.00058
Rb1 0.00014 -0.00046 -0.00046
Rb2 -0.00111 -0.00028 0.00120
Rb3 -0.00248 -0.00176 -0.00098
Rb4 -0.00060 -0.00090 0.00139
Au1 0.00015 0.00022 -0.00157
Au2 -0.00048 0.00113 -0.00118
Au3 0.01137 -0.09569 0.07712
Au4 0.00068 -0.00219 0.00051

H17 moved by 0.00682 0.00431 0.01264; energy -85063.391332
H1 0.00017 0.00028 -0.00039
H2 0.00008 -0.00111 0.00008
H3 -0.00010 0.00123 -0.00145
H4 -0.00043 -0.00007 0.00016
H5 0.00041 -0.00058 0.00105
H6 -0.00004 0.00034 0.00036
H7 0.00021 0.00043 -0.00041
H8 -0.00001 -0.00090 0.00182
H9 -0.00051 0.00204 0.00069
H10 0.00018 -0.00122 -0.00066
H11 -0.00021 0.00082 -0.00080
H12 -0.00006 0.00035 0.00027
H13 -0.00047 -0.00039 -0.00009
H14 -0.00015 -0.00030 0.00080
H15 -0.00017 0.00011 0.00002
H16 0.00069 -0.00119 -0.00008
H17 -0.02584 0.05681 -0.09361
H18 0.00027 -0.00047 -0.00006
H19 -0.00119 -0.00034 -0.00074
H20 -0.00006 0.00032 -0.00016
H21 -0.00200 -0.00088 0.00080
H22 -0.00024 -0.00025 -0.00002
H23 0.00002 -0.00019 0.00002
H24 0.00008 -0.00007 0.00076
H25 0.00101 -0.00050 0.00002
H26 -0.00330 -0.02080 0.00696
H27 0.00139 -0.00106 0.00110
Mg1 -0.00060 -0.00092 0.00100
Mg2 0.00040 -0.00036 -0.00048
Mg3 0.00021 -0.00047 0.00033
Mg4 -0.00090 0.00044 0.00078
Mg5 0.00015 0.00056 -0.00021
Mg6 0.00016 0.00012 0.00041
Mg7 -0.00024 0.00425 -0.00074
Mg8 0.00191 0.00126 -0.00043
Mg9 -0.00118 0.00215 -0.00098
K1 -0.00096 0.00085 0.00143
Rb1 0.00018 -0.00034 -0.00066
Rb2 -0.00145 -0.00032 0.00036
Rb3 0.00316 0.00453 0.00203
Rb4 0.00441 -0.00012 0.00394
Au1 0.00021 0.00050 -0.00170
Au2 -0.00039 0.00125 -0.00101
Au3 0.02397 -0.04346 0.07891
Au4 0.00122 -0.00231 0.00058

H17 moved by -0.00682 -0.00431 -0.01264; energy -85063.391336
H1 0.00007 0.00038 -0.00020
H2 0.00025 -0.00110 0.00018
H3 -0.00043 0.00074 -0.00112
H4 -0.00049 -0.00009 0.00044
H5 0.00021 0.00022 0.00062
H6 0.00031 0.00015 0.00067
H7 0.00042 -0.00019 -0.00020
H8 0.00011 -0.00069 0.00062
H9 0.00052 -0.00217 -0.00039
H10 -0.00016 -0.00069 -0.00125
H11 -0.00070 0.00058 -0.00014
H12 -0.00017 0.00034 -0.00022
H13 0.00022 0.00014 -0.00058
H14 -0.00014 -0.00021 0.00007
H15 0.00023 -0.00015 -0.00039
H16 -0.00024 0.00043 -0.00180
H17 0.02711 -0.05334 0.09156
H18 -0.00004 -0.00030 -0.00043
H19 0.00064 0.00063 0.00040
H20 0.00012 0.00037 -0.00011
H21 0.00027 0.00072 -0.00057
H22 0.00000 -0.00014 0.00007
H23 -0.00002 -0.00064 0.00031
H24 0.00043 0.00005 0.00036
H25 -0.00028 0.00037 0.00086
H26 0.00443 0.02138 -0.00756
H27 -0.00088 0.00045 -0.00056
Mg1 0.00059 0.00026 -0.00054
Mg2 0.00078 0.00006 -0.00061
Mg3 -0.00134 0.00074 -0.00106
Mg4 0.00019 -0.00045 0.00237
Mg5 -0.00024 0.00015 0.00111
Mg6 -0.00056 -0.00100 0.00137
Mg7 -0.00070 -0.00539 -0.00006
Mg8 0.00090 0.00046 -0.00055
Mg9 0.00024 0.00164 -0.00107
K1 0.00163 -0.00025 -0.00121
Rb1 -0.00069 0.00032 -0.00042
Rb2 0.00002 0.00115 0.00234
Rb3 -0.00318 -0.00254 -0.00162
Rb4 -0.00382 -0.00069 -0.00094
Au1 0.00011 -0.00009 -0.00143
Au2 -0.00072 0.00151 -0.00123
Au3 -0.02482 0.03868 -0.07708
Au4 -0.00016 -0.00180 -0.00003

H18 moved by 0.01500 0.00002 0.00000; energy -85063.391462
H1 0.00408 0.00112 -0.00714
H2 0.00026 -0.00120 0.00001
H3 0.00044 -0.00041 -0.00298
H4 0.00236 -0.00009 0.00053
H5 0.00027 -0.00014 0.00065
H6 0.00129 0.00026 0.00054
H7 0.00444 -0.00059 0.00661
H8 0.00030 -0.00090 0.00130
H9 0.00044 0.00113 0.00172
H10 0.00093 0.00001 -0.00087
H11 -0.00034 0.00076 -0.00054
H12 0.00450 0.00032 -0.00079
H13 0.00071 -0.00123 -0.00029
H14 -0.00027 -0.00007 0.00032
H15 0.00568 -0.00021 0.00134
H16 -0.00299 -0.00052 -0.00084
H17 0.00037 0.00048 -0.00036
H18 -0.05736 0.00438 -0.00298
H19 -0.00120 0.00008 -0.00028
H20 0.00019 0.00054 -0.00006
H21 0.00028 -0.00023 -0.00004
H22 0.00074 -0.00068 -0.00169
H23 -0.00012 -0.00038 -0.00017
H24 0.00107 -0.00232 -0.00218
H25 0.00123 0.00035 0.00208
H26 0.00066 0.00022 0.00001
H27 0.00112 0.00224 0.00387
Mg1 0.01079 -0.00036 0.00048
Mg2 -0.00240 0.00113 0.00107
Mg3 -0.00308 -0.00154 -0.00244
Mg4 0.01342 0.00479 -0.00060
Mg5 -0.00424 0.00066 0.00054
Mg6 0.01540 -0.00772 0.00254
Mg7 -0.00158 -0.00090 -0.00168
Mg8 0.00050 0.00170 0.00116
Mg9 0.00142 0.00188 -0.00098
K1 0.00010 0.00015 0.00014
Rb1 -0.00125 -0.00064 0.00038
Rb2 0.00193 -0.00105 0.00238
Rb3 -0.00014 0.00140 -0.00026
Rb4 0.00057 -0.00038 0.00161
Au1 0.00002 0.00009 -0.00136
Au2 -0.00060 0.00133 -0.00119
Au3 -0.00029 -0.00121 0.00007
Au4 0.00036 -0.00223 0.00034

H18 moved by -0.01500 -0.00002 0.00000; energy -85063.391458
H1 -0.00380 -0.00047 0.00659
H2 0.00007 -0.00100 0.00025
H3 -0.00095 0.00238 0.00040
H4 -0.00327 -0.00007 0.00009
H5 0.00036 -0.00024 0.00102
H6 -0.00101 0.00024 0.00050
H7 -0.00385 0.00081 -0.00718
H8 -0.00019 -0.00068 0.00115
H9 -0.00045 -0.00127 -0.00147
H10 -0.00090 -0.00193 -0.00103
H11 -0.00057 0.00064 -0.00041
H12 -0.00480 0.00037 0.00085
H13 -0.00099 0.00096 -0.00037
H14 -0.00002 -0.00044 0.00056
H15 -0.00552 0.00015 -0.00169
H16 0.00346 -0.00014 -0.00103
H17 0.00050 0.00048 -0.00079
H18 0.05760 -0.00333 0.00240
H19 0.00065 0.00021 -0.00007
H20 -0.00013 0.00015 -0.00021
H21 -0.00201 0.00006 0.00026
H22 -0.00097 0.00028 0.00174
H23 0.00011 -0.00044 0.00050
H24 -0.00056 0.00228 0.00328
H25 -0.00051 -0.00048 -0.00120
H26 0.00054 0.00046 -0.00061
H27 -0.00060 -0.00287 -0.00334
Mg1 -0.01080 -0.00030 -0.00006
Mg2 0.00356 -0.00144 -0.00219
Mg3 0.00196 0.00181 0.00168
Mg4 -0.01502 -0.00571 0.00383
Mg5 0.00415 0.00010 0.00036
Mg6 -0.01491 0.00587 -0.00073
Mg7 0.00064 -0.00019 0.00087
Mg8 0.00232 0.00004 -0.00214
Mg9 -0.00236 0.00192 -0.00108
K1 0.00054 0.00043 0.00010
Rb1 0.00074 0.00061 -0.00146
Rb2 -0.00339 0.00193 0.00026
Rb3 0.00002 0.00046 0.00065
Rb4 0.00024 -0.00044 0.00150
Au1 0.00030 0.00033 -0.00178
Au2 -0.00052 0.00143 -0.00104
Au3 -0.00037 -0.00106 0.00079
Au4 0.00070 -0.00188 0.00022

H18 moved by 0.00046 0.01499 -0.00001; energy -85063.391445
H1 0.00092 -0.00142 -0.00197
H2 0.00017 -0.00101 0.00003
H3 -0.00393 0.00235 0.00190
H4 -0.00036 -0.00044 0.00046
H5 0.00022 0.00025 0.00098
H6 0.00011 -0.00003 0.00083
H7 -0.00040 -0.00166 -0.00180
H8 -0.00016 -0.00030 0.00121
H9 0.00303 0.00102 0.00321
H10 0.00124 -0.00119 -0.00096
H11 -0.00043 0.00088 -0.00046
H12 -0.00010 -0.00080 -0.00014
H13 -0.00125 -0.00059 -0.00038
H14 -0.00013 0.00048 0.00021
H15 0.00060 -0.00137 -0.00013
H16 0.00068 0.01274 -0.00344
H17 0.00033 0.00109 -0.00081
H18 0.00235 -0.05900 0.00026
H19 -0.00033 -0.00036 0.00074
H20 0.00017 0.00056 -0.00010
H21 -0.00094 -0.00027 0.00035
H22 -0.00015 -0.00053 0.00105
H23 -0.00001 -0.00061 0.00015
H24 -0.00091 0.00078 0.00236
H25 0.00054 -0.00026 0.00150
H26 0.00060 0.00027 -0.00034
H27 0.00204 0.00084 0.00297
Mg1 -0.00011 0.00818 0.00012
Mg2 0.00161 0.00221 -0.00123
Mg3 -0.00147 0.00208 -0.00116
Mg4 0.00309 0.01639 0.00082
Mg5 -0.00024 0.00168 0.00036
Mg6 -0.00382 0.01638 0.00008
Mg7 -0.00174 -0.00052 -0.00183
Mg8 0.00227 0.00080 -0.00149
Mg9 -0.00011 0.00207 -0.00349
K1 0.00050 -0.00070 0.00032
Rb1 -0.00071 -0.00015 0.00001
Rb2 -0.00319 0.00444 -0.00085
Rb3 0.00008 0.00079 0.00073
Rb4 0.00004 -0.00226 0.00181
Au1 0.00042 -0.00002 -0.00134
Au2 -0.00068 0.00115 -0.00078
Au3 -0.00036 -0.00168 0.00013
Au4 0.00051 -0.00227 0.00009

H18 moved by -0.00046 -0.01499 0.00001; energy -85063.391451
H1 -0.00062 0.00209 0.00130
H2 0.00017 -0.00120 0.00023
H3 0.00335 -0.00037 -0.00444
H4 -0.00055 0.00028 0.00014
H5 0.00040 -0.00062 0.00068
H6 0.00017 0.00051 0.00020
H7 0.00097 0.00190 0.00112
H8 0.00026 -0.00127 0.00124
H9 -0.00299 -0.00114 -0.00291
H10 -0.00122 -0.00071 -0.00094
H11 -0.00048 0.00053 -0.00048
H12 -0.00010 0.00149 0.00019
H13 0.00100 0.00035 -0.00028
H14 -0.00016 -0.00100 0.00066
H15 -0.00055 0.00131 -0.00024
H16 -0.00022 -0.01376 0.00162
H17 0.00055 -0.00013 -0.00033
H18 -0.00192 0.05931 -0.00092
H19 -0.00022 0.00063 -0.00108
H20 -0.00011 0.00013 -0.00016
H21 -0.00078 0.00011 -0.00011
H22 -0.00008 0.00013 -0.00100
H23 0.00000 -0.00021 0.00018
H24 0.00142 -0.00080 -0.00124
H25 0.00018 0.00012 -0.00062
H26 0.00061 0.00040 -0.00025
H27 -0.00153 -0.00145 -0.00242
Mg1 0.00011 -0.00873 0.00056
Mg2 -0.00043 -0.00246 0.00015
Mg3 0.00034 -0.00175 0.00042
Mg4 -0.00464 -0.01701 0.00240
Mg5 0.00014 -0.00098 0.00054
Mg6 0.00421 -0.01780 0.00172
Mg7 0.00080 -0.00057 0.00101
Mg8 0.00055 0.00092 0.00052
Mg9 -0.00083 0.00173 0.00144
K1 0.00013 0.00129 -0.00007
Rb1 0.00020 0.00014 -0.00111
Rb2 0.00162 -0.00349 0.00340
Rb3 -0.00021 0.00106 -0.00034
Rb4 0.00077 0.00144 0.00129
Au1 -0.00010 0.00044 -0.00178
Au2 -0.00044 0.00160 -0.00146
Au3 -0.00030 -0.00059 0.00071
Au4 0.00055 -0.00184 0.00046

H18 moved by 0.00682 0.00431 0.01264; energy -85063.391493
H1 -0.00370 -0.00110 0.00083
H2 0.00019 -0.00097 0.00011
H3 -0.00282 0.00196 -0.00043
H4 0.00074 -0.00001 0.00025
H5 0.00032 0.00007 0.00119
H6 0.00060 0.00036 0.00069
H7 0.00810 -0.00211 0.00726
H8 0.00028 -0.00102 0.00110
H9 0.00253 0.00186 0.00237
H10 0.00075 -0.00066 -0.00168
H11 -0.00041 0.00041 -0.00008
H12 0.00252 -0.00011 -0.00131
H13 0.00000 -0.00090 -0.00103
H14 -0.00020 -0.00011 0.00031
H15 0.00142 -0.00053 -0.00068
H16 -0.00095 0.00342 -0.00350
H17 0.00036 0.00060 -0.00033
H18 -0.02695 -0.01531 -0.04303
H19 -0.00064 0.00031 0.00152
H20 0.00029 0.00077 -0.00007
H21 -0.00056 0.00000 0.00044
H22 -0.00036 0.00012 0.00137
H23 -0.00004 -0.00078 0.00128
H24 -0.00141 0.00133 0.00170
H25 0.00145 0.00062 0.00333
H26 0.00077 0.00013 0.00019
H27 0.00374 0.00382 0.00547
Mg1 0.00433 0.00259 0.01134
Mg2 0.00161 -0.00003 0.00045
Mg3 -0.00389 -0.00124 -0.00094
Mg4 0.00531 0.00689 0.00865
Mg5 -0.00183 0.00062 0.00110
Mg6 0.00669 0.00122 0.00907
Mg7 -0.00293 -0.00111 -0.00324
Mg8 0.00236 0.00077 -0.00202
Mg9 0.00080 0.00041 -0.00472
K1 0.00021 -0.00018 0.00031
Rb1 -0.00007 0.00005 -0.00041
Rb2 0.00145 -0.00104 0.00412
Rb3 -0.00029 0.00165 -0.00021
Rb4 0.00044 -0.00098 0.00192
Au1 0.00013 0.00007 -0.00153
Au2 -0.00058 0.00121 -0.00068
Au3 -0.00021 -0.00142 -0.00016
Au4 0.00047 -0.00164 -0.00032

H18 moved by -0.00682 -0.00431 -0.01264; energy -85063.391507
H1 0.00397 0.00175 -0.00148
H2 0.00014 -0.00123 0.00015
H3 0.00227 0.00001 -0.00215
H4 -0.00164 -0.00015 0.00035
H5 0.00030 -0.00045 0.00048
H6 -0.00032 0.00013 0.00034
H7 -0.00737 0.00227 -0.00778
H8 -0.00018 -0.00057 0.00135
H9 -0.00249 -0.00198 -0.00209
H10 -0.00072 -0.00126 -0.00022
H11 -0.00050 0.00100 -0.00087
H12 -0.00275 0.00080 0.00136
H13 -0.00026 0.00064 0.00035
H14 -0.00009 -0.00041 0.00057
H15 -0.00138 0.00047 0.00030
H16 0.00143 -0.00408 0.00165
H17 0.00051 0.00036 -0.00081
H18 0.02762 0.01414 0.04110
H19 0.00009 -0.00003 -0.00186
H20 -0.00024 -0.00008 -0.00019
H21 -0.00117 -0.00016 -0.00021
H22 0.00014 -0.00051 -0.00132
H23 0.00004 -0.00003 -0.00096
H24 0.00193 -0.00136 -0.00058
H25 -0.00071 -0.00075 -0.00245
H26 0.00043 0.00056 -0.00079
H27 -0.00330 -0.00452 -0.00500
Mg1 -0.00439 -0.00266 -0.00945
Mg2 -0.00045 -0.00025 -0.00154
Mg3 0.00274 0.00152 0.00023
Mg4 -0.00640 -0.00716 -0.00538
Mg5 0.00174 0.00010 -0.00020
Mg6 -0.00711 -0.00203 -0.00735
Mg7 0.00203 0.00001 0.00242
Mg8 0.00047 0.00096 0.00103
Mg9 -0.00178 0.00340 0.00269
K1 0.00044 0.00076 -0.00006
Rb1 -0.00042 -0.00006 -0.00069
Rb2 -0.00294 0.00194 -0.00147
Rb3 0.00016 0.00021 0.00060
Rb4 0.00037 0.00016 0.00119
Au1 0.00019 0.00035 -0.00160
Au2 -0.00054 0.00154 -0.00156
Au3 -0.00045 -0.00085 0.00101
Au4 0.00060 -0.00248 0.00088

H19 moved by 0.01500 0.00002 0.00000; energy -85063.391476
H1 0.00107 0.00186 0.00283
H2 0.00018 -0.00100 -0.00013
H3 0.00039 0.00041 0.00160
H4 0.00079 -0.00005 0.00045
H5 0.00087 0.00040 0.00041
H6 0.00192 0.00005 0.00085
H7 0.00137 -0.00131 -0.00309
H8 0.00000 -0.00146 0.00155
H9 0.00152 0.00055 -0.00295
H10 0.00003 -0.00069 -0.00083
H11 -0.00044 0.00069 -0.00038
H12 0.00067 0.00048 0.00069
H13 0.00010 -0.00016 -0.00069
H14 -0.00040 -0.00004 0.00019
H15 0.00100 -0.00039 -0.00081
H16 -0.00007 -0.00033 -0.00099
H17 -0.00001 0.00028 -0.00135
H18 -0.00081 -0.00041 -0.00017
H19 -0.05514 -0.00896 -0.00255
H20 0.00038 0.00088 -0.00008
H21 -0.00392 0.00001 -0.00180
H22 0.00962 0.00037 0.00058
H23 0.00042 -0.00073 0.00017
H24 0.00065 -0.00023 -0.00056
H25 0.00530 -0.00020 0.00044
H26 0.00197 0.00300 0.00043
H27 0.00061 -0.00015 0.00129
Mg1 0.00905 -0.00005 -0.00053
Mg2 -0.00207 -0.00014 -0.00405
Mg3 -0.00365 0.00058 0.00156
Mg4 0.00020 -0.00070 -0.00048
Mg5 -0.00081 0.00031 0.00097
Mg6 0.00007 0.00023 0.00294
Mg7 0.01881 -0.00161 0.00867
Mg8 0.01781 0.00509 -0.00758
Mg9 -0.00512 0.00215 0.00010
K1 -0.00001 0.00005 0.00042
Rb1 0.00001 0.00070 -0.00020
Rb2 -0.00086 0.00039 0.00082
Rb3 -0.00067 0.00130 0.00022
Rb4 0.00061 -0.00029 0.00141
Au1 0.00079 0.00006 -0.00130
Au2 -0.00347 0.00018 -0.00013
Au3 0.00055 0.00101 0.00192
Au4 0.00067 -0.00212 0.00014

H19 moved by -0.01500 -0.00002 0.00000; energy -85063.391485
H1 -0.00081 -0.00121 -0.00342
H2 0.00017 -0.00122 0.00040
H3 -0.00090 0.00156 -0.00417
H4 -0.00171 -0.00012 0.00014
H5 -0.00024 -0.00079 0.00127
H6 -0.00164 0.00045 0.00017
H7 -0.00076 0.00153 0.00247
H8 0.00010 -0.00010 0.00089
H9 -0.00153 -0.00068 0.00319
H10 -0.00001 -0.00123 -0.00108
H11 -0.00046 0.00072 -0.00057
H12 -0.00089 0.00021 -0.00064
H13 -0.00036 -0.00010 0.00001
H14 0.00011 -0.00048 0.00070
H15 -0.00093 0.00033 0.00043
H16 0.00053 -0.00045 -0.00087
H17 0.00088 0.00068 0.00020
H18 0.00104 -0.00037 -0.00032
H19 0.05438 0.00969 0.00001
H20 -0.00033 -0.00022 -0.00017
H21 0.00219 -0.00017 0.00195
H22 -0.01002 -0.00077 -0.00053
H23 -0.00042 -0.00008 0.00016
H24 -0.00014 0.00021 0.00168
H25 -0.00449 0.00007 0.00044
H26 -0.00077 -0.00228 -0.00103
H27 -0.00011 -0.00047 -0.00073
Mg1 -0.00905 -0.00058 0.00124
Mg2 0.00323 -0.00016 0.00302
Mg3 0.00250 -0.00030 -0.00224
Mg4 -0.00091 0.00071 0.00362
Mg5 0.00071 0.00042 -0.00004
Mg6 -0.00046 -0.00109 -0.00117
Mg7 -0.01872 0.00048 -0.00837
Mg8 -0.01572 -0.00383 0.00754
Mg9 0.00418 0.00164 -0.00220
K1 0.00065 0.00053 -0.00017
Rb1 -0.00052 -0.00072 -0.00089
Rb2 -0.00057 0.00043 0.00187
Rb3 0.00055 0.00056 0.00016
Rb4 0.00020 -0.00052 0.00171
Au1 -0.00047 0.00037 -0.00184
Au2 0.00233 0.00261 -0.00216
Au3 -0.00121 -0.00327 -0.00105
Au4 0.00040 -0.00200 0.00042

H19 moved by 0.00046 0.01499 -0.00001; energy -85063.391704
H1 0.00240 0.00103 0.00275
H2 0.00143 -0.00248 0.00025
H3 -0.00171 0.00039 -0.00358
H4 -0.00036 -0.00024 0.00044
H5 0.00046 -0.00024 0.00089
H6 0.00032 0.00014 0.00028
H7 -0.00139 0.00049 0.00172
H8 -0.00010 0.00350 -0.00003
H9 0.00171 -0.00048 -0.00186
H10 0.00021 -0.00120 -0.00091
H11 -0.00036 0.00080 -0.00055
H12 0.00037 0.00015 0.00071
H13 -0.00028 -0.00032 -0.00023
H14 -0.00009 -0.00015 0.00036
H15 -0.00025 -0.00025 0.00021
H16 0.00015 -0.00026 -0.00069
H17 0.00007 0.00031 -0.00092
H18 0.00002 -0.00088 0.00016
H19 -0.01114 -0.02473 0.00376
H20 -0.00072 -0.00156 0.00026
H21 -0.00028 -0.00108 0.00478
H22 -0.00006 -0.00140 0.00012
H23 0.00023 -0.00051 0.00027
H24 0.00032 -0.00038 0.00061
H25 0.00058 -0.00048 0.00046
H26 0.00288 0.00218 0.00162
H27 0.00048 -0.00099 0.00061
Mg1 0.00039 0.00518 0.00314
Mg2 0.00054 0.00175 -0.00063
Mg3 -0.00084 0.00190 -0.00041
Mg4 -0.00031 -0.00011 0.00018
Mg5 -0.00017 0.00084 -0.00078
Mg6 -0.00004 -0.00053 0.00004
Mg7 -0.00053 0.00547 -0.00083
Mg8 0.00714 0.01015 -0.00677
Mg9 -0.00059 0.00265 -0.00131
K1 -0.00033 0.00000 0.00121
Rb1 0.00002 -0.00148 -0.00138
Rb2 -0.00065 -0.00004 0.00124
Rb3 0.00021 0.00011 -0.00007
Rb4 0.00085 -0.00102 0.00235
Au1 0.00002 0.00023 -0.00156
Au2 -0.00177 0.00466 -0.00723
Au3 0.00068 0.00097 0.00103
Au4 0.00050 -0.00208 0.00029

H19 moved by -0.00046 -0.01499 0.00001; energy -85063.391701
H1 -0.00217 -0.00038 -0.00336
H2 -0.00112 0.00028 0.00003
H3 0.00117 0.00156 0.00099
H4 -0.00056 0.00008 0.00017
H5 0.00016 -0.00013 0.00078
H6 -0.00004 0.00035 0.00075
H7 0.00202 -0.00025 -0.00233
H8 0.00020 -0.00509 0.00246
H9 -0.00169 0.00033 0.00211
H10 -0.00019 -0.00072 -0.00100
H11 -0.00054 0.00060 -0.00039
H12 -0.00060 0.00054 -0.00067
H13 0.00002 0.00006 -0.00044
H14 -0.00020 -0.00037 0.00052
H15 0.00032 0.00019 -0.00058
H16 0.00031 -0.00052 -0.00117
H17 0.00081 0.00064 -0.00021
H18 0.00021 0.00010 -0.00065
H19 0.01084 0.02486 -0.00433
H20 0.00080 0.00225 -0.00051
H21 -0.00144 0.00089 -0.00462
H22 -0.00016 0.00101 -0.00007
H23 -0.00023 -0.00031 0.00006
H24 0.00019 0.00035 0.00051
H25 0.00012 0.00035 0.00042
H26 -0.00162 -0.00146 -0.00218
H27 0.00003 0.00036 -0.00006
Mg1 -0.00042 -0.00574 -0.00249
Mg2 0.00064 -0.00205 -0.00046
Mg3 -0.00029 -0.00161 -0.00034
Mg4 -0.00041 0.00012 0.00297
Mg5 0.00008 -0.00013 0.00171
Mg6 -0.00034 -0.00033 0.00173
Mg7 -0.00048 -0.00655 -0.00007
Mg8 -0.00453 -0.00831 0.00594
Mg9 -0.00035 0.00116 -0.00073
K1 0.00097 0.00059 -0.00097
Rb1 -0.00051 0.00146 0.00027
Rb2 -0.00079 0.00086 0.00144
Rb3 -0.00034 0.00174 0.00045
Rb4 -0.00004 0.00020 0.00076
Au1 0.00031 0.00020 -0.00157
Au2 0.00067 -0.00191 0.00504
Au3 -0.00135 -0.00325 -0.00017
Au4 0.00055 -0.00204 0.00026

H19 moved by 0.00682 0.00431 0.01264; energy -85063.391263
H1 0.00441 0.00348 0.00503
H2 -0.00004 -0.00083 -0.00025
H3 0.00255 -0.00031 0.00251
H4 0.00016 0.00014 0.00071
H5 0.00050 0.00001 0.00062
H6 0.00086 0.00010 0.00064
H7 -0.00254 0.00143 0.00158
H8 0.00005 -0.00236 0.00244
H9 -0.00224 -0.00130 0.00078
H10 0.00113 -0.00064 0.00045
H11 -0.00040 0.00066 -0.00046
H12 0.00180 0.00112 0.00230
H13 -0.00092 0.00006 0.00071
H14 -0.00030 -0.00024 0.00048
H15 -0.00086 0.00064 0.00131
H16 0.00003 0.00020 -0.00029
H17 -0.00001 0.00033 -0.00151
H18 -0.00041 0.00023 0.00138
H19 -0.02994 -0.00767 -0.08036
H20 0.00030 0.00105 -0.00046
H21 -0.00106 0.00054 0.01242
H22 0.00389 -0.00029 -0.00108
H23 0.00023 -0.00057 0.00014
H24 -0.00047 0.00011 0.00031
H25 0.00257 -0.00022 -0.00040
H26 0.00227 0.00324 0.00028
H27 0.00135 -0.00005 0.00115
Mg1 0.00333 0.00330 0.02654
Mg2 -0.00344 0.00003 -0.00194
Mg3 0.00035 0.00034 0.00054
Mg4 -0.00098 -0.00185 -0.00196
Mg5 -0.00051 -0.00107 -0.00424
Mg6 0.00100 -0.00164 -0.00052
Mg7 0.01446 -0.00020 0.01912
Mg8 0.00503 0.00186 0.00916
Mg9 -0.00250 0.00212 -0.00002
K1 0.00049 0.00066 -0.00008
Rb1 0.00046 -0.00056 -0.00068
Rb2 -0.00112 0.00048 0.00046
Rb3 -0.00016 0.00063 0.00053
Rb4 0.00028 -0.00002 0.00122
Au1 0.00047 0.00015 -0.00153
Au2 -0.00144 -0.00166 0.00049
Au3 0.00082 0.00058 0.00218
Au4 0.00056 -0.00196 0.00030

H19 moved by -0.00682 -0.00431 -0.01264; energy -85063.391270
H1 -0.00423 -0.00288 -0.00570
H2 0.00039 -0.00138 0.00052
H3 -0.00312 0.00231 -0.00513
H4 -0.00108 -0.00029 -0.00010
H5 0.00013 -0.00038 0.00105
H6 -0.00058 0.00039 0.00039
H7 0.00318 -0.00120 -0.00217
H8 0.00005 0.00082 0.00000
H9 0.00224 0.00118 -0.00049
H10 -0.00110 -0.00128 -0.00236
H11 -0.00051 0.00075 -0.00048
H12 -0.00203 -0.00043 -0.00226
H13 0.00065 -0.00033 -0.00138
H14 0.00001 -0.00028 0.00040
H15 0.00091 -0.00069 -0.00167
H16 0.00044 -0.00098 -0.00158
H17 0.00089 0.00063 0.00036
H18 0.00065 -0.00101 -0.00187
H19 0.02739 0.00811 0.08093
H20 -0.00024 -0.00037 0.00020
H21 -0.00071 -0.00067 -0.01203
H22 -0.00410 -0.00009 0.00115
H23 -0.00023 -0.00026 0.00019
H24 0.00099 -0.00014 0.00079
H25 -0.00184 0.00009 0.00128
H26 -0.00105 -0.00251 -0.00088
H27 -0.00084 -0.00057 -0.00061
Mg1 -0.00304 -0.00404 -0.02821
Mg2 0.00466 -0.00035 0.00084
Mg3 -0.00148 -0.00007 -0.00127
Mg4 0.00025 0.00187 0.00514
Mg5 0.00042 0.00180 0.00512
Mg6 -0.00139 0.00078 0.00230
Mg7 -0.01373 -0.00106 -0.01861
Mg8 -0.00210 -0.00009 -0.01029
Mg9 0.00155 0.00169 -0.00203
K1 0.00015 -0.00007 0.00033
Rb1 -0.00096 0.00055 -0.00041
Rb2 -0.00033 0.00034 0.00224
Rb3 0.00004 0.00122 -0.00015
Rb4 0.00053 -0.00079 0.00189
Au1 -0.00015 0.00028 -0.00160
Au2 0.00029 0.00443 -0.00277
Au3 -0.00147 -0.00286 -0.00131
Au4 0.00051 -0.00216 0.00025

H20 moved by 0.01500 0.00002 0.00000; energy -85063.390629
H1 0.00016 0.00031 -0.00019
H2 0.02316 0.00407 -0.00044
H3 -0.00019 0.00099 -0.00120
H4 -0.00033 -0.00010 0.00006
H5 0.00233 -0.00011 0.00008
H6 0.00020 0.00036 0.00037
H7 0.00019 0.00013 -0.00037
H8 0.00281 -0.00021 0.00157
H9 -0.00013 0.00002 -0.00002
H10 -0.00055 -0.00120 -0.00107
H11 -0.00049 0.00074 -0.00059
H12 -0.00031 0.00043 0.00008
H13 -0.00025 -0.00011 -0.00059
H14 0.00072 -0.00008 0.00017
H15 0.00010 -0.00003 -0.00041
H16 0.00031 -0.00060 -0.00096
H17 0.00047 0.00050 -0.00070
H18 0.00027 -0.00026 -0.00005
H19 0.00008 -0.00064 0.00023
H20 -0.16646 -0.04367 0.01389
H21 -0.00017 -0.00149 -0.00001
H22 0.00044 -0.00014 0.00008
H23 0.00019 -0.00020 0.00005
H24 0.00098 -0.00017 0.00051
H25 0.00147 0.00118 -0.00084
H26 0.00039 0.00054 -0.00040
H27 0.00184 0.00255 0.00083
Mg1 0.00017 -0.00045 -0.00024
Mg2 0.00035 -0.00019 -0.00060
Mg3 -0.00040 0.00003 0.00068
Mg4 -0.00030 -0.00020 0.00021
Mg5 0.00017 0.00037 0.00120
Mg6 -0.00038 -0.00033 0.00109
Mg7 0.00555 -0.00569 0.00129
Mg8 0.00020 0.00411 -0.00167
Mg9 -0.00239 0.00186 -0.00093
K1 0.00067 0.00036 0.00044
Rb1 -0.00006 -0.00014 -0.00056
Rb2 -0.00058 0.00022 0.00122
Rb3 0.00054 0.00026 -0.00170
Rb4 0.00030 -0.00027 0.00143
Au1 -0.00048 0.00056 -0.00156
Au2 0.12911 0.03985 -0.01144
Au3 -0.00051 -0.00113 0.00061
Au4 0.00080 -0.00200 0.00044

H20 moved by -0.01500 -0.00002 0.00000; energy -85063.390576
H1 0.00008 0.00034 -0.00040
H2 -0.02351 -0.00622 0.00057
H3 -0.00035 0.00098 -0.00138
H4 -0.00059 -0.00006 0.00054
H5 -0.00164 -0.00024 0.00156
H6 0.00008 0.00013 0.00066
H7 0.00043 0.00010 -0.00023
H8 -0.00267 -0.00142 0.00091
H9 0.00013 -0.00015 0.00028
H10 0.00056 -0.00072 -0.00084
H11 -0.00041 0.00067 -0.00036
H12 0.00008 0.00026 -0.00003
H13 0.00000 -0.00016 -0.00009
H14 -0.00102 -0.00044 0.00071
H15 -0.00002 -0.00002 0.00003
H16 0.00016 -0.00018 -0.00090
H17 0.00041 0.00046 -0.00044
H18 -0.00004 -0.00052 -0.00043
H19 -0.00063 0.00091 -0.00056
H20 0.17712 0.04886 -0.01542
H21 -0.00155 0.00132 0.00024
H22 -0.00067 -0.00024 -0.00003
H23 -0.00020 -0.00062 0.00028
H24 -0.00046 0.00015 0.00060
H25 -0.00075 -0.00130 0.00171
H26 0.00081 0.00014 -0.00021
H27 -0.00134 -0.00313 -0.00028
Mg1 -0.00018 -0.00019 0.00069
Mg2 0.00083 -0.00011 -0.00048
Mg3 -0.00074 0.00025 -0.00140
Mg4 -0.00041 0.00020 0.00293
Mg5 -0.00027 0.00036 -0.00029
Mg6 -0.00002 -0.00053 0.00068
Mg7 -0.00637 0.00465 -0.00212
Mg8 0.00256 -0.00238 0.00068
Mg9 0.00143 0.00191 -0.00111
K1 -0.00005 0.00022 -0.00018
Rb1 -0.00046 0.00011 -0.00053
Rb2 -0.00085 0.00061 0.00146
Rb3 -0.00065 0.00158 0.00206
Rb4 0.00052 -0.00054 0.00167
Au1 0.00079 -0.00010 -0.00158
Au2 -0.14026 -0.04170 0.01066
Au3 -0.00015 -0.00113 0.00024
Au4 0.00027 -0.00212 0.00011

H20 moved by 0.00046 0.01499 -0.00001; energy -85063.391600
H1 0.00027 0.00048 -0.00019
H2 0.00199 -0.00362 -0.00538
H3 -0.00016 0.00102 -0.00101
H4 -0.00050 -0.00003 0.00018
H5 0.00014 -0.00019 0.00077
H6 0.00022 0.00048 0.00004
H7 0.00023 0.00003 -0.00005
H8 0.00523 0.00475 -0.00355
H9 -0.00015 -0.00008 0.00023
H10 -0.00024 -0.00032 -0.00016
H11 -0.00058 0.00081 -0.00071
H12 -0.00040 0.00089 0.00023
H13 -0.00017 -0.00018 -0.00021
H14 -0.00004 -0.00028 0.00049
H15 0.00010 0.00004 -0.00025
H16 0.00046 -0.00041 -0.00069
H17 0.00056 0.00057 -0.00070
H18 0.00032 -0.00017 0.00009
H19 0.00028 -0.00181 0.00104
H20 -0.05114 -0.03776 -0.00023
H21 -0.00094 -0.00116 -0.00032
H22 0.00010 0.00003 -0.00014
H23 0.00021 -0.00001 -0.00012
H24 0.00049 0.00019 0.00060
H25 0.00130 0.00111 -0.00104
H26 0.00030 0.00057 -0.00053
H27 0.00239 0.00283 0.00093
Mg1 -0.00003 -0.00053 -0.00079
Mg2 0.00048 -0.00051 -0.00046
Mg3 -0.00034 0.00006 0.00055
Mg4 -0.00044 -0.00042 0.00040
Mg5 0.00054 0.00021 0.00092
Mg6 -0.00063 -0.00061 0.00048
Mg7 0.00243 0.01053 -0.00232
Mg8 -0.00261 0.00187 -0.00035
Mg9 -0.00191 0.00159 -0.00044
K1 0.00041 0.00048 -0.00033
Rb1 -0.00048 0.00020 -0.00066
Rb2 0.00013 -0.00087 0.00143
Rb3 -0.00099 0.00267 0.00369
Rb4 0.00062 0.00007 0.00160
Au1 0.00129 0.00032 -0.00177
Au2 0.04103 0.02021 0.00750
Au3 -0.00038 -0.00105 0.00064
Au4 0.00062 -0.00197 0.00061

H20 moved by -0.00046 -0.01499 0.00001; energy -85063.391597
H1 -0.00002 0.00017 -0.00040
H2 -0.00162 0.00167 0.00563
H3 -0.00038 0.00096 -0.00157
H4 -0.00041 -0.00013 0.00042
H5 0.00049 -0.00019 0.00091
H6 0.00006 0.00001 0.00098
H7 0.00040 0.00020 -0.00056
H8 -0.00515 -0.00628 0.00597
H9 0.00015 -0.00005 0.00003
H10 0.00026 -0.00160 -0.00174
H11 -0.00033 0.00060 -0.00024
H12 0.00017 -0.00019 -0.00018
H13 -0.00009 -0.00008 -0.00045
H14 -0.00025 -0.00023 0.00039
H15 -0.00003 -0.00009 -0.00012
H16 0.00001 -0.00038 -0.00117
H17 0.00031 0.00039 -0.00044
H18 -0.00008 -0.00060 -0.00057
H19 -0.00085 0.00208 -0.00138
H20 0.05179 0.03706 0.00022
H21 -0.00083 0.00098 0.00056
H22 -0.00034 -0.00042 0.00020
H23 -0.00021 -0.00080 0.00044
H24 0.00002 -0.00022 0.00051
H25 -0.00053 -0.00121 0.00187
H26 0.00090 0.00013 -0.00007
H27 -0.00180 -0.00336 -0.00035
Mg1 0.00003 -0.00013 0.00125
Mg2 0.00070 0.00020 -0.00063
Mg3 -0.00080 0.00022 -0.00126
Mg4 -0.00027 0.00043 0.00272
Mg5 -0.00063 0.00051 -0.00002
Mg6 0.00024 -0.00025 0.00129
Mg7 -0.00349 -0.01088 0.00121
Mg8 0.00538 -0.00008 -0.00064
Mg9 0.00093 0.00222 -0.00159
K1 0.00022 0.00011 0.00059
Rb1 -0.00003 -0.00023 -0.00043
Rb2 -0.00157 0.00166 0.00126
Rb3 0.00089 -0.00080 -0.00337
Rb4 0.00019 -0.00088 0.00152
Au1 -0.00097 0.00010 -0.00137
Au2 -0.04265 -0.01725 -0.00961
Au3 -0.00028 -0.00122 0.00022
Au4 0.00045 -0.00214 -0.00004

H20 moved by 0.00682 0.00431 0.01264; energy -85063.391485
H1 0.00026 0.00045 -0.00012
H2 0.01299 -0.00363 -0.00810
H3 -0.00017 0.00107 -0.00115
H4 -0.00063 -0.00004 0.00044
H5 0.00121 -0.00027 0.00048
H6 0.00005 0.00038 0.00065
H7 0.00032 0.00002 -0.00011
H8 0.00075 -0.00321 0.00005
H9 -0.00002 -0.00006 0.00021
H10 -0.00018 0.00031 0.00075
H11 -0.00054 0.00083 -0.00056
H12 -0.00016 0.00101 0.00041
H13 -0.00037 -0.00041 -0.00032
H14 0.00037 -0.00009 0.00030
H15 -0.00011 -0.00003 -0.00004
H16 0.00051 -0.00057 -0.00097
H17 0.00049 0.00061 -0.00073
H18 0.00031 -0.00025 -0.00005
H19 0.00009 -0.00044 -0.00010
H20 -0.07838 -0.03135 -0.01134
H21 -0.00145 0.00070 0.00010
H22 0.00004 -0.00023 0.00011
H23 0.00012 -0.00028 0.00003
H24 0.00064 -0.00040 0.00052
H25 0.00010 -0.00037 0.00042
H26 0.00054 0.00057 -0.00061
H27 0.00213 0.00219 0.00042
Mg1 -0.00028 -0.00040 -0.00018
Mg2 0.00064 -0.00029 -0.00103
Mg3 -0.00033 0.00009 -0.00043
Mg4 -0.00119 -0.00049 0.00081
Mg5 0.00100 0.00010 0.00010
Mg6 -0.00038 -0.00023 0.00075
Mg7 0.00120 -0.00239 0.00293
Mg8 0.00200 0.00308 -0.00087
Mg9 -0.00138 0.00228 -0.00038
K1 0.00085 0.00022 -0.00008
Rb1 -0.00016 -0.00048 -0.00060
Rb2 -0.00081 0.00010 0.00159
Rb3 -0.00186 0.00331 0.00432
Rb4 0.00001 0.00000 0.00135
Au1 -0.00040 0.00039 -0.00145
Au2 0.06186 0.03132 0.01145
Au3 -0.00020 -0.00112 0.00064
Au4 0.00051 -0.00202 0.00038

H20 moved by -0.00682 -0.00431 -0.01264; energy -85063.391487
H1 -0.00002 0.00021 -0.00047
H2 -0.01271 0.00156 0.00837
H3 -0.00037 0.00090 -0.00143
H4 -0.00029 -0.00012 0.00016
H5 -0.00057 -0.00010 0.00118
H6 0.00022 0.00011 0.00038
H7 0.00031 0.00021 -0.00049
H8 -0.00063 0.00165 0.00243
H9 0.00003 -0.00007 0.00005
H10 0.00019 -0.00220 -0.00262
H11 -0.00036 0.00058 -0.00038
H12 -0.00007 -0.00031 -0.00036
H13 0.00011 0.00016 -0.00035
H14 -0.00066 -0.00043 0.00057
H15 0.00019 -0.00002 -0.00034
H16 -0.00005 -0.00021 -0.00090
H17 0.00039 0.00035 -0.00041
H18 -0.00007 -0.00053 -0.00044
H19 -0.00063 0.00072 -0.00023
H20 0.07958 0.03250 0.00971
H21 -0.00026 -0.00090 0.00012
H22 -0.00028 -0.00016 -0.00006
H23 -0.00012 -0.00054 0.00030
H24 -0.00013 0.00038 0.00060
H25 0.00060 0.00023 0.00048
H26 0.00066 0.00011 0.00001
H27 -0.00160 -0.00277 0.00012
Mg1 0.00027 -0.00025 0.00064
Mg2 0.00054 -0.00002 -0.00006
Mg3 -0.00080 0.00019 -0.00030
Mg4 0.00046 0.00049 0.00234
Mg5 -0.00109 0.00061 0.00082
Mg6 -0.00001 -0.00063 0.00102
Mg7 -0.00206 0.00126 -0.00369
Mg8 0.00077 -0.00134 -0.00012
Mg9 0.00043 0.00152 -0.00165
K1 -0.00023 0.00036 0.00034
Rb1 -0.00034 0.00047 -0.00050
Rb2 -0.00063 0.00073 0.00110
Rb3 0.00182 -0.00153 -0.00405
Rb4 0.00080 -0.00081 0.00177
Au1 0.00073 0.00005 -0.00168
Au2 -0.06421 -0.02911 -0.01238
Au3 -0.00046 -0.00115 0.00020
Au4 0.00056 -0.00210 0.00017

H21 moved by 0.01500 0.00002 0.00000; energy -85063.391521
H1 0.00115 0.00062 0.00038
H2 0.00026 -0.00074 0.00049
H3 -0.00007 0.00101 -0.00093
H4 -0.00147 -0.00006 0.00036
H5 0.00083 0.00035 0.00104
H6 -0.00011 0.00022 0.00063
H7 0.00102 -0.00006 -0.00082
H8 -0.00015 -0.00115 0.00192
H9 0.00010 -0.00043 -0.00022
H10 0.00128 -0.00174 0.00184
H11 -0.00055 0.00058 -0.00025
H12 0.00128 0.00186 0.00325
H13 0.00039 0.00053 -0.00265
H14 -0.00021 -0.00029 0.00031
H15 0.00088 -0.00194 -0.00348
H16 0.00192 -0.00026 -0.00139
H17 0.00006 0.00124 -0.00198
H18 0.00126 -0.00050 -0.00046
H19 -0.00333 0.00084 0.00107
H20 0.00072 0.00025 -0.00117
H21 -0.04863 -0.00117 0.00740
H22 0.00033 -0.00017 0.00116
H23 0.00042 -0.00069 0.00045
H24 0.00969 0.00125 -0.00014
H25 0.00068 -0.00036 -0.00039
H26 0.00193 0.00374 -0.00408
H27 0.00426 -0.00061 0.00022
Mg1 -0.00070 -0.00004 -0.00015
Mg2 0.00094 -0.00071 -0.00290
Mg3 -0.00014 0.00083 0.00155
Mg4 -0.00332 -0.00016 0.00008
Mg5 0.00931 0.00049 0.00064
Mg6 -0.00258 -0.00012 0.00439
Mg7 0.01758 -0.00458 -0.00612
Mg8 0.01100 0.00200 0.00033
Mg9 -0.00475 0.00224 -0.00235
K1 0.00036 0.00019 0.00041
Rb1 0.00091 0.00112 -0.00097
Rb2 -0.00145 -0.00005 0.00132
Rb3 -0.00021 0.00072 0.00048
Rb4 0.00035 -0.00017 0.00149
Au1 0.00055 0.00028 -0.00146
Au2 -0.00348 -0.00078 -0.00176
Au3 0.00083 -0.00159 0.00236
Au4 0.00087 -0.00196 0.00009

H21 moved by -0.01500 -0.00002 0.00000; energy -85063.391549
H1 -0.00090 0.00004 -0.00096
H2 0.00009 -0.00148 -0.00021
H3 -0.00047 0.00096 -0.00165
H4 0.00055 -0.00010 0.00024
H5 -0.00020 -0.00074 0.00062
H6 0.00038 0.00026 0.00040
H7 -0.00038 0.00029 0.00022
H8 0.00026 -0.00043 0.00050
H9 -0.00009 0.00030 0.00047
H10 -0.00128 -0.00018 -0.00373
H11 -0.00036 0.00083 -0.00070
H12 -0.00152 -0.00116 -0.00319
H13 -0.00063 -0.00078 0.00198
H14 -0.00008 -0.00022 0.00057
H15 -0.00077 0.00189 0.00310
H16 -0.00146 -0.00052 -0.00045
H17 0.00081 -0.00027 0.00082
H18 -0.00103 -0.00027 -0.00002
H19 0.00278 -0.00052 -0.00134
H20 -0.00066 0.00041 0.00092
H21 0.04635 0.00187 -0.00566
H22 -0.00057 -0.00023 -0.00111
H23 -0.00042 -0.00012 -0.00013
H24 -0.00934 -0.00130 0.00127
H25 0.00003 0.00023 0.00126
H26 -0.00074 -0.00302 0.00346
H27 -0.00369 -0.00002 0.00033
Mg1 0.00070 -0.00060 0.00059
Mg2 0.00024 0.00041 0.00182
Mg3 -0.00100 -0.00054 -0.00227
Mg4 0.00261 0.00016 0.00302
Mg5 -0.00941 0.00021 0.00008
Mg6 0.00217 -0.00075 -0.00266
Mg7 -0.01742 0.00303 0.00436
Mg8 -0.00859 -0.00074 -0.00178
Mg9 0.00380 0.00157 0.00035
K1 0.00028 0.00040 -0.00017
Rb1 -0.00143 -0.00112 -0.00013
Rb2 0.00001 0.00086 0.00136
Rb3 0.00009 0.00113 -0.00010
Rb4 0.00046 -0.00064 0.00162
Au1 -0.00023 0.00014 -0.00168
Au2 0.00234 0.00362 -0.00044
Au3 -0.00148 -0.00067 -0.00149
Au4 0.00020 -0.00215 0.00048

H21 moved by 0.00046 0.01499 -0.00001; energy -85063.391634
H1 0.00059 0.00002 0.00058
H2 0.00180 -0.00155 0.00216
H3 -0.00019 0.00112 -0.00110
H4 -0.00045 -0.00048 0.00111
H5 0.00060 -0.00039 0.00098
H6 0.00029 0.00056 0.00073
H7 -0.00021 -0.00024 0.00058
H8 0.00038 0.00077 -0.00266
H9 -0.00018 -0.00002 0.00019
H10 -0.00090 -0.00170 -0.00209
H11 -0.00043 0.00089 -0.00062
H12 0.00255 0.00108 0.00320
H13 0.00082 -0.00067 -0.00178
H14 -0.00010 -0.00008 0.00041
H15 -0.00291 0.00104 0.00352
H16 0.00026 -0.00059 -0.00097
H17 -0.00008 0.00130 -0.00157
H18 0.00000 -0.00058 -0.00002
H19 -0.00028 -0.00081 0.00090
H20 -0.00133 -0.00069 0.00188
H21 -0.00361 -0.03411 -0.01280
H22 0.00009 -0.00054 0.00043
H23 0.00018 -0.00040 0.00014
H24 0.00088 -0.00103 0.00057
H25 0.00021 -0.00075 0.00087
H26 0.00239 0.00245 -0.00351
H27 0.00073 -0.00078 0.00020
Mg1 0.00022 -0.00001 -0.00056
Mg2 0.00057 -0.00071 -0.00208
Mg3 -0.00077 -0.00022 -0.00217
Mg4 -0.00080 0.00190 0.00119
Mg5 0.00032 0.00630 -0.00209
Mg6 0.00027 0.00171 0.00075
Mg7 -0.00469 0.00816 0.00365
Mg8 0.00524 0.01260 0.00376
Mg9 -0.00070 0.00281 -0.00105
K1 -0.00012 -0.00008 0.00078
Rb1 0.00035 -0.00217 0.00000
Rb2 -0.00100 -0.00079 0.00135
Rb3 0.00019 0.00054 -0.00019
Rb4 0.00089 -0.00065 0.00221
Au1 -0.00014 0.00029 -0.00160
Au2 -0.00268 0.01038 0.00309
Au3 0.00133 -0.00170 0.00135
Au4 0.00045 -0.00216 0.00030

H21 moved by -0.00046 -0.01499 0.00001; energy -85063.391637
H1 -0.00034 0.00063 -0.00117
H2 -0.00150 -0.00068 -0.00193
H3 -0.00034 0.00086 -0.00148
H4 -0.00046 0.00032 -0.00051
H5 0.00003 0.00002 0.00069
H6 -0.00001 -0.00007 0.00030
H7 0.00084 0.00047 -0.00118
H8 -0.00028 -0.00233 0.00512
H9 0.00019 -0.00012 0.00007
H10 0.00092 -0.00020 0.00016
H11 -0.00047 0.00052 -0.00032
H12 -0.00275 -0.00040 -0.00313
H13 -0.00108 0.00042 0.00110
H14 -0.00019 -0.00043 0.00047
H15 0.00296 -0.00111 -0.00387
H16 0.00020 -0.00018 -0.00090
H17 0.00095 -0.00033 0.00042
H18 0.00023 -0.00020 -0.00047
H19 -0.00027 0.00112 -0.00116
H20 0.00143 0.00136 -0.00217
H21 0.00232 0.03394 0.01364
H22 -0.00032 0.00015 -0.00038
H23 -0.00018 -0.00043 0.00019
H24 -0.00034 0.00101 0.00055
H25 0.00051 0.00063 0.00002
H26 -0.00117 -0.00176 0.00289
H27 -0.00024 0.00015 0.00035
Mg1 -0.00022 -0.00063 0.00101
Mg2 0.00061 0.00041 0.00099
Mg3 -0.00037 0.00051 0.00144
Mg4 0.00010 -0.00187 0.00198
Mg5 -0.00046 -0.00553 0.00283
Mg6 -0.00066 -0.00256 0.00104
Mg7 0.00381 -0.00915 -0.00453
Mg8 -0.00289 -0.01110 -0.00514
Mg9 -0.00024 0.00098 -0.00102
K1 0.00076 0.00066 -0.00053
Rb1 -0.00088 0.00225 -0.00110
Rb2 -0.00045 0.00162 0.00133
Rb3 -0.00032 0.00131 0.00058
Rb4 -0.00008 -0.00017 0.00091
Au1 0.00046 0.00013 -0.00153
Au2 0.00160 -0.00767 -0.00533
Au3 -0.00196 -0.00056 -0.00050
Au4 0.00061 -0.00196 0.00026

H21 moved by 0.00682 0.00431 0.01264; energy -85063.391363
H1 0.00212 0.00132 0.00230
H2 0.00081 -0.00133 0.00091
H3 0.00048 0.00120 -0.00024
H4 -0.00089 0.00059 0.00197
H5 0.00070 0.00007 0.00094
H6 0.00008 0.00083 0.00115
H7 -0.00095 0.00078 0.00155
H8 0.00009 0.00049 -0.00052
H9 -0.00084 -0.00002 0.00113
H10 0.00337 -0.00258 0.00239
H11 -0.00053 0.00058 -0.00021
H12 0.00428 0.00312 0.00501
H13 -0.00230 -0.00108 0.00079
H14 -0.00017 -0.00025 0.00033
H15 -0.00397 0.00216 0.00270
H16 0.00106 -0.00034 -0.00116
H17 0.00040 0.00068 -0.00081
H18 0.00047 -0.00030 0.00005
H19 -0.00318 0.00418 0.01228
H20 -0.00017 -0.00036 0.00016
H21 -0.01688 -0.02140 -0.06684
H22 0.00101 -0.00018 0.00103
H23 0.00016 -0.00058 0.00029
H24 0.00535 0.00042 -0.00116
H25 -0.00051 -0.00017 0.00060
H26 0.00062 0.00077 -0.00162
H27 0.00223 -0.00064 -0.00058
Mg1 -0.00025 -0.00092 -0.00483
Mg2 -0.00017 -0.00177 -0.00419
Mg3 0.00035 -0.00103 -0.00240
Mg4 -0.00405 0.00001 0.00083
Mg5 0.00617 0.00116 0.02374
Mg6 0.00153 0.00022 0.00272
Mg7 0.00217 0.00338 0.01087
Mg8 0.00611 0.00551 0.00955
Mg9 -0.00262 0.00234 -0.00119
K1 0.00033 0.00055 0.00042
Rb1 0.00031 -0.00023 0.00068
Rb2 -0.00120 -0.00038 0.00166
Rb3 0.00032 0.00080 -0.00049
Rb4 0.00029 0.00019 0.00153
Au1 0.00028 0.00034 -0.00146
Au2 -0.00285 0.00527 -0.00077
Au3 -0.00023 -0.00128 0.00089
Au4 0.00071 -0.00211 0.00001

H21 moved by -0.00682 -0.00431 -0.01264; energy -85063.391374
H1 -0.00187 -0.00067 -0.00288
H2 -0.00047 -0.00089 -0.00063
H3 -0.00102 0.00079 -0.00234
H4 -0.00003 -0.00075 -0.00137
H5 -0.00007 -0.00045 0.00073
H6 0.00020 -0.00034 -0.00012
H7 0.00160 -0.00056 -0.00217
H8 0.00001 -0.00207 0.00293
H9 0.00086 -0.00010 -0.00088
H10 -0.00331 0.00064 -0.00427
H11 -0.00037 0.00082 -0.00073
H12 -0.00445 -0.00238 -0.00490
H13 0.00204 0.00082 -0.00148
H14 -0.00012 -0.00026 0.00055
H15 0.00402 -0.00221 -0.00308
H16 -0.00059 -0.00044 -0.00070
H17 0.00048 0.00027 -0.00032
H18 -0.00023 -0.00048 -0.00054
H19 0.00271 -0.00392 -0.01281
H20 0.00022 0.00104 -0.00041
H21 0.01617 0.02225 0.06574
H22 -0.00125 -0.00022 -0.00097
H23 -0.00017 -0.00024 0.00004
H24 -0.00485 -0.00044 0.00231
H25 0.00123 0.00005 0.00030
H26 0.00056 -0.00013 0.00107
H27 -0.00172 0.00001 0.00112
Mg1 0.00025 0.00026 0.00532
Mg2 0.00137 0.00145 0.00309
Mg3 -0.00150 0.00132 0.00167
Mg4 0.00331 0.00001 0.00234
Mg5 -0.00626 -0.00053 -0.02075
Mg6 -0.00193 -0.00107 -0.00095
Mg7 -0.00316 -0.00443 -0.01161
Mg8 -0.00432 -0.00474 -0.01137
Mg9 0.00169 0.00146 -0.00086
K1 0.00031 0.00003 -0.00018
Rb1 -0.00082 0.00021 -0.00177
Rb2 -0.00024 0.00119 0.00103
Rb3 -0.00045 0.00106 0.00087
Rb4 0.00051 -0.00100 0.00158
Au1 0.00004 0.00009 -0.00168
Au2 0.00176 -0.00245 -0.00142
Au3 -0.00046 -0.00099 -0.00006
Au4 0.00035 -0.00200 0.00055

H22 moved by 0.01500 0.00002 0.00000; energy -85063.391422
H1 0.00120 -0.00128 -0.00436
H2 0.00042 -0.00125 0.00048
H3 0.00001 0.00152 -0.00335
H4 0.00072 0.00124 0.00293
H5 0.00087 0.00404 -0.00247
H6 0.00184 -0.00051 0.00363
H7 0.00162 0.00006 -0.00056
H8 0.00011 -0.00153 0.00174
H9 0.00157 0.00018 -0.00036
H10 -0.00026 -0.00099 -0.00092
H11 -0.00066 0.00095 0.00015
H12 -0.00111 0.00048 -0.00001
H13 0.00008 -0.00008 0.00007
H14 -0.00059 0.00065 -0.00080
H15 0.00100 0.00034 0.00040
H16 0.00030 -0.00072 -0.00112
H17 0.00038 0.00050 -0.00069
H18 0.00097 -0.00045 -0.00098
H19 0.00962 -0.00011 -0.00065
H20 0.00058 0.00055 -0.00031
H21 -0.00041 0.00011 0.00115
H22 -0.06245 0.00881 -0.00128
H23 0.00067 -0.00242 -0.00080
H24 -0.00371 0.00036 0.00241
H25 0.00488 0.00037 0.00048
H26 0.00110 0.00068 -0.00036
H27 0.00071 -0.00046 -0.00061
Mg1 -0.00242 -0.00068 0.00383
Mg2 0.00967 -0.00125 -0.00010
Mg3 -0.00347 -0.00029 -0.00193
Mg4 0.00008 0.00072 0.00374
Mg5 0.00028 -0.00020 -0.00165
Mg6 -0.00085 -0.00049 0.00036
Mg7 -0.00453 -0.00045 -0.00166
Mg8 0.02171 -0.00401 0.01075
Mg9 0.01928 0.00003 -0.00908
K1 0.00025 0.00063 -0.00019
Rb1 0.00011 -0.00060 -0.00087
Rb2 -0.00107 0.00035 0.00178
Rb3 -0.00080 0.00087 0.00013
Rb4 0.00046 -0.00041 0.00167
Au1 0.00133 -0.00049 0.00010
Au2 -0.00027 0.00071 -0.00047
Au3 -0.00008 -0.00111 0.00058
Au4 0.00083 -0.00431 -0.00080

H22 moved by -0.01500 -0.00002 0.00000; energy -85063.391424
H1 -0.00100 0.00193 0.00378
H2 -0.00009 -0.00095 -0.00021
H3 -0.00057 0.00045 0.00078
H4 -0.00162 -0.00141 -0.00234
H5 -0.00022 -0.00441 0.00415
H6 -0.00155 0.00101 -0.00262
H7 -0.00100 0.00017 -0.00006
H8 -0.00001 -0.00005 0.00071
H9 -0.00157 -0.00031 0.00061
H10 0.00029 -0.00092 -0.00098
H11 -0.00024 0.00046 -0.00110
H12 0.00089 0.00021 0.00006
H13 -0.00034 -0.00018 -0.00075
H14 0.00029 -0.00117 0.00169
H15 -0.00093 -0.00039 -0.00077
H16 0.00017 -0.00005 -0.00075
H17 0.00050 0.00046 -0.00046
H18 -0.00074 -0.00033 0.00049
H19 -0.01002 0.00040 0.00030
H20 -0.00052 0.00014 0.00005
H21 -0.00131 -0.00027 -0.00091
H22 0.06236 -0.00897 -0.00110
H23 -0.00067 0.00162 0.00113
H24 0.00423 -0.00040 -0.00143
H25 -0.00423 -0.00051 0.00040
H26 0.00010 0.00001 -0.00024
H27 -0.00020 -0.00016 0.00117
Mg1 0.00243 0.00004 -0.00331
Mg2 -0.00849 0.00096 -0.00079
Mg3 0.00233 0.00058 0.00124
Mg4 -0.00080 -0.00072 -0.00060
Mg5 -0.00038 0.00092 0.00255
Mg6 0.00047 -0.00036 0.00146
Mg7 0.00360 -0.00065 0.00080
Mg8 -0.01794 0.00528 -0.01056
Mg9 -0.02147 0.00399 0.00820
K1 0.00039 -0.00005 0.00044
Rb1 -0.00061 0.00059 -0.00022
Rb2 -0.00037 0.00047 0.00091
Rb3 0.00066 0.00099 0.00025
Rb4 0.00035 -0.00041 0.00144
Au1 -0.00099 0.00091 -0.00324
Au2 -0.00085 0.00204 -0.00176
Au3 -0.00059 -0.00116 0.00027
Au4 0.00024 0.00020 0.00137

H22 moved by 0.00046 0.01499 -0.00001; energy -85063.391709
H1 -0.00239 0.00080 0.00359
H2 0.00000 -0.00079 -0.00034
H3 0.00113 0.00050 -0.00337
H4 0.00117 0.00006 0.00214
H5 0.00254 0.00390 -0.00330
H6 -0.00156 -0.00009 -0.00138
H7 0.00020 -0.00008 -0.00018
H8 -0.00007 -0.00037 0.00097
H9 -0.00004 -0.00017 -0.00009
H10 0.00012 -0.00085 -0.00070
H11 -0.00016 0.00053 -0.00089
H12 0.00001 -0.00022 0.00050
H13 0.00001 -0.00015 -0.00015
H14 -0.00109 0.00110 -0.00090
H15 0.00019 -0.00031 0.00011
H16 0.00000 -0.00045 -0.00081
H17 0.00038 0.00060 -0.00065
H18 -0.00033 -0.00071 0.00047
H19 0.00059 -0.00109 -0.00019
H20 0.00010 0.00058 -0.00029
H21 -0.00082 -0.00042 0.00027
H22 0.00684 -0.02423 0.00183
H23 -0.00195 0.00134 0.00220
H24 0.00003 -0.00197 0.00268
H25 0.00015 -0.00054 0.00049
H26 0.00040 0.00025 -0.00021
H27 0.00002 -0.00080 0.00060
Mg1 0.00018 0.00188 0.00034
Mg2 -0.00008 0.00557 0.00002
Mg3 -0.00036 0.00196 -0.00044
Mg4 -0.00042 -0.00024 -0.00006
Mg5 -0.00022 0.00020 -0.00039
Mg6 -0.00005 -0.00032 0.00019
Mg7 -0.00047 0.00017 -0.00086
Mg8 -0.00261 0.00789 -0.00412
Mg9 -0.00222 0.00852 -0.00023
K1 0.00076 0.00000 0.00092
Rb1 -0.00057 -0.00099 -0.00114
Rb2 -0.00076 -0.00004 0.00122
Rb3 -0.00018 0.00019 0.00004
Rb4 0.00004 -0.00098 0.00215
Au1 0.00307 -0.00036 -0.00044
Au2 -0.00075 0.00065 -0.00092
Au3 -0.00040 -0.00114 0.00043
Au4 -0.00043 0.00066 0.00091

H22 moved by -0.00046 -0.01499 0.00001; energy -85063.391716
H1 0.00264 -0.00013 -0.00419
H2 0.00034 -0.00142 0.00061
H3 -0.00167 0.00146 0.00078
H4 -0.00209 -0.00021 -0.00153
H5 -0.00195 -0.00429 0.00501
H6 0.00183 0.00055 0.00241
H7 0.00043 0.00031 -0.00042
H8 0.00017 -0.00121 0.00148
H9 0.00005 0.00004 0.00035
H10 -0.00010 -0.00106 -0.00120
H11 -0.00074 0.00087 -0.00005
H12 -0.00023 0.00091 -0.00044
H13 -0.00028 -0.00011 -0.00052
H14 0.00081 -0.00163 0.00179
H15 -0.00012 0.00025 -0.00048
H16 0.00047 -0.00032 -0.00105
H17 0.00049 0.00036 -0.00050
H18 0.00057 -0.00008 -0.00096
H19 -0.00115 0.00137 -0.00015
H20 -0.00003 0.00012 0.00002
H21 -0.00091 0.00026 -0.00004
H22 -0.00710 0.02378 -0.00187
H23 0.00189 -0.00212 -0.00182
H24 0.00047 0.00192 -0.00165
H25 0.00059 0.00041 0.00039
H26 0.00080 0.00043 -0.00039
H27 0.00049 0.00017 -0.00005
Mg1 -0.00019 -0.00252 0.00013
Mg2 0.00130 -0.00584 -0.00095
Mg3 -0.00079 -0.00167 -0.00031
Mg4 -0.00030 0.00025 0.00321
Mg5 0.00013 0.00052 0.00128
Mg6 -0.00035 -0.00053 0.00161
Mg7 -0.00047 -0.00126 0.00006
Mg8 0.00546 -0.00604 0.00312
Mg9 0.00135 -0.00476 -0.00188
K1 -0.00012 0.00058 -0.00068
Rb1 0.00006 0.00097 0.00004
Rb2 -0.00068 0.00086 0.00146
Rb3 0.00005 0.00166 0.00035
Rb4 0.00077 0.00017 0.00096
Au1 -0.00278 0.00078 -0.00268
Au2 -0.00037 0.00211 -0.00132
Au3 -0.00026 -0.00113 0.00042
Au4 0.00150 -0.00477 -0.00035

H22 moved by 0.00682 0.00431 0.01264; energy -85063.391301
H1 -0.00374 0.00222 0.00279
H2 0.00043 -0.00144 0.00025
H3 -0.00223 0.00029 -0.00023
H4 0.00334 0.00220 0.00436
H5 0.00014 0.00047 -0.00062
H6 0.00355 -0.00154 0.00366
H7 0.00077 0.00031 -0.00003
H8 0.00015 -0.00137 0.00186
H9 0.00079 0.00003 -0.00012
H10 -0.00001 -0.00047 -0.00027
H11 -0.00038 0.00077 -0.00076
H12 -0.00037 0.00093 0.00158
H13 0.00098 0.00004 0.00125
H14 -0.00021 -0.00008 0.00025
H15 0.00167 0.00100 0.00172
H16 -0.00099 -0.00032 0.00047
H17 0.00037 0.00045 -0.00065
H18 -0.00109 0.00041 0.00145
H19 0.00482 -0.00026 -0.00179
H20 0.00034 0.00036 -0.00015
H21 0.00031 0.00022 0.00099
H22 -0.02674 -0.00131 -0.07824
H23 -0.00046 0.00016 0.00012
H24 -0.00350 0.00192 0.01725
H25 0.00241 0.00008 -0.00034
H26 0.00080 0.00053 -0.00039
H27 -0.00060 -0.00019 0.00030
Mg1 0.00172 0.00000 0.00210
Mg2 0.00601 0.00092 0.02226
Mg3 -0.00390 -0.00005 -0.00103
Mg4 0.00068 -0.00133 -0.00031
Mg5 -0.00110 -0.00132 -0.00274
Mg6 -0.00026 -0.00250 -0.00494
Mg7 -0.00239 -0.00045 -0.00055
Mg8 0.01731 -0.00256 0.01939
Mg9 0.00256 0.00319 0.01055
K1 0.00006 0.00098 -0.00031
Rb1 -0.00060 -0.00087 -0.00090
Rb2 -0.00058 0.00042 0.00092
Rb3 -0.00049 0.00060 0.00039
Rb4 0.00057 -0.00015 0.00139
Au1 0.00023 -0.00011 -0.00113
Au2 -0.00035 0.00113 -0.00118
Au3 -0.00023 -0.00102 0.00061
Au4 0.00018 -0.00228 0.00075

H22 moved by -0.00682 -0.00431 -0.01264; energy -85063.391301
H1 0.00400 -0.00157 -0.00336
H2 -0.00010 -0.00076 0.00001
H3 0.00170 0.00169 -0.00234
H4 -0.00432 -0.00240 -0.00382
H5 0.00052 -0.00077 0.00224
H6 -0.00330 0.00207 -0.00266
H7 -0.00015 -0.00007 -0.00057
H8 -0.00005 -0.00021 0.00058
H9 -0.00079 -0.00016 0.00038
H10 0.00003 -0.00145 -0.00164
H11 -0.00052 0.00064 -0.00017
H12 0.00016 -0.00024 -0.00153
H13 -0.00124 -0.00030 -0.00191
H14 -0.00010 -0.00043 0.00061
H15 -0.00161 -0.00105 -0.00210
H16 0.00145 -0.00047 -0.00232
H17 0.00050 0.00051 -0.00049
H18 0.00131 -0.00118 -0.00193
H19 -0.00537 0.00054 0.00143
H20 -0.00028 0.00033 -0.00012
H21 -0.00203 -0.00038 -0.00077
H22 0.02509 0.00153 0.07943
H23 0.00047 -0.00101 0.00021
H24 0.00393 -0.00194 -0.01595
H25 -0.00169 -0.00021 0.00123
H26 0.00040 0.00015 -0.00021
H27 0.00111 -0.00044 0.00024
Mg1 -0.00171 -0.00065 -0.00164
Mg2 -0.00482 -0.00113 -0.02547
Mg3 0.00279 0.00032 0.00029
Mg4 -0.00139 0.00134 0.00346
Mg5 0.00099 0.00205 0.00366
Mg6 -0.00012 0.00164 0.00670
Mg7 0.00146 -0.00064 -0.00026
Mg8 -0.01309 0.00362 -0.01928
Mg9 -0.00346 0.00059 -0.01273
K1 0.00058 -0.00040 0.00055
Rb1 0.00010 0.00085 -0.00019
Rb2 -0.00086 0.00040 0.00177
Rb3 0.00036 0.00126 -0.00002
Rb4 0.00024 -0.00066 0.00172
Au1 0.00013 0.00054 -0.00198
Au2 -0.00077 0.00161 -0.00105
Au3 -0.00043 -0.00125 0.00024
Au4 0.00090 -0.00187 -0.00021

H23 moved by 0.01500 0.00002 0.00000; energy -85063.391740
H1 0.00026 0.00025 -0.00053
H2 0.00034 -0.00119 0.00012
H3 -0.00026 0.00108 -0.00144
H4 -0.00051 0.00003 0.00028
H5 0.00015 -0.00029 0.00091
H6 -0.00017 0.00041 0.00083
H7 0.00033 0.00021 -0.00023
H8 0.00025 -0.00080 0.00128
H9 -0.00005 -0.00002 0.00029
H10 0.00020 -0.00087 -0.00113
H11 -0.01376 0.00375 -0.00431
H12 -0.00002 0.00035 -0.00015
H13 -0.00010 0.00001 -0.00031
H14 -0.00015 -0.00026 0.00050
H15 0.00006 0.00004 -0.00012
H16 0.00004 -0.00038 -0.00092
H17 0.00034 0.00042 -0.00047
H18 0.00000 -0.00039 -0.00023
H19 0.00014 0.00036 -0.00020
H20 0.00022 0.00055 -0.00016
H21 -0.00044 0.00008 0.00003
H22 0.00055 -0.00214 -0.00023
H23 -0.02007 -0.00626 0.01234
H24 0.00082 -0.00164 0.00128
H25 0.00081 0.00070 0.00052
H26 0.00149 0.00063 -0.00058
H27 0.00164 0.00096 -0.00077
Mg1 -0.00014 -0.00052 0.00021
Mg2 0.00072 -0.00025 0.00039
Mg3 -0.00051 -0.00002 -0.00091
Mg4 -0.00018 0.00008 0.00227
Mg5 -0.00043 0.00020 0.00061
Mg6 0.00013 -0.00062 0.00044
Mg7 -0.00111 -0.00113 -0.00041
Mg8 0.00054 0.00101 -0.00066
Mg9 0.00069 0.00428 -0.00111
K1 0.00023 0.00047 -0.00021
Rb1 0.00037 0.00025 -0.00019
Rb2 0.00169 -0.00169 -0.00092
Rb3 0.00000 0.00092 0.00001
Rb4 0.00003 -0.00035 0.00169
Au1 -0.00014 0.00021 -0.00156
Au2 -0.00057 0.00147 -0.00113
Au3 0.00081 -0.00149 0.00057
Au4 0.02574 0.00160 -0.00567

H23 moved by -0.01500 -0.00002 0.00000; energy -85063.391739
H1 -0.00002 0.00041 -0.00006
H2 -0.00001 -0.00101 0.00014
H3 -0.00028 0.00089 -0.00113
H4 -0.00041 -0.00019 0.00032
H5 0.00048 -0.00009 0.00076
H6 0.00044 0.00008 0.00021
H7 0.00030 0.00002 -0.00038
H8 -0.00015 -0.00078 0.00117
H9 0.00006 -0.00011 -0.00003
H10 -0.00018 -0.00104 -0.00077
H11 0.01285 -0.00239 0.00348
H12 -0.00020 0.00035 0.00020
H13 -0.00016 -0.00028 -0.00035
H14 -0.00014 -0.00026 0.00037
H15 0.00001 -0.00009 -0.00025
H16 0.00043 -0.00040 -0.00094
H17 0.00054 0.00053 -0.00067
H18 0.00023 -0.00039 -0.00025
H19 -0.00069 -0.00008 -0.00014
H20 -0.00016 0.00014 -0.00010
H21 -0.00129 -0.00025 0.00020
H22 -0.00078 0.00174 0.00027
H23 0.02034 0.00590 -0.01337
H24 -0.00031 0.00159 -0.00016
H25 -0.00009 -0.00083 0.00036
H26 -0.00031 0.00005 -0.00002
H27 -0.00115 -0.00160 0.00133
Mg1 0.00013 -0.00013 0.00026
Mg2 0.00046 -0.00006 -0.00147
Mg3 -0.00064 0.00030 0.00018
Mg4 -0.00053 -0.00007 0.00088
Mg5 0.00033 0.00052 0.00029
Mg6 -0.00052 -0.00023 0.00133
Mg7 0.00017 0.00003 -0.00040
Mg8 0.00228 0.00071 -0.00032
Mg9 -0.00157 -0.00024 -0.00090
K1 0.00040 0.00011 0.00044
Rb1 -0.00081 -0.00023 -0.00089
Rb2 -0.00317 0.00259 0.00368
Rb3 -0.00014 0.00095 0.00038
Rb4 0.00079 -0.00046 0.00141
Au1 0.00046 0.00021 -0.00157
Au2 -0.00054 0.00128 -0.00111
Au3 -0.00149 -0.00077 0.00028
Au4 -0.02496 -0.00642 0.00733

H23 moved by 0.00046 0.01499 -0.00001; energy -85063.391101
H1 0.00002 0.00040 -0.00009
H2 0.00009 -0.00086 0.00006
H3 -0.00029 0.00059 -0.00108
H4 -0.00040 0.00033 0.00056
H5 0.00033 0.00057 0.00066
H6 0.00027 0.00068 0.00137
H7 0.00030 0.00017 -0.00024
H8 0.00002 -0.00041 0.00066
H9 0.00008 -0.00037 0.00021
H10 0.00045 -0.00026 -0.00165
H11 0.00133 0.00573 -0.02556
H12 0.00003 0.00029 -0.00010
H13 -0.00058 0.00045 -0.00098
H14 -0.00025 -0.00009 0.00015
H15 -0.00007 -0.00010 -0.00019
H16 0.00030 -0.00001 -0.00144
H17 0.00049 0.00034 -0.00028
H18 0.00015 -0.00059 -0.00064
H19 -0.00058 0.00006 -0.00015
H20 0.00025 0.00074 -0.00023
H21 -0.00113 -0.00005 0.00005
H22 -0.00208 0.00151 0.00118
H23 -0.00656 -0.10431 0.07872
H24 -0.00260 0.00279 -0.00115
H25 0.00167 0.00063 0.00114
H26 0.00032 -0.00017 0.00003
H27 0.00364 0.00147 -0.00164
Mg1 0.00001 0.00017 0.00028
Mg2 0.00064 0.00040 -0.00151
Mg3 -0.00073 0.00050 -0.00100
Mg4 -0.00071 -0.00021 0.00291
Mg5 0.00004 -0.00023 0.00077
Mg6 0.00012 -0.00042 0.00234
Mg7 -0.00183 -0.00038 -0.00085
Mg8 0.00285 0.00029 -0.00060
Mg9 0.00192 0.02997 -0.00134
K1 0.00104 0.00072 0.00045
Rb1 0.00030 0.00064 -0.00066
Rb2 -0.00374 0.00357 0.00392
Rb3 0.00068 -0.00043 -0.00018
Rb4 -0.00066 -0.00037 0.00202
Au1 0.00032 0.00044 -0.00108
Au2 -0.00063 0.00131 -0.00099
Au3 -0.00082 -0.00092 0.00000
Au4 0.00601 0.05542 -0.05385

H23 moved by -0.00046 -0.01499 0.00001; energy -85063.391103
H1 0.00022 0.00025 -0.00050
H2 0.00025 -0.00135 0.00020
H3 -0.00025 0.00139 -0.00150
H4 -0.00051 -0.00049 0.00004
H5 0.00029 -0.00095 0.00101
H6 0.00002 -0.00014 -0.00031
H7 0.00033 0.00006 -0.00037
H8 0.00009 -0.00119 0.00180
H9 -0.00007 0.00024 0.00005
H10 -0.00043 -0.00166 -0.00024
H11 -0.00218 -0.00432 0.02447
H12 -0.00026 0.00041 0.00015
H13 0.00033 -0.00071 0.00032
H14 -0.00004 -0.00043 0.00073
H15 0.00014 0.00006 -0.00018
H16 0.00016 -0.00078 -0.00041
H17 0.00039 0.00062 -0.00086
H18 0.00009 -0.00018 0.00015
H19 0.00004 0.00023 -0.00019
H20 -0.00019 -0.00006 -0.00004
H21 -0.00059 -0.00011 0.00017
H22 0.00192 -0.00195 -0.00116
H23 0.00665 0.10556 -0.07535
H24 0.00317 -0.00286 0.00230
H25 -0.00100 -0.00079 -0.00028
H26 0.00089 0.00087 -0.00064
H27 -0.00321 -0.00212 0.00223
Mg1 -0.00002 -0.00082 0.00020
Mg2 0.00056 -0.00073 0.00045
Mg3 -0.00043 -0.00024 0.00031
Mg4 0.00000 0.00021 0.00022
Mg5 -0.00013 0.00094 0.00012
Mg6 -0.00051 -0.00044 -0.00059
Mg7 0.00092 -0.00072 0.00004
Mg8 -0.00006 0.00144 -0.00039
Mg9 -0.00311 -0.02853 -0.00073
K1 -0.00042 -0.00013 -0.00025
Rb1 -0.00078 -0.00066 -0.00041
Rb2 0.00222 -0.00273 -0.00115
Rb3 -0.00082 0.00231 0.00056
Rb4 0.00148 -0.00043 0.00107
Au1 -0.00001 -0.00003 -0.00206
Au2 -0.00048 0.00144 -0.00125
Au3 0.00017 -0.00135 0.00086
Au4 -0.00485 -0.05910 0.05142

H23 moved by 0.00682 0.00431 0.01264; energy -85063.391370
H1 -0.00011 0.00034 0.00001
H2 0.00027 -0.00120 0.00009
H3 -0.00046 0.00105 -0.00114
H4 -0.00042 0.00032 0.00071
H5 0.00017 -0.00022 0.00056
H6 0.00003 0.00101 0.00209
H7 0.00050 0.00014 -0.00001
H8 -0.00005 -0.00061 0.00140
H9 0.00019 -0.00001 0.00033
H10 -0.00016 -0.00114 -0.00056
H11 -0.00744 -0.01257 0.00183
H12 -0.00032 0.00032 0.00025
H13 0.00018 -0.00025 0.00014
H14 -0.00014 -0.00007 0.00044
H15 0.00026 0.00001 0.00010
H16 0.00009 -0.00063 -0.00058
H17 0.00040 0.00058 -0.00064
H18 -0.00022 -0.00045 0.00094
H19 -0.00017 0.00031 -0.00024
H20 0.00008 0.00032 -0.00018
H21 -0.00051 -0.00003 0.00006
H22 -0.00122 0.00117 0.00006
H23 -0.00063 0.03016 -0.09229
H24 0.00213 -0.00301 0.00118
H25 0.00123 0.00093 0.00043
H26 0.00124 0.00062 -0.00077
H27 -0.00078 -0.00105 0.00027
Mg1 0.00000 -0.00064 -0.00046
Mg2 0.00116 -0.00042 -0.00088
Mg3 -0.00119 -0.00025 -0.00093
Mg4 0.00028 0.00035 0.00103
Mg5 -0.00030 0.00051 -0.00009
Mg6 -0.00058 -0.00017 -0.00045
Mg7 -0.00054 -0.00072 0.00050
Mg8 0.00102 0.00108 0.00080
Mg9 0.00101 0.01448 0.00180
K1 -0.00026 0.00014 -0.00057
Rb1 -0.00027 -0.00007 -0.00016
Rb2 -0.00211 0.00169 0.00302
Rb3 -0.00048 0.00112 0.00047
Rb4 0.00086 -0.00061 0.00110
Au1 0.00010 0.00016 -0.00148
Au2 -0.00058 0.00140 -0.00122
Au3 0.00057 -0.00164 0.00066
Au4 0.00716 -0.03246 0.08237

H23 moved by -0.00682 -0.00431 -0.01264; energy -85063.391369
H1 0.00034 0.00031 -0.00060
H2 0.00006 -0.00100 0.00017
H3 -0.00009 0.00093 -0.00144
H4 -0.00050 -0.00048 -0.00010
H5 0.00045 -0.00015 0.00110
H6 0.00024 -0.00053 -0.00107
H7 0.00013 0.00009 -0.00059
H8 0.00015 -0.00097 0.00105
H9 -0.00018 -0.00013 -0.00007
H10 0.00018 -0.00077 -0.00135
H11 0.00667 0.01419 -0.00276
H12 0.00010 0.00038 -0.00020
H13 -0.00044 -0.00001 -0.00080
H14 -0.00015 -0.00044 0.00043
H15 -0.00018 -0.00006 -0.00047
H16 0.00037 -0.00015 -0.00128
H17 0.00048 0.00038 -0.00050
H18 0.00044 -0.00033 -0.00140
H19 -0.00038 -0.00002 -0.00010
H20 -0.00002 0.00038 -0.00009
H21 -0.00121 -0.00013 0.00017
H22 0.00097 -0.00154 0.00000
H23 -0.00039 -0.03332 0.09405
H24 -0.00160 0.00294 -0.00007
H25 -0.00050 -0.00106 0.00045
H26 -0.00004 0.00007 0.00017
H27 0.00130 0.00043 0.00026
Mg1 0.00000 -0.00001 0.00092
Mg2 0.00002 0.00011 -0.00023
Mg3 0.00005 0.00053 0.00019
Mg4 -0.00099 -0.00034 0.00213
Mg5 0.00020 0.00020 0.00099
Mg6 0.00019 -0.00068 0.00221
Mg7 -0.00041 -0.00038 -0.00131
Mg8 0.00180 0.00065 -0.00177
Mg9 -0.00184 -0.01073 -0.00361
K1 0.00090 0.00045 0.00081
Rb1 -0.00020 0.00007 -0.00092
Rb2 0.00063 -0.00085 -0.00031
Rb3 0.00035 0.00075 -0.00008
Rb4 -0.00005 -0.00020 0.00200
Au1 0.00022 0.00026 -0.00165
Au2 -0.00053 0.00135 -0.00102
Au3 -0.00122 -0.00063 0.00019
Au4 -0.00533 0.03045 -0.08352

H24 moved by 0.01500 0.00002 0.00000; energy -85063.391449
H1 0.00102 -0.00005 -0.00086
H2 0.00104 -0.00195 -0.00020
H3 -0.00011 0.00100 -0.00155
H4 0.00010 0.00016 0.00074
H5 0.00074 0.00212 0.00193
H6 0.00005 0.00056 0.00072
H7 -0.00045 0.00011 -0.00037
H8 0.00026 -0.00111 0.00177
H9 -0.00017 -0.00003 0.00002
H10 0.00187 -0.00103 -0.00063
H11 -0.00053 0.00010 0.00074
H12 0.00105 0.00040 0.00031
H13 0.00084 -0.00062 0.00334
H14 -0.00039 -0.00046 -0.00012
H15 0.00027 0.00109 0.00143
H16 0.00197 0.00015 -0.00443
H17 0.00027 0.00060 -0.00073
H18 0.00094 -0.00158 -0.00225
H19 0.00012 0.00020 -0.00127
H20 0.00075 0.00055 -0.00014
H21 0.00872 0.00025 0.00093
H22 -0.00408 -0.00029 -0.00214
H23 0.00057 -0.00330 0.00305
H24 -0.05918 0.00740 -0.00285
H25 0.00088 0.00015 0.00129
H26 0.00113 0.00059 -0.00056
H27 0.00565 -0.00068 -0.00001
Mg1 0.00016 0.00016 0.00211
Mg2 0.00007 -0.00032 0.00001
Mg3 -0.00022 -0.00031 -0.00175
Mg4 -0.00311 0.00075 0.00338
Mg5 -0.00224 -0.00033 -0.00289
Mg6 0.00871 -0.00106 0.00081
Mg7 -0.00481 -0.00049 0.00050
Mg8 0.01747 -0.00435 -0.00771
Mg9 0.01992 0.00185 0.00764
K1 0.00053 0.00057 -0.00026
Rb1 0.00029 -0.00137 -0.00017
Rb2 -0.00138 0.00074 0.00145
Rb3 -0.00032 0.00105 -0.00010
Rb4 0.00016 -0.00070 0.00157
Au1 0.00067 0.00197 -0.00034
Au2 -0.00024 0.00039 -0.00151
Au3 0.00016 -0.00126 0.00056
Au4 0.00084 -0.00161 -0.00147

H24 moved by -0.01500 -0.00002 0.00000; energy -85063.391440
H1 -0.00078 0.00070 0.00028
H2 -0.00071 -0.00025 0.00046
H3 -0.00043 0.00097 -0.00103
H4 -0.00102 -0.00032 -0.00014
H5 -0.00010 -0.00252 -0.00026
H6 0.00023 -0.00008 0.00031
H7 0.00108 0.00012 -0.00024
H8 -0.00016 -0.00047 0.00068
H9 0.00018 -0.00011 0.00024
H10 -0.00185 -0.00088 -0.00126
H11 -0.00038 0.00131 -0.00169
H12 -0.00127 0.00030 -0.00025
H13 -0.00113 0.00036 -0.00401
H14 0.00010 -0.00006 0.00100
H15 -0.00022 -0.00115 -0.00181
H16 -0.00149 -0.00093 0.00259
H17 0.00061 0.00036 -0.00042
H18 -0.00069 0.00080 0.00177
H19 -0.00067 0.00009 0.00092
H20 -0.00069 0.00013 -0.00013
H21 -0.01030 -0.00039 -0.00069
H22 0.00385 -0.00009 0.00232
H23 -0.00056 0.00249 -0.00273
H24 0.05998 -0.00677 0.00612
H25 -0.00015 -0.00027 -0.00042
H26 0.00007 0.00011 -0.00005
H27 -0.00523 0.00007 0.00056
Mg1 -0.00016 -0.00080 -0.00163
Mg2 0.00111 0.00002 -0.00114
Mg3 -0.00093 0.00060 0.00104
Mg4 0.00239 -0.00075 -0.00028
Mg5 0.00217 0.00104 0.00375
Mg6 -0.00909 0.00018 0.00079
Mg7 0.00389 -0.00059 -0.00127
Mg8 -0.01384 0.00549 0.00585
Mg9 -0.02208 0.00188 -0.01090
K1 0.00011 0.00001 0.00051
Rb1 -0.00078 0.00135 -0.00092
Rb2 -0.00007 0.00007 0.00124
Rb3 0.00019 0.00081 0.00049
Rb4 0.00065 -0.00011 0.00154
Au1 -0.00034 -0.00154 -0.00281
Au2 -0.00087 0.00235 -0.00073
Au3 -0.00082 -0.00101 0.00030
Au4 0.00023 -0.00250 0.00203

H24 moved by 0.00046 0.01499 -0.00001; energy -85063.391699
H1 -0.00026 0.00015 0.00043
H2 -0.00083 0.00012 0.00054
H3 -0.00044 0.00106 -0.00104
H4 0.00007 -0.00034 0.00122
H5 0.00192 0.00173 0.00312
H6 0.00036 0.00023 0.00059
H7 0.00033 -0.00023 0.00044
H8 -0.00021 -0.00029 0.00090
H9 -0.00009 0.00017 0.00042
H10 0.00006 -0.00115 -0.00091
H11 -0.00004 0.00153 -0.00160
H12 0.00004 0.00026 0.00036
H13 -0.00106 -0.00113 -0.00210
H14 -0.00049 -0.00040 -0.00010
H15 0.00264 0.00115 0.00275
H16 0.00112 -0.00145 -0.00224
H17 0.00044 0.00065 -0.00071
H18 -0.00216 0.00044 0.00224
H19 -0.00048 -0.00021 0.00019
H20 -0.00011 0.00056 -0.00057
H21 0.00070 -0.00114 0.00032
H22 0.00014 -0.00214 0.00274
H23 -0.00161 0.00238 -0.00339
H24 0.00538 -0.02575 -0.01314
H25 0.00056 -0.00060 0.00074
H26 0.00044 0.00044 -0.00045
H27 -0.00006 -0.00088 0.00013
Mg1 0.00009 -0.00084 -0.00119
Mg2 0.00053 -0.00009 -0.00169
Mg3 -0.00059 -0.00019 -0.00202
Mg4 0.00007 0.00167 0.00115
Mg5 -0.00046 0.00225 -0.00021
Mg6 -0.00102 0.00606 0.00302
Mg7 -0.00046 0.00052 -0.00010
Mg8 -0.00269 0.00965 0.00358
Mg9 -0.00009 0.00906 0.00123
K1 0.00064 -0.00023 0.00088
Rb1 -0.00137 -0.00266 -0.00003
Rb2 -0.00063 -0.00053 0.00142
Rb3 -0.00020 0.00058 -0.00022
Rb4 0.00008 -0.00058 0.00206
Au1 0.00153 0.00316 -0.00068
Au2 -0.00051 0.00082 -0.00024
Au3 -0.00038 -0.00118 0.00050
Au4 -0.00084 -0.00261 0.00166

H24 moved by -0.00046 -0.01499 0.00001; energy -85063.391700
H1 0.00050 0.00051 -0.00102
H2 0.00119 -0.00235 -0.00028
H3 -0.00010 0.00091 -0.00153
H4 -0.00098 0.00018 -0.00061
H5 -0.00134 -0.00215 -0.00151
H6 -0.00008 0.00025 0.00044
H7 0.00030 0.00045 -0.00104
H8 0.00032 -0.00130 0.00155
H9 0.00010 -0.00031 -0.00016
H10 -0.00003 -0.00076 -0.00100
H11 -0.00086 -0.00011 0.00065
H12 -0.00026 0.00043 -0.00031
H13 0.00079 0.00088 0.00142
H14 0.00020 -0.00011 0.00098
H15 -0.00255 -0.00119 -0.00309
H16 -0.00065 0.00069 0.00036
H17 0.00044 0.00031 -0.00044
H18 0.00238 -0.00122 -0.00271
H19 -0.00007 0.00050 -0.00053
H20 0.00017 0.00013 0.00031
H21 -0.00245 0.00097 -0.00009
H22 -0.00038 0.00177 -0.00259
H23 0.00159 -0.00319 0.00369
H24 -0.00515 0.02570 0.01439
H25 0.00017 0.00047 0.00015
H26 0.00076 0.00024 -0.00015
H27 0.00060 0.00026 0.00042
Mg1 -0.00009 0.00020 0.00166
Mg2 0.00065 -0.00021 0.00058
Mg3 -0.00055 0.00047 0.00128
Mg4 -0.00079 -0.00165 0.00201
Mg5 0.00036 -0.00152 0.00112
Mg6 0.00066 -0.00697 -0.00129
Mg7 -0.00048 -0.00163 -0.00073
Mg8 0.00573 -0.00788 -0.00472
Mg9 -0.00075 -0.00522 -0.00321
K1 0.00000 0.00081 -0.00064
Rb1 0.00086 0.00264 -0.00105
Rb2 -0.00081 0.00135 0.00126
Rb3 0.00007 0.00128 0.00061
Rb4 0.00073 -0.00023 0.00105
Au1 -0.00121 -0.00274 -0.00245
Au2 -0.00061 0.00193 -0.00200
Au3 -0.00028 -0.00109 0.00035
Au4 0.00188 -0.00151 -0.00111

H24 moved by 0.00682 0.00431 0.01264; energy -85063.391264
H1 -0.00102 0.00123 0.00162
H2 0.00009 -0.00091 -0.00008
H3 -0.00098 0.00104 -0.00042
H4 0.00144 0.00096 0.00257
H5 0.00122 0.00260 0.00226
H6 0.00113 0.00039 0.00178
H7 -0.00007 0.00095 0.00118
H8 0.00002 -0.00056 0.00123
H9 -0.00010 0.00044 0.00058
H10 0.00089 -0.00086 -0.00082
H11 -0.00048 0.00033 0.00033
H12 0.00048 0.00062 0.00058
H13 0.00351 -0.00148 0.00480
H14 -0.00059 -0.00024 -0.00053
H15 0.00342 0.00288 0.00354
H16 -0.00222 -0.00127 0.00012
H17 0.00039 0.00043 -0.00044
H18 -0.00248 0.00091 0.00141
H19 -0.00110 0.00014 -0.00030
H20 0.00027 0.00054 -0.00030
H21 0.00322 -0.00022 -0.00090
H22 -0.00017 0.00099 0.01484
H23 0.00040 -0.00239 0.00125
H24 -0.02758 -0.01594 -0.07956
H25 0.00159 0.00007 0.00122
H26 0.00086 0.00034 -0.00038
H27 0.00262 -0.00073 -0.00077
Mg1 0.00119 -0.00135 -0.00110
Mg2 0.00024 -0.00104 -0.00601
Mg3 -0.00137 -0.00141 -0.00335
Mg4 0.00063 -0.00024 0.00231
Mg5 -0.00385 -0.00042 -0.00088
Mg6 0.00187 0.00353 0.02406
Mg7 -0.00226 -0.00005 0.00055
Mg8 0.00381 0.00434 0.00975
Mg9 0.01451 0.00574 0.01859
K1 0.00029 0.00099 0.00010
Rb1 -0.00020 -0.00132 0.00042
Rb2 -0.00097 0.00012 0.00158
Rb3 -0.00054 0.00088 -0.00087
Rb4 0.00046 0.00002 0.00155
Au1 0.00139 0.00214 -0.00002
Au2 -0.00051 0.00082 -0.00113
Au3 -0.00015 -0.00120 0.00029
Au4 0.00070 -0.00178 -0.00066

H24 moved by -0.00682 -0.00431 -0.01264; energy -85063.391244
H1 0.00127 -0.00058 -0.00222
H2 0.00024 -0.00128 0.00034
H3 0.00044 0.00093 -0.00216
H4 -0.00235 -0.00112 -0.00196
H5 -0.00061 -0.00302 -0.00060
H6 -0.00085 0.00011 -0.00075
H7 0.00069 -0.00071 -0.00178
H8 0.00008 -0.00101 0.00121
H9 0.00010 -0.00058 -0.00031
H10 -0.00086 -0.00106 -0.00109
H11 -0.00043 0.00108 -0.00127
H12 -0.00071 0.00006 -0.00054
H13 -0.00373 0.00119 -0.00540
H14 0.00030 -0.00028 0.00141
H15 -0.00331 -0.00288 -0.00386
H16 0.00269 0.00048 -0.00201
H17 0.00049 0.00053 -0.00070
H18 0.00270 -0.00168 -0.00190
H19 0.00055 0.00015 -0.00003
H20 -0.00022 0.00015 0.00003
H21 -0.00498 0.00005 0.00111
H22 -0.00002 -0.00138 -0.01494
H23 -0.00040 0.00155 -0.00090
H24 0.03010 0.01563 0.08011
H25 -0.00086 -0.00019 -0.00033
H26 0.00034 0.00034 -0.00021
H27 -0.00212 0.00011 0.00132
Mg1 -0.00119 0.00070 0.00156
Mg2 0.00094 0.00074 0.00493
Mg3 0.00024 0.00168 0.00259
Mg4 -0.00135 0.00026 0.00085
Mg5 0.00371 0.00115 0.00180
Mg6 -0.00256 -0.00409 -0.02041
Mg7 0.00133 -0.00104 -0.00138
Mg8 -0.00095 -0.00260 -0.01068
Mg9 -0.01727 -0.00195 -0.02192
K1 0.00035 -0.00040 0.00014
Rb1 -0.00030 0.00131 -0.00150
Rb2 -0.00048 0.00070 0.00111
Rb3 0.00042 0.00098 0.00125
Rb4 0.00035 -0.00083 0.00156
Au1 -0.00107 -0.00171 -0.00313
Au2 -0.00060 0.00194 -0.00110
Au3 -0.00052 -0.00106 0.00056
Au4 0.00038 -0.00234 0.00121

H25 moved by 0.01500 0.00002 0.00000; energy -85063.391445
H1 0.00126 0.00033 -0.00029
H2 0.00069 -0.00103 0.00014
H3 0.00093 0.00098 -0.00125
H4 0.00061 -0.00174 -0.00330
H5 0.00238 -0.00395 0.00354
H6 0.00106 0.00108 -0.00262
H7 0.00166 0.00190 0.00375
H8 0.00030 0.00038 0.00048
H9 0.00064 -0.00076 0.00257
H10 0.00008 -0.00124 -0.00130
H11 -0.00076 0.00071 -0.00111
H12 0.00076 0.00017 -0.00060
H13 -0.00046 -0.00012 -0.00028
H14 -0.00009 -0.00114 0.00176
H15 -0.00102 -0.00010 -0.00021
H16 0.00039 -0.00019 -0.00055
H17 0.00020 0.00048 0.00032
H18 0.00099 -0.00023 0.00051
H19 0.00458 0.00022 -0.00022
H20 0.00115 0.00122 -0.00133
H21 -0.00053 -0.00024 -0.00103
H22 0.00447 -0.00056 0.00012
H23 0.00045 0.00092 0.00050
H24 0.00077 0.00017 0.00168
H25 -0.05981 -0.00025 -0.00161
H26 0.00114 -0.00192 -0.00062
H27 -0.00299 -0.00019 0.00087
Mg1 -0.00291 -0.00013 -0.00209
Mg2 -0.00243 -0.00009 0.00150
Mg3 0.00921 0.00071 -0.00021
Mg4 -0.00105 0.00007 0.00138
Mg5 0.00039 0.00110 0.00272
Mg6 0.00018 -0.00126 -0.00153
Mg7 0.01640 -0.00159 -0.00728
Mg8 -0.00228 0.00073 -0.00048
Mg9 0.01990 0.00549 0.00872
K1 0.00064 0.00017 0.00016
Rb1 -0.00099 0.00011 -0.00048
Rb2 -0.00022 0.00036 0.00138
Rb3 0.00208 0.00044 0.00022
Rb4 0.00015 -0.00041 0.00158
Au1 0.00048 0.00094 -0.00359
Au2 -0.00005 0.00182 -0.00201
Au3 0.00032 -0.00274 -0.00109
Au4 0.00134 -0.00058 0.00120

H25 moved by -0.01500 -0.00002 0.00000; energy -85063.391435
H1 -0.00101 0.00032 -0.00032
H2 -0.00035 -0.00117 0.00013
H3 -0.00147 0.00100 -0.00134
H4 -0.00155 0.00157 0.00390
H5 -0.00175 0.00355 -0.00186
H6 -0.00081 -0.00058 0.00364
H7 -0.00100 -0.00167 -0.00437
H8 -0.00020 -0.00197 0.00197
H9 -0.00061 0.00062 -0.00232
H10 -0.00006 -0.00067 -0.00061
H11 -0.00015 0.00069 0.00016
H12 -0.00099 0.00051 0.00064
H13 0.00020 -0.00014 -0.00038
H14 -0.00020 0.00061 -0.00087
H15 0.00109 0.00005 -0.00016
H16 0.00007 -0.00059 -0.00131
H17 0.00068 0.00048 -0.00147
H18 -0.00076 -0.00055 -0.00100
H19 -0.00521 0.00007 -0.00011
H20 -0.00108 -0.00053 0.00107
H21 -0.00118 0.00008 0.00127
H22 -0.00464 0.00016 -0.00007
H23 -0.00045 -0.00172 -0.00017
H24 -0.00026 -0.00019 -0.00055
H25 0.06040 -0.00036 0.00019
H26 0.00006 0.00263 0.00002
H27 0.00350 -0.00047 -0.00044
Mg1 0.00290 -0.00051 0.00261
Mg2 0.00361 -0.00021 -0.00253
Mg3 -0.01035 -0.00043 -0.00039
Mg4 0.00033 -0.00005 0.00182
Mg5 -0.00050 -0.00039 -0.00183
Mg6 -0.00056 0.00040 0.00330
Mg7 -0.01840 0.00070 0.00754
Mg8 0.00509 0.00101 -0.00055
Mg9 -0.01962 -0.00136 -0.00961
K1 0.00000 0.00041 0.00008
Rb1 0.00048 -0.00012 -0.00061
Rb2 -0.00122 0.00047 0.00130
Rb3 -0.00222 0.00141 0.00017
Rb4 0.00066 -0.00040 0.00154
Au1 -0.00016 -0.00052 0.00044
Au2 -0.00108 0.00092 -0.00021
Au3 -0.00097 0.00047 0.00194
Au4 -0.00028 -0.00352 -0.00064

H25 moved by 0.00046 0.01499 -0.00001; energy -85063.391694
H1 0.00019 0.00007 -0.00007
H2 0.00017 -0.00077 -0.00004
H3 -0.00016 0.00071 -0.00139
H4 -0.00253 0.00022 0.00297
H5 -0.00136 0.00180 -0.00105
H6 0.00166 0.00009 -0.00186
H7 0.00240 0.00071 0.00272
H8 0.00018 0.00018 0.00088
H9 -0.00115 -0.00038 -0.00153
H10 -0.00027 -0.00111 -0.00087
H11 -0.00074 0.00083 -0.00095
H12 -0.00049 0.00007 0.00061
H13 -0.00015 0.00003 0.00012
H14 -0.00004 0.00058 -0.00047
H15 -0.00002 -0.00068 0.00027
H16 0.00051 -0.00041 -0.00070
H17 0.00088 0.00055 -0.00133
H18 0.00055 -0.00059 0.00043
H19 -0.00025 -0.00027 -0.00013
H20 0.00130 0.00149 -0.00157
H21 -0.00114 -0.00077 0.00033
H22 0.00046 -0.00070 0.00013
H23 0.00079 0.00032 0.00072
H24 0.00048 -0.00055 0.00082
H25 -0.00143 -0.02616 -0.00553
H26 -0.00086 0.00211 0.00068
H27 0.00000 -0.00125 0.00382
Mg1 -0.00027 0.00163 -0.00005
Mg2 0.00044 0.00192 -0.00060
Mg3 0.00026 0.00643 -0.00151
Mg4 -0.00033 0.00012 0.00031
Mg5 0.00016 0.00035 -0.00067
Mg6 -0.00044 -0.00062 -0.00050
Mg7 -0.00135 0.00622 0.00147
Mg8 0.00123 0.00194 -0.00085
Mg9 0.00265 0.00848 0.00135
K1 0.00037 -0.00014 0.00075
Rb1 -0.00014 -0.00035 -0.00077
Rb2 -0.00080 -0.00018 0.00126
Rb3 -0.00023 -0.00184 -0.00022
Rb4 0.00042 -0.00072 0.00216
Au1 -0.00052 -0.00036 -0.00045
Au2 -0.00034 0.00058 -0.00148
Au3 -0.00142 0.00093 0.00180
Au4 0.00132 -0.00052 0.00098

H25 moved by -0.00046 -0.01499 0.00001; energy -85063.391694
H1 0.00005 0.00058 -0.00052
H2 0.00016 -0.00143 0.00030
H3 -0.00038 0.00126 -0.00118
H4 0.00161 -0.00037 -0.00236
H5 0.00199 -0.00218 0.00273
H6 -0.00138 0.00039 0.00287
H7 -0.00177 -0.00047 -0.00332
H8 -0.00008 -0.00177 0.00157
H9 0.00115 0.00023 0.00178
H10 0.00029 -0.00081 -0.00104
H11 -0.00016 0.00058 0.00001
H12 0.00026 0.00062 -0.00056
H13 -0.00011 -0.00028 -0.00079
H14 -0.00026 -0.00110 0.00136
H15 0.00009 0.00063 -0.00063
H16 -0.00005 -0.00036 -0.00117
H17 0.00000 0.00041 0.00018
H18 -0.00032 -0.00019 -0.00092
H19 -0.00028 0.00055 -0.00020
H20 -0.00125 -0.00081 0.00132
H21 -0.00058 0.00061 -0.00011
H22 -0.00071 0.00030 -0.00008
H23 -0.00077 -0.00113 -0.00038
H24 0.00003 0.00052 0.00030
H25 0.00212 0.02636 0.00640
H26 0.00203 -0.00140 -0.00125
H27 0.00051 0.00059 -0.00333
Mg1 0.00026 -0.00227 0.00051
Mg2 0.00075 -0.00222 -0.00050
Mg3 -0.00140 -0.00619 0.00090
Mg4 -0.00039 -0.00011 0.00287
Mg5 -0.00025 0.00036 0.00157
Mg6 0.00005 -0.00024 0.00228
Mg7 0.00048 -0.00739 -0.00237
Mg8 0.00158 -0.00022 -0.00013
Mg9 -0.00360 -0.00478 -0.00343
K1 0.00027 0.00072 -0.00051
Rb1 -0.00036 0.00034 -0.00032
Rb2 -0.00064 0.00101 0.00143
Rb3 0.00010 0.00357 0.00059
Rb4 0.00039 -0.00009 0.00095
Au1 0.00085 0.00078 -0.00268
Au2 -0.00078 0.00218 -0.00075
Au3 0.00075 -0.00318 -0.00094
Au4 -0.00025 -0.00358 -0.00042

H25 moved by 0.00682 0.00431 0.01264; energy -85063.391314
H1 0.00066 0.00049 0.00009
H2 0.00035 -0.00123 0.00028
H3 0.00025 0.00101 -0.00116
H4 -0.00399 0.00137 0.00303
H5 0.00189 -0.00303 0.00234
H6 -0.00169 -0.00076 0.00079
H7 0.00492 0.00327 0.00590
H8 -0.00001 -0.00070 0.00134
H9 0.00229 -0.00167 0.00277
H10 -0.00101 -0.00092 0.00021
H11 -0.00071 0.00072 -0.00124
H12 -0.00124 0.00097 0.00169
H13 -0.00028 0.00051 0.00045
H14 -0.00014 -0.00084 0.00143
H15 -0.00040 0.00040 0.00145
H16 0.00130 -0.00016 0.00046
H17 0.00047 0.00054 -0.00082
H18 0.00201 0.00048 0.00214
H19 0.00192 0.00008 -0.00103
H20 -0.00017 -0.00012 -0.00013
H21 -0.00149 0.00003 0.00006
H22 0.00212 -0.00046 -0.00072
H23 0.00049 0.00099 0.00022
H24 0.00127 0.00014 0.00144
H25 -0.02869 -0.01287 -0.07219
H26 0.00032 0.00082 -0.00047
H27 -0.00137 0.00363 0.01483
Mg1 -0.00368 0.00029 -0.00091
Mg2 0.00159 0.00034 0.00044
Mg3 0.00379 0.00089 0.01603
Mg4 -0.00061 -0.00114 -0.00392
Mg5 0.00122 -0.00075 -0.00121
Mg6 -0.00116 -0.00228 -0.00292
Mg7 0.00252 0.00209 0.01015
Mg8 -0.00024 0.00061 0.00005
Mg9 0.01588 0.00749 0.01848
K1 0.00044 0.00062 -0.00009
Rb1 -0.00054 0.00009 -0.00080
Rb2 -0.00050 -0.00009 0.00118
Rb3 0.00082 -0.00097 0.00150
Rb4 0.00030 -0.00004 0.00124
Au1 0.00050 0.00052 -0.00306
Au2 -0.00025 0.00180 -0.00188
Au3 -0.00033 -0.00128 0.00100
Au4 0.00119 -0.00086 0.00158

H25 moved by -0.00682 -0.00431 -0.01264; energy -85063.391302
H1 -0.00043 0.00016 -0.00068
H2 -0.00002 -0.00097 -0.00002
H3 -0.00080 0.00097 -0.00142
H4 0.00309 -0.00153 -0.00241
H5 -0.00128 0.00266 -0.00068
H6 0.00197 0.00126 0.00026
H7 -0.00436 -0.00310 -0.00660
H8 0.00012 -0.00088 0.00111
H9 -0.00231 0.00156 -0.00253
H10 0.00103 -0.00100 -0.00211
H11 -0.00019 0.00069 0.00030
H12 0.00100 -0.00027 -0.00164
H13 0.00003 -0.00077 -0.00113
H14 -0.00015 0.00033 -0.00056
H15 0.00048 -0.00045 -0.00182
H16 -0.00083 -0.00062 -0.00232
H17 0.00041 0.00042 -0.00031
H18 -0.00178 -0.00125 -0.00264
H19 -0.00246 0.00021 0.00070
H20 0.00025 0.00083 -0.00015
H21 -0.00023 -0.00019 0.00016
H22 -0.00235 0.00007 0.00077
H23 -0.00049 -0.00180 0.00011
H24 -0.00076 -0.00017 -0.00033
H25 0.02747 0.01229 0.07346
H26 0.00090 -0.00017 -0.00013
H27 0.00183 -0.00422 -0.01411
Mg1 0.00370 -0.00096 0.00137
Mg2 -0.00039 -0.00065 -0.00153
Mg3 -0.00481 -0.00042 -0.01835
Mg4 -0.00010 0.00115 0.00706
Mg5 -0.00131 0.00147 0.00212
Mg6 0.00076 0.00144 0.00472
Mg7 -0.00344 -0.00320 -0.01105
Mg8 0.00305 0.00113 -0.00103
Mg9 -0.01495 -0.00336 -0.01926
K1 0.00020 -0.00004 0.00034
Rb1 0.00004 -0.00011 -0.00029
Rb2 -0.00094 0.00091 0.00151
Rb3 -0.00095 0.00281 -0.00114
Rb4 0.00051 -0.00077 0.00187
Au1 -0.00018 -0.00011 -0.00007
Au2 -0.00086 0.00095 -0.00036
Au3 -0.00032 -0.00101 -0.00017
Au4 -0.00013 -0.00326 -0.00102

H26 moved by 0.01500 0.00002 0.00000; energy -85063.391734
H1 0.00027 0.00039 -0.00014
H2 0.00039 -0.00122 0.00028
H3 -0.00026 0.00083 -0.00115
H4 -0.00042 -0.00019 0.00017
H5 0.00046 -0.00034 0.00090
H6 0.00007 0.00023 0.00035
H7 0.00023 0.00005 -0.00029
H8 -0.00007 -0.00057 0.00092
H9 -0.00026 -0.00014 0.00002
H10 -0.00018 -0.00093 -0.00101
H11 -0.00048 0.00074 -0.00052
H12 -0.00018 0.00033 -0.00001
H13 -0.00010 -0.00024 -0.00037
H14 -0.00008 -0.00028 0.00050
H15 0.00008 -0.00013 -0.00028
H16 0.00044 -0.00046 -0.00075
H17 -0.01329 -0.00246 0.00328
H18 0.00018 -0.00040 -0.00007
H19 0.00110 0.00235 0.00031
H20 -0.00018 0.00006 0.00001
H21 0.00047 0.00165 -0.00116
H22 0.00038 -0.00042 0.00007
H23 0.00091 -0.00073 0.00055
H24 0.00079 -0.00019 0.00064
H25 0.00090 -0.00153 0.00030
H26 -0.02160 0.00536 -0.01914
H27 0.00131 -0.00176 0.00146
Mg1 0.00006 -0.00023 -0.00079
Mg2 0.00047 0.00004 -0.00049
Mg3 -0.00043 0.00024 0.00031
Mg4 -0.00016 -0.00008 0.00109
Mg5 0.00027 0.00054 0.00105
Mg6 -0.00057 -0.00029 0.00073
Mg7 0.00074 0.00197 -0.00038
Mg8 0.00053 0.00072 -0.00034
Mg9 -0.00122 0.00251 -0.00117
K1 0.00018 0.00015 0.00052
Rb1 0.00010 0.00000 -0.00098
Rb2 0.00143 0.00289 0.00398
Rb3 0.00006 0.00094 0.00036
Rb4 0.00003 -0.00047 0.00145
Au1 0.00033 0.00020 -0.00169
Au2 -0.00086 0.00187 -0.00133
Au3 0.02652 -0.00930 0.01276
Au4 0.00164 -0.00167 0.00004

H26 moved by -0.01500 -0.00002 0.00000; energy -85063.391719
H1 -0.00002 0.00027 -0.00046
H2 -0.00005 -0.00099 -0.00001
H3 -0.00028 0.00115 -0.00143
H4 -0.00050 0.00003 0.00044
H5 0.00017 -0.00004 0.00077
H6 0.00021 0.00026 0.00068
H7 0.00040 0.00018 -0.00032
H8 0.00017 -0.00101 0.00153
H9 0.00027 0.00001 0.00025
H10 0.00020 -0.00098 -0.00090
H11 -0.00043 0.00067 -0.00041
H12 -0.00004 0.00036 0.00006
H13 -0.00016 -0.00002 -0.00030
H14 -0.00021 -0.00024 0.00038
H15 -0.00001 0.00008 -0.00009
H16 0.00002 -0.00032 -0.00111
H17 0.01419 0.00337 -0.00431
H18 0.00006 -0.00038 -0.00041
H19 -0.00164 -0.00208 -0.00065
H20 0.00024 0.00063 -0.00027
H21 -0.00220 -0.00183 0.00140
H22 -0.00061 0.00002 -0.00002
H23 -0.00089 -0.00010 -0.00021
H24 -0.00027 0.00017 0.00047
H25 -0.00018 0.00139 0.00058
H26 0.02227 -0.00416 0.01731
H27 -0.00078 0.00112 -0.00090
Mg1 -0.00007 -0.00041 0.00126
Mg2 0.00072 -0.00034 -0.00060
Mg3 -0.00070 0.00003 -0.00104
Mg4 -0.00056 0.00009 0.00207
Mg5 -0.00037 0.00017 -0.00014
Mg6 0.00018 -0.00057 0.00104
Mg7 -0.00161 -0.00286 -0.00043
Mg8 0.00228 0.00101 -0.00065
Mg9 0.00027 0.00130 -0.00088
K1 0.00047 0.00043 -0.00029
Rb1 -0.00065 0.00002 -0.00010
Rb2 -0.00286 -0.00201 -0.00123
Rb3 -0.00018 0.00092 0.00003
Rb4 0.00077 -0.00034 0.00165
Au1 0.00000 0.00023 -0.00144
Au2 -0.00025 0.00088 -0.00090
Au3 -0.02676 0.00635 -0.01089
Au4 -0.00055 -0.00244 0.00051

H26 moved by 0.00046 0.01499 -0.00001; energy -85063.391124
H1 0.00019 0.00041 -0.00014
H2 0.00031 -0.00108 0.00019
H3 -0.00024 0.00056 -0.00101
H4 -0.00054 0.00000 0.00047
H5 0.00009 0.00056 0.00058
H6 0.00009 -0.00014 0.00064
H7 0.00035 0.00056 0.00004
H8 0.00013 0.00000 0.00073
H9 0.00003 0.00017 0.00088
H10 -0.00007 -0.00057 -0.00145
H11 -0.00046 0.00056 -0.00018
H12 -0.00016 0.00018 -0.00021
H13 0.00025 0.00041 -0.00081
H14 -0.00013 -0.00008 -0.00005
H15 0.00021 -0.00020 -0.00030
H16 -0.00027 0.00056 -0.00191
H17 -0.00279 0.00526 -0.02571
H18 0.00000 -0.00045 -0.00040
H19 0.00236 0.00193 0.00122
H20 0.00022 0.00055 -0.00003
H21 0.00253 0.00197 -0.00188
H22 0.00023 -0.00030 0.00011
H23 0.00031 -0.00095 0.00053
H24 0.00051 0.00007 0.00040
H25 -0.00186 0.00169 0.00161
H26 0.00508 -0.10256 0.08172
H27 -0.00342 0.00189 -0.00222
Mg1 0.00002 0.00028 -0.00086
Mg2 0.00067 0.00033 -0.00062
Mg3 -0.00060 0.00078 -0.00133
Mg4 0.00000 -0.00024 0.00308
Mg5 -0.00017 0.00020 0.00172
Mg6 -0.00044 -0.00110 0.00133
Mg7 0.00088 0.01943 -0.00191
Mg8 0.00039 -0.00008 -0.00048
Mg9 0.00128 0.00223 -0.00136
K1 -0.00053 0.00069 0.00062
Rb1 -0.00076 0.00084 -0.00070
Rb2 0.00248 0.00435 0.00482
Rb3 -0.00088 -0.00075 -0.00022
Rb4 0.00153 -0.00039 0.00205
Au1 0.00012 0.00009 -0.00125
Au2 -0.00099 0.00187 -0.00101
Au3 -0.00692 0.06237 -0.05654
Au4 0.00097 -0.00186 -0.00014

H26 moved by -0.00046 -0.01499 0.00001; energy -85063.391106
H1 0.00004 0.00024 -0.00046
H2 0.00002 -0.00112 0.00007
H3 -0.00030 0.00142 -0.00158
H4 -0.00038 -0.00016 0.00013
H5 0.00054 -0.00095 0.00110
H6 0.00019 0.00064 0.00039
H7 0.00028 -0.00032 -0.00065
H8 -0.00003 -0.00160 0.00172
H9 -0.00002 -0.00026 -0.00059
H10 0.00009 -0.00135 -0.00045
H11 -0.00045 0.00084 -0.00077
H12 -0.00007 0.00052 0.00026
H13 -0.00052 -0.00067 0.00015
H14 -0.00016 -0.00044 0.00094
H15 -0.00015 0.00016 -0.00007
H16 0.00074 -0.00134 0.00006
H17 0.00360 -0.00431 0.02441
H18 0.00024 -0.00032 -0.00008
H19 -0.00299 -0.00168 -0.00160
H20 -0.00016 0.00014 -0.00023
H21 -0.00432 -0.00215 0.00214
H22 -0.00047 -0.00008 -0.00006
H23 -0.00032 0.00013 -0.00021
H24 -0.00001 -0.00010 0.00072
H25 0.00266 -0.00187 -0.00077
H26 -0.00334 0.10463 -0.07929
H27 0.00400 -0.00254 0.00282
Mg1 -0.00004 -0.00095 0.00136
Mg2 0.00051 -0.00065 -0.00047
Mg3 -0.00052 -0.00052 0.00064
Mg4 -0.00072 0.00025 0.00005
Mg5 0.00008 0.00051 -0.00085
Mg6 0.00006 0.00024 0.00043
Mg7 -0.00197 -0.02241 0.00129
Mg8 0.00243 0.00182 -0.00051
Mg9 -0.00226 0.00156 -0.00069
K1 0.00119 -0.00010 -0.00040
Rb1 0.00024 -0.00086 -0.00037
Rb2 -0.00383 -0.00349 -0.00201
Rb3 0.00076 0.00263 0.00061
Rb4 -0.00074 -0.00041 0.00104
Au1 0.00021 0.00034 -0.00189
Au2 -0.00011 0.00088 -0.00123
Au3 0.00591 -0.06403 0.05418
Au4 0.00008 -0.00226 0.00070

H26 moved by 0.00682 0.00431 0.01264; energy -85063.391237
H1 0.00040 0.00038 0.00007
H2 0.00025 -0.00119 0.00011
H3 -0.00009 0.00092 -0.00101
H4 -0.00062 -0.00011 0.00051
H5 0.00034 -0.00035 0.00075
H6 -0.00004 0.00023 0.00053
H7 0.00026 0.00046 0.00016
H8 -0.00013 -0.00036 0.00129
H9 0.00005 0.00042 0.00140
H10 -0.00003 -0.00121 -0.00067
H11 -0.00054 0.00082 -0.00062
H12 -0.00011 0.00026 0.00079
H13 -0.00037 -0.00032 0.00004
H14 -0.00001 -0.00017 0.00056
H15 -0.00012 -0.00001 0.00004
H16 0.00064 -0.00078 -0.00016
H17 -0.00429 -0.01593 0.00561
H18 0.00037 -0.00046 0.00015
H19 0.00172 0.00323 0.00016
H20 -0.00009 0.00008 -0.00024
H21 -0.00246 -0.00132 0.00021
H22 0.00016 -0.00025 -0.00002
H23 0.00026 -0.00042 -0.00001
H24 0.00035 -0.00019 0.00062
H25 -0.00033 0.00063 0.00043
H26 -0.02374 0.03934 -0.10405
H27 0.00287 -0.00282 0.00164
Mg1 -0.00043 -0.00047 -0.00086
Mg2 0.00052 -0.00023 -0.00108
Mg3 0.00002 -0.00011 -0.00057
Mg4 -0.00071 0.00028 0.00032
Mg5 0.00045 0.00066 -0.00028
Mg6 -0.00028 -0.00012 0.00012
Mg7 0.00093 0.00894 0.00134
Mg8 0.00101 0.00107 0.00086
Mg9 -0.00105 0.00241 0.00009
K1 0.00083 -0.00003 -0.00025
Rb1 0.00039 -0.00034 -0.00044
Rb2 0.00318 0.00482 0.00622
Rb3 0.00042 0.00113 0.00064
Rb4 -0.00041 -0.00071 0.00100
Au1 0.00036 0.00024 -0.00162
Au2 -0.00058 0.00139 -0.00155
Au3 0.01977 -0.03764 0.08739
Au4 0.00088 -0.00216 0.00036

H26 moved by -0.00682 -0.00431 -0.01264; energy -85063.391232
H1 -0.00015 0.00027 -0.00066
H2 0.00008 -0.00102 0.00016
H3 -0.00044 0.00106 -0.00156
H4 -0.00030 -0.00005 0.00010
H5 0.00029 -0.00001 0.00091
H6 0.00031 0.00026 0.00050
H7 0.00037 -0.00022 -0.00076
H8 0.00023 -0.00122 0.00116
H9 -0.00005 -0.00056 -0.00115
H10 0.00005 -0.00071 -0.00124
H11 -0.00037 0.00059 -0.00032
H12 -0.00012 0.00043 -0.00072
H13 0.00011 0.00006 -0.00071
H14 -0.00028 -0.00034 0.00032
H15 0.00019 -0.00004 -0.00040
H16 -0.00017 -0.00001 -0.00170
H17 0.00523 0.01718 -0.00679
H18 -0.00014 -0.00032 -0.00064
H19 -0.00227 -0.00295 -0.00050
H20 0.00015 0.00061 -0.00002
H21 0.00074 0.00116 -0.00001
H22 -0.00039 -0.00014 0.00007
H23 -0.00026 -0.00041 0.00033
H24 0.00016 0.00016 0.00049
H25 0.00103 -0.00074 0.00047
H26 0.02428 -0.04206 0.10545
H27 -0.00233 0.00216 -0.00109
Mg1 0.00041 -0.00019 0.00131
Mg2 0.00066 -0.00008 -0.00001
Mg3 -0.00116 0.00039 -0.00018
Mg4 -0.00001 -0.00026 0.00283
Mg5 -0.00054 0.00006 0.00117
Mg6 -0.00011 -0.00074 0.00165
Mg7 -0.00178 -0.00996 -0.00197
Mg8 0.00180 0.00066 -0.00184
Mg9 0.00011 0.00140 -0.00212
K1 -0.00018 0.00062 0.00048
Rb1 -0.00088 0.00032 -0.00064
Rb2 -0.00441 -0.00373 -0.00329
Rb3 -0.00054 0.00074 -0.00025
Rb4 0.00121 -0.00010 0.00210
Au1 -0.00004 0.00018 -0.00151
Au2 -0.00054 0.00137 -0.00069
Au3 -0.02016 0.03817 -0.08894
Au4 0.00018 -0.00196 0.00020

H27 moved by 0.01500 0.00002 0.00000; energy -85063.391441
H1 -0.00086 0.00031 -0.00031
H2 0.00089 -0.00107 -0.00005
H3 -0.00053 0.00100 -0.00132
H4 0.00048 -0.00035 -0.00034
H5 0.00079 -0.00156 0.00059
H6 0.00016 0.00000 0.00011
H7 0.00116 0.00041 0.00028
H8 0.00037 -0.00021 0.00063
H9 0.00009 0.00021 0.00052
H10 0.00150 0.00010 -0.00463
H11 -0.00065 0.00145 -0.00204
H12 0.00096 -0.00127 -0.00292
H13 0.00133 -0.00014 -0.00018
H14 -0.00014 -0.00028 0.00088
H15 0.00103 0.00004 -0.00017
H16 0.00130 -0.00126 0.00280
H17 0.00044 -0.00042 0.00108
H18 0.00096 0.00138 0.00288
H19 0.00009 0.00036 0.00086
H20 0.00163 0.00239 0.00053
H21 0.00308 0.00028 0.00019
H22 0.00033 -0.00045 -0.00115
H23 0.00139 0.00298 -0.00298
H24 0.00573 -0.00051 0.00060
H25 -0.00288 -0.00021 0.00041
H26 0.00165 -0.00339 0.00349
H27 -0.06023 -0.00139 0.00427
Mg1 0.00034 -0.00117 -0.00185
Mg2 0.00089 0.00053 0.00172
Mg3 -0.00113 0.00002 -0.00034
Mg4 0.00944 -0.00004 0.00160
Mg5 -0.00331 0.00073 0.00231
Mg6 -0.00333 -0.00094 -0.00163
Mg7 0.01673 0.00231 0.00586
Mg8 -0.00223 0.00132 -0.00017
Mg9 0.02060 -0.00103 -0.01199
K1 0.00012 0.00034 0.00015
Rb1 -0.00121 -0.00003 -0.00056
Rb2 0.00106 0.00032 0.00132
Rb3 0.00029 0.00099 0.00011
Rb4 0.00068 -0.00044 0.00163
Au1 0.00042 -0.00055 -0.00236
Au2 -0.00076 0.00221 -0.00047
Au3 -0.00008 -0.00052 -0.00183
Au4 0.00138 -0.00242 0.00247

H27 moved by -0.01500 -0.00002 0.00000; energy -85063.391434
H1 0.00110 0.00034 -0.00028
H2 -0.00055 -0.00113 0.00031
H3 -0.00001 0.00097 -0.00126
H4 -0.00140 0.00019 0.00095
H5 -0.00016 0.00118 0.00108
H6 0.00012 0.00048 0.00093
H7 -0.00053 -0.00018 -0.00088
H8 -0.00026 -0.00138 0.00182
H9 -0.00008 -0.00035 -0.00026
H10 -0.00145 -0.00202 0.00274
H11 -0.00026 -0.00004 0.00109
H12 -0.00116 0.00197 0.00298
H13 -0.00159 -0.00012 -0.00048
H14 -0.00015 -0.00023 0.00000
H15 -0.00096 -0.00008 -0.00018
H16 -0.00087 0.00047 -0.00465
H17 0.00043 0.00139 -0.00223
H18 -0.00075 -0.00215 -0.00336
H19 -0.00063 -0.00007 -0.00121
H20 -0.00156 -0.00171 -0.00079
H21 -0.00487 -0.00044 0.00004
H22 -0.00058 0.00006 0.00119
H23 -0.00140 -0.00379 0.00330
H24 -0.00514 0.00048 0.00051
H25 0.00361 0.00011 0.00059
H26 -0.00044 0.00409 -0.00410
H27 0.06073 0.00140 -0.00141
Mg1 -0.00035 0.00053 0.00233
Mg2 0.00029 -0.00083 -0.00280
Mg3 -0.00001 0.00027 -0.00044
Mg4 -0.01017 0.00004 0.00141
Mg5 0.00322 -0.00002 -0.00146
Mg6 0.00295 0.00007 0.00335
Mg7 -0.01885 -0.00376 -0.00771
Mg8 0.00504 0.00044 -0.00078
Mg9 -0.02039 0.00452 0.00874
K1 0.00052 0.00025 0.00009
Rb1 0.00071 0.00002 -0.00053
Rb2 -0.00250 0.00052 0.00136
Rb3 -0.00041 0.00086 0.00028
Rb4 0.00013 -0.00038 0.00148
Au1 -0.00010 0.00097 -0.00078
Au2 -0.00037 0.00052 -0.00177
Au3 -0.00058 -0.00174 0.00268
Au4 -0.00032 -0.00169 -0.00191

H27 moved by 0.00046 0.01499 -0.00001; energy -85063.391696
H1 0.00007 -0.00015 0.00033
H2 0.00068 -0.00075 -0.00036
H3 -0.00029 0.00114 -0.00074
H4 -0.00097 -0.00029 0.00111
H5 -0.00017 0.00050 0.00120
H6 -0.00014 0.00013 0.00071
H7 0.00090 -0.00009 0.00058
H8 0.00035 0.00011 0.00075
H9 0.00029 -0.00015 0.00031
H10 0.00118 -0.00138 -0.00267
H11 -0.00060 0.00145 -0.00155
H12 -0.00239 0.00116 0.00264
H13 -0.00017 -0.00030 -0.00045
H14 0.00002 -0.00004 0.00004
H15 0.00012 -0.00024 0.00007
H16 -0.00111 -0.00099 -0.00308
H17 0.00055 0.00138 -0.00180
H18 0.00270 0.00073 0.00306
H19 -0.00010 -0.00053 0.00031
H20 0.00290 0.00339 0.00027
H21 -0.00103 -0.00052 0.00004
H22 -0.00026 -0.00068 0.00039
H23 0.00132 0.00145 -0.00210
H24 0.00004 -0.00059 0.00045
H25 0.00040 -0.00097 0.00534
H26 -0.00081 0.00248 -0.00313
H27 -0.00293 -0.02567 -0.00846
Mg1 -0.00023 -0.00051 -0.00149
Mg2 0.00089 -0.00023 -0.00192
Mg3 -0.00064 0.00041 -0.00212
Mg4 -0.00018 0.00604 0.00216
Mg5 0.00025 0.00219 0.00030
Mg6 -0.00068 0.00163 0.00057
Mg7 0.00196 0.00642 0.00235
Mg8 0.00109 0.00202 -0.00092
Mg9 -0.00144 0.00818 0.00136
K1 0.00029 0.00008 0.00071
Rb1 -0.00021 -0.00046 -0.00062
Rb2 -0.00063 -0.00340 0.00114
Rb3 -0.00005 0.00032 0.00002
Rb4 0.00039 -0.00108 0.00237
Au1 -0.00025 0.00113 -0.00090
Au2 -0.00142 0.00091 0.00039
Au3 -0.00096 -0.00174 0.00179
Au4 0.00125 -0.00249 0.00154

H27 moved by -0.00046 -0.01499 0.00001; energy -85063.391706
H1 0.00017 0.00080 -0.00092
H2 -0.00036 -0.00145 0.00062
H3 -0.00025 0.00083 -0.00184
H4 0.00005 0.00013 -0.00051
H5 0.00081 -0.00088 0.00046
H6 0.00042 0.00035 0.00032
H7 -0.00027 0.00032 -0.00118
H8 -0.00025 -0.00169 0.00170
H9 -0.00028 0.00002 -0.00005
H10 -0.00115 -0.00052 0.00075
H11 -0.00030 -0.00004 0.00060
H12 0.00215 -0.00047 -0.00258
H13 -0.00009 0.00004 -0.00023
H14 -0.00032 -0.00047 0.00084
H15 -0.00005 0.00019 -0.00044
H16 0.00157 0.00023 0.00121
H17 0.00032 -0.00042 0.00065
H18 -0.00245 -0.00151 -0.00353
H19 -0.00045 0.00082 -0.00065
H20 -0.00288 -0.00274 -0.00054
H21 -0.00068 0.00036 0.00019
H22 0.00002 0.00029 -0.00033
H23 -0.00132 -0.00227 0.00242
H24 0.00045 0.00056 0.00067
H25 0.00032 0.00088 -0.00441
H26 0.00201 -0.00180 0.00252
H27 0.00356 0.02485 0.00908
Mg1 0.00022 -0.00013 0.00196
Mg2 0.00029 -0.00007 0.00084
Mg3 -0.00051 -0.00012 0.00137
Mg4 -0.00053 -0.00604 0.00087
Mg5 -0.00036 -0.00147 0.00060
Mg6 0.00030 -0.00248 0.00121
Mg7 -0.00293 -0.00743 -0.00318
Mg8 0.00173 -0.00031 -0.00007
Mg9 0.00042 -0.00430 -0.00332
K1 0.00035 0.00051 -0.00047
Rb1 -0.00029 0.00045 -0.00047
Rb2 -0.00081 0.00424 0.00155
Rb3 -0.00008 0.00153 0.00037
Rb4 0.00042 0.00027 0.00073
Au1 0.00059 -0.00072 -0.00224
Au2 0.00032 0.00184 -0.00264
Au3 0.00029 -0.00053 -0.00095
Au4 -0.00017 -0.00163 -0.00099

H27 moved by 0.00682 0.00431 0.01264; energy -85063.391314
H1 -0.00035 0.00110 0.00129
H2 0.00061 -0.00088 -0.00015
H3 -0.00040 0.00153 -0.00058
H4 -0.00163 0.00066 0.00215
H5 0.00021 0.00001 0.00066
H6 -0.00071 0.00019 0.00136
H7 0.00239 0.00118 0.00219
H8 0.00028 0.00003 0.00057
H9 0.00089 0.00016 0.00129
H10 -0.00238 -0.00176 -0.00007
H11 -0.00056 0.00087 -0.00066
H12 -0.00313 0.00184 0.00201
H13 0.00051 -0.00005 -0.00018
H14 -0.00004 -0.00013 0.00023
H15 0.00057 0.00020 0.00021
H16 0.00368 -0.00215 0.00341
H17 0.00049 -0.00022 0.00082
H18 0.00431 0.00293 0.00498
H19 0.00079 0.00030 0.00077
H20 0.00204 0.00266 0.00000
H21 0.00081 -0.00011 -0.00068
H22 -0.00070 -0.00015 -0.00005
H23 0.00010 0.00000 -0.00084
H24 0.00237 -0.00051 -0.00033
H25 -0.00049 0.00260 0.01486
H26 0.00167 -0.00287 0.00215
H27 -0.02434 -0.01558 -0.07302
Mg1 -0.00096 -0.00212 -0.00340
Mg2 0.00187 -0.00115 -0.00201
Mg3 -0.00081 -0.00049 -0.00578
Mg4 0.00361 0.00205 0.02120
Mg5 0.00103 0.00046 0.00136
Mg6 -0.00437 -0.00058 -0.00017
Mg7 0.01129 0.00524 0.01553
Mg8 -0.00030 0.00141 -0.00016
Mg9 0.00160 0.00510 0.01000
K1 0.00023 0.00065 0.00007
Rb1 -0.00065 -0.00020 -0.00029
Rb2 0.00008 -0.00171 0.00243
Rb3 0.00001 0.00043 -0.00022
Rb4 0.00055 0.00027 0.00138
Au1 0.00012 0.00013 -0.00123
Au2 -0.00088 0.00159 -0.00038
Au3 -0.00008 -0.00066 -0.00140
Au4 0.00070 -0.00225 0.00068

H27 moved by -0.00682 -0.00431 -0.01264; energy -85063.391305
H1 0.00059 -0.00045 -0.00188
H2 -0.00029 -0.00132 0.00041
H3 -0.00014 0.00045 -0.00200
H4 0.00073 -0.00083 -0.00156
H5 0.00041 -0.00037 0.00101
H6 0.00100 0.00030 -0.00033
H7 -0.00175 -0.00095 -0.00278
H8 -0.00018 -0.00161 0.00188
H9 -0.00088 -0.00028 -0.00103
H10 0.00240 -0.00016 -0.00187
H11 -0.00034 0.00053 -0.00026
H12 0.00289 -0.00114 -0.00197
H13 -0.00076 -0.00022 -0.00049
H14 -0.00025 -0.00038 0.00064
H15 -0.00049 -0.00025 -0.00059
H16 -0.00318 0.00134 -0.00523
H17 0.00038 0.00118 -0.00197
H18 -0.00401 -0.00365 -0.00540
H19 -0.00134 -0.00001 -0.00110
H20 -0.00198 -0.00198 -0.00026
H21 -0.00254 -0.00005 0.00091
H22 0.00047 -0.00024 0.00012
H23 -0.00013 -0.00087 0.00120
H24 -0.00188 0.00049 0.00144
H25 0.00127 -0.00275 -0.01416
H26 -0.00045 0.00355 -0.00273
H27 0.02668 0.01524 0.07284
Mg1 0.00097 0.00146 0.00384
Mg2 -0.00069 0.00085 0.00092
Mg3 -0.00034 0.00077 0.00507
Mg4 -0.00450 -0.00197 -0.01629
Mg5 -0.00114 0.00027 -0.00046
Mg6 0.00395 -0.00026 0.00196
Mg7 -0.01394 -0.00671 -0.01746
Mg8 0.00313 0.00032 -0.00083
Mg9 -0.00256 -0.00126 -0.01195
K1 0.00040 -0.00006 0.00018
Rb1 0.00015 0.00018 -0.00080
Rb2 -0.00152 0.00253 0.00027
Rb3 -0.00014 0.00143 0.00060
Rb4 0.00026 -0.00109 0.00173
Au1 0.00020 0.00031 -0.00189
Au2 -0.00024 0.00115 -0.00185
Au3 -0.00058 -0.00160 0.00224
Au4 0.00035 -0.00186 -0.00015

Mg1 moved by 0.01500 0.00002 0.00000; energy -85063.390710
H1 0.01461 0.00406 -0.00138
H2 0.00014 -0.00083 0.00042
H3 0.02696 -0.01057 0.00211
H4 -0.00455 -0.00004 0.00038
H5 0.00003 -0.00073 0.00121
H6 -0.00524 0.00042 0.00052
H7 0.01685 -0.00613 0.00114
H8 -0.00027 -0.00084 0.00077
H9 0.02695 0.00906 -0.00318
H10 -0.00170 -0.00212 -0.00255
H11 -0.00078 0.00081 -0.00041
H12 -0.00309 -0.00070 -0.00237
H13 -0.00170 0.00121 0.00101
H14 0.00023 -0.00081 0.00097
H15 -0.00256 0.00093 0.00209
H16 0.00290 -0.00041 -0.00113
H17 0.00072 -0.00043 -0.00111
H18 0.01091 -0.00079 -0.00065
H19 0.00879 0.00026 -0.00148
H20 0.00021 0.00031 -0.00054
H21 -0.00156 0.00017 0.00012
H22 -0.00252 0.00007 0.00325
H23 -0.00014 -0.00039 0.00023
H24 0.00042 0.00007 0.00184
H25 -0.00257 -0.00024 -0.00232
H26 0.00067 0.00037 -0.00084
H27 0.00060 -0.00055 -0.00099
Mg1 -0.15743 0.00322 -0.00310
Mg2 0.03449 0.00010 -0.00037
Mg3 0.03404 0.00089 -0.00092
Mg4 -0.00068 0.00713 0.01320
Mg5 0.00472 0.00043 0.00041
Mg6 -0.00119 -0.00717 -0.01016
Mg7 -0.00232 -0.00053 0.00414
Mg8 0.00028 0.00044 -0.00542
Mg9 0.00294 0.00240 -0.00093
K1 0.00169 0.00132 -0.00050
Rb1 -0.00023 -0.00022 -0.00142
Rb2 -0.00085 -0.00027 0.00466
Rb3 0.00087 -0.00002 0.00096
Rb4 -0.00059 -0.00082 0.00202
Au1 0.00012 0.00066 -0.00199
Au2 -0.00040 0.00097 -0.00084
Au3 0.00003 0.00129 0.00296
Au4 0.00021 -0.00195 0.00022

Mg1 moved by -0.01500 -0.00002 0.00000; energy -85063.390711
H1 -0.01530 -0.00419 0.00080
H2 0.00019 -0.00137 -0.00016
H3 -0.02899 0.01373 -0.00508
H4 0.00363 -0.00011 0.00022
H5 0.00059 0.00037 0.00045
H6 0.00552 0.00006 0.00051
H7 -0.01526 0.00553 -0.00175
H8 0.00037 -0.00074 0.00168
H9 -0.02554 -0.00807 0.00320
H10 0.00172 0.00021 0.00064
H11 -0.00012 0.00060 -0.00053
H12 0.00290 0.00141 0.00243
H13 0.00144 -0.00145 -0.00168
H14 -0.00052 0.00030 -0.00009
H15 0.00261 -0.00096 -0.00245
H16 -0.00244 -0.00038 -0.00073
H17 0.00016 0.00139 -0.00002
H18 -0.01068 0.00008 0.00035
H19 -0.00931 0.00000 0.00080
H20 -0.00014 0.00038 0.00028
H21 -0.00016 -0.00032 0.00013
H22 0.00233 -0.00046 -0.00326
H23 0.00013 -0.00044 0.00010
H24 0.00009 -0.00010 -0.00074
H25 0.00325 0.00011 0.00316
H26 0.00053 0.00031 0.00025
H27 -0.00009 -0.00008 0.00152
Mg1 0.15738 -0.00448 0.00449
Mg2 -0.03431 -0.00038 -0.00077
Mg3 -0.03414 -0.00058 0.00015
Mg4 -0.00003 -0.00722 -0.01009
Mg5 -0.00482 0.00025 0.00048
Mg6 0.00079 0.00623 0.01190
Mg7 0.00135 -0.00056 -0.00490
Mg8 0.00258 0.00128 0.00448
Mg9 -0.00388 0.00142 -0.00107
K1 -0.00105 -0.00074 0.00075
Rb1 -0.00026 0.00021 0.00032
Rb2 -0.00058 0.00110 -0.00198
Rb3 -0.00100 0.00186 -0.00058
Rb4 0.00140 0.00000 0.00109
Au1 0.00020 -0.00025 -0.00114
Au2 -0.00071 0.00177 -0.00140
Au3 -0.00069 -0.00357 -0.00211
Au4 0.00085 -0.00216 0.00033

Mg1 moved by 0.00046 0.01499 -0.00001; energy -85063.391195
H1 0.00662 0.01727 -0.00005
H2 0.00025 -0.00121 0.00032
H3 -0.01443 0.02273 -0.00597
H4 -0.00048 0.00122 0.00021
H5 0.00052 -0.00092 0.00120
H6 -0.00029 0.00166 0.00006
H7 -0.00642 0.01708 0.00009
H8 0.00016 -0.00110 0.00141
H9 0.01609 0.01938 -0.00442
H10 -0.00087 -0.00161 -0.00205
H11 -0.00042 0.00049 -0.00069
H12 -0.00156 0.00279 -0.00134
H13 0.00089 -0.00089 -0.00118
H14 -0.00019 -0.00117 0.00138
H15 0.00169 0.00241 -0.00155
H16 0.00020 -0.00233 -0.00258
H17 0.00025 -0.00050 -0.00086
H18 0.00041 0.00802 -0.00006
H19 0.00026 0.00556 0.00198
H20 -0.00009 0.00015 -0.00010
H21 -0.00060 0.00023 -0.00083
H22 -0.00056 0.00202 -0.00004
H23 -0.00020 0.00009 -0.00028
H24 0.00074 -0.00055 -0.00069
H25 0.00047 0.00187 0.00033
H26 0.00070 0.00097 -0.00074
H27 -0.00058 -0.00048 -0.00137
Mg1 -0.00094 -0.09243 -0.00464
Mg2 0.00194 -0.01382 0.00034
Mg3 -0.00084 -0.01290 -0.00039
Mg4 0.00716 0.00810 0.01302
Mg5 -0.00010 0.00074 0.00154
Mg6 -0.00679 0.00709 0.01096
Mg7 0.00047 -0.00236 0.00130
Mg8 0.00053 -0.00029 -0.00164
Mg9 -0.00038 0.00204 0.00042
K1 0.00104 0.00206 -0.00073
Rb1 -0.00052 -0.00029 -0.00008
Rb2 -0.00142 -0.00039 -0.00111
Rb3 -0.00102 0.00307 -0.00117
Rb4 -0.00114 0.00494 0.00024
Au1 -0.00006 0.00096 -0.00195
Au2 -0.00060 0.00222 -0.00116
Au3 -0.00053 0.00024 0.00221
Au4 0.00067 -0.00214 0.00063

Mg1 moved by -0.00046 -0.01499 0.00001; energy -85063.391201
H1 -0.00728 -0.01734 -0.00057
H2 0.00008 -0.00099 -0.00005
H3 0.01301 -0.02035 0.00315
H4 -0.00043 -0.00138 0.00039
H5 0.00011 0.00053 0.00048
H6 0.00057 -0.00117 0.00097
H7 0.00786 -0.01745 -0.00073
H8 -0.00006 -0.00048 0.00104
H9 -0.01497 -0.01895 0.00447
H10 0.00090 -0.00031 0.00014
H11 -0.00049 0.00092 -0.00025
H12 0.00133 -0.00210 0.00138
H13 -0.00115 0.00062 0.00051
H14 -0.00011 0.00064 -0.00048
H15 -0.00161 -0.00246 0.00117
H16 0.00026 0.00156 0.00077
H17 0.00062 0.00146 -0.00029
H18 -0.00018 -0.00886 -0.00051
H19 -0.00081 -0.00534 -0.00260
H20 0.00016 0.00054 -0.00017
H21 -0.00112 -0.00039 0.00107
H22 0.00032 -0.00242 0.00010
H23 0.00019 -0.00091 0.00060
H24 -0.00023 0.00051 0.00182
H25 0.00026 -0.00200 0.00056
H26 0.00051 -0.00027 0.00014
H27 0.00110 -0.00015 0.00192
Mg1 0.00092 0.09237 0.00632
Mg2 -0.00064 0.01353 -0.00143
Mg3 -0.00044 0.01319 -0.00035
Mg4 -0.00808 -0.00816 -0.01005
Mg5 0.00000 -0.00001 -0.00064
Mg6 0.00657 -0.00799 -0.00934
Mg7 -0.00143 0.00125 -0.00215
Mg8 0.00230 0.00205 0.00063
Mg9 -0.00056 0.00177 -0.00248
K1 -0.00039 -0.00149 0.00097
Rb1 0.00001 0.00027 -0.00100
Rb2 -0.00003 0.00119 0.00380
Rb3 0.00091 -0.00121 0.00155
Rb4 0.00189 -0.00568 0.00284
Au1 0.00038 -0.00052 -0.00119
Au2 -0.00052 0.00052 -0.00108
Au3 -0.00015 -0.00254 -0.00137
Au4 0.00040 -0.00198 -0.00008

Mg1 moved by 0.00682 0.00431 0.01264; energy -85063.391077
H1 0.00708 0.00633 0.00721
H2 0.00074 -0.00150 0.00029
H3 0.01201 -0.00196 0.00740
H4 -0.00225 0.00023 0.00108
H5 0.00019 -0.00012 0.00039
H6 -0.00250 0.00065 0.00086
H7 0.00654 0.00235 0.00783
H8 -0.00028 0.00125 0.00022
H9 0.01383 0.00725 0.00437
H10 -0.00176 -0.00202 -0.00241
H11 -0.00071 0.00093 -0.00061
H12 -0.00323 0.00003 -0.00095
H13 0.00006 -0.00006 -0.00024
H14 0.00013 -0.00015 0.00034
H15 0.00106 0.00050 0.00108
H16 0.00128 -0.00450 -0.00067
H17 0.00065 0.00005 -0.00029
H18 0.00521 0.00134 0.00924
H19 0.00307 0.00423 0.02803
H20 -0.00032 -0.00058 -0.00021
H21 -0.00141 -0.00054 -0.00484
H22 0.00168 0.00055 0.00171
H23 -0.00014 -0.00022 -0.00062
H24 0.00204 -0.00138 -0.00098
H25 -0.00292 0.00024 -0.00084
H26 -0.00021 -0.00037 -0.00098
H27 -0.00159 -0.00187 -0.00296
Mg1 -0.07332 -0.02932 -0.07927
Mg2 0.01586 -0.00316 -0.00476
Mg3 0.01485 -0.00299 -0.00519
Mg4 0.01150 0.01444 0.01114
Mg5 0.00203 0.00162 0.00295
Mg6 -0.01195 0.00768 0.00000
Mg7 0.00670 -0.00042 0.01025
Mg8 -0.00630 -0.00197 0.00474
Mg9 0.00079 0.00300 0.00221
K1 0.00071 0.00109 -0.00018
Rb1 -0.00144 0.00019 0.00014
Rb2 0.00198 -0.00207 0.00652
Rb3 0.00093 0.00057 0.00003
Rb4 0.00003 0.00034 0.00110
Au1 0.00026 0.00047 -0.00120
Au2 -0.00092 0.00288 -0.00329
Au3 -0.00046 -0.00040 0.00090
Au4 0.00048 -0.00263 0.00043

Mg1 moved by -0.00682 -0.00431 -0.01264; energy -85063.391074
H1 -0.00712 -0.00597 -0.00778
H2 -0.00041 -0.00070 -0.00002
H3 -0.01261 0.00405 -0.00989
H4 0.00134 -0.00038 -0.00048
H5 0.00043 -0.00025 0.00127
H6 0.00278 -0.00017 0.00018
H7 -0.00607 -0.00203 -0.00848
H8 0.00038 -0.00283 0.00222
H9 -0.01357 -0.00719 -0.00430
H10 0.00178 0.00012 0.00049
H11 -0.00020 0.00048 -0.00033
H12 0.00305 0.00068 0.00099
H13 -0.00032 -0.00020 -0.00043
H14 -0.00043 -0.00036 0.00053
H15 -0.00099 -0.00056 -0.00146
H16 -0.00082 0.00374 -0.00119
H17 0.00022 0.00092 -0.00085
H18 -0.00503 -0.00275 -0.01112
H19 -0.00380 -0.00385 -0.02619
H20 0.00038 0.00127 -0.00005
H21 -0.00031 0.00038 0.00509
H22 -0.00192 -0.00095 -0.00164
H23 0.00013 -0.00060 0.00095
H24 -0.00154 0.00135 0.00210
H25 0.00357 -0.00036 0.00170
H26 0.00141 0.00106 0.00037
H27 0.00210 0.00125 0.00349
Mg1 0.07395 0.02948 0.07923
Mg2 -0.01475 0.00290 0.00380
Mg3 -0.01590 0.00325 0.00428
Mg4 -0.01243 -0.01482 -0.00820
Mg5 -0.00215 -0.00092 -0.00206
Mg6 0.01165 -0.00859 0.00176
Mg7 -0.00766 -0.00068 -0.01086
Mg8 0.00913 0.00371 -0.00572
Mg9 -0.00169 0.00080 -0.00424
K1 -0.00007 -0.00052 0.00042
Rb1 0.00094 -0.00020 -0.00123
Rb2 -0.00345 0.00294 -0.00391
Rb3 -0.00105 0.00128 0.00034
Rb4 0.00078 -0.00116 0.00201
Au1 0.00006 -0.00005 -0.00192
Au2 -0.00019 -0.00013 0.00104
Au3 -0.00019 -0.00191 -0.00006
Au4 0.00058 -0.00149 0.00012

Mg2 moved by 0.01500 0.00002 0.00000; energy -85063.390738
H1 0.01658 -0.00489 0.00069
H2 0.00035 -0.00149 -0.00014
H3 0.02697 0.01320 -0.00485
H4 0.01303 0.00359 -0.00090
H5 0.00069 -0.00015 0.00115
H6 0.02633 -0.00871 0.00309
H7 -0.00383 0.00007 -0.00031
H8 0.00047 0.00029 0.00050
H9 -0.00533 -0.00023 0.00007
H10 0.00261 -0.00116 -0.00078
H11 -0.00005 0.00150 0.00007
H12 0.01114 0.00060 0.00057
H13 -0.00161 -0.00143 -0.00171
H14 -0.00039 -0.00048 0.00078
H15 -0.00289 -0.00090 -0.00252
H16 -0.00150 0.00092 0.00066
H17 0.00018 0.00044 -0.00064
H18 -0.00287 0.00074 0.00221
H19 -0.00295 0.00018 -0.00359
H20 -0.00021 0.00024 0.00009
H21 -0.00051 -0.00011 -0.00098
H22 0.00895 -0.00117 0.00174
H23 0.00012 -0.00037 0.00076
H24 -0.00027 -0.00006 0.00045
H25 -0.00264 -0.00012 0.00325
H26 0.00047 0.00042 -0.00035
H27 0.00056 -0.00002 0.00152
Mg1 0.03490 -0.00009 -0.00027
Mg2 -0.15439 0.00011 0.00436
Mg3 0.03157 -0.00109 0.00022
Mg4 -0.00046 -0.00726 -0.01033
Mg5 -0.00082 0.00702 0.01209
Mg6 0.00446 -0.00048 0.00089
Mg7 0.00272 -0.00104 -0.00050
Mg8 0.00045 0.00097 0.00431
Mg9 -0.00225 0.00186 -0.00648
K1 0.00120 -0.00076 0.00075
Rb1 -0.00038 0.00023 0.00044
Rb2 -0.00059 0.00100 -0.00181
Rb3 0.00144 0.00196 -0.00067
Rb4 -0.00034 0.00014 0.00114
Au1 -0.00002 0.00068 -0.00170
Au2 -0.00066 0.00135 -0.00171
Au3 -0.00073 -0.00118 0.00059
Au4 0.00049 -0.00431 -0.00213

Mg2 moved by -0.01500 -0.00002 0.00000; energy -85063.390720
H1 -0.01534 0.00473 -0.00127
H2 -0.00001 -0.00072 0.00040
H3 -0.02612 -0.01007 0.00189
H4 -0.01489 -0.00449 0.00150
H5 -0.00006 -0.00022 0.00052
H6 -0.02747 0.01036 -0.00222
H7 0.00446 0.00016 -0.00030
H8 -0.00037 -0.00187 0.00194
H9 0.00534 0.00008 0.00019
H10 -0.00259 -0.00077 -0.00112
H11 -0.00086 -0.00009 -0.00101
H12 -0.01136 0.00017 -0.00030
H13 0.00135 0.00119 0.00104
H14 0.00010 -0.00004 0.00010
H15 0.00299 0.00087 0.00216
H16 0.00197 -0.00169 -0.00252
H17 0.00070 0.00052 -0.00050
H18 0.00308 -0.00150 -0.00269
H19 0.00235 0.00011 0.00319
H20 0.00027 0.00044 -0.00035
H21 -0.00121 -0.00005 0.00120
H22 -0.00921 0.00076 -0.00198
H23 -0.00013 -0.00045 -0.00042
H24 0.00078 0.00004 0.00069
H25 0.00341 0.00000 -0.00241
H26 0.00073 0.00025 -0.00025
H27 -0.00005 -0.00061 -0.00099
Mg1 -0.03390 -0.00052 0.00068
Mg2 0.15557 -0.00111 -0.00468
Mg3 -0.03370 0.00142 -0.00099
Mg4 -0.00027 0.00717 0.01344
Mg5 0.00073 -0.00640 -0.01123
Mg6 -0.00484 -0.00040 0.00088
Mg7 -0.00366 -0.00005 -0.00027
Mg8 0.00233 0.00075 -0.00525
Mg9 0.00135 0.00195 0.00449
K1 -0.00056 0.00135 -0.00050
Rb1 -0.00012 -0.00025 -0.00153
Rb2 -0.00086 -0.00016 0.00449
Rb3 -0.00157 -0.00012 0.00105
Rb4 0.00114 -0.00095 0.00198
Au1 0.00033 -0.00026 -0.00143
Au2 -0.00046 0.00140 -0.00054
Au3 0.00007 -0.00110 0.00026
Au4 0.00057 0.00018 0.00267

Mg2 moved by 0.00046 0.01499 -0.00001; energy -85063.391207
H1 -0.00595 0.01764 0.00036
H2 0.00030 -0.00128 0.00035
H3 0.01541 0.02353 -0.00580
H4 0.00506 0.01549 0.00085
H5 0.00067 -0.00026 0.00101
H6 -0.01528 0.01991 -0.00277
H7 0.00025 0.00139 -0.00038
H8 0.00031 -0.00198 0.00283
H9 0.00001 0.00126 -0.00019
H10 0.00018 -0.00261 -0.00277
H11 -0.00028 -0.00028 -0.00074
H12 0.00030 0.00955 0.00145
H13 -0.00126 -0.00105 -0.00124
H14 -0.00015 -0.00070 0.00070
H15 -0.00167 0.00206 -0.00189
H16 0.00102 -0.00103 -0.00192
H17 0.00042 0.00029 -0.00075
H18 0.00131 0.00193 -0.00152
H19 -0.00034 0.00205 -0.00069
H20 -0.00002 -0.00002 -0.00014
H21 -0.00141 -0.00063 -0.00134
H22 -0.00094 0.00550 -0.00022
H23 -0.00009 0.00017 -0.00028
H24 0.00006 0.00005 -0.00042
H25 0.00032 0.00200 0.00038
H26 0.00079 0.00083 -0.00066
H27 0.00094 -0.00041 -0.00120
Mg1 0.00125 -0.01399 0.00115
Mg2 -0.00358 -0.09096 -0.00761
Mg3 0.00152 -0.01280 -0.00042
Mg4 -0.00818 0.00769 0.01274
Mg5 0.00667 0.00791 0.01178
Mg6 0.00020 -0.00009 0.00193
Mg7 -0.00008 -0.00037 0.00109
Mg8 0.00139 -0.00002 -0.00121
Mg9 -0.00121 -0.00048 0.00083
K1 -0.00054 0.00210 -0.00071
Rb1 0.00008 -0.00030 -0.00008
Rb2 0.00000 -0.00029 -0.00109
Rb3 0.00067 0.00299 -0.00119
Rb4 0.00178 0.00426 0.00040
Au1 0.00008 0.00077 -0.00173
Au2 -0.00055 0.00236 -0.00145
Au3 -0.00034 -0.00125 0.00078
Au4 0.00090 -0.00095 0.00175

Mg2 moved by -0.00046 -0.01499 0.00001; energy -85063.391209
H1 0.00697 -0.01757 -0.00097
H2 0.00003 -0.00093 -0.00008
H3 -0.01485 -0.02098 0.00292
H4 -0.00681 -0.01629 -0.00028
H5 -0.00005 -0.00012 0.00066
H6 0.01458 -0.01895 0.00368
H7 0.00038 -0.00116 -0.00023
H8 -0.00020 0.00038 -0.00035
H9 -0.00001 -0.00139 0.00046
H10 -0.00016 0.00071 0.00092
H11 -0.00062 0.00169 -0.00021
H12 -0.00053 -0.00889 -0.00145
H13 0.00101 0.00078 0.00057
H14 -0.00014 0.00018 0.00018
H15 0.00173 -0.00212 0.00151
H16 -0.00056 0.00024 0.00005
H17 0.00046 0.00067 -0.00040
H18 -0.00107 -0.00272 0.00101
H19 -0.00019 -0.00176 0.00037
H20 0.00008 0.00070 -0.00012
H21 -0.00031 0.00045 0.00157
H22 0.00071 -0.00591 -0.00001
H23 0.00009 -0.00098 0.00060
H24 0.00044 -0.00008 0.00155
H25 0.00040 -0.00213 0.00051
H26 0.00042 -0.00014 0.00005
H27 -0.00043 -0.00022 0.00175
Mg1 -0.00139 0.01335 -0.00069
Mg2 0.00462 0.09099 0.00770
Mg3 -0.00254 0.01310 -0.00032
Mg4 0.00767 -0.00773 -0.00977
Mg5 -0.00695 -0.00723 -0.01106
Mg6 -0.00058 -0.00076 -0.00016
Mg7 -0.00086 -0.00071 -0.00192
Mg8 0.00141 0.00177 0.00020
Mg9 0.00030 0.00426 -0.00291
K1 0.00116 -0.00152 0.00095
Rb1 -0.00058 0.00028 -0.00099
Rb2 -0.00143 0.00109 0.00379
Rb3 -0.00081 -0.00113 0.00157
Rb4 -0.00092 -0.00502 0.00268
Au1 0.00024 -0.00036 -0.00141
Au2 -0.00056 0.00040 -0.00079
Au3 -0.00032 -0.00103 0.00007
Au4 0.00018 -0.00319 -0.00121

Mg2 moved by 0.00682 0.00431 0.01264; energy -85063.391103
H1 0.00715 0.00260 0.00848
H2 -0.00011 -0.00091 -0.00031
H3 0.01216 0.00894 0.00403
H4 0.00580 0.00579 0.00745
H5 0.00072 0.00141 -0.00036
H6 0.00959 0.00018 0.00770
H7 -0.00153 0.00042 0.00044
H8 -0.00010 0.00100 0.00036
H9 -0.00212 0.00024 0.00040
H10 0.00119 -0.00519 -0.00063
H11 -0.00029 0.00100 0.00026
H12 0.00502 0.00416 0.01363
H13 -0.00183 -0.00124 -0.00151
H14 -0.00061 0.00034 -0.00021
H15 -0.00321 -0.00044 -0.00119
H16 0.00045 -0.00034 -0.00090
H17 0.00041 0.00060 -0.00070
H18 0.00051 0.00015 0.00094
H19 -0.00450 0.00073 -0.00164
H20 -0.00014 0.00027 -0.00051
H21 -0.00285 -0.00149 -0.00294
H22 0.00402 0.00139 0.02548
H23 0.00082 -0.00108 -0.00016
H24 0.00045 -0.00099 -0.00516
H25 0.00070 0.00041 0.00179
H26 0.00065 0.00045 -0.00096
H27 0.00249 -0.00143 -0.00167
Mg1 0.01593 -0.00343 -0.00443
Mg2 -0.06570 -0.03194 -0.07791
Mg3 0.01459 -0.00403 -0.00408
Mg4 -0.01280 0.00855 0.00110
Mg5 0.01137 0.01456 0.01060
Mg6 0.00194 0.00090 0.00348
Mg7 0.00124 0.00014 0.00263
Mg8 0.00894 -0.00122 0.00902
Mg9 -0.01043 0.00249 0.00562
K1 0.00086 0.00011 0.00022
Rb1 0.00113 0.00010 0.00111
Rb2 -0.00345 -0.00133 0.00346
Rb3 0.00030 0.00187 -0.00078
Rb4 0.00008 0.00069 0.00077
Au1 0.00137 0.00013 -0.00081
Au2 -0.00050 0.00087 -0.00139
Au3 -0.00044 -0.00166 0.00059
Au4 0.00075 -0.00376 -0.00130

Mg2 moved by -0.00682 -0.00431 -0.01264; energy -85063.391109
H1 -0.00705 -0.00187 -0.00910
H2 0.00045 -0.00129 0.00058
H3 -0.01259 -0.00689 -0.00678
H4 -0.00703 -0.00627 -0.00685
H5 -0.00009 -0.00178 0.00202
H6 -0.00919 0.00028 -0.00658
H7 0.00216 -0.00018 -0.00105
H8 0.00020 -0.00258 0.00209
H9 0.00213 -0.00038 -0.00013
H10 -0.00118 0.00329 -0.00128
H11 -0.00062 0.00041 -0.00120
H12 -0.00526 -0.00415 -0.01521
H13 0.00158 0.00098 0.00083
H14 0.00032 -0.00086 0.00108
H15 0.00332 0.00042 0.00082
H16 0.00002 -0.00044 -0.00096
H17 0.00047 0.00036 -0.00043
H18 -0.00027 -0.00093 -0.00145
H19 0.00387 -0.00043 0.00127
H20 0.00020 0.00042 0.00025
H21 0.00112 0.00132 0.00316
H22 -0.00418 -0.00186 -0.02326
H23 -0.00082 0.00026 0.00049
H24 0.00005 0.00097 0.00631
H25 0.00001 -0.00054 -0.00089
H26 0.00055 0.00023 0.00036
H27 -0.00198 0.00081 0.00222
Mg1 -0.01583 0.00276 0.00471
Mg2 0.06721 0.03303 0.07658
Mg3 -0.01584 0.00434 0.00348
Mg4 0.01218 -0.00858 0.00203
Mg5 -0.01167 -0.01420 -0.00993
Mg6 -0.00236 -0.00178 -0.00171
Mg7 -0.00213 -0.00123 -0.00342
Mg8 -0.00615 0.00292 -0.00987
Mg9 0.00948 0.00130 -0.00762
K1 -0.00022 0.00048 0.00002
Rb1 -0.00164 -0.00011 -0.00220
Rb2 0.00203 0.00216 -0.00078
Rb3 -0.00042 -0.00001 0.00116
Rb4 0.00073 -0.00151 0.00234
Au1 -0.00105 0.00029 -0.00232
Au2 -0.00062 0.00190 -0.00086
Au3 -0.00022 -0.00061 0.00026
Au4 0.00033 -0.00040 0.00183

Mg3 moved by 0.01500 0.00002 0.00000; energy -85063.390655
H1 -0.00383 0.00030 -0.00034
H2 0.00003 -0.00097 0.00009
H3 -0.00504 0.00095 -0.00119
H4 0.01595 -0.00589 0.00176
H5 0.00040 0.00037 0.00013
H6 0.03232 0.01402 -0.00256
H7 0.01566 0.00486 -0.00198
H8 -0.00007 -0.00179 0.00237
H9 0.03099 -0.01271 0.00400
H10 -0.00128 0.00039 0.00045
H11 -0.00051 -0.00023 -0.00106
H12 -0.00312 0.00128 0.00232
H13 0.00253 -0.00016 -0.00031
H14 -0.00031 0.00048 -0.00041
H15 0.01073 0.00021 0.00026
H16 -0.00111 -0.00167 -0.00232
H17 0.00045 0.00142 0.00002
H18 -0.00239 -0.00121 -0.00253
H19 -0.00333 -0.00003 0.00262
H20 0.00020 0.00057 -0.00002
H21 -0.00043 -0.00030 0.00105
H22 -0.00303 0.00011 -0.00250
H23 0.00006 -0.00056 -0.00055
H24 0.00061 -0.00005 -0.00059
H25 0.01015 0.00047 -0.00004
H26 0.00073 0.00030 0.00034
H27 -0.00030 -0.00035 0.00032
Mg1 0.03357 -0.00157 0.00050
Mg2 0.03372 0.00087 -0.00045
Mg3 -0.16426 -0.00022 -0.00161
Mg4 0.00412 -0.00018 0.00155
Mg5 -0.00042 -0.00672 -0.01108
Mg6 -0.00070 0.00624 0.01193
Mg7 -0.00165 0.00027 -0.00440
Mg8 0.00399 0.00104 -0.00054
Mg9 -0.00164 0.00125 0.00387
K1 -0.00222 0.00059 0.00005
Rb1 -0.00019 -0.00001 -0.00077
Rb2 -0.00014 0.00047 0.00129
Rb3 -0.00292 0.00115 0.00009
Rb4 0.00231 -0.00064 0.00154
Au1 0.00049 -0.00063 -0.00107
Au2 -0.00066 0.00165 -0.00075
Au3 -0.00028 -0.00343 -0.00224
Au4 0.00083 0.00006 0.00276

Mg3 moved by -0.01500 -0.00002 0.00000; energy -85063.390672
H1 0.00407 0.00036 -0.00026
H2 0.00031 -0.00123 0.00017
H3 0.00450 0.00100 -0.00139
H4 -0.01593 0.00493 -0.00114
H5 0.00022 -0.00074 0.00154
H6 -0.03047 -0.01219 0.00345
H7 -0.01600 -0.00544 0.00139
H8 0.00017 0.00021 0.00008
H9 -0.03248 0.01390 -0.00400
H10 0.00130 -0.00230 -0.00236
H11 -0.00040 0.00164 0.00013
H12 0.00286 -0.00056 -0.00226
H13 -0.00279 -0.00011 -0.00035
H14 0.00002 -0.00100 0.00129
H15 -0.01066 -0.00019 -0.00042
H16 0.00157 0.00091 0.00046
H17 0.00043 -0.00046 -0.00116
H18 0.00265 0.00045 0.00205
H19 0.00282 0.00032 -0.00300
H20 -0.00014 0.00012 -0.00024
H21 -0.00129 0.00013 -0.00083
H22 0.00277 -0.00050 0.00252
H23 -0.00007 -0.00026 0.00088
H24 -0.00010 0.00002 0.00169
H25 -0.00942 -0.00059 0.00067
H26 0.00047 0.00039 -0.00094
H27 0.00081 -0.00026 0.00024
Mg1 -0.03462 0.00096 -0.00006
Mg2 -0.03155 -0.00114 -0.00064
Mg3 0.16313 -0.00055 0.00134
Mg4 -0.00483 0.00015 0.00160
Mg5 0.00031 0.00733 0.01193
Mg6 0.00033 -0.00718 -0.01019
Mg7 0.00074 -0.00136 0.00363
Mg8 -0.00117 0.00067 -0.00041
Mg9 0.00067 0.00256 -0.00586
K1 0.00286 -0.00002 0.00020
Rb1 -0.00032 0.00000 -0.00032
Rb2 -0.00130 0.00036 0.00139
Rb3 0.00279 0.00074 0.00027
Rb4 -0.00150 -0.00018 0.00157
Au1 -0.00016 0.00105 -0.00207
Au2 -0.00046 0.00111 -0.00149
Au3 -0.00038 0.00115 0.00309
Au4 0.00023 -0.00419 -0.00221

Mg3 moved by 0.00046 0.01499 -0.00001; energy -85063.391069
H1 -0.00007 0.00174 -0.00032
H2 0.00014 -0.00128 0.00012
H3 -0.00039 0.00267 -0.00120
H4 -0.00635 0.01742 0.00058
H5 0.00044 -0.00074 0.00131
H6 0.01935 0.02427 -0.00374
H7 0.00715 0.01733 -0.00024
H8 -0.00018 -0.00176 0.00220
H9 -0.01799 0.02334 -0.00501
H10 0.00096 -0.00150 -0.00188
H11 -0.00055 -0.00014 -0.00087
H12 0.00147 0.00240 -0.00140
H13 -0.00008 -0.00202 -0.00198
H14 0.00006 -0.00101 0.00108
H15 0.00026 0.00967 0.00131
H16 -0.00073 -0.00116 -0.00188
H17 0.00046 -0.00024 -0.00102
H18 -0.00164 0.00154 -0.00172
H19 0.00007 0.00188 -0.00066
H20 -0.00007 0.00027 -0.00010
H21 -0.00016 -0.00048 -0.00148
H22 -0.00064 0.00164 -0.00065
H23 -0.00016 -0.00004 -0.00036
H24 -0.00018 -0.00033 -0.00095
H25 0.00123 0.00625 -0.00136
H26 0.00071 0.00099 -0.00085
H27 0.00011 -0.00004 -0.00048
Mg1 0.00187 -0.01342 0.00059
Mg2 0.00030 -0.01303 -0.00043
Mg3 -0.00540 -0.10953 -0.00001
Mg4 -0.00035 0.00045 0.00254
Mg5 -0.00657 0.00766 0.01100
Mg6 0.00603 0.00715 0.01133
Mg7 -0.00048 -0.00206 0.00093
Mg8 0.00121 0.00129 0.00047
Mg9 -0.00034 0.00006 0.00110
K1 0.00075 0.00837 -0.00316
Rb1 -0.00032 -0.00083 -0.00116
Rb2 -0.00070 0.00002 0.00121
Rb3 0.00046 0.00965 -0.00496
Rb4 0.00029 0.00145 0.00088
Au1 0.00030 0.00095 -0.00190
Au2 -0.00071 0.00191 -0.00123
Au3 -0.00031 0.00003 0.00231
Au4 0.00077 -0.00078 0.00207

Mg3 moved by -0.00046 -0.01499 0.00001; energy -85063.391064
H1 0.00031 -0.00109 -0.00027
H2 0.00019 -0.00093 0.00015
H3 -0.00015 -0.00069 -0.00138
H4 0.00624 -0.01820 0.00000
H5 0.00019 0.00036 0.00036
H6 -0.01780 -0.02312 0.00463
H7 -0.00743 -0.01782 -0.00039
H8 0.00027 0.00017 0.00025
H9 0.01690 -0.02293 0.00507
H10 -0.00094 -0.00042 -0.00003
H11 -0.00036 0.00156 -0.00008
H12 -0.00169 -0.00172 0.00144
H13 -0.00018 0.00178 0.00137
H14 -0.00035 0.00049 -0.00020
H15 -0.00020 -0.00975 -0.00175
H16 0.00120 0.00037 0.00002
H17 0.00043 0.00121 -0.00012
H18 0.00187 -0.00233 0.00122
H19 -0.00062 -0.00159 0.00034
H20 0.00013 0.00041 -0.00016
H21 -0.00156 0.00031 0.00171
H22 0.00041 -0.00204 0.00072
H23 0.00016 -0.00078 0.00068
H24 0.00070 0.00030 0.00207
H25 -0.00050 -0.00636 0.00203
H26 0.00049 -0.00030 0.00024
H27 0.00040 -0.00058 0.00105
Mg1 -0.00174 0.01279 -0.00013
Mg2 0.00076 0.01273 -0.00066
Mg3 0.00418 0.11011 0.00023
Mg4 -0.00037 -0.00042 0.00061
Mg5 0.00665 -0.00698 -0.01025
Mg6 -0.00659 -0.00806 -0.00971
Mg7 -0.00043 0.00096 -0.00178
Mg8 0.00161 0.00045 -0.00147
Mg9 -0.00062 0.00373 -0.00318
K1 -0.00010 -0.00763 0.00331
Rb1 -0.00019 0.00080 0.00008
Rb2 -0.00074 0.00080 0.00150
Rb3 -0.00060 -0.00793 0.00545
Rb4 0.00052 -0.00227 0.00223
Au1 0.00003 -0.00053 -0.00123
Au2 -0.00040 0.00084 -0.00100
Au3 -0.00033 -0.00232 -0.00147
Au4 0.00028 -0.00335 -0.00152

Mg3 moved by 0.00682 0.00431 0.01264; energy -85063.391128
H1 -0.00176 0.00074 0.00041
H2 0.00013 -0.00097 -0.00028
H3 -0.00254 0.00162 -0.00085
H4 0.00634 0.00225 0.00886
H5 -0.00035 0.00132 -0.00050
H6 0.01849 0.01136 0.00499
H7 0.00782 0.00709 0.00678
H8 0.00033 -0.00043 0.00172
H9 0.01179 -0.00197 0.00759
H10 0.00039 -0.00085 -0.00093
H11 -0.00031 0.00033 -0.00032
H12 0.00054 0.00075 0.00112
H13 0.00111 -0.00399 0.00029
H14 -0.00029 0.00062 -0.00054
H15 0.00453 0.00358 0.01335
H16 -0.00128 -0.00154 -0.00208
H17 0.00025 0.00107 0.00024
H18 -0.00322 -0.00080 -0.00113
H19 0.00005 0.00048 0.00101
H20 0.00095 0.00117 -0.00086
H21 0.00114 -0.00186 -0.00229
H22 -0.00292 0.00046 -0.00123
H23 -0.00048 -0.00091 -0.00044
H24 -0.00089 -0.00147 -0.00226
H25 0.00505 0.00092 0.01809
H26 0.00127 -0.00034 -0.00038
H27 0.00001 -0.00173 -0.00486
Mg1 0.01522 -0.00464 -0.00395
Mg2 0.01564 -0.00346 -0.00459
Mg3 -0.07615 -0.03086 -0.06840
Mg4 0.00166 0.00113 0.00405
Mg5 -0.01188 0.00882 0.00000
Mg6 0.01066 0.01375 0.00976
Mg7 -0.00967 0.00056 0.00589
Mg8 0.00257 0.00174 0.00149
Mg9 0.00795 0.00226 0.00953
K1 -0.00080 0.00000 -0.00111
Rb1 -0.00046 -0.00126 0.00220
Rb2 -0.00043 0.00032 0.00177
Rb3 -0.00141 -0.00112 -0.00123
Rb4 0.00118 -0.00004 0.00144
Au1 -0.00019 -0.00038 -0.00032
Au2 -0.00039 0.00094 -0.00136
Au3 0.00025 -0.00290 -0.00164
Au4 0.00010 -0.00174 0.00098

Mg3 moved by -0.00682 -0.00431 -0.01264; energy -85063.391141
H1 0.00201 -0.00009 -0.00100
H2 0.00020 -0.00124 0.00054
H3 0.00201 0.00035 -0.00173
H4 -0.00740 -0.00231 -0.00829
H5 0.00097 -0.00168 0.00216
H6 -0.01776 -0.01054 -0.00421
H7 -0.00751 -0.00718 -0.00736
H8 -0.00023 -0.00115 0.00072
H9 -0.01168 0.00184 -0.00721
H10 -0.00037 -0.00106 -0.00098
H11 -0.00059 0.00108 -0.00061
H12 -0.00076 -0.00006 -0.00109
H13 -0.00137 0.00374 -0.00095
H14 0.00000 -0.00114 0.00142
H15 -0.00449 -0.00434 -0.01532
H16 0.00174 0.00077 0.00022
H17 0.00063 -0.00011 -0.00137
H18 0.00351 0.00005 0.00064
H19 -0.00061 -0.00019 -0.00134
H20 -0.00089 -0.00047 0.00060
H21 -0.00287 0.00170 0.00252
H22 0.00264 -0.00084 0.00127
H23 0.00047 0.00009 0.00076
H24 0.00140 0.00145 0.00337
H25 -0.00433 -0.00116 -0.01562
H26 -0.00006 0.00102 -0.00022
H27 0.00050 0.00112 0.00543
Mg1 -0.01532 0.00403 0.00457
Mg2 -0.01435 0.00315 0.00333
Mg3 0.07503 0.03228 0.06791
Mg4 -0.00240 -0.00114 -0.00090
Mg5 0.01186 -0.00815 0.00088
Mg6 -0.01123 -0.01495 -0.00819
Mg7 0.00872 -0.00167 -0.00667
Mg8 0.00027 -0.00002 -0.00246
Mg9 -0.00888 0.00152 -0.01137
K1 0.00144 0.00057 0.00137
Rb1 -0.00003 0.00125 -0.00331
Rb2 -0.00102 0.00051 0.00092
Rb3 0.00127 0.00300 0.00159
Rb4 -0.00037 -0.00078 0.00167
Au1 0.00052 0.00080 -0.00281
Au2 -0.00072 0.00180 -0.00087
Au3 -0.00091 0.00059 0.00247
Au4 0.00095 -0.00242 -0.00044

Mg4 moved by 0.01500 0.00002 0.00000; energy -85063.390660
H1 0.01134 0.00048 -0.00031
H2 -0.00009 -0.00094 0.00015
H3 0.00239 0.00100 -0.00127
H4 -0.00369 0.00110 0.00258
H5 0.00035 -0.00019 0.00137
H6 -0.00108 0.00166 0.00186
H7 -0.00274 -0.00103 -0.00263
H8 0.00002 -0.00047 0.00092
H9 -0.00126 -0.00135 -0.00111
H10 0.03281 0.01423 -0.00332
H11 -0.00063 0.00019 0.00030
H12 0.01180 -0.00154 0.00145
H13 -0.00558 -0.00012 -0.00020
H14 -0.00020 -0.00010 0.00078
H15 -0.00429 -0.00008 -0.00033
H16 0.03212 -0.01507 0.00205
H17 0.00028 0.00102 -0.00131
H18 0.01481 0.00342 -0.00216
H19 0.00028 0.00018 -0.00121
H20 0.00008 0.00025 -0.00111
H21 -0.00381 -0.00044 -0.00252
H22 0.00032 -0.00027 0.00105
H23 0.00017 -0.00077 0.00094
H24 -0.00250 0.00051 0.00305
H25 -0.00033 -0.00001 0.00048
H26 0.00080 0.00069 -0.00094
H27 0.01006 -0.00042 -0.00002
Mg1 -0.00034 0.00739 0.01204
Mg2 0.00051 -0.00802 -0.01257
Mg3 0.00391 0.00003 -0.00033
Mg4 -0.16384 -0.00229 0.00165
Mg5 0.03265 0.00095 0.00117
Mg6 0.03534 -0.00166 0.00032
Mg7 -0.00190 -0.00076 0.00447
Mg8 0.00421 0.00090 -0.00050
Mg9 -0.00159 0.00194 -0.00519
K1 0.00210 0.00016 0.00009
Rb1 0.00125 -0.00017 -0.00035
Rb2 -0.00349 0.00053 0.00153
Rb3 0.00103 0.00108 0.00037
Rb4 -0.00218 0.00009 0.00144
Au1 0.00044 0.00004 -0.00231
Au2 -0.00008 0.00104 -0.00103
Au3 -0.00008 -0.00155 0.00114
Au4 0.00063 -0.00159 -0.00046

Mg4 moved by -0.01500 -0.00002 0.00000; energy -85063.390670
H1 -0.01109 0.00006 -0.00053
H2 0.00042 -0.00127 0.00012
H3 -0.00293 0.00098 -0.00132
H4 0.00282 -0.00128 -0.00199
H5 0.00028 -0.00018 0.00030
H6 0.00135 -0.00119 -0.00083
H7 0.00333 0.00123 0.00201
H8 0.00008 -0.00111 0.00153
H9 0.00127 0.00120 0.00137
H10 -0.03456 -0.01760 0.00161
H11 -0.00028 0.00122 -0.00124
H12 -0.01286 0.00289 -0.00145
H13 0.00531 -0.00012 -0.00047
H14 -0.00009 -0.00042 0.00009
H15 0.00436 0.00003 -0.00002
H16 -0.03011 0.01296 -0.00368
H17 0.00060 -0.00006 0.00017
H18 -0.01364 -0.00346 0.00161
H19 -0.00083 0.00011 0.00088
H20 -0.00003 0.00043 0.00085
H21 0.00212 0.00029 0.00278
H22 -0.00056 -0.00012 -0.00098
H23 -0.00018 -0.00005 -0.00061
H24 0.00299 -0.00052 -0.00191
H25 0.00105 -0.00012 0.00038
H26 0.00040 -0.00001 0.00034
H27 -0.00955 -0.00018 0.00084
Mg1 0.00032 -0.00792 -0.01151
Mg2 0.00069 0.00784 0.01154
Mg3 -0.00505 0.00029 -0.00040
Mg4 0.16318 0.00369 0.00115
Mg5 -0.03373 -0.00029 -0.00028
Mg6 -0.03467 0.00075 0.00145
Mg7 0.00098 -0.00035 -0.00534
Mg8 -0.00139 0.00080 -0.00051
Mg9 0.00063 0.00185 0.00309
K1 -0.00146 0.00044 0.00015
Rb1 -0.00175 0.00016 -0.00075
Rb2 0.00205 0.00026 0.00118
Rb3 -0.00116 0.00077 0.00001
Rb4 0.00299 -0.00086 0.00166
Au1 -0.00011 0.00039 -0.00082
Au2 -0.00103 0.00173 -0.00120
Au3 -0.00059 -0.00072 -0.00029
Au4 0.00043 -0.00252 0.00102

Mg4 moved by 0.00046 0.01499 -0.00001; energy -85063.391043
H1 0.00047 0.01057 0.00362
H2 0.00007 -0.00124 0.00039
H3 -0.00026 -0.00105 -0.00296
H4 0.00102 0.00213 -0.00102
H5 0.00044 -0.00002 0.00063
H6 0.00100 -0.00028 -0.00055
H7 -0.00133 0.00218 -0.00163
H8 0.00017 -0.00166 0.00113
H9 -0.00090 -0.00068 -0.00085
H10 0.01898 0.02358 -0.00435
H11 -0.00069 0.00002 0.00010
H12 -0.00369 0.01593 -0.00001
H13 -0.00030 0.00161 -0.00041
H14 -0.00019 -0.00091 0.00031
H15 -0.00032 0.00129 -0.00049
H16 -0.01548 0.02335 -0.00451
H17 0.00070 -0.00022 0.00003
H18 0.00621 0.01659 -0.00045
H19 -0.00096 0.00005 -0.00200
H20 -0.00016 -0.00007 -0.00049
H21 -0.00112 0.00180 -0.00053
H22 0.00062 -0.00046 -0.00182
H23 0.00007 -0.00063 0.00063
H24 0.00092 0.00164 -0.00063
H25 0.00040 0.00005 -0.00099
H26 0.00053 0.00011 0.00013
H27 0.00051 0.00574 0.00070
Mg1 0.00724 0.00785 0.01147
Mg2 -0.00672 0.00756 0.01051
Mg3 -0.00060 0.00057 0.00091
Mg4 -0.00828 -0.11285 -0.00551
Mg5 0.00020 -0.01268 0.00102
Mg6 0.00097 -0.01374 0.00182
Mg7 0.00098 -0.00181 0.00330
Mg8 0.00147 0.00033 0.00209
Mg9 -0.00189 0.00086 0.00176
K1 0.00021 0.00197 -0.00010
Rb1 -0.00045 0.00093 -0.00174
Rb2 -0.00060 0.00845 -0.00384
Rb3 -0.00022 0.00057 -0.00056
Rb4 0.00097 0.01188 -0.00179
Au1 0.00011 -0.00001 -0.00150
Au2 -0.00034 0.00239 -0.00225
Au3 -0.00017 -0.00036 0.00028
Au4 0.00041 -0.00130 0.00012

Mg4 moved by -0.00046 -0.01499 0.00001; energy -85063.391045
H1 -0.00022 -0.00990 -0.00409
H2 0.00027 -0.00097 -0.00013
H3 -0.00027 0.00302 0.00032
H4 -0.00194 -0.00228 0.00163
H5 0.00019 -0.00035 0.00104
H6 -0.00071 0.00078 0.00159
H7 0.00196 -0.00194 0.00103
H8 -0.00006 0.00007 0.00133
H9 0.00090 0.00055 0.00111
H10 -0.02024 -0.02608 0.00259
H11 -0.00021 0.00138 -0.00105
H12 0.00278 -0.01465 0.00005
H13 0.00004 -0.00187 -0.00026
H14 -0.00010 0.00040 0.00057
H15 0.00039 -0.00134 0.00012
H16 0.01703 -0.02467 0.00282
H17 0.00018 0.00118 -0.00118
H18 -0.00514 -0.01669 -0.00007
H19 0.00041 0.00024 0.00165
H20 0.00023 0.00077 0.00023
H21 -0.00061 -0.00196 0.00074
H22 -0.00085 0.00008 0.00187
H23 -0.00008 -0.00018 -0.00030
H24 -0.00040 -0.00167 0.00173
H25 0.00032 -0.00018 0.00186
H26 0.00068 0.00058 -0.00073
H27 0.00000 -0.00633 0.00006
Mg1 -0.00705 -0.00844 -0.01082
Mg2 0.00771 -0.00782 -0.01143
Mg3 -0.00054 -0.00030 -0.00165
Mg4 0.00760 0.11262 0.00770
Mg5 -0.00017 0.01338 -0.00010
Mg6 -0.00148 0.01286 -0.00004
Mg7 -0.00190 0.00074 -0.00410
Mg8 0.00134 0.00141 -0.00307
Mg9 0.00094 0.00296 -0.00379
K1 0.00043 -0.00137 0.00035
Rb1 -0.00005 -0.00095 0.00066
Rb2 -0.00084 -0.00750 0.00641
Rb3 0.00009 0.00129 0.00092
Rb4 -0.00017 -0.01293 0.00499
Au1 0.00019 0.00045 -0.00163
Au2 -0.00077 0.00036 0.00003
Au3 -0.00050 -0.00191 0.00058
Au4 0.00066 -0.00281 0.00044

Mg4 moved by 0.00682 0.00431 0.01264; energy -85063.391095
H1 0.00501 0.00775 0.02003
H2 -0.00025 -0.00146 0.00015
H3 0.00092 -0.00304 -0.00053
H4 0.00005 0.00040 0.00141
H5 0.00072 -0.00072 0.00076
H6 0.00046 0.00034 0.00057
H7 -0.00313 -0.00052 -0.00120
H8 -0.00017 -0.00086 0.00153
H9 -0.00140 -0.00119 -0.00088
H10 0.01861 0.01073 0.00428
H11 -0.00060 0.00077 -0.00082
H12 0.00606 0.00296 0.00894
H13 -0.00255 0.00044 -0.00001
H14 -0.00032 -0.00022 0.00085
H15 -0.00205 0.00019 0.00034
H16 0.01179 -0.00230 0.00681
H17 0.00038 0.00114 -0.00170
H18 0.00633 0.00543 0.00709
H19 -0.00195 -0.00099 -0.00339
H20 -0.00114 -0.00075 -0.00050
H21 -0.00347 0.00000 -0.00123
H22 0.00212 -0.00174 -0.00243
H23 0.00068 0.00048 -0.00060
H24 0.00077 0.00028 0.00136
H25 -0.00012 -0.00109 -0.00498
H26 0.00026 0.00172 -0.00193
H27 0.00480 0.00186 0.01781
Mg1 0.01180 0.01505 0.00997
Mg2 -0.01159 0.00835 -0.00115
Mg3 0.00142 0.00103 0.00223
Mg4 -0.07526 -0.03986 -0.07315
Mg5 0.01543 -0.00264 -0.00292
Mg6 0.01497 -0.00433 -0.00361
Mg7 0.00815 0.00070 0.01008
Mg8 0.00280 0.00150 0.00405
Mg9 -0.01000 0.00309 0.00521
K1 0.00104 0.00060 0.00007
Rb1 0.00035 0.00014 -0.00065
Rb2 -0.00195 -0.00207 0.00034
Rb3 0.00057 0.00084 0.00058
Rb4 -0.00067 0.00017 -0.00076
Au1 0.00068 -0.00042 -0.00236
Au2 -0.00005 0.00157 -0.00257
Au3 -0.00068 -0.00146 0.00194
Au4 0.00117 -0.00185 0.00095

Mg4 moved by -0.00682 -0.00431 -0.01264; energy -85063.391063
H1 -0.00478 -0.00620 -0.01875
H2 0.00059 -0.00074 0.00011
H3 -0.00145 0.00499 -0.00205
H4 -0.00098 -0.00056 -0.00079
H5 -0.00010 0.00035 0.00091
H6 -0.00019 0.00015 0.00047
H7 0.00370 0.00073 0.00060
H8 0.00027 -0.00072 0.00091
H9 0.00141 0.00105 0.00115
H10 -0.01900 -0.01293 -0.00591
H11 -0.00031 0.00063 -0.00012
H12 -0.00619 -0.00233 -0.00885
H13 0.00229 -0.00069 -0.00066
H14 0.00003 -0.00029 0.00002
H15 0.00211 -0.00024 -0.00070
H16 -0.01144 0.00153 -0.00880
H17 0.00049 -0.00018 0.00056
H18 -0.00587 -0.00598 -0.00759
H19 0.00141 0.00128 0.00307
H20 0.00122 0.00146 0.00024
H21 0.00180 -0.00016 0.00147
H22 -0.00235 0.00135 0.00248
H23 -0.00069 -0.00131 0.00093
H24 -0.00025 -0.00031 -0.00025
H25 0.00084 0.00095 0.00585
H26 0.00095 -0.00104 0.00134
H27 -0.00424 -0.00261 -0.01903
Mg1 -0.01162 -0.01531 -0.00927
Mg2 0.01270 -0.00861 0.00009
Mg3 -0.00252 -0.00073 -0.00296
Mg4 0.07464 0.03880 0.07594
Mg5 -0.01565 0.00337 0.00399
Mg6 -0.01528 0.00343 0.00523
Mg7 -0.00911 -0.00180 -0.01112
Mg8 -0.00001 0.00023 -0.00506
Mg9 0.00907 0.00071 -0.00730
K1 -0.00040 -0.00001 0.00017
Rb1 -0.00085 -0.00016 -0.00043
Rb2 0.00052 0.00288 0.00238
Rb3 -0.00069 0.00101 -0.00020
Rb4 0.00147 -0.00094 0.00386
Au1 -0.00036 0.00085 -0.00077
Au2 -0.00107 0.00118 0.00035
Au3 0.00001 -0.00080 -0.00110
Au4 -0.00011 -0.00227 -0.00041

Mg5 moved by 0.01500 0.00002 0.00000; energy -85063.390708
H1 -0.00297 -0.00081 -0.00266
H2 0.00037 -0.00154 -0.00069
H3 -0.00184 -0.00022 -0.00266
H4 0.01073 0.00002 0.00022
H5 0.00028 -0.00010 0.00071
H6 0.00233 0.00010 0.00065
H7 -0.00255 0.00130 0.00200
H8 0.00053 -0.00099 0.00170
H9 -0.00157 0.00127 0.00168
H10 0.03450 -0.01711 0.00263
H11 -0.00007 0.00080 -0.00060
H12 0.01369 0.00357 -0.00107
H13 0.02612 0.01034 -0.00360
H14 -0.00041 -0.00015 0.00033
H15 0.01292 -0.00176 0.00104
H16 -0.00512 -0.00029 -0.00097
H17 0.00018 0.00022 -0.00011
H18 -0.00408 -0.00045 -0.00007
H19 -0.00103 0.00004 -0.00029
H20 0.00025 0.00092 0.00079
H21 0.00852 0.00003 0.00254
H22 0.00021 -0.00038 -0.00132
H23 -0.00038 -0.00032 0.00005
H24 -0.00193 -0.00035 -0.00259
H25 0.00081 0.00013 0.00164
H26 0.00092 0.00021 0.00016
H27 -0.00304 0.00010 0.00321
Mg1 0.00477 -0.00051 0.00021
Mg2 -0.00019 0.00676 0.01125
Mg3 -0.00093 -0.00641 -0.01196
Mg4 0.03333 -0.00088 0.00242
Mg5 -0.15780 0.00465 0.00155
Mg6 0.03300 0.00032 0.00046
Mg7 -0.00184 -0.00083 -0.00668
Mg8 0.00010 0.00161 0.00390
Mg9 0.00278 0.00154 -0.00122
K1 -0.00040 0.00112 -0.00014
Rb1 -0.00110 -0.00112 0.00074
Rb2 0.00044 0.00134 0.00019
Rb3 -0.00004 0.00138 -0.00260
Rb4 0.00120 -0.00139 0.00188
Au1 -0.00020 0.00006 -0.00140
Au2 -0.00063 0.00099 -0.00152
Au3 -0.00051 -0.00098 -0.00016
Au4 0.00061 -0.00223 0.00036

Mg5 moved by -0.01500 -0.00002 0.00000; energy -85063.390711
H1 0.00318 0.00144 0.00206
H2 -0.00004 -0.00066 0.00095
H3 0.00130 0.00218 0.00008
H4 -0.01165 -0.00027 0.00015
H5 0.00034 -0.00027 0.00096
H6 -0.00205 0.00040 0.00038
H7 0.00321 -0.00108 -0.00262
H8 -0.00043 -0.00059 0.00075
H9 0.00157 -0.00142 -0.00142
H10 -0.03281 0.01378 -0.00425
H11 -0.00083 0.00060 -0.00033
H12 -0.01305 -0.00219 0.00111
H13 -0.02776 -0.01175 0.00331
H14 0.00011 -0.00036 0.00054
H15 -0.01373 0.00239 -0.00144
H16 0.00558 -0.00047 -0.00090
H17 0.00069 0.00074 -0.00103
H18 0.00431 -0.00033 -0.00041
H19 0.00049 0.00024 -0.00007
H20 -0.00019 -0.00023 -0.00106
H21 -0.01021 -0.00019 -0.00204
H22 -0.00044 -0.00001 0.00139
H23 0.00038 -0.00051 0.00029
H24 0.00248 0.00034 0.00376
H25 -0.00008 -0.00025 -0.00075
H26 0.00028 0.00047 -0.00076
H27 0.00350 -0.00072 -0.00262
Mg1 -0.00477 -0.00011 0.00026
Mg2 0.00136 -0.00696 -0.01228
Mg3 -0.00020 0.00679 0.01128
Mg4 -0.03306 0.00083 0.00079
Mg5 0.15736 -0.00274 -0.00151
Mg6 -0.03437 -0.00124 0.00137
Mg7 0.00086 -0.00027 0.00580
Mg8 0.00275 0.00010 -0.00491
Mg9 -0.00373 0.00225 -0.00087
K1 0.00104 -0.00052 0.00038
Rb1 0.00061 0.00110 -0.00183
Rb2 -0.00188 -0.00051 0.00250
Rb3 -0.00009 0.00046 0.00298
Rb4 -0.00039 0.00058 0.00123
Au1 0.00052 0.00037 -0.00173
Au2 -0.00048 0.00177 -0.00070
Au3 -0.00015 -0.00129 0.00101
Au4 0.00046 -0.00189 0.00019

Mg5 moved by 0.00046 0.01499 -0.00001; energy -85063.391184
H1 -0.00144 0.00240 -0.00189
H2 0.00013 -0.00130 -0.00018
H3 -0.00139 0.00020 -0.00233
H4 0.00004 0.00946 0.00301
H5 0.00028 0.00010 0.00062
H6 0.00019 -0.00131 -0.00128
H7 0.00157 0.00244 -0.00148
H8 -0.00001 -0.00183 0.00127
H9 0.00090 -0.00056 -0.00103
H10 -0.01839 0.02263 -0.00476
H11 -0.00056 -0.00050 0.00057
H12 0.00537 0.01672 0.00027
H13 0.01431 0.02152 -0.00464
H14 -0.00026 -0.00053 0.00031
H15 -0.00407 0.01541 -0.00003
H16 0.00006 0.00105 -0.00123
H17 0.00040 -0.00006 -0.00012
H18 0.00027 0.00094 -0.00054
H19 -0.00035 0.00062 -0.00201
H20 0.00004 0.00021 -0.00035
H21 -0.00044 0.00584 -0.00079
H22 -0.00066 -0.00034 -0.00166
H23 -0.00017 -0.00098 0.00062
H24 -0.00050 0.00188 -0.00075
H25 0.00112 -0.00009 -0.00122
H26 0.00080 0.00018 0.00003
H27 0.00053 0.00152 -0.00035
Mg1 0.00023 0.00003 0.00156
Mg2 0.00734 0.00745 0.01083
Mg3 -0.00769 0.00750 0.01064
Mg4 0.00124 -0.01309 0.00215
Mg5 -0.00118 -0.09472 -0.00600
Mg6 0.00119 -0.01410 0.00207
Mg7 -0.00165 -0.00243 0.00310
Mg8 0.00249 -0.00033 0.00407
Mg9 -0.00021 0.00226 0.00079
K1 0.00157 0.00460 -0.00038
Rb1 -0.00150 0.00282 -0.00387
Rb2 0.00011 0.00200 0.00012
Rb3 0.00055 0.00016 -0.00237
Rb4 -0.00062 0.00180 0.00098
Au1 0.00034 -0.00009 -0.00158
Au2 -0.00033 0.00224 -0.00246
Au3 -0.00053 -0.00062 0.00032
Au4 0.00092 -0.00106 -0.00002

Mg5 moved by -0.00046 -0.01499 0.00001; energy -85063.391175
H1 0.00169 -0.00173 0.00130
H2 0.00020 -0.00091 0.00045
H3 0.00085 0.00178 -0.00024
H4 -0.00095 -0.00959 -0.00232
H5 0.00035 -0.00047 0.00106
H6 0.00009 0.00180 0.00226
H7 -0.00095 -0.00220 0.00089
H8 0.00011 0.00023 0.00119
H9 -0.00089 0.00044 0.00129
H10 0.01950 -0.02499 0.00304
H11 -0.00034 0.00192 -0.00154
H12 -0.00478 -0.01535 -0.00020
H13 -0.01567 -0.02237 0.00427
H14 -0.00003 0.00001 0.00057
H15 0.00347 -0.01490 -0.00033
H16 0.00040 -0.00183 -0.00063
H17 0.00047 0.00102 -0.00102
H18 -0.00003 -0.00171 0.00005
H19 -0.00019 -0.00034 0.00166
H20 0.00002 0.00047 0.00009
H21 -0.00128 -0.00598 0.00127
H22 0.00043 -0.00005 0.00171
H23 0.00017 0.00017 -0.00030
H24 0.00100 -0.00191 0.00186
H25 -0.00039 -0.00004 0.00211
H26 0.00041 0.00051 -0.00063
H27 -0.00001 -0.00214 0.00088
Mg1 -0.00024 -0.00069 -0.00109
Mg2 -0.00599 -0.00770 -0.01174
Mg3 0.00638 -0.00717 -0.01120
Mg4 -0.00208 0.01307 0.00100
Mg5 0.00102 0.09502 0.00572
Mg6 -0.00146 0.01323 -0.00029
Mg7 0.00070 0.00139 -0.00389
Mg8 0.00032 0.00212 -0.00507
Mg9 -0.00073 0.00154 -0.00283
K1 -0.00098 -0.00406 0.00063
Rb1 0.00096 -0.00282 0.00273
Rb2 -0.00153 -0.00118 0.00258
Rb3 -0.00068 0.00171 0.00275
Rb4 0.00147 -0.00262 0.00214
Au1 -0.00002 0.00051 -0.00156
Au2 -0.00079 0.00054 0.00026
Au3 -0.00013 -0.00166 0.00053
Au4 0.00014 -0.00307 0.00058

Mg5 moved by 0.00682 0.00431 0.01264; energy -85063.391094
H1 -0.00324 -0.00027 -0.00152
H2 -0.00037 -0.00119 -0.00106
H3 -0.00177 -0.00005 -0.00228
H4 0.00461 0.00513 0.01771
H5 -0.00001 -0.00003 0.00008
H6 0.00122 -0.00419 0.00068
H7 0.00088 0.00061 0.00078
H8 0.00015 -0.00159 0.00333
H9 0.00017 -0.00002 0.00015
H10 0.01283 -0.00395 0.00631
H11 -0.00029 0.00083 -0.00088
H12 0.00596 0.00557 0.00750
H13 0.01242 0.00755 0.00490
H14 -0.00040 0.00002 0.00027
H15 0.00657 0.00267 0.00842
H16 -0.00208 0.00004 -0.00046
H17 0.00014 0.00070 -0.00096
H18 -0.00164 -0.00011 0.00039
H19 -0.00021 -0.00084 -0.00530
H20 0.00076 0.00094 -0.00061
H21 0.00364 -0.00039 0.02260
H22 -0.00189 -0.00098 -0.00308
H23 -0.00009 -0.00027 -0.00046
H24 -0.00370 -0.00010 -0.00088
H25 0.00269 -0.00099 -0.00186
H26 0.00130 0.00130 -0.00136
H27 0.00047 0.00022 0.00150
Mg1 0.00218 0.00062 0.00281
Mg2 0.01208 0.01460 0.00985
Mg3 -0.01250 0.00859 -0.00076
Mg4 0.01559 -0.00370 -0.00191
Mg5 -0.06944 -0.03094 -0.07871
Mg6 0.01526 -0.00329 -0.00363
Mg7 -0.00973 0.00110 0.00610
Mg8 0.00780 0.00547 0.00915
Mg9 0.00142 0.00243 0.00222
K1 0.00011 0.00146 -0.00073
Rb1 0.00065 -0.00219 0.00024
Rb2 -0.00076 0.00108 0.00040
Rb3 -0.00299 -0.00091 0.00216
Rb4 0.00088 -0.00066 0.00130
Au1 0.00025 -0.00051 -0.00143
Au2 0.00014 -0.00088 -0.00291
Au3 0.00049 -0.00124 0.00091
Au4 0.00045 -0.00161 0.00105

Mg5 moved by -0.00682 -0.00431 -0.01264; energy -85063.391082
H1 0.00342 0.00090 0.00094
H2 0.00071 -0.00102 0.00134
H3 0.00123 0.00201 -0.00029
H4 -0.00555 -0.00452 -0.01540
H5 0.00064 -0.00034 0.00159
H6 -0.00094 0.00468 0.00035
H7 -0.00026 -0.00037 -0.00137
H8 -0.00005 0.00001 -0.00091
H9 -0.00016 -0.00011 0.00012
H10 -0.01291 0.00202 -0.00834
H11 -0.00062 0.00057 -0.00006
H12 -0.00591 -0.00460 -0.00744
H13 -0.01279 -0.00789 -0.00539
H14 0.00011 -0.00053 0.00060
H15 -0.00639 -0.00279 -0.00876
H16 0.00254 -0.00082 -0.00140
H17 0.00074 0.00026 -0.00017
H18 0.00186 -0.00067 -0.00087
H19 -0.00034 0.00111 0.00494
H20 -0.00070 -0.00025 0.00035
H21 -0.00543 0.00025 -0.02449
H22 0.00166 0.00058 0.00315
H23 0.00008 -0.00056 0.00079
H24 0.00429 0.00008 0.00203
H25 -0.00197 0.00086 0.00274
H26 -0.00010 -0.00062 0.00076
H27 0.00006 -0.00084 -0.00097
Mg1 -0.00215 -0.00125 -0.00234
Mg2 -0.01070 -0.01453 -0.01070
Mg3 0.01128 -0.00826 0.00005
Mg4 -0.01619 0.00367 0.00492
Mg5 0.06909 0.03032 0.07980
Mg6 -0.01575 0.00245 0.00559
Mg7 0.00880 -0.00217 -0.00696
Mg8 -0.00498 -0.00373 -0.01031
Mg9 -0.00240 0.00138 -0.00430
K1 0.00053 -0.00087 0.00098
Rb1 -0.00115 0.00219 -0.00133
Rb2 -0.00068 -0.00026 0.00229
Rb3 0.00285 0.00276 -0.00178
Rb4 -0.00007 -0.00015 0.00181
Au1 0.00007 0.00094 -0.00170
Au2 -0.00127 0.00367 0.00072
Au3 -0.00115 -0.00103 -0.00006
Au4 0.00061 -0.00250 -0.00050

Mg6 moved by 0.01500 0.00002 0.00000; energy -85063.390704
H1 -0.00277 0.00147 0.00206
H2 0.00025 -0.00084 0.00093
H3 -0.00179 0.00215 0.00003
H4 -0.00339 -0.00134 -0.00196
H5 0.00038 -0.00016 0.00051
H6 -0.00122 -0.00100 -0.00098
H7 0.01110 -0.00014 -0.00044
H8 -0.00041 -0.00091 0.00105
H9 0.00242 -0.00015 -0.00014
H10 -0.00547 -0.00111 -0.00104
H11 -0.00067 0.00114 -0.00114
H12 -0.00422 0.00046 0.00001
H13 0.02992 -0.01308 0.00382
H14 0.00016 -0.00054 0.00018
H15 0.01253 0.00174 -0.00159
H16 0.03013 0.01157 -0.00439
H17 0.00085 0.00018 -0.00026
H18 0.01483 -0.00447 0.00128
H19 -0.00001 0.00029 0.00106
H20 -0.00015 -0.00008 -0.00010
H21 -0.00326 0.00046 0.00330
H22 -0.00077 -0.00003 0.00023
H23 0.00032 -0.00010 -0.00057
H24 0.00914 -0.00111 -0.00109
H25 0.00073 -0.00032 -0.00080
H26 0.00023 0.00009 -0.00011
H27 -0.00286 -0.00070 -0.00281
Mg1 -0.00098 -0.00693 -0.01093
Mg2 0.00524 0.00011 -0.00058
Mg3 -0.00109 0.00653 0.01077
Mg4 0.03412 0.00012 0.00062
Mg5 0.03413 0.00061 0.00060
Mg6 -0.15804 0.00368 -0.00193
Mg7 0.00299 -0.00018 -0.00015
Mg8 0.00023 -0.00011 -0.00456
Mg9 -0.00228 0.00254 0.00436
K1 -0.00059 -0.00049 0.00043
Rb1 -0.00065 0.00115 -0.00189
Rb2 0.00038 -0.00056 0.00227
Rb3 -0.00061 0.00014 0.00321
Rb4 0.00160 0.00050 0.00127
Au1 0.00025 0.00059 -0.00097
Au2 -0.00078 0.00209 -0.00079
Au3 -0.00032 -0.00084 0.00024
Au4 0.00041 -0.00240 0.00101

Mg6 moved by -0.01500 -0.00002 0.00000; energy -85063.390709
H1 0.00304 -0.00084 -0.00266
H2 0.00009 -0.00136 -0.00066
H3 0.00126 -0.00019 -0.00261
H4 0.00245 0.00116 0.00255
H5 0.00024 -0.00021 0.00115
H6 0.00150 0.00147 0.00202
H7 -0.01048 0.00028 -0.00039
H8 0.00051 -0.00067 0.00139
H9 -0.00241 0.00003 0.00040
H10 0.00550 -0.00079 -0.00087
H11 -0.00023 0.00027 0.00020
H12 0.00400 0.00023 0.00004
H13 -0.02864 0.01159 -0.00409
H14 -0.00045 0.00002 0.00070
H15 -0.01168 -0.00114 0.00120
H16 -0.03123 -0.01364 0.00284
H17 0.00003 0.00078 -0.00088
H18 -0.01548 0.00447 -0.00179
H19 -0.00054 0.00000 -0.00139
H20 0.00021 0.00078 -0.00016
H21 0.00149 -0.00062 -0.00301
H22 0.00054 -0.00037 -0.00020
H23 -0.00033 -0.00072 0.00091
H24 -0.00866 0.00112 0.00248
H25 0.00000 0.00020 0.00170
H26 0.00098 0.00058 -0.00048
H27 0.00342 0.00008 0.00341
Mg1 0.00100 0.00638 0.01144
Mg2 -0.00406 -0.00038 -0.00050
Mg3 -0.00007 -0.00616 -0.01146
Mg4 -0.03589 -0.00014 0.00259
Mg5 -0.03324 0.00008 0.00035
Mg6 0.15790 -0.00348 0.00281
Mg7 -0.00393 -0.00093 -0.00071
Mg8 0.00254 0.00182 0.00355
Mg9 0.00138 0.00125 -0.00647
K1 0.00122 0.00108 -0.00019
Rb1 0.00014 -0.00116 0.00080
Rb2 -0.00183 0.00139 0.00042
Rb3 0.00047 0.00171 -0.00283
Rb4 -0.00079 -0.00131 0.00184
Au1 0.00007 -0.00016 -0.00216
Au2 -0.00034 0.00067 -0.00144
Au3 -0.00035 -0.00143 0.00060
Au4 0.00065 -0.00172 -0.00046

Mg6 moved by 0.00046 0.01499 -0.00001; energy -85063.391170
H1 0.00174 0.00249 -0.00173
H2 0.00046 -0.00143 -0.00009
H3 0.00079 0.00034 -0.00223
H4 -0.00209 0.00222 -0.00120
H5 0.00028 -0.00013 0.00074
H6 -0.00091 -0.00032 -0.00078
H7 0.00051 0.00943 0.00243
H8 0.00016 -0.00127 0.00105
H9 0.00007 -0.00190 -0.00161
H10 -0.00006 0.00066 -0.00119
H11 -0.00043 0.00014 -0.00007
H12 -0.00028 0.00168 -0.00014
H13 -0.01385 0.02128 -0.00498
H14 -0.00014 -0.00124 0.00043
H15 0.00452 0.01486 -0.00096
H16 0.01816 0.02215 -0.00506
H17 0.00050 -0.00077 0.00049
H18 -0.00662 0.01709 -0.00050
H19 0.00039 0.00003 -0.00188
H20 0.00012 0.00015 0.00011
H21 -0.00062 0.00206 0.00008
H22 -0.00021 -0.00008 -0.00243
H23 -0.00019 -0.00038 0.00055
H24 -0.00009 0.00652 0.00319
H25 -0.00046 -0.00023 -0.00130
H26 0.00073 -0.00034 0.00022
H27 -0.00035 0.00174 -0.00045
Mg1 -0.00681 0.00725 0.01059
Mg2 0.00070 0.00019 0.00095
Mg3 0.00619 0.00777 0.01093
Mg4 -0.00039 -0.01327 0.00211
Mg5 0.00173 -0.01333 0.00130
Mg6 -0.00130 -0.09581 -0.00713
Mg7 -0.00027 -0.00029 0.00144
Mg8 -0.00091 0.00049 0.00381
Mg9 0.00174 0.00035 0.00236
K1 -0.00119 0.00522 -0.00050
Rb1 0.00081 0.00217 -0.00314
Rb2 -0.00151 0.00195 0.00022
Rb3 -0.00122 0.00014 -0.00326
Rb4 0.00107 0.00164 0.00103
Au1 -0.00011 0.00024 -0.00170
Au2 -0.00067 0.00203 -0.00208
Au3 -0.00072 -0.00006 0.00015
Au4 0.00074 -0.00140 0.00020

Mg6 moved by -0.00046 -0.01499 0.00001; energy -85063.391186
H1 -0.00151 -0.00183 0.00115
H2 -0.00013 -0.00077 0.00035
H3 -0.00132 0.00165 -0.00035
H4 0.00118 -0.00237 0.00181
H5 0.00035 -0.00025 0.00093
H6 0.00118 0.00082 0.00181
H7 0.00012 -0.00914 -0.00291
H8 -0.00006 -0.00032 0.00140
H9 -0.00007 0.00177 0.00182
H10 0.00008 -0.00257 -0.00071
H11 -0.00048 0.00126 -0.00087
H12 0.00006 -0.00098 0.00018
H13 0.01447 -0.02193 0.00454
H14 -0.00015 0.00072 0.00046
H15 -0.00366 -0.01420 0.00059
H16 -0.01891 -0.02352 0.00343
H17 0.00038 0.00175 -0.00166
H18 0.00606 -0.01724 0.00001
H19 -0.00093 0.00027 0.00154
H20 -0.00006 0.00054 -0.00038
H21 -0.00109 -0.00222 0.00014
H22 -0.00004 -0.00031 0.00247
H23 0.00018 -0.00043 -0.00022
H24 0.00061 -0.00648 -0.00191
H25 0.00118 0.00011 0.00218
H26 0.00047 0.00103 -0.00083
H27 0.00085 -0.00237 0.00098
Mg1 0.00665 -0.00784 -0.00996
Mg2 0.00049 -0.00050 -0.00203
Mg3 -0.00716 -0.00742 -0.01150
Mg4 -0.00019 0.01326 0.00105
Mg5 -0.00194 0.01402 -0.00039
Mg6 0.00113 0.09430 0.00786
Mg7 -0.00066 -0.00081 -0.00225
Mg8 0.00371 0.00127 -0.00480
Mg9 -0.00266 0.00347 -0.00439
K1 0.00188 -0.00470 0.00075
Rb1 -0.00128 -0.00217 0.00202
Rb2 0.00005 -0.00113 0.00247
Rb3 0.00110 0.00174 0.00364
Rb4 -0.00028 -0.00245 0.00209
Au1 0.00044 0.00020 -0.00142
Au2 -0.00044 0.00071 -0.00014
Au3 0.00007 -0.00222 0.00071
Au4 0.00033 -0.00271 0.00035

Mg6 moved by 0.00682 0.00431 0.01264; energy -85063.391083
H1 0.00090 0.00073 0.00073
H2 0.00086 -0.00166 0.00034
H3 -0.00013 0.00109 -0.00104
H4 -0.00377 -0.00075 -0.00069
H5 -0.00028 -0.00131 -0.00009
H6 -0.00148 -0.00089 -0.00090
H7 0.00522 0.00452 0.01562
H8 0.00002 -0.00097 0.00156
H9 0.00092 -0.00430 0.00036
H10 -0.00264 -0.00079 -0.00051
H11 -0.00046 0.00131 -0.00151
H12 -0.00194 0.00063 0.00078
H13 0.01281 -0.00324 0.00833
H14 0.00014 -0.00056 0.00080
H15 0.00573 0.00416 0.00688
H16 0.01563 0.00886 0.00368
H17 0.00064 0.00043 -0.00076
H18 0.00650 0.00178 0.00811
H19 0.00177 -0.00059 -0.00220
H20 0.00015 -0.00024 -0.00016
H21 0.00112 0.00056 0.00181
H22 -0.00090 -0.00068 -0.00596
H23 -0.00028 0.00097 -0.00160
H24 0.00422 0.00303 0.02116
H25 -0.00174 -0.00134 -0.00295
H26 0.00034 0.00042 -0.00089
H27 -0.00337 -0.00010 -0.00117
Mg1 -0.01172 0.00775 -0.00067
Mg2 0.00271 0.00095 0.00216
Mg3 0.01051 0.01391 0.00893
Mg4 0.01471 -0.00294 -0.00305
Mg5 0.01515 -0.00246 -0.00407
Mg6 -0.07323 -0.03277 -0.07787
Mg7 0.00074 0.00037 0.00319
Mg8 -0.00739 0.00391 0.00521
Mg9 0.00810 0.00298 0.01077
K1 -0.00014 0.00098 -0.00056
Rb1 -0.00167 -0.00086 -0.00103
Rb2 0.00020 0.00005 0.00144
Rb3 0.00254 -0.00199 0.00612
Rb4 0.00075 0.00029 0.00115
Au1 -0.00032 -0.00005 -0.00198
Au2 -0.00055 0.00164 -0.00219
Au3 -0.00014 -0.00049 0.00109
Au4 -0.00021 -0.00236 0.00161

Mg6 moved by -0.00682 -0.00431 -0.01264; energy -85063.391069
H1 -0.00067 -0.00007 -0.00131
H2 -0.00052 -0.00054 -0.00008
H3 -0.00041 0.00089 -0.00154
H4 0.00280 0.00056 0.00130
H5 0.00090 0.00094 0.00176
H6 0.00176 0.00137 0.00194
H7 -0.00455 -0.00350 -0.01458
H8 0.00008 -0.00061 0.00089
H9 -0.00091 0.00416 -0.00010
H10 0.00266 -0.00112 -0.00141
H11 -0.00045 0.00010 0.00058
H12 0.00171 0.00006 -0.00073
H13 -0.01302 0.00286 -0.00911
H14 -0.00043 0.00004 0.00007
H15 -0.00541 -0.00396 -0.00723
H16 -0.01539 -0.00982 -0.00531
H17 0.00024 0.00052 -0.00038
H18 -0.00613 -0.00264 -0.00854
H19 -0.00231 0.00088 0.00186
H20 -0.00009 0.00094 -0.00011
H21 -0.00284 -0.00072 -0.00160
H22 0.00066 0.00028 0.00599
H23 0.00028 -0.00181 0.00195
H24 -0.00353 -0.00339 -0.02193
H25 0.00247 0.00121 0.00385
H26 0.00086 0.00026 0.00030
H27 0.00397 -0.00052 0.00174
Mg1 0.01164 -0.00835 0.00116
Mg2 -0.00150 -0.00124 -0.00324
Mg3 -0.01149 -0.01329 -0.00947
Mg4 -0.01549 0.00297 0.00639
Mg5 -0.01517 0.00314 0.00483
Mg6 0.07229 0.03127 0.07958
Mg7 -0.00172 -0.00147 -0.00404
Mg8 0.01021 -0.00218 -0.00622
Mg9 -0.00903 0.00079 -0.01308
K1 0.00078 -0.00038 0.00080
Rb1 0.00117 0.00084 -0.00006
Rb2 -0.00165 0.00077 0.00126
Rb3 -0.00265 0.00380 -0.00565
Rb4 0.00006 -0.00110 0.00196
Au1 0.00064 0.00050 -0.00115
Au2 -0.00056 0.00110 -0.00004
Au3 -0.00051 -0.00178 -0.00025
Au4 0.00128 -0.00175 -0.00107

Mg7 moved by 0.01500 0.00002 0.00000; energy -85063.390881
H1 -0.00089 -0.00072 -0.00216
H2 -0.00048 0.00118 -0.00182
H3 -0.00122 0.00128 -0.00298
H4 -0.00165 0.00079 0.00233
H5 -0.00091 0.00124 0.00011
H6 -0.00113 -0.00035 0.00239
H7 0.00231 0.00026 0.00007
H8 0.00065 -0.00259 0.00369
H9 0.00221 -0.00012 0.00007
H10 0.00289 -0.00082 -0.00108
H11 -0.00021 0.00038 0.00040
H12 0.00181 -0.00002 -0.00008
H13 -0.00131 -0.00048 0.00142
H14 -0.00010 0.00021 -0.00025
H15 -0.00113 0.00107 0.00183
H16 -0.00112 0.00002 -0.00274
H17 -0.00072 0.00001 0.00048
H18 -0.00100 -0.00163 -0.00216
H19 0.01795 -0.00045 0.00617
H20 0.00599 0.00317 -0.00238
H21 0.01606 -0.00469 -0.00414
H22 -0.00419 -0.00007 -0.00010
H23 -0.00065 -0.00177 0.00090
H24 -0.00410 0.00013 0.00072
H25 0.01832 -0.00159 -0.00536
H26 0.00175 0.00163 0.00022
H27 0.01865 0.00175 0.00540
Mg1 -0.00184 0.00069 0.00940
Mg2 0.00378 0.00014 -0.00036
Mg3 -0.00176 0.00014 -0.01063
Mg4 -0.00180 0.00150 0.01209
Mg5 -0.00140 -0.00079 -0.00942
Mg6 0.00327 -0.00034 0.00044
Mg7 -0.13410 -0.00490 0.00040
Mg8 0.03508 0.01007 -0.00102
Mg9 0.02828 0.00227 -0.00177
K1 0.00081 0.00037 -0.00066
Rb1 0.00124 -0.00160 -0.00047
Rb2 -0.00132 0.00251 0.00191
Rb3 -0.00081 -0.00151 -0.00035
Rb4 0.00002 -0.00092 0.00176
Au1 -0.00017 0.00009 -0.00049
Au2 -0.00005 -0.00224 0.00039
Au3 0.00317 -0.00130 -0.00133
Au4 -0.00020 -0.00201 -0.00085

Mg7 moved by -0.01500 -0.00002 0.00000; energy -85063.390893
H1 0.00113 0.00137 0.00156
H2 0.00080 -0.00341 0.00210
H3 0.00068 0.00069 0.00039
H4 0.00074 -0.00096 -0.00173
H5 0.00152 -0.00161 0.00155
H6 0.00141 0.00084 -0.00137
H7 -0.00167 -0.00002 -0.00067
H8 -0.00053 0.00104 -0.00127
H9 -0.00220 -0.00001 0.00019
H10 -0.00287 -0.00109 -0.00083
H11 -0.00069 0.00103 -0.00134
H12 -0.00203 0.00071 0.00011
H13 0.00105 0.00022 -0.00209
H14 -0.00019 -0.00072 0.00113
H15 0.00120 -0.00112 -0.00220
H16 0.00158 -0.00080 0.00088
H17 0.00159 0.00097 -0.00165
H18 0.00123 0.00085 0.00168
H19 -0.01957 0.00074 -0.00742
H20 -0.00591 -0.00242 0.00210
H21 -0.01894 0.00490 0.00516
H22 0.00394 -0.00032 0.00016
H23 0.00063 0.00094 -0.00057
H24 0.00460 -0.00016 0.00039
H25 -0.01649 0.00132 0.00537
H26 -0.00059 -0.00118 -0.00080
H27 -0.01694 -0.00208 -0.00402
Mg1 0.00183 -0.00133 -0.00892
Mg2 -0.00260 -0.00044 -0.00072
Mg3 0.00063 0.00014 0.00989
Mg4 0.00109 -0.00149 -0.00893
Mg5 0.00129 0.00151 0.01032
Mg6 -0.00366 -0.00052 0.00133
Mg7 0.13356 0.00361 -0.00104
Mg8 -0.03332 -0.00856 0.00002
Mg9 -0.02848 0.00157 -0.00031
K1 -0.00017 0.00021 0.00091
Rb1 -0.00175 0.00159 -0.00062
Rb2 -0.00012 -0.00168 0.00078
Rb3 0.00068 0.00336 0.00073
Rb4 0.00079 0.00011 0.00135
Au1 0.00049 0.00034 -0.00263
Au2 -0.00116 0.00500 -0.00261
Au3 -0.00382 -0.00102 0.00222
Au4 0.00126 -0.00211 0.00140

Mg7 moved by 0.00046 0.01499 -0.00001; energy -85063.391373
H1 0.00006 0.00067 -0.00069
H2 -0.00309 -0.00043 0.00004
H3 -0.00005 0.00121 -0.00159
H4 -0.00011 0.00007 -0.00032
H5 0.00031 0.00027 0.00077
H6 0.00010 0.00039 0.00049
H7 0.00028 0.00060 -0.00194
H8 -0.00032 -0.00406 0.00197
H9 -0.00003 0.00104 0.00080
H10 0.00025 0.00060 -0.00015
H11 -0.00059 0.00033 -0.00018
H12 0.00004 0.00038 -0.00177
H13 -0.00023 0.00031 -0.00059
H14 -0.00044 -0.00075 0.00085
H15 0.00034 0.00009 -0.00067
H16 0.00020 -0.00040 -0.00111
H17 0.00118 -0.00333 0.00602
H18 -0.00027 -0.00039 -0.00078
H19 -0.00065 0.00617 -0.00088
H20 -0.00486 0.01088 -0.00313
H21 -0.00410 0.00850 0.00365
H22 -0.00015 0.00052 -0.00016
H23 -0.00060 -0.00026 0.00023
H24 0.00017 0.00106 0.00075
H25 -0.00032 0.00676 0.00174
H26 0.00311 0.02225 0.00238
H27 0.00379 0.00655 0.00351
Mg1 -0.00004 -0.00210 0.00129
Mg2 0.00020 0.00004 0.00048
Mg3 0.00021 -0.00139 0.00074
Mg4 -0.00061 -0.00123 0.00389
Mg5 -0.00036 -0.00159 0.00286
Mg6 0.00029 -0.00018 0.00167
Mg7 -0.00878 -0.06842 -0.00549
Mg8 0.01063 -0.00675 -0.00065
Mg9 0.00095 -0.00364 -0.00274
K1 0.00198 0.00059 -0.00254
Rb1 -0.00179 0.00266 0.00049
Rb2 0.00008 0.00386 0.00254
Rb3 -0.00145 0.00609 0.00336
Rb4 -0.00129 0.00006 -0.00074
Au1 0.00046 0.00024 -0.00157
Au2 0.00644 0.01272 -0.00319
Au3 -0.00172 0.00186 -0.00962
Au4 0.00077 -0.00186 -0.00004

Mg7 moved by -0.00046 -0.01499 0.00001; energy -85063.391391
H1 0.00017 -0.00002 0.00009
H2 0.00349 -0.00179 0.00025
H3 -0.00049 0.00077 -0.00100
H4 -0.00080 -0.00024 0.00092
H5 0.00032 -0.00065 0.00091
H6 0.00018 0.00010 0.00054
H7 0.00035 -0.00038 0.00135
H8 0.00042 0.00237 0.00059
H9 0.00004 -0.00115 -0.00054
H10 -0.00023 -0.00253 -0.00175
H11 -0.00032 0.00108 -0.00076
H12 -0.00027 0.00032 0.00179
H13 -0.00003 -0.00058 -0.00007
H14 0.00015 0.00023 0.00002
H15 -0.00027 -0.00014 0.00030
H16 0.00027 -0.00039 -0.00074
H17 -0.00031 0.00425 -0.00719
H18 0.00051 -0.00038 0.00030
H19 0.00030 -0.00588 0.00070
H20 0.00514 -0.01102 0.00315
H21 0.00242 -0.00874 -0.00343
H22 -0.00009 -0.00092 0.00021
H23 0.00060 -0.00055 0.00010
H24 0.00034 -0.00109 0.00036
H25 0.00089 -0.00683 -0.00076
H26 -0.00175 -0.01953 -0.00328
H27 -0.00335 -0.00723 -0.00299
Mg1 0.00004 0.00145 -0.00078
Mg2 0.00098 -0.00035 -0.00155
Mg3 -0.00135 0.00167 -0.00143
Mg4 -0.00010 0.00122 -0.00078
Mg5 0.00027 0.00229 -0.00200
Mg6 -0.00068 -0.00067 0.00009
Mg7 0.00789 0.06693 0.00412
Mg8 -0.00774 0.00863 -0.00035
Mg9 -0.00200 0.00742 0.00069
K1 -0.00134 -0.00001 0.00279
Rb1 0.00126 -0.00267 -0.00157
Rb2 -0.00150 -0.00301 0.00017
Rb3 0.00137 -0.00429 -0.00303
Rb4 0.00210 -0.00088 0.00385
Au1 -0.00014 0.00018 -0.00157
Au2 -0.00806 -0.01080 0.00115
Au3 0.00107 -0.00390 0.01051
Au4 0.00029 -0.00225 0.00060

Mg7 moved by 0.00682 0.00431 0.01264; energy -85063.391222
H1 -0.00158 -0.00139 -0.00310
H2 -0.00011 0.00035 -0.00060
H3 -0.00162 0.00098 -0.00358
H4 0.00041 -0.00084 -0.00103
H5 0.00015 -0.00009 0.00157
H6 0.00055 0.00015 0.00005
H7 0.00128 -0.00147 -0.00406
H8 0.00061 -0.00440 0.00136
H9 0.00108 0.00086 -0.00198
H10 0.00135 -0.00005 -0.00489
H11 -0.00027 0.00038 0.00010
H12 0.00084 -0.00177 -0.00325
H13 0.00033 -0.00040 -0.00077
H14 -0.00013 -0.00034 0.00042
H15 0.00064 -0.00058 -0.00129
H16 -0.00158 -0.00029 -0.00321
H17 0.00022 -0.00160 0.00167
H18 -0.00156 -0.00211 -0.00310
H19 0.01430 0.00112 0.01711
H20 0.00268 0.00324 0.00102
H21 0.00162 0.00383 0.01140
H22 -0.00298 -0.00029 0.00045
H23 -0.00046 -0.00134 0.00154
H24 -0.00097 0.00060 0.00117
H25 0.00169 0.00308 0.01182
H26 0.00182 0.00556 0.00282
H27 0.01582 0.00488 0.01658
Mg1 0.00290 0.00098 0.01261
Mg2 0.00180 0.00132 0.00250
Mg3 -0.00423 0.00097 0.00305
Mg4 0.00315 0.00334 0.01434
Mg5 -0.00607 0.00241 0.00508
Mg6 0.00172 0.00122 0.00385
Mg7 -0.06191 -0.02630 -0.06264
Mg8 0.01924 0.00281 -0.01067
Mg9 0.01182 -0.00059 -0.01175
K1 0.00059 -0.00040 -0.00030
Rb1 -0.00018 0.00021 -0.00081
Rb2 -0.00029 0.00341 0.00192
Rb3 -0.00170 0.00368 0.00132
Rb4 0.00033 -0.00177 0.00195
Au1 0.00007 0.00065 -0.00144
Au2 -0.00187 0.00063 0.00567
Au3 0.00034 0.00103 -0.00234
Au4 0.00016 -0.00165 -0.00056

Mg7 moved by -0.00682 -0.00431 -0.01264; energy -85063.391243
H1 0.00180 0.00202 0.00248
H2 0.00043 -0.00256 0.00086
H3 0.00107 0.00099 0.00099
H4 -0.00131 0.00067 0.00161
H5 0.00048 -0.00029 0.00010
H6 -0.00027 0.00033 0.00097
H7 -0.00068 0.00172 0.00354
H8 -0.00051 0.00285 0.00110
H9 -0.00109 -0.00101 0.00226
H10 -0.00131 -0.00184 0.00289
H11 -0.00064 0.00103 -0.00104
H12 -0.00105 0.00243 0.00323
H13 -0.00059 0.00015 0.00011
H14 -0.00016 -0.00018 0.00047
H15 -0.00059 0.00053 0.00095
H16 0.00204 -0.00048 0.00136
H17 0.00065 0.00258 -0.00284
H18 0.00180 0.00133 0.00263
H19 -0.01655 -0.00074 -0.01885
H20 -0.00263 -0.00248 -0.00130
H21 -0.00328 -0.00403 -0.01129
H22 0.00274 -0.00010 -0.00040
H23 0.00046 0.00053 -0.00121
H24 0.00147 -0.00063 -0.00005
H25 -0.00100 -0.00317 -0.01082
H26 -0.00066 -0.00497 -0.00347
H27 -0.01355 -0.00511 -0.01483
Mg1 -0.00306 -0.00159 -0.01224
Mg2 -0.00062 -0.00160 -0.00353
Mg3 0.00317 -0.00066 -0.00379
Mg4 -0.00369 -0.00330 -0.01108
Mg5 0.00584 -0.00168 -0.00413
Mg6 -0.00211 -0.00210 -0.00213
Mg7 0.06106 0.02459 0.06208
Mg8 -0.01660 -0.00106 0.00978
Mg9 -0.01270 0.00438 0.00966
K1 0.00005 0.00098 0.00055
Rb1 -0.00032 -0.00022 -0.00028
Rb2 -0.00113 -0.00256 0.00076
Rb3 0.00160 -0.00184 -0.00092
Rb4 0.00049 0.00095 0.00117
Au1 0.00025 -0.00022 -0.00169
Au2 0.00077 0.00218 -0.00800
Au3 -0.00099 -0.00331 0.00324
Au4 0.00091 -0.00246 0.00112

Mg8 moved by 0.01500 0.00002 0.00000; energy -85063.390973
H1 0.00254 0.00029 -0.00063
H2 0.00453 -0.00461 0.00209
H3 0.00160 0.00113 -0.00134
H4 -0.00145 -0.00059 -0.00122
H5 -0.00143 -0.00283 0.00187
H6 -0.00128 0.00078 -0.00152
H7 -0.00050 0.00088 0.00103
H8 0.00130 0.00071 -0.00017
H9 -0.00121 -0.00037 0.00190
H10 -0.00116 -0.00104 -0.00249
H11 -0.00033 0.00099 -0.00127
H12 -0.00102 -0.00030 -0.00149
H13 0.00228 -0.00024 0.00014
H14 0.00120 -0.00107 0.00181
H15 0.00194 0.00010 -0.00044
H16 -0.00123 -0.00053 0.00088
H17 0.00062 0.00022 0.00001
H18 -0.00080 0.00050 0.00107
H19 0.01686 0.00567 -0.00718
H20 -0.00113 -0.00363 0.00259
H21 0.00915 0.00386 -0.00012
H22 0.01923 -0.00462 0.00845
H23 -0.00087 0.00108 -0.00033
H24 0.01549 -0.00445 -0.00313
H25 -0.00332 -0.00013 0.00051
H26 -0.00027 -0.00065 0.00004
H27 -0.00338 -0.00052 0.00027
Mg1 -0.00115 -0.00118 -0.00800
Mg2 -0.00035 -0.00012 0.00892
Mg3 0.00201 -0.00014 -0.00030
Mg4 0.00245 -0.00002 0.00174
Mg5 -0.00138 0.00149 0.00836
Mg6 -0.00135 -0.00271 -0.00816
Mg7 0.03425 0.00777 -0.00038
Mg8 -0.12387 0.01753 -0.00534
Mg9 0.02692 -0.00514 -0.00008
K1 -0.00047 0.00042 0.00039
Rb1 -0.00291 -0.00027 -0.00060
Rb2 0.00106 0.00023 0.00135
Rb3 0.00184 0.00089 -0.00009
Rb4 0.00105 -0.00034 0.00176
Au1 -0.00327 0.00022 -0.00323
Au2 0.00873 -0.00634 0.00138
Au3 -0.00095 -0.00072 -0.00017
Au4 0.00003 -0.00220 0.00113

Mg8 moved by -0.01500 -0.00002 0.00000; energy -85063.390932
H1 -0.00230 0.00036 0.00004
H2 -0.00425 0.00255 -0.00188
H3 -0.00214 0.00085 -0.00125
H4 0.00053 0.00042 0.00182
H5 0.00211 0.00253 -0.00023
H6 0.00155 -0.00029 0.00255
H7 0.00114 -0.00065 -0.00164
H8 -0.00122 -0.00230 0.00263
H9 0.00122 0.00024 -0.00165
H10 0.00119 -0.00088 0.00058
H11 -0.00057 0.00042 0.00033
H12 0.00080 0.00099 0.00154
H13 -0.00254 -0.00002 -0.00080
H14 -0.00152 0.00056 -0.00095
H15 -0.00187 -0.00015 0.00007
H16 0.00170 -0.00026 -0.00274
H17 0.00026 0.00074 -0.00116
H18 0.00103 -0.00128 -0.00156
H19 -0.01666 -0.00499 0.00609
H20 0.00122 0.00429 -0.00283
H21 -0.01044 -0.00369 0.00065
H22 -0.02043 0.00466 -0.00936
H23 0.00087 -0.00189 0.00066
H24 -0.01582 0.00495 0.00492
H25 0.00405 -0.00001 0.00038
H26 0.00148 0.00134 -0.00065
H27 0.00389 -0.00011 0.00027
Mg1 0.00114 0.00054 0.00849
Mg2 0.00153 -0.00017 -0.00998
Mg3 -0.00315 0.00042 -0.00043
Mg4 -0.00316 0.00003 0.00142
Mg5 0.00128 -0.00077 -0.00747
Mg6 0.00096 0.00186 0.00991
Mg7 -0.03414 -0.00849 -0.00046
Mg8 0.12644 -0.01785 0.00494
Mg9 -0.02855 0.00925 -0.00200
K1 0.00111 0.00017 -0.00015
Rb1 0.00241 0.00024 -0.00049
Rb2 -0.00251 0.00058 0.00134
Rb3 -0.00197 0.00096 0.00046
Rb4 -0.00024 -0.00047 0.00136
Au1 0.00367 0.00022 0.00015
Au2 -0.00939 0.00858 -0.00339
Au3 0.00029 -0.00155 0.00102
Au4 0.00103 -0.00192 -0.00057

Mg8 moved by 0.00046 0.01499 -0.00001; energy -85063.391335
H1 0.00008 0.00189 -0.00184
H2 0.00270 0.01699 -0.00421
H3 -0.00016 0.00117 -0.00034
H4 -0.00034 0.00027 -0.00005
H5 -0.00088 0.00197 0.00056
H6 0.00046 -0.00021 0.00102
H7 0.00009 0.00059 -0.00034
H8 0.00068 -0.00060 -0.00085
H9 -0.00052 -0.00067 0.00077
H10 -0.00086 0.00023 -0.00168
H11 -0.00056 0.00026 -0.00002
H12 -0.00129 0.00009 -0.00106
H13 -0.00012 0.00172 -0.00133
H14 -0.00016 -0.00067 0.00038
H15 0.00027 -0.00039 -0.00117
H16 0.00108 0.00034 -0.00174
H17 0.00062 -0.00003 0.00000
H18 0.00091 -0.00044 -0.00073
H19 0.00476 0.00937 -0.00479
H20 0.00321 0.00109 0.00053
H21 0.00100 0.01198 0.00158
H22 -0.00414 0.00671 -0.00326
H23 0.00012 -0.00094 0.00052
H24 -0.00425 0.00876 0.00422
H25 0.00010 0.00102 -0.00015
H26 0.00043 -0.00062 0.00035
H27 0.00058 0.00083 0.00028
Mg1 -0.00045 -0.00151 -0.00276
Mg2 0.00067 -0.00105 -0.00244
Mg3 -0.00031 0.00054 0.00044
Mg4 -0.00022 -0.00053 0.00248
Mg5 0.00066 -0.00086 0.00615
Mg6 -0.00120 -0.00087 0.00484
Mg7 0.00985 -0.00831 -0.00042
Mg8 0.01464 -0.07515 0.01509
Mg9 -0.00738 -0.00332 -0.00172
K1 0.00077 0.00111 -0.00269
Rb1 0.00016 0.00740 0.00028
Rb2 -0.00069 0.00223 0.00106
Rb3 -0.00047 0.00144 0.00214
Rb4 0.00021 -0.00002 0.00017
Au1 0.00102 0.00009 -0.00110
Au2 -0.02139 0.02103 -0.00798
Au3 -0.00067 -0.00096 -0.00015
Au4 0.00098 -0.00196 -0.00006

Mg8 moved by -0.00046 -0.01499 0.00001; energy -85063.391298
H1 0.00016 -0.00127 0.00124
H2 -0.00230 -0.02050 0.00498
H3 -0.00038 0.00081 -0.00225
H4 -0.00058 -0.00043 0.00065
H5 0.00152 -0.00237 0.00111
H6 -0.00020 0.00071 0.00000
H7 0.00055 -0.00036 -0.00028
H8 -0.00059 -0.00106 0.00339
H9 0.00054 0.00054 -0.00052
H10 0.00089 -0.00215 -0.00022
H11 -0.00034 0.00114 -0.00092
H12 0.00106 0.00060 0.00111
H13 -0.00013 -0.00199 0.00069
H14 -0.00013 0.00015 0.00051
H15 -0.00020 0.00034 0.00079
H16 -0.00062 -0.00112 -0.00012
H17 0.00025 0.00100 -0.00114
H18 -0.00069 -0.00033 0.00025
H19 -0.00518 -0.00914 0.00434
H20 -0.00320 -0.00041 -0.00079
H21 -0.00232 -0.01187 -0.00100
H22 0.00394 -0.00721 0.00335
H23 -0.00013 0.00013 -0.00019
H24 0.00462 -0.00879 -0.00297
H25 0.00062 -0.00115 0.00104
H26 0.00078 0.00132 -0.00095
H27 -0.00007 -0.00146 0.00026
Mg1 0.00045 0.00085 0.00327
Mg2 0.00051 0.00075 0.00140
Mg3 -0.00083 -0.00026 -0.00117
Mg4 -0.00049 0.00055 0.00067
Mg5 -0.00076 0.00157 -0.00527
Mg6 0.00080 -0.00001 -0.00310
Mg7 -0.01089 0.00714 -0.00042
Mg8 -0.01314 0.07888 -0.01750
Mg9 0.00654 0.00707 -0.00033
K1 -0.00013 -0.00053 0.00294
Rb1 -0.00065 -0.00732 -0.00134
Rb2 -0.00075 -0.00142 0.00164
Rb3 0.00034 0.00042 -0.00177
Rb4 0.00060 -0.00079 0.00295
Au1 -0.00069 0.00034 -0.00206
Au2 0.02114 -0.01887 0.00609
Au3 0.00000 -0.00131 0.00101
Au4 0.00010 -0.00216 0.00063

Mg8 moved by 0.00682 0.00431 0.01264; energy -85063.391357
H1 0.00103 -0.00074 -0.00652
H2 0.00207 -0.00090 0.00359
H3 0.00060 0.00203 -0.00315
H4 -0.00223 -0.00125 -0.00206
H5 -0.00052 -0.00164 0.00312
H6 -0.00146 0.00071 -0.00144
H7 0.00125 -0.00056 -0.00141
H8 0.00082 -0.00288 -0.00111
H9 0.00044 -0.00012 -0.00005
H10 -0.00199 -0.00102 -0.00309
H11 -0.00049 0.00059 -0.00062
H12 -0.00233 -0.00081 -0.00311
H13 0.00101 -0.00038 -0.00428
H14 0.00091 -0.00125 0.00144
H15 0.00090 -0.00178 -0.00252
H16 0.00125 -0.00065 -0.00177
H17 0.00064 0.00010 -0.00009
H18 0.00132 -0.00090 -0.00176
H19 0.00220 0.00001 0.01057
H20 -0.00055 -0.00105 0.00138
H21 0.00542 0.00922 0.00949
H22 0.01582 -0.00327 0.01809
H23 -0.00050 0.00002 0.00143
H24 0.00024 0.00410 0.01181
H25 -0.00133 -0.00009 0.00092
H26 0.00029 -0.00037 0.00132
H27 -0.00102 -0.00044 0.00061
Mg1 -0.00477 -0.00183 0.00345
Mg2 0.00416 -0.00106 0.01062
Mg3 0.00060 0.00096 0.00163
Mg4 0.00094 0.00201 0.00568
Mg5 0.00333 0.00432 0.01211
Mg6 -0.00445 0.00219 0.00428
Mg7 0.01740 0.00075 -0.01040
Mg8 -0.05463 -0.00047 -0.05538
Mg9 0.01078 -0.00320 -0.01031
K1 0.00015 -0.00092 0.00058
Rb1 -0.00142 0.00223 -0.00123
Rb2 0.00029 0.00048 0.00172
Rb3 0.00078 0.00131 0.00066
Rb4 0.00071 -0.00090 0.00197
Au1 -0.00238 0.00110 -0.00259
Au2 0.00518 -0.00158 0.00613
Au3 -0.00092 -0.00050 -0.00007
Au4 0.00049 -0.00156 0.00037

Mg8 moved by -0.00682 -0.00431 -0.01264; energy -85063.391344
H1 -0.00081 0.00140 0.00608
H2 -0.00173 -0.00117 -0.00338
H3 -0.00114 -0.00008 0.00057
H4 0.00131 0.00107 0.00266
H5 0.00116 0.00129 -0.00149
H6 0.00173 -0.00023 0.00246
H7 -0.00062 0.00077 0.00079
H8 -0.00073 0.00128 0.00354
H9 -0.00043 -0.00002 0.00029
H10 0.00202 -0.00089 0.00120
H11 -0.00041 0.00082 -0.00033
H12 0.00212 0.00150 0.00319
H13 -0.00124 0.00012 0.00353
H14 -0.00121 0.00074 -0.00057
H15 -0.00083 0.00171 0.00215
H16 -0.00079 -0.00012 -0.00007
H17 0.00024 0.00086 -0.00106
H18 -0.00111 0.00012 0.00129
H19 -0.00287 0.00025 -0.01074
H20 0.00064 0.00175 -0.00163
H21 -0.00606 -0.00847 -0.00834
H22 -0.01752 0.00352 -0.01921
H23 0.00049 -0.00083 -0.00111
H24 0.00025 -0.00413 -0.01076
H25 0.00205 -0.00005 -0.00004
H26 0.00091 0.00106 -0.00192
H27 0.00153 -0.00018 -0.00005
Mg1 0.00486 0.00126 -0.00299
Mg2 -0.00311 0.00086 -0.01174
Mg3 -0.00174 -0.00066 -0.00235
Mg4 -0.00165 -0.00202 -0.00261
Mg5 -0.00332 -0.00350 -0.01114
Mg6 0.00400 -0.00302 -0.00252
Mg7 -0.01817 -0.00182 0.00947
Mg8 0.05774 0.00029 0.05469
Mg9 -0.01172 0.00706 0.00827
K1 0.00050 0.00149 -0.00034
Rb1 0.00092 -0.00224 0.00013
Rb2 -0.00173 0.00034 0.00096
Rb3 -0.00092 0.00054 -0.00027
Rb4 0.00010 0.00008 0.00114
Au1 0.00274 -0.00070 -0.00054
Au2 -0.00630 0.00426 -0.00838
Au3 0.00026 -0.00176 0.00093
Au4 0.00057 -0.00255 0.00020

Mg9 moved by 0.01500 0.00002 0.00000; energy -85063.390878
H1 -0.00125 0.00149 0.00201
H2 -0.00059 -0.00081 0.00044
H3 -0.00137 0.00059 0.00036
H4 0.00171 -0.00028 -0.00009
H5 0.00140 -0.00233 0.00075
H6 0.00291 0.00039 0.00053
H7 -0.00091 -0.00101 -0.00233
H8 -0.00054 -0.00100 0.00126
H9 -0.00107 0.00037 -0.00140
H10 -0.00144 -0.00137 0.00093
H11 -0.00180 0.00061 -0.00017
H12 -0.00111 0.00136 0.00169
H13 -0.00149 0.00020 -0.00263
H14 -0.00158 0.00002 -0.00018
H15 -0.00095 -0.00109 -0.00175
H16 0.00311 -0.00052 -0.00092
H17 0.00077 0.00095 -0.00174
H18 0.00201 -0.00009 0.00016
H19 -0.00492 0.00017 -0.00007
H20 -0.00186 -0.00100 0.00029
H21 -0.00513 -0.00018 -0.00011
H22 0.02091 -0.00272 -0.00706
H23 0.00110 0.00196 0.00041
H24 0.02189 -0.00031 0.00868
H25 0.01950 0.00233 0.00672
H26 -0.00014 0.00212 -0.00119
H27 0.02016 -0.00176 -0.00729
Mg1 0.00341 -0.00034 -0.00013
Mg2 -0.00120 -0.00087 -0.01114
Mg3 -0.00173 0.00032 0.01018
Mg4 -0.00147 -0.00138 -0.00866
Mg5 0.00321 0.00052 0.00091
Mg6 -0.00202 0.00184 0.01127
Mg7 0.02754 0.00004 -0.00137
Mg8 0.02950 -0.00706 0.00056
Mg9 -0.13465 0.00679 -0.00131
K1 0.00023 0.00002 0.00049
Rb1 0.00131 0.00158 -0.00049
Rb2 -0.00133 -0.00178 0.00081
Rb3 -0.00038 0.00348 0.00084
Rb4 0.00051 0.00000 0.00121
Au1 0.00444 -0.00008 -0.00117
Au2 -0.00016 0.00196 -0.00122
Au3 -0.00103 -0.00133 0.00218
Au4 0.00447 -0.00177 -0.00021

Mg9 moved by -0.01500 -0.00002 0.00000; energy -85063.390893
H1 0.00149 -0.00084 -0.00260
H2 0.00093 -0.00138 -0.00018
H3 0.00083 0.00138 -0.00294
H4 -0.00263 0.00012 0.00071
H5 -0.00083 0.00220 0.00093
H6 -0.00264 0.00010 0.00050
H7 0.00154 0.00124 0.00172
H8 0.00064 -0.00057 0.00118
H9 0.00107 -0.00050 0.00166
H10 0.00146 -0.00055 -0.00283
H11 0.00089 0.00081 -0.00079
H12 0.00088 -0.00067 -0.00164
H13 0.00123 -0.00046 0.00197
H14 0.00129 -0.00056 0.00108
H15 0.00102 0.00104 0.00138
H16 -0.00265 -0.00026 -0.00094
H17 0.00010 0.00000 0.00061
H18 -0.00178 -0.00069 -0.00065
H19 0.00438 0.00012 -0.00027
H20 0.00196 0.00172 -0.00056
H21 0.00342 0.00002 0.00033
H22 -0.01985 0.00211 0.00616
H23 -0.00116 -0.00305 -0.00008
H24 -0.02011 0.00031 -0.00656
H25 -0.02003 -0.00273 -0.00679
H26 0.00136 -0.00146 0.00060
H27 -0.02083 0.00138 0.00884
Mg1 -0.00341 -0.00030 0.00060
Mg2 0.00239 0.00056 0.01005
Mg3 0.00058 -0.00005 -0.01091
Mg4 0.00074 0.00140 0.01181
Mg5 -0.00330 0.00020 -0.00001
Mg6 0.00164 -0.00270 -0.00949
Mg7 -0.02922 -0.00115 0.00058
Mg8 -0.02597 0.00860 -0.00153
Mg9 0.13359 -0.00252 -0.00087
K1 0.00041 0.00056 -0.00025
Rb1 -0.00181 -0.00158 -0.00060
Rb2 -0.00010 0.00261 0.00188
Rb3 0.00025 -0.00163 -0.00046
Rb4 0.00030 -0.00081 0.00191
Au1 -0.00411 0.00055 -0.00200
Au2 -0.00097 0.00077 -0.00100
Au3 0.00039 -0.00094 -0.00135
Au4 -0.00340 -0.00240 0.00081

Mg9 moved by 0.00046 0.01499 -0.00001; energy -85063.391314
H1 0.00030 0.00068 -0.00056
H2 0.00071 -0.00141 0.00063
H3 -0.00054 0.00133 -0.00150
H4 -0.00039 0.00044 -0.00148
H5 -0.00089 0.02268 0.00638
H6 0.00042 0.00162 0.00139
H7 -0.00018 0.00012 -0.00098
H8 0.00032 -0.00163 0.00161
H9 0.00005 -0.00003 0.00037
H10 0.00004 -0.00088 -0.00092
H11 -0.00067 -0.00304 0.00539
H12 0.00031 0.00047 -0.00045
H13 0.00003 -0.00011 -0.00056
H14 0.00055 -0.00451 0.00585
H15 -0.00017 0.00020 -0.00061
H16 0.00003 0.00069 -0.00040
H17 0.00051 0.00007 -0.00019
H18 0.00016 -0.00021 -0.00206
H19 -0.00016 0.00088 -0.00030
H20 -0.00005 -0.00001 0.00045
H21 -0.00066 0.00082 0.00014
H22 -0.00157 0.00645 0.00021
H23 0.00240 0.03012 0.00391
H24 0.00077 0.00710 0.00284
H25 0.00443 0.00657 0.00302
H26 0.00119 0.00072 -0.00017
H27 -0.00180 0.00594 0.00307
Mg1 0.00059 -0.00021 0.00123
Mg2 0.00050 -0.00254 0.00068
Mg3 -0.00126 -0.00167 0.00139
Mg4 -0.00034 -0.00110 0.00297
Mg5 -0.00030 0.00073 0.00114
Mg6 0.00039 -0.00196 0.00268
Mg7 0.00083 -0.00606 -0.00169
Mg8 -0.00494 -0.00430 -0.00097
Mg9 -0.00018 -0.07903 -0.01447
K1 -0.00148 0.00030 -0.00224
Rb1 0.00066 0.00219 0.00070
Rb2 -0.00127 0.00401 0.00294
Rb3 0.00102 0.00487 0.00232
Rb4 0.00218 -0.00014 -0.00054
Au1 -0.00106 0.00440 -0.01016
Au2 -0.00090 0.00359 -0.00194
Au3 -0.00022 -0.00092 -0.00002
Au4 0.00064 0.00281 -0.00910

Mg9 moved by -0.00046 -0.01499 0.00001; energy -85063.391259
H1 -0.00005 -0.00003 -0.00004
H2 -0.00037 -0.00079 -0.00037
H3 0.00000 0.00065 -0.00109
H4 -0.00053 -0.00060 0.00210
H5 0.00183 -0.02530 -0.00478
H6 -0.00014 -0.00111 -0.00036
H7 0.00081 0.00011 0.00036
H8 -0.00022 0.00005 0.00083
H9 -0.00005 -0.00010 -0.00012
H10 -0.00003 -0.00104 -0.00097
H11 -0.00024 0.00440 -0.00641
H12 -0.00054 0.00023 0.00050
H13 -0.00028 -0.00015 -0.00010
H14 -0.00084 0.00404 -0.00492
H15 0.00024 -0.00024 0.00025
H16 0.00043 -0.00148 -0.00144
H17 0.00037 0.00089 -0.00095
H18 0.00008 -0.00057 0.00155
H19 -0.00038 -0.00059 -0.00004
H20 0.00013 0.00071 -0.00072
H21 -0.00106 -0.00098 0.00009
H22 0.00113 -0.00680 -0.00001
H23 -0.00214 -0.02840 -0.00372
H24 -0.00047 -0.00716 -0.00187
H25 -0.00360 -0.00664 -0.00208
H26 0.00002 -0.00002 -0.00044
H27 0.00247 -0.00662 -0.00262
Mg1 -0.00060 -0.00045 -0.00074
Mg2 0.00068 0.00224 -0.00172
Mg3 0.00012 0.00195 -0.00207
Mg4 -0.00037 0.00110 0.00013
Mg5 0.00020 -0.00002 -0.00025
Mg6 -0.00078 0.00108 -0.00094
Mg7 -0.00164 0.00499 0.00086
Mg8 0.00771 0.00613 -0.00003
Mg9 -0.00134 0.08235 0.01273
K1 0.00212 0.00029 0.00248
Rb1 -0.00114 -0.00220 -0.00178
Rb2 -0.00020 -0.00317 -0.00022
Rb3 -0.00118 -0.00304 -0.00198
Rb4 -0.00137 -0.00067 0.00365
Au1 0.00142 -0.00427 0.00691
Au2 -0.00022 -0.00087 -0.00028
Au3 -0.00042 -0.00135 0.00087
Au4 0.00046 -0.00654 0.00974

Mg9 moved by 0.00682 0.00431 0.01264; energy -85063.391181
H1 0.00074 -0.00026 -0.00142
H2 -0.00006 -0.00080 0.00057
H3 0.00012 0.00071 -0.00191
H4 0.00046 -0.00187 -0.00353
H5 0.00079 0.00721 0.00532
H6 0.00139 0.00155 -0.00234
H7 -0.00158 -0.00156 -0.00349
H8 -0.00005 -0.00117 0.00099
H9 -0.00141 0.00012 -0.00148
H10 0.00051 -0.00111 -0.00148
H11 -0.00129 -0.00164 0.00231
H12 0.00074 -0.00033 -0.00133
H13 -0.00182 -0.00023 -0.00295
H14 -0.00021 -0.00297 0.00268
H15 -0.00159 -0.00156 -0.00272
H16 0.00150 0.00021 -0.00420
H17 0.00057 0.00041 -0.00087
H18 0.00102 -0.00230 -0.00364
H19 -0.00134 0.00009 0.00041
H20 -0.00076 0.00012 0.00065
H21 -0.00384 0.00016 0.00047
H22 0.00126 0.00159 0.01245
H23 0.00104 0.00885 0.00415
H24 0.01855 0.00356 0.02082
H25 0.01709 0.00458 0.01761
H26 0.00032 0.00097 0.00059
H27 0.00006 0.00303 0.01235
Mg1 0.00175 0.00094 0.00316
Mg2 -0.00481 0.00058 0.00358
Mg3 0.00273 0.00139 0.01245
Mg4 -0.00439 0.00152 0.00473
Mg5 0.00118 0.00206 0.00364
Mg6 0.00382 0.00285 0.01465
Mg7 0.01190 -0.00330 -0.01108
Mg8 0.01278 -0.00476 -0.00970
Mg9 -0.06027 -0.03053 -0.06877
K1 0.00021 -0.00084 0.00032
Rb1 0.00095 0.00164 -0.00058
Rb2 -0.00155 0.00193 0.00164
Rb3 0.00077 0.00471 0.00142
Rb4 0.00052 -0.00124 0.00157
Au1 0.00097 0.00362 -0.00454
Au2 -0.00078 0.00212 -0.00005
Au3 -0.00065 -0.00072 0.00096
Au4 0.00265 0.00070 -0.00342

Mg9 moved by -0.00682 -0.00431 -0.01264; energy -85063.391196
H1 -0.00048 0.00090 0.00081
H2 0.00040 -0.00140 -0.00030
H3 -0.00066 0.00126 -0.00068
H4 -0.00139 0.00174 0.00422
H5 -0.00012 -0.00754 -0.00355
H6 -0.00112 -0.00110 0.00342
H7 0.00220 0.00178 0.00286
H8 0.00015 -0.00042 0.00146
H9 0.00142 -0.00026 0.00172
H10 -0.00048 -0.00081 -0.00041
H11 0.00038 0.00306 -0.00328
H12 -0.00099 0.00103 0.00140
H13 0.00156 -0.00002 0.00230
H14 -0.00008 0.00244 -0.00177
H15 0.00167 0.00152 0.00237
H16 -0.00101 -0.00096 0.00229
H17 0.00031 0.00056 -0.00028
H18 -0.00077 0.00149 0.00308
H19 0.00080 0.00020 -0.00076
H20 0.00083 0.00057 -0.00092
H21 0.00213 -0.00032 -0.00024
H22 -0.00158 -0.00193 -0.01223
H23 -0.00109 -0.00965 -0.00393
H24 -0.01617 -0.00354 -0.01830
H25 -0.01831 -0.00505 -0.01808
H26 0.00088 -0.00028 -0.00120
H27 0.00048 -0.00369 -0.01195
Mg1 -0.00175 -0.00156 -0.00264
Mg2 0.00611 -0.00087 -0.00472
Mg3 -0.00404 -0.00111 -0.01328
Mg4 0.00358 -0.00152 -0.00156
Mg5 -0.00128 -0.00137 -0.00280
Mg6 -0.00402 -0.00372 -0.01272
Mg7 -0.01289 0.00222 0.01029
Mg8 -0.00994 0.00645 0.00868
Mg9 0.05942 0.03464 0.06666
K1 0.00042 0.00144 -0.00008
Rb1 -0.00145 -0.00164 -0.00052
Rb2 0.00010 -0.00110 0.00103
Rb3 -0.00092 -0.00290 -0.00104
Rb4 0.00029 0.00042 0.00154
Au1 -0.00066 -0.00317 0.00137
Au2 -0.00034 0.00063 -0.00220
Au3 -0.00001 -0.00155 -0.00009
Au4 -0.00158 -0.00483 0.00403

K1 moved by 0.01500 0.00002 0.00000; energy -85063.391657
H1 -0.00018 0.00040 -0.00023
H2 0.00086 -0.00173 0.00045
H3 -0.00122 0.00115 -0.00129
H4 -0.00025 0.00035 0.00026
H5 0.00000 0.00060 -0.00002
H6 0.00195 -0.00076 0.00049
H7 0.00046 -0.00041 -0.00027
H8 0.00392 -0.00341 -0.00100
H9 0.00091 -0.00030 0.00077
H10 -0.00105 -0.00190 -0.00067
H11 0.00309 0.00198 0.00293
H12 -0.00033 0.00030 0.00012
H13 0.00154 0.00005 -0.00038
H14 0.00523 0.00159 0.00394
H15 0.00051 -0.00019 -0.00022
H16 -0.00099 0.00086 -0.00118
H17 0.00408 -0.00078 -0.00358
H18 -0.00010 -0.00020 -0.00033
H19 -0.00061 -0.00050 0.00043
H20 0.00039 0.00043 0.00029
H21 -0.00082 -0.00052 0.00025
H22 -0.00018 0.00024 -0.00039
H23 -0.00010 0.00031 -0.00073
H24 0.00046 0.00030 0.00030
H25 0.00068 -0.00002 0.00040
H26 0.00046 -0.00052 0.00067
H27 0.00006 -0.00034 0.00029
Mg1 0.00138 0.00035 -0.00027
Mg2 0.00146 -0.00103 -0.00007
Mg3 -0.00311 0.00067 -0.00051
Mg4 0.00142 -0.00015 0.00152
Mg5 -0.00079 0.00166 0.00014
Mg6 -0.00108 -0.00193 0.00134
Mg7 0.00002 0.00110 -0.00091
Mg8 0.00062 0.00134 -0.00043
Mg9 -0.00055 0.00011 -0.00049
K1 -0.03150 -0.00036 0.00029
Rb1 -0.00084 0.00004 -0.00052
Rb2 -0.00011 0.00039 0.00114
Rb3 -0.00055 0.00080 0.00013
Rb4 0.00618 -0.00032 0.00160
Au1 0.00357 -0.00047 0.00240
Au2 0.00132 0.00384 -0.00690
Au3 0.00157 -0.00033 -0.00389
Au4 0.00223 -0.00270 0.00413

K1 moved by -0.01500 -0.00002 0.00000; energy -85063.391646
H1 0.00042 0.00026 -0.00037
H2 -0.00052 -0.00048 -0.00018
H3 0.00068 0.00084 -0.00130
H4 -0.00067 -0.00051 0.00034
H5 0.00064 -0.00096 0.00170
H6 -0.00164 0.00120 0.00057
H7 0.00016 0.00065 -0.00033
H8 -0.00367 0.00175 0.00326
H9 -0.00095 0.00012 -0.00049
H10 0.00107 -0.00003 -0.00123
H11 -0.00390 -0.00054 -0.00369
H12 0.00011 0.00039 -0.00007
H13 -0.00180 -0.00033 -0.00029
H14 -0.00576 -0.00218 -0.00329
H15 -0.00044 0.00014 -0.00015
H16 0.00145 -0.00166 -0.00068
H17 -0.00332 0.00177 0.00262
H18 0.00033 -0.00058 -0.00016
H19 0.00006 0.00078 -0.00077
H20 -0.00032 0.00026 -0.00055
H21 -0.00090 0.00036 -0.00003
H22 -0.00005 -0.00064 0.00045
H23 0.00008 -0.00115 0.00106
H24 0.00004 -0.00033 0.00082
H25 0.00005 -0.00011 0.00049
H26 0.00075 0.00119 -0.00127
H27 0.00045 -0.00029 0.00026
Mg1 -0.00137 -0.00100 0.00075
Mg2 -0.00030 0.00072 -0.00100
Mg3 0.00197 -0.00036 -0.00024
Mg4 -0.00214 0.00017 0.00162
Mg5 0.00066 -0.00094 0.00075
Mg6 0.00073 0.00108 0.00043
Mg7 -0.00096 -0.00219 0.00009
Mg8 0.00220 0.00038 -0.00054
Mg9 -0.00038 0.00370 -0.00156
K1 0.03234 0.00111 0.00004
Rb1 0.00034 -0.00004 -0.00056
Rb2 -0.00134 0.00042 0.00153
Rb3 0.00043 0.00103 0.00024
Rb4 -0.00536 -0.00048 0.00152
Au1 -0.00338 0.00086 -0.00567
Au2 -0.00240 -0.00108 0.00453
Au3 -0.00228 -0.00191 0.00483
Au4 -0.00112 -0.00139 -0.00351

K1 moved by 0.00046 0.01499 -0.00001; energy -85063.391725
H1 0.00014 -0.00030 -0.00041
H2 0.00016 -0.00063 0.00005
H3 -0.00020 0.00068 -0.00122
H4 -0.00057 -0.00170 0.00010
H5 0.00029 0.00030 0.00030
H6 0.00080 0.00244 0.00078
H7 0.00035 -0.00157 -0.00047
H8 -0.00112 0.00092 0.00167
H9 -0.00159 0.00023 0.00111
H10 -0.00120 -0.00208 -0.00073
H11 0.00123 0.00187 0.00095
H12 0.00010 -0.00067 -0.00011
H13 -0.00009 0.00541 -0.00032
H14 0.00197 0.00081 0.00153
H15 -0.00010 -0.00323 -0.00030
H16 0.00169 -0.00154 -0.00065
H17 -0.00091 0.00142 0.00044
H18 -0.00003 -0.00137 -0.00039
H19 -0.00053 -0.00017 0.00051
H20 0.00011 0.00053 -0.00030
H21 -0.00097 -0.00046 0.00061
H22 0.00022 -0.00048 0.00075
H23 0.00018 0.00003 -0.00029
H24 0.00055 -0.00053 0.00141
H25 0.00025 -0.00049 0.00104
H26 0.00046 0.00071 -0.00071
H27 0.00030 -0.00053 0.00075
Mg1 0.00107 0.00145 0.00003
Mg2 -0.00045 0.00167 -0.00080
Mg3 -0.00035 0.00808 -0.00354
Mg4 -0.00045 0.00168 0.00144
Mg5 0.00074 0.00472 -0.00008
Mg6 -0.00101 0.00453 0.00043
Mg7 -0.00037 -0.00020 -0.00139
Mg8 0.00151 0.00169 -0.00227
Mg9 -0.00075 0.00185 -0.00222
K1 -0.00141 -0.02246 -0.00310
Rb1 -0.00028 0.00141 0.00246
Rb2 -0.00081 0.00039 0.00175
Rb3 -0.00007 0.00274 0.00296
Rb4 0.00070 -0.00174 0.00188
Au1 -0.00056 -0.00043 -0.00126
Au2 0.00070 0.00041 -0.00188
Au3 0.00066 -0.00217 -0.00035
Au4 -0.00036 -0.00321 -0.00014

K1 moved by -0.00046 -0.01499 0.00001; energy -85063.391717
H1 0.00010 0.00095 -0.00018
H2 0.00017 -0.00157 0.00021
H3 -0.00034 0.00128 -0.00136
H4 -0.00034 0.00153 0.00050
H5 0.00033 -0.00067 0.00136
H6 -0.00044 -0.00214 0.00035
H7 0.00028 0.00179 -0.00014
H8 0.00122 -0.00248 0.00078
H9 0.00156 -0.00048 -0.00081
H10 0.00120 0.00016 -0.00117
H11 -0.00214 -0.00049 -0.00189
H12 -0.00033 0.00136 0.00016
H13 -0.00016 -0.00514 -0.00039
H14 -0.00227 -0.00130 -0.00065
H15 0.00017 0.00322 -0.00007
H16 -0.00120 0.00075 -0.00121
H17 0.00180 -0.00048 -0.00159
H18 0.00027 0.00059 -0.00010
H19 -0.00002 0.00046 -0.00085
H20 -0.00005 0.00016 0.00004
H21 -0.00076 0.00030 -0.00038
H22 -0.00046 0.00009 -0.00069
H23 -0.00018 -0.00086 0.00062
H24 -0.00003 0.00050 -0.00028
H25 0.00047 0.00036 -0.00016
H26 0.00074 -0.00003 0.00012
H27 0.00021 -0.00010 -0.00019
Mg1 -0.00107 -0.00208 0.00045
Mg2 0.00162 -0.00196 -0.00027
Mg3 -0.00079 -0.00793 0.00291
Mg4 -0.00027 -0.00166 0.00171
Mg5 -0.00084 -0.00397 0.00098
Mg6 0.00062 -0.00534 0.00134
Mg7 -0.00057 -0.00089 0.00057
Mg8 0.00131 0.00003 0.00127
Mg9 -0.00020 0.00194 0.00016
K1 0.00199 0.02286 0.00319
Rb1 -0.00022 -0.00142 -0.00359
Rb2 -0.00063 0.00043 0.00093
Rb3 -0.00006 -0.00087 -0.00254
Rb4 0.00011 0.00092 0.00123
Au1 0.00090 0.00084 -0.00185
Au2 -0.00183 0.00232 -0.00034
Au3 -0.00131 -0.00009 0.00117
Au4 0.00141 -0.00089 0.00066

K1 moved by 0.00682 0.00431 0.01264; energy -85063.391596
H1 -0.00002 0.00038 -0.00034
H2 0.00029 -0.00083 0.00106
H3 -0.00072 0.00121 -0.00120
H4 -0.00042 0.00002 0.00038
H5 -0.00014 0.00044 -0.00022
H6 0.00104 -0.00024 0.00160
H7 0.00043 -0.00026 -0.00018
H8 -0.00078 0.00020 0.00304
H9 0.00051 0.00015 0.00141
H10 -0.00073 -0.00155 -0.00040
H11 0.00473 0.00235 0.00476
H12 -0.00014 0.00015 0.00018
H13 0.00062 0.00146 0.00072
H14 0.00561 0.00152 0.00441
H15 0.00019 -0.00102 0.00017
H16 0.00004 0.00001 -0.00053
H17 -0.00118 0.00087 0.00097
H18 -0.00001 -0.00042 -0.00021
H19 -0.00025 0.00068 -0.00036
H20 0.00048 0.00004 -0.00021
H21 -0.00063 0.00016 0.00030
H22 -0.00032 0.00060 -0.00047
H23 -0.00028 0.00033 -0.00101
H24 0.00011 0.00063 0.00062
H25 0.00050 0.00037 0.00018
H26 0.00084 0.00048 -0.00068
H27 0.00020 0.00011 0.00018
Mg1 0.00039 -0.00021 0.00017
Mg2 0.00121 -0.00074 -0.00035
Mg3 -0.00170 -0.00004 -0.00164
Mg4 0.00038 0.00022 0.00155
Mg5 -0.00037 0.00177 -0.00044
Mg6 -0.00056 -0.00023 0.00032
Mg7 -0.00088 -0.00194 -0.00022
Mg8 0.00132 -0.00107 0.00017
Mg9 -0.00027 -0.00091 -0.00042
K1 -0.01426 -0.00924 -0.03619
Rb1 -0.00057 0.00302 0.00287
Rb2 -0.00047 0.00107 0.00184
Rb3 -0.00043 0.00399 0.00326
Rb4 0.00309 -0.00050 0.00042
Au1 0.00481 -0.00019 0.00338
Au2 -0.00338 0.00120 0.00143
Au3 -0.00191 -0.00141 0.00302
Au4 0.00363 -0.00259 0.00665

K1 moved by -0.00682 -0.00431 -0.01264; energy -85063.391587
H1 0.00026 0.00027 -0.00025
H2 0.00006 -0.00135 -0.00087
H3 0.00019 0.00077 -0.00138
H4 -0.00050 -0.00018 0.00023
H5 0.00079 -0.00079 0.00190
H6 -0.00074 0.00071 -0.00056
H7 0.00020 0.00049 -0.00042
H8 0.00089 -0.00177 -0.00059
H9 -0.00052 -0.00028 -0.00115
H10 0.00075 -0.00036 -0.00150
H11 -0.00532 -0.00088 -0.00535
H12 -0.00009 0.00054 -0.00013
H13 -0.00088 -0.00171 -0.00140
H14 -0.00625 -0.00210 -0.00377
H15 -0.00012 0.00098 -0.00054
H16 0.00042 -0.00079 -0.00134
H17 0.00204 0.00009 -0.00212
H18 0.00024 -0.00036 -0.00028
H19 -0.00030 -0.00039 0.00002
H20 -0.00041 0.00065 -0.00005
H21 -0.00109 -0.00032 -0.00008
H22 0.00008 -0.00099 0.00053
H23 0.00025 -0.00118 0.00133
H24 0.00040 -0.00066 0.00050
H25 0.00022 -0.00050 0.00070
H26 0.00037 0.00019 0.00008
H27 0.00031 -0.00074 0.00037
Mg1 -0.00039 -0.00043 0.00030
Mg2 -0.00003 0.00044 -0.00074
Mg3 0.00056 0.00036 0.00089
Mg4 -0.00110 -0.00021 0.00161
Mg5 0.00026 -0.00105 0.00133
Mg6 0.00018 -0.00065 0.00146
Mg7 -0.00005 0.00085 -0.00060
Mg8 0.00151 0.00279 -0.00116
Mg9 -0.00067 0.00472 -0.00163
K1 0.01499 0.00979 0.03633
Rb1 0.00008 -0.00307 -0.00399
Rb2 -0.00098 -0.00025 0.00084
Rb3 0.00029 -0.00210 -0.00285
Rb4 -0.00227 -0.00031 0.00268
Au1 -0.00478 0.00057 -0.00671
Au2 0.00231 0.00156 -0.00370
Au3 0.00119 -0.00086 -0.00214
Au4 -0.00234 -0.00148 -0.00583

Rb1 moved by 0.01500 0.00002 0.00000; energy -85063.391729
H1 -0.00013 0.00033 -0.00037
H2 0.00076 -0.00166 0.00040
H3 -0.00032 0.00092 -0.00136
H4 -0.00025 -0.00014 0.00011
H5 0.00021 0.00030 0.00036
H6 0.00007 -0.00018 -0.00059
H7 0.00035 0.00020 -0.00009
H8 0.00211 -0.00012 0.00263
H9 -0.00010 0.00039 0.00138
H10 -0.00018 -0.00068 -0.00136
H11 -0.00054 0.00107 -0.00111
H12 -0.00112 0.00109 -0.00118
H13 0.00013 -0.00021 -0.00035
H14 0.00035 -0.00029 -0.00011
H15 0.00125 0.00023 -0.00059
H16 0.00005 -0.00041 -0.00043
H17 0.00045 0.00009 0.00007
H18 -0.00088 -0.00081 0.00063
H19 -0.00001 0.00040 0.00044
H20 0.00023 0.00011 -0.00006
H21 0.00032 0.00049 -0.00004
H22 0.00024 -0.00053 -0.00047
H23 0.00055 0.00009 -0.00038
H24 0.00078 -0.00115 0.00072
H25 -0.00037 0.00007 0.00045
H26 0.00101 -0.00019 0.00042
H27 -0.00070 -0.00024 0.00029
Mg1 0.00001 -0.00059 -0.00109
Mg2 0.00046 0.00018 0.00106
Mg3 -0.00050 0.00007 -0.00064
Mg4 0.00114 -0.00025 0.00157
Mg5 -0.00091 -0.00084 0.00237
Mg6 -0.00057 0.00063 -0.00094
Mg7 0.00103 -0.00212 -0.00060
Mg8 -0.00124 0.00137 -0.00062
Mg9 0.00108 0.00275 -0.00073
K1 -0.00027 0.00027 0.00005
Rb1 -0.02131 -0.00180 -0.00083
Rb2 0.00513 0.00050 0.00161
Rb3 0.00117 0.00103 0.00018
Rb4 0.00020 -0.00037 0.00155
Au1 0.00095 -0.00134 -0.00106
Au2 -0.00028 0.00444 -0.00164
Au3 0.00428 -0.00162 -0.00491
Au4 0.00536 -0.00151 0.00524

Rb1 moved by -0.01500 -0.00002 0.00000; energy -85063.391737
H1 0.00037 0.00032 -0.00023
H2 -0.00043 -0.00055 -0.00014
H3 -0.00022 0.00105 -0.00123
H4 -0.00066 -0.00003 0.00049
H5 0.00042 -0.00068 0.00131
H6 0.00022 0.00066 0.00162
H7 0.00027 0.00003 -0.00052
H8 -0.00193 -0.00137 -0.00013
H9 0.00010 -0.00052 -0.00113
H10 0.00021 -0.00123 -0.00054
H11 -0.00036 0.00033 0.00017
H12 0.00090 -0.00039 0.00122
H13 -0.00039 -0.00006 -0.00032
H14 -0.00068 -0.00019 0.00101
H15 -0.00118 -0.00027 0.00020
H16 0.00041 -0.00037 -0.00144
H17 0.00043 0.00086 -0.00121
H18 0.00111 0.00004 -0.00114
H19 -0.00053 -0.00011 -0.00078
H20 -0.00017 0.00058 -0.00022
H21 -0.00202 -0.00067 0.00027
H22 -0.00048 0.00013 0.00053
H23 -0.00063 -0.00096 0.00071
H24 -0.00029 0.00112 0.00040
H25 0.00110 -0.00020 0.00044
H26 0.00025 0.00083 -0.00102
H27 0.00121 -0.00038 0.00026
Mg1 -0.00002 -0.00006 0.00157
Mg2 0.00072 -0.00049 -0.00214
Mg3 -0.00064 0.00021 -0.00011
Mg4 -0.00186 0.00024 0.00159
Mg5 0.00079 0.00156 -0.00148
Mg6 0.00021 -0.00149 0.00272
Mg7 -0.00197 0.00101 -0.00022
Mg8 0.00407 0.00038 -0.00037
Mg9 -0.00203 0.00105 -0.00132
K1 0.00091 0.00030 0.00017
Rb1 0.02078 0.00175 0.00011
Rb2 -0.00656 0.00033 0.00110
Rb3 -0.00130 0.00083 0.00020
Rb4 0.00060 -0.00044 0.00156
Au1 -0.00067 0.00183 -0.00206
Au2 -0.00082 -0.00165 -0.00058
Au3 -0.00474 -0.00068 0.00554
Au4 -0.00451 -0.00264 -0.00489

Rb1 moved by 0.00046 0.01499 -0.00001; energy -85063.391777
H1 0.00013 -0.00007 -0.00011
H2 0.00018 -0.00124 0.00020
H3 -0.00025 0.00106 -0.00163
H4 -0.00025 -0.00011 0.00079
H5 0.00034 -0.00133 0.00112
H6 0.00006 0.00079 0.00040
H7 0.00011 0.00010 0.00011
H8 0.00144 0.00055 0.00328
H9 0.00008 0.00059 0.00013
H10 0.00025 -0.00158 -0.00080
H11 -0.00026 0.00117 -0.00087
H12 0.00068 0.00025 0.00068
H13 -0.00013 -0.00089 -0.00008
H14 -0.00018 0.00024 0.00095
H15 0.00012 0.00239 -0.00192
H16 0.00000 -0.00103 -0.00083
H17 0.00016 0.00093 -0.00095
H18 -0.00054 -0.00053 0.00023
H19 0.00044 -0.00134 -0.00068
H20 -0.00008 0.00055 -0.00070
H21 0.00031 -0.00235 0.00002
H22 -0.00070 -0.00116 -0.00035
H23 0.00025 0.00024 -0.00028
H24 -0.00107 -0.00265 0.00062
H25 0.00045 -0.00041 0.00062
H26 0.00060 0.00117 -0.00095
H27 0.00020 -0.00077 0.00022
Mg1 -0.00021 -0.00060 0.00062
Mg2 0.00082 -0.00044 -0.00041
Mg3 -0.00058 -0.00067 -0.00159
Mg4 -0.00048 0.00094 0.00152
Mg5 -0.00118 0.00317 -0.00243
Mg6 0.00095 0.00173 -0.00150
Mg7 -0.00200 0.00212 -0.00023
Mg8 0.00106 0.00821 -0.00022
Mg9 0.00114 0.00408 -0.00066
K1 0.00034 0.00170 0.00324
Rb1 -0.00272 -0.01511 -0.00204
Rb2 -0.00049 -0.00090 0.00152
Rb3 0.00005 0.00092 -0.00063
Rb4 0.00032 -0.00080 0.00192
Au1 -0.00136 0.00215 -0.00168
Au2 0.00150 0.00295 -0.00047
Au3 -0.00122 -0.00159 0.00195
Au4 0.00171 -0.00243 0.00186

Rb1 moved by -0.00046 -0.01499 0.00001; energy -85063.391778
H1 0.00012 0.00072 -0.00047
H2 0.00017 -0.00090 0.00009
H3 -0.00029 0.00091 -0.00095
H4 -0.00066 -0.00006 -0.00018
H5 0.00030 0.00095 0.00055
H6 0.00022 -0.00031 0.00063
H7 0.00052 0.00013 -0.00072
H8 -0.00127 -0.00205 -0.00077
H9 -0.00008 -0.00073 0.00013
H10 -0.00023 -0.00033 -0.00111
H11 -0.00065 0.00024 -0.00007
H12 -0.00090 0.00043 -0.00063
H13 -0.00013 0.00062 -0.00059
H14 -0.00013 -0.00073 -0.00006
H15 -0.00006 -0.00250 0.00165
H16 0.00046 0.00025 -0.00103
H17 0.00072 0.00003 -0.00019
H18 0.00077 -0.00025 -0.00072
H19 -0.00100 0.00164 0.00036
H20 0.00015 0.00014 0.00042
H21 -0.00201 0.00210 0.00023
H22 0.00048 0.00077 0.00042
H23 -0.00026 -0.00108 0.00061
H24 0.00161 0.00264 0.00049
H25 0.00027 0.00028 0.00027
H26 0.00060 -0.00050 0.00036
H27 0.00031 0.00014 0.00033
Mg1 0.00022 -0.00004 -0.00017
Mg2 0.00035 0.00014 -0.00069
Mg3 -0.00056 0.00096 0.00084
Mg4 -0.00024 -0.00093 0.00163
Mg5 0.00110 -0.00247 0.00338
Mg6 -0.00134 -0.00260 0.00332
Mg7 0.00109 -0.00321 -0.00060
Mg8 0.00176 -0.00656 -0.00078
Mg9 -0.00212 -0.00027 -0.00140
K1 0.00030 -0.00112 -0.00296
Rb1 0.00210 0.01496 0.00058
Rb2 -0.00095 0.00172 0.00116
Rb3 -0.00018 0.00092 0.00101
Rb4 0.00049 -0.00002 0.00120
Au1 0.00160 -0.00164 -0.00143
Au2 -0.00253 -0.00006 -0.00173
Au3 0.00053 -0.00066 -0.00109
Au4 -0.00063 -0.00167 -0.00131

Rb1 moved by 0.00682 0.00431 0.01264; energy -85063.391728
H1 -0.00005 0.00026 -0.00084
H2 0.00047 -0.00144 0.00067
H3 -0.00034 0.00047 -0.00198
H4 -0.00056 0.00004 -0.00015
H5 0.00024 -0.00062 0.00118
H6 -0.00056 -0.00006 -0.00175
H7 0.00060 0.00027 -0.00062
H8 0.00225 0.00014 0.00386
H9 0.00070 0.00003 -0.00086
H10 -0.00018 -0.00050 -0.00130
H11 -0.00069 0.00093 -0.00111
H12 -0.00141 0.00133 -0.00094
H13 -0.00002 0.00015 -0.00037
H14 -0.00008 -0.00024 0.00108
H15 0.00050 -0.00139 0.00282
H16 0.00026 -0.00015 -0.00088
H17 0.00065 0.00036 -0.00064
H18 0.00026 -0.00017 -0.00014
H19 0.00034 -0.00087 -0.00010
H20 0.00008 0.00021 -0.00027
H21 -0.00036 0.00001 0.00127
H22 -0.00040 -0.00110 -0.00035
H23 0.00060 -0.00012 0.00005
H24 0.00042 -0.00086 0.00129
H25 0.00012 -0.00029 0.00027
H26 0.00040 0.00023 0.00018
H27 -0.00020 -0.00047 0.00055
Mg1 -0.00079 -0.00011 0.00069
Mg2 0.00143 0.00026 0.00130
Mg3 -0.00075 -0.00065 0.00221
Mg4 0.00045 -0.00086 0.00170
Mg5 0.00032 -0.00219 0.00163
Mg6 -0.00117 -0.00146 0.00023
Mg7 -0.00018 0.00039 -0.00103
Mg8 0.00008 0.00388 -0.00134
Mg9 0.00073 0.00394 -0.00119
K1 0.00007 0.00327 0.00355
Rb1 -0.01061 -0.00627 -0.01725
Rb2 0.00218 0.00026 0.00064
Rb3 0.00044 0.00026 -0.00003
Rb4 0.00032 -0.00049 0.00386
Au1 0.00014 0.00071 -0.00189
Au2 0.00011 0.00444 -0.00113
Au3 -0.00163 -0.00047 0.00156
Au4 0.00581 -0.00102 0.00556

Rb1 moved by -0.00682 -0.00431 -0.01264; energy -85063.391745
H1 0.00029 0.00040 0.00024
H2 -0.00013 -0.00077 -0.00040
H3 -0.00021 0.00151 -0.00059
H4 -0.00035 -0.00019 0.00076
H5 0.00039 0.00025 0.00049
H6 0.00083 0.00055 0.00274
H7 0.00002 -0.00004 0.00003
H8 -0.00201 -0.00157 -0.00133
H9 -0.00069 -0.00017 0.00111
H10 0.00021 -0.00141 -0.00060
H11 -0.00022 0.00047 0.00017
H12 0.00118 -0.00063 0.00099
H13 -0.00023 -0.00042 -0.00029
H14 -0.00022 -0.00027 -0.00020
H15 -0.00045 0.00127 -0.00311
H16 0.00020 -0.00063 -0.00098
H17 0.00023 0.00060 -0.00050
H18 -0.00003 -0.00061 -0.00034
H19 -0.00089 0.00116 -0.00025
H20 -0.00001 0.00049 0.00000
H21 -0.00135 -0.00018 -0.00104
H22 0.00016 0.00072 0.00040
H23 -0.00066 -0.00073 0.00028
H24 0.00008 0.00083 -0.00019
H25 0.00061 0.00017 0.00061
H26 0.00080 0.00046 -0.00078
H27 0.00071 -0.00015 0.00000
Mg1 0.00079 -0.00054 -0.00022
Mg2 -0.00025 -0.00059 -0.00238
Mg3 -0.00042 0.00090 -0.00293
Mg4 -0.00116 0.00086 0.00145
Mg5 -0.00044 0.00289 -0.00074
Mg6 0.00080 0.00062 0.00154
Mg7 -0.00076 -0.00147 0.00022
Mg8 0.00275 -0.00217 0.00038
Mg9 -0.00169 -0.00015 -0.00084
K1 0.00055 -0.00264 -0.00328
Rb1 0.01033 0.00616 0.01620
Rb2 -0.00361 0.00057 0.00204
Rb3 -0.00058 0.00160 0.00041
Rb4 0.00049 -0.00031 -0.00078
Au1 0.00019 -0.00029 -0.00123
Au2 -0.00120 -0.00162 -0.00110
Au3 0.00097 -0.00180 -0.00068
Au4 -0.00506 -0.00314 -0.00521

Rb2 moved by 0.01500 0.00002 0.00000; energy -85063.391621
H1 0.00067 0.00030 -0.00026
H2 0.00031 -0.00108 0.00022
H3 0.00157 0.00099 -0.00129
H4 -0.00075 -0.00014 0.00065
H5 0.00030 -0.00128 0.00167
H6 -0.00043 0.00056 0.00185
H7 0.00011 0.00016 -0.00057
H8 0.00718 -0.00489 -0.00062
H9 -0.00075 -0.00036 -0.00137
H10 0.00019 -0.00144 -0.00070
H11 -0.00057 0.00026 0.00051
H12 0.00249 0.00234 -0.00189
H13 -0.00039 -0.00011 -0.00029
H14 0.00396 0.00238 0.00195
H15 -0.00098 0.00002 -0.00021
H16 0.00042 -0.00007 -0.00124
H17 0.00030 0.00088 -0.00149
H18 0.00280 -0.00293 0.00181
H19 -0.00042 0.00022 -0.00058
H20 0.00016 0.00119 -0.00060
H21 -0.00159 -0.00033 0.00003
H22 -0.00047 -0.00023 0.00039
H23 0.00245 -0.00351 -0.00177
H24 -0.00040 0.00010 0.00058
H25 0.00087 -0.00016 0.00046
H26 0.00274 0.00340 0.00196
H27 0.00203 -0.00029 0.00025
Mg1 -0.00015 -0.00102 0.00376
Mg2 0.00074 0.00055 -0.00411
Mg3 0.00001 0.00014 -0.00032
Mg4 -0.00313 0.00024 0.00152
Mg5 0.00112 0.00114 -0.00048
Mg6 0.00090 -0.00125 0.00168
Mg7 -0.00106 0.00027 0.00013
Mg8 0.00319 0.00084 -0.00025
Mg9 -0.00110 0.00140 -0.00149
K1 0.00093 0.00019 0.00013
Rb1 0.00559 0.00004 -0.00030
Rb2 -0.03529 0.00023 0.00163
Rb3 -0.00163 0.00089 0.00025
Rb4 -0.00075 -0.00039 0.00158
Au1 0.00380 0.00523 -0.00303
Au2 0.00060 -0.00125 -0.00045
Au3 0.00177 -0.00054 0.00458
Au4 0.00265 -0.00268 -0.00428

Rb2 moved by -0.01500 -0.00002 0.00000; energy -85063.391642
H1 -0.00042 0.00035 -0.00032
H2 0.00002 -0.00112 0.00003
H3 -0.00211 0.00099 -0.00129
H4 -0.00018 -0.00002 -0.00004
H5 0.00031 0.00089 0.00000
H6 0.00071 -0.00006 -0.00084
H7 0.00053 0.00007 -0.00003
H8 -0.00735 0.00358 0.00311
H9 0.00076 0.00023 0.00160
H10 -0.00017 -0.00048 -0.00121
H11 -0.00034 0.00114 -0.00145
H12 -0.00278 -0.00175 0.00203
H13 0.00013 -0.00015 -0.00038
H14 -0.00409 -0.00274 -0.00103
H15 0.00105 -0.00005 -0.00018
H16 0.00005 -0.00071 -0.00062
H17 0.00058 0.00009 0.00036
H18 -0.00252 0.00205 -0.00222
H19 -0.00013 0.00007 0.00025
H20 -0.00011 -0.00051 0.00034
H21 -0.00013 0.00018 0.00020
H22 0.00023 -0.00017 -0.00034
H23 -0.00241 0.00260 0.00201
H24 0.00091 -0.00012 0.00053
H25 -0.00014 0.00003 0.00042
H26 -0.00155 -0.00279 -0.00263
H27 -0.00152 -0.00035 0.00030
Mg1 0.00012 0.00036 -0.00329
Mg2 0.00047 -0.00087 0.00303
Mg3 -0.00115 0.00013 -0.00040
Mg4 0.00241 -0.00018 0.00161
Mg5 -0.00120 -0.00043 0.00140
Mg6 -0.00131 0.00038 0.00011
Mg7 0.00013 -0.00136 -0.00096
Mg8 -0.00037 0.00088 -0.00075
Mg9 0.00014 0.00241 -0.00056
K1 -0.00030 0.00041 0.00012
Rb1 -0.00610 -0.00006 -0.00082
Rb2 0.03389 0.00042 0.00116
Rb3 0.00150 0.00095 0.00015
Rb4 0.00155 -0.00045 0.00151
Au1 -0.00338 -0.00466 -0.00010
Au2 -0.00174 0.00404 -0.00177
Au3 -0.00245 -0.00176 -0.00379
Au4 -0.00155 -0.00147 0.00475

Rb2 moved by 0.00046 0.01499 -0.00001; energy -85063.391611
H1 0.00013 0.00051 0.00037
H2 -0.00001 -0.00070 -0.00022
H3 -0.00022 0.00246 -0.00090
H4 -0.00095 -0.00022 0.00094
H5 0.00031 -0.00151 0.00129
H6 0.00015 0.00066 0.00062
H7 0.00080 0.00001 0.00030
H8 -0.00497 0.00234 0.00267
H9 -0.00004 0.00046 0.00018
H10 -0.00016 -0.00202 -0.00082
H11 -0.00034 0.00136 -0.00137
H12 0.00100 0.00383 -0.00199
H13 -0.00014 -0.00052 -0.00024
H14 0.00271 0.00167 0.00153
H15 0.00008 -0.00015 -0.00002
H16 0.00037 -0.00138 -0.00078
H17 0.00026 0.00119 -0.00160
H18 -0.00124 0.00347 -0.00246
H19 -0.00030 -0.00030 0.00007
H20 -0.00016 -0.00089 0.00002
H21 -0.00133 -0.00128 -0.00017
H22 -0.00019 -0.00065 0.00024
H23 -0.00204 0.00268 0.00164
H24 0.00057 -0.00096 0.00036
H25 0.00032 -0.00067 0.00009
H26 0.00307 0.00424 0.00215
H27 0.00022 -0.00413 -0.00088
Mg1 -0.00069 -0.00111 -0.00201
Mg2 0.00118 -0.00083 -0.00280
Mg3 -0.00050 -0.00025 -0.00038
Mg4 -0.00032 0.00792 -0.00408
Mg5 0.00091 0.00196 0.00019
Mg6 -0.00114 0.00112 0.00048
Mg7 0.00159 0.00285 0.00085
Mg8 0.00129 0.00270 -0.00094
Mg9 -0.00267 0.00553 0.00068
K1 0.00032 0.00027 0.00092
Rb1 0.00002 -0.00132 -0.00032
Rb2 -0.00189 -0.03759 0.00071
Rb3 -0.00003 0.00218 -0.00357
Rb4 0.00055 0.00305 0.00578
Au1 0.00458 0.00562 -0.00271
Au2 -0.00141 0.00207 -0.00082
Au3 0.00086 -0.00130 0.00387
Au4 -0.00055 -0.00237 0.00313

Rb2 moved by -0.00046 -0.01499 0.00001; energy -85063.391599
H1 0.00011 0.00013 -0.00097
H2 0.00035 -0.00149 0.00047
H3 -0.00032 -0.00049 -0.00169
H4 0.00003 0.00005 -0.00033
H5 0.00031 0.00114 0.00039
H6 0.00012 -0.00018 0.00042
H7 -0.00017 0.00022 -0.00090
H8 0.00494 -0.00387 -0.00020
H9 0.00005 -0.00059 0.00008
H10 0.00019 0.00009 -0.00109
H11 -0.00057 0.00005 0.00043
H12 -0.00134 -0.00328 0.00216
H13 -0.00012 0.00025 -0.00043
H14 -0.00291 -0.00215 -0.00063
H15 -0.00001 0.00010 -0.00035
H16 0.00009 0.00059 -0.00108
H17 0.00062 -0.00023 0.00047
H18 0.00159 -0.00440 0.00209
H19 -0.00025 0.00059 -0.00040
H20 0.00023 0.00157 -0.00027
H21 -0.00038 0.00112 0.00040
H22 -0.00005 0.00025 -0.00018
H23 0.00209 -0.00356 -0.00138
H24 -0.00006 0.00093 0.00076
H25 0.00040 0.00053 0.00080
H26 -0.00195 -0.00364 -0.00286
H27 0.00029 0.00351 0.00144
Mg1 0.00069 0.00048 0.00246
Mg2 0.00000 0.00054 0.00170
Mg3 -0.00065 0.00054 -0.00036
Mg4 -0.00040 -0.00804 0.00736
Mg5 -0.00100 -0.00123 0.00072
Mg6 0.00075 -0.00197 0.00130
Mg7 -0.00256 -0.00395 -0.00171
Mg8 0.00152 -0.00097 -0.00006
Mg9 0.00177 -0.00175 -0.00276
K1 0.00032 0.00031 -0.00068
Rb1 -0.00052 0.00130 -0.00077
Rb2 0.00036 0.03862 0.00176
Rb3 -0.00010 -0.00033 0.00392
Rb4 0.00026 -0.00382 -0.00258
Au1 -0.00405 -0.00500 -0.00045
Au2 0.00022 0.00074 -0.00141
Au3 -0.00153 -0.00097 -0.00303
Au4 0.00162 -0.00174 -0.00258

Rb2 moved by 0.00682 0.00431 0.01264; energy -85063.391618
H1 0.00032 0.00085 -0.00046
H2 0.00022 -0.00118 0.00002
H3 0.00059 0.00103 -0.00092
H4 -0.00025 0.00009 0.00022
H5 0.00046 -0.00119 0.00160
H6 0.00071 0.00015 0.00012
H7 -0.00007 0.00039 -0.00063
H8 0.00104 -0.00131 0.00145
H9 -0.00143 -0.00042 -0.00168
H10 0.00034 -0.00093 -0.00061
H11 -0.00008 0.00077 -0.00108
H12 0.00067 0.00095 0.00115
H13 -0.00020 0.00007 -0.00046
H14 0.00340 0.00205 0.00186
H15 -0.00043 0.00016 -0.00012
H16 0.00003 0.00008 -0.00085
H17 -0.00001 0.00100 -0.00212
H18 0.00182 -0.00223 0.00296
H19 -0.00079 -0.00002 -0.00092
H20 -0.00007 0.00045 -0.00003
H21 -0.00134 -0.00053 0.00032
H22 0.00007 -0.00045 -0.00034
H23 -0.00144 0.00132 0.00172
H24 0.00014 -0.00017 0.00067
H25 0.00061 -0.00035 0.00018
H26 0.00437 0.00553 0.00394
H27 0.00102 -0.00157 0.00107
Mg1 0.00254 -0.00304 0.00565
Mg2 -0.00184 -0.00201 0.00145
Mg3 -0.00033 -0.00010 0.00014
Mg4 -0.00143 -0.00192 0.00027
Mg5 -0.00023 0.00016 -0.00012
Mg6 0.00081 -0.00132 0.00112
Mg7 0.00033 0.00177 0.00019
Mg8 0.00217 0.00113 -0.00005
Mg9 -0.00183 0.00406 -0.00065
K1 0.00043 0.00059 0.00082
Rb1 0.00264 -0.00021 -0.00122
Rb2 -0.01624 -0.01085 -0.03169
Rb3 -0.00084 -0.00165 0.00185
Rb4 0.00008 0.00395 0.00506
Au1 0.00241 0.00374 -0.00276
Au2 -0.00025 0.00099 -0.00085
Au3 0.00379 0.00087 0.00918
Au4 -0.00192 -0.00068 0.00459

Rb2 moved by -0.00682 -0.00431 -0.01264; energy -85063.391588
H1 -0.00008 -0.00020 -0.00014
H2 0.00011 -0.00102 0.00024
H3 -0.00111 0.00092 -0.00147
H4 -0.00067 -0.00025 0.00039
H5 0.00015 0.00081 0.00007
H6 -0.00044 0.00034 0.00091
H7 0.00070 -0.00016 0.00003
H8 -0.00090 -0.00029 0.00100
H9 0.00141 0.00029 0.00190
H10 -0.00031 -0.00099 -0.00129
H11 -0.00083 0.00064 0.00014
H12 -0.00088 -0.00023 -0.00112
H13 -0.00006 -0.00033 -0.00021
H14 -0.00356 -0.00245 -0.00098
H15 0.00050 -0.00020 -0.00024
H16 0.00043 -0.00086 -0.00100
H17 0.00090 -0.00004 0.00101
H18 -0.00154 0.00136 -0.00340
H19 0.00024 0.00031 0.00057
H20 0.00013 0.00025 -0.00024
H21 -0.00038 0.00037 -0.00009
H22 -0.00031 0.00005 0.00039
H23 0.00146 -0.00215 -0.00139
H24 0.00037 0.00015 0.00044
H25 0.00012 0.00023 0.00069
H26 -0.00337 -0.00513 -0.00478
H27 -0.00051 0.00094 -0.00054
Mg1 -0.00254 0.00233 -0.00509
Mg2 0.00302 0.00170 -0.00253
Mg3 -0.00080 0.00036 -0.00087
Mg4 0.00072 0.00197 0.00285
Mg5 0.00013 0.00056 0.00103
Mg6 -0.00120 0.00047 0.00066
Mg7 -0.00128 -0.00288 -0.00101
Mg8 0.00065 0.00059 -0.00093
Mg9 0.00090 -0.00027 -0.00140
K1 0.00022 0.00000 -0.00059
Rb1 -0.00316 0.00020 0.00014
Rb2 0.01486 0.01206 0.03482
Rb3 0.00072 0.00354 -0.00146
Rb4 0.00071 -0.00469 -0.00190
Au1 -0.00204 -0.00328 -0.00038
Au2 -0.00086 0.00176 -0.00138
Au3 -0.00470 -0.00329 -0.00875
Au4 0.00307 -0.00346 -0.00410

Rb3 moved by 0.01500 0.00002 0.00000; energy -85063.391717
H1 -0.00093 0.00050 -0.00042
H2 -0.00020 -0.00060 0.00025
H3 -0.00057 0.00106 -0.00133
H4 0.00136 0.00093 -0.00065
H5 0.00354 0.00312 0.00342
H6 0.00033 -0.00003 0.00096
H7 0.00303 -0.00304 0.00254
H8 -0.00009 -0.00132 0.00190
H9 0.00018 0.00011 -0.00034
H10 -0.00064 -0.00097 0.00017
H11 0.00194 -0.00158 -0.00203
H12 -0.00047 0.00021 0.00040
H13 0.00167 -0.00003 -0.00029
H14 -0.00052 0.00031 -0.00048
H15 0.00057 0.00000 -0.00007
H16 -0.00062 -0.00041 -0.00258
H17 0.00270 0.00285 0.00112
H18 0.00003 -0.00024 -0.00052
H19 -0.00088 0.00043 -0.00006
H20 0.00064 -0.00061 -0.00229
H21 -0.00101 0.00018 0.00056
H22 -0.00085 -0.00030 -0.00005
H23 0.00006 0.00034 -0.00062
H24 0.00000 -0.00014 0.00017
H25 0.00251 -0.00029 0.00041
H26 0.00072 -0.00048 0.00049
H27 0.00061 -0.00030 0.00017
Mg1 0.00094 -0.00131 0.00124
Mg2 0.00209 0.00055 -0.00117
Mg3 -0.00343 0.00075 -0.00062
Mg4 0.00074 -0.00018 0.00179
Mg5 -0.00004 0.00097 -0.00324
Mg6 -0.00072 -0.00156 0.00465
Mg7 -0.00120 -0.00193 -0.00149
Mg8 0.00331 0.00041 -0.00035
Mg9 -0.00079 0.00301 -0.00023
K1 -0.00017 0.00031 -0.00003
Rb1 0.00099 0.00006 -0.00063
Rb2 -0.00228 0.00050 0.00122
Rb3 -0.02322 0.00121 -0.00438
Rb4 0.00109 -0.00037 0.00160
Au1 0.00405 0.00046 0.00373
Au2 0.00156 0.00035 -0.00354
Au3 0.00162 0.00311 -0.00045
Au4 0.00233 -0.00603 0.00108

Rb3 moved by -0.01500 -0.00002 0.00000; energy -85063.391720
H1 0.00117 0.00014 -0.00016
H2 0.00054 -0.00162 0.00000
H3 0.00003 0.00091 -0.00125
H4 -0.00221 -0.00101 0.00118
H5 -0.00282 -0.00337 -0.00161
H6 -0.00005 0.00052 0.00007
H7 -0.00242 0.00336 -0.00321
H8 0.00019 -0.00026 0.00054
H9 -0.00018 -0.00024 0.00060
H10 0.00066 -0.00095 -0.00205
H11 -0.00278 0.00287 0.00105
H12 0.00025 0.00048 -0.00035
H13 -0.00192 -0.00023 -0.00038
H14 0.00022 -0.00082 0.00134
H15 -0.00050 -0.00004 -0.00030
H16 0.00108 -0.00038 0.00074
H17 -0.00187 -0.00199 -0.00230
H18 0.00019 -0.00054 0.00003
H19 0.00034 -0.00015 -0.00028
H20 -0.00056 0.00131 0.00205
H21 -0.00071 -0.00034 -0.00033
H22 0.00061 -0.00010 0.00010
H23 -0.00007 -0.00115 0.00094
H24 0.00051 0.00011 0.00095
H25 -0.00178 0.00018 0.00048
H26 0.00048 0.00117 -0.00109
H27 -0.00009 -0.00032 0.00038
Mg1 -0.00092 0.00068 -0.00078
Mg2 -0.00093 -0.00084 0.00007
Mg3 0.00228 -0.00051 -0.00009
Mg4 -0.00145 0.00020 0.00135
Mg5 -0.00008 -0.00024 0.00413
Mg6 0.00036 0.00071 -0.00286
Mg7 0.00029 0.00083 0.00067
Mg8 -0.00050 0.00134 -0.00062
Mg9 -0.00016 0.00079 -0.00182
K1 0.00081 0.00029 0.00029
Rb1 -0.00149 -0.00009 -0.00045
Rb2 0.00084 0.00033 0.00145
Rb3 0.02288 0.00062 0.00457
Rb4 -0.00028 -0.00046 0.00150
Au1 -0.00364 0.00001 -0.00670
Au2 -0.00275 0.00243 0.00140
Au3 -0.00231 -0.00546 0.00129
Au4 -0.00123 0.00183 -0.00054

Rb3 moved by 0.00046 0.01499 -0.00001; energy -85063.391564
H1 0.00016 0.00010 -0.00009
H2 0.00060 -0.00114 -0.00008
H3 -0.00027 0.00045 -0.00122
H4 -0.00057 0.00171 -0.00008
H5 0.00230 0.00261 0.00219
H6 -0.00012 -0.00105 0.00043
H7 -0.00154 0.00539 -0.00373
H8 -0.00002 0.00021 0.00113
H9 0.00016 -0.00115 -0.00009
H10 -0.00005 -0.00060 -0.00102
H11 -0.00249 0.00291 0.00103
H12 -0.00070 0.00013 0.00075
H13 -0.00012 0.00148 -0.00001
H14 -0.00022 0.00049 -0.00032
H15 0.00009 0.00004 0.00052
H16 0.00021 0.00018 -0.00099
H17 0.00289 0.00317 0.00142
H18 0.00058 -0.00053 0.00039
H19 0.00009 -0.00067 -0.00044
H20 -0.00062 0.00208 0.00245
H21 -0.00107 -0.00045 0.00022
H22 -0.00020 -0.00093 -0.00009
H23 -0.00002 -0.00175 0.00083
H24 0.00037 -0.00037 0.00054
H25 -0.00005 -0.00271 -0.00063
H26 0.00062 -0.00137 0.00053
H27 0.00033 -0.00092 -0.00015
Mg1 -0.00091 0.00181 -0.00039
Mg2 0.00167 0.00190 -0.00070
Mg3 -0.00046 0.00902 -0.00598
Mg4 -0.00017 -0.00037 0.00153
Mg5 0.00041 -0.00042 -0.00182
Mg6 -0.00100 -0.00124 -0.00173
Mg7 -0.00295 0.00470 0.00239
Mg8 0.00143 0.00135 -0.00019
Mg9 0.00209 0.00582 0.00084
K1 0.00019 0.00209 0.00316
Rb1 -0.00011 -0.00001 -0.00140
Rb2 -0.00080 0.00167 -0.00213
Rb3 -0.00039 -0.04452 0.00109
Rb4 0.00044 -0.00059 0.00237
Au1 0.00113 -0.00054 0.00055
Au2 -0.00155 0.00115 -0.00034
Au3 0.00326 0.00672 -0.00038
Au4 -0.00258 0.00417 -0.00034

Rb3 moved by -0.00046 -0.01499 0.00001; energy -85063.391536
H1 0.00008 0.00056 -0.00050
H2 -0.00026 -0.00106 0.00034
H3 -0.00027 0.00152 -0.00136
H4 -0.00028 -0.00176 0.00061
H5 -0.00162 -0.00294 -0.00047
H6 0.00039 0.00155 0.00061
H7 0.00204 -0.00496 0.00295
H8 0.00012 -0.00179 0.00132
H9 -0.00014 0.00102 0.00035
H10 0.00007 -0.00131 -0.00089
H11 0.00169 -0.00159 -0.00201
H12 0.00048 0.00057 -0.00070
H13 -0.00014 -0.00174 -0.00064
H14 -0.00008 -0.00100 0.00119
H15 -0.00002 -0.00009 -0.00088
H16 0.00025 -0.00096 -0.00087
H17 -0.00213 -0.00232 -0.00262
H18 -0.00035 -0.00024 -0.00089
H19 -0.00062 0.00096 0.00009
H20 0.00066 -0.00138 -0.00267
H21 -0.00065 0.00030 0.00001
H22 -0.00003 0.00055 0.00014
H23 0.00000 0.00094 -0.00051
H24 0.00014 0.00035 0.00057
H25 0.00078 0.00269 0.00151
H26 0.00059 0.00206 -0.00113
H27 0.00018 0.00030 0.00069
Mg1 0.00092 -0.00246 0.00084
Mg2 -0.00050 -0.00221 -0.00040
Mg3 -0.00068 -0.00858 0.00512
Mg4 -0.00054 0.00037 0.00164
Mg5 -0.00051 0.00112 0.00273
Mg6 0.00061 0.00037 0.00353
Mg7 0.00197 -0.00574 -0.00314
Mg8 0.00138 0.00036 -0.00079
Mg9 -0.00299 -0.00200 -0.00285
K1 0.00045 -0.00152 -0.00295
Rb1 -0.00039 0.00000 0.00031
Rb2 -0.00064 -0.00085 0.00486
Rb3 0.00034 0.04645 -0.00040
Rb4 0.00037 -0.00022 0.00074
Au1 -0.00082 0.00095 -0.00369
Au2 0.00044 0.00162 -0.00190
Au3 -0.00415 -0.00933 0.00123
Au4 0.00384 -0.00854 0.00090

Rb3 moved by 0.00682 0.00431 0.01264; energy -85063.391602
H1 -0.00040 0.00070 -0.00021
H2 0.00065 -0.00099 -0.00020
H3 -0.00039 0.00113 -0.00141
H4 0.00032 0.00076 0.00158
H5 0.00461 0.00393 0.00417
H6 0.00031 0.00053 0.00096
H7 0.00243 -0.00231 0.00364
H8 0.00033 -0.00052 0.00065
H9 -0.00004 0.00049 0.00005
H10 0.00049 -0.00082 -0.00132
H11 -0.00082 0.00105 0.00025
H12 -0.00003 0.00070 -0.00006
H13 0.00090 -0.00001 0.00027
H14 -0.00060 0.00040 -0.00088
H15 0.00030 0.00062 -0.00027
H16 -0.00138 -0.00022 -0.00294
H17 0.00309 0.00325 0.00172
H18 -0.00017 0.00010 -0.00054
H19 -0.00042 -0.00018 0.00020
H20 -0.00153 0.00349 0.00371
H21 -0.00074 -0.00040 -0.00036
H22 -0.00052 -0.00058 0.00024
H23 -0.00014 -0.00077 0.00047
H24 -0.00007 -0.00051 -0.00043
H25 0.00122 -0.00128 0.00156
H26 0.00080 -0.00087 0.00078
H27 0.00036 -0.00063 -0.00021
Mg1 0.00081 -0.00132 0.00040
Mg2 0.00085 -0.00040 -0.00105
Mg3 -0.00189 -0.00146 -0.00195
Mg4 0.00033 -0.00081 0.00218
Mg5 -0.00226 -0.00168 0.00210
Mg6 0.00189 -0.00411 0.00728
Mg7 -0.00198 0.00305 0.00035
Mg8 0.00203 0.00246 -0.00032
Mg9 0.00068 0.00534 0.00019
K1 0.00002 0.00312 0.00321
Rb1 0.00034 -0.00067 -0.00082
Rb2 -0.00140 -0.00236 0.00300
Rb3 -0.01435 -0.01145 -0.03469
Rb4 0.00069 0.00015 0.00251
Au1 0.00589 0.00096 0.00611
Au2 -0.00223 0.00066 0.00130
Au3 0.00126 0.00330 -0.00091
Au4 0.00076 -0.00181 -0.00030

Rb3 moved by -0.00682 -0.00431 -0.01264; energy -85063.391592
H1 0.00065 -0.00005 -0.00038
H2 -0.00031 -0.00122 0.00045
H3 -0.00015 0.00084 -0.00118
H4 -0.00124 -0.00094 -0.00096
H5 -0.00374 -0.00409 -0.00232
H6 -0.00003 -0.00004 0.00007
H7 -0.00184 0.00265 -0.00430
H8 -0.00022 -0.00106 0.00180
H9 0.00005 -0.00062 0.00020
H10 -0.00046 -0.00109 -0.00059
H11 -0.00009 0.00036 -0.00118
H12 -0.00019 0.00000 0.00010
H13 -0.00116 -0.00023 -0.00114
H14 0.00029 -0.00092 0.00174
H15 -0.00023 -0.00067 -0.00010
H16 0.00188 -0.00057 0.00111
H17 -0.00233 -0.00246 -0.00289
H18 0.00040 -0.00088 0.00005
H19 -0.00013 0.00047 -0.00054
H20 0.00148 -0.00270 -0.00384
H21 -0.00098 0.00024 0.00059
H22 0.00028 0.00019 -0.00018
H23 0.00013 -0.00005 -0.00014
H24 0.00058 0.00049 0.00155
H25 -0.00049 0.00116 -0.00065
H26 0.00041 0.00156 -0.00138
H27 0.00015 0.00000 0.00076
Mg1 -0.00080 0.00067 0.00007
Mg2 0.00033 0.00009 -0.00003
Mg3 0.00074 0.00170 0.00124
Mg4 -0.00107 0.00083 0.00097
Mg5 0.00216 0.00239 -0.00121
Mg6 -0.00227 0.00333 -0.00562
Mg7 0.00102 -0.00414 -0.00117
Mg8 0.00079 -0.00072 -0.00067
Mg9 -0.00159 -0.00150 -0.00223
K1 0.00063 -0.00257 -0.00298
Rb1 -0.00083 0.00065 -0.00028
Rb2 -0.00005 0.00316 -0.00031
Rb3 0.01398 0.01295 0.03471
Rb4 0.00010 -0.00097 0.00061
Au1 -0.00525 -0.00045 -0.00888
Au2 0.00109 0.00211 -0.00350
Au3 -0.00197 -0.00565 0.00177
Au4 0.00029 -0.00228 0.00085

Rb4 moved by 0.01500 0.00002 0.00000; energy -85063.391720
H1 0.00061 0.00022 -0.00033
H2 0.00000 -0.00104 0.00015
H3 0.00099 0.00145 -0.00142
H4 -0.00070 -0.00016 0.00038
H5 0.00031 -0.00090 0.00146
H6 -0.00099 -0.00076 0.00089
H7 0.00009 0.00036 -0.00035
H8 -0.00012 -0.00037 -0.00021
H9 -0.00117 0.00122 -0.00036
H10 0.00319 -0.00528 0.00004
H11 0.00384 -0.00011 -0.00242
H12 0.00007 0.00059 -0.00004
H13 -0.00128 0.00010 -0.00036
H14 0.00093 -0.00088 0.00027
H15 -0.00031 0.00011 -0.00015
H16 0.00294 0.00232 -0.00135
H17 0.00534 0.00136 0.00152
H18 0.00029 -0.00076 -0.00017
H19 -0.00007 0.00058 -0.00057
H20 -0.00008 0.00056 -0.00061
H21 -0.00092 0.00041 -0.00015
H22 -0.00006 -0.00057 0.00032
H23 -0.00037 -0.00147 0.00126
H24 0.00001 -0.00033 0.00086
H25 0.00011 -0.00004 0.00045
H26 0.00022 0.00149 -0.00146
H27 0.00053 -0.00033 0.00030
Mg1 -0.00101 -0.00180 0.00083
Mg2 -0.00013 0.00122 -0.00100
Mg3 0.00133 -0.00003 -0.00041
Mg4 -0.00294 0.00064 0.00148
Mg5 0.00076 -0.00070 0.00094
Mg6 0.00099 0.00022 0.00043
Mg7 -0.00085 -0.00223 0.00028
Mg8 0.00206 0.00065 -0.00041
Mg9 -0.00036 0.00368 -0.00155
K1 0.00609 0.00041 0.00014
Rb1 -0.00045 -0.00008 -0.00052
Rb2 -0.00187 0.00061 0.00154
Rb3 0.00062 0.00094 0.00017
Rb4 -0.02326 0.00074 0.00366
Au1 0.00178 0.00089 -0.00424
Au2 0.00015 0.00034 -0.00027
Au3 0.00157 -0.00239 0.00272
Au4 0.00216 -0.00085 -0.00177

Rb4 moved by -0.01500 -0.00002 0.00000; energy -85063.391708
H1 -0.00036 0.00043 -0.00026
H2 0.00033 -0.00116 0.00012
H3 -0.00152 0.00056 -0.00116
H4 -0.00022 0.00000 0.00023
H5 0.00031 0.00052 0.00022
H6 0.00127 0.00127 0.00013
H7 0.00054 -0.00013 -0.00025
H8 0.00019 -0.00124 0.00263
H9 0.00118 -0.00133 0.00061
H10 -0.00319 0.00348 -0.00198
H11 -0.00497 0.00152 0.00165
H12 -0.00030 0.00011 0.00009
H13 0.00103 -0.00038 -0.00030
H14 -0.00116 0.00034 0.00056
H15 0.00037 -0.00016 -0.00022
H16 -0.00241 -0.00298 -0.00055
H17 -0.00422 -0.00039 -0.00249
H18 -0.00005 -0.00002 -0.00032
H19 -0.00048 -0.00029 0.00024
H20 0.00014 0.00012 0.00035
H21 -0.00081 -0.00057 0.00038
H22 -0.00018 0.00017 -0.00026
H23 0.00038 0.00064 -0.00094
H24 0.00050 0.00031 0.00026
H25 0.00062 -0.00008 0.00043
H26 0.00096 -0.00081 0.00085
H27 -0.00002 -0.00029 0.00024
Mg1 0.00097 0.00115 -0.00037
Mg2 0.00135 -0.00153 -0.00009
Mg3 -0.00247 0.00031 -0.00032
Mg4 0.00222 -0.00068 0.00169
Mg5 -0.00084 0.00143 -0.00005
Mg6 -0.00140 -0.00106 0.00133
Mg7 -0.00009 0.00113 -0.00109
Mg8 0.00076 0.00108 -0.00058
Mg9 -0.00058 0.00013 -0.00050
K1 -0.00545 0.00017 0.00009
Rb1 -0.00005 0.00007 -0.00058
Rb2 0.00043 0.00025 0.00117
Rb3 -0.00075 0.00092 0.00022
Rb4 0.02393 -0.00183 -0.00076
Au1 -0.00141 -0.00048 0.00102
Au2 -0.00128 0.00243 -0.00201
Au3 -0.00213 0.00013 -0.00181
Au4 -0.00118 -0.00325 0.00238

Rb4 moved by 0.00046 0.01499 -0.00001; energy -85063.391595
H1 0.00000 -0.00280 -0.00056
H2 0.00021 -0.00104 -0.00017
H3 -0.00005 0.00961 -0.00270
H4 -0.00021 -0.00122 0.00013
H5 0.00012 0.00024 0.00061
H6 -0.00099 -0.00074 0.00100
H7 0.00012 -0.00100 -0.00051
H8 -0.00035 0.00038 0.00048
H9 0.00153 -0.00117 0.00068
H10 -0.00184 0.00645 -0.00265
H11 -0.00086 0.00117 -0.00063
H12 -0.00016 -0.00142 -0.00004
H13 0.00004 -0.00057 -0.00027
H14 -0.00059 0.00077 0.00049
H15 0.00007 -0.00074 -0.00025
H16 0.00053 0.00354 -0.00143
H17 0.00113 0.00100 -0.00065
H18 0.00015 -0.00224 -0.00031
H19 -0.00015 -0.00046 0.00041
H20 0.00016 0.00083 0.00010
H21 -0.00063 -0.00031 0.00076
H22 -0.00011 -0.00078 0.00053
H23 0.00004 -0.00042 -0.00008
H24 -0.00004 -0.00019 0.00128
H25 0.00035 -0.00037 0.00098
H26 0.00052 0.00038 -0.00066
H27 0.00024 -0.00099 0.00133
Mg1 -0.00045 0.00493 -0.00045
Mg2 0.00111 0.00449 -0.00112
Mg3 -0.00074 0.00200 -0.00045
Mg4 0.00002 0.01254 -0.00229
Mg5 -0.00100 0.00256 -0.00008
Mg6 0.00074 0.00160 0.00052
Mg7 -0.00100 -0.00011 -0.00189
Mg8 0.00149 0.00124 -0.00123
Mg9 -0.00006 0.00221 -0.00233
K1 0.00058 -0.00103 0.00042
Rb1 -0.00022 -0.00040 -0.00054
Rb2 -0.00073 0.00383 0.00525
Rb3 0.00000 0.00074 0.00090
Rb4 0.00104 -0.03911 0.00625
Au1 0.00062 -0.00027 -0.00123
Au2 -0.00080 0.00035 -0.00036
Au3 -0.00079 -0.00131 0.00044
Au4 0.00095 -0.00214 0.00029

Rb4 moved by -0.00046 -0.01499 0.00001; energy -85063.391608
H1 0.00024 0.00339 -0.00004
H2 0.00012 -0.00116 0.00043
H3 -0.00051 -0.00826 0.00026
H4 -0.00070 0.00106 0.00048
H5 0.00051 -0.00060 0.00106
H6 0.00128 0.00124 0.00003
H7 0.00051 0.00124 -0.00009
H8 0.00044 -0.00197 0.00196
H9 -0.00155 0.00104 -0.00043
H10 0.00165 -0.00797 0.00060
H11 -0.00002 0.00023 -0.00033
H12 -0.00006 0.00214 0.00009
H13 -0.00030 0.00031 -0.00040
H14 0.00030 -0.00129 0.00038
H15 0.00000 0.00069 -0.00011
H16 0.00008 -0.00406 -0.00052
H17 -0.00027 -0.00005 -0.00050
H18 0.00008 0.00148 -0.00018
H19 -0.00040 0.00075 -0.00076
H20 -0.00010 -0.00013 -0.00036
H21 -0.00109 0.00015 -0.00054
H22 -0.00012 0.00039 -0.00048
H23 -0.00005 -0.00041 0.00042
H24 0.00055 0.00016 -0.00017
H25 0.00038 0.00025 -0.00010
H26 0.00068 0.00029 0.00007
H27 0.00027 0.00036 -0.00077
Mg1 0.00044 -0.00563 0.00093
Mg2 0.00008 -0.00484 0.00004
Mg3 -0.00040 -0.00173 -0.00029
Mg4 -0.00074 -0.01228 0.00534
Mg5 0.00092 -0.00185 0.00097
Mg6 -0.00114 -0.00247 0.00125
Mg7 0.00005 -0.00098 0.00107
Mg8 0.00133 0.00048 0.00026
Mg9 -0.00087 0.00159 0.00028
K1 0.00006 0.00162 -0.00017
Rb1 -0.00028 0.00039 -0.00056
Rb2 -0.00071 -0.00305 -0.00264
Rb3 -0.00013 0.00111 -0.00051
Rb4 -0.00015 0.03817 -0.00285
Au1 -0.00031 0.00069 -0.00189
Au2 -0.00031 0.00241 -0.00188
Au3 0.00013 -0.00094 0.00041
Au4 0.00011 -0.00196 0.00026

Rb4 moved by 0.00682 0.00431 0.01264; energy -85063.391803
H1 0.00029 -0.00065 -0.00012
H2 0.00006 -0.00133 0.00017
H3 0.00032 0.00259 -0.00114
H4 -0.00048 -0.00024 0.00038
H5 0.00030 -0.00001 0.00051
H6 -0.00049 -0.00008 0.00110
H7 0.00015 0.00013 -0.00028
H8 -0.00052 -0.00007 0.00021
H9 -0.00030 0.00062 0.00044
H10 0.00147 -0.00277 0.00003
H11 -0.00104 0.00052 -0.00019
H12 -0.00008 0.00018 0.00026
H13 -0.00064 0.00003 -0.00014
H14 -0.00045 0.00003 0.00095
H15 -0.00011 0.00009 -0.00013
H16 0.00139 0.00100 -0.00029
H17 0.00528 0.00108 0.00149
H18 0.00025 -0.00087 0.00004
H19 -0.00027 0.00083 -0.00068
H20 -0.00009 0.00061 -0.00045
H21 -0.00087 0.00062 0.00000
H22 0.00001 -0.00003 -0.00008
H23 -0.00004 -0.00049 -0.00006
H24 0.00008 0.00022 0.00074
H25 0.00026 0.00037 0.00010
H26 0.00032 0.00129 -0.00157
H27 0.00043 0.00017 0.00015
Mg1 -0.00019 -0.00057 0.00001
Mg2 0.00006 0.00086 -0.00118
Mg3 0.00022 0.00003 -0.00032
Mg4 -0.00150 0.00097 -0.00085
Mg5 0.00031 0.00001 0.00029
Mg6 0.00036 0.00000 0.00045
Mg7 -0.00062 -0.00311 0.00043
Mg8 0.00188 -0.00029 0.00006
Mg9 -0.00060 0.00102 -0.00086
K1 0.00300 0.00024 -0.00102
Rb1 -0.00034 0.00015 0.00170
Rb2 -0.00120 0.00497 0.00480
Rb3 0.00030 0.00157 0.00107
Rb4 -0.00826 -0.00708 -0.00875
Au1 -0.00084 0.00035 0.00008
Au2 0.00025 0.00103 -0.00045
Au3 0.00118 -0.00214 0.00264
Au4 0.00077 -0.00185 0.00046

Rb4 moved by -0.00682 -0.00431 -0.01264; energy -85063.391762
H1 -0.00005 0.00130 -0.00047
H2 0.00026 -0.00087 0.00010
H3 -0.00085 -0.00058 -0.00143
H4 -0.00044 0.00008 0.00022
H5 0.00032 -0.00036 0.00116
H6 0.00076 0.00056 -0.00007
H7 0.00048 0.00010 -0.00032
H8 0.00059 -0.00155 0.00218
H9 0.00031 -0.00075 -0.00017
H10 -0.00143 0.00083 -0.00192
H11 0.00016 0.00088 -0.00077
H12 -0.00014 0.00052 -0.00021
H13 0.00038 -0.00029 -0.00053
H14 0.00016 -0.00055 -0.00007
H15 0.00018 -0.00014 -0.00024
H16 -0.00091 -0.00178 -0.00159
H17 -0.00416 -0.00014 -0.00252
H18 -0.00001 0.00009 -0.00053
H19 -0.00027 -0.00055 0.00034
H20 0.00014 0.00007 0.00017
H21 -0.00085 -0.00078 0.00023
H22 -0.00024 -0.00036 0.00014
H23 0.00004 -0.00034 0.00040
H24 0.00044 -0.00025 0.00037
H25 0.00046 -0.00050 0.00078
H26 0.00086 -0.00061 0.00097
H27 0.00007 -0.00080 0.00040
Mg1 0.00017 -0.00006 0.00045
Mg2 0.00113 -0.00115 0.00010
Mg3 -0.00136 0.00026 -0.00041
Mg4 0.00077 -0.00102 0.00401
Mg5 -0.00040 0.00070 0.00061
Mg6 -0.00076 -0.00086 0.00132
Mg7 -0.00032 0.00203 -0.00125
Mg8 0.00092 0.00203 -0.00104
Mg9 -0.00034 0.00278 -0.00119
K1 -0.00237 0.00035 0.00127
Rb1 -0.00017 -0.00017 -0.00277
Rb2 -0.00022 -0.00423 -0.00216
Rb3 -0.00042 0.00029 -0.00070
Rb4 0.00873 0.00640 0.01190
Au1 0.00118 0.00008 -0.00323
Au2 -0.00142 0.00173 -0.00188
Au3 -0.00171 -0.00012 -0.00173
Au4 0.00030 -0.00226 0.00009

Au1 moved by 0.01500 0.00002 0.00000; energy -85063.391352
H1 0.00026 0.00035 -0.00045
H2 -0.00538 -0.00274 0.00085
H3 0.00002 0.00128 -0.00176
H4 -0.00062 -0.00009 0.00009
H5 0.02601 -0.01113 0.01551
H6 0.00004 0.00032 0.00039
H7 0.00032 0.00007 -0.00015
H8 -0.00008 -0.00087 0.00107
H9 -0.00030 -0.00011 0.00034
H10 0.00003 -0.00108 -0.00105
H11 -0.00030 0.00071 -0.00046
H12 0.00009 0.00042 -0.00021
H13 0.00002 -0.00013 -0.00024
H14 0.03013 -0.01014 0.01040
H15 0.00009 -0.00017 -0.00010
H16 0.00001 0.00002 -0.00070
H17 0.00036 0.00050 -0.00047
H18 -0.00003 -0.00013 -0.00030
H19 0.00036 -0.00003 -0.00008
H20 -0.00060 0.00151 -0.00087
H21 -0.00047 -0.00040 0.00015
H22 0.00106 0.00273 -0.00154
H23 -0.00030 -0.00023 0.00020
H24 0.00077 0.00134 0.00130
H25 0.00065 -0.00074 0.00090
H26 0.00076 0.00029 -0.00013
H27 0.00050 -0.00074 0.00024
Mg1 -0.00004 -0.00053 0.00045
Mg2 0.00041 -0.00022 0.00103
Mg3 -0.00024 0.00027 -0.00100
Mg4 -0.00008 -0.00003 0.00206
Mg5 -0.00041 0.00056 0.00070
Mg6 -0.00011 -0.00070 0.00036
Mg7 -0.00078 -0.00020 -0.00046
Mg8 -0.00210 0.00189 -0.00203
Mg9 0.00380 0.00052 -0.00193
K1 0.00385 -0.00056 0.00433
Rb1 0.00058 -0.00156 -0.00050
Rb2 0.00282 0.00452 0.00062
Rb3 0.00374 0.00178 0.00434
Rb4 0.00198 0.00000 -0.00058
Au1 -0.07193 0.01633 -0.03110
Au2 0.00479 0.00009 0.00013
Au3 -0.00020 -0.00104 0.00036
Au4 0.00053 -0.00191 0.00031

Au1 moved by -0.01500 -0.00002 0.00000; energy -85063.391343
H1 -0.00002 0.00029 -0.00014
H2 0.00540 0.00049 -0.00059
H3 -0.00056 0.00069 -0.00082
H4 -0.00029 -0.00007 0.00050
H5 -0.02517 0.01023 -0.01320
H6 0.00024 0.00018 0.00063
H7 0.00031 0.00015 -0.00046
H8 0.00017 -0.00072 0.00137
H9 0.00031 -0.00003 -0.00007
H10 -0.00001 -0.00084 -0.00087
H11 -0.00060 0.00070 -0.00048
H12 -0.00031 0.00027 0.00025
H13 -0.00027 -0.00013 -0.00044
H14 -0.03111 0.01039 -0.01040
H15 -0.00002 0.00011 -0.00027
H16 0.00044 -0.00081 -0.00117
H17 0.00051 0.00046 -0.00067
H18 0.00026 -0.00066 -0.00019
H19 -0.00091 0.00030 -0.00024
H20 0.00067 -0.00079 0.00058
H21 -0.00125 0.00021 0.00008
H22 -0.00125 -0.00305 0.00156
H23 0.00029 -0.00058 0.00013
H24 -0.00024 -0.00137 -0.00016
H25 0.00001 0.00064 -0.00004
H26 0.00043 0.00039 -0.00047
H27 -0.00002 0.00012 0.00032
Mg1 0.00004 -0.00010 0.00001
Mg2 0.00076 -0.00008 -0.00208
Mg3 -0.00090 0.00002 0.00028
Mg4 -0.00063 0.00006 0.00109
Mg5 0.00031 0.00018 0.00022
Mg6 -0.00028 -0.00014 0.00141
Mg7 -0.00012 -0.00082 -0.00040
Mg8 0.00484 -0.00003 0.00096
Mg9 -0.00475 0.00326 -0.00018
K1 -0.00310 0.00112 -0.00387
Rb1 -0.00105 0.00145 -0.00059
Rb2 -0.00437 -0.00390 0.00209
Rb3 -0.00394 0.00005 -0.00415
Rb4 -0.00121 -0.00082 0.00382
Au1 0.07298 -0.01591 0.02815
Au2 -0.00567 0.00253 -0.00224
Au3 -0.00047 -0.00123 0.00049
Au4 0.00053 -0.00221 0.00024

Au1 moved by 0.00046 0.01499 -0.00001; energy -85063.390508
H1 -0.00003 0.00023 -0.00022
H2 -0.00036 -0.00110 0.00057
H3 -0.00059 0.00073 -0.00114
H4 -0.00028 -0.00033 0.00108
H5 -0.01085 0.07344 -0.06601
H6 0.00037 0.00002 0.00089
H7 0.00043 -0.00021 -0.00021
H8 0.00012 -0.00089 0.00103
H9 0.00025 -0.00077 0.00112
H10 0.00002 -0.00083 -0.00082
H11 -0.00040 0.00079 -0.00022
H12 -0.00016 0.00049 0.00011
H13 -0.00005 0.00006 -0.00012
H14 -0.00870 0.09966 -0.06947
H15 0.00029 -0.00005 0.00003
H16 0.00039 -0.00078 -0.00081
H17 0.00053 0.00047 -0.00027
H18 -0.00001 -0.00062 -0.00027
H19 -0.00040 0.00015 -0.00017
H20 0.00033 0.00048 -0.00017
H21 -0.00078 -0.00002 0.00020
H22 -0.00076 -0.00062 0.00014
H23 -0.00001 -0.00017 0.00002
H24 0.00206 0.00297 0.00097
H25 0.00108 -0.00067 0.00062
H26 0.00059 0.00022 -0.00021
H27 -0.00053 0.00064 0.00026
Mg1 0.00045 0.00040 0.00006
Mg2 0.00105 0.00039 -0.00102
Mg3 -0.00141 0.00092 -0.00088
Mg4 -0.00054 -0.00020 0.00099
Mg5 -0.00022 0.00008 -0.00022
Mg6 0.00020 -0.00039 0.00032
Mg7 -0.00059 -0.00049 0.00016
Mg8 0.00126 0.00078 0.00056
Mg9 -0.00067 0.00626 0.00163
K1 -0.00021 -0.00037 0.00039
Rb1 -0.00177 0.00183 0.00024
Rb2 0.00422 0.00558 0.00108
Rb3 0.00025 0.00021 0.00126
Rb4 0.00112 -0.00091 0.00147
Au1 0.01438 -0.18476 0.12815
Au2 0.00000 0.00108 -0.00129
Au3 -0.00036 -0.00079 0.00044
Au4 0.00026 -0.00292 -0.00026

Au1 moved by -0.00046 -0.01499 0.00001; energy -85063.390492
H1 0.00028 0.00041 -0.00038
H2 0.00074 -0.00109 -0.00030
H3 0.00005 0.00125 -0.00144
H4 -0.00064 0.00016 -0.00048
H5 0.01067 -0.07216 0.06361
H6 -0.00009 0.00048 0.00014
H7 0.00020 0.00042 -0.00040
H8 -0.00002 -0.00070 0.00142
H9 -0.00024 0.00063 -0.00084
H10 0.00001 -0.00110 -0.00108
H11 -0.00051 0.00062 -0.00072
H12 -0.00007 0.00020 -0.00005
H13 -0.00022 -0.00033 -0.00054
H14 0.00913 -0.10361 0.07561
H15 -0.00022 -0.00001 -0.00039
H16 0.00009 -0.00009 -0.00107
H17 0.00034 0.00049 -0.00088
H18 0.00024 -0.00019 -0.00021
H19 -0.00014 0.00013 -0.00017
H20 -0.00029 0.00021 -0.00010
H21 -0.00094 -0.00016 0.00003
H22 0.00058 0.00029 -0.00013
H23 0.00000 -0.00065 0.00030
H24 -0.00147 -0.00290 0.00020
H25 -0.00041 0.00056 0.00023
H26 0.00061 0.00047 -0.00040
H27 0.00098 -0.00122 0.00031
Mg1 -0.00045 -0.00103 0.00041
Mg2 0.00013 -0.00070 -0.00004
Mg3 0.00026 -0.00063 0.00017
Mg4 -0.00021 0.00025 0.00213
Mg5 0.00012 0.00066 0.00111
Mg6 -0.00055 -0.00040 0.00142
Mg7 -0.00032 -0.00057 -0.00099
Mg8 0.00147 0.00098 -0.00156
Mg9 -0.00030 -0.00237 -0.00374
K1 0.00091 0.00092 -0.00010
Rb1 0.00135 -0.00196 -0.00133
Rb2 -0.00588 -0.00500 0.00166
Rb3 -0.00043 0.00167 -0.00093
Rb4 -0.00035 0.00007 0.00169
Au1 -0.01383 0.18704 -0.13248
Au2 -0.00112 0.00163 -0.00092
Au3 -0.00030 -0.00149 0.00042
Au4 0.00080 -0.00116 0.00084

Au1 moved by 0.00682 0.00431 0.01264; energy -85063.390812
H1 0.00032 0.00024 -0.00059
H2 -0.00173 -0.00133 0.00088
H3 0.00002 0.00105 -0.00175
H4 -0.00055 -0.00023 0.00006
H5 0.02052 -0.03093 0.07914
H6 0.00008 0.00041 0.00040
H7 0.00021 -0.00003 -0.00047
H8 -0.00005 -0.00116 0.00111
H9 -0.00025 -0.00001 -0.00035
H10 0.00005 -0.00097 -0.00091
H11 -0.00038 0.00080 -0.00033
H12 0.00000 0.00053 -0.00010
H13 -0.00007 -0.00006 -0.00002
H14 0.01895 -0.03670 0.07167
H15 0.00000 0.00018 -0.00017
H16 0.00026 -0.00082 -0.00110
H17 0.00048 0.00049 -0.00060
H18 0.00019 -0.00017 -0.00040
H19 0.00020 0.00007 -0.00022
H20 -0.00016 0.00073 -0.00030
H21 -0.00058 -0.00024 0.00023
H22 0.00163 0.00187 -0.00126
H23 -0.00014 0.00015 0.00009
H24 0.00203 0.00213 0.00175
H25 -0.00100 0.00046 -0.00021
H26 0.00057 0.00055 -0.00029
H27 -0.00051 0.00035 0.00074
Mg1 -0.00024 -0.00051 0.00094
Mg2 0.00053 -0.00016 0.00088
Mg3 -0.00025 0.00013 0.00033
Mg4 -0.00092 0.00001 0.00114
Mg5 -0.00012 0.00035 0.00044
Mg6 0.00047 -0.00067 -0.00012
Mg7 0.00026 -0.00042 -0.00062
Mg8 -0.00158 0.00174 -0.00130
Mg9 0.00171 -0.00465 -0.00139
K1 0.00522 -0.00015 0.00530
Rb1 0.00009 -0.00026 -0.00081
Rb2 0.00106 0.00285 0.00074
Rb3 0.00599 0.00274 0.00677
Rb4 -0.00090 -0.00003 0.00330
Au1 -0.05289 0.06439 -0.16230
Au2 0.00157 0.00072 -0.00109
Au3 -0.00037 -0.00071 0.00076
Au4 0.00029 -0.00273 0.00006

Au1 moved by -0.00682 -0.00431 -0.01264; energy -85063.390841
H1 -0.00008 0.00040 0.00000
H2 0.00204 -0.00085 -0.00061
H3 -0.00056 0.00091 -0.00083
H4 -0.00037 0.00008 0.00052
H5 -0.01988 0.03306 -0.07919
H6 0.00021 0.00009 0.00064
H7 0.00041 0.00024 -0.00014
H8 0.00015 -0.00043 0.00133
H9 0.00026 -0.00014 0.00063
H10 -0.00002 -0.00095 -0.00100
H11 -0.00052 0.00060 -0.00061
H12 -0.00022 0.00017 0.00015
H13 -0.00019 -0.00019 -0.00066
H14 -0.01968 0.03414 -0.07028
H15 0.00006 -0.00023 -0.00021
H16 0.00022 0.00000 -0.00081
H17 0.00039 0.00047 -0.00053
H18 0.00004 -0.00064 -0.00010
H19 -0.00075 0.00021 -0.00011
H20 0.00021 -0.00004 0.00003
H21 -0.00115 0.00007 0.00001
H22 -0.00184 -0.00224 0.00133
H23 0.00013 -0.00097 0.00025
H24 -0.00151 -0.00219 -0.00063
H25 0.00169 -0.00056 0.00108
H26 0.00063 0.00012 -0.00031
H27 0.00102 -0.00098 -0.00018
Mg1 0.00025 -0.00012 -0.00047
Mg2 0.00064 -0.00015 -0.00195
Mg3 -0.00090 0.00016 -0.00104
Mg4 0.00018 0.00003 0.00201
Mg5 0.00002 0.00038 0.00048
Mg6 -0.00082 -0.00015 0.00194
Mg7 -0.00118 -0.00066 -0.00022
Mg8 0.00442 0.00004 0.00025
Mg9 -0.00271 0.00852 -0.00078
K1 -0.00436 0.00068 -0.00481
Rb1 -0.00058 0.00023 -0.00027
Rb2 -0.00258 -0.00211 0.00199
Rb3 -0.00643 -0.00092 -0.00676
Rb4 0.00169 -0.00080 -0.00014
Au1 0.05384 -0.06435 0.16053
Au2 -0.00266 0.00202 -0.00112
Au3 -0.00029 -0.00155 0.00009
Au4 0.00078 -0.00136 0.00050

Au2 moved by 0.01500 0.00002 0.00000; energy -85063.389892
H1 0.00014 0.00027 -0.00011
H2 0.11124 0.01391 0.00680
H3 -0.00029 0.00077 -0.00102
H4 -0.00034 0.00000 0.00013
H5 -0.00140 0.00036 0.00075
H6 0.00013 0.00029 0.00020
H7 0.00030 0.00021 -0.00049
H8 -0.00015 -0.00412 0.00206
H9 0.00000 -0.00013 0.00019
H10 0.00015 -0.00096 -0.00104
H11 -0.00046 0.00064 -0.00052
H12 -0.00026 0.00012 -0.00017
H13 0.00029 -0.00019 -0.00082
H14 -0.00061 -0.00047 0.00058
H15 0.00019 -0.00008 -0.00039
H16 0.00016 -0.00021 -0.00088
H17 0.00060 0.00040 -0.00043
H18 0.00008 -0.00050 -0.00020
H19 -0.00314 -0.00109 0.00084
H20 0.13977 0.04047 -0.01156
H21 -0.00373 -0.00223 -0.00038
H22 0.00017 -0.00038 0.00017
H23 -0.00001 -0.00048 0.00016
H24 0.00056 0.00006 0.00043
H25 0.00088 0.00016 0.00043
H26 0.00028 -0.00009 -0.00001
H27 0.00007 -0.00114 0.00029
Mg1 0.00015 -0.00038 -0.00032
Mg2 0.00048 -0.00015 -0.00041
Mg3 -0.00066 -0.00001 -0.00004
Mg4 0.00013 0.00020 0.00183
Mg5 -0.00013 0.00060 0.00129
Mg6 -0.00042 -0.00055 0.00103
Mg7 0.00030 0.00678 -0.00474
Mg8 0.01005 -0.02039 0.00864
Mg9 -0.00008 0.00152 -0.00137
K1 0.00214 0.00148 -0.00461
Rb1 0.00000 0.00199 -0.00059
Rb2 0.00047 -0.00046 0.00136
Rb3 0.00216 -0.00015 -0.00263
Rb4 0.00114 -0.00067 0.00225
Au1 0.00540 0.00060 -0.00201
Au2 -0.26577 -0.03259 0.00483
Au3 -0.00055 -0.00124 0.00020
Au4 0.00057 -0.00214 0.00026

Au2 moved by -0.01500 -0.00002 0.00000; energy -85063.389902
H1 0.00011 0.00039 -0.00048
H2 -0.12197 -0.01605 -0.00813
H3 -0.00023 0.00120 -0.00153
H4 -0.00058 -0.00016 0.00046
H5 0.00201 -0.00070 0.00091
H6 0.00015 0.00020 0.00081
H7 0.00032 0.00003 -0.00011
H8 0.00005 0.00281 0.00018
H9 -0.00001 -0.00001 0.00009
H10 -0.00016 -0.00096 -0.00087
H11 -0.00044 0.00076 -0.00043
H12 0.00002 0.00057 0.00021
H13 -0.00053 -0.00006 0.00015
H14 0.00030 -0.00007 0.00031
H15 -0.00011 0.00003 0.00000
H16 0.00030 -0.00056 -0.00096
H17 0.00028 0.00056 -0.00071
H18 0.00016 -0.00026 -0.00028
H19 0.00266 0.00117 -0.00100
H20 -0.12961 -0.03506 0.00976
H21 0.00209 0.00185 0.00054
H22 -0.00040 0.00002 -0.00015
H23 0.00001 -0.00032 0.00016
H24 -0.00007 -0.00002 0.00070
H25 -0.00015 -0.00024 0.00040
H26 0.00089 0.00077 -0.00058
H27 0.00045 0.00059 0.00027
Mg1 -0.00015 -0.00029 0.00068
Mg2 0.00067 -0.00017 -0.00065
Mg3 -0.00045 0.00029 -0.00064
Mg4 -0.00082 -0.00021 0.00127
Mg5 0.00003 0.00013 -0.00029
Mg6 0.00001 -0.00034 0.00070
Mg7 -0.00078 -0.00771 0.00392
Mg8 -0.00810 0.02266 -0.00985
Mg9 -0.00089 0.00222 -0.00066
K1 -0.00158 -0.00093 0.00497
Rb1 -0.00055 -0.00202 -0.00049
Rb2 -0.00187 0.00126 0.00133
Rb3 -0.00215 0.00199 0.00291
Rb4 -0.00029 -0.00013 0.00087
Au1 -0.00505 -0.00019 -0.00111
Au2 0.26606 0.02998 -0.00362
Au3 -0.00013 -0.00103 0.00064
Au4 0.00050 -0.00198 0.00030

Au2 moved by 0.00046 0.01499 -0.00001; energy -85063.390943
H1 0.00010 -0.00024 -0.00003
H2 0.01241 0.00940 0.01109
H3 -0.00015 0.00082 -0.00143
H4 -0.00054 -0.00059 0.00073
H5 0.00032 -0.00103 0.00121
H6 -0.00016 -0.00018 0.00173
H7 0.00040 -0.00024 -0.00009
H8 -0.00365 0.05273 -0.02284
H9 0.00012 0.00006 -0.00007
H10 0.00041 -0.00155 -0.00035
H11 -0.00047 0.00086 -0.00031
H12 0.00045 -0.00029 0.00041
H13 -0.00049 -0.00028 0.00049
H14 0.00019 0.00014 0.00002
H15 -0.00057 0.00006 0.00041
H16 0.00010 -0.00080 -0.00105
H17 0.00025 0.00074 -0.00071
H18 0.00007 -0.00062 -0.00033
H19 -0.00158 0.00338 -0.00420
H20 0.04512 0.01915 0.00729
H21 -0.00318 0.00893 0.00278
H22 -0.00077 -0.00091 0.00035
H23 0.00009 -0.00048 0.00016
H24 -0.00072 -0.00053 0.00060
H25 0.00083 -0.00086 0.00097
H26 0.00108 0.00079 -0.00070
H27 0.00112 -0.00081 0.00026
Mg1 -0.00040 0.00054 0.00189
Mg2 0.00055 0.00084 -0.00147
Mg3 -0.00029 0.00067 -0.00118
Mg4 -0.00068 0.00104 0.00164
Mg5 -0.00044 0.00126 -0.00226
Mg6 0.00050 0.00021 0.00060
Mg7 -0.00374 0.01199 -0.00369
Mg8 -0.00635 0.02074 -0.00673
Mg9 0.00012 0.00410 -0.00122
K1 0.00284 -0.00071 -0.00122
Rb1 0.00276 0.00140 0.00091
Rb2 -0.00330 0.00108 0.00206
Rb3 -0.00102 0.00068 -0.00013
Rb4 -0.00061 -0.00142 0.00207
Au1 -0.00088 -0.00001 -0.00161
Au2 -0.04051 -0.12635 0.01335
Au3 0.00022 -0.00175 0.00042
Au4 0.00049 -0.00196 0.00018

Au2 moved by -0.00046 -0.01499 0.00001; energy -85063.390898
H1 0.00015 0.00089 -0.00055
H2 -0.01122 -0.01035 -0.01105
H3 -0.00037 0.00115 -0.00112
H4 -0.00038 0.00042 -0.00013
H5 0.00029 0.00067 0.00045
H6 0.00044 0.00066 -0.00070
H7 0.00022 0.00046 -0.00050
H8 0.00420 -0.05816 0.02818
H9 -0.00012 -0.00020 0.00033
H10 -0.00041 -0.00038 -0.00155
H11 -0.00043 0.00055 -0.00064
H12 -0.00069 0.00095 -0.00037
H13 0.00025 0.00002 -0.00116
H14 -0.00049 -0.00065 0.00086
H15 0.00064 -0.00013 -0.00078
H16 0.00036 0.00002 -0.00080
H17 0.00063 0.00022 -0.00044
H18 0.00017 -0.00017 -0.00014
H19 0.00103 -0.00321 0.00392
H20 -0.04457 -0.01811 -0.00789
H21 0.00142 -0.00913 -0.00253
H22 0.00055 0.00052 -0.00030
H23 -0.00009 -0.00034 0.00015
H24 0.00122 0.00052 0.00052
H25 -0.00010 0.00075 -0.00011
H26 0.00011 -0.00013 0.00011
H27 -0.00056 0.00024 0.00031
Mg1 0.00040 -0.00119 -0.00150
Mg2 0.00061 -0.00113 0.00039
Mg3 -0.00083 -0.00037 0.00047
Mg4 -0.00001 -0.00102 0.00147
Mg5 0.00034 -0.00048 0.00324
Mg6 -0.00090 -0.00106 0.00115
Mg7 0.00347 -0.01220 0.00260
Mg8 0.00805 -0.01830 0.00535
Mg9 -0.00109 -0.00029 -0.00081
K1 -0.00221 0.00128 0.00147
Rb1 -0.00334 -0.00155 -0.00202
Rb2 0.00191 -0.00035 0.00063
Rb3 0.00092 0.00116 0.00050
Rb4 0.00143 0.00059 0.00105
Au1 0.00124 0.00044 -0.00152
Au2 0.03809 0.13008 -0.01735
Au3 -0.00089 -0.00051 0.00043
Au4 0.00058 -0.00216 0.00038

Au2 moved by 0.00682 0.00431 0.01264; energy -85063.390876
H1 0.00043 0.00024 0.00043
H2 0.06165 0.01832 0.02309
H3 -0.00005 0.00059 -0.00064
H4 -0.00043 -0.00001 0.00046
H5 -0.00067 0.00002 0.00042
H6 0.00021 0.00018 0.00043
H7 -0.00002 0.00019 0.00025
H8 -0.00028 -0.00881 0.02286
H9 -0.00034 -0.00030 0.00074
H10 -0.00004 -0.00071 0.00012
H11 -0.00052 0.00071 -0.00048
H12 0.00001 0.00068 0.00036
H13 -0.00024 0.00040 0.00058
H14 -0.00067 -0.00066 0.00051
H15 -0.00016 0.00054 0.00033
H16 0.00015 -0.00013 -0.00057
H17 0.00045 0.00057 -0.00045
H18 0.00003 -0.00021 0.00012
H19 -0.00104 -0.00468 0.00209
H20 0.06429 0.03042 0.01096
H21 -0.00339 0.00509 0.00004
H22 0.00037 -0.00033 -0.00022
H23 0.00001 -0.00035 0.00003
H24 -0.00021 0.00061 0.00042
H25 -0.00004 -0.00048 0.00034
H26 0.00041 0.00037 -0.00065
H27 0.00097 0.00044 0.00029
Mg1 0.00018 -0.00015 -0.00182
Mg2 0.00004 -0.00012 -0.00066
Mg3 -0.00022 0.00012 -0.00083
Mg4 -0.00015 -0.00057 0.00054
Mg5 -0.00054 -0.00041 -0.00119
Mg6 0.00017 -0.00112 -0.00007
Mg7 0.00017 0.00434 0.00357
Mg8 0.00521 -0.00910 0.01009
Mg9 -0.00022 0.00166 0.00013
K1 -0.00298 0.00002 0.00298
Rb1 0.00028 0.00185 -0.00010
Rb2 -0.00038 0.00047 0.00145
Rb3 -0.00141 0.00110 0.00211
Rb4 0.00119 -0.00020 0.00215
Au1 0.00323 0.00014 -0.00225
Au2 -0.12584 -0.03706 -0.07875
Au3 -0.00015 -0.00169 0.00036
Au4 0.00057 -0.00195 0.00042

Au2 moved by -0.00682 -0.00431 -0.01264; energy -85063.390892
H1 -0.00018 0.00042 -0.00103
H2 -0.06433 -0.02012 -0.02280
H3 -0.00047 0.00138 -0.00192
H4 -0.00049 -0.00016 0.00013
H5 0.00127 -0.00036 0.00123
H6 0.00006 0.00030 0.00061
H7 0.00064 0.00005 -0.00085
H8 0.00013 0.00712 -0.02043
H9 0.00033 0.00017 -0.00046
H10 0.00002 -0.00123 -0.00203
H11 -0.00039 0.00069 -0.00046
H12 -0.00025 -0.00001 -0.00033
H13 0.00000 -0.00066 -0.00127
H14 0.00038 0.00014 0.00037
H15 0.00024 -0.00061 -0.00072
H16 0.00032 -0.00064 -0.00128
H17 0.00043 0.00039 -0.00068
H18 0.00022 -0.00056 -0.00060
H19 0.00056 0.00484 -0.00227
H20 -0.06285 -0.02893 -0.01265
H21 0.00164 -0.00540 0.00011
H22 -0.00059 -0.00004 0.00026
H23 -0.00002 -0.00047 0.00030
H24 0.00073 -0.00062 0.00071
H25 0.00075 0.00037 0.00052
H26 0.00077 0.00030 0.00006
H27 -0.00044 -0.00101 0.00026
Mg1 -0.00020 -0.00052 0.00221
Mg2 0.00114 -0.00017 -0.00041
Mg3 -0.00090 0.00017 0.00012
Mg4 -0.00053 0.00058 0.00258
Mg5 0.00045 0.00116 0.00217
Mg6 -0.00059 0.00026 0.00183
Mg7 -0.00077 -0.00532 -0.00434
Mg8 -0.00279 0.01087 -0.01111
Mg9 -0.00074 0.00210 -0.00216
K1 0.00355 0.00051 -0.00265
Rb1 -0.00082 -0.00188 -0.00099
Rb2 -0.00105 0.00036 0.00126
Rb3 0.00139 0.00074 -0.00179
Rb4 -0.00033 -0.00062 0.00102
Au1 -0.00283 0.00029 -0.00090
Au2 0.12657 0.03888 0.07776
Au3 -0.00052 -0.00056 0.00048
Au4 0.00049 -0.00216 0.00014

Au3 moved by 0.01500 0.00002 0.00000; energy -85063.391274
H1 0.00013 0.00027 -0.00023
H2 0.00037 -0.00130 0.00011
H3 -0.00016 0.00111 -0.00108
H4 -0.00026 -0.00002 0.00006
H5 0.00053 -0.00023 0.00101
H6 0.00044 0.00000 0.00030
H7 0.00023 0.00029 -0.00041
H8 0.00012 -0.00090 0.00076
H9 0.00048 0.00003 0.00016
H10 0.00004 -0.00106 -0.00101
H11 0.00064 0.00086 -0.00084
H12 -0.00025 0.00032 -0.00006
H13 0.00023 0.00041 -0.00086
H14 -0.00015 -0.00039 0.00044
H15 0.00013 0.00026 -0.00057
H16 -0.00009 -0.00048 -0.00080
H17 0.03537 -0.01203 0.01412
H18 0.00016 -0.00041 -0.00011
H19 0.00060 0.00114 0.00037
H20 -0.00015 0.00030 0.00014
H21 0.00026 0.00150 -0.00091
H22 0.00014 -0.00027 0.00003
H23 0.00116 -0.00094 0.00078
H24 0.00074 -0.00008 0.00053
H25 0.00101 -0.00117 0.00046
H26 0.02701 -0.00656 0.01107
H27 0.00053 -0.00096 0.00066
Mg1 0.00037 -0.00053 -0.00006
Mg2 0.00019 -0.00016 -0.00046
Mg3 -0.00054 0.00015 0.00029
Mg4 -0.00010 0.00016 0.00097
Mg5 -0.00022 0.00016 0.00157
Mg6 -0.00018 -0.00083 0.00124
Mg7 0.00303 -0.00203 -0.00096
Mg8 0.00079 0.00055 -0.00073
Mg9 -0.00119 0.00201 -0.00104
K1 0.00227 0.00122 -0.00315
Rb1 0.00418 -0.00100 -0.00408
Rb2 0.00139 0.00156 0.00492
Rb3 0.00192 0.00465 -0.00019
Rb4 0.00221 -0.00090 0.00239
Au1 0.00030 0.00018 -0.00167
Au2 -0.00076 0.00194 -0.00098
Au3 -0.08191 0.01502 -0.02230
Au4 -0.00100 -0.00180 0.00015

Au3 moved by -0.01500 -0.00002 0.00000; energy -85063.391284
H1 0.00011 0.00039 -0.00035
H2 -0.00004 -0.00090 0.00015
H3 -0.00039 0.00087 -0.00149
H4 -0.00066 -0.00013 0.00055
H5 0.00010 -0.00015 0.00066
H6 -0.00015 0.00049 0.00073
H7 0.00040 -0.00006 -0.00019
H8 -0.00002 -0.00070 0.00167
H9 -0.00046 -0.00018 0.00009
H10 -0.00002 -0.00086 -0.00089
H11 -0.00156 0.00054 -0.00011
H12 0.00002 0.00038 0.00012
H13 -0.00048 -0.00067 0.00020
H14 -0.00015 -0.00013 0.00043
H15 -0.00007 -0.00030 0.00020
H16 0.00055 -0.00029 -0.00107
H17 -0.03422 0.01239 -0.01442
H18 0.00008 -0.00036 -0.00038
H19 -0.00116 -0.00084 -0.00073
H20 0.00021 0.00038 -0.00040
H21 -0.00204 -0.00171 0.00116
H22 -0.00037 -0.00011 0.00002
H23 -0.00115 0.00012 -0.00045
H24 -0.00023 0.00006 0.00057
H25 -0.00027 0.00104 0.00041
H26 -0.02625 0.00776 -0.01235
H27 0.00003 0.00031 -0.00010
Mg1 -0.00036 -0.00013 0.00051
Mg2 0.00099 -0.00016 -0.00064
Mg3 -0.00063 0.00012 -0.00103
Mg4 -0.00061 -0.00016 0.00216
Mg5 0.00013 0.00055 -0.00069
Mg6 -0.00021 -0.00004 0.00054
Mg7 -0.00396 0.00097 0.00021
Mg8 0.00203 0.00119 -0.00022
Mg9 0.00023 0.00176 -0.00097
K1 -0.00158 -0.00063 0.00324
Rb1 -0.00485 0.00104 0.00318
Rb2 -0.00282 -0.00072 -0.00211
Rb3 -0.00202 -0.00266 0.00058
Rb4 -0.00149 0.00012 0.00061
Au1 0.00003 0.00024 -0.00146
Au2 -0.00035 0.00081 -0.00126
Au3 0.08132 -0.01733 0.02289
Au4 0.00233 -0.00231 0.00041

Au3 moved by 0.00046 0.01499 -0.00001; energy -85063.390609
H1 0.00014 0.00024 -0.00011
H2 0.00014 -0.00104 0.00011
H3 -0.00057 0.00125 -0.00106
H4 -0.00042 -0.00001 0.00047
H5 0.00026 -0.00018 0.00077
H6 0.00052 0.00054 0.00078
H7 0.00029 -0.00113 -0.00060
H8 -0.00006 -0.00046 0.00157
H9 0.00005 -0.00291 -0.00172
H10 0.00016 -0.00128 -0.00067
H11 -0.00035 0.00080 -0.00076
H12 -0.00008 0.00018 0.00052
H13 -0.00041 -0.00072 -0.00017
H14 -0.00007 -0.00005 0.00062
H15 0.00013 -0.00041 -0.00032
H16 0.00052 -0.00140 -0.00041
H17 -0.01224 0.09520 -0.07607
H18 0.00005 -0.00092 -0.00034
H19 0.00183 0.00219 0.00003
H20 0.00002 0.00042 -0.00013
H21 -0.00131 -0.00060 0.00035
H22 -0.00009 -0.00020 0.00014
H23 -0.00033 -0.00020 -0.00030
H24 0.00015 -0.00006 0.00055
H25 -0.00117 0.00196 0.00042
H26 -0.00629 0.06334 -0.06065
H27 0.00090 -0.00096 0.00074
Mg1 0.00239 0.00093 -0.00061
Mg2 0.00054 -0.00028 -0.00110
Mg3 -0.00281 0.00134 -0.00156
Mg4 -0.00077 0.00079 0.00111
Mg5 0.00011 0.00086 0.00009
Mg6 0.00009 0.00061 0.00114
Mg7 -0.00049 0.00228 0.00126
Mg8 0.00181 0.00102 -0.00003
Mg9 -0.00071 0.00211 -0.00050
K1 0.00119 -0.00072 -0.00040
Rb1 -0.00058 -0.00050 0.00053
Rb2 -0.00003 0.00026 0.00369
Rb3 0.00438 0.00912 0.00048
Rb4 -0.00081 -0.00055 0.00111
Au1 0.00026 0.00056 -0.00124
Au2 -0.00066 0.00077 -0.00153
Au3 0.01370 -0.17063 0.13348
Au4 0.00060 -0.00156 0.00033

Au3 moved by -0.00046 -0.01499 0.00001; energy -85063.390657
H1 0.00010 0.00043 -0.00049
H2 0.00019 -0.00116 0.00015
H3 0.00005 0.00074 -0.00152
H4 -0.00050 -0.00015 0.00012
H5 0.00037 -0.00021 0.00091
H6 -0.00026 -0.00004 0.00025
H7 0.00034 0.00143 0.00000
H8 0.00016 -0.00115 0.00087
H9 -0.00006 0.00297 0.00207
H10 -0.00015 -0.00063 -0.00123
H11 -0.00057 0.00059 -0.00018
H12 -0.00014 0.00052 -0.00046
H13 0.00015 0.00048 -0.00050
H14 -0.00022 -0.00048 0.00027
H15 -0.00007 0.00039 -0.00005
H16 -0.00006 0.00065 -0.00146
H17 0.01213 -0.09135 0.07018
H18 0.00020 0.00017 -0.00014
H19 -0.00249 -0.00196 -0.00038
H20 0.00004 0.00026 -0.00013
H21 -0.00046 0.00042 -0.00011
H22 -0.00015 -0.00018 -0.00010
H23 0.00032 -0.00061 0.00062
H24 0.00036 0.00003 0.00056
H25 0.00199 -0.00217 0.00045
H26 0.00787 -0.06308 0.06340
H27 -0.00034 0.00032 -0.00017
Mg1 -0.00248 -0.00168 0.00112
Mg2 0.00064 -0.00006 0.00002
Mg3 0.00176 -0.00114 0.00091
Mg4 0.00005 -0.00080 0.00202
Mg5 -0.00020 -0.00016 0.00079
Mg6 -0.00049 -0.00151 0.00063
Mg7 -0.00042 -0.00341 -0.00203
Mg8 0.00101 0.00071 -0.00094
Mg9 -0.00027 0.00167 -0.00155
K1 -0.00053 0.00135 0.00061
Rb1 0.00008 0.00046 -0.00163
Rb2 -0.00136 0.00056 -0.00092
Rb3 -0.00429 -0.00690 -0.00012
Rb4 0.00160 -0.00022 0.00197
Au1 0.00007 -0.00014 -0.00190
Au2 -0.00044 0.00197 -0.00073
Au3 -0.01400 0.16565 -0.13141
Au4 0.00049 -0.00255 0.00024

Au3 moved by 0.00682 0.00431 0.01264; energy -85063.390751
H1 -0.00001 0.00030 -0.00015
H2 0.00032 -0.00116 0.00016
H3 -0.00066 0.00103 -0.00081
H4 -0.00028 0.00003 0.00040
H5 0.00026 0.00030 0.00069
H6 0.00074 0.00023 0.00080
H7 0.00036 -0.00076 -0.00041
H8 0.00008 -0.00020 0.00089
H9 0.00024 -0.00348 -0.00191
H10 0.00004 -0.00096 -0.00116
H11 -0.00014 0.00060 -0.00048
H12 -0.00018 0.00015 -0.00031
H13 0.00034 0.00004 -0.00091
H14 -0.00014 -0.00001 0.00015
H15 0.00042 -0.00039 -0.00064
H16 -0.00033 -0.00028 -0.00164
H17 0.02611 -0.03987 0.07653
H18 -0.00018 -0.00078 -0.00055
H19 0.00199 0.00167 0.00104
H20 0.00010 0.00052 0.00006
H21 0.00114 0.00121 -0.00093
H22 0.00014 -0.00023 0.00018
H23 0.00055 -0.00096 0.00060
H24 0.00055 0.00001 0.00033
H25 -0.00108 0.00123 0.00130
H26 0.02039 -0.03302 0.08726
H27 -0.00134 0.00042 -0.00063
Mg1 0.00295 0.00137 -0.00132
Mg2 0.00054 0.00010 -0.00068
Mg3 -0.00341 0.00212 -0.00183
Mg4 0.00024 0.00015 0.00241
Mg5 -0.00057 0.00035 0.00162
Mg6 -0.00026 -0.00055 0.00194
Mg7 -0.00039 -0.00886 0.00075
Mg8 0.00074 0.00029 -0.00053
Mg9 0.00062 0.00159 -0.00100
K1 -0.00223 -0.00010 0.00326
Rb1 -0.00274 0.00082 0.00116
Rb2 0.00404 0.00374 0.00990
Rb3 0.00135 0.00426 -0.00062
Rb4 0.00275 -0.00071 0.00295
Au1 0.00020 0.00031 -0.00117
Au2 -0.00086 0.00145 -0.00114
Au3 -0.05209 0.06984 -0.17619
Au4 -0.00031 -0.00178 0.00063

Au3 moved by -0.00682 -0.00431 -0.01264; energy -85063.390766
H1 0.00026 0.00037 -0.00043
H2 0.00001 -0.00105 0.00011
H3 0.00013 0.00094 -0.00176
H4 -0.00064 -0.00018 0.00021
H5 0.00036 -0.00067 0.00098
H6 -0.00048 0.00027 0.00024
H7 0.00027 0.00103 -0.00019
H8 0.00002 -0.00138 0.00155
H9 -0.00026 0.00348 0.00230
H10 -0.00003 -0.00096 -0.00075
H11 -0.00079 0.00080 -0.00046
H12 -0.00005 0.00054 0.00038
H13 -0.00059 -0.00029 0.00024
H14 -0.00014 -0.00051 0.00072
H15 -0.00036 0.00037 0.00028
H16 0.00079 -0.00047 -0.00023
H17 -0.02503 0.04356 -0.07861
H18 0.00043 0.00003 0.00007
H19 -0.00254 -0.00133 -0.00139
H20 -0.00005 0.00016 -0.00033
H21 -0.00289 -0.00139 0.00115
H22 -0.00037 -0.00016 -0.00013
H23 -0.00054 0.00013 -0.00027
H24 -0.00004 -0.00003 0.00079
H25 0.00181 -0.00136 -0.00044
H26 -0.01934 0.03097 -0.08514
H27 0.00189 -0.00107 0.00119
Mg1 -0.00304 -0.00210 0.00176
Mg2 0.00065 -0.00042 -0.00042
Mg3 0.00236 -0.00192 0.00112
Mg4 -0.00096 -0.00016 0.00071
Mg5 0.00049 0.00037 -0.00074
Mg6 -0.00015 -0.00034 -0.00018
Mg7 -0.00051 0.00773 -0.00145
Mg8 0.00206 0.00143 -0.00042
Mg9 -0.00159 0.00220 -0.00101
K1 0.00291 0.00072 -0.00309
Rb1 0.00224 -0.00084 -0.00226
Rb2 -0.00527 -0.00280 -0.00678
Rb3 -0.00142 -0.00228 0.00098
Rb4 -0.00202 -0.00007 0.00007
Au1 0.00013 0.00011 -0.00197
Au2 -0.00024 0.00130 -0.00111
Au3 0.05109 -0.07238 0.17477
Au4 0.00146 -0.00234 -0.00007

Au4 moved by 0.01500 0.00002 0.00000; energy -85063.391314
H1 0.00016 0.00039 -0.00035
H2 0.00025 -0.00103 0.00018
H3 -0.00016 0.00089 -0.00144
H4 -0.00055 -0.00037 0.00035
H5 0.00011 -0.00025 0.00077
H6 0.00048 -0.00036 0.00025
H7 0.00048 -0.00002 -0.00004
H8 0.00021 -0.00061 0.00142
H9 0.00013 0.00001 0.00024
H10 -0.00015 -0.00083 -0.00115
H11 0.03283 0.01169 -0.01444
H12 0.00001 0.00033 -0.00013
H13 0.00011 -0.00070 0.00023
H14 -0.00005 -0.00019 0.00050
H15 0.00004 -0.00039 0.00011
H16 0.00030 -0.00028 -0.00090
H17 0.00134 0.00031 -0.00018
H18 -0.00005 -0.00040 -0.00022
H19 -0.00014 0.00012 -0.00020
H20 0.00029 0.00042 -0.00033
H21 -0.00053 -0.00016 0.00017
H22 0.00018 -0.00117 -0.00024
H23 0.02554 0.00456 -0.00811
H24 0.00058 -0.00142 0.00106
H25 0.00117 0.00070 0.00052
H26 0.00169 0.00075 -0.00062
H27 0.00108 0.00036 -0.00021
Mg1 -0.00032 -0.00019 0.00029
Mg2 0.00054 0.00020 -0.00040
Mg3 -0.00026 0.00037 -0.00111
Mg4 -0.00026 -0.00013 0.00231
Mg5 0.00003 0.00074 0.00019
Mg6 -0.00032 -0.00022 -0.00002
Mg7 -0.00119 -0.00030 -0.00053
Mg8 0.00089 0.00133 -0.00041
Mg9 0.00347 0.00188 -0.00059
K1 0.00198 -0.00064 0.00301
Rb1 0.00477 0.00104 0.00298
Rb2 0.00137 -0.00073 -0.00229
Rb3 0.00171 -0.00227 0.00062
Rb4 0.00211 -0.00002 0.00075
Au1 0.00016 -0.00006 -0.00176
Au2 -0.00052 0.00133 -0.00108
Au3 -0.00212 -0.00104 0.00024
Au4 -0.07743 -0.01362 0.02055

Au4 moved by -0.01500 -0.00002 0.00000; energy -85063.391299
H1 0.00008 0.00027 -0.00024
H2 0.00008 -0.00118 0.00009
H3 -0.00038 0.00109 -0.00113
H4 -0.00037 0.00021 0.00026
H5 0.00051 -0.00012 0.00090
H6 -0.00022 0.00084 0.00078
H7 0.00015 0.00026 -0.00056
H8 -0.00012 -0.00097 0.00102
H9 -0.00014 -0.00014 0.00003
H10 0.00017 -0.00107 -0.00077
H11 -0.03395 -0.01091 0.01437
H12 -0.00024 0.00037 0.00018
H13 -0.00037 0.00045 -0.00089
H14 -0.00024 -0.00033 0.00037
H15 0.00003 0.00035 -0.00047
H16 0.00016 -0.00050 -0.00096
H17 -0.00045 0.00066 -0.00097
H18 0.00028 -0.00037 -0.00025
H19 -0.00040 0.00018 -0.00014
H20 -0.00023 0.00027 0.00006
H21 -0.00119 0.00001 0.00005
H22 -0.00040 0.00078 0.00027
H23 -0.02513 -0.00484 0.00768
H24 -0.00003 0.00133 0.00007
H25 -0.00046 -0.00083 0.00035
H26 -0.00049 -0.00007 0.00001
H27 -0.00062 -0.00100 0.00076
Mg1 0.00032 -0.00048 0.00016
Mg2 0.00062 -0.00052 -0.00069
Mg3 -0.00086 -0.00010 0.00037
Mg4 -0.00046 0.00013 0.00082
Mg5 -0.00012 -0.00004 0.00072
Mg6 -0.00007 -0.00064 0.00176
Mg7 0.00027 -0.00083 -0.00025
Mg8 0.00190 0.00041 -0.00054
Mg9 -0.00439 0.00193 -0.00138
K1 -0.00137 0.00123 -0.00290
Rb1 -0.00510 -0.00100 -0.00389
Rb2 -0.00283 0.00158 0.00511
Rb3 -0.00186 0.00425 -0.00024
Rb4 -0.00123 -0.00076 0.00225
Au1 0.00016 0.00048 -0.00137
Au2 -0.00059 0.00142 -0.00116
Au3 0.00121 -0.00125 0.00060
Au4 0.07840 0.00948 -0.02025

Au4 moved by 0.00046 0.01499 -0.00001; energy -85063.390634
H1 0.00002 0.00024 0.00001
H2 0.00011 -0.00106 0.00006
H3 -0.00004 0.00122 -0.00108
H4 -0.00047 -0.00137 0.00005
H5 0.00029 0.00011 0.00071
H6 -0.00022 -0.00297 -0.00114
H7 0.00033 0.00017 -0.00012
H8 -0.00005 -0.00037 0.00152
H9 -0.00042 0.00014 0.00034
H10 -0.00024 -0.00174 -0.00062
H11 0.01287 0.09581 -0.07742
H12 -0.00003 -0.00013 -0.00009
H13 0.00019 -0.00082 -0.00010
H14 -0.00011 -0.00007 0.00066
H15 0.00000 -0.00042 -0.00027
H16 0.00009 -0.00067 -0.00068
H17 0.00030 0.00061 -0.00082
H18 -0.00007 -0.00060 0.00043
H19 -0.00033 0.00013 -0.00002
H20 0.00009 0.00043 -0.00015
H21 -0.00075 -0.00018 0.00004
H22 -0.00231 0.00252 0.00003
H23 0.00469 0.05675 -0.05749
H24 0.00073 -0.00064 0.00087
H25 0.00181 0.00141 0.00056
H26 0.00102 0.00055 -0.00071
H27 -0.00011 -0.00072 0.00038
Mg1 0.00009 -0.00042 -0.00046
Mg2 -0.00161 0.00099 -0.00170
Mg3 0.00151 0.00133 -0.00151
Mg4 0.00011 0.00073 0.00133
Mg5 -0.00021 0.00136 0.00072
Mg6 -0.00054 0.00024 0.00044
Mg7 -0.00042 -0.00036 -0.00003
Mg8 0.00124 0.00098 0.00014
Mg9 -0.00005 0.00650 0.00056
K1 -0.00030 -0.00085 0.00027
Rb1 0.00047 -0.00038 0.00064
Rb2 -0.00128 0.00007 0.00333
Rb3 -0.00403 0.00745 0.00038
Rb4 0.00167 -0.00050 0.00115
Au1 0.00031 -0.00070 -0.00218
Au2 -0.00064 0.00148 -0.00098
Au3 -0.00014 -0.00064 0.00045
Au4 -0.01355 -0.16558 0.13249

Au4 moved by -0.00046 -0.01499 0.00001; energy -85063.390709
H1 0.00022 0.00042 -0.00060
H2 0.00023 -0.00115 0.00021
H3 -0.00052 0.00077 -0.00150
H4 -0.00045 0.00128 0.00056
H5 0.00033 -0.00049 0.00097
H6 0.00054 0.00367 0.00227
H7 0.00030 0.00007 -0.00050
H8 0.00015 -0.00124 0.00094
H9 0.00045 -0.00026 -0.00009
H10 0.00027 -0.00015 -0.00130
H11 -0.01292 -0.09149 0.07160
H12 -0.00021 0.00086 0.00014
H13 -0.00045 0.00057 -0.00057
H14 -0.00018 -0.00046 0.00022
H15 0.00008 0.00040 -0.00010
H16 0.00038 -0.00012 -0.00118
H17 0.00059 0.00035 -0.00032
H18 0.00030 -0.00017 -0.00090
H19 -0.00021 0.00016 -0.00033
H20 -0.00004 0.00025 -0.00011
H21 -0.00097 0.00003 0.00019
H22 0.00218 -0.00300 0.00000
H23 -0.00479 -0.05780 0.06097
H24 -0.00018 0.00058 0.00026
H25 -0.00118 -0.00160 0.00030
H26 0.00018 0.00015 0.00010
H27 0.00057 0.00008 0.00019
Mg1 -0.00009 -0.00026 0.00093
Mg2 0.00287 -0.00140 0.00066
Mg3 -0.00275 -0.00113 0.00085
Mg4 -0.00083 -0.00074 0.00180
Mg5 0.00012 -0.00068 0.00018
Mg6 0.00015 -0.00110 0.00131
Mg7 -0.00048 -0.00076 -0.00079
Mg8 0.00155 0.00074 -0.00112
Mg9 -0.00092 -0.00286 -0.00251
K1 0.00091 0.00148 -0.00007
Rb1 -0.00096 0.00035 -0.00173
Rb2 -0.00020 0.00074 -0.00058
Rb3 0.00373 -0.00531 -0.00003
Rb4 -0.00084 -0.00027 0.00193
Au1 0.00001 0.00108 -0.00099
Au2 -0.00047 0.00128 -0.00126
Au3 -0.00055 -0.00163 0.00041
Au4 0.01407 0.15876 -0.13041

Au4 moved by 0.00682 0.00431 0.01264; energy -85063.390943
H1 0.00025 0.00033 -0.00018
H2 0.00012 -0.00091 0.00008
H3 0.00014 0.00097 -0.00106
H4 -0.00057 -0.00112 0.00018
H5 0.00023 0.00027 0.00071
H6 -0.00011 -0.00340 -0.00159
H7 0.00026 0.00011 -0.00007
H8 0.00014 -0.00017 0.00102
H9 -0.00048 0.00003 0.00044
H10 0.00034 -0.00083 -0.00164
H11 0.00530 -0.03021 0.06506
H12 0.00029 0.00000 -0.00038
H13 -0.00039 -0.00039 -0.00055
H14 -0.00012 -0.00003 0.00049
H15 -0.00027 -0.00053 -0.00031
H16 0.00023 -0.00031 -0.00112
H17 0.00100 0.00024 -0.00020
H18 0.00004 -0.00062 -0.00060
H19 -0.00035 0.00015 -0.00006
H20 0.00031 0.00067 -0.00028
H21 -0.00084 -0.00013 -0.00007
H22 -0.00155 0.00073 0.00069
H23 0.00690 -0.02704 0.08161
H24 -0.00094 0.00038 0.00032
H25 0.00192 0.00128 0.00119
H26 0.00102 0.00024 -0.00026
H27 0.00237 0.00089 -0.00085
Mg1 -0.00016 0.00001 0.00013
Mg2 -0.00205 0.00162 -0.00172
Mg3 0.00222 0.00200 -0.00194
Mg4 -0.00080 0.00004 0.00290
Mg5 0.00001 0.00055 0.00123
Mg6 0.00027 -0.00023 0.00139
Mg7 -0.00174 -0.00062 -0.00060
Mg8 0.00185 0.00079 -0.00046
Mg9 0.00101 -0.00475 -0.00114
K1 0.00403 -0.00086 0.00599
Rb1 0.00657 0.00157 0.00410
Rb2 -0.00379 0.00234 0.00584
Rb3 0.00030 0.00076 -0.00033
Rb4 -0.00024 -0.00020 0.00220
Au1 0.00023 -0.00065 -0.00191
Au2 -0.00058 0.00130 -0.00088
Au3 -0.00117 -0.00091 0.00074
Au4 -0.02119 0.05664 -0.15812

Au4 moved by -0.00682 -0.00431 -0.01264; energy -85063.390956
H1 -0.00001 0.00033 -0.00041
H2 0.00021 -0.00129 0.00019
H3 -0.00069 0.00100 -0.00152
H4 -0.00035 0.00102 0.00043
H5 0.00039 -0.00065 0.00095
H6 0.00038 0.00406 0.00278
H7 0.00038 0.00013 -0.00053
H8 -0.00004 -0.00142 0.00142
H9 0.00050 -0.00017 -0.00018
H10 -0.00031 -0.00106 -0.00028
H11 -0.00532 0.03312 -0.06584
H12 -0.00053 0.00072 0.00044
H13 0.00013 0.00015 -0.00012
H14 -0.00017 -0.00048 0.00039
H15 0.00035 0.00051 -0.00004
H16 0.00023 -0.00048 -0.00074
H17 -0.00013 0.00072 -0.00094
H18 0.00019 -0.00016 0.00014
H19 -0.00019 0.00015 -0.00029
H20 -0.00025 0.00002 0.00002
H21 -0.00087 -0.00003 0.00029
H22 0.00131 -0.00111 -0.00066
H23 -0.00754 0.02420 -0.07925
H24 0.00148 -0.00046 0.00080
H25 -0.00121 -0.00140 -0.00032
H26 0.00020 0.00046 -0.00036
H27 -0.00189 -0.00152 0.00139
Mg1 0.00016 -0.00067 0.00032
Mg2 0.00333 -0.00201 0.00065
Mg3 -0.00346 -0.00181 0.00122
Mg4 0.00009 -0.00004 0.00025
Mg5 -0.00010 0.00013 -0.00034
Mg6 -0.00066 -0.00063 0.00036
Mg7 0.00080 -0.00049 -0.00019
Mg8 0.00096 0.00094 -0.00050
Mg9 -0.00191 0.00846 -0.00078
K1 -0.00356 0.00152 -0.00605
Rb1 -0.00678 -0.00155 -0.00499
Rb2 0.00227 -0.00150 -0.00306
Rb3 -0.00043 0.00109 0.00070
Rb4 0.00105 -0.00060 0.00088
Au1 0.00009 0.00104 -0.00124
Au2 -0.00053 0.00145 -0.00136
Au3 0.00042 -0.00137 0.00010
Au4 0.02202 -0.06031 0.15625
```

The force constants are Φ(iα, jβ) = −ΔF(jβ)/Δu(iα), with the forces at rest taken off. In the first cell the force on H1 changes by -0.05740 eV/Å along its shift, so its spring that way is 0.05740/0.015 = 3.827 eV/Å² from this one sense. The two senses are averaged, and symmetry supplies the other atoms.

An exact Φ is symmetric, and each row sums to zero over the atoms, since moving the whole crystal costs nothing. The raw one is asymmetric by 0.00023 eV/Å² in root mean square and 0.0083 at most, and its sums miss zero by up to 0.00029. Both faults were taken out. That repair, weighted by the masses and applied to a mode's eigenvector, measures the mode's noise, which is taken as no less than the root-mean-square asymmetry divided by the mode's mean mass, weighted by the squared displacements. For the lowest mode its size is 4.45e-05 eV/Å²/amu, which is worth 521.47 × √4.45e-05 = 3.5 cm⁻¹. A mode whose frequency is under its own noise can't be told from zero.

Each site's own block of Φ gives the springs that hold it when all other atoms stand still, and the frequencies at which it would rattle alone:

| Site | Atoms | Principal springs (eV/Å²) | Lone frequencies (cm⁻¹) |
| --- | --- | --- | --- |
| H1 | 1 | 3.11 3.82 4.30 | 916 1015 1077 |
| H2 | 1 | 1.09 1.99 10.29 | 543 733 1666 |
| H3 | 1 | 1.38 4.75 4.83 | 609 1132 1142 |
| H4 | 1 | 3.35 3.86 4.15 | 951 1021 1059 |
| H5 | 1 | 1.23 2.74 13.98 | 576 860 1942 |
| H6 | 1 | 1.01 4.10 5.03 | 522 1052 1165 |
| H7 | 1 | 3.47 4.01 4.38 | 967 1040 1087 |
| H8 | 1 | 0.85 1.68 7.01 | 477 673 1375 |
| H9 | 1 | 1.07 3.96 4.96 | 537 1033 1157 |
| H10 | 1 | 1.19 4.66 5.82 | 567 1122 1254 |
| H11 | 1 | 1.55 1.83 14.43 | 646 702 1973 |
| H12 | 1 | 3.28 3.59 4.03 | 940 984 1043 |
| H13 | 1 | 1.50 4.41 5.02 | 636 1091 1164 |
| H14 | 1 | 1.31 2.10 14.21 | 594 752 1958 |
| H15 | 1 | 3.42 3.47 3.82 | 960 968 1015 |
| H16 | 1 | 1.20 4.39 5.31 | 568 1088 1197 |
| H17 | 1 | 1.55 1.89 14.36 | 648 713 1968 |
| H18 | 1 | 3.19 3.65 4.18 | 928 993 1062 |
| H19 | 1 | 1.44 3.83 6.44 | 624 1016 1318 |
| H20 | 1 | 1.02 1.70 12.47 | 524 678 1834 |
| H21 | 1 | 1.97 3.14 5.49 | 729 920 1217 |
| H22 | 1 | 1.48 4.29 6.27 | 633 1076 1301 |
| H23 | 1 | 1.25 3.03 13.61 | 581 905 1916 |
| H24 | 1 | 1.43 4.06 6.05 | 621 1047 1278 |
| H25 | 1 | 1.71 4.00 5.63 | 679 1039 1233 |
| H26 | 1 | 1.18 2.81 13.85 | 565 871 1933 |
| H27 | 1 | 1.59 4.02 5.77 | 655 1041 1248 |
| Mg1 | 1 | 5.69 6.46 10.52 | 252 269 343 |
| Mg2 | 1 | 5.55 6.59 10.36 | 249 272 340 |
| Mg3 | 1 | 5.33 7.33 10.91 | 244 286 349 |
| Mg4 | 1 | 5.65 7.61 10.91 | 251 292 349 |
| Mg5 | 1 | 5.85 6.65 10.52 | 256 273 343 |
| Mg6 | 1 | 5.61 6.69 10.55 | 251 274 344 |
| Mg7 | 1 | 4.29 5.04 8.94 | 219 237 316 |
| Mg8 | 1 | 3.67 5.54 8.85 | 203 249 315 |
| Mg9 | 1 | 4.28 6.12 8.97 | 219 262 317 |
| K1 | 1 | 1.47 2.13 2.83 | 101 122 140 |
| Rb1 | 1 | 0.95 1.28 1.45 | 55 64 68 |
| Rb2 | 1 | 2.30 2.53 2.64 | 86 90 92 |
| Rb3 | 1 | 1.46 2.67 3.04 | 68 92 98 |
| Rb4 | 1 | 0.90 1.61 2.64 | 54 72 92 |
| Au1 | 1 | 4.15 5.15 22.64 | 76 84 177 |
| Au2 | 1 | 6.20 8.51 18.19 | 93 108 158 |
| Au3 | 1 | 4.47 5.25 23.05 | 79 85 178 |
| Au4 | 1 | 4.30 5.11 22.70 | 77 84 177 |

#### The modes

Dividing Φ by the square roots of the two masses gives the dynamical matrix, whose eigenvalues are the squared frequencies. Three are the crystal's rigid translations, which leaves 132 optical modes. The matrix was first split by the point group's representations, so that each mode has a label however close two frequencies lie. By symmetry the optical modes are 132A, allowed in both Raman and infrared spectra.

For the highest mode the eigenvalue is 16.1724 eV/Å²/amu, and 521.47 × √16.1724 = 2097.1 cm⁻¹. These are transverse frequencies, without the field of a long polar wave. The number of atoms that take part is the inverse of the sum of the squares of their shares of the kinetic energy.

| Mode | cm⁻¹ | THz | Symmetry | Allowed in | Atoms taking part | Kinetic energy and motion |
| --- | --- | --- | --- | --- | --- | --- |
| 1 | 30.4 | 0.91 | A | Raman and infrared | 5.2 | Au 64%, Rb 29% |
| 2 | 33.0 | 0.99 | A | Raman and infrared | 3.0 | Au 83%; shifts AuH₂ groups |
| 3 | 34.3 | 1.03 | A | Raman and infrared | 5.7 | Au 69%, Rb 18% |
| 4 | 39.3 | 1.18 | A | Raman and infrared | 4.8 | Au 71%, Rb 24%; shifts AuH₂ groups |
| 5 | 41.2 | 1.23 | A | Raman and infrared | 5.3 | Au 61%, Rb 31%; shifts AuH₂ groups |
| 6 | 43.0 | 1.29 | A | Raman and infrared | 3.5 | Au 78%, Rb 18%; shifts AuH₂ groups |
| 7 | 46.6 | 1.40 | A | Raman and infrared | 7.2 | Au 64%, Rb 25% |
| 8 | 47.5 | 1.42 | A | Raman and infrared | 3.9 | Au 54%, Rb 42% |
| 9 | 51.3 | 1.54 | A | Raman and infrared | 7.1 | Au 47%, Rb 29%, Mg 21% |
| 10 | 53.3 | 1.60 | A | Raman and infrared | 5.0 | Au 68%, Rb 26%; shifts AuH₂ groups |
| 11 | 54.3 | 1.63 | A | Raman and infrared | 4.4 | Au 60%, Rb 32% |
| 12 | 55.5 | 1.66 | A | Raman and infrared | 9.4 | Rb 51%, Au 28%, Mg 16% |
| 13 | 56.2 | 1.68 | A | Raman and infrared | 7.5 | Rb 58%, Au 34% |
| 14 | 58.9 | 1.77 | A | Raman and infrared | 11.4 | Rb 45%, Mg 28%, Au 21% |
| 15 | 61.7 | 1.85 | A | Raman and infrared | 9.3 | Rb 49%, Au 33% |
| 16 | 66.6 | 2.00 | A | Raman and infrared | 9.5 | Rb 52%, Au 28%, Mg 16% |
| 17 | 68.8 | 2.06 | A | Raman and infrared | 5.0 | Rb 47%, Au 32% |
| 18 | 71.7 | 2.15 | A | Raman and infrared | 4.2 | Rb 63%, Au 32% |
| 19 | 77.7 | 2.33 | A | Raman and infrared | 5.6 | Rb 58%, K 25% |
| 20 | 82.5 | 2.47 | A | Raman and infrared | 4.2 | Rb 78% |
| 21 | 85.4 | 2.56 | A | Raman and infrared | 3.8 | Rb 82% |
| 22 | 91.0 | 2.73 | A | Raman and infrared | 4.5 | Rb 47%, K 31% |
| 23 | 93.5 | 2.80 | A | Raman and infrared | 3.0 | Rb 85% |
| 24 | 100.5 | 3.01 | A | Raman and infrared | 2.8 | Rb 69%, K 18% |
| 25 | 112.4 | 3.37 | A | Raman and infrared | 2.0 | K 71% |
| 26 | 126.3 | 3.79 | A | Raman and infrared | 2.2 | K 67%, Mg 18% |
| 27 | 139.8 | 4.19 | A | Raman and infrared | 3.3 | Mg 91% |
| 28 | 141.2 | 4.23 | A | Raman and infrared | 5.8 | Mg 90% |
| 29 | 146.5 | 4.39 | A | Raman and infrared | 7.3 | Mg 68%, K 16% |
| 30 | 153.0 | 4.59 | A | Raman and infrared | 5.6 | Mg 86% |
| 31 | 161.3 | 4.84 | A | Raman and infrared | 8.1 | Mg 85% |
| 32 | 162.4 | 4.87 | A | Raman and infrared | 6.1 | Mg 90% |
| 33 | 164.1 | 4.92 | A | Raman and infrared | 7.0 | Mg 92% |
| 34 | 166.0 | 4.98 | A | Raman and infrared | 6.9 | Mg 88% |
| 35 | 169.3 | 5.07 | A | Raman and infrared | 8.4 | Mg 95% |
| 36 | 180.7 | 5.42 | A | Raman and infrared | 6.7 | Mg 93% |
| 37 | 183.3 | 5.50 | A | Raman and infrared | 6.2 | Mg 93% |
| 38 | 187.0 | 5.61 | A | Raman and infrared | 4.1 | Mg 88% |
| 39 | 194.9 | 5.84 | A | Raman and infrared | 6.7 | Mg 96% |
| 40 | 197.6 | 5.92 | A | Raman and infrared | 6.4 | Mg 92% |
| 41 | 208.0 | 6.24 | A | Raman and infrared | 7.0 | Mg 91% |
| 42 | 243.5 | 7.30 | A | Raman and infrared | 5.8 | Mg 93% |
| 43 | 251.8 | 7.55 | A | Raman and infrared | 5.4 | Mg 97% |
| 44 | 255.0 | 7.65 | A | Raman and infrared | 5.0 | Mg 97% |
| 45 | 287.0 | 8.61 | A | Raman and infrared | 6.5 | Mg 95% |
| 46 | 315.3 | 9.45 | A | Raman and infrared | 5.1 | Mg 54%, H 45% |
| 47 | 324.4 | 9.72 | A | Raman and infrared | 2.7 | Mg 90% |
| 48 | 335.3 | 10.05 | A | Raman and infrared | 5.9 | H 65%, Mg 33%; turns AuH₂ groups |
| 49 | 337.5 | 10.12 | A | Raman and infrared | 5.1 | Mg 94% |
| 50 | 341.2 | 10.23 | A | Raman and infrared | 6.9 | Mg 80%, H 19% |
| 51 | 344.9 | 10.34 | A | Raman and infrared | 8.4 | H 63%, Mg 36% |
| 52 | 352.6 | 10.57 | A | Raman and infrared | 5.0 | Mg 92% |
| 53 | 353.3 | 10.59 | A | Raman and infrared | 4.6 | Mg 97% |
| 54 | 367.2 | 11.01 | A | Raman and infrared | 4.1 | H 87%; turns AuH₃ groups |
| 55 | 386.4 | 11.58 | A | Raman and infrared | 4.0 | H 93%; turns AuH₂ groups |
| 56 | 425.6 | 12.76 | A | Raman and infrared | 2.8 | H 95%; turns AuH₃ groups |
| 57 | 467.7 | 14.02 | A | Raman and infrared | 2.4 | H 95% |
| 58 | 490.1 | 14.69 | A | Raman and infrared | 2.6 | H 95% |
| 59 | 494.6 | 14.83 | A | Raman and infrared | 3.4 | H 95% |
| 60 | 514.2 | 15.42 | A | Raman and infrared | 8.9 | H 96% |
| 61 | 529.1 | 15.86 | A | Raman and infrared | 3.1 | H 97% |
| 62 | 546.0 | 16.37 | A | Raman and infrared | 4.7 | H 96%; turns AuH₂ groups |
| 63 | 556.3 | 16.68 | A | Raman and infrared | 8.7 | H 99% |
| 64 | 562.3 | 16.86 | A | Raman and infrared | 4.7 | H 98%; turns AuH₂ groups |
| 65 | 569.4 | 17.07 | A | Raman and infrared | 8.5 | H 97% |
| 66 | 575.7 | 17.26 | A | Raman and infrared | 10.0 | H 99% |
| 67 | 596.7 | 17.89 | A | Raman and infrared | 4.6 | H 98% |
| 68 | 599.6 | 17.98 | A | Raman and infrared | 4.6 | H 98% |
| 69 | 641.4 | 19.23 | A | Raman and infrared | 5.6 | H 99% |
| 70 | 671.8 | 20.14 | A | Raman and infrared | 6.3 | H 98% |
| 71 | 679.0 | 20.35 | A | Raman and infrared | 7.1 | H 98% |
| 72 | 690.2 | 20.69 | A | Raman and infrared | 2.4 | H 97% |
| 73 | 750.4 | 22.50 | A | Raman and infrared | 2.5 | H 97% |
| 74 | 771.5 | 23.13 | A | Raman and infrared | 4.3 | H 99%; bends AuH₃ groups |
| 75 | 775.6 | 23.25 | A | Raman and infrared | 7.7 | H 97%; stretches Mg–H |
| 76 | 786.6 | 23.58 | A | Raman and infrared | 6.7 | H 97%; stretches Mg–H |
| 77 | 804.5 | 24.12 | A | Raman and infrared | 2.9 | H 99%; bends AuH₃ groups |
| 78 | 807.9 | 24.22 | A | Raman and infrared | 4.7 | H 99%; turns AuH₂ groups |
| 79 | 814.9 | 24.43 | A | Raman and infrared | 2.7 | H 99%; turns AuH₂ groups |
| 80 | 823.0 | 24.67 | A | Raman and infrared | 4.0 | H 99%; turns AuH₂ groups |
| 81 | 829.7 | 24.87 | A | Raman and infrared | 6.3 | H 99%; stretches Mg–H |
| 82 | 848.1 | 25.42 | A | Raman and infrared | 6.9 | H 99%; stretches Mg–H |
| 83 | 872.0 | 26.14 | A | Raman and infrared | 8.8 | H 97%; stretches Mg–H |
| 84 | 890.9 | 26.71 | A | Raman and infrared | 10.9 | H 98%; stretches Mg–H |
| 85 | 899.5 | 26.97 | A | Raman and infrared | 7.6 | H 98%; stretches Mg–H |
| 86 | 901.9 | 27.04 | A | Raman and infrared | 5.8 | H 99%; stretches Mg–H |
| 87 | 920.5 | 27.60 | A | Raman and infrared | 5.8 | H 98%; stretches Mg–H |
| 88 | 924.2 | 27.71 | A | Raman and infrared | 11.2 | H 99%; stretches Mg–H |
| 89 | 931.6 | 27.93 | A | Raman and infrared | 10.5 | H 98%; stretches Mg–H |
| 90 | 941.6 | 28.23 | A | Raman and infrared | 9.8 | H 99%; stretches Mg–H |
| 91 | 951.9 | 28.54 | A | Raman and infrared | 4.7 | H 99%; bends AuH₂ groups |
| 92 | 964.2 | 28.91 | A | Raman and infrared | 11.5 | H 98%; stretches Mg–H |
| 93 | 970.5 | 29.10 | A | Raman and infrared | 10.6 | H 98%; stretches Mg–H |
| 94 | 978.9 | 29.35 | A | Raman and infrared | 7.9 | H 98%; stretches Mg–H |
| 95 | 988.6 | 29.64 | A | Raman and infrared | 10.2 | H 99%; stretches Mg–H |
| 96 | 1006.6 | 30.18 | A | Raman and infrared | 14.5 | H 95%; stretches Mg–H |
| 97 | 1019.5 | 30.57 | A | Raman and infrared | 6.5 | H 98%; stretches Mg–H |
| 98 | 1052.3 | 31.55 | A | Raman and infrared | 13.6 | H 98%; stretches Mg–H |
| 99 | 1060.6 | 31.80 | A | Raman and infrared | 10.6 | H 98%; stretches Mg–H |
| 100 | 1083.6 | 32.48 | A | Raman and infrared | 10.9 | H 98%; stretches Mg–H |
| 101 | 1093.2 | 32.77 | A | Raman and infrared | 10.2 | H 99%; stretches Mg–H |
| 102 | 1096.8 | 32.88 | A | Raman and infrared | 7.7 | H 100%; stretches Mg–H |
| 103 | 1103.4 | 33.08 | A | Raman and infrared | 10.5 | H 99%; stretches Mg–H |
| 104 | 1108.7 | 33.24 | A | Raman and infrared | 11.0 | H 99%; stretches Mg–H |
| 105 | 1112.4 | 33.35 | A | Raman and infrared | 10.9 | H 99%; stretches Mg–H |
| 106 | 1117.8 | 33.51 | A | Raman and infrared | 5.7 | H 100%; stretches Mg–H |
| 107 | 1124.1 | 33.70 | A | Raman and infrared | 8.3 | H 99%; stretches Mg–H |
| 108 | 1134.3 | 34.00 | A | Raman and infrared | 10.8 | H 99%; stretches Mg–H |
| 109 | 1152.5 | 34.55 | A | Raman and infrared | 8.7 | H 99%; stretches Mg–H |
| 110 | 1159.8 | 34.77 | A | Raman and infrared | 9.5 | H 99%; stretches Mg–H |
| 111 | 1180.1 | 35.38 | A | Raman and infrared | 9.6 | H 99%; stretches Mg–H |
| 112 | 1183.7 | 35.49 | A | Raman and infrared | 7.8 | H 99%; stretches Mg–H |
| 113 | 1201.6 | 36.02 | A | Raman and infrared | 8.5 | H 100%; stretches Mg–H |
| 114 | 1203.7 | 36.09 | A | Raman and infrared | 9.8 | H 99%; stretches Mg–H |
| 115 | 1215.4 | 36.44 | A | Raman and infrared | 6.5 | H 99%; stretches Mg–H |
| 116 | 1244.0 | 37.29 | A | Raman and infrared | 6.6 | H 99%; stretches Mg–H |
| 117 | 1259.6 | 37.76 | A | Raman and infrared | 6.8 | H 99%; stretches Mg–H |
| 118 | 1280.2 | 38.38 | A | Raman and infrared | 15.2 | H 99%; stretches Mg–H |
| 119 | 1299.8 | 38.97 | A | Raman and infrared | 7.0 | H 99%; stretches Mg–H |
| 120 | 1330.9 | 39.90 | A | Raman and infrared | 3.3 | H 99%; stretches Mg–H |
| 121 | 1367.5 | 41.00 | A | Raman and infrared | 3.1 | H 100%; stretches Mg–H |
| 122 | 1371.0 | 41.10 | A | Raman and infrared | 3.1 | H 100%; stretches Mg–H |
| 123 | 1406.1 | 42.15 | A | Raman and infrared | 4.3 | H 100%; stretches Mg–H |
| 124 | 1431.7 | 42.92 | A | Raman and infrared | 4.3 | H 99%; stretches Mg–H |
| 125 | 1615.4 | 48.43 | A | Raman and infrared | 1.5 | H 99%; stretches Au–H out of phase |
| 126 | 1797.9 | 53.90 | A | Raman and infrared | 3.3 | H 99%; stretches Au–H out of phase |
| 127 | 1806.0 | 54.14 | A | Raman and infrared | 5.3 | H 99%; stretches Au–H out of phase |
| 128 | 1816.4 | 54.45 | A | Raman and infrared | 4.7 | H 99%; stretches Au–H out of phase |
| 129 | 1892.4 | 56.73 | A | Raman and infrared | 1.5 | H 100%; stretches Au–H |
| 130 | 2089.6 | 62.64 | A | Raman and infrared | 2.1 | H 100%; stretches Au–H symmetrically |
| 131 | 2091.3 | 62.70 | A | Raman and infrared | 2.1 | H 100%; stretches Au–H symmetrically |
| 132 | 2097.1 | 62.87 | A | Raman and infrared | 2.1 | H 100%; stretches Au–H symmetrically |

The eigenvectors of the lowest and highest modes follow, weighted by mass and of unit length, with one partner of any degenerate set:

| Atom | 30 cm⁻¹ (A) | 33 cm⁻¹ (A) | 34 cm⁻¹ (A) | 2091 cm⁻¹ (A) | 2097 cm⁻¹ (A) |
| --- | --- | --- | --- | --- | --- |
| H1 | -0.002 -0.006 -0.010 | 0.003 0.000 0.005 | -0.020 0.007 0.006 | 0.000 -0.001 0.000 | 0.000 0.001 0.001 |
| H2 | -0.013 -0.011 -0.030 | 0.006 0.008 0.012 | -0.031 -0.007 -0.006 | -0.019 -0.001 -0.001 | 0.000 0.000 0.000 |
| H3 | -0.003 -0.006 -0.011 | 0.000 0.001 0.011 | -0.019 0.006 0.002 | 0.000 0.000 0.000 | 0.001 0.001 0.001 |
| H4 | -0.001 -0.005 -0.011 | 0.001 0.002 0.005 | -0.017 0.004 0.004 | 0.000 0.000 -0.002 | 0.000 0.001 0.000 |
| H5 | -0.011 0.005 0.010 | -0.022 0.000 0.059 | -0.012 0.003 0.033 | 0.093 -0.473 0.482 | 0.002 -0.011 0.011 |
| H6 | -0.001 -0.006 -0.015 | 0.004 0.004 0.017 | -0.020 0.001 -0.005 | 0.000 0.002 0.000 | 0.000 0.002 0.001 |
| H7 | -0.001 -0.007 -0.008 | 0.002 0.002 0.007 | -0.019 0.002 0.010 | 0.000 -0.002 0.000 | 0.000 0.002 0.001 |
| H8 | -0.012 -0.010 -0.033 | 0.009 0.002 -0.002 | -0.011 -0.001 -0.023 | 0.000 0.001 0.000 | 0.000 -0.002 0.000 |
| H9 | -0.003 -0.007 -0.018 | 0.002 0.006 0.022 | -0.020 0.005 0.010 | 0.001 -0.002 0.003 | -0.001 0.007 0.004 |
| H10 | 0.000 -0.010 -0.005 | 0.000 0.006 0.002 | -0.016 0.000 0.006 | 0.001 0.000 0.000 | 0.000 0.000 0.001 |
| H11 | 0.003 -0.015 -0.003 | 0.006 0.002 -0.012 | 0.024 0.012 0.014 | -0.012 -0.066 0.079 | -0.013 -0.069 0.082 |
| H12 | -0.002 -0.008 -0.011 | 0.002 0.005 0.009 | -0.019 0.004 0.003 | 0.000 0.000 0.000 | 0.000 0.001 0.002 |
| H13 | 0.000 -0.007 -0.009 | 0.003 0.007 0.000 | -0.017 0.001 0.006 | -0.001 -0.001 0.000 | 0.001 0.001 0.000 |
| H14 | -0.021 0.030 0.034 | -0.008 -0.031 0.028 | 0.046 -0.051 -0.023 | -0.080 0.492 -0.516 | -0.001 0.008 -0.009 |
| H15 | -0.001 -0.009 -0.009 | 0.002 0.011 0.006 | -0.019 -0.001 0.008 | 0.000 -0.001 0.000 | 0.000 0.002 0.000 |
| H16 | -0.002 -0.005 -0.009 | 0.001 0.003 -0.007 | -0.019 0.007 0.002 | 0.001 -0.004 -0.001 | -0.002 0.003 -0.002 |
| H17 | 0.042 0.001 0.000 | -0.002 0.020 -0.022 | 0.023 0.013 -0.010 | -0.004 0.020 -0.023 | 0.093 -0.473 0.560 |
| H18 | -0.001 -0.007 -0.010 | 0.002 0.006 0.008 | -0.018 0.004 0.008 | 0.000 -0.002 0.000 | 0.000 0.002 0.001 |
| H19 | -0.006 0.008 -0.013 | -0.003 -0.001 0.006 | -0.024 0.016 0.004 | 0.001 -0.001 0.001 | -0.001 0.002 -0.003 |
| H20 | -0.014 -0.007 -0.025 | 0.005 0.009 0.006 | -0.034 0.015 -0.014 | 0.008 0.002 -0.001 | -0.002 -0.001 0.000 |
| H21 | -0.002 -0.009 -0.009 | 0.004 0.015 0.002 | -0.016 0.007 0.005 | 0.001 -0.001 0.000 | -0.011 -0.006 0.005 |
| H22 | -0.008 -0.004 -0.011 | -0.003 -0.021 0.011 | -0.024 0.006 0.004 | 0.013 0.010 -0.008 | 0.000 0.001 -0.001 |
| H23 | -0.011 -0.002 0.004 | 0.011 -0.001 -0.014 | -0.016 0.009 0.009 | 0.007 0.056 -0.068 | 0.006 0.057 -0.069 |
| H24 | 0.000 0.001 -0.010 | 0.003 0.011 0.006 | -0.016 0.008 0.006 | 0.004 -0.004 0.001 | 0.001 -0.001 0.000 |
| H25 | -0.003 0.002 -0.012 | 0.004 -0.004 0.008 | -0.014 0.004 0.005 | -0.012 0.005 -0.006 | 0.002 0.001 -0.003 |
| H26 | -0.005 0.001 0.007 | -0.004 0.003 -0.034 | -0.011 0.009 -0.007 | 0.002 -0.015 0.019 | -0.061 0.414 -0.508 |
| H27 | -0.007 -0.009 -0.009 | -0.003 0.020 0.003 | -0.020 0.006 0.005 | -0.004 -0.001 0.002 | 0.011 -0.006 0.007 |
| Mg1 | -0.008 -0.032 -0.056 | 0.005 0.014 0.033 | -0.097 0.022 0.027 | 0.000 0.000 0.000 | 0.000 -0.001 0.000 |
| Mg2 | -0.012 -0.031 -0.055 | 0.012 -0.003 0.050 | -0.099 0.034 0.014 | 0.000 0.000 0.001 | 0.000 -0.001 0.000 |
| Mg3 | -0.012 -0.022 -0.059 | 0.012 0.018 0.046 | -0.095 0.017 0.021 | 0.000 0.000 0.001 | 0.000 -0.001 0.000 |
| Mg4 | -0.010 -0.032 -0.063 | 0.006 0.016 0.031 | -0.095 0.031 0.028 | 0.000 0.000 0.000 | 0.000 0.000 -0.001 |
| Mg5 | -0.003 -0.040 -0.053 | 0.008 0.043 0.012 | -0.087 0.002 0.030 | 0.000 0.000 0.000 | 0.000 0.000 -0.001 |
| Mg6 | -0.004 -0.038 -0.040 | 0.009 0.033 0.031 | -0.088 0.010 0.042 | 0.000 0.001 0.000 | 0.000 -0.001 0.000 |
| Mg7 | -0.023 -0.020 -0.065 | 0.005 0.033 0.003 | -0.100 0.044 0.001 | 0.001 0.001 -0.001 | -0.001 -0.011 0.001 |
| Mg8 | -0.024 -0.014 -0.075 | 0.016 0.032 0.061 | -0.110 0.023 0.003 | -0.001 0.001 -0.001 | 0.000 0.000 0.001 |
| Mg9 | -0.025 -0.001 -0.029 | 0.005 0.006 0.051 | -0.090 0.040 0.044 | -0.002 0.010 0.001 | -0.001 -0.002 0.001 |
| K1 | 0.106 -0.033 -0.080 | 0.041 0.024 -0.028 | 0.133 -0.004 0.028 | 0.001 0.000 0.001 | 0.001 0.000 -0.001 |
| Rb1 | -0.066 -0.105 -0.016 | 0.030 0.093 -0.111 | 0.092 -0.281 0.013 | 0.000 0.000 0.000 | 0.000 0.000 0.000 |
| Rb2 | -0.004 0.107 0.047 | -0.073 -0.197 -0.122 | -0.106 0.036 0.040 | -0.001 0.000 0.000 | 0.000 0.000 0.001 |
| Rb3 | 0.222 0.005 -0.083 | 0.158 0.029 0.077 | 0.056 0.089 0.099 | 0.000 0.000 0.000 | 0.000 0.001 0.000 |
| Rb4 | 0.198 0.045 0.406 | -0.066 -0.031 -0.122 | 0.205 0.037 -0.096 | 0.000 0.000 0.000 | -0.001 0.000 -0.001 |
| Au1 | -0.258 0.287 0.348 | -0.246 -0.245 0.635 | 0.367 -0.419 0.016 | 0.000 -0.006 0.003 | 0.000 0.000 0.000 |
| Au2 | -0.194 -0.130 -0.446 | 0.090 0.116 0.093 | -0.440 0.044 -0.205 | 0.000 0.000 0.000 | 0.000 0.000 0.000 |
| Au3 | 0.290 0.046 0.087 | -0.047 0.152 -0.432 | 0.103 0.153 -0.131 | 0.000 0.000 0.000 | -0.002 0.008 -0.004 |
| Au4 | -0.068 -0.134 0.002 | 0.123 -0.038 -0.222 | 0.076 0.217 0.193 | 0.000 0.002 -0.001 | 0.000 0.002 -0.001 |

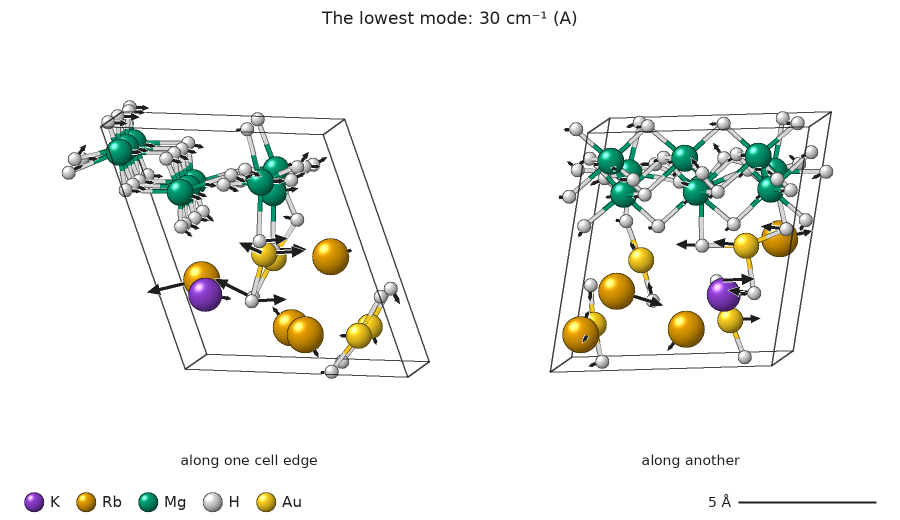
The lowest mode of ordering F1-2 (P1), at 30 cm⁻¹ (A). Its kinetic energy and motion: Au 64%, Rb 29%. The arrows give the atoms' displacements, much enlarged and seen along two edges of the cell. Those under 15% of the largest are left out.

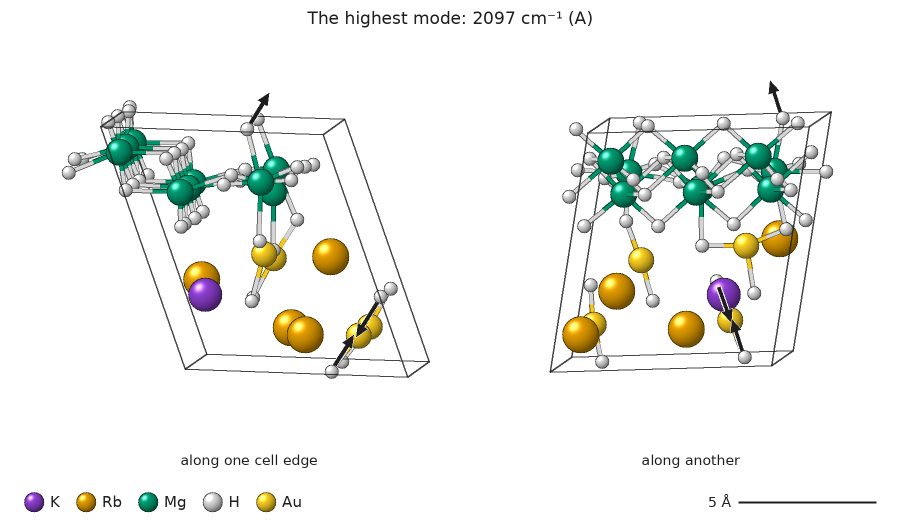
The highest mode of ordering F1-2 (P1), at 2097 cm⁻¹ (A). Its kinetic energy and motion: H 100%; stretches Au–H symmetrically. The arrows give the atoms' displacements, much enlarged and seen along two edges of the cell. Those under 15% of the largest are left out.

#### Convergence and error bars

To test the settings, a mode was frozen in, by 0.03 Å for the atom that moves most, in both senses. The table has its normal coordinate Q in Å √amu, and the returned forces projected on it, in eV/(Å √amu). The frequency is 521.47 times the root of (F₋ − F₊)/2Q.

| Mode | k-mesh | Cutoff (eV) | Q | F₊ | F₋ | cm⁻¹ |
| --- | --- | --- | --- | --- | --- | --- |
| 30 cm⁻¹ (A) | 3×3×3 | 500 | 0.60374 | -0.002280 | 0.001832 | 30.43 |
| 30 cm⁻¹ (A) | 5×4×4 | 500 | 0.60374 | -0.002276 | 0.001829 | 30.41 |
| 30 cm⁻¹ (A) | 3×3×3 | 650 | 0.60374 | -0.002316 | 0.001794 | 30.42 |
| 2097 cm⁻¹ (A) | 3×3×3 | 500 | 0.04074 | -0.703515 | 0.617443 | 2099.63 |
| 2097 cm⁻¹ (A) | 5×4×4 | 500 | 0.04074 | -0.703484 | 0.617476 | 2099.64 |
| 2097 cm⁻¹ (A) | 3×3×3 | 650 | 0.04074 | -0.702011 | 0.617908 | 2098.81 |

So the mode at 30 cm⁻¹ (A) moves by 0.02 for the finer mesh, 0.01 for the higher cutoff, 0.06 for freezing the mode in place of single atoms and 0.20 for the noise in the force constants, which add in quadrature to ±0.3 cm⁻¹.

So the mode at 2097 cm⁻¹ (A) moves by 0.00 for the finer mesh, 0.83 for the higher cutoff, 2.54 for freezing the mode in place of single atoms and 0.04 for the noise in the force constants, which add in quadrature to ±2.7 cm⁻¹.

The error bars are numerical, and rounded up. They leave out the functional's own error, which is usually the larger, and all effects of temperature.

#### Against the learned potential

The search for structures calculated the same modes in its learned interatomic potential, which is neither PET-MAD nor PET-OMat, and returned the frequencies in the last column.

| Place | DFT (cm⁻¹) | Potential (cm⁻¹) |
| --- | --- | --- |
| 1 | 30 | 29 |
| 2 | 33 | 34 |
| 3 | 34 | 35 |
| 4 | 39 | 40 |
| 5 | 41 | 41 |
| 6 | 43 | 43 |
| 7 | 47 | 48 |
| 8 | 48 | 48 |
| 9 | 51 | 50 |
| 10 | 53 | 53 |
| 11 | 54 | 54 |
| 12 | 55 | 56 |
| 13 | 56 | 57 |
| 14 | 59 | 59 |
| 15 | 62 | 62 |
| 16 | 67 | 67 |
| 17 | 69 | 69 |
| 18 | 72 | 71 |
| 19 | 78 | 77 |
| 20 | 83 | 82 |
| 21 | 85 | 84 |
| 22 | 91 | 91 |
| 23 | 94 | 94 |
| 24 | 101 | 100 |
| 25 | 112 | 112 |
| 26 | 126 | 125 |
| 27 | 140 | 142 |
| 28 | 141 | 143 |
| 29 | 146 | 147 |
| 30 | 153 | 149 |
| 31 | 161 | 160 |
| 32 | 162 | 164 |
| 33 | 164 | 165 |
| 34 | 166 | 167 |
| 35 | 169 | 170 |
| 36 | 181 | 182 |
| 37 | 183 | 184 |
| 38 | 187 | 189 |
| 39 | 195 | 197 |
| 40 | 198 | 198 |
| 41 | 208 | 209 |
| 42 | 244 | 245 |
| 43 | 252 | 254 |
| 44 | 255 | 257 |
| 45 | 287 | 290 |
| 46 | 315 | 310 |
| 47 | 324 | 327 |
| 48 | 335 | 337 |
| 49 | 337 | 340 |
| 50 | 341 | 342 |
| 51 | 345 | 345 |
| 52 | 353 | 356 |
| 53 | 353 | 358 |
| 54 | 367 | 360 |
| 55 | 386 | 379 |
| 56 | 426 | 423 |
| 57 | 468 | 482 |
| 58 | 490 | 501 |
| 59 | 495 | 506 |
| 60 | 514 | 528 |
| 61 | 529 | 546 |
| 62 | 546 | 550 |
| 63 | 556 | 554 |
| 64 | 562 | 566 |
| 65 | 569 | 572 |
| 66 | 576 | 577 |
| 67 | 597 | 592 |
| 68 | 600 | 606 |
| 69 | 641 | 652 |
| 70 | 672 | 677 |
| 71 | 679 | 687 |
| 72 | 690 | 692 |
| 73 | 750 | 751 |
| 74 | 771 | 776 |
| 75 | 776 | 780 |
| 76 | 787 | 793 |
| 77 | 804 | 802 |
| 78 | 808 | 810 |
| 79 | 815 | 819 |
| 80 | 823 | 834 |
| 81 | 830 | 835 |
| 82 | 848 | 860 |
| 83 | 872 | 880 |
| 84 | 891 | 897 |
| 85 | 899 | 909 |
| 86 | 902 | 915 |
| 87 | 921 | 927 |
| 88 | 924 | 932 |
| 89 | 932 | 938 |
| 90 | 942 | 945 |
| 91 | 952 | 955 |
| 92 | 964 | 967 |
| 93 | 971 | 974 |
| 94 | 979 | 987 |
| 95 | 989 | 999 |
| 96 | 1007 | 1015 |
| 97 | 1020 | 1035 |
| 98 | 1052 | 1064 |
| 99 | 1061 | 1072 |
| 100 | 1084 | 1096 |
| 101 | 1093 | 1108 |
| 102 | 1097 | 1112 |
| 103 | 1103 | 1115 |
| 104 | 1109 | 1120 |
| 105 | 1112 | 1127 |
| 106 | 1118 | 1132 |
| 107 | 1124 | 1136 |
| 108 | 1134 | 1144 |
| 109 | 1153 | 1163 |
| 110 | 1160 | 1174 |
| 111 | 1180 | 1198 |
| 112 | 1184 | 1203 |
| 113 | 1202 | 1218 |
| 114 | 1204 | 1220 |
| 115 | 1215 | 1229 |
| 116 | 1244 | 1263 |
| 117 | 1260 | 1283 |
| 118 | 1280 | 1300 |
| 119 | 1300 | 1316 |
| 120 | 1331 | 1348 |
| 121 | 1367 | 1386 |
| 122 | 1371 | 1393 |
| 123 | 1406 | 1425 |
| 124 | 1432 | 1448 |
| 125 | 1615 | 1643 |
| 126 | 1798 | 1834 |
| 127 | 1806 | 1841 |
| 128 | 1816 | 1851 |
| 129 | 1892 | 1894 |
| 130 | 2090 | 2119 |
| 131 | 2091 | 2119 |
| 132 | 2097 | 2126 |

Paired in order of frequency, the learned potential's 132 optical modes differ from DFT's by 11 cm⁻¹ in root mean square, and by 36 at most. Above 100 cm⁻¹ the potential is 0.9% higher at the median. Its lowest is 29 cm⁻¹ and its highest 2126. Each method is on its own relaxed cell.

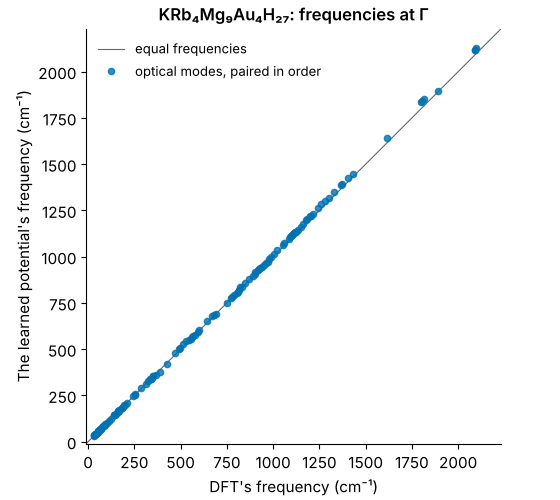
The optical frequencies at Γ of ordering F1-2 (P1), in the learned potential against DFT, paired in order of frequency and not by symmetry. An imaginary frequency is drawn as negative.

```
Our DFT code, r²SCAN+rVV10, a relaxation of the cell and the atoms: 45 atoms (P1 at rest), 3×3×3 k-points, 500 eV, 8 s on one NVIDIA H100 GPU
Our DFT code, r²SCAN+rVV10, the forces and stress at rest: 45 atoms (P1 at rest), 3×3×3 k-points, 500 eV, 4 s on one NVIDIA H100 GPU
Our DFT code, r²SCAN+rVV10, the forces of a displaced cell: 45 atoms (P1 at rest), 3×3×3 k-points, 500 eV, 4 s (median of 270 runs) on one NVIDIA H100 GPU
Our DFT code, r²SCAN+rVV10, the forces of a frozen mode: 45 atoms (P1 at rest), 3×3×3 k-points, 500 eV, 4 s (median of 4 runs) on one NVIDIA H100 GPU
Our DFT code, r²SCAN+rVV10, the forces of a frozen mode: 45 atoms (P1 at rest), 5×4×4 k-points, 500 eV, 5 s (median of 4 runs) on one NVIDIA H100 GPU
Our DFT code, r²SCAN+rVV10, the forces of a frozen mode: 45 atoms (P1 at rest), 3×3×3 k-points, 650 eV, 4 s (median of 4 runs) on one NVIDIA H100 GPU
Our DFT code, r²SCAN+rVV10, a relaxation of the cell and the atoms: 45 atoms (P1 at rest), 3×3×3 k-points, 500 eV, 7 s on one NVIDIA H100 GPU
Our DFT code, r²SCAN+rVV10, the forces and stress at rest: 45 atoms (P1 at rest), 3×3×3 k-points, 500 eV, 4 s on one NVIDIA H100 GPU
Our DFT code, r²SCAN+rVV10, the forces of a displaced cell: 45 atoms (P1 at rest), 3×3×3 k-points, 500 eV, 4 s (median of 270 runs) on one NVIDIA H100 GPU
Our DFT code, r²SCAN+rVV10, the forces of a frozen mode: 45 atoms (P1 at rest), 3×3×3 k-points, 500 eV, 4 s (median of 4 runs) on one NVIDIA H100 GPU
Our DFT code, r²SCAN+rVV10, the forces of a frozen mode: 45 atoms (P1 at rest), 5×4×4 k-points, 500 eV, 5 s (median of 4 runs) on one NVIDIA H100 GPU
Our DFT code, r²SCAN+rVV10, the forces of a frozen mode: 45 atoms (P1 at rest), 3×3×3 k-points, 650 eV, 4 s (median of 4 runs) on one NVIDIA H100 GPU
```

### Limits

Only Γ was calculated, so these modes say nothing of distortions that enlarge the cell. They are harmonic, at 0 K.

## Permittivity and Born charges: polymorph F1 of KRb4Mg9Au4H27

Polymorph F1 of KRb4Mg9Au4H27 has several orderings, and each that is calculated stands for those nearest to it. At 300 K, ordering F1-1 (P1) stands for 59% and ordering F1-2 (P1) stands for 33% of the polymorph. Orderings that stand for the other 8% weren't taken further.

### Ordering F1-1 (P1)

#### The electrons' response

A steady field polarises the electrons while the nuclei stay where they are. Density-functional perturbation theory gives that response, local fields included, here in r²SCAN in our DFT code, starting from a mesh of 3×2×3 k-points. The cell is the one that was relaxed for the vibrations, in r²SCAN+rVV10, and the axes are its Cartesian ones. The gap in this run is 2.56 eV.

It returned the following, as our script lays it out, with the sites numbered from 0 in the order H1, H2, H3, H4, H5, H6, H7, H8, H9, H10, H11, H12, H13, H14, H15, H16, H17, H18, H19, H20, H21, H22, H23, H24, H25, H26, H27, Mg1, Mg2, Mg3, Mg4, Mg5, Mg6, Mg7, Mg8, Mg9, K1, Rb1, Rb2, Rb3, Rb4, Au1, Au2, Au3, Au4.

```
  ε∞ (high-frequency dielectric tensor):
        3.577824    -0.020685     0.010670
       -0.020685     3.496049     0.007286
        0.010670     0.007286     3.338651
  Born effective charges Z* (e; rows j = field, columns β = displacement):
    site 0:
         -0.975194    -0.010340    -0.012628
         -0.007701    -0.759176     0.187615
         -0.010094     0.235890    -0.930525
    site 1:
         -1.001637     0.054916    -0.018732
          0.105801    -0.117203     0.050405
          0.017432     0.023003    -0.159903
    site 2:
         -1.038707    -0.008547     0.000314
         -0.023337    -0.841931    -0.089968
         -0.005723    -0.015374    -0.823110
    site 3:
         -0.961102     0.038914     0.050191
          0.054686    -0.861479     0.147728
          0.056365     0.232102    -0.903610
    site 4:
         -0.368257    -0.038889    -0.055476
         -0.018415    -0.722303    -0.248273
         -0.069092    -0.374107    -0.442361
    site 5:
         -0.940394     0.000554    -0.028185
         -0.009702    -0.992869     0.125765
         -0.017056     0.175884    -0.876435
    site 6:
         -0.945386    -0.023784    -0.037111
         -0.040134    -0.879415     0.140874
         -0.051903     0.217952    -0.910230
    site 7:
         -0.473115    -0.072705    -0.044424
         -0.068625    -1.233151    -0.450464
         -0.020104    -0.405972    -0.666064
    site 8:
         -0.939505     0.018154     0.007555
          0.069571    -0.994839     0.101337
         -0.005226     0.149486    -0.874295
    site 9:
         -1.011251     0.018118    -0.009766
         -0.015363    -0.878034     0.036483
          0.001502     0.060371    -0.760924
    site 10:
         -0.262373     0.046862     0.065239
          0.045200    -0.444100    -0.310382
          0.065182    -0.235298    -0.606229
    site 11:
         -0.986625     0.025436     0.013146
          0.031851    -0.864198     0.154114
          0.036718     0.163383    -0.929734
    site 12:
         -0.959020     0.004451     0.028476
          0.010209    -0.864216     0.023492
          0.015249     0.032398    -0.841778
    site 13:
         -0.236843    -0.022734    -0.021077
         -0.019942    -0.497914    -0.286445
         -0.017132    -0.245767    -0.487332
    site 14:
         -0.936812    -0.003766     0.014942
          0.002172    -0.886927     0.181708
          0.005219     0.196053    -0.914506
    site 15:
         -1.026588    -0.019525    -0.025192
          0.005213    -0.959366     0.034065
         -0.028830     0.068772    -0.790441
    site 16:
         -0.239631    -0.043848    -0.065446
         -0.066773    -0.437980    -0.329794
         -0.088296    -0.234375    -0.582806
    site 17:
         -0.974027    -0.021215    -0.034251
         -0.033504    -0.862229     0.146684
         -0.039157     0.186536    -0.930397
    site 18:
         -0.967215     0.160394    -0.012952
          0.093752    -0.773244    -0.123549
          0.000589    -0.127135    -1.210863
    site 19:
         -0.879972     0.181273     0.042886
          0.114001    -0.169876     0.080847
          0.067433     0.054562    -0.187873
    site 20:
         -0.946821     0.034394     0.050037
          0.046668    -0.890511     0.216888
          0.051426     0.108909    -1.082834
    site 21:
         -1.023121    -0.161003    -0.003541
         -0.069876    -0.659110    -0.028524
          0.012506    -0.059191    -1.158683
    site 22:
         -0.271981     0.013979     0.010977
          0.041117    -0.618040    -0.254935
          0.044614    -0.358078    -0.542050
    site 23:
         -1.015397    -0.075958    -0.034027
         -0.064386    -0.714164     0.164803
         -0.041388     0.121000    -1.091392
    site 24:
         -0.975383     0.028323     0.036966
          0.002143    -0.712924     0.034583
         -0.019979    -0.011749    -1.118589
    site 25:
         -0.283695     0.003356     0.000972
          0.005287    -0.678947    -0.289023
         -0.028589    -0.392441    -0.552126
    site 26:
         -1.008076     0.056912    -0.021756
          0.008606    -0.721881     0.094580
         -0.008461     0.043883    -1.163853
    site 27:
          1.935469    -0.066578     0.126808
         -0.107359     1.411105    -0.156495
          0.128972    -0.351016     1.811401
    site 28:
          1.945359     0.053946    -0.089241
          0.128490     1.444641    -0.176743
         -0.133873    -0.321705     1.807796
    site 29:
          1.751529     0.014520    -0.026993
         -0.034431     1.539490    -0.193422
          0.011034    -0.375415     1.669744
    site 30:
          1.879578     0.015928     0.046419
          0.054760     1.470791    -0.272339
          0.007685    -0.359402     1.713042
    site 31:
          1.852730    -0.009541    -0.085502
          0.002478     1.424936    -0.451196
         -0.093071    -0.354102     1.765975
    site 32:
          1.904567    -0.009655     0.062128
         -0.060676     1.460926    -0.362003
          0.090868    -0.383090     1.764516
    site 33:
          1.818024    -0.309249    -0.121936
         -0.311949     2.020722     0.083643
         -0.153018     0.360188     1.653357
    site 34:
          2.174131     0.152845     0.054084
          0.169160     1.473250     0.042547
          0.072685     0.075187     1.694370
    site 35:
          1.931532     0.135228     0.030579
          0.087795     2.175700     0.043757
          0.052963     0.395263     1.614787
    site 36:
          0.959834    -0.058965    -0.020620
         -0.021605     1.154399    -0.029628
          0.004167    -0.004070     1.177120
    site 37:
          1.286694     0.017414    -0.016172
          0.010161     1.314494    -0.067334
         -0.025782    -0.008428     1.031741
    site 38:
          1.022610    -0.007774    -0.002460
         -0.040197     1.015709     0.220622
         -0.025996     0.167993     1.366804
    site 39:
          0.972691     0.015268    -0.016133
          0.004657     1.259976     0.026977
          0.003824     0.010910     1.111889
    site 40:
          1.256348     0.006479    -0.008675
          0.040997     1.101777     0.207834
         -0.001291     0.127774     1.237579
    site 41:
         -0.258251     0.076637    -0.029836
          0.071230    -0.015919     0.522860
         -0.031728     0.467158     0.072992
    site 42:
          0.294309    -0.170291     0.164383
         -0.189707    -0.261068     0.262459
          0.092832     0.261709    -0.575883
    site 43:
         -0.594120     0.054042     0.119634
          0.129174     0.060132     0.415127
          0.179209     0.342444     0.305320
    site 44:
         -0.484905    -0.093974    -0.083602
         -0.131497    -0.015032     0.372721
         -0.102685     0.337905     0.316393
  Z* charge neutrality: 0.00600761 e pre-enforcement
  ε∞ is read to err by 0.005373, Z* by 0.009388 e
```

This build chooses its own k-points for the field. Its relative estimates, times the values, put the error of ε∞ at 0.00537 and that of the charges at 0.00939 e.

The principal values of the electronic permittivity ε∞ are 3.338, 3.492 and 3.583, with a mean of 3.471. Their square roots, 1.827, 1.869 and 1.893, are the refractive indices well below the gap and above the vibrations.

#### Born charges

A Born charge Z*(αβ) is the dipole along α that appears for each Å that the atom moves along β, which is also the force along β in a field along α. The charges have to sum to zero over the cell. Our DFT code's raw ones missed that by 0.006 e, which it took off itself. The printed tensors come to the following in e, for one atom of each site:

| Site | Atoms | Mean | Principal values of the symmetric part |
| --- | --- | --- | --- |
| H1 | 1 | -0.888 | -1.07 -0.98 -0.62 |
| H2 | 1 | -0.426 | -1.01 -0.18 -0.09 |
| H3 | 1 | -0.901 | -1.04 -0.88 -0.78 |
| H4 | 1 | -0.909 | -1.07 -0.98 -0.67 |
| H5 | 1 | -0.511 | -0.93 -0.37 -0.23 |
| H6 | 1 | -0.937 | -1.10 -0.94 -0.77 |
| H7 | 1 | -0.912 | -1.08 -0.96 -0.70 |
| H8 | 1 | -0.791 | -1.47 -0.47 -0.44 |
| H9 | 1 | -0.936 | -1.08 -0.93 -0.79 |
| H10 | 1 | -0.883 | -1.01 -0.90 -0.74 |
| H11 | 1 | -0.438 | -0.82 -0.25 -0.24 |
| H12 | 1 | -0.927 | -1.06 -0.99 -0.73 |
| H13 | 1 | -0.888 | -0.96 -0.88 -0.82 |
| H14 | 1 | -0.407 | -0.76 -0.24 -0.23 |
| H15 | 1 | -0.913 | -1.09 -0.94 -0.71 |
| H16 | 1 | -0.925 | -1.03 -0.97 -0.77 |
| H17 | 1 | -0.420 | -0.82 -0.23 -0.22 |
| H18 | 1 | -0.922 | -1.07 -0.98 -0.72 |
| H19 | 1 | -0.984 | -1.25 -1.02 -0.68 |
| H20 | 1 | -0.413 | -0.91 -0.24 -0.08 |
| H21 | 1 | -0.973 | -1.18 -0.97 -0.78 |
| H22 | 1 | -0.947 | -1.16 -1.06 -0.62 |
| H23 | 1 | -0.477 | -0.89 -0.27 -0.27 |
| H24 | 1 | -0.940 | -1.14 -1.03 -0.65 |
| H25 | 1 | -0.936 | -1.12 -0.98 -0.71 |
| H26 | 1 | -0.505 | -0.96 -0.29 -0.26 |
| H27 | 1 | -0.965 | -1.18 -1.01 -0.71 |
| Mg1 | 1 | 1.719 | 1.29 1.78 2.09 |
| Mg2 | 1 | 1.733 | 1.32 1.80 2.08 |
| Mg3 | 1 | 1.654 | 1.31 1.75 1.90 |
| Mg4 | 1 | 1.688 | 1.25 1.88 1.93 |
| Mg5 | 1 | 1.681 | 1.15 1.83 2.06 |
| Mg6 | 1 | 1.710 | 1.21 1.86 2.06 |
| Mg7 | 1 | 1.831 | 1.55 1.60 2.34 |
| Mg8 | 1 | 1.781 | 1.43 1.69 2.22 |
| Mg9 | 1 | 1.907 | 1.54 1.89 2.29 |
| K1 | 1 | 1.097 | 0.95 1.15 1.19 |
| Rb1 | 1 | 1.211 | 1.03 1.28 1.33 |
| Rb2 | 1 | 1.135 | 0.93 1.02 1.45 |
| Rb3 | 1 | 1.115 | 0.97 1.11 1.26 |
| Rb4 | 1 | 1.199 | 0.99 1.26 1.35 |
| Au1 | 1 | -0.067 | -0.49 -0.23 0.53 |
| Au2 | 1 | -0.181 | -0.76 -0.13 0.35 |
| Au3 | 1 | -0.076 | -0.62 -0.21 0.61 |
| Au4 | 1 | -0.061 | -0.51 -0.23 0.56 |

The mean Born charges are -0.78 on H (nominally -1), +1.74 on Mg (nominally +2), +1.10 on K (nominally +1), +1.16 on Rb (nominally +1) and -0.10 on Au (nominally +1). A Born charge differs from the ion's own charge because electrons shift along the bonds as their lengths change. The nominal charges are only those assumed for the formula, and needn't be the ions' own.

#### The lattice's part

In a slow field the ions move too, along the modes that were calculated for the vibrations at Γ. A mode with the mass-weighted eigenvector e has the dipole p(α) = Σ Z*(αβ) e(β)/√m, summed over the atoms, and adds 4π(e²/4πε₀) p(α) p(β)/(V ω²) to the permittivity, where e²/4πε₀ = 14.400 eV Å.

For the mode that adds most, at 30 cm⁻¹ (A), |p|² is 0.00961 e²/amu, ω² is 0.00324 eV/Å²/amu and V is 664.97 Å³. So it adds 4π × 14.400 × 0.00961/(664.97 × 0.00324) = 0.807 to the trace, or 0.269 to the mean. All the real modes that carry a dipole follow.

| cm⁻¹ | Symmetry | Dipole p (e/√amu) | Δε xx | yy | zz | yz | xz | xy | Mean |
| --- | --- | --- | --- | --- | --- | --- | --- | --- | --- |
| 29.7 | A | 0.0805 0.0060 0.0556 | 0.545 | 0.003 | 0.260 | 0.028 | 0.376 | 0.041 | 0.269 |
| 32.1 | A | -0.0901 -0.0258 -0.0072 | 0.583 | 0.048 | 0.004 | 0.013 | 0.047 | 0.167 | 0.211 |
| 33.8 | A | 0.0174 -0.0225 0.0618 | 0.020 | 0.033 | 0.247 | -0.090 | 0.069 | -0.025 | 0.100 |
| 39.4 | A | 0.0094 -0.0055 -0.0039 | 0.004 | 0.001 | 0.001 | 0.001 | -0.002 | -0.002 | 0.002 |
| 40.4 | A | -0.0331 0.0410 -0.0375 | 0.050 | 0.076 | 0.064 | -0.070 | 0.056 | -0.061 | 0.063 |
| 43.0 | A | -0.0026 0.0504 0.0347 | 0.000 | 0.102 | 0.048 | 0.070 | -0.004 | -0.005 | 0.050 |
| 45.3 | A | -0.0128 -0.0885 0.0289 | 0.006 | 0.282 | 0.030 | -0.092 | -0.013 | 0.041 | 0.106 |
| 46.4 | A | 0.0156 -0.0998 -0.1053 | 0.008 | 0.342 | 0.381 | 0.361 | -0.057 | -0.054 | 0.244 |
| 50.3 | A | -0.0474 -0.0399 -0.0549 | 0.066 | 0.047 | 0.088 | 0.064 | 0.076 | 0.055 | 0.067 |
| 52.1 | A | 0.0176 -0.0654 0.0027 | 0.008 | 0.117 | 0.000 | -0.005 | 0.001 | -0.031 | 0.042 |
| 54.1 | A | 0.0351 -0.0164 -0.0023 | 0.031 | 0.007 | 0.000 | 0.001 | -0.002 | -0.015 | 0.013 |
| 56.4 | A | 0.0187 -0.0725 -0.0087 | 0.008 | 0.123 | 0.002 | 0.015 | -0.004 | -0.032 | 0.044 |
| 57.6 | A | 0.0186 -0.0102 -0.1141 | 0.008 | 0.002 | 0.291 | 0.026 | -0.047 | -0.004 | 0.100 |
| 59.2 | A | 0.0311 0.0213 0.0144 | 0.020 | 0.010 | 0.004 | 0.006 | 0.009 | 0.014 | 0.011 |
| 65.5 | A | 0.0012 -0.0112 0.0480 | 0.000 | 0.002 | 0.040 | -0.009 | 0.001 | 0.000 | 0.014 |
| 66.4 | A | -0.0042 -0.0486 -0.0234 | 0.000 | 0.040 | 0.009 | 0.019 | 0.002 | 0.003 | 0.016 |
| 68.4 | A | -0.0294 0.0222 0.0279 | 0.014 | 0.008 | 0.012 | 0.010 | -0.013 | -0.010 | 0.011 |
| 72.6 | A | -0.0077 0.0938 -0.0632 | 0.001 | 0.123 | 0.056 | -0.083 | 0.007 | -0.010 | 0.060 |
| 73.8 | A | -0.2076 -0.0058 0.0325 | 0.585 | 0.000 | 0.014 | -0.003 | -0.092 | 0.016 | 0.200 |
| 82.8 | A | -0.1110 -0.0650 0.0393 | 0.133 | 0.046 | 0.017 | -0.028 | -0.047 | 0.078 | 0.065 |
| 90.4 | A | 0.0918 -0.0674 0.0364 | 0.076 | 0.041 | 0.012 | -0.022 | 0.030 | -0.056 | 0.043 |
| 92.1 | A | -0.0088 -0.0619 -0.0424 | 0.001 | 0.033 | 0.016 | 0.023 | 0.003 | 0.005 | 0.017 |
| 96.4 | A | -0.0219 0.0732 0.1543 | 0.004 | 0.043 | 0.190 | 0.090 | -0.027 | -0.013 | 0.079 |
| 107.5 | A | 0.0602 0.0798 -0.0054 | 0.023 | 0.041 | 0.000 | -0.003 | -0.002 | 0.031 | 0.021 |
| 114.4 | A | -0.0721 0.0271 0.0402 | 0.029 | 0.004 | 0.009 | 0.006 | -0.016 | -0.011 | 0.014 |
| 117.2 | A | -0.0521 0.2083 -0.1270 | 0.015 | 0.234 | 0.087 | -0.143 | 0.036 | -0.058 | 0.112 |
| 140.2 | A | 0.1008 -0.1064 0.1036 | 0.038 | 0.043 | 0.040 | -0.041 | 0.039 | -0.040 | 0.040 |
| 141.5 | A | 0.0728 0.0650 -0.0346 | 0.020 | 0.016 | 0.004 | -0.008 | -0.009 | 0.017 | 0.013 |
| 144.2 | A | -0.0100 0.0835 0.0373 | 0.000 | 0.025 | 0.005 | 0.011 | -0.001 | -0.003 | 0.010 |
| 153.1 | A | -0.0575 -0.0925 -0.0550 | 0.010 | 0.027 | 0.010 | 0.016 | 0.010 | 0.017 | 0.016 |
| 161.2 | A | -0.0001 -0.2021 -0.1840 | 0.000 | 0.116 | 0.096 | 0.106 | 0.000 | 0.000 | 0.071 |
| 162.9 | A | -0.0653 0.0363 0.0912 | 0.012 | 0.004 | 0.023 | 0.009 | -0.017 | -0.007 | 0.013 |
| 165.0 | A | -0.0151 0.0786 0.0201 | 0.001 | 0.017 | 0.001 | 0.004 | -0.001 | -0.003 | 0.006 |
| 168.6 | A | -0.0469 0.1106 0.1109 | 0.006 | 0.032 | 0.032 | 0.032 | -0.014 | -0.013 | 0.023 |
| 169.9 | A | 0.0152 -0.0566 -0.0360 | 0.001 | 0.008 | 0.003 | 0.005 | -0.001 | -0.002 | 0.004 |
| 181.0 | A | -0.0235 -0.0309 0.0124 | 0.001 | 0.002 | 0.000 | -0.001 | -0.001 | 0.002 | 0.001 |
| 183.3 | A | -0.0099 0.0792 -0.0112 | 0.000 | 0.014 | 0.000 | -0.002 | 0.000 | -0.002 | 0.005 |
| 188.6 | A | 0.0049 0.0447 0.0144 | 0.000 | 0.004 | 0.000 | 0.001 | 0.000 | 0.000 | 0.002 |
| 195.7 | A | 0.0072 0.0018 -0.0061 | 0.000 | 0.000 | 0.000 | 0.000 | 0.000 | 0.000 | 0.000 |
| 198.6 | A | 0.0215 -0.1422 0.0547 | 0.001 | 0.038 | 0.006 | -0.015 | 0.002 | -0.006 | 0.015 |
| 209.8 | A | 0.0125 0.0163 -0.2017 | 0.000 | 0.000 | 0.068 | -0.006 | -0.004 | 0.000 | 0.023 |
| 242.8 | A | 0.0180 -0.0342 0.5073 | 0.000 | 0.001 | 0.323 | -0.022 | 0.011 | -0.001 | 0.108 |
| 251.4 | A | -0.0273 0.0156 -0.0211 | 0.001 | 0.000 | 0.001 | 0.000 | 0.001 | 0.000 | 0.001 |
| 255.0 | A | 0.0063 0.0122 0.0877 | 0.000 | 0.000 | 0.009 | 0.001 | 0.001 | 0.000 | 0.003 |
| 287.2 | A | -0.0171 -0.0188 -0.0292 | 0.000 | 0.000 | 0.001 | 0.000 | 0.000 | 0.000 | 0.000 |
| 314.1 | A | -0.2703 -0.0774 0.0024 | 0.055 | 0.004 | 0.000 | 0.000 | 0.000 | 0.016 | 0.020 |
| 322.9 | A | -0.0618 0.0192 0.0135 | 0.003 | 0.000 | 0.000 | 0.000 | -0.001 | -0.001 | 0.001 |
| 327.6 | A | -0.0507 -0.0822 -0.0230 | 0.002 | 0.005 | 0.000 | 0.001 | 0.001 | 0.003 | 0.002 |
| 338.3 | A | 0.0315 -0.0213 0.0297 | 0.001 | 0.000 | 0.001 | 0.000 | 0.001 | 0.000 | 0.001 |
| 341.2 | A | -0.0063 -0.0663 0.0693 | 0.000 | 0.003 | 0.003 | -0.003 | 0.000 | 0.000 | 0.002 |
| 352.9 | A | -0.0336 -0.0060 -0.0202 | 0.001 | 0.000 | 0.000 | 0.000 | 0.000 | 0.000 | 0.000 |
| 353.4 | A | 0.0641 -0.0346 0.0431 | 0.002 | 0.001 | 0.001 | -0.001 | 0.002 | -0.001 | 0.001 |
| 358.2 | A | 0.1164 0.0608 0.0491 | 0.008 | 0.002 | 0.001 | 0.002 | 0.003 | 0.004 | 0.004 |
| 376.8 | A | 0.1385 -0.0874 -0.2144 | 0.010 | 0.004 | 0.024 | 0.010 | -0.015 | -0.006 | 0.013 |
| 381.8 | A | -0.0904 0.0490 -0.1047 | 0.004 | 0.001 | 0.006 | -0.003 | 0.005 | -0.002 | 0.004 |
| 432.5 | A | 0.2962 -0.2366 0.1886 | 0.035 | 0.022 | 0.014 | -0.018 | 0.022 | -0.028 | 0.024 |
| 469.9 | A | -0.0253 0.1476 -0.7948 | 0.000 | 0.007 | 0.212 | -0.039 | 0.007 | -0.001 | 0.073 |
| 493.4 | A | -0.0863 -0.2860 1.1315 | 0.002 | 0.025 | 0.389 | -0.098 | -0.030 | 0.008 | 0.139 |
| 495.1 | A | -0.2062 0.0112 0.7034 | 0.013 | 0.000 | 0.149 | 0.002 | -0.044 | -0.001 | 0.054 |
| 510.3 | A | 0.1385 0.0837 -0.1927 | 0.005 | 0.002 | 0.011 | -0.005 | -0.008 | 0.003 | 0.006 |
| 526.7 | A | -0.0590 0.0661 -0.5595 | 0.001 | 0.001 | 0.084 | -0.010 | 0.009 | -0.001 | 0.029 |
| 534.7 | A | -0.2907 0.2929 -0.5882 | 0.022 | 0.022 | 0.090 | -0.045 | 0.044 | -0.022 | 0.045 |
| 547.8 | A | 0.0508 0.2069 0.3884 | 0.001 | 0.011 | 0.037 | 0.020 | 0.005 | 0.003 | 0.016 |
| 552.7 | A | 0.1383 -0.0234 -0.0362 | 0.005 | 0.000 | 0.000 | 0.000 | -0.001 | -0.001 | 0.002 |
| 565.4 | A | 0.1414 -0.2347 -0.0791 | 0.005 | 0.013 | 0.001 | 0.004 | -0.003 | -0.008 | 0.006 |
| 574.7 | A | 0.0288 -0.2147 0.5641 | 0.000 | 0.010 | 0.071 | -0.027 | 0.004 | -0.001 | 0.027 |
| 588.1 | A | 0.0276 0.2330 -0.9494 | 0.000 | 0.012 | 0.193 | -0.047 | -0.006 | 0.001 | 0.068 |
| 602.9 | A | -0.0307 -0.4273 0.3776 | 0.000 | 0.037 | 0.029 | -0.033 | -0.002 | 0.003 | 0.022 |
| 637.5 | A | 0.2881 0.3882 -0.2757 | 0.015 | 0.027 | 0.014 | -0.019 | -0.014 | 0.020 | 0.019 |
| 663.3 | A | -0.3486 0.6015 -0.7501 | 0.020 | 0.061 | 0.095 | -0.076 | 0.044 | -0.035 | 0.059 |
| 679.5 | A | -0.2136 0.2777 -0.3490 | 0.007 | 0.012 | 0.020 | -0.016 | 0.012 | -0.010 | 0.013 |
| 685.2 | A | -0.1552 1.4007 -1.3350 | 0.004 | 0.309 | 0.281 | -0.295 | 0.033 | -0.034 | 0.198 |
| 744.0 | A | 0.4055 1.3011 -1.0673 | 0.022 | 0.226 | 0.152 | -0.186 | -0.058 | 0.071 | 0.134 |
| 755.9 | A | -0.0605 0.6180 -0.1731 | 0.000 | 0.049 | 0.004 | -0.014 | 0.001 | -0.005 | 0.018 |
| 775.5 | A | -2.0704 0.2273 0.0517 | 0.527 | 0.006 | 0.000 | 0.001 | -0.013 | -0.058 | 0.178 |
| 787.6 | A | -1.0810 -0.2150 -0.3583 | 0.139 | 0.006 | 0.015 | 0.009 | 0.046 | 0.028 | 0.053 |
| 796.5 | A | 0.2049 -0.0437 -0.0192 | 0.005 | 0.000 | 0.000 | 0.000 | 0.000 | -0.001 | 0.002 |
| 799.9 | A | -0.3371 -0.0534 0.2336 | 0.013 | 0.000 | 0.006 | -0.001 | -0.009 | 0.002 | 0.007 |
| 815.2 | A | -0.4565 0.0810 -0.0824 | 0.023 | 0.001 | 0.001 | -0.001 | 0.004 | -0.004 | 0.008 |
| 821.0 | A | 1.1097 0.0613 -0.0513 | 0.135 | 0.000 | 0.000 | 0.000 | -0.006 | 0.007 | 0.045 |
| 825.3 | A | -0.8142 0.1598 0.1074 | 0.072 | 0.003 | 0.001 | 0.002 | -0.009 | -0.014 | 0.025 |
| 851.4 | A | 0.9489 -0.0647 -0.2153 | 0.092 | 0.000 | 0.005 | 0.001 | -0.021 | -0.006 | 0.032 |
| 871.5 | A | 0.0609 0.3898 2.0081 | 0.000 | 0.015 | 0.393 | 0.076 | 0.012 | 0.002 | 0.136 |
| 897.2 | A | -0.5083 -0.3106 -1.1927 | 0.024 | 0.009 | 0.131 | 0.034 | 0.056 | 0.015 | 0.054 |
| 900.5 | A | 0.6418 -0.3869 -1.0613 | 0.038 | 0.014 | 0.103 | 0.037 | -0.062 | -0.023 | 0.051 |
| 911.7 | A | -0.1057 -0.1188 -0.3554 | 0.001 | 0.001 | 0.011 | 0.004 | 0.003 | 0.001 | 0.004 |
| 915.9 | A | -1.4029 0.0767 -0.1273 | 0.174 | 0.001 | 0.001 | -0.001 | 0.016 | -0.009 | 0.059 |
| 931.1 | A | -0.2586 0.0817 0.2256 | 0.006 | 0.001 | 0.004 | 0.002 | -0.005 | -0.002 | 0.004 |
| 932.4 | A | 0.4657 -0.4453 0.3772 | 0.018 | 0.017 | 0.012 | -0.014 | 0.015 | -0.018 | 0.016 |
| 938.0 | A | 0.1603 -0.5321 -0.1748 | 0.002 | 0.024 | 0.003 | 0.008 | -0.002 | -0.007 | 0.010 |
| 949.7 | A | -1.1691 0.2127 0.0625 | 0.112 | 0.004 | 0.000 | 0.001 | -0.006 | -0.020 | 0.039 |
| 967.3 | A | 0.3681 0.2991 -0.1757 | 0.011 | 0.007 | 0.002 | -0.004 | -0.005 | 0.009 | 0.007 |
| 975.5 | A | 0.9424 -0.4004 -0.2160 | 0.069 | 0.012 | 0.004 | 0.007 | -0.016 | -0.029 | 0.028 |
| 982.4 | A | -0.3631 -0.8609 -0.1721 | 0.010 | 0.057 | 0.002 | 0.011 | 0.005 | 0.024 | 0.023 |
| 988.3 | A | 0.3447 0.4777 -0.0375 | 0.009 | 0.017 | 0.000 | -0.001 | -0.001 | 0.012 | 0.009 |
| 1010.3 | A | 0.1349 2.5222 -0.0899 | 0.001 | 0.461 | 0.001 | -0.016 | -0.001 | 0.025 | 0.154 |
| 1022.3 | A | 0.9157 -0.4539 0.0431 | 0.059 | 0.015 | 0.000 | -0.001 | 0.003 | -0.029 | 0.025 |
| 1059.1 | A | -1.3682 -0.3073 0.0995 | 0.123 | 0.006 | 0.001 | -0.002 | -0.009 | 0.028 | 0.043 |
| 1061.1 | A | 0.9749 0.1280 -0.0378 | 0.062 | 0.001 | 0.000 | 0.000 | -0.002 | 0.008 | 0.021 |
| 1084.2 | A | -0.5814 0.0517 0.0795 | 0.021 | 0.000 | 0.000 | 0.000 | -0.003 | -0.002 | 0.007 |
| 1094.3 | A | -0.0232 -0.5550 -0.1346 | 0.000 | 0.019 | 0.001 | 0.005 | 0.000 | 0.001 | 0.007 |
| 1096.6 | A | -0.0279 0.2137 -0.2908 | 0.000 | 0.003 | 0.005 | -0.004 | 0.000 | 0.000 | 0.003 |
| 1106.8 | A | 0.2200 0.3325 0.7618 | 0.003 | 0.007 | 0.035 | 0.015 | 0.010 | 0.004 | 0.015 |
| 1111.9 | A | 0.0451 -0.3123 -0.0438 | 0.000 | 0.006 | 0.000 | 0.001 | 0.000 | -0.001 | 0.002 |
| 1113.5 | A | 0.0441 -0.1227 0.3054 | 0.000 | 0.001 | 0.006 | -0.002 | 0.001 | 0.000 | 0.002 |
| 1117.7 | A | -0.1005 -0.0130 -0.2748 | 0.001 | 0.000 | 0.004 | 0.000 | 0.002 | 0.000 | 0.002 |
| 1119.4 | A | 0.3532 0.3156 -0.0893 | 0.007 | 0.006 | 0.000 | -0.002 | -0.002 | 0.007 | 0.005 |
| 1137.4 | A | -0.0444 0.1625 0.2696 | 0.000 | 0.002 | 0.004 | 0.003 | -0.001 | 0.000 | 0.002 |
| 1154.1 | A | 0.1694 -0.1437 -0.8449 | 0.002 | 0.001 | 0.040 | 0.007 | -0.008 | -0.001 | 0.014 |
| 1165.3 | A | -0.0989 -0.2804 -0.8141 | 0.001 | 0.004 | 0.036 | 0.012 | 0.004 | 0.002 | 0.014 |
| 1186.3 | A | -0.1249 -0.1261 -0.0300 | 0.001 | 0.001 | 0.000 | 0.000 | 0.000 | 0.001 | 0.001 |
| 1199.8 | A | -0.0406 0.0372 -0.1053 | 0.000 | 0.000 | 0.001 | 0.000 | 0.000 | 0.000 | 0.000 |
| 1201.5 | A | -0.0601 -0.0818 -0.0674 | 0.000 | 0.000 | 0.000 | 0.000 | 0.000 | 0.000 | 0.000 |
| 1207.9 | A | -0.3082 -0.3024 -0.3903 | 0.005 | 0.005 | 0.008 | 0.006 | 0.006 | 0.005 | 0.006 |
| 1218.8 | A | -0.0182 0.1477 0.1837 | 0.000 | 0.001 | 0.002 | 0.001 | 0.000 | 0.000 | 0.001 |
| 1250.7 | A | -0.0336 0.1455 0.0236 | 0.000 | 0.001 | 0.000 | 0.000 | 0.000 | 0.000 | 0.000 |
| 1263.0 | A | -0.0245 -0.1193 -0.0450 | 0.000 | 0.001 | 0.000 | 0.000 | 0.000 | 0.000 | 0.000 |
| 1282.8 | A | 0.0401 0.0533 -0.5738 | 0.000 | 0.000 | 0.015 | -0.001 | -0.001 | 0.000 | 0.005 |
| 1302.8 | A | 0.0877 0.0488 0.2386 | 0.000 | 0.000 | 0.002 | 0.001 | 0.001 | 0.000 | 0.001 |
| 1329.8 | A | -0.1936 0.0297 0.2347 | 0.002 | 0.000 | 0.002 | 0.000 | -0.002 | 0.000 | 0.001 |
| 1360.1 | A | 0.1736 0.9150 0.6137 | 0.001 | 0.033 | 0.015 | 0.022 | 0.004 | 0.006 | 0.017 |
| 1375.3 | A | 0.0344 -0.1098 0.0851 | 0.000 | 0.000 | 0.000 | 0.000 | 0.000 | 0.000 | 0.000 |
| 1399.8 | A | 0.0630 0.5760 0.1859 | 0.000 | 0.013 | 0.001 | 0.004 | 0.000 | 0.001 | 0.005 |
| 1428.7 | A | -0.0030 -0.0706 -0.0072 | 0.000 | 0.000 | 0.000 | 0.000 | 0.000 | 0.000 | 0.000 |
| 1644.8 | A | -1.2080 0.1624 0.0192 | 0.040 | 0.001 | 0.000 | 0.000 | -0.001 | -0.005 | 0.014 |
| 1798.1 | A | -0.1081 0.6232 0.6825 | 0.000 | 0.009 | 0.011 | 0.010 | -0.002 | -0.002 | 0.007 |
| 1805.7 | A | 0.1063 1.0018 0.9180 | 0.000 | 0.023 | 0.019 | 0.021 | 0.002 | 0.002 | 0.014 |
| 1817.2 | A | 0.0223 0.5814 0.7330 | 0.000 | 0.008 | 0.012 | 0.010 | 0.000 | 0.000 | 0.007 |
| 1907.1 | A | -0.2452 0.0020 -0.0105 | 0.001 | 0.000 | 0.000 | 0.000 | 0.000 | 0.000 | 0.000 |
| 2089.1 | A | 0.0675 -0.0013 -0.0725 | 0.000 | 0.000 | 0.000 | 0.000 | 0.000 | 0.000 | 0.000 |
| 2091.3 | A | -0.0171 -0.0767 -0.0109 | 0.000 | 0.000 | 0.000 | 0.000 | 0.000 | 0.000 | 0.000 |
| 2102.4 | A | -0.0616 0.0399 -0.0205 | 0.000 | 0.000 | 0.000 | 0.000 | 0.000 | 0.000 | 0.000 |

With ε∞, the static permittivity is:

```
 7.964  -0.069   0.431
-0.069   7.340  -0.349
 0.431  -0.349   8.643
```

Its principal values are 7.25, 7.77 and 8.93, with a mean of 7.98, of which the lattice gives 57%. It is the value at fixed cell shape, harmonic and at 0 K.

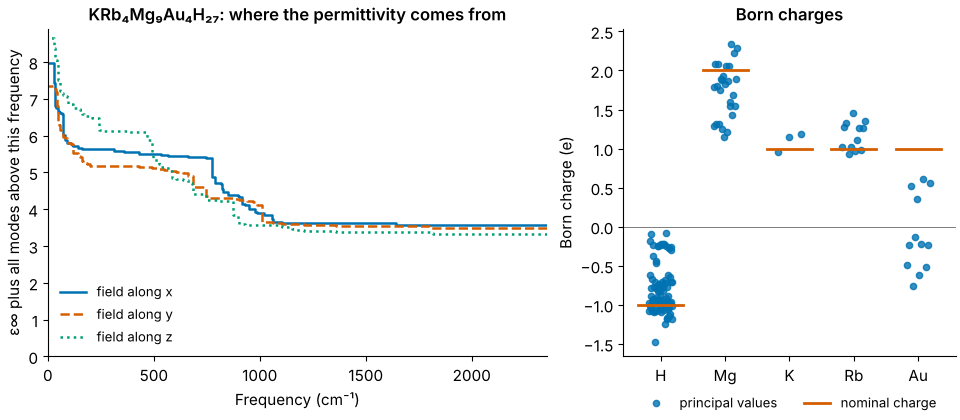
Left: the diagonal entries of the permittivity of ordering F1-1 (P1), as ε∞ plus what each real polar mode adds, summed from the highest mode down, so that they reach the static values at zero frequency. Right: the three principal values of the Born charge of each site, by element.

#### Longitudinal modes

A long longitudinal wave of polarisation carries its own field, which stiffens it. For a wave along the unit vector q, the dynamical matrix gains 4π(e²/4πε₀) (q·p)(q·p)′/(V q·ε∞·q) between any two polar modes. The table has the polar modes' frequencies in cm⁻¹, in order, without that field and for waves along each axis. A row needn't be one mode throughout, since the field mixes them.

| No field | q along x | q along y | q along z |
| --- | --- | --- | --- |
| 29.7 | 30.3 | 29.7 | 30.1 |
| 32.1 | 33.5 | 32.2 | 32.1 |
| 33.8 | 34.1 | 33.9 | 34.3 |
| 39.4 | 39.4 | 39.4 | 39.4 |
| 40.4 | 40.6 | 40.5 | 40.5 |
| 43.0 | 43.0 | 43.1 | 43.1 |
| 45.3 | 45.3 | 45.7 | 45.4 |
| 46.4 | 46.5 | 47.9 | 47.5 |
| 50.3 | 50.5 | 50.5 | 50.7 |
| 52.1 | 52.1 | 52.7 | 52.1 |
| 54.1 | 54.3 | 54.2 | 54.1 |
| 56.4 | 56.4 | 57.1 | 56.4 |
| 57.6 | 57.6 | 57.6 | 58.8 |
| 59.2 | 59.2 | 59.2 | 59.2 |
| 65.5 | 65.5 | 65.5 | 65.7 |
| 66.4 | 66.4 | 66.6 | 66.5 |
| 68.4 | 68.5 | 68.5 | 68.5 |
| 72.6 | 72.6 | 73.4 | 72.9 |
| 73.8 | 77.0 | 73.8 | 73.9 |
| 82.8 | 84.1 | 83.1 | 82.9 |
| 90.4 | 91.2 | 90.7 | 90.5 |
| 92.1 | 92.1 | 92.4 | 92.2 |
| 96.4 | 96.5 | 96.8 | 97.8 |
| 107.5 | 107.7 | 107.8 | 107.5 |
| 114.4 | 114.7 | 114.4 | 114.4 |
| 117.2 | 117.4 | 119.7 | 118.0 |
| 140.2 | 140.6 | 140.6 | 140.6 |
| 141.5 | 141.9 | 141.8 | 141.6 |
| 144.2 | 144.2 | 144.6 | 144.2 |
| 153.1 | 153.3 | 153.5 | 153.2 |
| 161.2 | 161.2 | 162.6 | 162.1 |
| 162.9 | 163.1 | 163.2 | 163.4 |
| 165.0 | 165.0 | 165.4 | 165.0 |
| 168.6 | 168.7 | 169.2 | 169.1 |
| 169.9 | 169.9 | 170.3 | 170.0 |
| 181.0 | 181.0 | 181.1 | 181.0 |
| 183.3 | 183.3 | 183.6 | 183.3 |
| 188.6 | 188.6 | 188.7 | 188.6 |
| 195.7 | 195.7 | 195.7 | 195.7 |
| 198.6 | 198.6 | 199.5 | 198.7 |
| 209.8 | 209.8 | 209.8 | 210.8 |
| 242.8 | 242.8 | 242.9 | 248.8 |
| 251.4 | 251.4 | 251.4 | 251.4 |
| 255.0 | 255.0 | 255.0 | 255.4 |
| 287.2 | 287.2 | 287.2 | 287.2 |
| 314.1 | 315.5 | 314.2 | 314.1 |
| 322.9 | 323.0 | 323.0 | 322.9 |
| 327.6 | 327.7 | 327.7 | 327.6 |
| 338.3 | 338.3 | 338.3 | 338.3 |
| 341.2 | 341.2 | 341.3 | 341.2 |
| 352.9 | 352.9 | 352.9 | 352.9 |
| 353.4 | 353.5 | 353.5 | 353.5 |
| 358.2 | 358.4 | 358.2 | 358.2 |
| 376.8 | 377.1 | 377.0 | 377.4 |
| 381.8 | 382.0 | 381.9 | 382.0 |
| 432.5 | 433.7 | 433.3 | 432.8 |
| 469.9 | 469.9 | 470.2 | 473.5 |
| 493.4 | 493.5 | 494.4 | 494.6 |
| 495.1 | 495.6 | 495.1 | 508.2 |
| 510.3 | 510.5 | 510.4 | 512.1 |
| 526.7 | 526.7 | 526.7 | 529.4 |
| 534.7 | 535.6 | 535.6 | 540.2 |
| 547.8 | 547.8 | 548.3 | 550.6 |
| 552.7 | 552.9 | 552.7 | 552.8 |
| 565.4 | 565.6 | 565.9 | 565.4 |
| 574.7 | 574.7 | 575.1 | 577.0 |
| 588.1 | 588.1 | 588.6 | 598.0 |
| 602.9 | 602.9 | 604.5 | 607.6 |
| 637.5 | 638.0 | 638.5 | 638.2 |
| 663.3 | 664.1 | 665.1 | 666.6 |
| 679.5 | 679.8 | 679.6 | 679.8 |
| 685.2 | 685.4 | 701.7 | 706.3 |
| 744.0 | 744.6 | 752.8 | 755.0 |
| 755.9 | 755.9 | 770.4 | 760.4 |
| 775.5 | 783.9 | 778.0 | 775.5 |
| 787.6 | 796.1 | 788.9 | 789.2 |
| 796.5 | 798.5 | 796.6 | 796.5 |
| 799.9 | 803.7 | 799.9 | 800.5 |
| 815.2 | 815.9 | 815.3 | 815.2 |
| 821.0 | 823.8 | 821.1 | 821.1 |
| 825.3 | 838.9 | 825.7 | 825.4 |
| 851.4 | 864.6 | 851.4 | 851.6 |
| 871.5 | 871.6 | 872.7 | 886.5 |
| 897.2 | 898.0 | 897.7 | 899.1 |
| 900.5 | 902.8 | 901.7 | 911.2 |
| 911.7 | 911.7 | 911.8 | 915.8 |
| 915.9 | 927.5 | 915.9 | 929.9 |
| 931.1 | 931.4 | 931.2 | 931.6 |
| 932.4 | 935.9 | 933.3 | 937.7 |
| 938.0 | 938.4 | 939.8 | 949.6 |
| 949.7 | 961.9 | 950.0 | 965.5 |
| 967.3 | 968.6 | 967.6 | 972.5 |
| 975.5 | 981.4 | 975.9 | 980.4 |
| 982.4 | 986.9 | 984.5 | 988.0 |
| 988.3 | 997.8 | 989.2 | 991.1 |
| 1010.3 | 1010.5 | 1021.8 | 1010.7 |
| 1022.3 | 1031.2 | 1057.5 | 1022.3 |
| 1059.1 | 1060.5 | 1061.0 | 1059.3 |
| 1061.1 | 1081.3 | 1078.9 | 1061.2 |
| 1084.2 | 1094.3 | 1084.3 | 1084.3 |
| 1094.3 | 1096.6 | 1096.3 | 1094.4 |
| 1096.6 | 1105.6 | 1102.4 | 1097.3 |
| 1106.8 | 1111.8 | 1109.5 | 1111.3 |
| 1111.9 | 1113.4 | 1113.3 | 1112.0 |
| 1113.5 | 1115.4 | 1116.6 | 1115.5 |
| 1117.7 | 1117.9 | 1117.7 | 1119.1 |
| 1119.4 | 1137.2 | 1129.5 | 1120.7 |
| 1137.4 | 1143.1 | 1139.1 | 1138.2 |
| 1154.1 | 1156.5 | 1154.7 | 1159.0 |
| 1165.3 | 1165.9 | 1167.5 | 1183.4 |
| 1186.3 | 1186.8 | 1186.6 | 1186.4 |
| 1199.8 | 1199.8 | 1199.8 | 1200.0 |
| 1201.5 | 1201.6 | 1201.6 | 1201.6 |
| 1207.9 | 1210.4 | 1209.5 | 1211.6 |
| 1218.8 | 1218.8 | 1219.2 | 1219.9 |
| 1250.7 | 1250.7 | 1251.0 | 1250.7 |
| 1263.0 | 1263.0 | 1263.2 | 1263.0 |
| 1282.8 | 1282.9 | 1282.9 | 1287.5 |
| 1302.8 | 1302.9 | 1302.8 | 1303.8 |
| 1329.8 | 1330.3 | 1329.8 | 1330.5 |
| 1360.1 | 1360.4 | 1368.4 | 1365.2 |
| 1375.3 | 1375.4 | 1375.6 | 1375.5 |
| 1399.8 | 1399.8 | 1404.1 | 1400.3 |
| 1428.7 | 1428.7 | 1428.8 | 1428.7 |
| 1644.8 | 1656.3 | 1644.9 | 1644.8 |
| 1798.1 | 1798.2 | 1799.3 | 1799.7 |
| 1805.7 | 1805.8 | 1811.5 | 1810.5 |
| 1817.2 | 1817.2 | 1822.1 | 1824.5 |
| 1907.1 | 1907.5 | 1907.1 | 1907.1 |
| 2089.1 | 2089.1 | 2089.1 | 2089.1 |
| 2091.3 | 2091.3 | 2091.3 | 2091.3 |
| 2102.4 | 2102.4 | 2102.4 | 2102.4 |

The Lyddane–Sachs–Teller relation checks the bookkeeping: the product of the squared frequencies with the field, over that without it, has to equal ε(0)/ε∞ along q. Along x the product is 2.226, and 7.964/3.578 = 2.226. Along y the product is 2.100, and 7.340/3.496 = 2.100. Along z the product is 2.589, and 8.643/3.339 = 2.589.

Over all directions the highest polar vibration reaches 2102 cm⁻¹, against 2102 without the field.

#### Error bars

The mean of ε∞ is 3.47 ± 0.01. Worked out again, it changes by 0.005 with ε∞ raised by the program's estimate of its error.

The mean static permittivity is 7.98 ± 0.06. Worked out again, it changes by 0.037 with every frequency raised by 0.21%, as the tests moved the first frozen mode, with its noise added in quadrature; by 0.039 with the Born charges raised by the program's estimate of their error; by 0.005 with ε∞ raised by the program's estimate of its error. In quadrature those give 0.054.

The error bars are numerical, and rounded up. They leave out the functional's own error, which is usually the larger, and all effects of temperature.

### Ordering F1-2 (P1)

#### The electrons' response

A steady field polarises the electrons while the nuclei stay where they are. Density-functional perturbation theory gives that response, local fields included, here in r²SCAN in our DFT code, starting from a mesh of 3×2×3 k-points. The cell is the one that was relaxed for the vibrations, in r²SCAN+rVV10, and the axes are its Cartesian ones. The gap in this run is 2.50 eV.

It returned the following, as our script lays it out, with the sites numbered from 0 in the order H1, H2, H3, H4, H5, H6, H7, H8, H9, H10, H11, H12, H13, H14, H15, H16, H17, H18, H19, H20, H21, H22, H23, H24, H25, H26, H27, Mg1, Mg2, Mg3, Mg4, Mg5, Mg6, Mg7, Mg8, Mg9, K1, Rb1, Rb2, Rb3, Rb4, Au1, Au2, Au3, Au4.

```
  ε∞ (high-frequency dielectric tensor):
        3.620520     0.029907     0.006668
        0.029907     3.500116    -0.003143
        0.006668    -0.003143     3.354490
  Born effective charges Z* (e; rows j = field, columns β = displacement):
    site 0:
         -0.971383     0.009560    -0.007859
          0.007892    -0.755883    -0.188321
         -0.008622    -0.235062    -0.929468
    site 1:
         -1.013606    -0.020848    -0.019606
         -0.102669    -0.118884    -0.057722
          0.027700    -0.028382    -0.144634
    site 2:
         -1.044452     0.008308     0.005909
          0.025406    -0.839377     0.075093
         -0.007702     0.014535    -0.834305
    site 3:
         -0.959597    -0.041264     0.046266
         -0.055132    -0.875133    -0.146085
          0.055599    -0.239495    -0.906298
    site 4:
         -0.378324     0.070170    -0.082897
          0.047798    -0.681357     0.242575
         -0.102378     0.366764    -0.466300
    site 5:
         -0.929858    -0.004891    -0.033830
          0.001345    -1.014961    -0.139925
         -0.009053    -0.203331    -0.884353
    site 6:
         -0.949493     0.028473    -0.034109
          0.041363    -0.887870    -0.139661
         -0.051631    -0.230205    -0.910682
    site 7:
         -0.482639     0.056468    -0.052694
          0.022782    -1.175491     0.491319
         -0.003264     0.436500    -0.684506
    site 8:
         -0.927400    -0.020086     0.008282
         -0.069696    -1.014416    -0.129766
         -0.010900    -0.181046    -0.880329
    site 9:
         -1.013896    -0.029074    -0.016984
          0.015131    -0.880332    -0.041178
         -0.001760    -0.065020    -0.765719
    site 10:
         -0.261881    -0.041535     0.057271
         -0.031704    -0.439317     0.318615
          0.049869     0.233104    -0.598115
    site 11:
         -0.992211    -0.040876     0.018732
         -0.040941    -0.872534    -0.156550
          0.044349    -0.164093    -0.930148
    site 12:
         -0.956985     0.001660     0.025596
         -0.006027    -0.867862    -0.021166
          0.014946    -0.037377    -0.849789
    site 13:
         -0.272803     0.038272    -0.039408
          0.052709    -0.474878     0.284588
         -0.053396     0.239160    -0.496948
    site 14:
         -0.936557     0.002256     0.012469
         -0.002649    -0.892541    -0.188827
          0.006349    -0.205404    -0.918040
    site 15:
         -1.019114     0.031823    -0.008585
         -0.003449    -0.954958    -0.050310
         -0.019562    -0.082066    -0.792377
    site 16:
         -0.235958     0.031029    -0.049588
          0.041039    -0.440826     0.347412
         -0.065656     0.243971    -0.595120
    site 17:
         -0.978852     0.030252    -0.035468
          0.042204    -0.870485    -0.150737
         -0.048646    -0.189908    -0.932878
    site 18:
         -0.965121    -0.163996     0.004490
         -0.088169    -0.753120     0.130317
          0.006146     0.139223    -1.216233
    site 19:
         -0.920133    -0.137483     0.032888
         -0.114141    -0.193299    -0.089742
          0.080229    -0.056377    -0.191896
    site 20:
         -0.951129    -0.056326     0.045079
         -0.048001    -0.897026    -0.205654
          0.050991    -0.092637    -1.082872
    site 21:
         -1.007767     0.165107    -0.008992
          0.073870    -0.649394     0.035060
          0.006034     0.065857    -1.158653
    site 22:
         -0.276611    -0.007488     0.007833
         -0.035689    -0.626776     0.266380
          0.034298     0.359484    -0.570054
    site 23:
         -1.004816     0.073575    -0.039493
          0.060515    -0.726813    -0.156159
         -0.043395    -0.108790    -1.095265
    site 24:
         -0.986811    -0.027541     0.035904
         -0.004841    -0.713291    -0.027297
         -0.018361     0.018659    -1.123677
    site 25:
         -0.285059    -0.015602     0.010504
         -0.011734    -0.686508     0.306745
         -0.013729     0.400061    -0.584090
    site 26:
         -1.010958    -0.059564    -0.013900
         -0.014515    -0.711383    -0.095327
         -0.002798    -0.046473    -1.159382
    site 27:
          1.943950     0.070074     0.113387
          0.124894     1.415459     0.151183
          0.139937     0.359406     1.804539
    site 28:
          1.939553    -0.061240    -0.089375
         -0.150679     1.457720     0.173351
         -0.141074     0.326877     1.801912
    site 29:
          1.756505    -0.013775    -0.026372
          0.034633     1.549022     0.188722
          0.006393     0.391744     1.658962
    site 30:
          1.882342    -0.010546     0.037799
         -0.048698     1.474480     0.265522
          0.002962     0.352048     1.710344
    site 31:
          1.850861     0.028001    -0.069231
         -0.000684     1.444361     0.462086
         -0.094533     0.356835     1.771937
    site 32:
          1.899871    -0.004959     0.068016
          0.057899     1.477236     0.376145
          0.094717     0.385127     1.768689
    site 33:
          1.854133     0.346345    -0.137096
          0.304944     2.003296    -0.101166
         -0.152071    -0.381923     1.674842
    site 34:
          2.142174    -0.106176     0.044722
         -0.155926     1.463949    -0.061946
          0.079198    -0.091294     1.699916
    site 35:
          1.935155    -0.186409     0.035121
         -0.097283     2.128518    -0.064230
          0.045108    -0.418695     1.639098
    site 36:
          0.985278     0.008340    -0.004152
          0.043363     0.984712    -0.234759
         -0.023581    -0.149005     1.353288
    site 37:
          1.272733    -0.014096    -0.010325
         -0.011107     1.342452     0.082111
         -0.018771     0.011421     1.042836
    site 38:
          0.973149     0.040220    -0.015275
          0.016358     1.176200     0.009761
         -0.003192     0.008895     1.167433
    site 39:
          0.977943    -0.019155    -0.015836
         -0.000173     1.276926    -0.017612
          0.003351    -0.009544     1.099764
    site 40:
          1.286992    -0.006287    -0.012725
         -0.038721     1.113802    -0.209699
          0.000216    -0.133092     1.216139
    site 41:
         -0.193976    -0.111240     0.022800
         -0.130079    -0.077356    -0.492720
          0.033712    -0.435412     0.115029
    site 42:
          0.341387     0.106478     0.164349
          0.230155    -0.287531    -0.263258
          0.048431    -0.274120    -0.511459
    site 43:
         -0.617576    -0.018555     0.083575
         -0.079864     0.062764    -0.419570
          0.121513    -0.337336     0.344149
    site 44:
         -0.497059     0.072599    -0.057190
          0.098271     0.008704    -0.357595
         -0.057973    -0.313583     0.344711
  Z* charge neutrality: 0.00691581 e pre-enforcement
  ε∞ is read to err by 0.005479, Z* by 0.003948 e
```

This build chooses its own k-points for the field. Its relative estimates, times the values, put the error of ε∞ at 0.00548 and that of the charges at 0.00395 e.

The principal values of the electronic permittivity ε∞ are 3.354, 3.493 and 3.628, with a mean of 3.492. Their square roots, 1.831, 1.869 and 1.905, are the refractive indices well below the gap and above the vibrations.

#### Born charges

A Born charge Z*(αβ) is the dipole along α that appears for each Å that the atom moves along β, which is also the force along β in a field along α. The charges have to sum to zero over the cell. Our DFT code's raw ones missed that by 0.0069 e, which it took off itself. The printed tensors come to the following in e, for one atom of each site:

| Site | Atoms | Mean | Principal values of the symmetric part |
| --- | --- | --- | --- |
| H1 | 1 | -0.886 | -1.07 -0.97 -0.61 |
| H2 | 1 | -0.426 | -1.02 -0.18 -0.08 |
| H3 | 1 | -0.906 | -1.05 -0.88 -0.79 |
| H4 | 1 | -0.914 | -1.08 -0.98 -0.68 |
| H5 | 1 | -0.509 | -0.92 -0.37 -0.24 |
| H6 | 1 | -0.943 | -1.13 -0.93 -0.76 |
| H7 | 1 | -0.916 | -1.08 -0.96 -0.70 |
| H8 | 1 | -0.781 | -1.46 -0.48 -0.40 |
| H9 | 1 | -0.941 | -1.12 -0.92 -0.77 |
| H10 | 1 | -0.887 | -1.01 -0.90 -0.74 |
| H11 | 1 | -0.433 | -0.81 -0.25 -0.23 |
| H12 | 1 | -0.932 | -1.06 -1.00 -0.73 |
| H13 | 1 | -0.892 | -0.96 -0.89 -0.83 |
| H14 | 1 | -0.415 | -0.76 -0.26 -0.22 |
| H15 | 1 | -0.916 | -1.10 -0.94 -0.71 |
| H16 | 1 | -0.922 | -1.02 -0.98 -0.77 |
| H17 | 1 | -0.424 | -0.83 -0.23 -0.21 |
| H18 | 1 | -0.927 | -1.08 -0.99 -0.72 |
| H19 | 1 | -0.978 | -1.26 -1.01 -0.67 |
| H20 | 1 | -0.435 | -0.94 -0.26 -0.10 |
| H21 | 1 | -0.977 | -1.17 -0.98 -0.79 |
| H22 | 1 | -0.939 | -1.16 -1.04 -0.61 |
| H23 | 1 | -0.491 | -0.91 -0.28 -0.28 |
| H24 | 1 | -0.942 | -1.14 -1.02 -0.67 |
| H25 | 1 | -0.941 | -1.12 -0.99 -0.71 |
| H26 | 1 | -0.519 | -0.99 -0.29 -0.27 |
| H27 | 1 | -0.961 | -1.17 -1.01 -0.70 |
| Mg1 | 1 | 1.721 | 1.29 1.78 2.09 |
| Mg2 | 1 | 1.733 | 1.32 1.79 2.09 |
| Mg3 | 1 | 1.655 | 1.31 1.76 1.90 |
| Mg4 | 1 | 1.689 | 1.26 1.88 1.92 |
| Mg5 | 1 | 1.689 | 1.16 1.84 2.07 |
| Mg6 | 1 | 1.715 | 1.21 1.86 2.07 |
| Mg7 | 1 | 1.844 | 1.54 1.62 2.37 |
| Mg8 | 1 | 1.769 | 1.42 1.70 2.18 |
| Mg9 | 1 | 1.901 | 1.54 1.88 2.29 |
| K1 | 1 | 1.108 | 0.90 0.99 1.44 |
| Rb1 | 1 | 1.219 | 1.04 1.27 1.35 |
| Rb2 | 1 | 1.106 | 0.97 1.16 1.18 |
| Rb3 | 1 | 1.118 | 0.98 1.10 1.28 |
| Rb4 | 1 | 1.206 | 0.98 1.29 1.35 |
| Au1 | 1 | -0.052 | -0.48 -0.19 0.51 |
| Au2 | 1 | -0.153 | -0.72 -0.12 0.39 |
| Au3 | 1 | -0.070 | -0.63 -0.20 0.62 |
| Au4 | 1 | -0.048 | -0.51 -0.19 0.56 |

The mean Born charges are -0.78 on H (nominally -1), +1.75 on Mg (nominally +2), +1.11 on K (nominally +1), +1.16 on Rb (nominally +1) and -0.08 on Au (nominally +1). A Born charge differs from the ion's own charge because electrons shift along the bonds as their lengths change. The nominal charges are only those assumed for the formula, and needn't be the ions' own.

#### The lattice's part

In a slow field the ions move too, along the modes that were calculated for the vibrations at Γ. A mode with the mass-weighted eigenvector e has the dipole p(α) = Σ Z*(αβ) e(β)/√m, summed over the atoms, and adds 4π(e²/4πε₀) p(α) p(β)/(V ω²) to the permittivity, where e²/4πε₀ = 14.400 eV Å.

For the mode that adds most, at 30 cm⁻¹ (A), |p|² is 0.00914 e²/amu, ω² is 0.00339 eV/Å²/amu and V is 663.83 Å³. So it adds 4π × 14.400 × 0.00914/(663.83 × 0.00339) = 0.734 to the trace, or 0.245 to the mean. All the real modes that carry a dipole follow.

| cm⁻¹ | Symmetry | Dipole p (e/√amu) | Δε xx | yy | zz | yz | xz | xy | Mean |
| --- | --- | --- | --- | --- | --- | --- | --- | --- | --- |
| 30.4 | A | 0.0688 0.0069 0.0660 | 0.380 | 0.004 | 0.350 | 0.037 | 0.365 | 0.038 | 0.245 |
| 33.0 | A | 0.0055 -0.0224 -0.0586 | 0.002 | 0.034 | 0.234 | 0.089 | -0.022 | -0.008 | 0.090 |
| 34.3 | A | 0.0823 -0.0190 0.0158 | 0.426 | 0.023 | 0.016 | -0.019 | 0.082 | -0.098 | 0.155 |
| 39.3 | A | -0.0004 0.0175 0.0224 | 0.000 | 0.015 | 0.024 | 0.019 | 0.000 | 0.000 | 0.013 |
| 41.2 | A | -0.0386 -0.0410 -0.0263 | 0.065 | 0.073 | 0.030 | 0.047 | 0.044 | 0.069 | 0.056 |
| 43.0 | A | -0.0093 0.0623 -0.0140 | 0.003 | 0.156 | 0.008 | -0.035 | 0.005 | -0.023 | 0.056 |
| 46.6 | A | 0.0314 -0.0017 -0.1056 | 0.034 | 0.000 | 0.381 | 0.006 | -0.113 | -0.002 | 0.138 |
| 47.5 | A | 0.0032 0.1302 -0.0663 | 0.000 | 0.557 | 0.144 | -0.283 | -0.007 | 0.014 | 0.234 |
| 51.3 | A | -0.0488 0.0526 -0.0597 | 0.067 | 0.078 | 0.100 | -0.089 | 0.082 | -0.072 | 0.082 |
| 53.3 | A | 0.0140 -0.0632 -0.0006 | 0.005 | 0.104 | 0.000 | 0.001 | 0.000 | -0.023 | 0.036 |
| 54.3 | A | -0.0320 -0.0445 -0.0044 | 0.026 | 0.050 | 0.000 | 0.005 | 0.004 | 0.036 | 0.025 |
| 55.5 | A | 0.0207 -0.0336 0.0375 | 0.010 | 0.027 | 0.034 | -0.030 | 0.019 | -0.017 | 0.024 |
| 56.2 | A | 0.0153 0.0233 0.0760 | 0.005 | 0.013 | 0.135 | 0.042 | 0.027 | 0.008 | 0.051 |
| 58.9 | A | -0.0088 0.0082 -0.0535 | 0.002 | 0.001 | 0.061 | -0.009 | 0.010 | -0.002 | 0.021 |
| 61.7 | A | 0.0490 0.0413 -0.0668 | 0.047 | 0.033 | 0.087 | -0.054 | -0.064 | 0.039 | 0.056 |
| 66.6 | A | -0.0189 0.0233 -0.0499 | 0.006 | 0.009 | 0.042 | -0.019 | 0.016 | -0.007 | 0.019 |
| 68.8 | A | -0.0104 0.1217 0.0321 | 0.002 | 0.232 | 0.016 | 0.061 | -0.005 | -0.020 | 0.083 |
| 71.7 | A | 0.2198 -0.0008 -0.0334 | 0.697 | 0.000 | 0.016 | 0.000 | -0.106 | -0.003 | 0.238 |
| 77.7 | A | -0.0231 -0.0069 -0.0861 | 0.007 | 0.001 | 0.091 | 0.007 | 0.024 | 0.002 | 0.033 |
| 82.5 | A | 0.0923 -0.0702 -0.0500 | 0.093 | 0.054 | 0.027 | 0.038 | -0.050 | -0.071 | 0.058 |
| 85.4 | A | -0.0290 0.0119 0.0238 | 0.009 | 0.001 | 0.006 | 0.003 | -0.007 | -0.003 | 0.005 |
| 91.0 | A | -0.0352 -0.1455 -0.0441 | 0.011 | 0.190 | 0.017 | 0.058 | 0.014 | 0.046 | 0.073 |
| 93.5 | A | 0.0547 0.0755 0.0092 | 0.025 | 0.048 | 0.001 | 0.006 | 0.004 | 0.035 | 0.025 |
| 100.5 | A | 0.0020 0.0910 0.0583 | 0.000 | 0.061 | 0.025 | 0.039 | 0.001 | 0.001 | 0.029 |
| 112.4 | A | -0.1415 -0.0218 -0.0139 | 0.118 | 0.003 | 0.001 | 0.002 | 0.012 | 0.018 | 0.040 |
| 126.3 | A | -0.0084 -0.1073 0.1596 | 0.000 | 0.054 | 0.118 | -0.080 | -0.006 | 0.004 | 0.057 |
| 139.8 | A | -0.0533 -0.1553 -0.1006 | 0.011 | 0.091 | 0.038 | 0.059 | 0.020 | 0.031 | 0.047 |
| 141.2 | A | 0.1256 -0.0190 0.0087 | 0.059 | 0.001 | 0.000 | -0.001 | 0.004 | -0.009 | 0.020 |
| 146.5 | A | 0.0237 0.1535 -0.1199 | 0.002 | 0.081 | 0.050 | -0.064 | -0.010 | 0.013 | 0.044 |
| 153.0 | A | 0.0645 -0.1111 0.0813 | 0.013 | 0.039 | 0.021 | -0.029 | 0.017 | -0.023 | 0.024 |
| 161.3 | A | 0.0578 0.1200 -0.1372 | 0.010 | 0.041 | 0.054 | -0.047 | -0.023 | 0.020 | 0.035 |
| 162.4 | A | 0.0618 -0.0501 0.0411 | 0.011 | 0.007 | 0.005 | -0.006 | 0.007 | -0.009 | 0.008 |
| 164.1 | A | 0.0152 0.1151 -0.0398 | 0.001 | 0.036 | 0.004 | -0.013 | -0.002 | 0.005 | 0.014 |
| 166.0 | A | -0.0441 -0.1109 0.0820 | 0.005 | 0.033 | 0.018 | -0.024 | -0.010 | 0.013 | 0.019 |
| 169.3 | A | -0.0026 -0.0224 0.0008 | 0.000 | 0.001 | 0.000 | 0.000 | 0.000 | 0.000 | 0.000 |
| 180.7 | A | 0.0199 -0.0422 0.0219 | 0.001 | 0.004 | 0.001 | -0.002 | 0.001 | -0.002 | 0.002 |
| 183.3 | A | 0.0062 0.0932 0.0099 | 0.000 | 0.019 | 0.000 | 0.002 | 0.000 | 0.001 | 0.006 |
| 187.0 | A | -0.0112 0.0101 0.0065 | 0.000 | 0.000 | 0.000 | 0.000 | 0.000 | 0.000 | 0.000 |
| 194.9 | A | 0.0021 -0.0081 0.0092 | 0.000 | 0.000 | 0.000 | 0.000 | 0.000 | 0.000 | 0.000 |
| 197.6 | A | 0.0304 0.1490 0.0418 | 0.002 | 0.042 | 0.003 | 0.012 | 0.002 | 0.009 | 0.016 |
| 208.0 | A | 0.0017 0.0178 0.2054 | 0.000 | 0.001 | 0.072 | 0.006 | 0.001 | 0.000 | 0.024 |
| 243.5 | A | -0.0134 -0.0455 -0.5170 | 0.000 | 0.003 | 0.334 | 0.029 | 0.009 | 0.001 | 0.112 |
| 251.8 | A | 0.0234 0.0140 -0.0357 | 0.001 | 0.000 | 0.001 | -0.001 | -0.001 | 0.000 | 0.001 |
| 255.0 | A | -0.0102 0.0220 -0.0837 | 0.000 | 0.001 | 0.008 | -0.002 | 0.001 | 0.000 | 0.003 |
| 287.0 | A | 0.0071 -0.0369 0.0159 | 0.000 | 0.001 | 0.000 | -0.001 | 0.000 | 0.000 | 0.000 |
| 315.3 | A | -0.1855 0.0175 0.0032 | 0.026 | 0.000 | 0.000 | 0.000 | 0.000 | -0.002 | 0.009 |
| 324.4 | A | -0.1034 0.0927 -0.0154 | 0.008 | 0.006 | 0.000 | -0.001 | 0.001 | -0.007 | 0.005 |
| 335.3 | A | 0.1871 -0.0214 0.0744 | 0.023 | 0.000 | 0.004 | -0.001 | 0.009 | -0.003 | 0.009 |
| 337.5 | A | -0.0160 -0.0230 -0.0272 | 0.000 | 0.000 | 0.000 | 0.000 | 0.000 | 0.000 | 0.000 |
| 341.2 | A | 0.0907 -0.0880 -0.0516 | 0.005 | 0.005 | 0.002 | 0.003 | -0.003 | -0.005 | 0.004 |
| 344.9 | A | -0.0228 -0.0028 -0.0199 | 0.000 | 0.000 | 0.000 | 0.000 | 0.000 | 0.000 | 0.000 |
| 352.6 | A | -0.0328 0.0093 0.0236 | 0.001 | 0.000 | 0.000 | 0.000 | 0.000 | 0.000 | 0.000 |
| 353.3 | A | -0.0340 -0.0469 -0.0299 | 0.001 | 0.001 | 0.001 | 0.001 | 0.001 | 0.001 | 0.001 |
| 367.2 | A | 0.0830 0.0870 -0.2204 | 0.004 | 0.004 | 0.027 | -0.011 | -0.010 | 0.004 | 0.012 |
| 386.4 | A | -0.1327 -0.0904 -0.0126 | 0.009 | 0.004 | 0.000 | 0.001 | 0.001 | 0.006 | 0.004 |
| 425.6 | A | 0.2957 0.2171 0.0293 | 0.036 | 0.019 | 0.000 | 0.003 | 0.004 | 0.026 | 0.018 |
| 467.7 | A | -0.0869 -0.1481 -0.7308 | 0.003 | 0.007 | 0.181 | 0.037 | 0.022 | 0.004 | 0.064 |
| 490.1 | A | 0.0783 -0.3553 -1.3920 | 0.002 | 0.039 | 0.598 | 0.153 | -0.034 | -0.009 | 0.213 |
| 494.6 | A | 0.1724 0.0377 -0.4189 | 0.009 | 0.000 | 0.053 | -0.005 | -0.022 | 0.002 | 0.021 |
| 514.2 | A | -0.0294 0.1484 0.4328 | 0.000 | 0.006 | 0.053 | 0.018 | -0.004 | -0.001 | 0.020 |
| 529.1 | A | 0.0511 0.1101 0.6380 | 0.001 | 0.003 | 0.108 | 0.019 | 0.009 | 0.001 | 0.037 |
| 546.0 | A | 0.2281 0.2252 0.1686 | 0.013 | 0.013 | 0.007 | 0.009 | 0.010 | 0.013 | 0.011 |
| 556.3 | A | 0.2524 -0.1220 0.1708 | 0.015 | 0.004 | 0.007 | -0.005 | 0.010 | -0.007 | 0.009 |
| 562.3 | A | 0.1363 0.2348 -0.0031 | 0.004 | 0.013 | 0.000 | 0.000 | 0.000 | 0.008 | 0.006 |
| 569.4 | A | 0.0569 0.4020 -0.0053 | 0.001 | 0.037 | 0.000 | 0.000 | 0.000 | 0.005 | 0.013 |
| 575.7 | A | -0.0772 -0.0848 -0.6773 | 0.001 | 0.002 | 0.103 | 0.013 | 0.012 | 0.001 | 0.035 |
| 596.7 | A | -0.0405 0.4216 1.0225 | 0.000 | 0.037 | 0.218 | 0.090 | -0.009 | -0.004 | 0.085 |
| 599.6 | A | 0.1543 0.0517 0.0883 | 0.005 | 0.001 | 0.002 | 0.001 | 0.003 | 0.002 | 0.002 |
| 641.4 | A | 0.3115 -0.3359 -0.3144 | 0.017 | 0.020 | 0.018 | 0.019 | -0.018 | -0.019 | 0.019 |
| 671.8 | A | -0.3811 -0.7562 -0.9134 | 0.024 | 0.094 | 0.137 | 0.113 | 0.057 | 0.047 | 0.085 |
| 679.0 | A | 0.1088 0.1990 0.1513 | 0.002 | 0.006 | 0.004 | 0.005 | 0.003 | 0.003 | 0.004 |
| 690.2 | A | 0.1244 1.3704 1.2735 | 0.002 | 0.292 | 0.252 | 0.272 | 0.025 | 0.027 | 0.182 |
| 750.4 | A | -0.3523 1.3842 1.0496 | 0.016 | 0.252 | 0.145 | 0.191 | -0.049 | -0.064 | 0.138 |
| 771.5 | A | 0.1045 -0.2764 -0.0199 | 0.001 | 0.010 | 0.000 | 0.001 | 0.000 | -0.004 | 0.004 |
| 775.6 | A | -2.1964 -0.2280 0.0511 | 0.594 | 0.006 | 0.000 | -0.001 | -0.014 | 0.062 | 0.200 |
| 786.6 | A | 0.8124 -0.1988 0.3070 | 0.079 | 0.005 | 0.011 | -0.007 | 0.030 | -0.019 | 0.032 |
| 804.5 | A | -0.2192 -0.0547 0.1275 | 0.006 | 0.000 | 0.002 | -0.001 | -0.003 | 0.001 | 0.003 |
| 807.9 | A | -0.6350 0.0635 0.1450 | 0.046 | 0.000 | 0.002 | 0.001 | -0.010 | -0.005 | 0.016 |
| 814.9 | A | -0.6345 0.1246 -0.0691 | 0.045 | 0.002 | 0.001 | -0.001 | 0.005 | -0.009 | 0.016 |
| 823.0 | A | -0.2398 -0.1469 -0.1185 | 0.006 | 0.002 | 0.002 | 0.002 | 0.003 | 0.004 | 0.003 |
| 829.7 | A | 1.2310 0.1137 -0.0460 | 0.163 | 0.001 | 0.000 | -0.001 | -0.006 | 0.015 | 0.055 |
| 848.1 | A | -1.0199 -0.0255 0.1242 | 0.107 | 0.000 | 0.002 | 0.000 | -0.013 | 0.003 | 0.036 |
| 872.0 | A | 0.2260 -0.4185 1.9544 | 0.005 | 0.017 | 0.372 | -0.080 | 0.043 | -0.009 | 0.131 |
| 890.9 | A | -0.7665 -0.1283 0.6522 | 0.055 | 0.002 | 0.040 | -0.008 | -0.047 | 0.009 | 0.032 |
| 899.5 | A | 0.0903 0.4888 -1.5997 | 0.001 | 0.022 | 0.234 | -0.072 | -0.013 | 0.004 | 0.086 |
| 901.9 | A | -0.0109 -0.0861 0.3105 | 0.000 | 0.001 | 0.009 | -0.002 | 0.000 | 0.000 | 0.003 |
| 920.5 | A | -1.2429 -0.1309 -0.1745 | 0.135 | 0.001 | 0.003 | 0.002 | 0.019 | 0.014 | 0.046 |
| 924.2 | A | 0.4534 0.3864 0.2065 | 0.018 | 0.013 | 0.004 | 0.007 | 0.008 | 0.015 | 0.011 |
| 931.6 | A | -0.0373 0.7166 -0.2355 | 0.000 | 0.044 | 0.005 | -0.014 | 0.001 | -0.002 | 0.016 |
| 941.6 | A | -0.8896 -0.3409 -0.1216 | 0.066 | 0.010 | 0.001 | 0.003 | 0.009 | 0.025 | 0.026 |
| 951.9 | A | -0.2664 -0.0549 0.0932 | 0.006 | 0.000 | 0.001 | 0.000 | -0.002 | 0.001 | 0.002 |
| 964.2 | A | 0.9300 -0.4786 -0.2271 | 0.069 | 0.018 | 0.004 | 0.009 | -0.017 | -0.035 | 0.030 |
| 970.5 | A | 1.1822 0.3982 -0.0093 | 0.110 | 0.012 | 0.000 | 0.000 | -0.001 | 0.037 | 0.041 |
| 978.9 | A | 0.1885 0.5958 -0.2587 | 0.003 | 0.027 | 0.005 | -0.012 | -0.004 | 0.009 | 0.012 |
| 988.6 | A | -0.2992 0.1382 -0.0535 | 0.007 | 0.001 | 0.000 | -0.001 | 0.001 | -0.003 | 0.003 |
| 1006.6 | A | 0.1265 -2.6521 -0.0754 | 0.001 | 0.515 | 0.000 | 0.015 | -0.001 | -0.025 | 0.172 |
| 1019.5 | A | -1.0583 -0.0049 -0.0353 | 0.080 | 0.000 | 0.000 | 0.000 | 0.003 | 0.000 | 0.027 |
| 1052.3 | A | 0.9025 -0.3988 -0.0905 | 0.055 | 0.011 | 0.001 | 0.002 | -0.005 | -0.024 | 0.022 |
| 1060.6 | A | -1.0882 0.1299 -0.0093 | 0.078 | 0.001 | 0.000 | 0.000 | 0.001 | -0.009 | 0.026 |
| 1083.6 | A | 0.6393 0.1061 -0.1523 | 0.026 | 0.001 | 0.001 | -0.001 | -0.006 | 0.004 | 0.009 |
| 1093.2 | A | 0.1910 -0.4016 0.2108 | 0.002 | 0.010 | 0.003 | -0.005 | 0.002 | -0.005 | 0.005 |
| 1096.8 | A | -0.1519 0.1465 0.2463 | 0.001 | 0.001 | 0.004 | 0.002 | -0.002 | -0.001 | 0.002 |
| 1103.4 | A | -0.1791 0.2958 -0.8726 | 0.002 | 0.005 | 0.046 | -0.016 | 0.010 | -0.003 | 0.018 |
| 1108.7 | A | -0.1828 -0.3306 -0.3314 | 0.002 | 0.007 | 0.007 | 0.007 | 0.004 | 0.004 | 0.005 |
| 1112.4 | A | 0.1549 0.0531 -0.0783 | 0.001 | 0.000 | 0.000 | 0.000 | -0.001 | 0.000 | 0.001 |
| 1117.8 | A | 0.1589 -0.1374 -0.1066 | 0.001 | 0.001 | 0.001 | 0.001 | -0.001 | -0.001 | 0.001 |
| 1124.1 | A | -0.2825 -0.0101 -0.0302 | 0.005 | 0.000 | 0.000 | 0.000 | 0.000 | 0.000 | 0.002 |
| 1134.3 | A | 0.2561 0.1105 -0.3652 | 0.004 | 0.001 | 0.008 | -0.002 | -0.005 | 0.002 | 0.004 |
| 1152.5 | A | 0.1067 0.1197 -0.8757 | 0.001 | 0.001 | 0.043 | -0.006 | -0.005 | 0.001 | 0.015 |
| 1159.8 | A | 0.1307 -0.1056 0.3741 | 0.001 | 0.001 | 0.008 | -0.002 | 0.003 | -0.001 | 0.003 |
| 1180.1 | A | 0.0601 -0.0235 0.1789 | 0.000 | 0.000 | 0.002 | 0.000 | 0.001 | 0.000 | 0.001 |
| 1183.7 | A | 0.0564 -0.1231 -0.0593 | 0.000 | 0.001 | 0.000 | 0.000 | 0.000 | 0.000 | 0.000 |
| 1201.6 | A | 0.0809 0.0295 -0.0504 | 0.000 | 0.000 | 0.000 | 0.000 | 0.000 | 0.000 | 0.000 |
| 1203.7 | A | 0.2535 -0.4187 0.5744 | 0.003 | 0.009 | 0.017 | -0.012 | 0.007 | -0.005 | 0.010 |
| 1215.4 | A | -0.0285 -0.1462 0.1504 | 0.000 | 0.001 | 0.001 | -0.001 | 0.000 | 0.000 | 0.001 |
| 1244.0 | A | 0.0573 0.1221 -0.0094 | 0.000 | 0.001 | 0.000 | 0.000 | 0.000 | 0.000 | 0.000 |
| 1259.6 | A | 0.0844 -0.0416 -0.0049 | 0.000 | 0.000 | 0.000 | 0.000 | 0.000 | 0.000 | 0.000 |
| 1280.2 | A | 0.0763 -0.0393 -0.5619 | 0.000 | 0.000 | 0.014 | 0.001 | -0.002 | 0.000 | 0.005 |
| 1299.8 | A | -0.2614 0.0700 -0.2635 | 0.003 | 0.000 | 0.003 | -0.001 | 0.003 | -0.001 | 0.002 |
| 1330.9 | A | 0.1891 -0.0024 -0.2530 | 0.001 | 0.000 | 0.003 | 0.000 | -0.002 | 0.000 | 0.001 |
| 1367.5 | A | -0.1223 0.8829 -0.6983 | 0.001 | 0.031 | 0.019 | -0.024 | 0.003 | -0.004 | 0.017 |
| 1371.0 | A | 0.0441 0.0061 0.1454 | 0.000 | 0.000 | 0.001 | 0.000 | 0.000 | 0.000 | 0.000 |
| 1406.1 | A | 0.0721 -0.5907 0.2179 | 0.000 | 0.013 | 0.002 | -0.005 | 0.001 | -0.002 | 0.005 |
| 1431.7 | A | -0.0061 -0.0050 0.0268 | 0.000 | 0.000 | 0.000 | 0.000 | 0.000 | 0.000 | 0.000 |
| 1615.4 | A | -1.2022 -0.1606 0.0390 | 0.041 | 0.001 | 0.000 | 0.000 | -0.001 | 0.005 | 0.014 |
| 1797.9 | A | -0.0963 -0.2425 0.2970 | 0.000 | 0.001 | 0.002 | -0.002 | -0.001 | 0.001 | 0.001 |
| 1806.0 | A | -0.0985 1.2738 -1.3476 | 0.000 | 0.037 | 0.041 | -0.039 | 0.003 | -0.003 | 0.026 |
| 1816.4 | A | 0.1104 0.0833 -0.2156 | 0.000 | 0.000 | 0.001 | 0.000 | -0.001 | 0.000 | 0.000 |
| 1892.4 | A | -0.3515 -0.0107 -0.0052 | 0.003 | 0.000 | 0.000 | 0.000 | 0.000 | 0.000 | 0.001 |
| 2089.6 | A | 0.0681 0.0006 -0.0549 | 0.000 | 0.000 | 0.000 | 0.000 | 0.000 | 0.000 | 0.000 |
| 2091.3 | A | -0.0288 0.0678 -0.0174 | 0.000 | 0.000 | 0.000 | 0.000 | 0.000 | 0.000 | 0.000 |
| 2097.1 | A | -0.0514 -0.0444 -0.0145 | 0.000 | 0.000 | 0.000 | 0.000 | 0.000 | 0.000 | 0.000 |

With ε∞, the static permittivity is:

```
7.840  0.118  0.363
0.118  7.435  0.417
0.363  0.417  8.775
```

Its principal values are 7.31, 7.72 and 9.02, with a mean of 8.02, of which the lattice gives 56%. It is the value at fixed cell shape, harmonic and at 0 K.

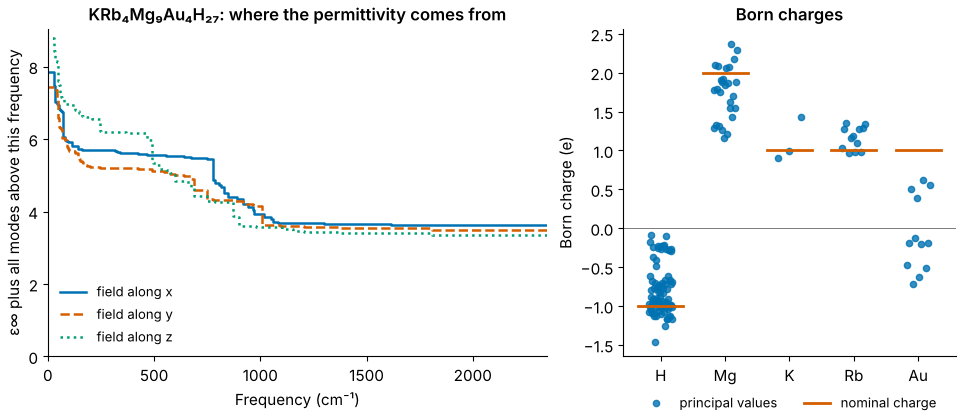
Left: the diagonal entries of the permittivity of ordering F1-2 (P1), as ε∞ plus what each real polar mode adds, summed from the highest mode down, so that they reach the static values at zero frequency. Right: the three principal values of the Born charge of each site, by element.

#### Longitudinal modes

A long longitudinal wave of polarisation carries its own field, which stiffens it. For a wave along the unit vector q, the dynamical matrix gains 4π(e²/4πε₀) (q·p)(q·p)′/(V q·ε∞·q) between any two polar modes. The table has the polar modes' frequencies in cm⁻¹, in order, without that field and for waves along each axis. A row needn't be one mode throughout, since the field mixes them.

| No field | q along x | q along y | q along z |
| --- | --- | --- | --- |
| 30.4 | 31.0 | 30.4 | 30.9 |
| 33.0 | 33.0 | 33.0 | 33.5 |
| 34.3 | 35.4 | 34.4 | 34.4 |
| 39.3 | 39.3 | 39.3 | 39.3 |
| 41.2 | 41.4 | 41.3 | 41.2 |
| 43.0 | 43.0 | 43.3 | 43.0 |
| 46.6 | 46.7 | 46.6 | 47.1 |
| 47.5 | 47.5 | 49.1 | 48.4 |
| 51.3 | 51.5 | 51.6 | 51.7 |
| 53.3 | 53.3 | 53.7 | 53.3 |
| 54.3 | 54.4 | 54.7 | 54.3 |
| 55.5 | 55.5 | 55.7 | 55.5 |
| 56.2 | 56.2 | 56.3 | 56.8 |
| 58.9 | 58.9 | 58.9 | 59.2 |
| 61.7 | 61.9 | 61.9 | 62.2 |
| 66.6 | 66.6 | 66.6 | 66.8 |
| 68.8 | 68.8 | 70.3 | 68.9 |
| 71.7 | 75.5 | 71.7 | 71.8 |
| 77.7 | 77.8 | 77.7 | 78.2 |
| 82.5 | 83.4 | 82.9 | 82.7 |
| 85.4 | 85.6 | 85.5 | 85.5 |
| 91.0 | 91.1 | 92.2 | 91.1 |
| 93.5 | 93.8 | 94.3 | 93.5 |
| 100.5 | 100.5 | 101.2 | 100.7 |
| 112.4 | 113.7 | 112.4 | 112.4 |
| 126.3 | 126.3 | 126.9 | 127.3 |
| 139.8 | 139.9 | 140.8 | 140.2 |
| 141.2 | 142.0 | 141.3 | 141.2 |
| 146.5 | 146.5 | 147.6 | 147.0 |
| 153.0 | 153.2 | 153.6 | 153.2 |
| 161.3 | 161.4 | 161.8 | 161.9 |
| 162.4 | 162.6 | 162.5 | 162.5 |
| 164.1 | 164.1 | 164.6 | 164.1 |
| 166.0 | 166.1 | 166.9 | 166.3 |
| 169.3 | 169.3 | 169.3 | 169.3 |
| 180.7 | 180.7 | 180.8 | 180.7 |
| 183.3 | 183.3 | 183.7 | 183.3 |
| 187.0 | 187.0 | 187.0 | 187.0 |
| 194.9 | 194.9 | 194.9 | 194.9 |
| 197.6 | 197.6 | 198.5 | 197.6 |
| 208.0 | 208.0 | 208.0 | 209.0 |
| 243.5 | 243.5 | 243.6 | 249.6 |
| 251.8 | 251.8 | 251.8 | 251.9 |
| 255.0 | 255.0 | 255.0 | 255.3 |
| 287.0 | 287.0 | 287.1 | 287.0 |
| 315.3 | 315.9 | 315.3 | 315.3 |
| 324.4 | 324.6 | 324.6 | 324.4 |
| 335.3 | 335.9 | 335.3 | 335.4 |
| 337.5 | 337.5 | 337.5 | 337.5 |
| 341.2 | 341.4 | 341.4 | 341.3 |
| 344.9 | 344.9 | 344.9 | 344.9 |
| 352.6 | 352.6 | 352.6 | 352.6 |
| 353.3 | 353.3 | 353.3 | 353.3 |
| 367.2 | 367.4 | 367.4 | 367.9 |
| 386.4 | 386.7 | 386.5 | 386.4 |
| 425.6 | 426.8 | 426.3 | 425.6 |
| 467.7 | 467.8 | 468.0 | 470.4 |
| 490.1 | 490.2 | 491.7 | 494.1 |
| 494.6 | 494.9 | 494.6 | 507.4 |
| 514.2 | 514.3 | 514.5 | 518.1 |
| 529.1 | 529.1 | 529.2 | 536.7 |
| 546.0 | 546.4 | 546.4 | 546.5 |
| 556.3 | 556.9 | 556.5 | 556.7 |
| 562.3 | 562.5 | 562.7 | 562.3 |
| 569.4 | 569.4 | 571.0 | 569.4 |
| 575.7 | 575.8 | 575.8 | 579.6 |
| 596.7 | 596.7 | 598.4 | 599.6 |
| 599.6 | 599.8 | 599.7 | 610.6 |
| 641.4 | 642.1 | 642.2 | 642.4 |
| 671.8 | 672.7 | 674.3 | 676.2 |
| 679.0 | 679.0 | 679.2 | 679.2 |
| 690.2 | 690.3 | 706.6 | 711.0 |
| 750.4 | 750.7 | 768.2 | 764.5 |
| 771.5 | 771.5 | 773.9 | 771.5 |
| 775.6 | 784.7 | 779.4 | 775.6 |
| 786.6 | 798.5 | 788.0 | 787.9 |
| 804.5 | 804.8 | 804.5 | 804.6 |
| 807.9 | 810.5 | 808.0 | 808.2 |
| 814.9 | 818.1 | 815.2 | 815.0 |
| 823.0 | 823.3 | 823.3 | 823.1 |
| 829.7 | 839.7 | 829.8 | 829.7 |
| 848.1 | 864.5 | 848.1 | 848.1 |
| 872.0 | 873.0 | 873.4 | 884.8 |
| 890.9 | 895.8 | 891.0 | 892.6 |
| 899.5 | 899.6 | 901.0 | 901.9 |
| 901.9 | 901.9 | 902.1 | 920.3 |
| 920.5 | 923.7 | 920.6 | 923.9 |
| 924.2 | 931.2 | 924.9 | 931.1 |
| 931.6 | 931.7 | 934.6 | 941.4 |
| 941.6 | 948.1 | 942.5 | 951.7 |
| 951.9 | 952.7 | 951.9 | 962.1 |
| 964.2 | 966.6 | 965.1 | 970.5 |
| 970.5 | 978.7 | 971.2 | 974.5 |
| 978.9 | 987.3 | 980.1 | 988.0 |
| 988.6 | 997.4 | 988.7 | 991.2 |
| 1006.6 | 1006.8 | 1019.5 | 1006.9 |
| 1019.5 | 1033.1 | 1050.5 | 1019.6 |
| 1052.3 | 1055.7 | 1060.4 | 1052.4 |
| 1060.6 | 1078.6 | 1081.3 | 1060.6 |
| 1083.6 | 1092.7 | 1084.8 | 1083.8 |
| 1093.2 | 1096.5 | 1096.3 | 1093.5 |
| 1096.8 | 1102.5 | 1099.6 | 1097.2 |
| 1103.4 | 1107.6 | 1106.0 | 1107.7 |
| 1108.7 | 1111.6 | 1112.3 | 1112.2 |
| 1112.4 | 1116.4 | 1116.5 | 1115.4 |
| 1117.8 | 1120.8 | 1123.4 | 1118.4 |
| 1124.1 | 1130.7 | 1124.2 | 1124.1 |
| 1134.3 | 1144.5 | 1135.0 | 1135.9 |
| 1152.5 | 1153.5 | 1152.9 | 1158.2 |
| 1159.8 | 1160.9 | 1160.1 | 1170.0 |
| 1180.1 | 1180.3 | 1180.2 | 1181.1 |
| 1183.7 | 1183.8 | 1183.9 | 1183.8 |
| 1201.6 | 1201.7 | 1201.6 | 1201.7 |
| 1203.7 | 1205.4 | 1206.8 | 1210.4 |
| 1215.4 | 1215.4 | 1215.9 | 1216.4 |
| 1244.0 | 1244.0 | 1244.2 | 1244.0 |
| 1259.6 | 1259.7 | 1259.6 | 1259.6 |
| 1280.2 | 1280.3 | 1280.2 | 1284.6 |
| 1299.8 | 1300.7 | 1299.8 | 1300.9 |
| 1330.9 | 1331.4 | 1330.9 | 1331.7 |
| 1367.5 | 1367.6 | 1371.0 | 1370.7 |
| 1371.0 | 1371.0 | 1375.1 | 1374.3 |
| 1406.1 | 1406.2 | 1410.6 | 1406.8 |
| 1431.7 | 1431.7 | 1431.7 | 1431.7 |
| 1615.4 | 1627.1 | 1615.6 | 1615.4 |
| 1797.9 | 1798.0 | 1798.1 | 1798.2 |
| 1806.0 | 1806.0 | 1816.0 | 1815.6 |
| 1816.4 | 1816.4 | 1817.8 | 1820.9 |
| 1892.4 | 1893.3 | 1892.4 | 1892.4 |
| 2089.6 | 2089.6 | 2089.6 | 2089.6 |
| 2091.3 | 2091.3 | 2091.3 | 2091.3 |
| 2097.1 | 2097.1 | 2097.1 | 2097.1 |

The Lyddane–Sachs–Teller relation checks the bookkeeping: the product of the squared frequencies with the field, over that without it, has to equal ε(0)/ε∞ along q. Along x the product is 2.165, and 7.840/3.621 = 2.165. Along y the product is 2.124, and 7.435/3.500 = 2.124. Along z the product is 2.616, and 8.775/3.354 = 2.616.

Over all directions the highest polar vibration reaches 2097 cm⁻¹, against 2097 without the field.

#### Error bars

The mean of ε∞ is 3.49 ± 0.01. Worked out again, it changes by 0.005 with ε∞ raised by the program's estimate of its error.

The mean static permittivity is 8.02 ± 0.04. Worked out again, it changes by 0.034 with every frequency raised by 0.21%, as the tests moved the first frozen mode, with its noise added in quadrature; by 0.017 with the Born charges raised by the program's estimate of their error; by 0.005 with ε∞ raised by the program's estimate of its error. In quadrature those give 0.038.

The error bars are numerical, and rounded up. They leave out the functional's own error, which is usually the larger, and all effects of temperature.

Weighted over these orderings, which stand for 92% of the polymorph, the mean of ε∞ is 3.48 ± 0.01, with a spread among them of 0.01, and that of the static permittivity is 8.0 ± 0.1, with a spread among them of 0.0.

```
Our DFT code, r²SCAN, ε∞ and the Born charges: 45 atoms (P1 at rest), 3×2×3 k-points, 500 eV, 5 s on one NVIDIA H100 GPU
Our DFT code, r²SCAN, ε∞ and the Born charges: 45 atoms (P1 at rest), 3×2×3 k-points, 500 eV, 6 s on one NVIDIA H100 GPU
```

### Limits

The static value is harmonic, at 0 K and fixed cell shape, and leaves out any conduction by ions or electrons.

## Piezoelectricity, polarisation and second harmonics: polymorph F1 of KRb4Mg9Au4H27

Polymorph F1 of KRb4Mg9Au4H27 has several orderings, and each that is calculated stands for those nearest to it. At 300 K, ordering F1-1 (P1) stands for 59% and ordering F1-2 (P1) stands for 33% of the polymorph. Orderings that stand for the other 8% weren't taken further.

### Ordering F1-1 (P1)

#### Strained cells

The point group 1 has no inversion centre, so a strain can polarise the crystal. The relaxed cell was strained in each of the six ways, in both senses, with the atoms held at their fractional places. Each cell gave its polarisation as a Berry phase, its stress and its forces, in r²SCAN+rVV10 in our DFT code, on a mesh of 4×3×4 k-points. Shears are engineering strains, and a positive stress is a tension. The phases are along the cell's three vectors, in cycles, and only their changes mean anything. For each cell our DFT code printed the axis, the mesh, and the electronic, ionic and total phases, and returned the stress in GPa, as xx, yy, zz, yz, xz and xy, and the forces in eV/Å:

```
strain xx +1%
b1 4×3×4 -0.21492066 124.35604929 124.14112863
b2 4×3×4 -0.09120106 122.55410949 122.46290843
b3 4×3×4 -0.29693978 105.30343533 105.00649554
stress 0.9484 0.1647 0.1597 -0.0028 0.0108 -0.0242
H1 0.00085 0.01082 0.00866
H2 -0.18294 0.03376 -0.01133
H3 -0.00263 -0.02067 -0.00929
H4 0.00360 0.00809 0.00979
H5 0.00687 0.00671 0.00532
H6 0.00685 -0.02645 -0.00646
H7 -0.00111 0.00690 0.00675
H8 0.00441 0.00226 0.00338
H9 -0.00651 -0.02657 -0.00907
H10 -0.00561 0.02907 0.00803
H11 0.00336 -0.00286 -0.00122
H12 -0.00138 -0.00505 -0.00945
H13 0.00332 0.02492 0.01023
H14 -0.00235 0.00092 -0.00009
H15 0.00001 -0.00444 -0.00973
H16 0.00580 0.02582 0.01007
H17 -0.00474 -0.00485 -0.00447
H18 -0.00038 -0.00441 -0.01057
H19 0.00489 -0.00412 -0.00966
H20 0.18986 -0.04137 0.00415
H21 -0.00121 -0.00564 0.00365
H22 -0.00732 -0.00283 -0.01346
H23 0.00875 -0.00474 -0.00362
H24 -0.00201 -0.00039 0.01221
H25 -0.00225 0.00114 -0.01114
H26 -0.00419 -0.00768 -0.00529
H27 -0.00444 -0.00284 0.01177
Mg1 -0.00394 0.00568 0.01707
Mg2 0.00056 0.00858 0.01677
Mg3 0.00190 0.01472 0.00659
Mg4 -0.00388 -0.01729 -0.00458
Mg5 -0.00433 -0.01834 -0.02076
Mg6 0.00620 -0.01350 -0.01818
Mg7 0.00557 -0.00498 0.00163
Mg8 -0.02107 0.01503 0.00154
Mg9 0.00378 -0.01074 -0.00296
K1 0.00252 0.00290 0.00865
Rb1 -0.00444 0.00338 0.01397
Rb2 0.00521 -0.00300 0.00114
Rb3 -0.00780 -0.00574 -0.01081
Rb4 -0.00325 0.00715 -0.00295
Au1 0.00634 -0.00409 -0.00708
Au2 0.00315 0.02784 0.01389
Au3 0.01076 0.00443 0.00460
Au4 -0.00678 0.00245 0.00230

strain xx -1%
b1 4×3×4 -0.21368900 124.35604929 124.14236029
b2 4×3×4 -0.09029127 122.55410949 122.46381821
b3 4×3×4 -0.29733651 105.30343533 105.00609881
stress -1.0076 -0.1658 -0.1571 0.0020 -0.0119 0.0278
H1 -0.00112 -0.01152 -0.00759
H2 0.19833 -0.03416 0.01337
H3 0.00315 0.02274 0.01041
H4 -0.00326 -0.00870 -0.00879
H5 -0.00593 -0.00559 -0.00595
H6 -0.00725 0.02762 0.00590
H7 0.00119 -0.00794 -0.00589
H8 -0.00383 -0.00057 -0.00397
H9 0.00650 0.02773 0.00967
H10 0.00583 -0.03052 -0.00832
H11 -0.00319 0.00116 -0.00040
H12 0.00157 0.00562 0.00844
H13 -0.00347 -0.02677 -0.01029
H14 0.00198 -0.00025 0.00132
H15 -0.00010 0.00551 0.00924
H16 -0.00540 -0.02655 -0.01008
H17 0.00435 0.00378 0.00309
H18 -0.00010 0.00530 0.01018
H19 -0.00477 0.00449 0.01138
H20 -0.20056 0.04809 -0.00423
H21 0.00109 0.00525 -0.00519
H22 0.00728 0.00338 0.01531
H23 -0.00954 0.00417 0.00514
H24 0.00167 0.00074 -0.01371
H25 0.00226 -0.00170 0.01336
H26 0.00440 0.00720 0.00585
H27 0.00383 0.00308 -0.01426
Mg1 0.00393 -0.00678 -0.01796
Mg2 -0.00090 -0.00952 -0.01646
Mg3 -0.00176 -0.01554 -0.00649
Mg4 0.00434 0.01798 0.00390
Mg5 0.00384 0.01928 0.02095
Mg6 -0.00640 0.01295 0.01795
Mg7 -0.00562 0.00503 -0.00162
Mg8 0.02089 -0.01733 -0.00184
Mg9 -0.00427 0.01183 0.00325
K1 -0.00295 -0.00461 -0.00823
Rb1 0.00484 -0.00275 -0.01593
Rb2 -0.00570 0.00395 -0.00142
Rb3 0.00751 0.00726 0.01201
Rb4 0.00347 -0.00666 0.00389
Au1 -0.00504 0.00278 0.00666
Au2 -0.00756 -0.03200 -0.01692
Au3 -0.00943 -0.00417 -0.00385
Au4 0.00589 -0.00329 -0.00188

strain yy +1%
b1 4×3×4 -0.21373957 124.35604929 124.14230972
b2 4×3×4 -0.08927231 122.55410949 122.46483718
b3 4×3×4 -0.29692233 105.30343533 105.00651299
stress 0.1612 0.7217 0.2564 0.1615 0.0102 0.0152
H1 0.00000 0.04768 -0.00208
H2 -0.00500 0.01774 -0.00074
H3 -0.00076 -0.03866 -0.00646
H4 0.00258 0.04184 -0.00242
H5 -0.00276 -0.03172 -0.08299
H6 0.00122 -0.05290 -0.00545
H7 -0.00275 0.03580 -0.00739
H8 0.00044 0.07802 0.05529
H9 -0.00196 -0.05488 -0.00737
H10 -0.00487 0.04958 0.00227
H11 0.01972 -0.06882 -0.07710
H12 -0.00098 -0.03611 0.00300
H13 0.00090 0.04006 0.00823
H14 0.00823 0.09200 0.08900
H15 0.00035 -0.04043 0.00571
H16 0.00257 0.05666 0.00552
H17 -0.02184 -0.07029 -0.07510
H18 0.00049 -0.03917 0.00396
H19 -0.00620 -0.01650 -0.01075
H20 0.02120 0.00363 -0.00368
H21 -0.00918 -0.02772 0.01063
H22 0.00887 -0.00382 -0.00379
H23 -0.00914 -0.00117 0.06354
H24 0.00717 -0.00680 0.00583
H25 -0.00070 0.01016 -0.00774
H26 0.01757 0.01162 0.06432
H27 0.00315 -0.00723 0.01035
Mg1 -0.00061 -0.01590 0.02661
Mg2 -0.00057 -0.01492 0.02883
Mg3 -0.00040 -0.01279 0.02605
Mg4 0.00268 0.00658 -0.02706
Mg5 -0.00237 0.01144 -0.02235
Mg6 -0.00049 0.01058 -0.02245
Mg7 0.00150 -0.00343 -0.01426
Mg8 -0.02312 -0.03657 -0.02695
Mg9 -0.00733 0.00913 0.00118
K1 -0.00219 -0.00688 -0.00727
Rb1 -0.00202 0.00529 -0.01221
Rb2 -0.00399 0.00541 -0.00300
Rb3 0.00363 -0.00247 0.00646
Rb4 0.00467 0.00576 0.01450
Au1 -0.00138 -0.02107 -0.00605
Au2 0.00824 0.02147 -0.01245
Au3 -0.00593 0.02671 0.00565
Au4 0.00134 0.02309 0.01012

strain yy -1%
b1 4×3×4 -0.21488117 124.35604929 124.14116812
b2 4×3×4 -0.09225836 122.55410949 122.46185113
b3 4×3×4 -0.29734014 105.30343533 105.00609519
stress -0.1694 -0.7493 -0.2621 -0.1734 -0.0110 -0.0144
H1 -0.00011 -0.04889 0.00287
H2 0.00369 -0.01963 -0.00069
H3 0.00118 0.03780 0.00665
H4 -0.00241 -0.04280 0.00316
H5 0.00375 0.02996 0.08547
H6 -0.00179 0.05256 0.00474
H7 0.00299 -0.03680 0.00828
H8 -0.00047 -0.08217 -0.06085
H9 0.00225 0.05478 0.00793
H10 0.00551 -0.04888 -0.00190
H11 -0.02069 0.06857 0.07930
H12 0.00142 0.03718 -0.00386
H13 -0.00098 -0.03890 -0.00776
H14 -0.00906 -0.09428 -0.09276
H15 -0.00059 0.04223 -0.00611
H16 -0.00246 -0.05626 -0.00524
H17 0.02277 0.07075 0.07749
H18 -0.00113 0.04031 -0.00427
H19 0.00630 0.01701 0.01143
H20 -0.01891 -0.00559 0.00224
H21 0.00822 0.02686 -0.01165
H22 -0.00901 0.00422 0.00398
H23 0.00867 0.00495 -0.06327
H24 -0.00738 0.00711 -0.00591
H25 0.00054 -0.01023 0.00830
H26 -0.01836 -0.00844 -0.06502
H27 -0.00377 0.00713 -0.01130
Mg1 0.00053 0.01594 -0.02757
Mg2 0.00026 0.01492 -0.02845
Mg3 0.00063 0.01318 -0.02583
Mg4 -0.00221 -0.00717 0.02665
Mg5 0.00174 -0.01171 0.02222
Mg6 0.00037 -0.01213 0.02181
Mg7 -0.00093 0.00340 0.01528
Mg8 0.02322 0.03925 0.02892
Mg9 0.00770 -0.00968 -0.00134
K1 0.00208 0.00659 0.00847
Rb1 0.00288 -0.00518 0.01244
Rb2 0.00434 -0.00631 0.00399
Rb3 -0.00438 0.00436 -0.00655
Rb4 -0.00519 -0.00508 -0.01480
Au1 0.00214 0.02086 0.00713
Au2 -0.00849 -0.01801 0.01568
Au3 0.00683 -0.02749 -0.00721
Au4 -0.00172 -0.02430 -0.01212

strain zz +1%
b1 4×3×4 -0.21453916 124.35604929 124.14151012
b2 4×3×4 -0.08941031 122.55410949 122.46469918
b3 4×3×4 -0.29781419 105.30343533 105.00562114
stress 0.1557 0.2558 0.7117 0.1364 0.0042 0.0146
H1 0.00091 -0.00654 0.04793
H2 -0.00024 -0.00109 -0.00652
H3 -0.00033 -0.00404 -0.00563
H4 0.00148 -0.00699 0.03836
H5 -0.00302 -0.09009 -0.09213
H6 -0.00091 -0.00240 -0.00090
H7 -0.00344 -0.00779 0.03565
H8 0.00793 0.02693 0.00796
H9 0.00160 -0.00361 -0.00316
H10 -0.00112 -0.00249 0.00385
H11 0.02282 -0.09529 -0.10190
H12 -0.00242 0.00245 -0.03533
H13 0.00046 0.00375 0.00290
H14 0.00278 0.08853 0.08041
H15 -0.00221 0.00304 -0.02951
H16 0.00185 0.00195 0.00544
H17 -0.02665 -0.09210 -0.09661
H18 0.00300 0.00151 -0.02956
H19 -0.00493 -0.01158 0.00430
H20 -0.00074 -0.00735 0.00625
H21 -0.00927 -0.00737 -0.01681
H22 0.00160 -0.00441 -0.00245
H23 -0.01635 0.08999 0.12563
H24 0.00486 -0.00301 -0.00191
H25 -0.00055 0.00541 -0.00039
H26 0.02326 0.09224 0.11802
H27 -0.00249 -0.00237 -0.00156
Mg1 0.00344 -0.00251 -0.02814
Mg2 -0.00090 -0.00829 -0.01859
Mg3 -0.00193 -0.00767 -0.01556
Mg4 0.00101 0.01801 0.01398
Mg5 0.00321 0.01428 0.01810
Mg6 -0.00426 0.00213 0.01116
Mg7 -0.00060 0.00090 0.00568
Mg8 0.00339 0.01163 0.00588
Mg9 -0.00085 0.00233 0.00087
K1 0.00116 -0.01458 0.01136
Rb1 -0.00027 -0.00607 0.00106
Rb2 -0.00222 -0.00257 0.00005
Rb3 -0.00176 0.01708 -0.00695
Rb4 -0.00469 -0.00538 0.00010
Au1 0.00664 -0.00431 0.00762
Au2 0.00359 -0.00822 -0.00905
Au3 -0.00579 0.01276 -0.02600
Au4 0.00293 0.01319 -0.02389

strain zz -1%
b1 4×3×4 -0.21405520 124.35604929 124.14199408
b2 4×3×4 -0.09204837 122.55410949 122.46206112
b3 4×3×4 -0.29642662 105.30343533 105.00700870
stress -0.1612 -0.2627 -0.7468 -0.1418 -0.0041 -0.0143
H1 -0.00109 0.00860 -0.05023
H2 -0.00100 0.00124 0.00650
H3 0.00075 0.00447 0.00537
H4 -0.00114 0.00876 -0.04056
H5 0.00431 0.09499 0.09407
H6 0.00061 0.00160 0.00042
H7 0.00358 0.00916 -0.03781
H8 -0.00773 -0.02682 -0.00876
H9 -0.00167 0.00288 0.00377
H10 0.00114 0.00330 -0.00397
H11 -0.02424 0.09882 0.10422
H12 0.00274 -0.00403 0.03714
H13 -0.00058 -0.00378 -0.00119
H14 -0.00344 -0.09206 -0.08158
H15 0.00223 -0.00448 0.03134
H16 -0.00140 -0.00095 -0.00516
H17 0.02807 0.09584 0.09883
H18 -0.00359 -0.00278 0.03146
H19 0.00497 0.01245 -0.00720
H20 0.00371 0.00747 -0.00783
H21 0.00885 0.00671 0.02011
H22 -0.00140 0.00499 -0.00069
H23 0.01693 -0.09612 -0.13032
H24 -0.00506 0.00264 0.00488
H25 0.00038 -0.00600 -0.00234
H26 -0.02490 -0.09806 -0.12303
H27 0.00208 0.00198 0.00403
Mg1 -0.00388 0.00260 0.03016
Mg2 0.00078 0.00904 0.02136
Mg3 0.00228 0.00871 0.01780
Mg4 -0.00048 -0.01930 -0.01631
Mg5 -0.00399 -0.01518 -0.02018
Mg6 0.00430 -0.00325 -0.01319
Mg7 0.00164 -0.00162 -0.00621
Mg8 -0.00535 -0.01273 -0.00661
Mg9 0.00041 -0.00227 -0.00076
K1 -0.00166 0.01478 -0.01083
Rb1 0.00066 0.00727 -0.00106
Rb2 0.00268 0.00303 0.00041
Rb3 0.00146 -0.01705 0.00681
Rb4 0.00495 0.00610 -0.00058
Au1 -0.00654 0.00292 -0.00843
Au2 -0.00392 0.01157 0.01139
Au3 0.00695 -0.01202 0.02858
Au4 -0.00342 -0.01341 0.02617

strain yz +2%
b1 4×3×4 -0.21235981 124.35604929 124.14368948
b2 4×3×4 -0.08905768 122.55410949 122.46505181
b3 4×3×4 -0.29449480 105.30343533 105.00894052
stress -0.0068 0.3267 0.2670 0.6560 0.0245 0.0238
H1 0.00095 0.03357 0.00808
H2 -0.00076 0.00013 0.00220
H3 -0.00098 -0.00861 -0.03742
H4 -0.00321 0.02803 0.00328
H5 -0.01482 -0.15578 -0.15621
H6 0.00219 -0.00065 -0.02132
H7 -0.00406 0.01927 -0.00208
H8 0.00743 0.10243 0.04074
H9 0.00136 -0.00710 -0.02349
H10 0.00053 0.00688 0.02024
H11 0.02924 -0.15715 -0.19549
H12 -0.00050 -0.02522 -0.00728
H13 -0.00021 0.01378 0.03606
H14 0.01013 0.18440 0.17702
H15 -0.00208 -0.02069 -0.00902
H16 -0.00135 0.00845 0.02741
H17 -0.03664 -0.15542 -0.18874
H18 0.00046 -0.02348 -0.01019
H19 0.00592 -0.02265 -0.03748
H20 0.00936 -0.00066 -0.00108
H21 -0.00850 0.01044 -0.01434
H22 -0.00616 -0.00731 -0.01443
H23 -0.02813 0.11991 0.15834
H24 0.00870 0.01020 0.00134
H25 0.00114 -0.00941 0.01044
H26 0.04181 0.11896 0.16334
H27 0.00354 0.01216 -0.00349
Mg1 0.00579 0.04715 -0.00998
Mg2 -0.00712 0.05069 -0.02386
Mg3 0.00376 0.03674 -0.02817
Mg4 -0.00017 -0.04488 0.03542
Mg5 0.00560 -0.04721 0.02114
Mg6 -0.00726 -0.04537 0.00201
Mg7 0.00298 -0.02112 0.00766
Mg8 -0.01914 -0.05355 0.02697
Mg9 -0.00798 0.00154 0.00732
K1 -0.00059 -0.01611 -0.03411
Rb1 0.00130 -0.02175 -0.01002
Rb2 -0.00661 -0.01222 0.00018
Rb3 0.00569 0.02150 0.04316
Rb4 0.00653 0.02625 -0.00834
Au1 -0.00475 -0.02907 -0.01201
Au2 0.00930 -0.01583 -0.00255
Au3 0.00222 0.02087 0.02794
Au4 -0.00494 0.02790 0.03082

strain yz -2%
b1 4×3×4 -0.21617927 124.35604929 124.13987002
b2 4×3×4 -0.09233970 122.55410949 122.46176979
b3 4×3×4 -0.29964018 105.30343533 105.00379515
stress 0.0028 -0.3429 -0.2899 -0.6711 -0.0253 -0.0244
H1 -0.00121 -0.03124 -0.00837
H2 -0.00022 -0.00098 -0.00318
H3 0.00140 0.00938 0.03749
H4 0.00333 -0.02513 -0.00356
H5 0.01706 0.16913 0.16979
H6 -0.00281 -0.00059 0.02032
H7 0.00495 -0.01591 0.00204
H8 -0.00838 -0.11036 -0.04470
H9 -0.00137 0.00610 0.02329
H10 -0.00062 -0.00540 -0.02081
H11 -0.03356 0.16823 0.21017
H12 0.00153 0.02247 0.00737
H13 0.00048 -0.01377 -0.03583
H14 -0.01167 -0.19987 -0.19089
H15 0.00209 0.01820 0.00823
H16 0.00202 -0.00700 -0.02686
H17 0.04145 0.16713 0.20281
H18 -0.00175 0.02106 0.01055
H19 -0.00640 0.02373 0.03880
H20 -0.00621 0.00018 -0.00138
H21 0.00752 -0.01086 0.01304
H22 0.00590 0.00813 0.01464
H23 0.02965 -0.12796 -0.17075
H24 -0.00893 -0.01117 -0.00094
H25 -0.00098 0.00958 -0.01017
H26 -0.04462 -0.12767 -0.17632
H27 -0.00407 -0.01407 0.00271
Mg1 -0.00646 -0.04484 0.00564
Mg2 0.00727 -0.04869 0.02026
Mg3 -0.00347 -0.03399 0.02475
Mg4 0.00074 0.03965 -0.03212
Mg5 -0.00682 0.04325 -0.01774
Mg6 0.00763 0.04050 0.00024
Mg7 -0.00253 0.02377 -0.00749
Mg8 0.01971 0.05603 -0.02616
Mg9 0.00710 -0.00157 -0.00712
K1 0.00015 0.01839 0.03492
Rb1 -0.00105 0.02323 0.01314
Rb2 0.00689 0.01515 0.00002
Rb3 -0.00710 -0.02350 -0.04312
Rb4 -0.00665 -0.02532 0.00797
Au1 0.00558 0.02999 0.01152
Au2 -0.00914 0.02269 0.00636
Au3 -0.00359 -0.02403 -0.02726
Au4 0.00715 -0.03209 -0.03132

strain xz +2%
b1 4×3×4 -0.21498941 124.35604929 124.14105987
b2 4×3×4 -0.09026513 122.55410949 122.46384435
b3 4×3×4 -0.29720053 105.30343533 105.00623479
stress 0.0185 0.0192 -0.0006 0.0269 0.4474 0.0128
H1 0.04256 -0.00031 0.00204
H2 -0.03969 -0.00768 -0.00696
H3 -0.02765 -0.00098 -0.00123
H4 0.04162 -0.00174 0.00635
H5 0.00941 -0.01906 -0.01111
H6 -0.01192 0.00287 0.00002
H7 0.03870 -0.00424 -0.00960
H8 0.01397 0.00750 0.02099
H9 -0.02140 -0.00285 0.00207
H10 0.01987 -0.00071 -0.00574
H11 0.00953 0.03128 0.05002
H12 -0.04510 -0.00355 -0.00863
H13 0.02984 0.00034 0.00510
H14 -0.00611 0.00686 0.00350
H15 -0.04523 0.00071 -0.00630
H16 0.02773 0.00188 0.00369
H17 0.00655 -0.03854 -0.05863
H18 -0.04801 0.00173 0.01151
H19 -0.00802 0.00997 -0.00906
H20 -0.00598 0.01800 -0.00673
H21 -0.00292 -0.00562 -0.02523
H22 -0.02125 -0.00490 0.01430
H23 -0.00620 -0.02459 -0.02513
H24 0.01283 0.00892 0.01785
H25 -0.02477 -0.00251 0.00035
H26 -0.00173 0.03990 0.04508
H27 0.02614 -0.00033 -0.00560
Mg1 0.03062 0.00565 0.01585
Mg2 0.03222 -0.00578 -0.01484
Mg3 0.01901 0.00720 -0.00269
Mg4 -0.01149 -0.00532 0.00000
Mg5 -0.03471 0.00605 0.01413
Mg6 -0.03482 -0.00766 -0.01814
Mg7 0.00101 -0.00193 -0.00206
Mg8 0.00726 -0.02009 0.00052
Mg9 -0.00563 -0.00228 0.00324
K1 0.00927 -0.00055 0.00030
Rb1 0.02943 0.00214 -0.00347
Rb2 0.00288 -0.00460 -0.00543
Rb3 -0.01804 0.00473 -0.00430
Rb4 -0.00573 0.00561 -0.00982
Au1 -0.00887 0.00365 0.01903
Au2 0.04940 0.00593 0.01393
Au3 -0.01280 0.00550 -0.00596
Au4 -0.01180 -0.01055 -0.00325

strain xz -2%
b1 4×3×4 -0.21366413 124.35604929 124.14238516
b2 4×3×4 -0.09119687 122.55410949 122.46291262
b3 4×3×4 -0.29712263 105.30343533 105.00631270
stress -0.0270 -0.0232 -0.0171 -0.0229 -0.4467 -0.0122
H1 -0.04284 0.00023 -0.00111
H2 0.03755 0.00791 0.00554
H3 0.02802 0.00194 0.00182
H4 -0.04147 0.00230 -0.00557
H5 -0.00935 0.01779 0.00832
H6 0.01129 -0.00370 -0.00042
H7 -0.03841 0.00466 0.01003
H8 -0.01461 -0.00781 -0.02034
H9 0.02169 0.00233 -0.00152
H10 -0.01981 0.00129 0.00539
H11 -0.00878 -0.03276 -0.05291
H12 0.04571 0.00308 0.00795
H13 -0.02990 -0.00110 -0.00496
H14 0.00647 -0.00605 -0.00121
H15 0.04507 -0.00017 0.00636
H16 -0.02728 -0.00116 -0.00373
H17 -0.00726 0.03805 0.05663
H18 0.04707 -0.00200 -0.01140
H19 0.00879 -0.00862 0.01446
H20 0.01059 -0.01865 0.00445
H21 0.00391 0.00639 0.02251
H22 0.02168 0.00672 -0.00882
H23 0.00472 0.02541 0.02829
H24 -0.01403 -0.00735 -0.02181
H25 0.02469 0.00179 0.00525
H26 0.00254 -0.03930 -0.04331
H27 -0.02598 0.00056 0.00001
Mg1 -0.03067 -0.00418 -0.01732
Mg2 -0.03261 0.00740 0.01455
Mg3 -0.01878 -0.00529 0.00335
Mg4 0.01200 0.00284 -0.00069
Mg5 0.03455 -0.00747 -0.01378
Mg6 0.03429 0.00505 0.01756
Mg7 0.00068 -0.00037 0.00073
Mg8 -0.01128 0.01496 -0.00402
Mg9 0.00513 0.00289 -0.00253
K1 -0.00931 0.00322 -0.00143
Rb1 -0.02876 -0.00086 0.00045
Rb2 -0.00367 0.00548 0.00573
Rb3 0.01871 -0.00644 0.00782
Rb4 0.00642 -0.00501 0.00955
Au1 0.00920 -0.00449 -0.01754
Au2 -0.05020 -0.00320 -0.01086
Au3 0.01143 -0.00551 0.00589
Au4 0.01278 0.00921 0.00261

strain xy +2%
b1 4×3×4 -0.21580536 124.35604929 124.14024392
b2 4×3×4 -0.08969149 122.55410949 122.46441800
b3 4×3×4 -0.29659017 105.30343533 105.00684516
stress -0.0665 0.0175 0.0274 0.0237 0.0125 0.4757
H1 0.04738 -0.00136 -0.00164
H2 0.03817 -0.01895 -0.00760
H3 -0.08108 0.00128 -0.00166
H4 0.04070 0.00656 0.00148
H5 0.00807 -0.00549 -0.01753
H6 -0.09089 0.01418 0.00712
H7 0.04127 -0.01216 -0.00742
H8 0.01419 0.01118 0.01384
H9 -0.09154 -0.00904 -0.00260
H10 0.09804 -0.02071 -0.00301
H11 -0.00368 0.04138 0.03104
H12 -0.03280 -0.00587 -0.00530
H13 0.08768 0.00028 0.00280
H14 0.00036 0.01803 0.00921
H15 -0.03724 0.00011 0.00148
H16 0.09340 0.01088 -0.00063
H17 -0.00569 -0.05174 -0.04277
H18 -0.03880 0.01087 0.00060
H19 -0.01452 -0.00525 0.00400
H20 -0.11105 0.04119 0.01087
H21 -0.01319 -0.00903 -0.00163
H22 -0.01481 0.01205 -0.00210
H23 -0.00552 -0.01125 -0.02730
H24 -0.00857 0.00758 0.00543
H25 0.00304 -0.00063 0.00008
H26 -0.00627 0.02940 0.04149
H27 -0.00828 0.00681 -0.00032
Mg1 0.01830 0.00035 0.00749
Mg2 0.02174 -0.00218 -0.01354
Mg3 0.02626 0.00123 0.00383
Mg4 -0.03778 0.00260 0.00068
Mg5 -0.03769 -0.00207 0.00913
Mg6 -0.02775 -0.00361 -0.00452
Mg7 -0.01414 -0.01144 0.00402
Mg8 0.05407 -0.03973 -0.02029
Mg9 -0.02224 -0.00219 -0.00588
K1 0.00303 -0.00462 -0.00203
Rb1 0.00599 -0.00882 0.00363
Rb2 -0.01240 -0.00460 -0.00818
Rb3 -0.00224 0.00919 0.00405
Rb4 0.01979 0.00514 0.00542
Au1 -0.01416 0.00243 -0.00039
Au2 0.08816 0.00453 0.00708
Au3 0.01187 -0.00726 0.01035
Au4 0.01082 0.00076 -0.00878

strain xy -2%
b1 4×3×4 -0.21271424 124.35604929 124.14333505
b2 4×3×4 -0.09177102 122.55410949 122.46233846
b3 4×3×4 -0.29769703 105.30343533 105.00573829
stress 0.0372 -0.0416 -0.0302 -0.0245 -0.0127 -0.4757
H1 -0.04764 -0.00306 0.00248
H2 -0.04070 0.01986 0.00706
H3 0.08150 0.00487 0.00442
H4 -0.04114 -0.01051 -0.00065
H5 -0.00805 0.00384 0.01489
H6 0.08963 -0.00906 -0.00721
H7 -0.04076 0.00774 0.00851
H8 -0.01298 -0.00943 -0.01623
H9 0.09271 0.01421 0.00385
H10 -0.09702 0.01575 0.00235
H11 0.00352 -0.04398 -0.03173
H12 0.03369 0.00934 0.00456
H13 -0.08787 -0.00650 -0.00425
H14 -0.00100 -0.01596 -0.00803
H15 0.03711 0.00430 -0.00152
H16 -0.09415 -0.01536 -0.00013
H17 0.00566 0.04978 0.04265
H18 0.03782 -0.00657 -0.00083
H19 0.01381 0.00534 -0.00390
H20 0.10793 -0.04209 -0.01162
H21 0.01160 0.00852 0.00041
H22 0.01578 -0.01121 0.00204
H23 0.00442 0.01158 0.02988
H24 0.01057 -0.00655 -0.00587
H25 -0.00317 0.00013 0.00028
H26 0.00685 -0.02905 -0.04060
H27 0.00741 -0.00710 -0.00059
Mg1 -0.01798 0.00089 -0.01096
Mg2 -0.02251 0.00278 0.01119
Mg3 -0.02578 -0.00068 -0.00600
Mg4 0.03790 -0.00350 0.00100
Mg5 0.03792 0.00225 -0.00620
Mg6 0.02739 0.00147 0.00681
Mg7 0.01230 0.01221 -0.00257
Mg8 -0.05090 0.04393 0.02331
Mg9 0.02243 0.00262 0.00580
K1 -0.00315 0.00240 0.00251
Rb1 -0.00509 0.00715 -0.00319
Rb2 0.01201 0.00689 0.00896
Rb3 0.00261 -0.00530 -0.00405
Rb4 -0.01930 -0.00721 -0.00629
Au1 0.01433 -0.00134 0.00080
Au2 -0.08500 -0.00784 -0.00848
Au3 -0.01091 0.00667 -0.01062
Au4 -0.01181 -0.00223 0.00776
```

A change of one cycle is a polarisation of one electron's charge times that vector over the volume. For the strain zz the phases change by -0.00048, 0.00264, -0.00139 over 2%. Multiplying by the unstrained vectors, dividing by 664.97 Å³ and by the strain, and taking 1 e/Å² as 16.022 C/m² gives 0.001, 0.035, -0.014 C/m² along x, y and z. Here and below a 3×6 matrix has the polarisation along x, y and z as rows and the strains xx, yy, zz, yz, xz and xy as columns. With the atoms held, and averaged over the symmetry, the piezoelectric tensor e in C/m² is:

```
-0.015   0.008   0.001   0.006  -0.007  -0.020
-0.012   0.032   0.035   0.010   0.005   0.010
 0.004   0.004  -0.014   0.025   0.000   0.005
```

Real atoms don't stay put. The strain's forces on them, Λ, shift them by Φ⁻¹Λ, where Φ is the force constants, and the Born charges turn those shifts into a polarisation. The shifts, in Å for a strain of 1, are the following for one atom of each site, along x, y and z:

| Site | xx | yy | zz | yz | xz | xy |
| --- | --- | --- | --- | --- | --- | --- |
| H1 | -0.38 0.37 0.58 | -0.07 1.42 -0.13 | -0.12 -1.29 1.85 | 0.01 0.64 0.51 | 0.17 0.04 -0.02 | 0.23 -0.04 -0.15 |
| H2 | -0.65 1.73 0.04 | 0.99 1.28 0.06 | 0.39 0.83 -2.35 | 0.15 -0.89 0.38 | 0.51 -0.53 0.79 | 1.31 -0.98 -0.70 |
| H3 | -0.29 0.00 -0.62 | -0.12 -0.82 1.16 | -0.01 -0.60 -1.90 | 0.02 0.82 -1.68 | -0.20 0.00 0.05 | -2.06 -0.04 -0.04 |
| H4 | -0.30 -0.14 0.07 | -0.04 0.63 -0.19 | 0.03 -0.98 1.30 | -0.14 0.42 0.25 | 0.40 -0.08 -0.06 | 0.04 -0.15 -0.16 |
| H5 | 1.51 -0.55 -1.19 | 1.83 1.43 -1.67 | 1.39 -0.11 -2.69 | -0.31 -0.44 -0.54 | 0.52 0.04 -0.13 | 0.51 0.51 -0.28 |
| H6 | -0.13 -0.69 -1.05 | 0.00 -1.67 2.42 | -0.36 -0.74 -1.51 | 0.15 0.39 -1.43 | -0.19 0.05 -0.24 | -2.30 0.01 0.28 |
| H7 | -0.19 -0.19 -0.01 | -0.17 0.41 -0.43 | -0.30 -0.89 1.32 | 0.06 0.30 0.13 | 0.43 -0.08 -0.33 | 0.11 -0.24 -0.23 |
| H8 | 1.01 -0.14 1.13 | -1.62 2.23 2.83 | -0.03 0.77 -0.67 | -0.52 1.17 -0.11 | 1.16 -0.44 1.32 | 0.03 -0.25 0.99 |
| H9 | -0.60 -0.64 -1.19 | -0.23 -1.87 1.85 | 0.06 -0.59 -1.53 | -0.06 0.33 -1.40 | -0.29 -0.10 0.30 | -2.48 -0.38 -0.30 |
| H10 | -0.54 0.88 0.54 | -0.28 0.95 -1.62 | -0.15 -0.04 2.15 | -0.13 0.14 1.00 | -0.30 0.03 -0.59 | 1.65 -0.23 0.24 |
| H11 | -0.01 -0.78 0.22 | 0.56 -0.93 -1.58 | 0.64 -0.66 -0.23 | 0.19 -0.66 -0.89 | 1.86 -0.27 1.56 | 1.02 2.11 -0.54 |
| H12 | -0.25 0.30 -0.25 | -0.07 -1.14 0.26 | -0.08 0.47 -0.76 | 0.08 0.15 -0.14 | -1.05 -0.15 -0.37 | -0.55 -0.18 -0.22 |
| H13 | -0.18 0.44 0.44 | -0.07 0.41 -0.79 | -0.13 0.19 1.58 | -0.03 -0.22 1.20 | -0.16 -0.14 0.12 | 1.61 -0.22 -0.11 |
| H14 | 0.49 -0.38 -1.28 | -0.83 0.28 1.70 | 0.49 0.36 -0.84 | 0.43 0.91 0.28 | 0.00 -0.11 0.19 | -0.46 0.42 -0.03 |
| H15 | -0.31 0.24 -0.38 | -0.03 -1.85 0.33 | -0.26 0.73 -0.52 | -0.03 -0.13 -0.41 | -1.03 -0.07 -0.34 | -0.70 -0.27 -0.19 |
| H16 | -0.03 0.81 0.84 | 0.07 1.29 -1.61 | 0.03 0.07 2.46 | 0.11 0.12 1.26 | -0.19 -0.10 0.25 | 1.94 0.19 -0.03 |
| H17 | -0.15 -0.29 0.19 | -1.08 -1.75 -0.61 | -1.57 0.32 -0.41 | -0.81 -0.30 -0.68 | 1.82 0.58 -1.84 | 1.98 -1.89 0.74 |
| H18 | -0.33 0.44 -0.09 | -0.12 -1.18 0.11 | -0.07 0.54 -0.54 | -0.10 0.11 -0.17 | -1.09 0.05 0.29 | -0.64 0.19 -0.13 |
| H19 | -0.17 0.29 -0.02 | -0.07 0.09 0.18 | -0.16 -1.79 -0.06 | 0.25 -0.76 -0.39 | -0.22 0.87 -0.12 | -0.50 -0.63 0.02 |
| H20 | 2.29 0.24 1.29 | 1.42 2.65 1.58 | 0.14 0.07 1.37 | 0.37 0.33 0.73 | 0.83 0.45 -0.22 | 1.02 1.02 0.93 |
| H21 | -0.52 0.52 -0.02 | -0.24 -0.85 -0.35 | -0.40 0.63 0.35 | -0.04 -0.06 0.07 | -0.48 -0.15 -0.44 | -0.12 -0.14 0.09 |
| H22 | -0.24 -0.95 -0.40 | 0.40 -0.11 0.09 | 0.08 -2.13 -0.27 | 0.08 -0.80 -0.17 | -0.32 -0.39 0.12 | -0.57 0.76 -0.28 |
| H23 | 1.43 -0.74 0.40 | -0.30 -1.28 -0.08 | -0.03 0.63 1.15 | 0.02 0.00 0.51 | -1.46 0.17 0.30 | -1.23 0.67 -0.13 |
| H24 | -0.28 0.65 0.13 | 0.31 -0.62 -0.41 | 0.00 1.50 0.59 | -0.12 0.54 0.37 | -0.21 0.51 0.28 | 0.01 0.47 -0.22 |
| H25 | -0.24 -0.74 -0.38 | -0.08 1.57 0.30 | -0.10 -0.34 0.11 | -0.02 -0.79 -0.10 | -0.49 -0.10 -0.12 | -0.56 0.15 -0.06 |
| H26 | -0.44 -0.35 0.31 | 0.37 -0.48 -0.53 | 1.14 0.88 0.91 | 0.58 -0.12 0.80 | -2.11 -0.18 0.15 | -1.65 -0.16 0.61 |
| H27 | -0.10 -0.24 0.32 | 0.13 -0.52 -0.36 | 0.10 1.37 0.95 | 0.18 0.75 0.41 | 0.07 -0.05 -0.08 | -0.06 0.58 0.01 |
| Mg1 | -0.32 0.09 0.26 | -0.15 -0.31 0.46 | 0.01 -0.95 -0.61 | 0.06 0.49 -0.36 | 0.10 0.15 0.15 | -1.10 0.07 0.00 |
| Mg2 | -0.37 -0.01 -0.04 | -0.05 -0.26 0.55 | -0.19 -1.22 -0.71 | -0.03 0.57 -0.37 | 0.12 -0.18 -0.19 | -1.06 -0.13 -0.27 |
| Mg3 | -0.31 -0.33 -0.41 | -0.11 -0.70 0.70 | -0.15 -0.54 -0.29 | 0.02 0.18 -0.58 | 0.05 -0.01 -0.18 | -1.24 -0.28 -0.12 |
| Mg4 | -0.32 0.46 0.44 | -0.06 0.20 -0.75 | -0.05 0.33 1.47 | 0.00 0.20 0.69 | -0.52 -0.03 -0.03 | 0.66 0.13 -0.04 |
| Mg5 | -0.29 0.09 -0.29 | -0.09 -0.24 -0.55 | -0.12 0.44 1.02 | -0.01 -0.15 0.34 | -0.66 -0.03 -0.08 | 0.55 -0.15 0.03 |
| Mg6 | -0.22 0.20 -0.22 | -0.09 -0.17 -0.55 | -0.14 0.32 0.80 | -0.04 -0.14 0.24 | -0.65 -0.07 -0.22 | 0.62 -0.21 -0.34 |
| Mg7 | -0.22 -0.03 0.23 | 0.02 0.62 0.13 | -0.07 0.21 0.45 | 0.18 -0.29 0.19 | -0.13 0.14 -0.04 | -0.12 0.16 0.20 |
| Mg8 | -0.74 1.48 -0.31 | 0.09 0.56 -0.19 | -0.04 0.25 -0.78 | 0.14 -1.12 0.41 | -0.12 -0.02 0.16 | 0.43 -0.48 -0.34 |
| Mg9 | -0.16 -0.93 -0.30 | 0.13 0.18 -0.17 | -0.05 0.35 0.25 | -0.04 -0.12 0.05 | -0.22 0.15 -0.03 | -0.28 0.59 -0.17 |
| K1 | 0.58 0.30 0.50 | -0.60 -0.90 -0.64 | 0.32 -0.40 0.33 | 0.08 -0.16 -0.44 | 0.27 0.11 -0.13 | -0.24 -0.22 -0.01 |
| Rb1 | 0.25 0.28 1.55 | -0.56 0.43 -1.51 | 0.24 0.43 0.06 | -0.14 -1.77 -0.39 | 1.67 -0.31 -0.01 | -0.02 -0.82 0.15 |
| Rb2 | 0.09 -0.56 0.22 | -0.70 0.15 -0.19 | -0.23 -0.49 -0.36 | -0.31 -0.54 0.19 | 1.08 -0.13 0.01 | -0.42 -0.59 -0.45 |
| Rb3 | -0.54 -0.52 -0.43 | 0.60 -0.18 -0.33 | -0.93 0.85 -0.11 | -0.34 0.37 0.89 | -0.33 0.17 -0.26 | 1.27 -0.07 -0.41 |
| Rb4 | -0.02 0.78 -0.48 | 0.12 0.10 1.26 | -0.44 -0.06 -1.10 | -0.18 1.14 -1.15 | 0.22 0.16 -0.59 | 2.01 0.04 1.12 |
| Au1 | 1.04 -0.42 -1.33 | 0.19 0.55 0.12 | 0.98 0.11 -1.71 | 0.08 0.21 -0.13 | 0.12 -0.02 0.08 | -0.31 0.39 -0.06 |
| Au2 | 0.82 0.25 0.38 | 0.97 1.74 0.98 | 0.14 0.32 -0.67 | 0.22 -0.07 0.48 | 0.78 -0.09 0.53 | 1.20 -0.02 0.27 |
| Au3 | -0.09 -0.38 0.30 | -0.52 -0.68 -0.81 | -0.37 0.79 -0.04 | -0.27 -0.29 0.20 | 0.00 0.29 -0.86 | 0.43 -1.09 0.66 |
| Au4 | 0.43 -0.83 0.33 | 0.16 -0.63 -1.01 | 0.36 0.06 0.21 | 0.22 -0.46 -0.03 | 0.26 -0.12 0.87 | 0.05 1.41 -0.31 |

They add this to e, in C/m²:

```
-0.067  -0.057  -0.050  -0.019   0.074   0.067
 0.019   0.030   0.009  -0.114  -0.002  -0.060
 0.040  -0.102  -0.042   0.010  -0.049  -0.013
```

So the whole tensor is:

```
-0.082  -0.049  -0.049  -0.013   0.067   0.048
 0.007   0.062   0.044  -0.104   0.004  -0.050
 0.044  -0.098  -0.056   0.035  -0.049  -0.008
```

Its largest entry has a size of 0.10 ± 0.01 C/m². Worked out again, it changes by 0.001 with every frequency raised by 0.21%, as the tests moved the first frozen mode, with its noise added in quadrature.

The same shifts lower the elastic constants by ΛᵀΦ⁻¹Λ/V, from a mean of 81.4 GPa for C₁₁, C₂₂ and C₃₃ with the atoms held to 48.9. At zero field, in GPa, they are:

```
75.1  10.5  13.4  -0.9   0.2   0.5
10.5  31.0  15.8   4.7   0.3  -0.8
13.4  15.8  40.7  -4.3  -0.1   0.7
-0.9   4.7  -4.3  10.3   0.3  -0.2
 0.2   0.3  -0.1   0.3  14.4  -3.8
 0.5  -0.8   0.7  -0.2  -3.8   5.2
```

The response to a stress is d = e C⁻¹, in pC/N:

```
 -1.01    0.10   -1.38   -2.01    8.82   15.93
 -0.32    4.83   -1.91  -13.18   -2.46  -10.90
  1.27   -5.17    0.98    6.37   -5.02   -6.14
```

Over all directions, the largest longitudinal coefficient, the charge on two faces for a force across them, is 11.7 ± 0.3 pC/N, along (-0.36, 0.85, -0.37). Worked out again, it changes by 0.28 with every frequency raised by 0.21%, as the tests moved the first frozen mode, with its noise added in quadrature; by 0.05 with the Born charges raised by the program's estimate of their error. In quadrature those give 0.29. The strained cells' mesh, cutoff and step weren't tested, and aren't in these error bars. In Kelvin's form, which doubles the shear constants, the lowest eigenvalue of the elastic constants is 7.4 GPa.

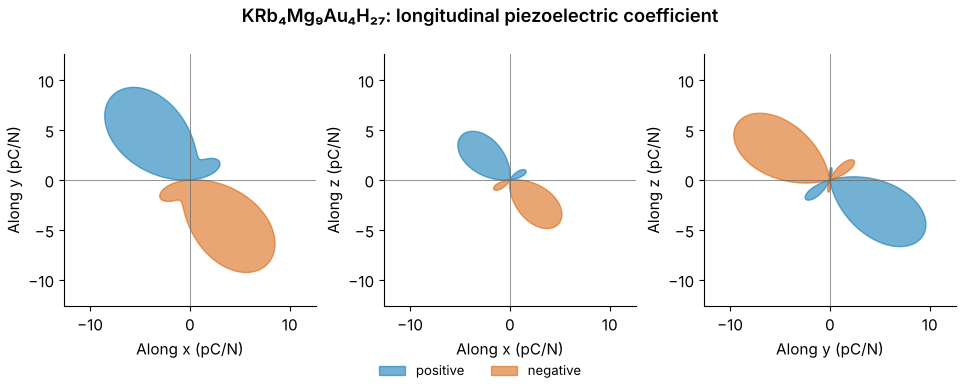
The longitudinal piezoelectric coefficient of ordering F1-1 (P1) in the three Cartesian planes. The distance from the centre is its size along that direction, and the colour its sign. A plane that looks empty has almost none.

#### Polarisation

The point group 1 is polar. A polarisation has a meaning only against a non-polar reference, and the nearest centrosymmetric arrangement that was found in this cell needs an atom to move by 2.64 Å, so none is given.

#### Second harmonics

Third-order perturbation theory in r²SCAN gives the electrons' static second-order susceptibility, half of which is the second-harmonic tensor. In pm/V, with the harmonic's polarisation as rows and the pump's pairs xx, yy, zz, yz, xz and xy as columns, it returned the susceptibility:

```
-3.0819   1.0922   0.3031   1.1073  -1.5186  -3.1793
-3.1793  -5.2442  -1.9727  -0.1985   1.1073   1.0922
-1.5186  -0.1985   1.4138  -1.9727   0.3031   1.1073
```

Halved and averaged over the symmetry, that is:

```
-1.541   0.546   0.152   0.554  -0.759  -1.590
-1.590  -2.622  -0.986  -0.099   0.554   0.546
-0.759  -0.099   0.707  -0.986   0.152   0.554
```

The largest static second-harmonic coefficient is d₂₂ = -2.6221 ± 0.0007 pm/V, and the root mean square for a powder is 2.16. That error bar is the program's own estimate, and leaves out the cutoff and the relaxation's tolerance, which can matter more. These are the limits at long wavelength. The indices' dispersion, which decides whether the phases can be matched, isn't included.

### Ordering F1-2 (P1)

#### Strained cells

The point group 1 has no inversion centre, so a strain can polarise the crystal. The relaxed cell was strained in each of the six ways, in both senses, with the atoms held at their fractional places. Each cell gave its polarisation as a Berry phase, its stress and its forces, in r²SCAN+rVV10 in our DFT code, on a mesh of 4×3×4 k-points. Shears are engineering strains, and a positive stress is a tension. The phases are along the cell's three vectors, in cycles, and only their changes mean anything. For each cell our DFT code printed the axis, the mesh, and the electronic, ionic and total phases, and returned the stress in GPa, as xx, yy, zz, yz, xz and xy, and the forces in eV/Å:

```
strain xx +1%
b1 4×3×4 -0.30319552 124.18724243 123.88404691
b2 4×3×4 -0.11546547 121.57052554 121.45506007
b3 4×3×4 0.37785375 132.61655406 132.99440781
stress 0.9503 0.1666 0.1541 0.0032 0.0064 0.0226
H1 -0.00024 0.01140 -0.00935
H2 0.17829 0.02806 0.00702
H3 0.00186 -0.01968 0.00748
H4 -0.00369 0.00754 -0.00912
H5 -0.00549 0.00473 -0.00329
H6 -0.00841 -0.02523 0.00716
H7 0.00122 0.00656 -0.00679
H8 -0.00212 -0.00045 -0.00340
H9 0.00803 -0.02619 0.00983
H10 0.00445 0.02807 -0.00862
H11 -0.00270 -0.00039 -0.00126
H12 0.00218 -0.00437 0.00895
H13 -0.00361 0.02339 -0.00930
H14 0.00503 0.00224 -0.00160
H15 0.00050 -0.00481 0.00998
H16 -0.00459 0.02596 -0.01038
H17 0.00358 -0.00124 0.00104
H18 -0.00073 -0.00466 0.00998
H19 -0.00500 -0.00410 0.01049
H20 -0.19071 -0.03666 0.00031
H21 -0.00056 -0.00619 -0.00336
H22 0.00739 -0.00326 0.01364
H23 -0.00785 -0.00599 0.00733
H24 0.00226 -0.00153 -0.01103
H25 0.00232 0.00172 0.01187
H26 0.00413 -0.00929 0.00946
H27 0.00420 -0.00343 -0.01119
Mg1 0.00325 0.00477 -0.01686
Mg2 0.00077 0.00749 -0.01639
Mg3 -0.00272 0.01564 -0.00536
Mg4 0.00311 -0.01742 0.00664
Mg5 0.00575 -0.01715 0.01982
Mg6 -0.00720 -0.01423 0.01711
Mg7 -0.00669 -0.00429 -0.00244
Mg8 0.02056 0.01599 -0.00122
Mg9 -0.00217 -0.00959 0.00182
K1 -0.00277 -0.00045 -0.00180
Rb1 0.00337 0.00406 -0.01147
Rb2 -0.00421 0.00605 -0.00874
Rb3 0.00786 -0.00449 0.00757
Rb4 0.00306 0.00718 0.00683
Au1 -0.00859 -0.00525 0.00545
Au2 -0.00055 0.02826 -0.01646
Au3 -0.00722 0.00159 -0.00685
Au4 0.00472 -0.00038 -0.00349

strain xx -1%
b1 4×3×4 -0.30396682 124.18724243 123.88327561
b2 4×3×4 -0.11439043 121.57052554 121.45613511
b3 4×3×4 0.37852392 132.61655406 132.99507798
stress -1.0096 -0.1701 -0.1573 -0.0006 -0.0072 -0.0242
H1 0.00055 -0.01168 0.00814
H2 -0.19204 -0.02920 -0.00994
H3 -0.00242 0.02270 -0.01055
H4 0.00275 -0.00855 0.00904
H5 0.00588 -0.00345 0.00431
H6 0.00870 0.02685 -0.00624
H7 -0.00059 -0.00728 0.00567
H8 0.00245 -0.00004 0.00553
H9 -0.00800 0.02712 -0.00977
H10 -0.00447 -0.03130 0.00707
H11 0.00138 0.00160 0.00104
H12 -0.00233 0.00587 -0.00836
H13 0.00350 -0.02479 0.00903
H14 -0.00551 -0.00273 0.00210
H15 -0.00045 0.00558 -0.00993
H16 0.00486 -0.02787 0.00882
H17 -0.00224 0.00213 -0.00145
H18 0.00093 0.00468 -0.01004
H19 0.00440 0.00403 -0.01197
H20 0.20228 0.04443 -0.00237
H21 -0.00153 0.00591 0.00470
H22 -0.00720 0.00270 -0.01513
H23 0.00812 0.00447 -0.00708
H24 -0.00137 0.00149 0.01361
H25 -0.00173 -0.00218 -0.01258
H26 -0.00318 0.00937 -0.01011
H27 -0.00343 0.00298 0.01342
Mg1 -0.00332 -0.00615 0.01759
Mg2 0.00037 -0.00853 0.01570
Mg3 0.00170 -0.01620 0.00492
Mg4 -0.00386 0.01860 -0.00348
Mg5 -0.00589 0.01878 -0.01912
Mg6 0.00694 0.01423 -0.01581
Mg7 0.00706 0.00355 0.00169
Mg8 -0.01938 -0.01657 0.00063
Mg9 0.00130 0.01431 -0.00417
K1 0.00401 0.00120 0.00237
Rb1 -0.00381 -0.00386 0.01176
Rb2 0.00298 -0.00643 0.01160
Rb3 -0.00809 0.00682 -0.00761
Rb4 -0.00253 -0.00815 -0.00491
Au1 0.00875 0.00455 -0.00726
Au2 0.00167 -0.03017 0.01840
Au3 0.00543 -0.00442 0.00727
Au4 -0.00262 -0.00437 0.00351

strain yy +1%
b1 4×3×4 -0.30379555 124.18724243 123.88344688
b2 4×3×4 -0.11353953 121.57052554 121.45698601
b3 4×3×4 0.37807309 132.61655406 132.99462715
stress 0.1645 0.7052 0.2574 -0.1521 0.0126 -0.0149
H1 0.00019 0.04820 0.00282
H2 0.00427 0.02018 0.00021
H3 0.00039 -0.03967 0.00568
H4 -0.00290 0.04006 0.00347
H5 0.01138 -0.01799 0.07576
H6 -0.00008 -0.05345 0.00689
H7 0.00281 0.03558 0.00680
H8 0.00218 0.07200 -0.05760
H9 0.00077 -0.05547 0.00846
H10 0.00409 0.05027 -0.00315
H11 -0.01731 -0.06916 0.07645
H12 0.00213 -0.03540 -0.00418
H13 -0.00058 0.04629 -0.00809
H14 -0.01646 0.08088 -0.08381
H15 -0.00020 -0.03889 -0.00563
H16 -0.00183 0.05452 -0.00535
H17 0.01730 -0.06955 0.07446
H18 -0.00186 -0.03909 -0.00531
H19 0.00690 -0.01457 0.01077
H20 -0.01930 0.00576 0.00340
H21 0.00740 -0.02694 -0.01046
H22 -0.00963 -0.00403 0.00468
H23 0.00501 -0.00538 -0.05946
H24 -0.00648 -0.00942 -0.00534
H25 0.00086 0.01014 0.00812
H26 -0.01102 0.01054 -0.06260
H27 -0.00288 -0.00920 -0.00995
Mg1 -0.00022 -0.01463 -0.02700
Mg2 0.00175 -0.01427 -0.02847
Mg3 -0.00004 -0.01321 -0.02509
Mg4 -0.00216 0.00569 0.02832
Mg5 0.00172 0.01282 0.02147
Mg6 -0.00030 0.01306 0.02206
Mg7 -0.00285 -0.00397 0.01477
Mg8 0.02212 -0.03508 0.02953
Mg9 0.00759 0.00989 -0.00239
K1 0.00288 0.00360 0.00014
Rb1 0.00260 0.00293 0.01183
Rb2 0.00288 -0.00765 0.00938
Rb3 -0.00290 -0.00083 -0.00683
Rb4 -0.00280 0.00623 -0.01430
Au1 0.00043 -0.02368 0.00562
Au2 -0.01048 0.01975 0.01153
Au3 0.00565 0.02816 -0.00602
Au4 -0.00101 0.02498 -0.01156

strain yy -1%
b1 4×3×4 -0.30338020 124.18724243 123.88386223
b2 4×3×4 -0.11634604 121.57052554 121.45417949
b3 4×3×4 0.37829448 132.61655406 132.99484854
stress -0.1723 -0.7339 -0.2689 0.1649 -0.0137 0.0159
H1 0.00000 -0.04901 -0.00379
H2 -0.00171 -0.02345 0.00028
H3 -0.00092 0.03987 -0.00792
H4 0.00213 -0.04138 -0.00334
H5 -0.01113 0.01571 -0.07710
H6 0.00039 0.05363 -0.00594
H7 -0.00238 -0.03633 -0.00792
H8 -0.00129 -0.07770 0.06465
H9 -0.00081 0.05516 -0.00851
H10 -0.00466 -0.05152 0.00100
H11 0.01707 0.07186 -0.08058
H12 -0.00249 0.03736 0.00464
H13 0.00022 -0.04527 0.00734
H14 0.01686 -0.08367 0.08873
H15 0.00041 0.04031 0.00560
H16 0.00264 -0.05508 0.00344
H17 -0.01712 0.07193 -0.07869
H18 0.00218 0.03941 0.00522
H19 -0.00752 0.01464 -0.01119
H20 0.01748 -0.00617 -0.00347
H21 -0.00864 0.02611 0.01128
H22 0.00991 0.00332 -0.00454
H23 -0.00479 0.00836 0.06073
H24 0.00720 0.00937 0.00651
H25 -0.00011 -0.00998 -0.00712
H26 0.01259 -0.00679 0.06302
H27 0.00368 0.00827 0.01062
Mg1 0.00020 0.01424 0.02775
Mg2 -0.00061 0.01415 0.02764
Mg3 -0.00107 0.01394 0.02462
Mg4 0.00141 -0.00562 -0.02541
Mg5 -0.00154 -0.01252 -0.02047
Mg6 -0.00023 -0.01443 -0.02039
Mg7 0.00270 0.00313 -0.01655
Mg8 -0.02101 0.03930 -0.03257
Mg9 -0.00946 -0.00669 0.00060
K1 -0.00230 -0.00425 -0.00055
Rb1 -0.00351 -0.00315 -0.01361
Rb2 -0.00460 0.00915 -0.00727
Rb3 0.00315 0.00356 0.00806
Rb4 0.00394 -0.00703 0.01774
Au1 0.00025 0.02390 -0.00911
Au2 0.00797 -0.01429 -0.01622
Au3 -0.00696 -0.03212 0.00875
Au4 0.00250 -0.03024 0.01403

strain zz +1%
b1 4×3×4 -0.30398024 124.18724243 123.88326219
b2 4×3×4 -0.11331800 121.57052554 121.45720754
b3 4×3×4 0.37888083 132.61655406 132.99543489
stress 0.1535 0.2583 0.7238 -0.1438 0.0092 -0.0170
H1 -0.00072 -0.00605 -0.04780
H2 0.00069 -0.00082 0.00305
H3 0.00024 -0.00321 0.00187
H4 -0.00214 -0.00646 -0.03702
H5 0.01621 -0.09090 0.10222
H6 0.00128 -0.00318 0.00135
H7 0.00383 -0.00693 -0.03581
H8 -0.00744 0.03045 -0.01121
H9 -0.00173 -0.00494 0.00409
H10 0.00105 -0.00343 -0.00459
H11 -0.01868 -0.09424 0.10326
H12 0.00282 0.00308 0.03574
H13 -0.00045 0.00315 -0.00334
H14 -0.01216 0.08909 -0.08738
H15 0.00206 0.00194 0.02969
H16 -0.00105 0.00108 -0.00537
H17 0.02003 -0.09236 0.10108
H18 -0.00361 0.00196 0.03075
H19 0.00459 -0.01249 -0.00455
H20 0.00035 -0.00749 -0.00587
H21 0.00881 -0.00763 0.01570
H22 -0.00128 -0.00534 0.00147
H23 0.01009 0.09051 -0.12952
H24 -0.00541 -0.00413 0.00274
H25 0.00049 0.00552 0.00217
H26 -0.01411 0.09417 -0.12521
H27 0.00246 -0.00411 0.00129
Mg1 -0.00300 -0.00311 0.02705
Mg2 0.00104 -0.00814 0.01797
Mg3 0.00146 -0.00778 0.01366
Mg4 -0.00101 0.01832 -0.01114
Mg5 -0.00325 0.01405 -0.01677
Mg6 0.00367 0.00375 -0.01119
Mg7 0.00105 0.00067 -0.00638
Mg8 -0.00231 0.01153 -0.00685
Mg9 -0.00003 0.00387 -0.00303
K1 0.00355 -0.00211 0.00298
Rb1 -0.00002 -0.00513 -0.00092
Rb2 -0.00184 -0.01609 -0.00867
Rb3 0.00035 0.01560 0.00420
Rb4 0.00420 -0.00635 0.00222
Au1 -0.00685 -0.00464 -0.00987
Au2 -0.00615 -0.00735 0.01042
Au3 0.00573 0.01273 0.03018
Au4 -0.00279 0.01294 0.02733

strain zz -1%
b1 4×3×4 -0.30319872 124.18724243 123.88404371
b2 4×3×4 -0.11649780 121.57052554 121.45402773
b3 4×3×4 0.37747028 132.61655406 132.99402433
stress -0.1580 -0.2680 -0.7658 0.1518 -0.0097 0.0187
H1 0.00096 0.00849 0.05004
H2 0.00175 -0.00034 -0.00381
H3 -0.00077 0.00454 -0.00337
H4 0.00123 0.00778 0.04006
H5 -0.01683 0.09642 -0.10460
H6 -0.00114 0.00284 -0.00052
H7 -0.00332 0.00857 0.03769
H8 0.00833 -0.03285 0.01363
H9 0.00190 0.00396 -0.00411
H10 -0.00103 0.00244 0.00288
H11 0.01877 0.10072 -0.10760
H12 -0.00306 -0.00376 -0.03812
H13 0.00023 -0.00278 0.00141
H14 0.01249 -0.09416 0.09077
H15 -0.00210 -0.00368 -0.03194
H16 0.00144 -0.00117 0.00351
H17 -0.02020 0.09827 -0.10553
H18 0.00389 -0.00412 -0.03331
H19 -0.00507 0.01291 0.00788
H20 -0.00282 0.00910 0.00593
H21 -0.01069 0.00713 -0.01918
H22 0.00118 0.00482 0.00212
H23 -0.01074 -0.09778 0.13664
H24 0.00623 0.00343 -0.00477
H25 0.00027 -0.00601 0.00201
H26 0.01628 -0.09975 0.13092
H27 -0.00186 0.00308 -0.00405
Mg1 0.00333 0.00296 -0.02923
Mg2 -0.00009 0.00880 -0.02112
Mg3 -0.00271 0.00918 -0.01607
Mg4 0.00020 -0.01916 0.01589
Mg5 0.00353 -0.01429 0.01972
Mg6 -0.00433 -0.00456 0.01442
Mg7 -0.00185 -0.00206 0.00614
Mg8 0.00528 -0.01083 0.00672
Mg9 -0.00083 -0.00024 0.00093
K1 -0.00327 0.00246 -0.00333
Rb1 -0.00042 0.00585 -0.00051
Rb2 0.00060 0.01808 0.01142
Rb3 -0.00041 -0.01453 -0.00289
Rb4 -0.00364 0.00559 0.00119
Au1 0.00836 0.00370 0.00858
Au2 0.00374 0.01290 -0.01432
Au3 -0.00708 -0.01497 -0.03224
Au4 0.00428 -0.01696 -0.02986

strain yz +2%
b1 4×3×4 -0.30451884 124.18724243 123.88272359
b2 4×3×4 -0.11645644 121.57052554 121.45406909
b3 4×3×4 0.38107943 132.61655406 132.99763348
stress 0.0019 -0.3258 -0.3112 0.6827 -0.0318 0.0304
H1 0.00093 -0.02931 0.00912
H2 -0.00008 -0.00401 0.00511
H3 -0.00125 0.00867 -0.03942
H4 -0.00235 -0.02416 0.00447
H5 -0.03821 0.15304 -0.17090
H6 0.00110 0.00112 -0.02052
H7 -0.00447 -0.01712 -0.00077
H8 0.00573 -0.11709 0.05786
H9 0.00260 0.00656 -0.02387
H10 0.00054 -0.00620 0.01938
H11 0.02348 0.16921 -0.21370
H12 -0.00311 0.02096 -0.00645
H13 0.00008 -0.01347 0.03338
H14 0.03093 -0.18848 0.19675
H15 -0.00204 0.01765 -0.00891
H16 -0.00089 -0.00569 0.02590
H17 -0.02590 0.16771 -0.20803
H18 0.00352 0.01868 -0.00860
H19 0.00606 0.02433 -0.03823
H20 0.01077 0.00326 -0.00180
H21 -0.00906 -0.01150 -0.01340
H22 -0.00564 0.00927 -0.01454
H23 -0.02240 -0.12309 0.17293
H24 0.00853 -0.01136 -0.00213
H25 0.00171 0.00801 0.01209
H26 0.03193 -0.12490 0.17973
H27 0.00385 -0.01328 -0.00620
Mg1 0.00723 -0.04442 -0.00588
Mg2 -0.00762 -0.04664 -0.01998
Mg3 0.00260 -0.02894 -0.02667
Mg4 -0.00050 0.04021 0.03305
Mg5 0.00585 0.04266 0.01717
Mg6 -0.00734 0.03981 0.00312
Mg7 0.00417 0.02390 0.00524
Mg8 -0.01990 0.06086 0.02420
Mg9 -0.00882 -0.00033 0.00520
K1 -0.00573 0.00725 0.00275
Rb1 0.00113 0.02143 -0.01193
Rb2 -0.00136 0.01980 -0.04130
Rb3 0.00687 -0.02312 0.04048
Rb4 0.00547 -0.02962 -0.00710
Au1 -0.00470 0.03169 -0.01613
Au2 0.00906 0.02500 -0.01029
Au3 0.00528 -0.02448 0.03214
Au4 -0.00806 -0.03388 0.03672

strain yz -2%
b1 4×3×4 -0.30259300 124.18724243 123.88464943
b2 4×3×4 -0.11334510 121.57052554 121.45718044
b3 4×3×4 0.37513953 132.61655406 132.99169359
stress -0.0057 0.3080 0.2801 -0.6647 0.0299 -0.0277
H1 -0.00062 0.03205 -0.00913
H2 0.00235 0.00169 -0.00506
H3 0.00076 -0.00706 0.03719
H4 0.00169 0.02678 -0.00331
H5 0.03539 -0.14133 0.15782
H6 -0.00074 -0.00169 0.02191
H7 0.00427 0.02068 0.00061
H8 -0.00401 0.10594 -0.05105
H9 -0.00242 -0.00766 0.02467
H10 -0.00044 0.00598 -0.02058
H11 -0.02094 -0.15498 0.19674
H12 0.00212 -0.02289 0.00593
H13 -0.00062 0.01410 -0.03383
H14 -0.02845 0.17309 -0.18057
H15 0.00203 -0.02050 0.00915
H16 0.00111 0.00618 -0.02792
H17 0.02318 -0.15389 0.19132
H18 -0.00247 -0.02208 0.00780
H19 -0.00610 -0.02372 0.03705
H20 -0.01325 -0.00214 0.00263
H21 0.00775 0.01116 0.01458
H22 0.00605 -0.00949 0.01458
H23 0.02125 0.11439 -0.15884
H24 -0.00784 0.01017 0.00321
H25 -0.00133 -0.00770 -0.01090
H26 -0.02925 0.11708 -0.16657
H27 -0.00313 0.01081 0.00701
Mg1 -0.00664 0.04635 0.01040
Mg2 0.00825 0.04854 0.02335
Mg3 -0.00377 0.03227 0.02997
Mg4 -0.00038 -0.04477 -0.03384
Mg5 -0.00516 -0.04603 -0.01978
Mg6 0.00644 -0.04445 -0.00468
Mg7 -0.00441 -0.02181 -0.00643
Mg8 0.02039 -0.05611 -0.02610
Mg9 0.00849 0.00385 -0.00743
K1 0.00621 -0.00516 -0.00264
Rb1 -0.00150 -0.02047 0.00744
Rb2 -0.00001 -0.01583 0.04372
Rb3 -0.00613 0.02216 -0.03964
Rb4 -0.00455 0.02911 0.01072
Au1 0.00554 -0.02976 0.01370
Au2 -0.01174 -0.01552 0.00388
Au3 -0.00438 0.01751 -0.03150
Au4 0.00700 0.02510 -0.03559

strain xz +2%
b1 4×3×4 -0.30322157 124.18724243 123.88402086
b2 4×3×4 -0.11460913 121.57052554 121.45591641
b3 4×3×4 0.37837392 132.61655406 132.99492797
stress 0.0098 0.0232 0.0076 -0.0319 0.4404 -0.0126
H1 -0.04271 -0.00009 -0.00173
H2 0.03522 -0.00933 0.00742
H3 0.02594 -0.00025 -0.00031
H4 -0.04128 -0.00131 -0.00664
H5 -0.00248 -0.04176 0.03773
H6 0.01352 0.00149 0.00086
H7 -0.03828 -0.00383 0.00926
H8 -0.01536 0.00519 -0.02105
H9 0.02299 -0.00112 -0.00184
H10 -0.01861 -0.00185 0.00502
H11 -0.01352 0.02389 -0.04182
H12 0.04435 -0.00410 0.00957
H13 -0.02733 0.00051 -0.00460
H14 0.00121 0.02149 -0.01707
H15 0.04514 0.00037 0.00572
H16 -0.02475 0.00225 -0.00458
H17 -0.01141 -0.02416 0.04424
H18 0.04669 0.00299 -0.01285
H19 0.00912 0.01153 0.00913
H20 0.01906 0.02210 0.00400
H21 0.00237 -0.00557 0.02485
H22 0.02151 -0.00592 -0.01459
H23 0.00903 -0.01869 0.01451
H24 -0.01121 0.00876 -0.01782
H25 0.02414 -0.00224 0.00024
H26 0.00816 0.02813 -0.02844
H27 -0.02331 -0.00053 0.00536
Mg1 -0.03088 0.00527 -0.01624
Mg2 -0.03144 -0.00579 0.01571
Mg3 -0.01581 0.00701 0.00273
Mg4 0.01205 -0.00479 0.00120
Mg5 0.03287 0.00561 -0.01373
Mg6 0.03228 -0.00630 0.01848
Mg7 -0.00163 -0.00174 0.00021
Mg8 -0.00927 -0.02014 0.00065
Mg9 0.00535 -0.00041 -0.00294
K1 -0.00440 -0.00378 0.00647
Rb1 -0.02344 0.00172 0.00210
Rb2 -0.01268 0.00068 0.00228
Rb3 0.01097 0.00535 0.00289
Rb4 0.00947 0.00325 0.00964
Au1 0.00477 0.00951 -0.02589
Au2 -0.05661 0.00478 -0.01659
Au3 0.00898 0.00576 0.00583
Au4 0.01122 -0.01394 0.00265

strain xz -2%
b1 4×3×4 -0.30399878 124.18724243 123.88324365
b2 4×3×4 -0.11521334 121.57052554 121.45531220
b3 4×3×4 0.37805526 132.61655406 132.99460932
stress -0.0174 -0.0295 -0.0301 0.0297 -0.4397 0.0135
H1 0.04303 0.00038 0.00062
H2 -0.03151 0.00836 -0.00713
H3 -0.02639 0.00205 -0.00232
H4 0.04055 0.00145 0.00677
H5 0.00454 0.04146 -0.03509
H6 -0.01309 -0.00178 -0.00008
H7 0.03864 0.00450 -0.00998
H8 0.01709 -0.00765 0.02188
H9 -0.02309 0.00041 0.00192
H10 0.01855 0.00064 -0.00653
H11 0.01185 -0.02288 0.04299
H12 -0.04485 0.00446 -0.00932
H13 0.02708 -0.00082 0.00409
H14 -0.00278 -0.02206 0.01668
H15 -0.04503 -0.00010 -0.00619
H16 0.02522 -0.00251 0.00301
H17 0.01280 0.02490 -0.04373
H18 -0.04612 -0.00419 0.01230
H19 -0.01031 -0.01063 -0.01442
H20 -0.02279 -0.02104 -0.00295
H21 -0.00558 0.00647 -0.02230
H22 -0.02188 0.00661 0.00942
H23 -0.00816 0.01874 -0.01626
H24 0.01307 -0.00760 0.02283
H25 -0.02341 0.00168 -0.00418
H26 -0.00776 -0.02641 0.02575
H27 0.02332 0.00015 -0.00015
Mg1 0.03073 -0.00397 0.01748
Mg2 0.03278 0.00741 -0.01589
Mg3 0.01466 -0.00477 -0.00366
Mg4 -0.01284 0.00279 0.00205
Mg5 -0.03317 -0.00634 0.01425
Mg6 -0.03241 0.00413 -0.01694
Mg7 0.00038 -0.00133 0.00046
Mg8 0.01399 0.01686 0.00205
Mg9 -0.00622 0.00458 0.00020
K1 0.00578 0.00440 -0.00645
Rb1 0.02283 -0.00108 -0.00080
Rb2 0.01099 0.00389 0.00252
Rb3 -0.01208 -0.00613 -0.00464
Rb4 -0.00932 -0.00422 -0.00636
Au1 -0.00399 -0.01034 0.02250
Au2 0.05416 -0.00032 0.01192
Au3 -0.00831 -0.00890 -0.00454
Au4 -0.01096 0.00874 -0.00175

strain xy +2%
b1 4×3×4 -0.30567404 124.18724243 123.88156839
b2 4×3×4 -0.11565883 121.57052554 121.45486670
b3 4×3×4 0.37872213 132.61655406 132.99527619
stress 0.0323 -0.0441 -0.0402 0.0301 -0.0132 0.4788
H1 0.04780 -0.00237 -0.00219
H2 0.02973 0.01599 -0.00947
H3 -0.08157 0.00482 -0.00474
H4 0.04098 -0.01073 0.00170
H5 0.00230 0.02159 -0.03759
H6 -0.08959 -0.00679 0.00545
H7 0.04116 0.00719 -0.00842
H8 0.01121 -0.00448 0.01440
H9 -0.09460 0.01165 -0.00213
H10 0.09688 0.01434 -0.00280
H11 -0.00200 -0.03529 0.02150
H12 -0.03462 0.01195 -0.00589
H13 0.08358 -0.00501 0.00364
H14 0.00554 -0.02994 0.02502
H15 -0.03803 0.00424 0.00084
H16 0.09591 -0.01769 -0.00009
H17 0.00018 0.03786 -0.02811
H18 -0.03743 -0.00951 0.00237
H19 -0.01211 0.00631 0.00534
H20 -0.10195 -0.03667 0.01513
H21 -0.01246 0.00718 -0.00075
H22 -0.01466 -0.01356 -0.00254
H23 -0.00581 0.00249 -0.02277
H24 -0.01195 -0.00578 0.00639
H25 0.00354 0.00005 0.00058
H26 -0.00937 -0.01629 0.02863
H27 -0.00922 -0.00704 0.00011
Mg1 0.01769 -0.00201 0.00999
Mg2 0.02167 0.00527 -0.01129
Mg3 0.02568 -0.00013 0.00578
Mg4 -0.03917 -0.00135 0.00009
Mg5 -0.03595 0.00338 0.00579
Mg6 -0.02905 -0.00093 -0.00496
Mg7 -0.01077 0.00976 0.00352
Mg8 0.05351 0.04157 -0.02521
Mg9 -0.02401 0.00628 -0.00748
K1 -0.00539 0.00455 -0.00638
Rb1 0.00560 0.00785 0.00226
Rb2 0.00706 0.00522 -0.00090
Rb3 0.00007 -0.00283 0.00525
Rb4 0.02061 -0.00616 0.00605
Au1 -0.01462 -0.00899 0.00361
Au2 0.08222 -0.00790 0.00761
Au3 0.00934 0.00756 0.01120
Au4 0.01211 -0.00565 -0.00854

strain xy -2%
b1 4×3×4 -0.30164571 124.18724243 123.88559672
b2 4×3×4 -0.11416555 121.57052554 121.45635998
b3 4×3×4 0.37766583 132.61655406 132.99421989
stress -0.0610 0.0176 0.0311 -0.0279 0.0131 -0.4769
H1 -0.04756 -0.00164 0.00115
H2 -0.02553 -0.01660 0.00893
H3 0.08111 0.00236 -0.00002
H4 -0.04119 0.00641 -0.00164
H5 -0.00028 -0.02255 0.04016
H6 0.09077 0.01253 -0.00502
H7 -0.04101 -0.01127 0.00712
H8 -0.01151 0.00407 -0.01024
H9 0.09357 -0.00645 0.00143
H10 -0.09789 -0.02120 0.00159
H11 0.00111 0.03543 -0.02242
H12 0.03369 -0.00761 0.00631
H13 -0.08364 -0.00078 -0.00259
H14 -0.00597 0.03040 -0.02381
H15 0.03807 -0.00011 -0.00121
H16 -0.09424 0.01200 -0.00087
H17 0.00065 -0.03826 0.02694
H18 0.03821 0.01281 -0.00246
H19 0.01230 -0.00672 -0.00511
H20 0.10474 0.03689 -0.01595
H21 0.01185 -0.00750 0.00180
H22 0.01381 0.01323 0.00294
H23 0.00635 -0.00308 0.02172
H24 0.01038 0.00656 -0.00484
H25 -0.00291 -0.00051 0.00058
H26 0.00997 0.01730 -0.03012
H27 0.01029 0.00621 0.00057
Mg1 -0.01788 0.00278 -0.00677
Mg2 -0.02030 -0.00477 0.01309
Mg3 -0.02702 0.00086 -0.00403
Mg4 0.03865 0.00133 0.00065
Mg5 0.03515 -0.00264 -0.00776
Mg6 0.02907 -0.00062 0.00377
Mg7 0.01255 -0.00958 -0.00590
Mg8 -0.05516 -0.03601 0.02110
Mg9 0.02266 -0.00232 0.00551
K1 0.00630 -0.00277 0.00615
Rb1 -0.00646 -0.00967 -0.00427
Rb2 -0.00869 -0.00622 0.00381
Rb3 -0.00100 0.00734 -0.00413
Rb4 -0.02024 0.00235 -0.00205
Au1 0.01611 0.01092 -0.00630
Au2 -0.08827 0.00780 -0.00747
Au3 -0.01056 -0.01104 -0.00999
Au4 -0.01005 0.00036 0.00969
```

A change of one cycle is a polarisation of one electron's charge times that vector over the volume. For the strain zz the phases change by -0.00078, 0.00318, 0.00141 over 2%. Multiplying by the unstrained vectors, dividing by 663.83 Å³ and by the strain, and taking 1 e/Å² as 16.022 C/m² gives 0.000, 0.041, 0.014 C/m² along x, y and z. Here and below a 3×6 matrix has the polarisation along x, y and z as rows and the strains xx, yy, zz, yz, xz and xy as columns. With the atoms held, and averaged over the symmetry, the piezoelectric tensor e in C/m² is:

```
 0.004  -0.005   0.000   0.005   0.005  -0.019
-0.014   0.031   0.041  -0.008   0.004  -0.007
-0.007  -0.002   0.014   0.029   0.002   0.005
```

Real atoms don't stay put. The strain's forces on them, Λ, shift them by Φ⁻¹Λ, where Φ is the force constants, and the Born charges turn those shifts into a polarisation. The shifts, in Å for a strain of 1, are the following for one atom of each site, along x, y and z:

| Site | xx | yy | zz | yz | xz | xy |
| --- | --- | --- | --- | --- | --- | --- |
| H1 | 0.39 0.41 -0.58 | 0.06 1.46 0.21 | 0.21 -1.26 -1.83 | -0.03 -0.63 0.50 | 0.08 0.07 0.04 | -0.02 0.04 -0.12 |
| H2 | 0.49 1.51 -0.32 | -0.80 1.55 -0.10 | -0.49 0.95 2.06 | 0.17 0.81 0.65 | -0.63 -0.48 -1.09 | 1.03 0.72 -0.85 |
| H3 | 0.24 0.02 0.56 | 0.06 -0.76 -0.82 | 0.05 -0.70 1.43 | 0.00 -0.83 -1.72 | 0.27 0.03 -0.03 | -2.19 0.03 -0.07 |
| H4 | 0.29 -0.10 -0.03 | 0.01 0.71 0.21 | 0.00 -0.95 -1.30 | -0.16 -0.43 0.21 | -0.28 -0.14 0.10 | -0.11 0.20 -0.19 |
| H5 | -2.05 -0.49 1.57 | -1.95 1.29 1.69 | -1.61 -0.20 2.83 | -0.34 0.41 -0.56 | -0.78 -0.05 0.38 | 0.14 -0.47 -0.11 |
| H6 | 0.11 -0.66 1.12 | 0.02 -1.62 -2.09 | 0.44 -0.76 1.33 | 0.10 -0.41 -1.40 | 0.45 -0.02 0.37 | -2.56 0.02 0.07 |
| H7 | 0.15 -0.14 0.04 | 0.15 0.53 0.42 | 0.35 -0.86 -1.37 | 0.05 -0.32 0.12 | -0.32 0.05 0.28 | -0.05 0.06 -0.09 |
| H8 | -0.99 -0.37 -1.50 | 1.24 1.94 -2.73 | -0.01 1.01 0.64 | -0.43 -1.17 0.17 | -1.60 -0.62 -1.55 | 0.37 0.32 0.45 |
| H9 | 0.59 -0.57 1.31 | 0.09 -1.82 -1.52 | 0.00 -0.61 1.44 | -0.07 -0.35 -1.48 | 0.58 0.03 -0.39 | -2.78 0.16 -0.21 |
| H10 | 0.50 0.86 -0.45 | 0.21 1.09 1.62 | 0.18 -0.07 -2.06 | -0.14 -0.17 0.92 | 0.49 0.03 0.65 | 1.45 0.21 0.24 |
| H11 | 0.18 -0.95 -0.29 | -0.56 -1.21 1.29 | -0.58 -0.54 0.49 | 0.18 0.68 -0.87 | -2.03 -0.34 -1.49 | 1.72 -1.82 -0.38 |
| H12 | 0.25 0.31 0.27 | 0.11 -1.00 -0.22 | 0.16 0.34 0.78 | 0.03 -0.15 -0.18 | 1.16 -0.21 0.46 | -0.71 0.26 -0.33 |
| H13 | 0.18 0.55 -0.36 | 0.11 0.83 0.78 | 0.18 0.29 -1.53 | -0.05 0.10 1.11 | 0.23 -0.13 -0.14 | 1.50 0.17 -0.05 |
| H14 | 0.11 -0.63 1.02 | 0.67 -0.11 -1.80 | -0.44 0.44 0.90 | 0.46 -0.79 0.31 | -0.37 0.01 -0.03 | 0.58 -0.59 0.04 |
| H15 | 0.31 0.26 0.46 | 0.02 -1.49 -0.28 | 0.31 0.71 0.45 | -0.06 0.07 -0.41 | 1.20 -0.06 0.33 | -0.93 0.17 -0.15 |
| H16 | 0.06 0.88 -0.78 | 0.00 1.33 1.76 | 0.12 0.01 -2.36 | 0.04 -0.11 1.30 | 0.41 -0.02 -0.24 | 1.65 -0.25 -0.02 |
| H17 | 0.57 -0.33 -0.34 | 1.10 -1.62 0.60 | 1.13 0.22 0.81 | -0.46 0.43 -0.75 | -1.85 0.60 1.64 | 2.44 1.54 0.64 |
| H18 | 0.30 0.49 0.08 | 0.05 -1.06 -0.10 | 0.10 0.46 0.56 | -0.10 -0.13 -0.18 | 1.20 0.17 -0.36 | -0.78 -0.32 0.01 |
| H19 | 0.05 0.40 0.04 | 0.08 0.14 -0.05 | 0.21 -1.66 -0.05 | 0.22 0.76 -0.39 | 0.29 1.08 0.09 | -0.65 0.87 0.05 |
| H20 | -2.61 0.30 -1.64 | -1.17 2.52 -1.65 | -0.32 0.01 -1.34 | 0.38 -0.32 0.60 | -0.81 0.37 0.19 | 0.71 -0.73 0.77 |
| H21 | 0.46 0.47 0.07 | 0.26 -0.74 0.35 | 0.47 0.66 -0.39 | -0.09 0.03 0.04 | 0.56 -0.26 0.51 | -0.26 0.22 0.09 |
| H22 | 0.13 -1.08 0.46 | -0.40 -0.31 0.05 | -0.12 -2.16 0.19 | 0.08 0.86 -0.19 | 0.34 -0.56 -0.08 | -0.77 -0.82 -0.32 |
| H23 | -1.42 -0.71 -0.24 | 0.24 -1.37 -0.05 | -0.05 0.51 -1.14 | 0.02 0.11 0.60 | 1.17 0.10 -0.49 | -1.10 -0.70 -0.11 |
| H24 | 0.25 0.55 -0.07 | -0.32 -0.73 0.48 | 0.03 1.38 -0.62 | -0.19 -0.53 0.31 | 0.31 0.63 -0.32 | -0.18 -0.54 -0.19 |
| H25 | 0.19 -0.63 0.41 | 0.08 1.37 -0.22 | 0.13 -0.33 -0.14 | -0.05 0.77 -0.14 | 0.51 -0.07 0.13 | -0.67 -0.05 -0.07 |
| H26 | 0.32 -0.25 -0.20 | -0.15 -0.59 0.23 | -0.74 0.72 -0.94 | 0.35 0.24 0.90 | 1.86 -0.11 0.19 | -1.55 0.41 0.66 |
| H27 | 0.00 -0.25 -0.27 | -0.08 -0.63 0.44 | -0.04 1.13 -0.89 | 0.14 -0.68 0.33 | 0.01 -0.08 0.11 | -0.21 -0.49 0.01 |
| Mg1 | 0.29 0.13 -0.24 | 0.09 -0.22 -0.32 | 0.07 -0.94 0.50 | 0.05 -0.50 -0.38 | 0.08 0.31 -0.21 | -1.29 -0.20 0.08 |
| Mg2 | 0.35 -0.01 0.08 | 0.03 -0.20 -0.40 | 0.24 -1.24 0.60 | -0.06 -0.55 -0.39 | 0.06 -0.27 0.26 | -1.26 0.23 -0.36 |
| Mg3 | 0.28 -0.26 0.50 | 0.07 -0.57 -0.55 | 0.21 -0.53 0.22 | -0.01 -0.18 -0.63 | 0.16 0.00 0.20 | -1.47 0.22 -0.12 |
| Mg4 | 0.29 0.48 -0.41 | 0.07 0.22 0.84 | 0.13 0.24 -1.38 | -0.03 -0.19 0.65 | 0.69 -0.01 0.05 | 0.43 -0.12 -0.04 |
| Mg5 | 0.31 0.15 0.31 | 0.11 0.04 0.53 | 0.18 0.42 -1.01 | -0.04 0.10 0.32 | 0.80 -0.09 0.13 | 0.37 0.16 0.02 |
| Mg6 | 0.22 0.26 0.22 | 0.07 0.10 0.56 | 0.20 0.36 -0.87 | -0.08 0.05 0.26 | 0.78 0.04 0.17 | 0.43 0.05 -0.24 |
| Mg7 | 0.13 0.04 -0.27 | 0.03 0.51 -0.07 | 0.11 0.19 -0.47 | 0.15 0.31 0.15 | 0.18 0.12 0.05 | -0.26 0.03 0.17 |
| Mg8 | 0.68 1.45 0.32 | -0.01 0.58 0.30 | 0.09 0.37 0.63 | 0.11 1.08 0.43 | 0.19 0.02 -0.19 | 0.27 0.54 -0.38 |
| Mg9 | 0.11 -0.89 0.39 | -0.12 0.04 0.22 | 0.06 0.25 -0.28 | -0.07 0.15 0.00 | 0.25 0.08 0.07 | -0.42 -0.55 -0.15 |
| K1 | 0.24 -0.34 -0.39 | 0.57 0.17 -0.24 | 0.14 -0.18 0.50 | -0.18 0.23 0.24 | -1.26 -0.24 -0.08 | 0.46 0.60 -0.27 |
| Rb1 | -0.27 0.16 -1.34 | 0.57 0.13 1.25 | -0.33 0.77 0.13 | -0.08 1.69 -0.29 | -1.78 -0.42 -0.06 | 0.35 0.74 0.26 |
| Rb2 | -0.60 0.39 -0.48 | 0.51 -0.98 0.47 | -0.41 -0.46 -0.12 | 0.10 0.17 -0.54 | -0.46 0.14 0.16 | 0.29 0.28 0.05 |
| Rb3 | 0.72 -0.52 0.18 | -0.36 -0.12 0.03 | 0.70 0.71 0.00 | -0.21 -0.28 0.80 | 0.11 0.15 0.19 | 1.42 0.06 -0.22 |
| Rb4 | 0.38 0.87 0.76 | -0.04 0.12 -1.43 | 0.32 -0.09 1.03 | -0.09 -1.23 -1.18 | -0.27 0.19 0.66 | 2.43 -0.02 0.92 |
| Au1 | -1.05 -0.51 1.38 | -0.41 0.24 -0.21 | -1.03 0.13 1.81 | 0.10 -0.16 -0.14 | -0.44 0.03 0.11 | 0.11 -0.52 0.04 |
| Au2 | -1.03 0.11 -0.65 | -0.73 1.62 -0.97 | -0.31 0.44 0.58 | 0.24 0.03 0.57 | -0.88 -0.17 -0.74 | 0.92 0.12 0.00 |
| Au3 | 0.31 -0.40 -0.37 | 0.62 -0.62 0.67 | 0.31 0.68 0.25 | -0.18 0.47 0.25 | -0.13 0.34 0.91 | 0.69 1.03 0.68 |
| Au4 | -0.40 -0.94 -0.32 | -0.20 -0.77 0.82 | -0.36 0.09 -0.05 | 0.22 0.58 0.07 | -0.49 -0.21 -0.94 | 0.46 -1.25 -0.22 |

They add this to e, in C/m²:

```
 0.096   0.067   0.041  -0.007  -0.073   0.115
 0.036   0.033   0.021   0.107  -0.010   0.069
-0.039   0.066   0.048   0.008   0.045   0.002
```

So the whole tensor is:

```
 0.101   0.063   0.041  -0.002  -0.068   0.097
 0.022   0.064   0.062   0.099  -0.006   0.063
-0.045   0.064   0.062   0.037   0.047   0.008
```

Its largest entry has a size of 0.10 ± 0.01 C/m². Worked out again, it changes by 0.001 with every frequency raised by 0.21%, as the tests moved the first frozen mode, with its noise added in quadrature.

The same shifts lower the elastic constants by ΛᵀΦ⁻¹Λ/V, from a mean of 81.5 GPa for C₁₁, C₂₂ and C₃₃ with the atoms held to 49.1. At zero field, in GPa, they are:

```
75.3  10.6  13.4   1.1  -0.3  -0.6
10.6  30.7  15.4  -4.0   0.4   0.1
13.4  15.4  41.4   3.7  -0.3  -0.7
 1.1  -4.0   3.7  10.7  -0.1  -0.2
-0.3   0.4  -0.3  -0.1  14.1   3.7
-0.6   0.1  -0.7  -0.2   3.7   5.5
```

The response to a stress is d = e C⁻¹, in pC/N:

```
  1.23    1.59    0.29    0.48  -11.49   25.42
 -0.20    4.00   -0.74   11.24   -4.23   14.38
 -1.13    2.82    0.40    4.53    3.49   -0.95
```

Over all directions, the largest longitudinal coefficient, the charge on two faces for a force across them, is 16.5 ± 0.6 pC/N, along (0.72, 0.69, -0.06). Worked out again, it changes by 0.57 with every frequency raised by 0.21%, as the tests moved the first frozen mode, with its noise added in quadrature; by 0.03 with the Born charges raised by the program's estimate of their error. In quadrature those give 0.57. The strained cells' mesh, cutoff and step weren't tested, and aren't in these error bars. In Kelvin's form, which doubles the shear constants, the lowest eigenvalue of the elastic constants is 8.3 GPa.

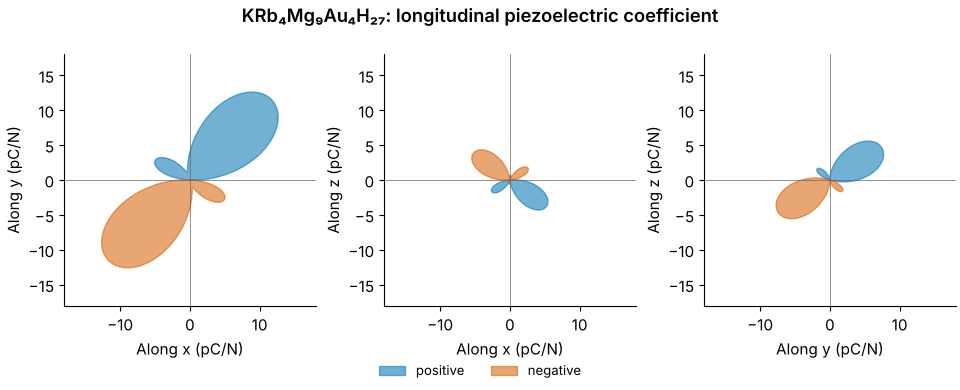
The longitudinal piezoelectric coefficient of ordering F1-2 (P1) in the three Cartesian planes. The distance from the centre is its size along that direction, and the colour its sign. A plane that looks empty has almost none.

#### Polarisation

The point group 1 is polar. A polarisation has a meaning only against a non-polar reference, and no centrosymmetric arrangement was found in this cell, so none is given.

#### Second harmonics

Third-order perturbation theory in r²SCAN gives the electrons' static second-order susceptibility, half of which is the second-harmonic tensor. In pm/V, with the harmonic's polarisation as rows and the pump's pairs xx, yy, zz, yz, xz and xy as columns, it returned the susceptibility:

```
 4.2620  -1.3247  -0.6100   1.3703   1.6684  -3.5631
-3.5631  -4.5865  -2.3792  -0.6114   1.3703  -1.3247
 1.6684  -0.6114  -1.0097  -2.3792  -0.6100   1.3703
```

Halved and averaged over the symmetry, that is:

```
 2.131  -0.662  -0.305   0.685   0.834  -1.782
-1.782  -2.293  -1.190  -0.306   0.685  -0.662
 0.834  -0.306  -0.505  -1.190  -0.305   0.685
```

The largest static second-harmonic coefficient is d₂₂ = -2.293 ± 0.003 pm/V, and the root mean square for a powder is 2.33. That error bar is the program's own estimate, and leaves out the cutoff and the relaxation's tolerance, which can matter more. These are the limits at long wavelength. The indices' dispersion, which decides whether the phases can be matched, isn't included.

These values belong to single orderings and aren't averaged. A disordered crystal that holds each ordering and its inverse equally has no net piezoelectricity, polarisation or second harmonic.

The error bars are numerical, and rounded up. They leave out the functional's own error, which is usually the larger, and all effects of temperature.

These are this log's own runs. The modes and the unstrained crystal's tensors are from those of the earlier logs, whose wall times name their builds.

```
Our DFT code, r²SCAN+rVV10, the stress and forces of a strained cell: 45 atoms (P1 at rest), 4×3×4 k-points, 500 eV, 15 s (median of 12 runs) on one NVIDIA H100 GPU
Our DFT code, r²SCAN+rVV10, the stress and forces of a strained cell: 45 atoms (P1 at rest), 4×3×4 k-points, 500 eV, 13 s (median of 12 runs) on one NVIDIA H100 GPU
```

### Limits

All values are at 0 K, for a single domain.

## Infrared spectrum and reflectivity: polymorph F1 of KRb4Mg9Au4H27

Polymorph F1 of KRb4Mg9Au4H27 has several orderings, and each that is calculated stands for those nearest to it. At 300 K, ordering F1-1 (P1) stands for 59% and ordering F1-2 (P1) stands for 33% of the polymorph. Orderings that stand for the other 8% weren't taken further.

### Ordering F1-1 (P1)

#### The lines

A vibration absorbs infrared light if it moves charge. Its dipole p is the sum over the atoms of the Born charge times the mass-weighted eigenvector over the root of the mass. The modes are from r²SCAN+rVV10 and the Born charges from r²SCAN, both in our DFT code. A line's strength, averaged over directions, is 974.88 |p|² in km/mol of cells, with p in e/√amu. For the strongest, at 1010 cm⁻¹ (A), that is 974.88 × 6.38795 = 6227.5 km/mol, and the cell holds one formula unit.

| cm⁻¹ | µm | Symmetry | Strength (km/mol per formula unit) | Share of all (%) | Share along x, y, z (%) | Kinetic energy and motion |
| --- | --- | --- | --- | --- | --- | --- |
| 29.7 | 336.9 | A | 9.37 | 0.0 | 67 0 32 | Au 60%, Rb 35% |
| 32.1 | 311.4 | A | 8.62 | 0.0 | 92 8 1 | Au 63%, Rb 24% |
| 33.8 | 295.6 | A | 4.51 | 0.0 | 7 11 83 | Au 85%; shifts AuH₂ groups |
| 39.4 | 253.8 | A | 0.131 | 0.0 | 66 23 11 | Au 72%, Rb 27%; shifts AuH₂ groups |
| 40.4 | 247.5 | A | 4.08 | 0.0 | 26 40 34 | Au 58%, Rb 33% |
| 43.0 | 232.8 | A | 3.65 | 0.0 | 0 68 32 | Au 86%; shifts AuH₂ groups |
| 45.3 | 220.7 | A | 8.61 | 0.0 | 2 89 9 | Au 70%, Rb 21%; shifts AuH₂ groups |
| 46.4 | 215.4 | A | 20.8 | 0.0 | 1 47 52 | Au 54%, Rb 38% |
| 50.3 | 198.8 | A | 6.68 | 0.0 | 33 23 44 | Au 49%, Rb 34%, Mg 15% |
| 52.1 | 192.1 | A | 4.48 | 0.0 | 7 93 0 | Au 51%, Rb 45% |
| 54.1 | 184.7 | A | 1.47 | 0.0 | 82 18 0 | Au 54%, Rb 30% |
| 56.4 | 177.5 | A | 5.54 | 0.0 | 6 93 1 | Rb 50%, Au 33% |
| 57.6 | 173.7 | A | 13.1 | 0.0 | 3 1 97 | Au 43%, Rb 40% |
| 59.2 | 169.1 | A | 1.59 | 0.0 | 59 28 13 | Rb 43%, Au 30%, Mg 23% |
| 65.5 | 152.7 | A | 2.37 | 0.0 | 0 5 95 | Rb 69% |
| 66.4 | 150.5 | A | 2.85 | 0.0 | 1 81 19 | Rb 51%, Au 25%, Mg 17% |
| 68.4 | 146.1 | A | 2.09 | 0.0 | 40 23 36 | Rb 49%, Au 29%, Mg 17% |
| 72.6 | 137.7 | A | 12.5 | 0.0 | 0 68 31 | Rb 71%, Au 23% |
| 73.8 | 135.5 | A | 43.1 | 0.1 | 98 0 2 | Rb 69%, Au 27% |
| 82.8 | 120.8 | A | 17.6 | 0.0 | 68 23 9 | Rb 75% |
| 90.4 | 110.6 | A | 13.9 | 0.0 | 59 32 9 | Rb 70%, Au 19% |
| 92.1 | 108.6 | A | 5.56 | 0.0 | 1 67 32 | Rb 81% |
| 96.4 | 103.7 | A | 28.9 | 0.0 | 2 18 80 | Rb 72%, Au 23% |
| 107.5 | 93.1 | A | 9.76 | 0.0 | 36 64 0 | K 70%, Rb 17% |
| 114.4 | 87.4 | A | 7.36 | 0.0 | 69 10 21 | K 67%, Rb 21% |
| 117.2 | 85.3 | A | 60.7 | 0.1 | 4 70 26 | K 74% |
| 140.2 | 71.3 | A | 31.4 | 0.1 | 32 35 33 | Mg 93% |
| 141.5 | 70.7 | A | 10.4 | 0.0 | 49 39 11 | Mg 89% |
| 144.2 | 69.4 | A | 8.25 | 0.0 | 1 82 16 | Mg 78% |
| 153.1 | 65.3 | A | 14.5 | 0.0 | 22 57 20 | Mg 86% |
| 161.2 | 62.0 | A | 72.8 | 0.1 | 0 55 45 | Mg 81% |
| 162.9 | 61.4 | A | 13.6 | 0.0 | 31 9 60 | Mg 92% |
| 165.0 | 60.6 | A | 6.64 | 0.0 | 3 91 6 | Mg 93% |
| 168.6 | 59.3 | A | 26.1 | 0.0 | 8 46 46 | Mg 87% |
| 169.9 | 58.9 | A | 4.61 | 0.0 | 5 68 27 | Mg 95% |
| 181.0 | 55.2 | A | 1.62 | 0.0 | 33 57 9 | Mg 92% |
| 183.3 | 54.6 | A | 6.33 | 0.0 | 2 97 2 | Mg 93% |
| 188.6 | 53.0 | A | 2.17 | 0.0 | 1 90 9 | Mg 86% |
| 195.7 | 51.1 | A | 0.0899 | 0.0 | 57 3 40 | Mg 96% |
| 198.6 | 50.3 | A | 23.1 | 0.0 | 2 85 13 | Mg 92% |
| 209.8 | 47.7 | A | 40.1 | 0.1 | 0 1 99 | Mg 90% |
| 242.8 | 41.2 | A | 252 | 0.4 | 0 0 99 | Mg 93% |
| 251.4 | 39.8 | A | 1.40 | 0.0 | 52 17 31 | Mg 97% |
| 255.0 | 39.2 | A | 7.68 | 0.0 | 1 2 98 | Mg 97% |
| 287.2 | 34.8 | A | 1.46 | 0.0 | 20 24 57 | Mg 95% |
| 314.1 | 31.8 | A | 77.1 | 0.1 | 92 8 0 | H 88%; turns AuH₂ groups |
| 322.9 | 31.0 | A | 4.26 | 0.0 | 87 8 4 | Mg 75%, H 25% |
| 327.6 | 30.5 | A | 9.60 | 0.0 | 26 69 5 | Mg 90% |
| 338.3 | 29.6 | A | 2.27 | 0.0 | 43 19 38 | Mg 94% |
| 341.2 | 29.3 | A | 9.00 | 0.0 | 0 48 52 | Mg 95% |
| 352.9 | 28.3 | A | 1.53 | 0.0 | 72 2 26 | Mg 89% |
| 353.4 | 28.3 | A | 6.99 | 0.0 | 57 17 26 | Mg 97% |
| 358.2 | 27.9 | A | 19.2 | 0.0 | 69 19 12 | H 73%, Mg 27%; turns AuH₂ groups |
| 376.8 | 26.5 | A | 70.9 | 0.1 | 26 10 63 | H 92%; turns AuH₃ groups |
| 381.8 | 26.2 | A | 21.0 | 0.0 | 38 11 51 | H 91%; turns AuH₂ groups |
| 432.5 | 23.1 | A | 175 | 0.3 | 49 31 20 | H 96%; turns AuH₃ groups |
| 469.9 | 21.3 | A | 638 | 1.1 | 0 3 97 | H 95% |
| 493.4 | 20.3 | A | 1335 | 2.2 | 1 6 93 | H 95% |
| 495.1 | 20.2 | A | 524 | 0.9 | 8 0 92 | H 95% |
| 510.3 | 19.6 | A | 61.7 | 0.1 | 30 11 59 | H 96% |
| 526.7 | 19.0 | A | 313 | 0.5 | 1 1 98 | H 97% |
| 534.7 | 18.7 | A | 503 | 0.8 | 16 17 67 | H 97% |
| 547.8 | 18.3 | A | 191 | 0.3 | 1 22 77 | H 98% |
| 552.7 | 18.1 | A | 20.4 | 0.0 | 91 3 6 | H 98%; turns AuH₂ groups |
| 565.4 | 17.7 | A | 79.3 | 0.1 | 25 68 8 | H 98% |
| 574.7 | 17.4 | A | 356 | 0.6 | 0 13 87 | H 98% |
| 588.1 | 17.0 | A | 932 | 1.6 | 0 6 94 | H 98% |
| 602.9 | 16.6 | A | 318 | 0.5 | 0 56 44 | H 97%; bends AuH₃ groups |
| 637.5 | 15.7 | A | 302 | 0.5 | 27 49 25 | H 98% |
| 663.3 | 15.1 | A | 1020 | 1.7 | 12 35 54 | H 98% |
| 679.5 | 14.7 | A | 238 | 0.4 | 19 32 50 | H 98% |
| 685.2 | 14.6 | A | 3674 | 6.2 | 1 52 47 | H 97% |
| 744.0 | 13.4 | A | 2921 | 4.9 | 5 56 38 | H 98% |
| 755.9 | 13.2 | A | 405 | 0.7 | 1 92 7 | H 98%; bends AuH₃ groups |
| 775.5 | 12.9 | A | 4232 | 7.1 | 99 1 0 | H 97%; stretches Mg–H |
| 787.6 | 12.7 | A | 1309 | 2.2 | 87 3 10 | H 97%; stretches Mg–H |
| 796.5 | 12.6 | A | 43.2 | 0.1 | 95 4 1 | H 99%; bends AuH₃ groups |
| 799.9 | 12.5 | A | 167 | 0.3 | 66 2 32 | H 99% |
| 815.2 | 12.3 | A | 216 | 0.4 | 94 3 3 | H 99%; turns AuH₂ groups |
| 821.0 | 12.2 | A | 1207 | 2.0 | 99 0 0 | H 99%; turns AuH₂ groups |
| 825.3 | 12.1 | A | 682 | 1.1 | 95 4 2 | H 99%; stretches Mg–H |
| 851.4 | 11.7 | A | 927 | 1.6 | 95 0 5 | H 99%; stretches Mg–H |
| 871.5 | 11.5 | A | 4083 | 6.8 | 0 4 96 | H 97%; stretches Mg–H |
| 897.2 | 11.1 | A | 1733 | 2.9 | 15 5 80 | H 98%; stretches Mg–H |
| 900.5 | 11.1 | A | 1646 | 2.8 | 24 9 67 | H 98%; stretches Mg–H |
| 911.7 | 11.0 | A | 148 | 0.2 | 7 9 83 | H 99%; stretches Mg–H |
| 915.9 | 10.9 | A | 1940 | 3.3 | 99 0 1 | H 98%; stretches Mg–H |
| 931.1 | 10.7 | A | 121 | 0.2 | 54 5 41 | H 99%; stretches Mg–H |
| 932.4 | 10.7 | A | 543 | 0.9 | 39 36 26 | H 99%; stretches Mg–H |
| 938.0 | 10.7 | A | 331 | 0.6 | 8 83 9 | H 98%; stretches Mg–H |
| 949.7 | 10.5 | A | 1380 | 2.3 | 97 3 0 | H 98%; stretches Mg–H |
| 967.3 | 10.3 | A | 249 | 0.4 | 53 35 12 | H 98%; stretches Mg–H |
| 975.5 | 10.3 | A | 1068 | 1.8 | 81 15 4 | H 98%; stretches Mg–H |
| 982.4 | 10.2 | A | 880 | 1.5 | 15 82 3 | H 98%; stretches Mg–H |
| 988.3 | 10.1 | A | 340 | 0.6 | 34 65 0 | H 99%; stretches Mg–H |
| 1010.3 | 9.9 | A | 6227 | 10.4 | 0 100 0 | H 95%; stretches Mg–H |
| 1022.3 | 9.8 | A | 1020 | 1.7 | 80 20 0 | H 98%; stretches Mg–H |
| 1059.1 | 9.4 | A | 1927 | 3.2 | 95 5 1 | H 97%; stretches Mg–H |
| 1061.1 | 9.4 | A | 944 | 1.6 | 98 2 0 | H 98%; stretches Mg–H |
| 1084.2 | 9.2 | A | 338 | 0.6 | 97 1 2 | H 98%; stretches Mg–H |
| 1094.3 | 9.1 | A | 318 | 0.5 | 0 94 6 | H 99%; stretches Mg–H |
| 1096.6 | 9.1 | A | 128 | 0.2 | 1 35 65 | H 100%; stretches Mg–H |
| 1106.8 | 9.0 | A | 721 | 1.2 | 7 15 78 | H 99%; stretches Mg–H |
| 1111.9 | 9.0 | A | 98.9 | 0.2 | 2 96 2 | H 99%; stretches Mg–H |
| 1113.5 | 9.0 | A | 107 | 0.2 | 2 14 85 | H 99%; stretches Mg–H |
| 1117.7 | 8.9 | A | 83.6 | 0.1 | 12 0 88 | H 99%; stretches Mg–H |
| 1119.4 | 8.9 | A | 227 | 0.4 | 54 43 3 | H 99%; stretches Mg–H |
| 1137.4 | 8.8 | A | 98.5 | 0.2 | 2 26 72 | H 99%; stretches Mg–H |
| 1154.1 | 8.7 | A | 744 | 1.2 | 4 3 94 | H 99%; stretches Mg–H |
| 1165.3 | 8.6 | A | 732 | 1.2 | 1 10 88 | H 99%; stretches Mg–H |
| 1186.3 | 8.4 | A | 31.6 | 0.1 | 48 49 3 | H 99%; stretches Mg–H |
| 1199.8 | 8.3 | A | 13.8 | 0.0 | 12 10 79 | H 99%; stretches Mg–H |
| 1201.5 | 8.3 | A | 14.5 | 0.0 | 24 45 31 | H 99%; stretches Mg–H |
| 1207.9 | 8.3 | A | 330 | 0.6 | 28 27 45 | H 99%; stretches Mg–H |
| 1218.8 | 8.2 | A | 54.5 | 0.1 | 1 39 60 | H 99%; stretches Mg–H |
| 1250.7 | 8.0 | A | 22.3 | 0.0 | 5 93 2 | H 99%; stretches Mg–H |
| 1263.0 | 7.9 | A | 16.4 | 0.0 | 4 84 12 | H 99%; stretches Mg–H |
| 1282.8 | 7.8 | A | 325 | 0.5 | 0 1 99 | H 99%; stretches Mg–H |
| 1302.8 | 7.7 | A | 65.3 | 0.1 | 11 4 85 | H 99%; stretches Mg–H |
| 1329.8 | 7.5 | A | 91.1 | 0.2 | 40 1 59 | H 99%; stretches Mg–H |
| 1360.1 | 7.4 | A | 1213 | 2.0 | 2 67 30 | H 100%; stretches Mg–H |
| 1375.3 | 7.3 | A | 20.0 | 0.0 | 6 59 35 | H 100%; stretches Mg–H |
| 1399.8 | 7.1 | A | 361 | 0.6 | 1 90 9 | H 100%; stretches Mg–H |
| 1428.7 | 7.0 | A | 4.92 | 0.0 | 0 99 1 | H 99%; stretches Mg–H |
| 1644.8 | 6.1 | A | 1449 | 2.4 | 98 2 0 | H 99%; stretches Au–H out of phase |
| 1798.1 | 5.6 | A | 844 | 1.4 | 1 45 54 | H 99%; stretches Au–H out of phase |
| 1805.7 | 5.5 | A | 1811 | 3.0 | 1 54 45 | H 99%; stretches Au–H out of phase |
| 1817.2 | 5.5 | A | 854 | 1.4 | 0 39 61 | H 99%; stretches Au–H out of phase |
| 1907.1 | 5.2 | A | 58.7 | 0.1 | 100 0 0 | H 100%; stretches Au–H |
| 2089.1 | 4.8 | A | 9.58 | 0.0 | 46 0 54 | H 100%; stretches Au–H symmetrically |
| 2091.3 | 4.8 | A | 6.13 | 0.0 | 5 93 2 | H 100%; stretches Au–H symmetrically |
| 2102.4 | 4.8 | A | 5.67 | 0.0 | 65 27 7 | H 100%; stretches Au–H symmetrically |

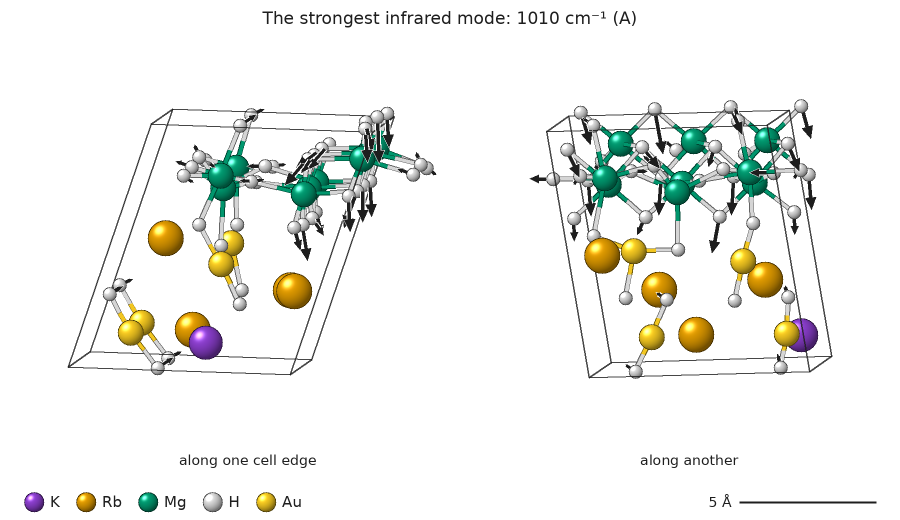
The strongest infrared mode of ordering F1-1 (P1), at 1010 cm⁻¹ (A). Its kinetic energy and motion: H 95%; stretches Mg–H. The arrows give the atoms' displacements, much enlarged and seen along two edges of the cell. Those under 15% of the largest are left out.

#### The spectrum

A line's oscillator tensor is S(αβ) = 4π(e²/4πε₀) p(α) p(β)/V, with e²/4πε₀ = 14.400 eV Å and V = 664.97 Å³, times 521.47² to put it in cm⁻². With ε∞, from the permittivity's run, in the last row:

| cm⁻¹ | S xx | yy | zz | yz | xz | xy |
| --- | --- | --- | --- | --- | --- | --- |
| 29.7 | 480 | 3 | 229 | 25 | 331 | 36 |
| 32.1 | 601 | 49 | 4 | 14 | 48 | 172 |
| 33.8 | 22 | 37 | 283 | -103 | 79 | -29 |
| 39.4 | 7 | 2 | 1 | 2 | -3 | -4 |
| 40.4 | 81 | 124 | 104 | -114 | 92 | -100 |
| 43.0 | 0 | 188 | 89 | 129 | -7 | -10 |
| 45.3 | 12 | 580 | 62 | -189 | -27 | 84 |
| 46.4 | 18 | 737 | 820 | 777 | -122 | -116 |
| 50.3 | 166 | 118 | 223 | 162 | 192 | 140 |
| 52.1 | 23 | 316 | 1 | -13 | 4 | -85 |
| 54.1 | 91 | 20 | 0 | 3 | -6 | -43 |
| 56.4 | 26 | 389 | 6 | 47 | -12 | -100 |
| 57.6 | 26 | 8 | 964 | 86 | -157 | -14 |
| 59.2 | 72 | 34 | 15 | 23 | 33 | 49 |
| 65.5 | 0 | 9 | 171 | -40 | 4 | -1 |
| 66.4 | 1 | 175 | 40 | 84 | 7 | 15 |
| 68.4 | 64 | 36 | 58 | 46 | -61 | -48 |
| 72.6 | 4 | 651 | 296 | -439 | 36 | -53 |
| 73.8 | 3188 | 2 | 78 | -14 | -499 | 89 |
| 82.8 | 912 | 313 | 114 | -189 | -323 | 534 |
| 90.4 | 624 | 336 | 98 | -182 | 247 | -458 |
| 92.1 | 6 | 283 | 133 | 194 | 28 | 40 |
| 96.4 | 35 | 396 | 1763 | 836 | -250 | -119 |
| 107.5 | 268 | 471 | 2 | -32 | -24 | 355 |
| 114.4 | 385 | 54 | 120 | 81 | -214 | -145 |
| 117.2 | 201 | 3211 | 1193 | -1958 | 490 | -804 |
| 140.2 | 752 | 838 | 795 | -816 | 773 | -794 |
| 141.5 | 392 | 312 | 88 | -166 | -186 | 350 |
| 144.2 | 7 | 515 | 103 | 231 | -28 | -62 |
| 153.1 | 245 | 633 | 224 | 376 | 234 | 393 |
| 161.2 | 0 | 3022 | 2505 | 2752 | 2 | 2 |
| 162.9 | 315 | 97 | 616 | 245 | -441 | -175 |
| 165.0 | 17 | 457 | 30 | 117 | -22 | -88 |
| 168.6 | 163 | 905 | 911 | 908 | -385 | -384 |
| 169.9 | 17 | 237 | 96 | 151 | -41 | -64 |
| 181.0 | 41 | 71 | 11 | -28 | -22 | 54 |
| 183.3 | 7 | 464 | 9 | -66 | 8 | -58 |
| 188.6 | 2 | 148 | 15 | 48 | 5 | 16 |
| 195.7 | 4 | 0 | 3 | -1 | -3 | 1 |
| 198.6 | 34 | 1496 | 222 | -576 | 87 | -226 |
| 209.8 | 12 | 20 | 3012 | -243 | -187 | 15 |
| 242.8 | 24 | 86 | 19045 | -1283 | 675 | -45 |
| 251.4 | 55 | 18 | 33 | -24 | 43 | -32 |
| 255.0 | 3 | 11 | 569 | 79 | 41 | 6 |
| 287.2 | 22 | 26 | 63 | 41 | 37 | 24 |
| 314.1 | 5406 | 443 | 0 | -14 | -49 | 1547 |
| 322.9 | 282 | 27 | 14 | 19 | -62 | -88 |
| 327.6 | 190 | 500 | 39 | 140 | 86 | 308 |
| 338.3 | 74 | 34 | 65 | -47 | 69 | -50 |
| 341.2 | 3 | 325 | 355 | -340 | -32 | 31 |
| 352.9 | 84 | 3 | 30 | 9 | 50 | 15 |
| 353.4 | 304 | 89 | 137 | -110 | 204 | -164 |
| 358.2 | 1003 | 274 | 178 | 221 | 423 | 524 |
| 376.8 | 1419 | 565 | 3400 | 1386 | -2197 | -895 |
| 381.8 | 605 | 178 | 811 | -379 | 700 | -328 |
| 432.5 | 6493 | 4143 | 2633 | -3302 | 4135 | -5186 |
| 469.9 | 47 | 1613 | 46747 | -8682 | 1487 | -276 |
| 493.4 | 551 | 6055 | 94743 | -23951 | -7227 | 1827 |
| 495.1 | 3148 | 9 | 36614 | 584 | -10735 | -171 |
| 510.3 | 1419 | 518 | 2749 | -1194 | -1975 | 858 |
| 526.7 | 258 | 323 | 23166 | -2737 | 2444 | -289 |
| 534.7 | 6253 | 6350 | 25600 | -12750 | 12652 | -6301 |
| 547.8 | 191 | 3167 | 11164 | 5946 | 1460 | 778 |
| 552.7 | 1415 | 41 | 97 | 63 | -370 | -240 |
| 565.4 | 1479 | 4077 | 463 | 1373 | -827 | -2455 |
| 574.7 | 62 | 3412 | 23546 | -8963 | 1203 | -458 |
| 588.1 | 56 | 4016 | 66697 | -16367 | -1939 | 476 |
| 602.9 | 70 | 13513 | 10553 | -11942 | -857 | 970 |
| 637.5 | 6141 | 11154 | 5624 | -7920 | -5877 | 8276 |
| 663.3 | 8993 | 26774 | 41636 | -33388 | 19350 | -15517 |
| 679.5 | 3375 | 5708 | 9015 | -7173 | 5516 | -4389 |
| 685.2 | 1782 | 145179 | 131891 | -138376 | 15332 | -16086 |
| 744.0 | 12167 | 125264 | 84300 | -102761 | -32026 | 39039 |
| 755.9 | 271 | 28258 | 2217 | -7915 | 775 | -2765 |
| 775.5 | 317196 | 3824 | 198 | 870 | -7921 | -34830 |
| 787.6 | 86466 | 3420 | 9500 | 5700 | 28661 | 17196 |
| 796.5 | 3108 | 141 | 27 | 62 | -292 | -662 |
| 799.9 | 8411 | 211 | 4038 | -923 | -5828 | 1333 |
| 815.2 | 15422 | 485 | 503 | -494 | 2784 | -2735 |
| 821.0 | 91127 | 278 | 195 | -233 | -4211 | 5032 |
| 825.3 | 49057 | 1890 | 853 | 1270 | -6470 | -9629 |
| 851.4 | 66635 | 310 | 3431 | 1032 | -15120 | -4546 |
| 871.5 | 274 | 11246 | 298394 | 57928 | 9043 | 1756 |
| 897.2 | 19119 | 7140 | 105261 | 27414 | 44861 | 11684 |
| 900.5 | 30483 | 11079 | 83356 | 30389 | -50408 | -18377 |
| 911.7 | 826 | 1044 | 9345 | 3124 | 2779 | 929 |
| 915.9 | 145640 | 436 | 1200 | -723 | 13217 | -7968 |
| 931.1 | 4947 | 494 | 3766 | 1364 | -4316 | -1563 |
| 932.4 | 16046 | 14671 | 10529 | -12429 | 12998 | -15343 |
| 938.0 | 1900 | 20955 | 2262 | 6884 | -2073 | -6310 |
| 949.7 | 101144 | 3348 | 289 | 984 | -5409 | -18401 |
| 967.3 | 10025 | 6618 | 2284 | -3888 | -4785 | 8145 |
| 975.5 | 65716 | 11862 | 3454 | 6401 | -15066 | -27920 |
| 982.4 | 9757 | 54849 | 2191 | 10963 | 4624 | 23133 |
| 988.3 | 8795 | 16888 | 104 | -1327 | -958 | 12187 |
| 1010.3 | 1348 | 470752 | 598 | -16777 | -898 | 25186 |
| 1022.3 | 62052 | 15245 | 137 | -1447 | 2919 | -30757 |
| 1059.1 | 138522 | 6990 | 732 | -2262 | -10069 | 31117 |
| 1061.1 | 70327 | 1212 | 106 | -358 | -2727 | 9233 |
| 1084.2 | 25013 | 198 | 468 | 304 | -3420 | -2226 |
| 1094.3 | 40 | 22792 | 1340 | 5527 | 231 | 951 |
| 1096.6 | 58 | 3381 | 6256 | -4599 | 601 | -441 |
| 1106.8 | 3582 | 8179 | 42942 | 18741 | 12403 | 5413 |
| 1111.9 | 150 | 7218 | 142 | 1013 | -146 | -1042 |
| 1113.5 | 144 | 1114 | 6901 | -2772 | 997 | -401 |
| 1117.7 | 748 | 12 | 5587 | 264 | 2044 | 97 |
| 1119.4 | 9231 | 7372 | 590 | -2085 | -2333 | 8249 |
| 1137.4 | 146 | 1955 | 5380 | 3243 | -886 | -534 |
| 1154.1 | 2124 | 1528 | 52827 | 8984 | -10593 | -1802 |
| 1165.3 | 724 | 5819 | 49039 | 16893 | 5961 | 2053 |
| 1186.3 | 1154 | 1177 | 67 | 280 | 277 | 1165 |
| 1199.8 | 122 | 102 | 821 | -290 | 316 | -112 |
| 1201.5 | 267 | 495 | 336 | 408 | 300 | 364 |
| 1207.9 | 7027 | 6766 | 11272 | 8733 | 8900 | 6895 |
| 1218.8 | 25 | 1614 | 2497 | 2007 | -248 | -199 |
| 1250.7 | 83 | 1567 | 41 | 254 | -59 | -361 |
| 1263.0 | 44 | 1053 | 150 | 398 | 82 | 216 |
| 1282.8 | 119 | 211 | 24360 | -2265 | -1704 | 158 |
| 1302.8 | 569 | 176 | 4211 | 862 | 1548 | 317 |
| 1329.8 | 2774 | 65 | 4075 | 516 | -3362 | -425 |
| 1360.1 | 2231 | 61951 | 27866 | 41549 | 7884 | 11756 |
| 1375.3 | 88 | 891 | 536 | -691 | 217 | -280 |
| 1399.8 | 294 | 24548 | 2557 | 7923 | 867 | 2685 |
| 1428.7 | 1 | 369 | 4 | 38 | 2 | 16 |
| 1644.8 | 107985 | 1952 | 27 | 231 | -1720 | -14520 |
| 1798.1 | 864 | 28737 | 34471 | 31474 | -5457 | -4983 |
| 1805.7 | 836 | 74272 | 62358 | 68054 | 7221 | 7881 |
| 1817.2 | 37 | 25016 | 39761 | 31538 | 1212 | 961 |
| 1907.1 | 4449 | 0 | 8 | -2 | 190 | -37 |
| 2089.1 | 337 | 0 | 389 | 7 | -362 | -6 |
| 2091.3 | 22 | 435 | 9 | 62 | 14 | 97 |
| 2102.4 | 281 | 118 | 31 | -61 | 93 | -182 |
| ε∞ | 3.578 | 3.496 | 3.339 | 0.007 | 0.011 | -0.021 |

Each line is a damped oscillator, which adds S/(ω₀² − ω² − iγω) to ε∞. A harmonic calculation gives no γ, so for drawing and tabulating the curves it is set to 3 cm⁻¹ plus 2% of ω₀, which is a setting and not a result. The peaks' heights rest on that, and their areas don't. With the complex index N = √ε, the reflectivity at normal incidence is |(N − 1)/(N + 1)|² and the absorption coefficient is 4πω Im N, with ω in cm⁻¹. Where a line is strong enough for its longitudinal frequency to lie well above it compared with the damping, the real part of the permittivity along its polarisation is negative over much of the range between the two, so light of that polarisation is strongly reflected there (a reststrahlen band), with a peak reflectivity that depends on the assumed damping. The permittivity has off-diagonal entries, which mix the polarisations, so these curves from its diagonal are approximate.

| cm⁻¹ | ε xx (real, imaginary) | ε yy (real, imaginary) | ε zz (real, imaginary) | Reflectivity along x, y, z (%) | Mean absorption (cm⁻¹) |
| --- | --- | --- | --- | --- | --- |
| 25 | 10.12, 0.95 | 7.96, 0.16 | 9.85, 0.46 | 27.3 22.7 26.7 | 26.2 |
| 50 | 6.88, 1.23 | 4.81, 3.08 | 6.34, 2.61 | 20.5 18.8 20.9 | 296 |
| 75 | 2.44, 7.75 | 4.75, 1.21 | 6.07, 0.87 | 33.0 14.6 18.2 | 671 |
| 100 | 4.63, 0.32 | 5.60, 0.66 | 5.09, 1.34 | 13.4 16.7 15.8 | 212 |
| 125 | 5.12, 0.18 | 4.11, 0.70 | 6.27, 0.35 | 15.0 11.9 18.5 | 147 |
| 150 | 5.13, 0.31 | 5.56, 0.91 | 7.30, 0.54 | 15.1 16.7 21.2 | 227 |
| 175 | 5.21, 0.10 | 3.81, 0.57 | 5.89, 0.46 | 15.3 10.7 17.4 | 194 |
| 200 | 5.47, 0.06 | 4.10, 1.02 | 7.52, 0.53 | 16.1 12.3 21.7 | 300 |
| 225 | 5.64, 0.03 | 4.72, 0.06 | 7.99, 0.63 | 16.6 13.7 22.9 | 124 |
| 250 | 5.79, 0.06 | 4.96, 0.06 | 2.31, 2.48 | 17.0 14.5 13.1 | 797 |
| 275 | 5.97, 0.06 | 5.15, 0.04 | 5.42, 0.23 | 17.6 15.1 16.0 | 78.5 |
| 300 | 6.43, 0.22 | 5.33, 0.05 | 6.25, 0.13 | 18.9 15.6 18.4 | 102 |
| 325 | 5.31, 0.45 | 5.42, 0.20 | 6.83, 0.15 | 15.7 15.9 19.9 | 231 |
| 350 | 5.97, 0.25 | 5.45, 0.12 | 7.33, 0.24 | 17.6 16.0 21.2 | 175 |
| 375 | 6.04, 0.47 | 5.61, 0.20 | 8.03, 1.02 | 17.8 16.5 23.1 | 499 |
| 400 | 6.04, 0.12 | 5.74, 0.09 | 8.23, 0.31 | 17.8 16.9 23.3 | 164 |
| 425 | 6.68, 0.55 | 6.20, 0.38 | 9.71, 0.64 | 19.6 18.3 26.5 | 510 |
| 450 | 5.89, 0.20 | 5.83, 0.19 | 12.00, 1.35 | 17.3 17.2 30.7 | 520 |
| 475 | 6.39, 0.16 | 6.14, 0.37 | 9.84, 7.16 | 18.8 18.1 33.0 | 2359 |
| 500 | 6.32, 0.53 | 5.83, 0.64 | -3.09, 11.86 | 18.7 17.3 51.2 | 6300 |
| 525 | 6.81, 0.49 | 6.72, 0.56 | 5.20, 5.65 | 20.0 19.8 26.2 | 2891 |
| 550 | 6.47, 0.47 | 6.39, 0.83 | 3.19, 3.15 | 19.0 19.0 16.6 | 2443 |
| 575 | 6.72, 0.25 | 6.75, 1.03 | 6.71, 5.35 | 19.7 20.1 26.8 | 2923 |
| 600 | 7.27, 0.21 | 7.26, 1.79 | 1.10, 3.83 | 21.1 21.9 22.0 | 3947 |
| 625 | 7.97, 0.41 | 7.79, 0.97 | 4.35, 1.24 | 22.8 22.6 13.5 | 1413 |
| 650 | 8.23, 0.68 | 9.19, 1.90 | 7.38, 2.25 | 23.4 26.0 22.7 | 2284 |
| 675 | 8.47, 0.95 | 11.24, 6.61 | 8.19, 6.86 | 24.1 33.7 31.1 | 6296 |
| 700 | 9.53, 0.71 | 0.86, 3.76 | -0.91, 3.53 | 26.2 22.5 33.0 | 8347 |
| 725 | 11.80, 1.26 | 6.28, 2.56 | 3.98, 1.96 | 30.3 20.7 14.0 | 3531 |
| 750 | 15.43, 3.92 | -0.02, 8.29 | 0.32, 4.98 | 36.2 39.1 29.5 | 12761 |
| 775 | 12.13, 24.92 | 0.82, 1.68 | 2.84, 1.24 | 52.6 10.6 8.6 | 12582 |
| 800 | 0.24, 7.64 | 2.50, 0.69 | 4.15, 1.27 | 37.1 5.9 12.9 | 8207 |
| 825 | -0.16, 10.35 | 3.62, 0.56 | 6.37, 1.34 | 43.1 10.0 19.3 | 9339 |
| 850 | 1.19, 5.86 | 4.58, 0.51 | 10.54, 3.93 | 29.6 13.4 30.0 | 8054 |
| 875 | 3.02, 2.35 | 5.10, 1.09 | 0.86, 16.83 | 13.2 15.6 50.0 | 13574 |
| 900 | 6.00, 5.90 | 5.67, 1.59 | -3.68, 11.93 | 27.4 17.8 52.5 | 16102 |
| 925 | 0.44, 6.84 | 6.84, 1.77 | -3.78, 2.83 | 34.6 20.9 61.3 | 16229 |
| 950 | 0.96, 7.00 | 7.04, 2.19 | -1.72, 1.12 | 33.6 21.9 57.8 | 14035 |
| 975 | 0.16, 5.37 | 9.96, 5.05 | -0.31, 0.80 | 31.4 30.3 28.1 | 12887 |
| 1000 | 0.79, 2.32 | 11.30, 12.79 | 0.49, 0.42 | 15.1 41.2 4.4 | 12099 |
| 1025 | 1.67, 3.91 | -7.71, 8.68 | 1.22, 0.32 | 20.8 63.7 0.7 | 18841 |
| 1050 | 3.76, 5.77 | -2.76, 2.14 | 1.88, 0.34 | 26.2 57.6 2.8 | 13819 |
| 1075 | -3.01, 4.13 | -0.49, 1.26 | 2.61, 0.56 | 49.8 28.3 6.1 | 14163 |
| 1100 | -1.55, 1.45 | 0.11, 1.73 | 3.10, 1.93 | 48.9 17.5 11.7 | 12832 |
| 1125 | -0.58, 0.86 | 0.15, 0.94 | 1.96, 1.48 | 36.2 13.7 7.5 | 9576 |
| 1150 | 0.24, 0.44 | 0.89, 0.51 | 2.56, 2.66 | 10.4 1.7 14.1 | 6639 |
| 1175 | 0.77, 0.31 | 1.25, 0.41 | 0.20, 1.76 | 1.1 1.1 16.5 | 6107 |
| 1200 | 1.15, 0.36 | 1.65, 0.40 | 1.07, 0.78 | 0.8 2.1 3.0 | 3374 |
| 1225 | 1.27, 0.22 | 1.75, 0.28 | 1.26, 0.46 | 0.6 2.2 1.3 | 2059 |
| 1250 | 1.56, 0.13 | 2.05, 0.22 | 1.77, 0.31 | 1.3 3.3 2.3 | 1261 |
| 1275 | 1.79, 0.10 | 2.27, 0.17 | 2.11, 0.68 | 2.1 4.1 4.5 | 1740 |
| 1300 | 1.97, 0.11 | 2.55, 0.19 | 1.74, 0.52 | 2.9 5.3 2.7 | 1586 |
| 1325 | 2.11, 0.14 | 2.90, 0.32 | 2.02, 0.37 | 3.5 6.9 3.4 | 1511 |
| 1350 | 2.20, 0.12 | 3.22, 1.16 | 2.22, 0.61 | 3.8 9.6 4.6 | 3164 |
| 1375 | 2.27, 0.09 | 1.95, 0.98 | 1.73, 0.44 | 4.1 5.1 2.5 | 3105 |
| 1400 | 2.39, 0.06 | 2.02, 0.80 | 1.94, 0.20 | 4.6 4.6 2.8 | 2167 |
| 1425 | 2.49, 0.05 | 2.02, 0.28 | 2.09, 0.10 | 5.0 3.2 3.4 | 875 |
| 1450 | 2.59, 0.05 | 2.27, 0.13 | 2.23, 0.06 | 5.5 4.1 3.9 | 474 |
| 1475 | 2.68, 0.05 | 2.43, 0.08 | 2.33, 0.05 | 5.9 4.8 4.4 | 350 |
| 1500 | 2.78, 0.05 | 2.55, 0.06 | 2.42, 0.04 | 6.3 5.3 4.7 | 303 |
| 1525 | 2.88, 0.06 | 2.65, 0.05 | 2.50, 0.04 | 6.7 5.7 5.1 | 293 |
| 1550 | 3.00, 0.08 | 2.73, 0.04 | 2.57, 0.04 | 7.2 6.1 5.4 | 318 |
| 1575 | 3.15, 0.13 | 2.81, 0.04 | 2.63, 0.03 | 7.8 6.4 5.6 | 402 |
| 1600 | 3.38, 0.27 | 2.88, 0.04 | 2.70, 0.04 | 8.8 6.7 5.9 | 657 |
| 1625 | 3.70, 0.85 | 2.96, 0.06 | 2.76, 0.04 | 10.7 7.0 6.2 | 1684 |
| 1650 | 2.33, 1.70 | 3.00, 0.08 | 2.83, 0.05 | 9.2 7.2 6.5 | 3879 |
| 1675 | 2.06, 0.49 | 3.07, 0.06 | 2.91, 0.06 | 3.8 7.5 6.8 | 1431 |
| 1700 | 2.36, 0.19 | 3.17, 0.08 | 3.00, 0.08 | 4.5 7.9 7.2 | 749 |
| 1725 | 2.53, 0.10 | 3.29, 0.12 | 3.12, 0.12 | 5.2 8.4 7.7 | 701 |
| 1750 | 2.65, 0.07 | 3.47, 0.21 | 3.31, 0.22 | 5.7 9.1 8.5 | 1018 |
| 1775 | 2.74, 0.05 | 3.75, 0.55 | 3.59, 0.57 | 6.1 10.4 9.9 | 2294 |
| 1800 | 2.79, 0.06 | 3.37, 1.59 | 3.22, 1.63 | 6.3 11.3 11.0 | 6639 |
| 1825 | 2.83, 0.04 | 2.14, 0.98 | 1.91, 1.10 | 6.5 5.6 5.5 | 5529 |
| 1850 | 2.88, 0.03 | 2.32, 0.32 | 2.07, 0.36 | 6.7 4.5 3.5 | 1855 |
| 1875 | 2.93, 0.04 | 2.54, 0.15 | 2.30, 0.16 | 6.9 5.3 4.3 | 861 |
| 1900 | 2.95, 0.07 | 2.67, 0.08 | 2.45, 0.09 | 7.0 5.8 4.9 | 594 |
| 1925 | 2.94, 0.05 | 2.76, 0.06 | 2.54, 0.06 | 6.9 6.2 5.3 | 396 |
| 1950 | 2.97, 0.02 | 2.83, 0.04 | 2.61, 0.04 | 7.0 6.5 5.6 | 262 |
| 1975 | 3.00, 0.02 | 2.88, 0.03 | 2.67, 0.03 | 7.2 6.7 5.8 | 198 |
| 2000 | 3.02, 0.01 | 2.92, 0.02 | 2.71, 0.03 | 7.3 6.8 6.0 | 160 |
| 2025 | 3.05, 0.01 | 2.95, 0.02 | 2.74, 0.02 | 7.4 7.0 6.1 | 136 |
| 2050 | 3.07, 0.01 | 2.98, 0.02 | 2.77, 0.02 | 7.5 7.1 6.2 | 123 |
| 2075 | 3.09, 0.01 | 3.01, 0.02 | 2.80, 0.02 | 7.5 7.2 6.4 | 126 |
| 2100 | 3.10, 0.01 | 3.03, 0.02 | 2.82, 0.02 | 7.6 7.3 6.4 | 127 |
| 2125 | 3.12, 0.01 | 3.04, 0.01 | 2.84, 0.01 | 7.7 7.4 6.5 | 95.2 |
| 2150 | 3.13, 0.01 | 3.06, 0.01 | 2.86, 0.01 | 7.7 7.4 6.6 | 79.1 |
| 2175 | 3.15, 0.01 | 3.08, 0.01 | 2.88, 0.01 | 7.8 7.5 6.7 | 70.2 |
| 2200 | 3.16, 0.01 | 3.10, 0.01 | 2.90, 0.01 | 7.8 7.6 6.8 | 63.9 |
| 2225 | 3.17, 0.01 | 3.11, 0.01 | 2.91, 0.01 | 7.9 7.6 6.8 | 59.0 |
| 2250 | 3.18, 0.01 | 3.12, 0.01 | 2.93, 0.01 | 7.9 7.7 6.9 | 54.9 |
| 2275 | 3.20, 0.01 | 3.14, 0.01 | 2.94, 0.01 | 8.0 7.7 6.9 | 51.4 |
| 2300 | 3.21, 0.01 | 3.15, 0.01 | 2.95, 0.01 | 8.0 7.8 7.0 | 48.4 |
| 2325 | 3.22, 0.00 | 3.16, 0.01 | 2.96, 0.01 | 8.1 7.8 7.0 | 45.7 |
| 2350 | 3.23, 0.00 | 3.17, 0.01 | 2.97, 0.01 | 8.1 7.9 7.1 | 43.3 |
| 2375 | 3.24, 0.00 | 3.18, 0.01 | 2.98, 0.01 | 8.1 7.9 7.1 | 41.1 |
| 2400 | 3.25, 0.00 | 3.19, 0.00 | 2.99, 0.00 | 8.2 8.0 7.2 | 39.2 |
| 2425 | 3.25, 0.00 | 3.20, 0.00 | 3.00, 0.00 | 8.2 8.0 7.2 | 37.4 |

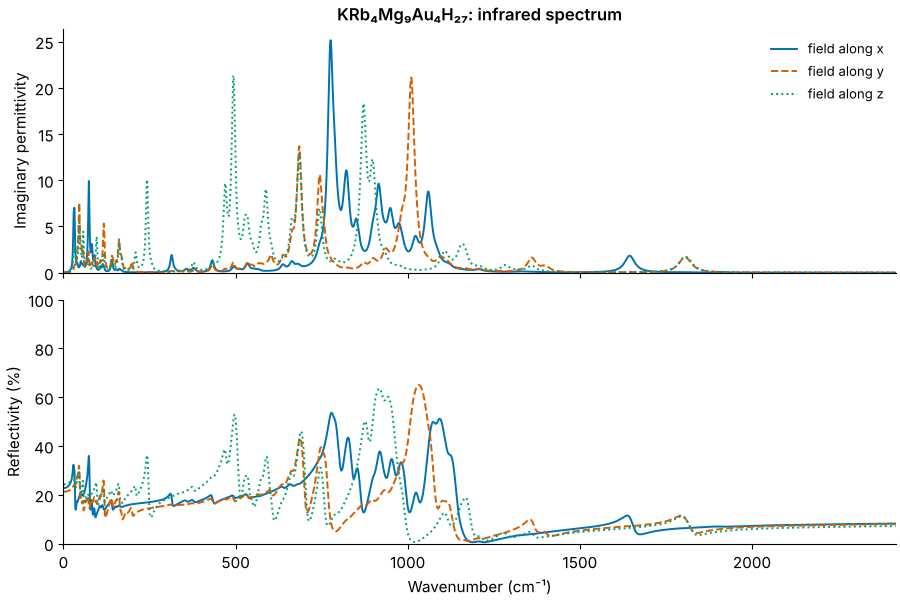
The imaginary permittivity (top) and the reflectivity at normal incidence (bottom) of ordering F1-1 (P1), for light polarised along each Cartesian axis. Each line has an assumed width of 3 cm⁻¹ plus 2% of its frequency.

Without damping, the widest bands of negative permittivity are 1084–1105 cm⁻¹ along x; 1023–1057 cm⁻¹ along y; 938–965 cm⁻¹ along z.

#### Error bars

The whole strength is 59614 ± 516 km/mol per formula unit. Worked out again, it changes by 515.6 with the Born charges raised by the program's estimate of their error.

The error bars are numerical, and rounded up. They leave out the functional's own error, which is usually the larger, and all effects of temperature.

### Ordering F1-2 (P1)

#### The lines

A vibration absorbs infrared light if it moves charge. Its dipole p is the sum over the atoms of the Born charge times the mass-weighted eigenvector over the root of the mass. The modes are from r²SCAN+rVV10 and the Born charges from r²SCAN, both in our DFT code. A line's strength, averaged over directions, is 974.88 |p|² in km/mol of cells, with p in e/√amu. For the strongest, at 1007 cm⁻¹ (A), that is 974.88 × 7.05552 = 6878.3 km/mol, and the cell holds one formula unit.

| cm⁻¹ | µm | Symmetry | Strength (km/mol per formula unit) | Share of all (%) | Share along x, y, z (%) | Kinetic energy and motion |
| --- | --- | --- | --- | --- | --- | --- |
| 30.4 | 329.3 | A | 8.91 | 0.0 | 52 1 48 | Au 64%, Rb 29% |
| 33.0 | 303.2 | A | 3.86 | 0.0 | 1 13 87 | Au 83%; shifts AuH₂ groups |
| 34.3 | 291.4 | A | 7.19 | 0.0 | 92 5 3 | Au 69%, Rb 18% |
| 39.3 | 254.5 | A | 0.787 | 0.0 | 0 38 62 | Au 71%, Rb 24%; shifts AuH₂ groups |
| 41.2 | 243.0 | A | 3.76 | 0.0 | 39 43 18 | Au 61%, Rb 31%; shifts AuH₂ groups |
| 43.0 | 232.7 | A | 4.05 | 0.0 | 2 93 5 | Au 78%, Rb 18%; shifts AuH₂ groups |
| 46.6 | 214.5 | A | 11.8 | 0.0 | 8 0 92 | Au 64%, Rb 25% |
| 47.5 | 210.4 | A | 20.8 | 0.0 | 0 79 21 | Au 54%, Rb 42% |
| 51.3 | 195.1 | A | 8.49 | 0.0 | 27 32 41 | Au 47%, Rb 29%, Mg 21% |
| 53.3 | 187.5 | A | 4.08 | 0.0 | 5 95 0 | Au 68%, Rb 26%; shifts AuH₂ groups |
| 54.3 | 184.1 | A | 2.95 | 0.0 | 34 65 1 | Au 60%, Rb 32% |
| 55.5 | 180.3 | A | 2.90 | 0.0 | 14 38 47 | Rb 51%, Au 28%, Mg 16% |
| 56.2 | 178.0 | A | 6.38 | 0.0 | 4 8 88 | Rb 58%, Au 34% |
| 58.9 | 169.8 | A | 2.93 | 0.0 | 3 2 95 | Rb 45%, Mg 28%, Au 21% |
| 61.7 | 162.0 | A | 8.36 | 0.0 | 28 20 52 | Rb 49%, Au 33% |
| 66.6 | 150.2 | A | 3.30 | 0.0 | 11 16 73 | Rb 52%, Au 28%, Mg 16% |
| 68.8 | 145.3 | A | 15.5 | 0.0 | 1 93 6 | Rb 47%, Au 32% |
| 71.7 | 139.5 | A | 48.2 | 0.1 | 98 0 2 | Rb 63%, Au 32% |
| 77.7 | 128.8 | A | 7.80 | 0.0 | 7 1 93 | Rb 58%, K 25% |
| 82.5 | 121.2 | A | 15.5 | 0.0 | 53 31 16 | Rb 78% |
| 85.4 | 117.0 | A | 1.51 | 0.0 | 54 9 37 | Rb 82% |
| 91.0 | 109.9 | A | 23.7 | 0.0 | 5 87 8 | Rb 47%, K 31% |
| 93.5 | 106.9 | A | 8.56 | 0.0 | 34 65 1 | Rb 85% |
| 100.5 | 99.5 | A | 11.4 | 0.0 | 0 71 29 | Rb 69%, K 18% |
| 112.4 | 89.0 | A | 20.2 | 0.0 | 97 2 1 | K 71% |
| 126.3 | 79.2 | A | 36.1 | 0.1 | 0 31 69 | K 67%, Mg 18% |
| 139.8 | 71.5 | A | 36.1 | 0.1 | 8 65 27 | Mg 91% |
| 141.2 | 70.8 | A | 15.8 | 0.0 | 97 2 0 | Mg 90% |
| 146.5 | 68.3 | A | 37.5 | 0.1 | 1 61 37 | Mg 68%, K 16% |
| 153.0 | 65.4 | A | 22.5 | 0.0 | 18 53 29 | Mg 86% |
| 161.3 | 62.0 | A | 35.6 | 0.1 | 9 39 51 | Mg 85% |
| 162.4 | 61.6 | A | 7.82 | 0.0 | 48 31 21 | Mg 90% |
| 164.1 | 61.0 | A | 14.7 | 0.0 | 2 88 11 | Mg 92% |
| 166.0 | 60.2 | A | 20.4 | 0.0 | 9 59 32 | Mg 88% |
| 169.3 | 59.1 | A | 0.494 | 0.0 | 1 99 0 | Mg 95% |
| 180.7 | 55.3 | A | 2.59 | 0.0 | 15 67 18 | Mg 93% |
| 183.3 | 54.5 | A | 8.61 | 0.0 | 0 98 1 | Mg 93% |
| 187.0 | 53.5 | A | 0.263 | 0.0 | 47 38 16 | Mg 88% |
| 194.9 | 51.3 | A | 0.152 | 0.0 | 3 43 55 | Mg 96% |
| 197.6 | 50.6 | A | 24.3 | 0.0 | 4 89 7 | Mg 92% |
| 208.0 | 48.1 | A | 41.5 | 0.1 | 0 1 99 | Mg 91% |
| 243.5 | 41.1 | A | 263 | 0.4 | 0 1 99 | Mg 93% |
| 251.8 | 39.7 | A | 1.96 | 0.0 | 27 10 63 | Mg 97% |
| 255.0 | 39.2 | A | 7.40 | 0.0 | 1 6 92 | Mg 97% |
| 287.0 | 34.8 | A | 1.62 | 0.0 | 3 82 15 | Mg 95% |
| 315.3 | 31.7 | A | 33.9 | 0.1 | 99 1 0 | Mg 54%, H 45% |
| 324.4 | 30.8 | A | 19.0 | 0.0 | 55 44 1 | Mg 90% |
| 335.3 | 29.8 | A | 40.0 | 0.1 | 85 1 13 | H 65%, Mg 33%; turns AuH₂ groups |
| 337.5 | 29.6 | A | 1.48 | 0.0 | 17 35 48 | Mg 94% |
| 341.2 | 29.3 | A | 18.2 | 0.0 | 44 42 14 | Mg 80%, H 19% |
| 344.9 | 29.0 | A | 0.900 | 0.0 | 56 1 43 | H 63%, Mg 36% |
| 352.6 | 28.4 | A | 1.68 | 0.0 | 63 5 32 | Mg 92% |
| 353.3 | 28.3 | A | 4.14 | 0.0 | 27 52 21 | Mg 97% |
| 367.2 | 27.2 | A | 61.5 | 0.1 | 11 12 77 | H 87%; turns AuH₃ groups |
| 386.4 | 25.9 | A | 25.3 | 0.0 | 68 32 1 | H 93%; turns AuH₂ groups |
| 425.6 | 23.5 | A | 132 | 0.2 | 65 35 1 | H 95%; turns AuH₃ groups |
| 467.7 | 21.4 | A | 549 | 0.9 | 1 4 95 | H 95% |
| 490.1 | 20.4 | A | 2018 | 3.4 | 0 6 94 | H 95% |
| 494.6 | 20.2 | A | 201 | 0.3 | 14 1 85 | H 95% |
| 514.2 | 19.4 | A | 205 | 0.3 | 0 10 89 | H 96% |
| 529.1 | 18.9 | A | 411 | 0.7 | 1 3 97 | H 97% |
| 546.0 | 18.3 | A | 128 | 0.2 | 40 39 22 | H 96%; turns AuH₂ groups |
| 556.3 | 18.0 | A | 105 | 0.2 | 59 14 27 | H 99% |
| 562.3 | 17.8 | A | 71.9 | 0.1 | 25 75 0 | H 98%; turns AuH₂ groups |
| 569.4 | 17.6 | A | 161 | 0.3 | 2 98 0 | H 97% |
| 575.7 | 17.4 | A | 460 | 0.8 | 1 2 97 | H 99% |
| 596.7 | 16.8 | A | 1194 | 2.0 | 0 15 85 | H 98% |
| 599.6 | 16.7 | A | 33.4 | 0.1 | 69 8 23 | H 98% |
| 641.4 | 15.6 | A | 301 | 0.5 | 31 37 32 | H 99% |
| 671.8 | 14.9 | A | 1512 | 2.5 | 9 37 54 | H 98% |
| 679.0 | 14.7 | A | 72.5 | 0.1 | 16 53 31 | H 98% |
| 690.2 | 14.5 | A | 3427 | 5.7 | 0 53 46 | H 97% |
| 750.4 | 13.3 | A | 3063 | 5.1 | 4 61 35 | H 97% |
| 771.5 | 13.0 | A | 85.5 | 0.1 | 12 87 0 | H 99%; bends AuH₃ groups |
| 775.6 | 12.9 | A | 4756 | 7.9 | 99 1 0 | H 97%; stretches Mg–H |
| 786.6 | 12.7 | A | 774 | 1.3 | 83 5 12 | H 97%; stretches Mg–H |
| 804.5 | 12.4 | A | 65.6 | 0.1 | 71 4 24 | H 99%; bends AuH₃ groups |
| 807.9 | 12.4 | A | 418 | 0.7 | 94 1 5 | H 99%; turns AuH₂ groups |
| 814.9 | 12.3 | A | 412 | 0.7 | 95 4 1 | H 99%; turns AuH₂ groups |
| 823.0 | 12.2 | A | 90.8 | 0.2 | 62 23 15 | H 99%; turns AuH₂ groups |
| 829.7 | 12.1 | A | 1492 | 2.5 | 99 1 0 | H 99%; stretches Mg–H |
| 848.1 | 11.8 | A | 1030 | 1.7 | 98 0 1 | H 99%; stretches Mg–H |
| 872.0 | 11.5 | A | 3944 | 6.6 | 1 4 94 | H 97%; stretches Mg–H |
| 890.9 | 11.2 | A | 1003 | 1.7 | 57 2 41 | H 98%; stretches Mg–H |
| 899.5 | 11.1 | A | 2736 | 4.6 | 0 9 91 | H 98%; stretches Mg–H |
| 901.9 | 11.1 | A | 101 | 0.2 | 0 7 93 | H 99%; stretches Mg–H |
| 920.5 | 10.9 | A | 1552 | 2.6 | 97 1 2 | H 98%; stretches Mg–H |
| 924.2 | 10.8 | A | 388 | 0.6 | 52 38 11 | H 99%; stretches Mg–H |
| 931.6 | 10.7 | A | 556 | 0.9 | 0 90 10 | H 98%; stretches Mg–H |
| 941.6 | 10.6 | A | 899 | 1.5 | 86 13 2 | H 99%; stretches Mg–H |
| 951.9 | 10.5 | A | 80.6 | 0.1 | 86 4 11 | H 99%; bends AuH₂ groups |
| 964.2 | 10.4 | A | 1117 | 1.9 | 76 20 5 | H 98%; stretches Mg–H |
| 970.5 | 10.3 | A | 1517 | 2.5 | 90 10 0 | H 98%; stretches Mg–H |
| 978.9 | 10.2 | A | 446 | 0.7 | 8 78 15 | H 98%; stretches Mg–H |
| 988.6 | 10.1 | A | 109 | 0.2 | 80 17 3 | H 99%; stretches Mg–H |
| 1006.6 | 9.9 | A | 6878 | 11.5 | 0 100 0 | H 95%; stretches Mg–H |
| 1019.5 | 9.8 | A | 1093 | 1.8 | 100 0 0 | H 98%; stretches Mg–H |
| 1052.3 | 9.5 | A | 957 | 1.6 | 83 16 1 | H 98%; stretches Mg–H |
| 1060.6 | 9.4 | A | 1171 | 2.0 | 99 1 0 | H 98%; stretches Mg–H |
| 1083.6 | 9.2 | A | 432 | 0.7 | 92 3 5 | H 98%; stretches Mg–H |
| 1093.2 | 9.1 | A | 236 | 0.4 | 15 67 18 | H 99%; stretches Mg–H |
| 1096.8 | 9.1 | A | 103 | 0.2 | 22 20 58 | H 100%; stretches Mg–H |
| 1103.4 | 9.1 | A | 859 | 1.4 | 4 10 86 | H 99%; stretches Mg–H |
| 1108.7 | 9.0 | A | 246 | 0.4 | 13 43 43 | H 99%; stretches Mg–H |
| 1112.4 | 9.0 | A | 32.1 | 0.1 | 73 9 19 | H 99%; stretches Mg–H |
| 1117.8 | 8.9 | A | 54.1 | 0.1 | 45 34 20 | H 100%; stretches Mg–H |
| 1124.1 | 8.9 | A | 78.8 | 0.1 | 99 0 1 | H 99%; stretches Mg–H |
| 1134.3 | 8.8 | A | 206 | 0.3 | 31 6 63 | H 99%; stretches Mg–H |
| 1152.5 | 8.7 | A | 773 | 1.3 | 1 2 97 | H 99%; stretches Mg–H |
| 1159.8 | 8.6 | A | 164 | 0.3 | 10 7 83 | H 99%; stretches Mg–H |
| 1180.1 | 8.5 | A | 35.3 | 0.1 | 10 2 88 | H 99%; stretches Mg–H |
| 1183.7 | 8.4 | A | 21.3 | 0.0 | 15 69 16 | H 99%; stretches Mg–H |
| 1201.6 | 8.3 | A | 9.71 | 0.0 | 66 9 26 | H 100%; stretches Mg–H |
| 1203.7 | 8.3 | A | 555 | 0.9 | 11 31 58 | H 99%; stretches Mg–H |
| 1215.4 | 8.2 | A | 43.7 | 0.1 | 2 48 50 | H 99%; stretches Mg–H |
| 1244.0 | 8.0 | A | 17.8 | 0.0 | 18 82 0 | H 99%; stretches Mg–H |
| 1259.6 | 7.9 | A | 8.65 | 0.0 | 80 20 0 | H 99%; stretches Mg–H |
| 1280.2 | 7.8 | A | 315 | 0.5 | 2 0 98 | H 99%; stretches Mg–H |
| 1299.8 | 7.7 | A | 139 | 0.2 | 48 3 49 | H 99%; stretches Mg–H |
| 1330.9 | 7.5 | A | 97.3 | 0.2 | 36 0 64 | H 99%; stretches Mg–H |
| 1367.5 | 7.3 | A | 1250 | 2.1 | 1 61 38 | H 100%; stretches Mg–H |
| 1371.0 | 7.3 | A | 22.5 | 0.0 | 8 0 91 | H 100%; stretches Mg–H |
| 1406.1 | 7.1 | A | 392 | 0.7 | 1 87 12 | H 100%; stretches Mg–H |
| 1431.7 | 7.0 | A | 0.758 | 0.0 | 5 3 92 | H 99%; stretches Mg–H |
| 1615.4 | 6.2 | A | 1436 | 2.4 | 98 2 0 | H 99%; stretches Au–H out of phase |
| 1797.9 | 5.6 | A | 152 | 0.3 | 6 38 56 | H 99%; stretches Au–H out of phase |
| 1806.0 | 5.5 | A | 3362 | 5.6 | 0 47 53 | H 99%; stretches Au–H out of phase |
| 1816.4 | 5.5 | A | 64.0 | 0.1 | 19 11 71 | H 99%; stretches Au–H out of phase |
| 1892.4 | 5.3 | A | 121 | 0.2 | 100 0 0 | H 100%; stretches Au–H |
| 2089.6 | 4.8 | A | 7.46 | 0.0 | 61 0 39 | H 100%; stretches Au–H symmetrically |
| 2091.3 | 4.8 | A | 5.59 | 0.0 | 15 80 5 | H 100%; stretches Au–H symmetrically |
| 2097.1 | 4.8 | A | 4.70 | 0.0 | 55 41 4 | H 100%; stretches Au–H symmetrically |

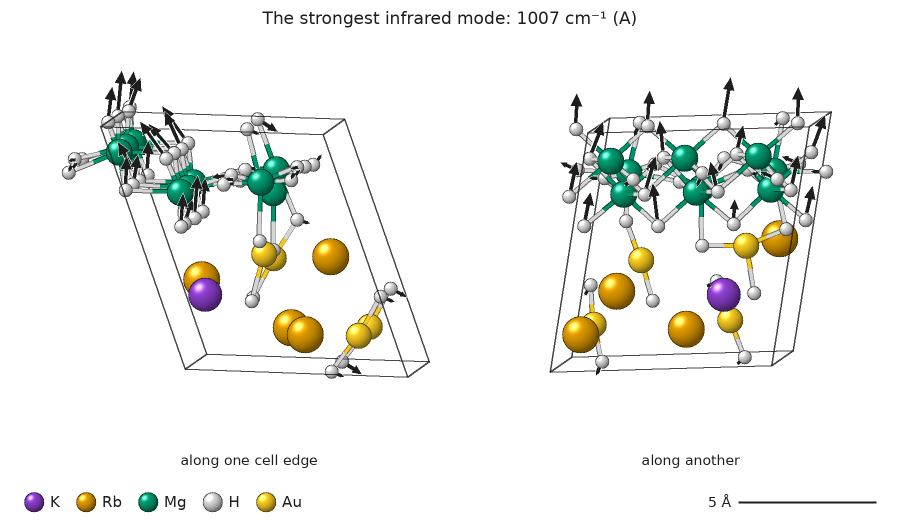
The strongest infrared mode of ordering F1-2 (P1), at 1007 cm⁻¹ (A). Its kinetic energy and motion: H 95%; stretches Mg–H. The arrows give the atoms' displacements, much enlarged and seen along two edges of the cell. Those under 15% of the largest are left out.

#### The spectrum

A line's oscillator tensor is S(αβ) = 4π(e²/4πε₀) p(α) p(β)/V, with e²/4πε₀ = 14.400 eV Å and V = 663.83 Å³, times 521.47² to put it in cm⁻². With ε∞, from the permittivity's run, in the last row:

| cm⁻¹ | S xx | yy | zz | yz | xz | xy |
| --- | --- | --- | --- | --- | --- | --- |
| 30.4 | 351 | 4 | 323 | 34 | 337 | 35 |
| 33.0 | 2 | 37 | 254 | 97 | -24 | -9 |
| 34.3 | 502 | 27 | 19 | -22 | 96 | -116 |
| 39.3 | 0 | 23 | 37 | 29 | -1 | -1 |
| 41.2 | 110 | 124 | 51 | 80 | 75 | 117 |
| 43.0 | 6 | 287 | 15 | -65 | 10 | -43 |
| 46.6 | 73 | 0 | 827 | 13 | -246 | -4 |
| 47.5 | 1 | 1257 | 326 | -640 | -16 | 31 |
| 51.3 | 177 | 205 | 264 | -233 | 216 | -190 |
| 53.3 | 14 | 296 | 0 | 3 | -1 | -65 |
| 54.3 | 76 | 147 | 1 | 14 | 10 | 106 |
| 55.5 | 32 | 84 | 105 | -94 | 58 | -52 |
| 56.2 | 17 | 40 | 428 | 131 | 86 | 26 |
| 58.9 | 6 | 5 | 212 | -33 | 35 | -5 |
| 61.7 | 178 | 126 | 331 | -204 | -243 | 150 |
| 66.6 | 26 | 40 | 184 | -86 | 70 | -33 |
| 68.8 | 8 | 1098 | 76 | 290 | -25 | -94 |
| 71.7 | 3582 | 0 | 83 | 2 | -545 | -13 |
| 77.7 | 40 | 4 | 550 | 44 | 147 | 12 |
| 82.5 | 631 | 366 | 185 | 260 | -342 | -480 |
| 85.4 | 62 | 10 | 42 | 21 | -51 | -26 |
| 91.0 | 92 | 1569 | 144 | 476 | 115 | 379 |
| 93.5 | 222 | 423 | 6 | 52 | 37 | 306 |
| 100.5 | 0 | 613 | 252 | 393 | 9 | 13 |
| 112.4 | 1485 | 35 | 14 | 23 | 146 | 229 |
| 126.3 | 5 | 854 | 1887 | -1270 | -100 | 67 |
| 139.8 | 211 | 1788 | 750 | 1158 | 397 | 614 |
| 141.2 | 1169 | 27 | 6 | -12 | 81 | -177 |
| 146.5 | 42 | 1746 | 1065 | -1364 | -211 | 270 |
| 153.0 | 308 | 915 | 490 | -670 | 389 | -531 |
| 161.3 | 248 | 1067 | 1394 | -1220 | -588 | 514 |
| 162.4 | 283 | 186 | 126 | -153 | 188 | -230 |
| 164.1 | 17 | 981 | 117 | -339 | -45 | 130 |
| 166.0 | 144 | 911 | 498 | -674 | -268 | 362 |
| 169.3 | 0 | 37 | 0 | -1 | 0 | 4 |
| 180.7 | 29 | 132 | 36 | -68 | 32 | -62 |
| 183.3 | 3 | 644 | 7 | 68 | 5 | 43 |
| 187.0 | 9 | 8 | 3 | 5 | -5 | -8 |
| 194.9 | 0 | 5 | 6 | -6 | 1 | -1 |
| 197.6 | 69 | 1647 | 130 | 462 | 94 | 336 |
| 208.0 | 0 | 24 | 3128 | 272 | 27 | 2 |
| 243.5 | 13 | 154 | 19816 | 1746 | 512 | 45 |
| 251.8 | 41 | 14 | 94 | -37 | -62 | 24 |
| 255.0 | 8 | 36 | 519 | -136 | 63 | -17 |
| 287.0 | 4 | 101 | 19 | -43 | 8 | -20 |
| 315.3 | 2552 | 23 | 1 | 4 | -44 | -240 |
| 324.4 | 793 | 637 | 17 | -106 | 118 | -711 |
| 335.3 | 2595 | 34 | 410 | -118 | 1031 | -297 |
| 337.5 | 19 | 39 | 55 | 46 | 32 | 27 |
| 341.2 | 610 | 574 | 197 | 337 | -347 | -592 |
| 344.9 | 38 | 1 | 29 | 4 | 34 | 5 |
| 352.6 | 80 | 6 | 41 | 16 | -57 | -23 |
| 353.3 | 86 | 163 | 66 | 104 | 75 | 118 |
| 367.2 | 510 | 561 | 3602 | -1422 | -1356 | 535 |
| 386.4 | 1306 | 606 | 12 | 84 | 124 | 890 |
| 425.6 | 6483 | 3493 | 64 | 471 | 642 | 4758 |
| 467.7 | 560 | 1626 | 39587 | 8023 | 4707 | 954 |
| 490.1 | 454 | 9356 | 143622 | 36656 | -8078 | -2062 |
| 494.6 | 2204 | 106 | 13006 | -1172 | -5354 | 483 |
| 514.2 | 64 | 1633 | 13886 | 4762 | -944 | -324 |
| 529.1 | 194 | 899 | 30168 | 5208 | 2419 | 417 |
| 546.0 | 3856 | 3759 | 2108 | 2815 | 2851 | 3807 |
| 556.3 | 4721 | 1103 | 2162 | -1544 | 3195 | -2282 |
| 562.3 | 1377 | 4086 | 1 | -55 | -32 | 2372 |
| 569.4 | 240 | 11977 | 2 | -158 | -22 | 1696 |
| 575.7 | 441 | 533 | 34006 | 4257 | 3874 | 485 |
| 596.7 | 121 | 13179 | 77506 | 31960 | -3067 | -1265 |
| 599.6 | 1765 | 198 | 578 | 338 | 1010 | 591 |
| 641.4 | 7194 | 8364 | 7329 | 7829 | -7261 | -7757 |
| 671.8 | 10763 | 42384 | 61848 | 51199 | 25801 | 21359 |
| 679.0 | 877 | 2937 | 1697 | 2232 | 1220 | 1605 |
| 690.2 | 1147 | 139197 | 120224 | 129363 | 11741 | 12633 |
| 750.4 | 9202 | 142021 | 81655 | 107688 | -27412 | -36151 |
| 771.5 | 810 | 5661 | 29 | 408 | -155 | -2142 |
| 775.6 | 357580 | 3854 | 194 | -864 | -8326 | 37122 |
| 786.6 | 48917 | 2929 | 6985 | -4523 | 18484 | -11971 |
| 804.5 | 3561 | 222 | 1205 | -517 | -2071 | 889 |
| 807.9 | 29891 | 299 | 1558 | 683 | -6824 | -2991 |
| 814.9 | 29846 | 1150 | 354 | -638 | 3251 | -5859 |
| 823.0 | 4264 | 1600 | 1041 | 1291 | 2107 | 2612 |
| 829.7 | 112329 | 958 | 157 | -388 | -4197 | 10374 |
| 848.1 | 77098 | 48 | 1144 | -235 | -9391 | 1930 |
| 872.0 | 3787 | 12984 | 283136 | -60633 | 32747 | -7013 |
| 890.9 | 43545 | 1220 | 31531 | -6202 | -37054 | 7288 |
| 899.5 | 604 | 17713 | 189699 | -57967 | -10707 | 3272 |
| 901.9 | 9 | 549 | 7145 | -1980 | -251 | 69 |
| 920.5 | 114500 | 1270 | 2257 | 1693 | 16074 | 12058 |
| 924.2 | 15240 | 11066 | 3160 | 5914 | 6940 | 12987 |
| 931.6 | 103 | 38061 | 4111 | -12509 | 650 | -1979 |
| 941.6 | 58660 | 8615 | 1097 | 3074 | 8021 | 22481 |
| 951.9 | 5260 | 223 | 644 | -379 | -1841 | 1083 |
| 964.2 | 64116 | 16982 | 3823 | 8057 | -15655 | -32997 |
| 970.5 | 103594 | 11752 | 6 | -274 | -814 | 34891 |
| 978.9 | 2634 | 26309 | 4962 | -11426 | -3616 | 8325 |
| 988.6 | 6635 | 1416 | 212 | -548 | 1186 | -3065 |
| 1006.6 | 1186 | 521386 | 421 | 14816 | -707 | -24866 |
| 1019.5 | 83017 | 2 | 93 | 13 | 2772 | 383 |
| 1052.3 | 60381 | 11787 | 607 | 2675 | -6054 | -26678 |
| 1060.6 | 87773 | 1251 | 6 | -89 | 748 | -10478 |
| 1083.6 | 30299 | 835 | 1720 | -1198 | -7220 | 5029 |
| 1093.2 | 2705 | 11957 | 3293 | -6275 | 2985 | -5687 |
| 1096.8 | 1709 | 1591 | 4495 | 2675 | -2772 | -1649 |
| 1103.4 | 2379 | 6485 | 56438 | -19131 | 11587 | -3928 |
| 1108.7 | 2476 | 8104 | 8142 | 8123 | 4490 | 4479 |
| 1112.4 | 1779 | 209 | 454 | -308 | -899 | 609 |
| 1117.8 | 1871 | 1400 | 843 | 1086 | -1256 | -1618 |
| 1124.1 | 5916 | 7 | 67 | 22 | 631 | 211 |
| 1134.3 | 4861 | 906 | 9885 | -2992 | -6932 | 2098 |
| 1152.5 | 845 | 1062 | 56840 | -7769 | -6929 | 947 |
| 1159.8 | 1266 | 826 | 10374 | -2928 | 3623 | -1023 |
| 1180.1 | 268 | 41 | 2373 | -311 | 797 | -105 |
| 1183.7 | 236 | 1124 | 261 | 541 | -248 | -515 |
| 1201.6 | 486 | 65 | 188 | -110 | -303 | 177 |
| 1203.7 | 4762 | 12995 | 24457 | -17828 | 10791 | -7866 |
| 1215.4 | 60 | 1585 | 1677 | -1630 | -318 | 309 |
| 1244.0 | 243 | 1105 | 6 | -85 | -40 | 519 |
| 1259.6 | 528 | 128 | 2 | 15 | -31 | -260 |
| 1280.2 | 431 | 114 | 23400 | 1636 | -3176 | -222 |
| 1299.8 | 5066 | 364 | 5148 | -1368 | 5107 | -1357 |
| 1330.9 | 2649 | 0 | 4745 | 45 | -3545 | -34 |
| 1367.5 | 1109 | 57778 | 36147 | -45700 | 6333 | -8006 |
| 1371.0 | 144 | 3 | 1567 | 66 | 475 | 20 |
| 1406.1 | 385 | 25865 | 3520 | -9542 | 1164 | -3156 |
| 1431.7 | 3 | 2 | 53 | -10 | -12 | 2 |
| 1615.4 | 107139 | 1911 | 113 | -465 | -3479 | 14310 |
| 1797.9 | 688 | 4359 | 6538 | -5339 | -2120 | 1731 |
| 1806.0 | 719 | 120268 | 134620 | -127242 | 9838 | -9299 |
| 1816.4 | 903 | 514 | 3447 | -1331 | -1764 | 681 |
| 1892.4 | 9157 | 8 | 2 | 4 | 137 | 279 |
| 2089.6 | 344 | 0 | 224 | -3 | -277 | 3 |
| 2091.3 | 62 | 341 | 22 | -87 | 37 | -145 |
| 2097.1 | 196 | 146 | 16 | 48 | 55 | 169 |
| ε∞ | 3.621 | 3.500 | 3.354 | -0.003 | 0.007 | 0.030 |

Each line is a damped oscillator, which adds S/(ω₀² − ω² − iγω) to ε∞. A harmonic calculation gives no γ, so for drawing and tabulating the curves it is set to 3 cm⁻¹ plus 2% of ω₀, which is a setting and not a result. The peaks' heights rest on that, and their areas don't. With the complex index N = √ε, the reflectivity at normal incidence is |(N − 1)/(N + 1)|² and the absorption coefficient is 4πω Im N, with ω in cm⁻¹. Where a line is strong enough for its longitudinal frequency to lie well above it compared with the damping, the real part of the permittivity along its polarisation is negative over much of the range between the two, so light of that polarisation is strongly reflected there (a reststrahlen band), with a peak reflectivity that depends on the assumed damping. The permittivity has off-diagonal entries, which mix the polarisations, so these curves from its diagonal are approximate.

| cm⁻¹ | ε xx (real, imaginary) | ε yy (real, imaginary) | ε zz (real, imaginary) | Reflectivity along x, y, z (%) | Mean absorption (cm⁻¹) |
| --- | --- | --- | --- | --- | --- |
| 25 | 9.22, 0.52 | 8.01, 0.14 | 10.13, 0.50 | 25.5 22.8 27.3 | 19.8 |
| 50 | 7.44, 1.10 | 4.66, 4.11 | 6.06, 3.17 | 21.8 21.5 21.4 | 357 |
| 75 | 1.27, 3.70 | 5.02, 0.71 | 6.82, 1.02 | 20.8 15.0 20.2 | 471 |
| 100 | 5.12, 0.31 | 4.52, 1.63 | 6.77, 0.63 | 15.0 14.7 19.9 | 237 |
| 125 | 5.12, 0.21 | 6.26, 1.22 | 8.17, 2.36 | 15.0 19.0 24.4 | 366 |
| 150 | 5.12, 0.43 | 4.61, 1.72 | 6.52, 1.07 | 15.1 15.1 19.5 | 438 |
| 175 | 5.18, 0.10 | 4.16, 0.44 | 6.40, 0.27 | 15.2 11.9 18.8 | 134 |
| 200 | 5.46, 0.07 | 3.98, 0.89 | 7.86, 0.56 | 16.0 11.7 22.6 | 281 |
| 225 | 5.65, 0.03 | 4.76, 0.06 | 8.15, 0.59 | 16.6 13.8 23.2 | 117 |
| 250 | 5.80, 0.05 | 4.99, 0.07 | 2.04, 2.98 | 17.1 14.6 15.7 | 957 |
| 275 | 5.96, 0.05 | 5.18, 0.04 | 5.45, 0.24 | 17.5 15.2 16.1 | 80.0 |
| 300 | 6.28, 0.13 | 5.33, 0.05 | 6.33, 0.13 | 18.5 15.7 18.6 | 79.3 |
| 325 | 5.97, 0.61 | 5.44, 0.26 | 6.95, 0.16 | 17.7 16.0 20.3 | 290 |
| 350 | 5.66, 0.24 | 5.48, 0.14 | 7.46, 0.26 | 16.7 16.1 21.5 | 189 |
| 375 | 6.02, 0.18 | 5.60, 0.13 | 7.37, 0.47 | 17.7 16.5 21.4 | 235 |
| 400 | 6.15, 0.16 | 5.78, 0.11 | 8.47, 0.28 | 18.1 17.0 23.9 | 174 |
| 425 | 6.24, 1.38 | 5.94, 0.78 | 9.84, 0.50 | 19.0 17.7 26.7 | 913 |
| 450 | 6.04, 0.15 | 6.04, 0.17 | 12.86, 1.50 | 17.8 17.8 32.0 | 517 |
| 475 | 6.36, 0.17 | 6.42, 0.44 | 12.94, 6.77 | 18.7 18.9 35.5 | 2056 |
| 500 | 6.35, 0.33 | 5.66, 0.62 | -3.92, 8.91 | 18.7 16.8 51.8 | 5884 |
| 525 | 6.85, 0.22 | 6.40, 0.43 | 3.51, 4.87 | 20.0 18.8 23.2 | 2730 |
| 550 | 6.99, 0.88 | 6.91, 0.95 | 4.12, 1.78 | 20.6 20.4 13.9 | 1786 |
| 575 | 6.77, 0.36 | 5.95, 1.46 | 6.63, 5.45 | 19.8 18.4 26.9 | 3264 |
| 600 | 7.29, 0.42 | 6.10, 1.63 | 0.61, 8.06 | 21.2 19.0 37.1 | 5872 |
| 625 | 7.95, 0.38 | 7.54, 0.70 | 3.73, 1.32 | 22.7 21.8 11.7 | 1388 |
| 650 | 8.10, 0.71 | 8.87, 1.55 | 6.48, 1.86 | 23.1 25.2 20.2 | 2033 |
| 675 | 8.46, 1.33 | 9.76, 6.62 | 6.29, 7.75 | 24.2 32.2 31.6 | 7335 |
| 700 | 9.63, 0.72 | -0.29, 5.83 | -1.88, 5.24 | 26.4 34.5 41.5 | 11131 |
| 725 | 11.90, 1.22 | 5.14, 2.05 | 3.04, 1.60 | 30.5 17.2 10.4 | 3233 |
| 750 | 16.33, 4.15 | 3.82, 10.97 | 3.21, 6.57 | 37.3 38.9 28.9 | 12309 |
| 775 | 11.45, 26.99 | 0.58, 2.19 | 2.44, 1.39 | 54.1 15.6 8.1 | 14073 |
| 800 | 1.20, 7.21 | 2.49, 0.76 | 4.21, 1.08 | 33.7 6.1 12.8 | 7529 |
| 825 | 3.70, 9.35 | 3.66, 0.63 | 6.34, 1.31 | 35.6 10.2 19.2 | 7617 |
| 850 | -0.77, 6.89 | 4.71, 0.55 | 10.42, 3.62 | 38.6 13.8 29.5 | 9405 |
| 875 | 2.49, 2.71 | 5.31, 1.27 | 2.43, 16.87 | 14.3 16.4 48.6 | 13738 |
| 900 | 4.01, 3.75 | 6.00, 1.82 | -3.84, 13.38 | 19.6 19.0 53.7 | 15859 |
| 925 | 2.20, 7.71 | 6.98, 2.95 | -4.34, 2.76 | 33.2 22.8 65.8 | 17161 |
| 950 | 2.27, 5.56 | 6.87, 2.45 | -1.65, 1.08 | 26.5 21.8 57.4 | 12628 |
| 975 | -1.93, 6.98 | 9.28, 4.89 | -0.33, 0.79 | 43.3 29.3 28.8 | 15071 |
| 1000 | 0.63, 2.64 | 11.33, 17.59 | 0.49, 0.43 | 17.9 46.4 4.5 | 14637 |
| 1025 | 0.24, 4.21 | -7.58, 6.61 | 1.25, 0.32 | 27.2 66.5 0.8 | 19425 |
| 1050 | 1.73, 5.18 | -2.73, 2.14 | 1.95, 0.38 | 26.0 57.2 3.1 | 14339 |
| 1075 | -1.75, 3.16 | -0.76, 1.08 | 2.79, 0.71 | 41.0 37.3 7.0 | 12918 |
| 1100 | -1.10, 1.47 | 0.02, 1.28 | 2.79, 2.68 | 40.0 17.2 14.3 | 12623 |
| 1125 | -0.24, 0.92 | 0.33, 0.60 | 1.72, 1.43 | 24.1 8.4 7.0 | 8012 |
| 1150 | 0.31, 0.47 | 1.00, 0.36 | 1.80, 2.50 | 8.4 0.8 13.3 | 6423 |
| 1175 | 0.85, 0.29 | 1.48, 0.31 | 0.88, 1.02 | 0.8 1.3 5.3 | 3762 |
| 1200 | 1.22, 0.32 | 1.75, 0.56 | 1.43, 1.05 | 0.8 2.9 4.6 | 3860 |
| 1225 | 1.42, 0.18 | 1.71, 0.28 | 1.32, 0.46 | 0.9 2.0 1.4 | 1954 |
| 1250 | 1.70, 0.14 | 2.01, 0.18 | 1.85, 0.32 | 1.8 3.0 2.6 | 1218 |
| 1275 | 1.92, 0.14 | 2.26, 0.14 | 2.13, 0.74 | 2.7 4.1 4.7 | 1859 |
| 1300 | 2.03, 0.23 | 2.51, 0.16 | 1.81, 0.50 | 3.2 5.1 2.9 | 1703 |
| 1325 | 2.13, 0.16 | 2.80, 0.24 | 2.11, 0.36 | 3.5 6.4 3.7 | 1386 |
| 1350 | 2.23, 0.11 | 3.20, 0.69 | 2.38, 0.53 | 3.9 8.6 5.1 | 2247 |
| 1375 | 2.34, 0.09 | 2.14, 1.27 | 1.75, 0.82 | 4.4 6.8 3.9 | 4325 |
| 1400 | 2.46, 0.07 | 2.21, 0.80 | 1.87, 0.29 | 4.9 5.2 2.7 | 2293 |
| 1425 | 2.56, 0.06 | 1.98, 0.36 | 2.03, 0.14 | 5.3 3.2 3.1 | 1160 |
| 1450 | 2.67, 0.05 | 2.25, 0.14 | 2.19, 0.08 | 5.8 4.0 3.8 | 550 |
| 1475 | 2.77, 0.06 | 2.43, 0.09 | 2.31, 0.06 | 6.2 4.8 4.3 | 393 |
| 1500 | 2.88, 0.07 | 2.55, 0.06 | 2.41, 0.05 | 6.7 5.3 4.7 | 344 |
| 1525 | 3.01, 0.09 | 2.65, 0.05 | 2.49, 0.04 | 7.2 5.7 5.0 | 353 |
| 1550 | 3.18, 0.15 | 2.74, 0.05 | 2.57, 0.04 | 8.0 6.1 5.4 | 439 |
| 1575 | 3.45, 0.32 | 2.82, 0.05 | 2.64, 0.04 | 9.1 6.4 5.7 | 737 |
| 1600 | 3.73, 1.09 | 2.89, 0.06 | 2.71, 0.04 | 11.2 6.7 6.0 | 2066 |
| 1625 | 2.05, 1.46 | 2.93, 0.07 | 2.77, 0.04 | 7.6 6.9 6.2 | 3517 |
| 1650 | 2.12, 0.40 | 3.00, 0.05 | 2.85, 0.05 | 3.8 7.2 6.5 | 1157 |
| 1675 | 2.40, 0.17 | 3.08, 0.06 | 2.93, 0.06 | 4.7 7.5 6.9 | 615 |
| 1700 | 2.57, 0.09 | 3.17, 0.07 | 3.03, 0.08 | 5.4 7.9 7.3 | 523 |
| 1725 | 2.68, 0.06 | 3.29, 0.11 | 3.16, 0.13 | 5.8 8.4 7.9 | 619 |
| 1750 | 2.76, 0.05 | 3.47, 0.21 | 3.36, 0.24 | 6.2 9.1 8.7 | 990 |
| 1775 | 2.83, 0.05 | 3.74, 0.53 | 3.67, 0.60 | 6.5 10.4 10.2 | 2281 |
| 1800 | 2.88, 0.06 | 3.43, 1.64 | 3.30, 1.88 | 6.7 11.6 12.0 | 7138 |
| 1825 | 2.91, 0.05 | 2.10, 0.91 | 1.77, 1.05 | 6.8 5.2 5.0 | 5365 |
| 1850 | 2.96, 0.05 | 2.35, 0.30 | 2.05, 0.34 | 7.0 4.6 3.5 | 1789 |
| 1875 | 3.01, 0.09 | 2.56, 0.14 | 2.29, 0.16 | 7.2 5.4 4.2 | 955 |
| 1900 | 2.95, 0.12 | 2.69, 0.08 | 2.44, 0.09 | 7.0 5.9 4.8 | 710 |
| 1925 | 2.96, 0.05 | 2.78, 0.05 | 2.54, 0.06 | 7.0 6.2 5.2 | 395 |
| 1950 | 3.00, 0.03 | 2.84, 0.04 | 2.61, 0.04 | 7.2 6.5 5.5 | 266 |
| 1975 | 3.04, 0.02 | 2.89, 0.03 | 2.66, 0.03 | 7.3 6.7 5.8 | 201 |
| 2000 | 3.06, 0.01 | 2.93, 0.02 | 2.71, 0.03 | 7.4 6.9 6.0 | 162 |
| 2025 | 3.09, 0.01 | 2.96, 0.02 | 2.74, 0.02 | 7.5 7.0 6.1 | 137 |
| 2050 | 3.11, 0.01 | 2.99, 0.02 | 2.78, 0.02 | 7.6 7.1 6.2 | 123 |
| 2075 | 3.13, 0.01 | 3.01, 0.02 | 2.80, 0.02 | 7.7 7.2 6.4 | 124 |
| 2100 | 3.14, 0.01 | 3.03, 0.02 | 2.83, 0.02 | 7.8 7.3 6.5 | 121 |
| 2125 | 3.16, 0.01 | 3.05, 0.01 | 2.85, 0.01 | 7.8 7.4 6.5 | 92.4 |
| 2150 | 3.17, 0.01 | 3.07, 0.01 | 2.87, 0.01 | 7.9 7.5 6.6 | 78.4 |
| 2175 | 3.19, 0.01 | 3.09, 0.01 | 2.89, 0.01 | 7.9 7.5 6.7 | 70.1 |
| 2200 | 3.20, 0.01 | 3.10, 0.01 | 2.90, 0.01 | 8.0 7.6 6.8 | 64.0 |
| 2225 | 3.21, 0.01 | 3.12, 0.01 | 2.92, 0.01 | 8.1 7.7 6.8 | 59.2 |
| 2250 | 3.23, 0.01 | 3.13, 0.01 | 2.93, 0.01 | 8.1 7.7 6.9 | 55.1 |
| 2275 | 3.24, 0.01 | 3.14, 0.01 | 2.95, 0.01 | 8.2 7.8 7.0 | 51.6 |
| 2300 | 3.25, 0.01 | 3.15, 0.01 | 2.96, 0.01 | 8.2 7.8 7.0 | 48.6 |
| 2325 | 3.26, 0.00 | 3.16, 0.01 | 2.97, 0.01 | 8.2 7.9 7.1 | 45.9 |
| 2350 | 3.27, 0.00 | 3.17, 0.01 | 2.98, 0.01 | 8.3 7.9 7.1 | 43.5 |
| 2375 | 3.28, 0.00 | 3.18, 0.01 | 2.99, 0.01 | 8.3 7.9 7.2 | 41.3 |
| 2400 | 3.29, 0.00 | 3.19, 0.00 | 3.00, 0.00 | 8.4 8.0 7.2 | 39.3 |
| 2425 | 3.30, 0.00 | 3.20, 0.00 | 3.01, 0.00 | 8.4 8.0 7.2 | 37.6 |

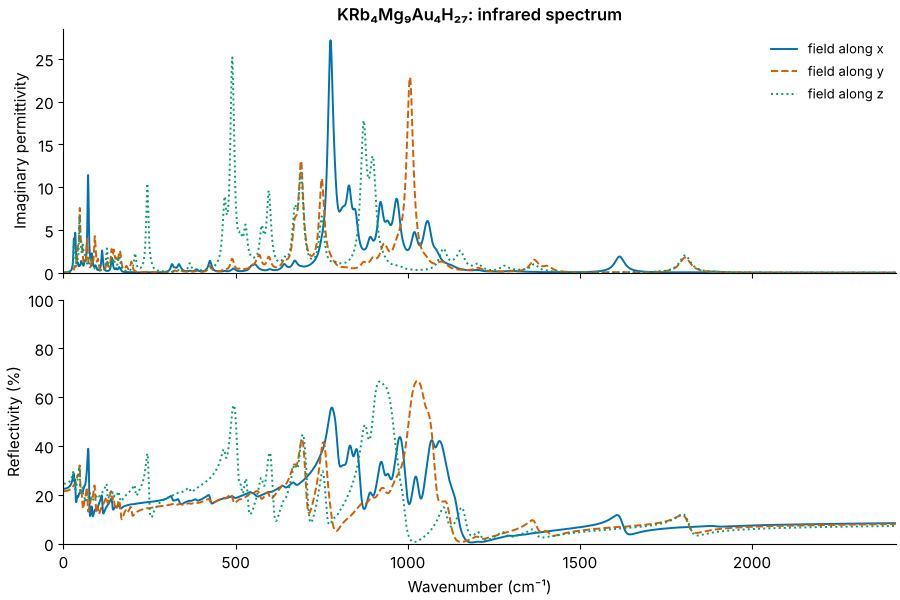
The imaginary permittivity (top) and the reflectivity at normal incidence (bottom) of ordering F1-2 (P1), for light polarised along each Cartesian axis. Each line has an assumed width of 3 cm⁻¹ plus 2% of its frequency.

Without damping, the widest bands of negative permittivity are 1061–1078 cm⁻¹ along x; 1007–1050 cm⁻¹ along y; 900–931 cm⁻¹ along z.

#### Error bars

The whole strength is 59997 ± 222 km/mol per formula unit. Worked out again, it changes by 221.4 with the Born charges raised by the program's estimate of their error.

The error bars are numerical, and rounded up. They leave out the functional's own error, which is usually the larger, and all effects of temperature.

### The polymorph's average

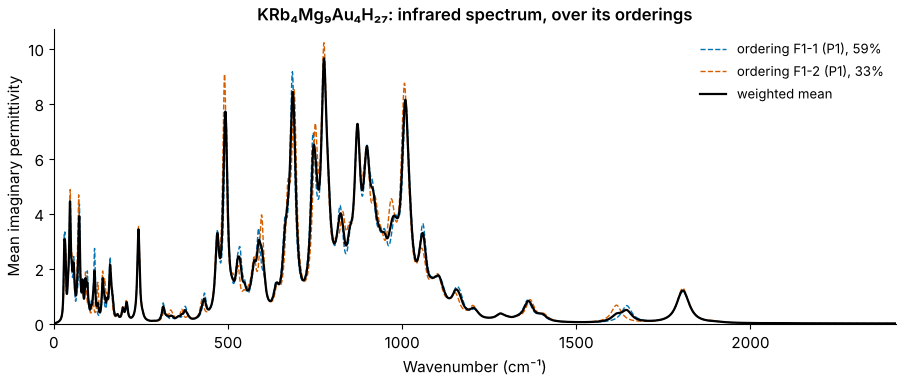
The infrared spectrum of each ordering that was calculated, with the share of the polymorph that it stands for at 300 K, and their mean, weighted by those shares alone. Real disorder would also widen the lines.

### Limits

Widths are assumed. Overtones, combinations, free carriers and the shifts that a powder's grains cause are left out.

## Raman spectrum: polymorph F1 of KRb4Mg9Au4H27

Polymorph F1 of KRb4Mg9Au4H27 has several orderings, and each that is calculated stands for those nearest to it. At 300 K, ordering F1-1 (P1) stands for 59% and ordering F1-2 (P1) stands for 33% of the polymorph. Orderings that stand for the other 8% weren't taken further.

### Ordering F1-1 (P1)

#### The Raman tensors

A vibration scatters light if it changes the polarisability. The modes are from r²SCAN+rVV10. Third-order perturbation theory in r²SCAN, in our DFT code, gives how a shift of each atom changes the cell's polarisability. It also gives an estimate of its own error.

It returned these slopes of the polarisability in Å², for a shift of each atom along each axis, and 0.0862 Å² as its estimate of any one's error. They were then made to sum to zero over the atoms, and averaged over the symmetry.

| Atom | Shift | xx | yy | zz | yz | xz | xy |
| --- | --- | --- | --- | --- | --- | --- | --- |
| H1 | x | -0.2611 | -0.2199 | -0.0536 | -0.0473 | 0.0457 | -0.4441 |
| H1 | y | -1.1470 | -1.4067 | -1.0674 | -0.0932 | -0.1923 | -0.0575 |
| H1 | z | -0.9396 | -0.9064 | -2.2703 | 0.4018 | 0.0270 | -0.0648 |
| H2 | x | 17.7497 | -0.6082 | -0.4673 | -0.5299 | -0.9947 | -2.9248 |
| H2 | y | -3.8003 | -4.9438 | -2.1144 | -2.0385 | 0.0404 | 0.6648 |
| H2 | z | -1.1874 | -2.2502 | -1.0334 | -1.3033 | 0.5644 | -0.0620 |
| H3 | x | 0.2299 | 0.1177 | 0.0806 | -0.1072 | 0.0628 | 0.7384 |
| H3 | y | 1.3377 | 1.1949 | 0.7221 | 0.2415 | -0.0848 | 0.0939 |
| H3 | z | 0.2502 | 1.0104 | 0.8216 | 0.6075 | 0.1125 | 0.0566 |
| H4 | x | -0.3982 | -0.0465 | -0.2913 | 0.2714 | 0.2132 | -0.4788 |
| H4 | y | -1.0745 | -0.7815 | -0.6154 | -0.6752 | 0.2984 | 0.1346 |
| H4 | z | -0.3195 | -0.9229 | -1.5735 | 0.1764 | 0.0736 | 0.1383 |
| H5 | x | 0.1560 | -0.3415 | 0.0546 | -0.0333 | 0.9241 | 0.9458 |
| H5 | y | -0.4141 | 0.8145 | 1.4911 | 2.1295 | -0.0220 | -0.0116 |
| H5 | z | 0.6154 | 2.8208 | 3.5069 | 2.0413 | 0.3388 | 0.0440 |
| H6 | x | -0.1452 | -0.1426 | -0.4267 | 0.7345 | 0.7655 | 1.2303 |
| H6 | y | 1.7083 | 3.2142 | 3.6502 | -1.9504 | 0.3954 | -0.1406 |
| H6 | z | 0.8802 | -1.6791 | -0.3623 | 1.4003 | -0.3392 | 0.3002 |
| H7 | x | 0.5721 | 0.0835 | 0.2114 | -0.3138 | 0.1251 | -0.6380 |
| H7 | y | -0.7432 | -0.5910 | -0.3697 | -0.6568 | -0.1829 | -0.2638 |
| H7 | z | -0.3005 | -0.9124 | -0.9865 | -0.0715 | -0.0934 | -0.2114 |
| H8 | x | 3.3293 | 1.3500 | 0.8169 | 0.6600 | -1.1550 | -2.3442 |
| H8 | y | 2.8569 | 1.7322 | 2.3202 | 2.0139 | -0.0195 | -0.1069 |
| H8 | z | 2.2843 | 4.2156 | -2.8901 | -1.7463 | -0.3209 | 0.0326 |
| H9 | x | 0.2791 | -0.2428 | 0.4013 | -0.3845 | 0.7148 | 1.0380 |
| H9 | y | 1.8939 | 2.9352 | 3.8494 | -1.6705 | 0.1004 | 0.0305 |
| H9 | z | 0.4243 | -0.6682 | 0.4364 | 1.8162 | 0.2182 | -0.2292 |
| H10 | x | 0.3859 | 0.0640 | 0.4066 | -0.1335 | -0.2723 | -1.4124 |
| H10 | y | -1.9563 | -2.4271 | -1.4546 | -0.0976 | -0.2855 | 0.1605 |
| H10 | z | 0.0033 | -0.0425 | 0.2172 | -0.1129 | 0.4924 | -0.3381 |
| H11 | x | -0.3880 | -0.8650 | -0.9627 | -0.8455 | 0.8804 | 0.3856 |
| H11 | y | 0.0664 | 3.1702 | 2.2684 | 3.0582 | -0.5319 | -0.2639 |
| H11 | z | 0.6092 | 2.8521 | 3.5964 | 2.7698 | -0.7976 | -0.5041 |
| H12 | x | 0.0808 | -0.1559 | 0.0712 | -0.1641 | 0.0235 | 0.5191 |
| H12 | y | 0.8299 | -0.0493 | 0.2713 | -0.3473 | -0.1860 | -0.0606 |
| H12 | z | 0.4274 | 0.5386 | 1.2143 | 0.1880 | 0.0669 | -0.0552 |
| H13 | x | -0.4582 | -0.1503 | -0.1468 | -0.0235 | -0.1314 | -0.9284 |
| H13 | y | -1.4194 | -1.8156 | -1.0258 | -0.3197 | 0.2551 | -0.1252 |
| H13 | z | 0.0112 | -0.4764 | -0.5088 | -0.0476 | -0.1577 | 0.1115 |
| H14 | x | -0.4740 | -0.2310 | -0.5265 | -0.1584 | -0.5734 | -0.3171 |
| H14 | y | -0.2586 | -3.3921 | -2.7193 | -3.2780 | -0.1442 | -0.3487 |
| H14 | z | -0.6222 | -3.5418 | -4.0609 | -2.7091 | -0.4368 | -0.2414 |
| H15 | x | 0.0477 | 0.0770 | -0.1410 | 0.1327 | 0.0911 | 0.3192 |
| H15 | y | 0.4772 | 0.6479 | 0.7369 | -0.5655 | 0.1329 | 0.1293 |
| H15 | z | 0.1072 | 0.1817 | 0.8833 | 0.2164 | -0.2075 | 0.0319 |
| H16 | x | -0.2108 | -0.2014 | -0.4398 | 0.0668 | -0.4987 | -1.2091 |
| H16 | y | -1.9090 | -3.1409 | -2.0017 | 0.3911 | -0.1995 | -0.2129 |
| H16 | z | -0.8827 | -0.3508 | -0.2278 | -0.6553 | -0.3544 | -0.0615 |
| H17 | x | 0.3486 | 1.2583 | 0.9991 | 1.0210 | 0.5406 | -0.0777 |
| H17 | y | 0.0701 | 3.3931 | 2.4515 | 3.2143 | 0.6379 | 0.5496 |
| H17 | z | 0.6266 | 2.9457 | 3.7839 | 2.9441 | 0.7758 | 0.3683 |
| H18 | x | 0.0280 | 0.1004 | -0.0011 | -0.0042 | -0.0990 | 0.4741 |
| H18 | y | 0.9866 | 0.3870 | 0.6898 | 0.0674 | -0.0506 | 0.0251 |
| H18 | z | 0.0110 | 0.2939 | 0.9342 | 0.1531 | 0.1030 | -0.1241 |
| H19 | x | 0.4828 | -1.3750 | 0.3484 | -0.7956 | 1.1085 | 0.5403 |
| H19 | y | 0.3489 | -0.4118 | 0.4212 | -0.0641 | -0.5196 | -0.9746 |
| H19 | z | 0.0718 | -1.5041 | -0.6033 | -0.7553 | 0.3410 | -0.0736 |
| H20 | x | -14.8330 | -2.0490 | -0.8490 | -0.2272 | 0.0866 | 0.1330 |
| H20 | y | 4.2902 | -4.4552 | -1.6950 | -1.9016 | 0.2737 | -2.0025 |
| H20 | z | 1.5452 | -3.4415 | -1.1502 | -1.0155 | -0.8724 | 0.0901 |
| H21 | x | 0.7680 | -0.4541 | 0.4978 | -0.5895 | -0.5380 | 1.0834 |
| H21 | y | 0.0594 | -1.0023 | 0.8662 | -1.2151 | -0.6929 | -0.3598 |
| H21 | z | 0.2379 | 0.3970 | 0.7915 | 0.9119 | 0.0476 | -0.3187 |
| H22 | x | -1.1878 | -0.1577 | -0.6105 | 0.2451 | 1.2617 | 0.2538 |
| H22 | y | 0.1268 | -0.4028 | -0.5481 | -0.0621 | 0.7088 | 0.8070 |
| H22 | z | 1.0480 | 0.2393 | 0.0783 | -0.5497 | -0.3082 | 0.3362 |
| H23 | x | 0.0772 | 0.1888 | 0.1831 | -0.0876 | -0.5494 | -0.3248 |
| H23 | y | -0.0662 | -0.8789 | -1.2363 | -1.5410 | 0.1406 | 0.2572 |
| H23 | z | -0.4187 | -2.2806 | -4.4372 | -2.3930 | 0.3520 | 0.3333 |
| H24 | x | -1.2075 | -0.5352 | -0.9540 | 0.0097 | -0.6411 | 0.4808 |
| H24 | y | 0.8165 | -0.2848 | 0.4696 | -0.6052 | 0.3790 | 0.4771 |
| H24 | z | -0.7977 | -0.4622 | -0.1215 | 0.0501 | -0.3469 | 0.0737 |
| H25 | x | 0.6266 | 0.5361 | 0.3006 | 0.0958 | 0.8455 | 0.0801 |
| H25 | y | -0.7748 | -1.3860 | -1.3942 | 0.0996 | -0.0217 | -0.0506 |
| H25 | z | 0.5552 | 0.1741 | 0.1118 | -0.6423 | 0.0622 | -0.1080 |
| H26 | x | 0.4306 | -0.7456 | -0.5506 | -0.3535 | -0.6001 | -0.4238 |
| H26 | y | -0.3922 | -1.5078 | -1.6583 | -1.4763 | -0.4135 | -0.4258 |
| H26 | z | -0.5141 | -2.2071 | -4.2663 | -2.5964 | -0.5571 | -0.4367 |
| H27 | x | 0.6018 | 0.6195 | 0.4288 | 0.1660 | -0.7448 | 0.4596 |
| H27 | y | 0.7186 | -0.3328 | 0.6218 | -0.2076 | -0.0318 | 0.2177 |
| H27 | z | -0.8256 | -0.2831 | -0.5011 | 0.1262 | 0.1035 | 0.0967 |
| Mg1 | x | -0.0637 | 0.7456 | 0.6998 | -0.2548 | -0.1453 | 0.2854 |
| Mg1 | y | 0.5356 | 2.1941 | 0.6726 | 0.8188 | 0.4191 | -0.6275 |
| Mg1 | z | 0.2627 | 0.3616 | -0.7266 | 1.3962 | -0.2174 | -0.3826 |
| Mg2 | x | 0.3770 | -0.4707 | -0.6029 | 0.8627 | -1.0305 | -0.0098 |
| Mg2 | y | 0.7067 | 2.3552 | 1.4849 | 0.9652 | -0.1882 | 0.6499 |
| Mg2 | z | -1.5022 | -0.3382 | -0.9846 | 1.7599 | -0.0855 | 0.0891 |
| Mg3 | x | -0.3776 | -0.0852 | 0.0179 | -0.7099 | -0.2289 | -0.8694 |
| Mg3 | y | 0.1915 | 0.8228 | 0.2281 | 1.0915 | -0.3671 | -0.0267 |
| Mg3 | z | -0.0533 | -0.8462 | -1.0285 | 1.4365 | 0.1414 | 0.0178 |
| Mg4 | x | -0.3821 | 0.5282 | 0.2522 | -0.1436 | 0.1515 | 0.8162 |
| Mg4 | y | -0.1806 | -0.0949 | -0.4416 | 0.4470 | 0.1511 | 0.1059 |
| Mg4 | z | 0.2556 | 0.5655 | 1.3885 | -1.4120 | -0.2120 | -0.0748 |
| Mg5 | x | 0.7424 | -0.0140 | -0.0891 | -0.2036 | 0.6993 | -0.0967 |
| Mg5 | y | 0.2540 | -0.1216 | -0.9123 | 0.9669 | 0.0814 | 0.0469 |
| Mg5 | z | -0.2257 | 0.2214 | 1.1115 | -1.9967 | 0.1618 | 0.0250 |
| Mg6 | x | -0.3204 | -0.4523 | -0.0555 | 0.3985 | 0.4323 | 0.2537 |
| Mg6 | y | 0.0760 | -0.2544 | -0.2556 | 0.2755 | -0.0440 | -0.0115 |
| Mg6 | z | 1.3977 | 1.4008 | 1.8807 | -0.9435 | 0.0172 | 0.5887 |
| Mg7 | x | -2.0699 | -2.1767 | -1.0797 | -0.3852 | 0.4552 | -0.0744 |
| Mg7 | y | 2.7795 | 5.8348 | 1.1795 | 1.7715 | 0.3699 | -0.0202 |
| Mg7 | z | 0.8348 | 1.6105 | 0.5239 | 0.9079 | -0.3282 | 0.0071 |
| Mg8 | x | 5.9486 | 5.8383 | 2.1230 | 1.7348 | -0.4017 | -1.3099 |
| Mg8 | y | 1.7275 | 4.2231 | -0.3279 | 2.3638 | -0.0127 | 0.8546 |
| Mg8 | z | 0.2645 | 0.7179 | 1.6066 | 0.9230 | 0.6154 | 0.3339 |
| Mg9 | x | 0.3116 | -0.3366 | -0.4383 | -0.0872 | -0.4972 | -0.6559 |
| Mg9 | y | -0.6672 | 1.3183 | 0.2646 | 0.3638 | 0.1568 | 0.2806 |
| Mg9 | z | -0.3166 | 0.4092 | 0.1755 | 0.5418 | 0.3026 | -0.1995 |
| K1 | x | -1.0772 | -1.5679 | -0.4997 | -0.4007 | 0.0284 | -0.1125 |
| K1 | y | -0.3606 | -0.0068 | -0.4396 | -0.6297 | -0.0916 | 0.0000 |
| K1 | z | -0.4058 | 0.1599 | -0.0204 | -0.7498 | -0.0169 | -0.0177 |
| Rb1 | x | 1.6608 | 0.8515 | 0.4519 | 0.4714 | 1.0735 | 0.1962 |
| Rb1 | y | -0.2701 | 0.4352 | -0.8694 | -1.1338 | 0.1755 | -0.1980 |
| Rb1 | z | 1.3200 | 0.0782 | -0.7135 | -0.4815 | 0.0143 | -0.0139 |
| Rb2 | x | 1.0700 | 0.7559 | 0.1394 | -0.0099 | 0.5712 | -0.0405 |
| Rb2 | y | 0.0110 | 0.1468 | 0.4365 | -0.7043 | -0.0082 | -0.1411 |
| Rb2 | z | -0.2835 | -1.2249 | -0.4094 | -1.0216 | 0.0775 | 0.3486 |
| Rb3 | x | -0.3496 | -0.1308 | -0.2827 | -0.4164 | -0.7097 | -0.1471 |
| Rb3 | y | 0.3311 | -2.9414 | 0.6575 | 0.1703 | -0.1651 | 0.0927 |
| Rb3 | z | 0.9307 | 1.7029 | 0.5362 | 1.5241 | 0.2034 | -0.3599 |
| Rb4 | x | -0.4361 | -0.3256 | 0.0888 | -0.1014 | -0.6956 | -0.1430 |
| Rb4 | y | -0.2950 | -0.5056 | -0.7308 | -0.3263 | -0.0692 | 0.2149 |
| Rb4 | z | -1.9262 | -1.9288 | -0.2538 | -0.4971 | -0.1385 | 0.2387 |
| Au1 | x | -5.1208 | -0.3990 | 0.6899 | -0.4178 | 0.1713 | 2.9174 |
| Au1 | y | 6.7918 | -0.7934 | -0.5731 | 2.0864 | -0.8822 | 0.9402 |
| Au1 | z | 3.7762 | 2.4767 | -0.7975 | -0.9962 | 1.4822 | -1.0948 |
| Au2 | x | -6.0161 | 0.4822 | -0.2188 | 0.6103 | 0.5217 | 1.0299 |
| Au2 | y | -13.2771 | 1.7489 | -0.0973 | 0.9204 | 0.4411 | -0.5257 |
| Au2 | z | -7.0050 | 1.0386 | 1.4085 | 1.8035 | -1.1850 | 0.7474 |
| Au3 | x | -7.6740 | 0.6091 | 0.2988 | -0.9853 | -0.7870 | 1.2568 |
| Au3 | y | -0.8162 | -2.5019 | -1.9542 | -0.7622 | -0.6782 | 2.9520 |
| Au3 | z | -0.4605 | 0.0700 | 2.6080 | -1.0583 | 1.9638 | -0.6549 |
| Au4 | x | 7.1466 | 0.2744 | 0.1256 | 1.4339 | -0.4997 | -0.4546 |
| Au4 | y | -0.1698 | -0.1376 | -1.2515 | -1.1349 | 0.9275 | -2.7294 |
| Au4 | z | 0.2361 | -0.2152 | 2.3124 | -0.3412 | -1.6827 | 1.2171 |

Summing over the atoms with a mode's eigenvector, over the roots of the masses, gives its Raman tensor, in Å²/√amu. A degenerate mode has one for each partner.

| cm⁻¹ | Symmetry | xx | yy | zz | yz | xz | xy |
| --- | --- | --- | --- | --- | --- | --- | --- |
| 29.7 | A | -0.112 | 0.102 | 0.067 | -0.101 | 0.092 | -0.107 |
| 32.1 | A | -0.138 | 0.021 | -0.119 | -0.019 | 0.031 | -0.178 |
| 33.8 | A | -0.638 | 0.010 | 0.134 | -0.159 | 0.021 | 0.151 |
| 39.4 | A | -0.222 | 0.085 | 0.011 | -0.063 | 0.135 | -0.161 |
| 40.4 | A | -0.508 | -0.146 | 0.000 | 0.144 | -0.015 | 0.092 |
| 43.0 | A | 0.114 | 0.040 | 0.016 | -0.013 | 0.095 | 0.010 |
| 45.3 | A | 0.361 | -0.020 | 0.018 | -0.133 | -0.037 | 0.005 |
| 46.4 | A | 0.010 | -0.071 | -0.012 | 0.141 | 0.066 | 0.062 |
| 50.3 | A | -0.227 | 0.146 | 0.049 | -0.068 | 0.001 | 0.086 |
| 52.1 | A | -0.255 | -0.040 | 0.018 | 0.033 | 0.018 | 0.126 |
| 54.1 | A | -0.496 | 0.128 | 0.004 | 0.047 | -0.103 | 0.018 |
| 56.4 | A | 0.032 | -0.131 | -0.217 | 0.124 | -0.038 | 0.011 |
| 57.6 | A | -0.060 | 0.075 | 0.050 | 0.093 | -0.054 | -0.116 |
| 59.2 | A | 0.128 | -0.060 | 0.183 | 0.167 | -0.009 | -0.115 |
| 65.5 | A | -0.192 | -0.113 | -0.063 | 0.128 | -0.059 | 0.038 |
| 66.4 | A | -0.171 | 0.131 | -0.109 | 0.023 | 0.037 | -0.113 |
| 68.4 | A | 0.056 | -0.283 | 0.128 | 0.232 | 0.022 | -0.021 |
| 72.6 | A | 0.152 | -0.101 | -0.080 | -0.039 | 0.013 | 0.023 |
| 73.8 | A | -0.151 | -0.130 | -0.017 | 0.019 | -0.104 | 0.096 |
| 82.8 | A | 0.143 | 0.148 | 0.070 | -0.023 | -0.084 | -0.040 |
| 90.4 | A | 0.258 | 0.251 | 0.107 | 0.054 | -0.010 | -0.010 |
| 92.1 | A | 0.167 | 0.146 | -0.082 | 0.024 | -0.014 | -0.004 |
| 96.4 | A | 0.026 | -0.241 | -0.045 | -0.038 | 0.043 | 0.000 |
| 107.5 | A | -0.171 | -0.216 | 0.041 | -0.046 | -0.172 | -0.044 |
| 114.4 | A | -0.016 | 0.262 | 0.017 | -0.200 | 0.072 | 0.032 |
| 117.2 | A | 0.150 | -0.154 | 0.144 | 0.036 | 0.071 | -0.007 |
| 140.2 | A | 0.405 | 0.030 | 0.514 | 0.199 | 0.120 | -0.100 |
| 141.5 | A | 0.310 | -0.064 | -0.363 | -0.369 | -0.096 | 0.050 |
| 144.2 | A | 0.144 | -0.113 | -0.183 | -0.191 | -0.141 | -0.263 |
| 153.1 | A | 0.473 | -0.242 | 0.016 | -0.006 | -0.079 | -0.180 |
| 161.2 | A | 0.100 | 0.201 | 0.092 | -0.206 | -0.132 | -0.019 |
| 162.9 | A | 0.294 | -0.257 | 0.048 | -0.013 | 0.043 | -0.100 |
| 165.0 | A | 0.409 | 0.007 | -0.206 | 0.625 | -0.097 | -0.055 |
| 168.6 | A | 0.065 | -0.231 | 0.074 | -0.294 | 0.041 | -0.077 |
| 169.9 | A | -0.048 | 0.120 | 0.077 | -0.167 | -0.037 | -0.342 |
| 181.0 | A | -0.033 | -0.283 | 0.006 | -0.449 | 0.010 | -0.008 |
| 183.3 | A | 0.130 | 0.131 | -0.206 | 0.013 | 0.020 | 0.073 |
| 188.6 | A | 0.273 | 0.061 | 0.058 | 0.244 | -0.038 | -0.019 |
| 195.7 | A | 0.069 | 0.328 | 0.020 | 0.073 | 0.117 | -0.301 |
| 198.6 | A | -0.482 | -0.315 | 0.393 | 0.068 | 0.095 | 0.005 |
| 209.8 | A | 0.281 | -0.407 | -0.406 | -0.095 | -0.037 | 0.086 |
| 242.8 | A | 0.094 | 0.199 | 0.333 | -0.169 | 0.077 | 0.019 |
| 251.4 | A | 0.009 | -0.148 | 0.031 | 0.148 | 0.056 | 0.002 |
| 255.0 | A | -0.042 | 0.057 | 0.037 | -0.011 | 0.106 | -0.035 |
| 287.2 | A | 0.421 | 1.213 | 1.079 | -0.673 | 0.000 | 0.018 |
| 314.1 | A | -0.133 | -1.275 | 0.048 | -0.038 | -0.475 | 0.007 |
| 322.9 | A | -0.730 | -0.387 | -0.388 | 0.042 | 0.450 | 0.262 |
| 327.6 | A | -1.072 | 0.298 | -0.065 | -0.077 | 0.283 | 0.228 |
| 338.3 | A | -0.283 | 0.317 | 0.110 | -0.016 | -0.207 | 0.095 |
| 341.2 | A | -0.187 | 0.237 | 0.210 | -0.138 | 0.075 | -0.103 |
| 352.9 | A | -0.033 | -0.386 | -0.216 | 0.030 | 0.244 | 0.137 |
| 353.4 | A | 0.057 | -0.182 | 0.083 | 0.053 | -0.117 | 0.013 |
| 358.2 | A | -0.093 | 0.550 | 0.279 | 0.017 | -0.976 | -0.457 |
| 376.8 | A | 0.887 | -2.956 | 0.181 | 0.387 | -0.212 | 0.576 |
| 381.8 | A | 0.925 | -0.360 | -0.893 | -0.171 | -0.404 | 0.152 |
| 432.5 | A | -2.080 | -2.233 | 1.762 | 1.242 | 0.944 | 0.293 |
| 469.9 | A | 0.197 | -2.165 | -1.725 | -0.033 | -0.167 | 0.319 |
| 493.4 | A | 0.082 | 1.270 | 0.470 | -1.717 | -0.212 | 0.299 |
| 495.1 | A | -0.091 | 0.059 | -0.031 | -0.155 | 0.377 | 0.164 |
| 510.3 | A | -0.235 | -0.165 | -1.832 | -1.984 | 0.277 | 0.088 |
| 526.7 | A | 0.321 | 0.201 | 1.389 | 0.629 | 0.071 | -0.241 |
| 534.7 | A | 0.673 | 0.625 | 2.283 | 0.370 | 0.286 | -0.065 |
| 547.8 | A | -0.114 | -1.767 | 0.056 | 1.532 | -0.314 | -0.120 |
| 552.7 | A | -0.182 | 0.665 | -0.881 | 0.148 | 0.165 | -0.031 |
| 565.4 | A | 0.404 | 0.896 | 0.559 | -1.015 | 0.267 | -0.282 |
| 574.7 | A | -0.195 | 0.278 | 1.306 | -0.195 | -0.144 | 0.311 |
| 588.1 | A | 0.145 | -2.068 | -0.400 | -0.190 | 0.093 | 0.277 |
| 602.9 | A | -0.094 | -4.748 | -2.027 | -2.414 | 0.100 | -1.545 |
| 637.5 | A | -0.787 | 1.645 | 0.861 | 0.147 | 0.751 | 0.427 |
| 663.3 | A | -0.955 | -0.857 | -0.519 | 0.269 | -1.111 | -0.674 |
| 679.5 | A | -0.620 | -0.737 | -1.508 | -1.101 | -0.505 | -0.803 |
| 685.2 | A | 0.222 | -1.026 | 0.208 | 0.197 | -0.282 | -0.507 |
| 744.0 | A | -1.567 | 1.867 | -1.789 | 0.689 | 0.815 | 1.534 |
| 755.9 | A | 3.135 | 3.132 | 1.070 | 2.193 | -0.455 | -1.935 |
| 775.5 | A | 0.335 | 0.250 | -0.034 | 0.240 | 0.349 | 0.267 |
| 787.6 | A | 0.380 | -0.572 | -0.533 | -0.033 | -0.162 | 0.261 |
| 796.5 | A | 0.589 | 2.087 | 0.560 | 0.348 | -0.429 | 0.788 |
| 799.9 | A | 0.478 | 1.200 | 0.831 | 0.087 | -0.327 | 0.148 |
| 815.2 | A | -0.674 | -0.592 | -1.144 | -0.683 | 0.311 | 0.274 |
| 821.0 | A | 0.336 | 0.428 | 0.289 | 0.133 | -0.278 | -0.456 |
| 825.3 | A | 0.116 | 0.196 | 0.467 | 0.139 | 0.290 | -0.467 |
| 851.4 | A | -0.481 | -0.447 | -0.618 | 0.245 | 1.227 | -0.335 |
| 871.5 | A | -0.224 | 0.353 | 0.281 | 0.385 | 0.013 | -0.095 |
| 897.2 | A | 0.015 | -1.167 | -0.091 | -0.151 | 0.795 | -0.054 |
| 900.5 | A | -0.301 | -0.685 | -0.532 | 0.319 | -1.248 | -0.431 |
| 911.7 | A | -0.523 | -0.826 | -1.010 | 0.531 | -0.094 | -0.183 |
| 915.9 | A | -0.203 | -0.517 | -0.194 | 0.063 | 0.643 | -0.019 |
| 931.1 | A | -0.179 | 0.238 | -0.325 | 0.347 | 0.038 | 0.404 |
| 932.4 | A | -0.560 | -0.869 | -1.075 | 0.145 | -0.457 | -0.246 |
| 938.0 | A | 0.851 | 1.039 | 2.024 | -0.991 | 0.301 | 0.120 |
| 949.7 | A | -0.044 | -1.130 | -0.582 | -0.360 | 0.327 | 0.896 |
| 967.3 | A | 0.372 | -1.447 | -1.504 | 0.247 | -0.410 | -0.269 |
| 975.5 | A | 0.147 | 0.571 | 0.734 | 0.237 | -0.855 | -0.871 |
| 982.4 | A | -0.364 | -0.573 | 0.175 | 1.210 | 0.088 | 0.199 |
| 988.3 | A | -0.238 | 0.209 | -0.100 | -0.090 | -0.410 | -2.240 |
| 1010.3 | A | -0.014 | 0.468 | -0.506 | 1.330 | 0.112 | 0.425 |
| 1022.3 | A | 0.558 | 0.266 | 0.354 | -0.225 | 0.259 | 0.094 |
| 1059.1 | A | 0.047 | 0.189 | 0.213 | -0.114 | 0.218 | -0.276 |
| 1061.1 | A | -0.235 | -0.245 | 0.211 | 0.076 | 0.303 | 0.487 |
| 1084.2 | A | -0.023 | 0.626 | 0.748 | -0.115 | -0.428 | -1.522 |
| 1094.3 | A | 0.082 | 0.843 | 1.823 | -0.168 | 0.177 | 0.439 |
| 1096.6 | A | 0.064 | -0.429 | -1.175 | 0.034 | -0.142 | 0.184 |
| 1106.8 | A | -0.087 | 0.018 | -0.211 | 0.232 | 0.202 | 0.164 |
| 1111.9 | A | 0.119 | 0.334 | 1.513 | -0.777 | -0.120 | -0.310 |
| 1113.5 | A | -0.766 | -1.255 | -0.838 | 0.191 | -0.159 | -0.040 |
| 1117.7 | A | 0.766 | 0.765 | 0.681 | -0.489 | 0.331 | -0.468 |
| 1119.4 | A | -0.670 | -0.278 | 0.053 | -0.437 | 0.019 | 0.341 |
| 1137.4 | A | 0.316 | -0.671 | -0.385 | 0.698 | 0.009 | -0.541 |
| 1154.1 | A | 1.030 | -0.278 | 0.786 | -0.225 | -0.172 | 0.070 |
| 1165.3 | A | -0.849 | -0.228 | -0.618 | 0.141 | 0.341 | -0.297 |
| 1186.3 | A | 2.237 | 2.567 | 2.340 | -0.326 | -0.201 | -0.034 |
| 1199.8 | A | 3.488 | 4.236 | 4.419 | -0.494 | 0.107 | 0.320 |
| 1201.5 | A | -0.175 | -0.258 | -0.718 | 0.180 | -0.098 | -0.465 |
| 1207.9 | A | -2.215 | -1.276 | -2.158 | 0.580 | -0.065 | 0.008 |
| 1218.8 | A | -2.426 | -2.932 | -1.765 | 0.004 | -0.328 | 0.096 |
| 1250.7 | A | 0.613 | 0.440 | 0.724 | 0.310 | 0.359 | -0.129 |
| 1263.0 | A | -0.074 | 0.672 | -0.817 | 0.618 | 0.078 | 0.363 |
| 1282.8 | A | -0.356 | -0.250 | -0.515 | -0.034 | 0.038 | -0.043 |
| 1302.8 | A | -0.656 | -0.335 | -0.322 | 0.447 | 0.712 | 0.162 |
| 1329.8 | A | -0.235 | -0.385 | 0.017 | -0.006 | -0.194 | -0.293 |
| 1360.1 | A | -2.653 | -1.380 | 0.185 | -0.091 | 0.078 | 0.228 |
| 1375.3 | A | 1.218 | 1.042 | 0.457 | 0.209 | -0.080 | -0.001 |
| 1399.8 | A | -3.743 | -4.169 | -1.185 | -1.509 | 0.255 | 0.184 |
| 1428.7 | A | -0.500 | -2.098 | -0.594 | -1.520 | 0.176 | 0.282 |
| 1644.8 | A | 7.397 | -0.366 | -0.286 | -0.140 | -0.734 | -2.024 |
| 1798.1 | A | -0.395 | -0.383 | 0.513 | -0.133 | 0.433 | 0.113 |
| 1805.7 | A | -0.062 | 1.013 | 0.803 | 0.403 | 0.003 | 0.309 |
| 1817.2 | A | -0.561 | -1.897 | 0.034 | -1.101 | -0.047 | 0.003 |
| 1907.1 | A | -22.218 | -0.328 | -0.177 | 0.481 | 0.506 | 2.114 |
| 2089.1 | A | 0.613 | 3.666 | 4.709 | 3.930 | -1.231 | -0.856 |
| 2091.3 | A | 0.102 | 5.681 | 6.429 | 5.595 | 0.342 | 0.296 |
| 2102.4 | A | 0.902 | 5.616 | 6.752 | 5.686 | 1.240 | 0.835 |

#### The lines of a powder

A powder sees only a tensor's mean a and its anisotropy γ, summed in squares over any partners. The activity, here for each primitive cell, is 45a² + 7γ², and the depolarisation ratio is 3γ²/(45a² + 4γ²), which is 0.75 unless the mode keeps the whole symmetry. For the strongest line, at 1907 cm⁻¹ (A), a² = 57.3683 and γ² = 497.3942 Å⁴/amu, so 45a² + 7γ² = 6063.33. A line's area is the activity times (ν₀ − ν)⁴ (n + 1)/ν, where ν₀ is the laser's 18,797 cm⁻¹ and n is the mode's occupation, here 0.000 at 300 K. These modes include polar ones. Light that is sent straight back makes a wave along its own path, whose field mixes those modes and moves some of their scattering to other frequencies. So the waves were found for 300 directions, and each one's scattering was shared among the modes that it is made of, with a weight of 1/(1 + (Δ/15 cm⁻¹)⁴) for its distance Δ from each. That usually lowers a polar line's activity, and mixing can raise it. The depolarisation ratios are those of the plain tensors. For this line the activity that is seen becomes 6046.69. As the share of the light that is sent straight back, this line's is 227 × 10⁻⁹ per cm and steradian.

| cm⁻¹ | Symmetry | a² | γ² | Activity (Å⁴/amu) | Activity seen | Depolarisation | Area (strongest = 100) | Kinetic energy and motion |
| --- | --- | --- | --- | --- | --- | --- | --- | --- |
| 29.7 | A | 0.0004 | 0.130 | 0.925 | 1.02 | 0.73 | 12.5 | Au 60%, Rb 35% |
| 32.1 | A | 0.0062 | 0.122 | 1.13 | 1.27 | 0.48 | 13.3 | Au 63%, Rb 24% |
| 33.8 | A | 0.0271 | 0.662 | 5.85 | 5.82 | 0.51 | 55.2 | Au 85%; shifts AuH₂ groups |
| 39.4 | A | 0.0018 | 0.222 | 1.63 | 1.67 | 0.69 | 11.8 | Au 72%, Rb 27%; shifts AuH₂ groups |
| 40.4 | A | 0.0475 | 0.293 | 4.19 | 3.84 | 0.27 | 25.9 | Au 58%, Rb 33% |
| 43.0 | A | 0.0032 | 0.0360 | 0.396 | 0.419 | 0.37 | 2.5 | Au 86%; shifts AuH₂ groups |
| 45.3 | A | 0.0143 | 0.190 | 1.97 | 1.94 | 0.41 | 10.5 | Au 70%, Rb 21%; shifts AuH₂ groups |
| 46.4 | A | 0.0006 | 0.0898 | 0.655 | 1.06 | 0.70 | 5.5 | Au 54%, Rb 38% |
| 50.3 | A | 0.0001 | 0.149 | 1.05 | 0.801 | 0.74 | 3.6 | Au 49%, Rb 34%, Mg 15% |
| 52.1 | A | 0.0085 | 0.114 | 1.18 | 1.05 | 0.41 | 4.4 | Au 51%, Rb 45% |
| 54.1 | A | 0.0146 | 0.367 | 3.23 | 3.19 | 0.52 | 12.3 | Au 54%, Rb 30% |
| 56.4 | A | 0.0111 | 0.0987 | 1.19 | 1.13 | 0.33 | 4.1 | Rb 50%, Au 33% |
| 57.6 | A | 0.0005 | 0.0902 | 0.652 | 0.902 | 0.71 | 3.1 | Au 43%, Rb 40% |
| 59.2 | A | 0.0070 | 0.172 | 1.52 | 1.46 | 0.51 | 4.8 | Rb 43%, Au 30%, Mg 23% |
| 65.5 | A | 0.0151 | 0.0762 | 1.21 | 1.14 | 0.23 | 3.1 | Rb 69% |
| 66.4 | A | 0.0024 | 0.121 | 0.955 | 0.999 | 0.61 | 2.6 | Rb 51%, Au 25%, Mg 17% |
| 68.4 | A | 0.0011 | 0.308 | 2.21 | 2.22 | 0.72 | 5.5 | Rb 49%, Au 29%, Mg 17% |
| 72.6 | A | 0.0001 | 0.0654 | 0.462 | 0.443 | 0.74 | 1.0 | Rb 71%, Au 23% |
| 73.8 | A | 0.0099 | 0.0768 | 0.981 | 1.10 | 0.31 | 2.4 | Rb 69%, Au 27% |
| 82.8 | A | 0.0145 | 0.0333 | 0.886 | 0.810 | 0.13 | 1.4 | Rb 75% |
| 90.4 | A | 0.0421 | 0.0311 | 2.11 | 2.02 | 0.05 | 3.0 | Rb 70%, Au 19% |
| 92.1 | A | 0.0059 | 0.0598 | 0.685 | 0.719 | 0.36 | 1.0 | Rb 81% |
| 96.4 | A | 0.0075 | 0.0670 | 0.805 | 0.936 | 0.33 | 1.2 | Rb 72%, Au 23% |
| 107.5 | A | 0.0133 | 0.157 | 1.70 | 1.70 | 0.38 | 1.9 | K 70%, Rb 17% |
| 114.4 | A | 0.0077 | 0.208 | 1.80 | 1.77 | 0.53 | 1.7 | K 67%, Rb 21% |
| 117.2 | A | 0.0022 | 0.110 | 0.865 | 0.955 | 0.61 | 0.9 | K 74% |
| 140.2 | A | 0.100 | 0.385 | 7.21 | 7.20 | 0.19 | 4.9 | Mg 93% |
| 141.5 | A | 0.0015 | 0.785 | 5.56 | 5.03 | 0.73 | 3.4 | Mg 89% |
| 144.2 | A | 0.0026 | 0.464 | 3.36 | 3.88 | 0.71 | 2.5 | Mg 78% |
| 153.1 | A | 0.0067 | 0.509 | 3.86 | 3.80 | 0.65 | 2.2 | Mg 86% |
| 161.2 | A | 0.0171 | 0.191 | 2.11 | 2.15 | 0.37 | 1.2 | Mg 81% |
| 162.9 | A | 0.0008 | 0.265 | 1.89 | 1.96 | 0.73 | 1.0 | Mg 92% |
| 165.0 | A | 0.0049 | 1.50 | 10.7 | 10.5 | 0.72 | 5.4 | Mg 93% |
| 168.6 | A | 0.0009 | 0.372 | 2.65 | 3.29 | 0.73 | 1.6 | Mg 87% |
| 169.9 | A | 0.0025 | 0.460 | 3.34 | 2.97 | 0.71 | 1.5 | Mg 95% |
| 181.0 | A | 0.0107 | 0.679 | 5.23 | 5.23 | 0.64 | 2.3 | Mg 92% |
| 183.3 | A | 0.0003 | 0.131 | 0.932 | 0.886 | 0.73 | 0.4 | Mg 93% |
| 188.6 | A | 0.0170 | 0.230 | 2.38 | 2.39 | 0.41 | 1.0 | Mg 86% |
| 195.7 | A | 0.0193 | 0.410 | 3.74 | 3.74 | 0.49 | 1.5 | Mg 96% |
| 198.6 | A | 0.0181 | 0.688 | 5.63 | 5.63 | 0.58 | 2.1 | Mg 92% |
| 209.8 | A | 0.0314 | 0.527 | 5.10 | 4.81 | 0.45 | 1.7 | Mg 90% |
| 242.8 | A | 0.0435 | 0.147 | 2.99 | 2.61 | 0.17 | 0.7 | Mg 93% |
| 251.4 | A | 0.0013 | 0.104 | 0.787 | 0.797 | 0.66 | 0.2 | Mg 97% |
| 255.0 | A | 0.0003 | 0.0456 | 0.333 | 0.340 | 0.70 | 0.1 | Mg 97% |
| 287.2 | A | 0.817 | 1.90 | 50.1 | 50.3 | 0.13 | 10.7 | Mg 95% |
| 314.1 | A | 0.206 | 2.22 | 24.8 | 25.1 | 0.37 | 4.6 | H 88%; turns AuH₂ groups |
| 322.9 | A | 0.252 | 0.936 | 17.9 | 18.1 | 0.19 | 3.2 | Mg 75%, H 25% |
| 327.6 | A | 0.0781 | 1.93 | 17.0 | 17.0 | 0.52 | 3.0 | Mg 90% |
| 338.3 | A | 0.0023 | 0.435 | 3.15 | 3.13 | 0.71 | 0.5 | Mg 94% |
| 341.2 | A | 0.0075 | 0.276 | 2.27 | 2.13 | 0.57 | 0.3 | Mg 95% |
| 352.9 | A | 0.0447 | 0.330 | 4.33 | 4.24 | 0.30 | 0.7 | Mg 89% |
| 353.4 | A | 0.0002 | 0.114 | 0.806 | 0.790 | 0.74 | 0.1 | Mg 97% |
| 358.2 | A | 0.0601 | 3.80 | 29.3 | 29.5 | 0.64 | 4.5 | H 73%, Mg 27%; turns AuH₂ groups |
| 376.8 | A | 0.396 | 14.1 | 117 | 112 | 0.57 | 15.9 | H 92%; turns AuH₃ groups |
| 381.8 | A | 0.0119 | 3.27 | 23.4 | 24.2 | 0.72 | 3.4 | H 91%; turns AuH₂ groups |
| 432.5 | A | 0.723 | 22.9 | 193 | 197 | 0.55 | 22.9 | H 96%; turns AuH₃ groups |
| 469.9 | A | 1.52 | 5.12 | 104 | 97.4 | 0.17 | 10.1 | H 95% |
| 493.4 | A | 0.369 | 10.3 | 89.0 | 61.7 | 0.54 | 6.0 | H 95% |
| 495.1 | A | 0.0004 | 0.597 | 4.20 | 35.0 | 0.74 | 3.4 | H 95% |
| 510.3 | A | 0.554 | 14.7 | 128 | 129 | 0.53 | 12.0 | H 96% |
| 526.7 | A | 0.406 | 2.66 | 36.9 | 28.8 | 0.28 | 2.6 | H 97% |
| 534.7 | A | 1.43 | 3.34 | 87.5 | 86.4 | 0.13 | 7.5 | H 97% |
| 547.8 | A | 0.370 | 10.4 | 89.6 | 79.3 | 0.54 | 6.7 | H 98% |
| 552.7 | A | 0.0176 | 1.95 | 14.4 | 15.8 | 0.68 | 1.3 | H 98%; turns AuH₂ groups |
| 565.4 | A | 0.384 | 3.73 | 43.4 | 45.3 | 0.35 | 3.7 | H 98% |
| 574.7 | A | 0.214 | 2.23 | 25.3 | 25.3 | 0.36 | 2.0 | H 98% |
| 588.1 | A | 0.599 | 4.35 | 57.5 | 114 | 0.29 | 8.8 | H 98% |
| 602.9 | A | 5.24 | 41.1 | 523 | 430 | 0.31 | 32.1 | H 97%; bends AuH₃ groups |
| 637.5 | A | 0.328 | 6.92 | 63.2 | 69.3 | 0.49 | 4.8 | H 98% |
| 663.3 | A | 0.604 | 5.44 | 65.3 | 48.0 | 0.33 | 3.2 | H 98% |
| 679.5 | A | 0.912 | 7.03 | 90.3 | 83.9 | 0.31 | 5.4 | H 98% |
| 685.2 | A | 0.0394 | 2.66 | 20.4 | 25.2 | 0.64 | 1.6 | H 97% |
| 744.0 | A | 0.246 | 23.1 | 173 | 152 | 0.67 | 8.7 | H 98% |
| 755.9 | A | 5.98 | 30.5 | 483 | 418 | 0.23 | 23.3 | H 98%; bends AuH₃ groups |
| 775.5 | A | 0.0338 | 0.864 | 7.57 | 16.2 | 0.52 | 0.9 | H 97%; stretches Mg–H |
| 787.6 | A | 0.0584 | 1.16 | 10.7 | 17.9 | 0.48 | 1.0 | H 97%; stretches Mg–H |
| 796.5 | A | 1.16 | 5.06 | 87.8 | 80.1 | 0.21 | 4.2 | H 99%; bends AuH₃ groups |
| 799.9 | A | 0.699 | 0.801 | 37.1 | 34.9 | 0.07 | 1.8 | H 99% |
| 815.2 | A | 0.646 | 2.18 | 44.3 | 35.1 | 0.17 | 1.8 | H 99%; turns AuH₂ groups |
| 821.0 | A | 0.123 | 0.924 | 12.0 | 15.3 | 0.30 | 0.8 | H 99%; turns AuH₂ groups |
| 825.3 | A | 0.0674 | 1.07 | 10.5 | 14.2 | 0.44 | 0.7 | H 99%; stretches Mg–H |
| 851.4 | A | 0.266 | 5.06 | 47.4 | 41.6 | 0.47 | 2.0 | H 99%; stretches Mg–H |
| 871.5 | A | 0.0187 | 0.767 | 6.22 | 5.64 | 0.59 | 0.3 | H 97%; stretches Mg–H |
| 897.2 | A | 0.172 | 3.26 | 30.5 | 26.7 | 0.47 | 1.2 | H 98%; stretches Mg–H |
| 900.5 | A | 0.256 | 5.65 | 51.1 | 32.4 | 0.50 | 1.5 | H 98%; stretches Mg–H |
| 911.7 | A | 0.618 | 1.15 | 35.9 | 30.9 | 0.11 | 1.4 | H 99%; stretches Mg–H |
| 915.9 | A | 0.0930 | 1.36 | 13.7 | 18.6 | 0.42 | 0.8 | H 98%; stretches Mg–H |
| 931.1 | A | 0.0079 | 1.11 | 8.13 | 21.1 | 0.69 | 0.9 | H 99%; stretches Mg–H |
| 932.4 | A | 0.696 | 1.07 | 38.8 | 49.8 | 0.09 | 2.1 | H 99%; stretches Mg–H |
| 938.0 | A | 1.70 | 4.45 | 108 | 72.3 | 0.14 | 3.1 | H 98%; stretches Mg–H |
| 949.7 | A | 0.343 | 4.00 | 43.5 | 29.9 | 0.38 | 1.3 | H 98%; stretches Mg–H |
| 967.3 | A | 0.739 | 4.32 | 63.5 | 55.6 | 0.26 | 2.3 | H 98%; stretches Mg–H |
| 975.5 | A | 0.234 | 4.91 | 44.9 | 43.3 | 0.49 | 1.8 | H 98%; stretches Mg–H |
| 982.4 | A | 0.0645 | 4.98 | 37.8 | 44.8 | 0.65 | 1.8 | H 98%; stretches Mg–H |
| 988.3 | A | 0.0018 | 15.7 | 110 | 98.5 | 0.75 | 3.9 | H 99%; stretches Mg–H |
| 1010.3 | A | 0.0003 | 6.60 | 46.2 | 20.2 | 0.75 | 0.8 | H 95%; stretches Mg–H |
| 1022.3 | A | 0.154 | 0.447 | 10.1 | 19.0 | 0.15 | 0.7 | H 98%; stretches Mg–H |
| 1059.1 | A | 0.0224 | 0.435 | 4.05 | 6.25 | 0.48 | 0.2 | H 97%; stretches Mg–H |
| 1061.1 | A | 0.0081 | 1.21 | 8.83 | 7.42 | 0.70 | 0.3 | H 98%; stretches Mg–H |
| 1084.2 | A | 0.203 | 8.05 | 65.5 | 55.8 | 0.58 | 2.0 | H 98%; stretches Mg–H |
| 1094.3 | A | 0.839 | 3.04 | 59.1 | 38.4 | 0.18 | 1.3 | H 99%; stretches Mg–H |
| 1096.6 | A | 0.263 | 1.33 | 21.2 | 17.1 | 0.23 | 0.6 | H 100%; stretches Mg–H |
| 1106.8 | A | 0.0088 | 0.403 | 3.22 | 17.4 | 0.60 | 0.6 | H 99%; stretches Mg–H |
| 1111.9 | A | 0.429 | 3.83 | 46.1 | 33.3 | 0.33 | 1.1 | H 99%; stretches Mg–H |
| 1113.5 | A | 0.908 | 0.400 | 43.7 | 33.0 | 0.03 | 1.1 | H 99%; stretches Mg–H |
| 1117.7 | A | 0.544 | 1.71 | 36.4 | 32.2 | 0.16 | 1.1 | H 99%; stretches Mg–H |
| 1119.4 | A | 0.0889 | 1.31 | 13.2 | 23.4 | 0.43 | 0.8 | H 99%; stretches Mg–H |
| 1137.4 | A | 0.0608 | 3.11 | 24.5 | 29.0 | 0.61 | 1.0 | H 99%; stretches Mg–H |
| 1154.1 | A | 0.263 | 1.71 | 23.8 | 30.0 | 0.27 | 1.0 | H 99%; stretches Mg–H |
| 1165.3 | A | 0.319 | 0.969 | 21.1 | 18.4 | 0.16 | 0.6 | H 99%; stretches Mg–H |
| 1186.3 | A | 5.67 | 0.529 | 259 | 258 | 0.01 | 8.1 | H 99%; stretches Mg–H |
| 1199.8 | A | 16.4 | 1.80 | 750 | 758 | 0.01 | 23.5 | H 99%; stretches Mg–H |
| 1201.5 | A | 0.147 | 1.03 | 13.9 | 12.5 | 0.29 | 0.4 | H 99%; stretches Mg–H |
| 1207.9 | A | 3.55 | 1.85 | 173 | 181 | 0.03 | 5.6 | H 99%; stretches Mg–H |
| 1218.8 | A | 5.64 | 1.38 | 263 | 225 | 0.02 | 6.9 | H 99%; stretches Mg–H |
| 1250.7 | A | 0.351 | 0.788 | 21.3 | 21.9 | 0.12 | 0.6 | H 99%; stretches Mg–H |
| 1263.0 | A | 0.0053 | 3.22 | 22.8 | 22.4 | 0.74 | 0.7 | H 99%; stretches Mg–H |
| 1282.8 | A | 0.140 | 0.0667 | 6.76 | 9.00 | 0.03 | 0.3 | H 99%; stretches Mg–H |
| 1302.8 | A | 0.192 | 2.31 | 24.8 | 22.1 | 0.39 | 0.6 | H 99%; stretches Mg–H |
| 1329.8 | A | 0.0404 | 0.494 | 5.28 | 4.37 | 0.39 | 0.1 | H 99%; stretches Mg–H |
| 1360.1 | A | 1.64 | 6.26 | 118 | 79.5 | 0.19 | 2.1 | H 100%; stretches Mg–H |
| 1375.3 | A | 0.820 | 0.625 | 41.3 | 41.0 | 0.05 | 1.1 | H 100%; stretches Mg–H |
| 1399.8 | A | 9.20 | 14.9 | 518 | 539 | 0.09 | 13.7 | H 100%; stretches Mg–H |
| 1428.7 | A | 1.13 | 9.68 | 119 | 117 | 0.32 | 2.9 | H 99%; stretches Mg–H |
| 1644.8 | A | 5.05 | 73.6 | 743 | 741 | 0.42 | 15.1 | H 99%; stretches Au–H out of phase |
| 1798.1 | A | 0.0078 | 1.47 | 10.6 | 10.4 | 0.71 | 0.2 | H 99%; stretches Au–H out of phase |
| 1805.7 | A | 0.342 | 1.75 | 27.6 | 35.0 | 0.23 | 0.6 | H 99%; stretches Au–H out of phase |
| 1817.2 | A | 0.653 | 6.58 | 75.4 | 66.3 | 0.35 | 1.2 | H 99%; stretches Au–H out of phase |
| 1907.1 | A | 57.4 | 497 | 6063 | 6047 | 0.33 | 100.0 | H 100%; stretches Au–H |
| 2089.1 | A | 8.98 | 66.7 | 871 | 879 | 0.30 | 12.7 | H 100%; stretches Au–H symmetrically |
| 2091.3 | A | 16.6 | 130 | 1658 | 1655 | 0.31 | 23.9 | H 100%; stretches Au–H symmetrically |
| 2102.4 | A | 19.6 | 133 | 1808 | 1808 | 0.28 | 25.9 | H 100%; stretches Au–H symmetrically |

The Raman tensors are static ones, which hold for a laser well below the crystal's electronic transitions. On its k-mesh, r²SCAN+rVV10 gives a gap of 2.52 eV and a smallest direct gap of 2.57 eV. The r²SCAN run for the field gives a gap of 2.56 eV on its own mesh. The laser's 2.33 eV is 0.19 eV below the smallest calculated gap, where the approach to resonance can already strengthen some lines more than others.

These gaps are only a guide to where absorption starts, since semilocal functionals tend to make gaps too small, a k-mesh can miss the band edges, and excitons are left out. The modes' frequencies and symmetries don't depend on the laser, but the strengths are those of scattering far from resonance, and a spectrum measured with this laser may have different ones.

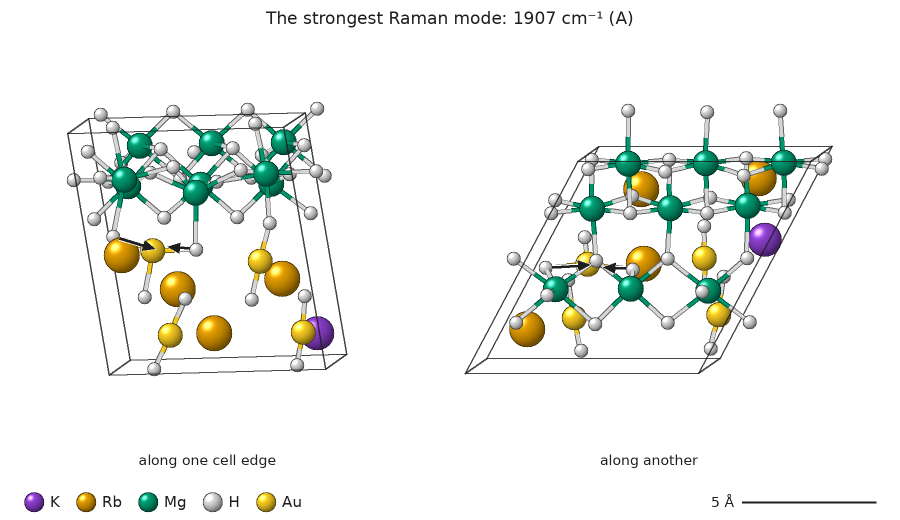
The strongest Raman mode of ordering F1-1 (P1), at 1907 cm⁻¹ (A). Its kinetic energy and motion: H 100%; stretches Au–H. The arrows give the atoms' displacements, much enlarged and seen along two edges of the cell. Those under 15% of the largest are left out.

With each line a Lorentzian of 6 cm⁻¹, an assumed width, the spectrum's peaks are as follows, in % of the tallest.

| cm⁻¹ | Height |
| --- | --- |
| 34 | 78.9 |
| 40 | 56.5 |
| 54 | 28.0 |
| 67 | 13.9 |
| 83 | 3.8 |
| 91 | 5.4 |
| 108 | 3.0 |
| 115 | 3.2 |
| 141 | 9.7 |
| 153 | 3.9 |
| 165 | 8.3 |
| 181 | 3.5 |
| 188 | 2.2 |
| 198 | 3.5 |
| 210 | 2.1 |
| 243 | 1.0 |
| 251 | 0.5 |
| 287 | 10.9 |
| 314 | 5.4 |
| 323 | 4.9 |
| 327 | 4.5 |
| 338 | 1.5 |
| 358 | 5.4 |
| 377 | 17.1 |
| 432 | 23.2 |
| 470 | 10.6 |
| 494 | 9.5 |
| 510 | 12.7 |
| 527 | 4.3 |
| 535 | 8.7 |
| 548 | 8.0 |
| 566 | 4.7 |
| 575 | 3.4 |
| 588 | 10.4 |
| 603 | 32.6 |
| 638 | 5.3 |
| 663 | 3.6 |
| 680 | 6.0 |
| 744 | 10.2 |
| 756 | 23.9 |
| 775 | 1.7 |
| 788 | 1.9 |
| 797 | 5.4 |
| 815 | 2.3 |
| 821 | 1.6 |
| 852 | 2.1 |
| 872 | 0.4 |
| 900 | 2.3 |
| 912 | 2.0 |
| 932 | 3.8 |
| 938 | 3.9 |
| 950 | 1.7 |
| 968 | 2.8 |
| 976 | 2.6 |
| 983 | 3.1 |
| 988 | 4.5 |
| 1010 | 1.0 |
| 1022 | 0.9 |
| 1060 | 0.6 |
| 1084 | 2.2 |
| 1095 | 2.1 |
| 1113 | 2.9 |
| 1118 | 2.5 |
| 1138 | 1.2 |
| 1154 | 1.3 |
| 1166 | 1.1 |
| 1186 | 9.5 |
| 1200 | 25.1 |
| 1207 | 9.3 |
| 1219 | 8.0 |
| 1251 | 0.9 |
| 1263 | 0.8 |
| 1283 | 0.4 |
| 1303 | 0.7 |
| 1330 | 0.2 |
| 1360 | 2.3 |
| 1376 | 1.4 |
| 1400 | 13.8 |
| 1429 | 3.1 |
| 1645 | 15.2 |
| 1799 | 0.4 |
| 1806 | 0.8 |
| 1817 | 1.3 |
| 1907 | 100.0 |
| 2091 | 34.7 |
| 2102 | 28.2 |

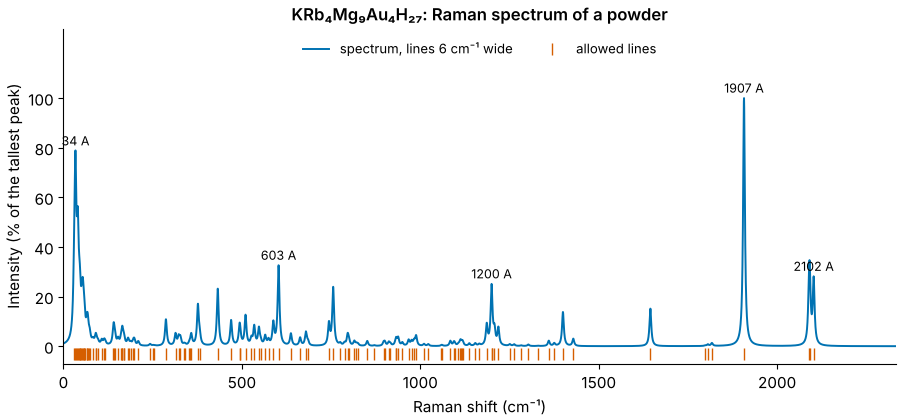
The Stokes Raman spectrum of a powder of ordering F1-1 (P1), for a laser at 532 nm and 300 K, with resonance left out, with an assumed width of 6 cm⁻¹. The ticks mark every real line that symmetry allows.

#### Error bars

The program's estimate of 0.0862 Å² is 0% of the largest slope, 17.7 Å². An area goes as a slope's square, so the strongest lines' areas are within about 1%, and weak lines' less well.

The error bars are numerical, and rounded up. They leave out the functional's own error, which is usually the larger, and all effects of temperature.

### Ordering F1-2 (P1)

#### The Raman tensors

A vibration scatters light if it changes the polarisability. The modes are from r²SCAN+rVV10. Third-order perturbation theory in r²SCAN, in our DFT code, gives how a shift of each atom changes the cell's polarisability. It also gives an estimate of its own error.

It returned these slopes of the polarisability in Å², for a shift of each atom along each axis, and 0.288 Å² as its estimate of any one's error. They were then made to sum to zero over the atoms, and averaged over the symmetry.

| Atom | Shift | xx | yy | zz | yz | xz | xy |
| --- | --- | --- | --- | --- | --- | --- | --- |
| H1 | x | 0.2000 | 0.1834 | 0.0360 | -0.0408 | -0.0242 | -0.4795 |
| H1 | y | -1.1216 | -1.3916 | -1.0015 | 0.0968 | -0.1672 | 0.0407 |
| H1 | z | 0.9668 | 0.8809 | 2.2547 | 0.4137 | -0.0328 | -0.0808 |
| H2 | x | -21.3385 | 0.6005 | 0.5421 | -0.4831 | 1.4416 | -3.4412 |
| H2 | y | -4.7566 | -4.8359 | -2.4126 | 2.1869 | 0.1282 | -0.6724 |
| H2 | z | 1.9035 | 2.5696 | 1.3245 | -1.4579 | -0.4130 | 0.1759 |
| H3 | x | -0.1961 | -0.0939 | -0.0723 | -0.0825 | 0.0911 | 0.6918 |
| H3 | y | 1.4126 | 1.2315 | 0.8659 | -0.1128 | -0.0836 | -0.1046 |
| H3 | z | 0.0168 | -0.8141 | -0.9782 | 0.6723 | -0.0973 | 0.0388 |
| H4 | x | 0.4098 | 0.0577 | 0.3115 | 0.2392 | -0.2385 | -0.4284 |
| H4 | y | -1.0331 | -0.7659 | -0.5718 | 0.7772 | 0.3074 | -0.1100 |
| H4 | z | 0.2370 | 0.8960 | 1.4690 | 0.2228 | -0.0483 | 0.1363 |
| H5 | x | 0.1455 | 0.1122 | -0.4091 | 0.2230 | -1.0557 | 1.0074 |
| H5 | y | -0.4774 | 0.5006 | 1.5122 | -1.9125 | 0.1829 | -0.2652 |
| H5 | z | -0.5762 | -2.4786 | -3.7293 | 2.0069 | -0.6560 | 0.2756 |
| H6 | x | 0.1567 | 0.3422 | 0.5442 | 0.6718 | -0.8311 | 1.1825 |
| H6 | y | 1.8111 | 3.4760 | 4.1204 | 2.3589 | 0.3656 | 0.3821 |
| H6 | z | -1.0083 | 2.1394 | 0.1522 | 1.4608 | 0.3743 | 0.2886 |
| H7 | x | -0.5175 | -0.0771 | -0.2111 | -0.2814 | -0.1301 | -0.6076 |
| H7 | y | -0.7474 | -0.4775 | -0.2720 | 0.7234 | -0.1757 | 0.2337 |
| H7 | z | 0.2991 | 0.9454 | 1.0048 | -0.0217 | 0.1064 | -0.2058 |
| H8 | x | -3.2531 | -0.6657 | -0.7472 | 0.4258 | 1.1693 | -2.5868 |
| H8 | y | 2.7268 | 0.6339 | 2.4837 | -1.6440 | -0.0780 | 0.3308 |
| H8 | z | -2.4512 | -3.4864 | 3.0378 | -1.3026 | 0.2970 | -0.3420 |
| H9 | x | -0.3510 | 0.0687 | -0.4166 | -0.3496 | -0.8143 | 0.9384 |
| H9 | y | 2.0162 | 3.6012 | 4.4112 | 2.1748 | 0.1231 | -0.1295 |
| H9 | z | -0.5125 | 1.1968 | -0.5874 | 2.0075 | -0.2033 | -0.2574 |
| H10 | x | -0.3323 | -0.0031 | -0.4045 | -0.1274 | 0.2523 | -1.5104 |
| H10 | y | -2.0327 | -2.4330 | -1.5846 | 0.0392 | -0.3792 | -0.2190 |
| H10 | z | 0.0008 | 0.0052 | -0.2170 | -0.1734 | -0.5664 | -0.3866 |
| H11 | x | 0.3464 | 0.6770 | 0.9110 | -0.7603 | -0.7827 | 0.3709 |
| H11 | y | -0.0045 | 3.3758 | 2.3284 | -3.2889 | -0.5166 | 0.1205 |
| H11 | z | -0.6045 | -2.9418 | -3.6410 | 2.9169 | 0.7986 | -0.4215 |
| H12 | x | -0.2606 | 0.1809 | -0.0827 | -0.2935 | -0.0655 | 0.5374 |
| H12 | y | 0.8636 | -0.0041 | 0.3068 | 0.1805 | -0.3570 | 0.1435 |
| H12 | z | -0.4265 | -0.6895 | -1.1472 | 0.2740 | -0.0249 | -0.1869 |
| H13 | x | 0.4617 | 0.2081 | 0.1597 | -0.0444 | 0.1019 | -1.0100 |
| H13 | y | -1.6471 | -1.5217 | -1.2804 | 0.3170 | 0.2789 | 0.1599 |
| H13 | z | -0.0762 | 0.4358 | 0.4809 | -0.1490 | 0.1738 | 0.1302 |
| H14 | x | 0.0986 | 0.4790 | 0.6730 | -0.3512 | 0.4006 | -0.2798 |
| H14 | y | -0.1262 | -3.1639 | -2.7270 | 3.1451 | -0.3970 | 0.5908 |
| H14 | z | 0.4816 | 3.2762 | 4.1708 | -2.8344 | 0.5636 | -0.4846 |
| H15 | x | -0.0590 | -0.1294 | 0.1242 | 0.1137 | -0.1044 | 0.3385 |
| H15 | y | 0.4499 | 0.7114 | 0.6527 | 0.6353 | 0.1388 | -0.0962 |
| H15 | z | -0.1652 | -0.2832 | -0.9541 | 0.2087 | 0.2020 | 0.0391 |
| H16 | x | 0.1223 | 0.0986 | 0.4089 | 0.1483 | 0.4632 | -1.3431 |
| H16 | y | -1.8087 | -3.0538 | -1.9845 | -0.5360 | 0.0020 | 0.3136 |
| H16 | z | 0.8464 | 0.1486 | 0.1422 | -0.6860 | 0.4276 | 0.0198 |
| H17 | x | -0.3652 | -1.1222 | -0.9304 | 0.9186 | -0.4334 | -0.1171 |
| H17 | y | -0.0515 | 3.5926 | 2.4805 | -3.5168 | 0.5064 | -0.2528 |
| H17 | z | -0.5996 | -3.1115 | -3.9630 | 3.1469 | -0.6754 | 0.1745 |
| H18 | x | 0.1807 | -0.0860 | 0.0408 | 0.1308 | 0.0817 | 0.5332 |
| H18 | y | 1.0289 | 0.4236 | 0.7378 | -0.2136 | 0.1267 | -0.0734 |
| H18 | z | 0.0255 | -0.4336 | -0.8629 | 0.2231 | -0.1489 | -0.0176 |
| H19 | x | -0.4851 | 1.2595 | -0.3690 | -0.7142 | -1.0757 | 0.4820 |
| H19 | y | 0.2836 | -0.3107 | 0.4981 | 0.1096 | -0.6321 | 0.8766 |
| H19 | z | -0.0659 | 1.1956 | 0.5569 | -0.8065 | -0.2718 | -0.0928 |
| H20 | x | 15.8661 | 2.0461 | 0.9676 | -0.3814 | -0.3913 | 0.7284 |
| H20 | y | 4.8481 | -3.9652 | -1.7199 | 1.8786 | 0.1750 | 1.9168 |
| H20 | z | -2.2144 | 3.3331 | 1.2509 | -1.1518 | 0.8883 | 0.0691 |
| H21 | x | -0.7874 | 0.5046 | -0.4197 | -0.6033 | 0.5474 | 1.1224 |
| H21 | y | 0.1098 | -0.7596 | 0.9463 | 1.2556 | -0.7755 | 0.4552 |
| H21 | z | -0.2077 | -0.3087 | -0.7420 | 0.9671 | -0.0536 | -0.3112 |
| H22 | x | 1.1545 | 0.1316 | 0.6426 | 0.2023 | -1.2197 | 0.1740 |
| H22 | y | 0.1824 | -0.3425 | -0.4432 | 0.0949 | 0.7543 | -0.7602 |
| H22 | z | -1.0424 | -0.2486 | -0.0426 | -0.5684 | 0.2821 | 0.3367 |
| H23 | x | 0.0000 | -0.0647 | -0.0529 | -0.2872 | 0.5624 | -0.2732 |
| H23 | y | 0.0561 | -0.7806 | -1.2317 | 1.4423 | -0.0341 | -0.0901 |
| H23 | z | 0.2828 | 2.1565 | 4.3767 | -2.4207 | -0.3287 | 0.2004 |
| H24 | x | 1.2792 | 0.4305 | 0.9604 | 0.0500 | 0.6261 | 0.5354 |
| H24 | y | 1.0961 | -0.1424 | 0.6788 | 0.7054 | 0.4332 | -0.4833 |
| H24 | z | 0.7406 | 0.4241 | 0.0756 | 0.1315 | 0.3358 | 0.0787 |
| H25 | x | -0.5320 | -0.4956 | -0.3082 | 0.0887 | -0.9253 | 0.1469 |
| H25 | y | -0.8862 | -1.3021 | -1.3703 | 0.0082 | -0.0556 | 0.0661 |
| H25 | z | -0.7070 | -0.2458 | -0.2115 | -0.6545 | -0.0350 | -0.1504 |
| H26 | x | -0.4800 | 0.4361 | 0.3273 | -0.0987 | 0.6487 | -0.3904 |
| H26 | y | -0.3677 | -1.4594 | -1.6265 | 1.4623 | -0.1635 | 0.1709 |
| H26 | z | 0.4396 | 2.1115 | 4.2786 | -2.6024 | 0.4196 | -0.2238 |
| H27 | x | -0.5789 | -0.5279 | -0.4277 | 0.1707 | 0.6687 | 0.5698 |
| H27 | y | 0.8808 | -0.0951 | 0.7181 | 0.2581 | -0.0572 | -0.1315 |
| H27 | z | 0.8311 | 0.3494 | 0.4826 | 0.0663 | -0.1316 | 0.1207 |
| Mg1 | x | 0.0930 | -0.9609 | -0.6891 | -0.4052 | 0.1207 | 0.3492 |
| Mg1 | y | 0.5436 | 1.7841 | 0.4634 | -0.9987 | 0.4832 | 0.7530 |
| Mg1 | z | -0.1430 | -0.0841 | 0.7026 | 1.4144 | 0.1935 | -0.3630 |
| Mg2 | x | -0.3884 | 0.4533 | 0.4773 | 0.9746 | 0.9860 | 0.1685 |
| Mg2 | y | 0.6793 | 2.2447 | 1.3346 | -1.1863 | -0.2629 | -0.7518 |
| Mg2 | z | 1.5310 | 0.4127 | 0.9222 | 1.6823 | 0.0280 | 0.1703 |
| Mg3 | x | 0.3459 | 0.2684 | 0.0709 | -0.6521 | 0.1544 | -1.1230 |
| Mg3 | y | 0.1832 | 0.3755 | 0.1713 | -1.4319 | -0.3858 | -0.0094 |
| Mg3 | z | 0.1381 | 0.9079 | 0.8341 | 1.4800 | -0.1683 | 0.0200 |
| Mg4 | x | 0.4761 | -0.4598 | -0.1903 | -0.2433 | -0.1491 | 1.0249 |
| Mg4 | y | -0.2739 | 0.0902 | -0.3447 | -0.3501 | 0.1289 | -0.1147 |
| Mg4 | z | -0.5815 | -0.7263 | -1.5437 | -1.3415 | 0.2408 | -0.1072 |
| Mg5 | x | -0.6470 | -0.1491 | 0.0328 | -0.1356 | -0.6976 | -0.2332 |
| Mg5 | y | 0.3052 | -0.4062 | -0.9328 | -0.9808 | 0.1282 | -0.1188 |
| Mg5 | z | 0.2377 | -0.1269 | -1.0967 | -2.1327 | -0.1718 | -0.0657 |
| Mg6 | x | 0.1402 | 0.5178 | 0.0368 | 0.4137 | -0.3793 | 0.1997 |
| Mg6 | y | 0.0518 | -0.7197 | -0.4560 | -0.2588 | -0.1623 | -0.0642 |
| Mg6 | z | -1.3375 | -1.1543 | -1.8254 | -1.1747 | 0.0484 | 0.6535 |
| Mg7 | x | 2.3991 | 2.1000 | 1.1450 | -0.5777 | -0.3785 | -0.1256 |
| Mg7 | y | 2.4816 | 5.0309 | 1.0362 | -2.0095 | 0.4864 | -0.0363 |
| Mg7 | z | -0.7688 | -1.3921 | -0.4743 | 0.9834 | 0.3648 | 0.0174 |
| Mg8 | x | -5.9781 | -5.2384 | -2.0969 | 1.7835 | 0.3798 | -1.3905 |
| Mg8 | y | 1.6197 | 3.5660 | -0.3852 | -2.4943 | -0.0035 | -0.7276 |
| Mg8 | z | -0.4257 | -0.8009 | -1.6093 | 1.0026 | -0.5539 | 0.3514 |
| Mg9 | x | -0.6541 | 0.1519 | 0.3596 | 0.0354 | 0.5367 | -0.6835 |
| Mg9 | y | -0.6165 | 1.1695 | 0.2401 | -0.4499 | 0.2023 | -0.2783 |
| Mg9 | z | 0.4335 | -0.3232 | -0.0495 | 0.6295 | -0.3429 | -0.1947 |
| K1 | x | -1.1502 | -0.7951 | -0.2170 | 0.1010 | -0.1614 | -0.1198 |
| K1 | y | 0.0705 | 0.1359 | 0.3400 | 0.5026 | 0.0167 | 0.0910 |
| K1 | z | 0.5543 | 0.9513 | 0.2324 | -1.0808 | -0.0956 | 0.3209 |
| Rb1 | x | -1.5363 | -0.6502 | -0.4479 | 0.5070 | -0.9776 | 0.2393 |
| Rb1 | y | -0.3449 | 0.7737 | -0.8939 | 1.2792 | 0.1955 | 0.2008 |
| Rb1 | z | -1.2836 | -0.0747 | 0.5539 | -0.4337 | -0.0240 | 0.0310 |
| Rb2 | x | 0.6100 | 1.0731 | 0.5018 | -0.5799 | -0.0835 | 0.1438 |
| Rb2 | y | -0.4748 | 0.7084 | -0.9313 | 0.7482 | -0.1199 | -0.1956 |
| Rb2 | z | 0.5792 | 0.1256 | 0.1550 | -1.2108 | -0.0314 | 0.0252 |
| Rb3 | x | 0.1969 | 0.0992 | 0.2579 | -0.3078 | 0.7377 | -0.1862 |
| Rb3 | y | 0.4139 | -2.9478 | 0.7109 | -0.0200 | -0.1703 | -0.1077 |
| Rb3 | z | -0.7079 | -1.4361 | -0.0540 | 1.5424 | -0.2203 | -0.3292 |
| Rb4 | x | 0.3823 | 0.2377 | -0.0634 | -0.1839 | 0.7436 | -0.0607 |
| Rb4 | y | -0.3136 | -0.4915 | -0.8402 | 0.2651 | -0.0888 | -0.2029 |
| Rb4 | z | 1.8372 | 1.6079 | 0.2120 | -0.5641 | 0.1761 | 0.2171 |
| Au1 | x | 7.7775 | 0.3369 | -0.7302 | -0.4499 | -0.5416 | 2.7795 |
| Au1 | y | 7.2133 | -0.2147 | 0.0037 | -1.6120 | -1.0506 | -1.6205 |
| Au1 | z | -4.6313 | -2.1754 | 0.9032 | -0.7094 | -2.1808 | -1.3312 |
| Au2 | x | 6.4831 | -0.9557 | 0.1519 | 0.8432 | -0.6555 | 0.8747 |
| Au2 | y | -13.2945 | 2.0300 | 0.0342 | -0.8751 | 0.6518 | 0.9017 |
| Au2 | z | 8.1771 | -1.0957 | -1.7965 | 2.0037 | 1.8296 | 0.9868 |
| Au3 | x | 7.8974 | -0.3652 | -0.2535 | -0.9320 | 0.8331 | 1.4587 |
| Au3 | y | -0.7363 | -2.9554 | -2.3813 | 0.4222 | -0.5141 | -2.8293 |
| Au3 | z | 0.3028 | -1.1269 | -2.1583 | -1.4562 | -2.0170 | -0.2935 |
| Au4 | x | -7.3323 | -0.2152 | -0.1435 | 1.3254 | 0.5691 | -0.2072 |
| Au4 | y | -0.2128 | -0.9151 | -1.6839 | 0.8246 | 0.8148 | 2.6976 |
| Au4 | z | -0.3258 | -0.5111 | -1.8898 | -0.5240 | 1.7425 | 0.9680 |

Summing over the atoms with a mode's eigenvector, over the roots of the masses, gives its Raman tensor, in Å²/√amu. A degenerate mode has one for each partner.

| cm⁻¹ | Symmetry | xx | yy | zz | yz | xz | xy |
| --- | --- | --- | --- | --- | --- | --- | --- |
| 30.4 | A | 0.132 | -0.134 | -0.067 | -0.142 | -0.142 | -0.120 |
| 33.0 | A | -0.676 | 0.057 | 0.100 | 0.149 | -0.013 | -0.162 |
| 34.3 | A | 0.016 | -0.003 | -0.172 | -0.041 | 0.025 | 0.215 |
| 39.3 | A | -0.474 | -0.029 | 0.044 | -0.013 | 0.157 | 0.085 |
| 41.2 | A | 0.435 | 0.225 | 0.001 | 0.172 | 0.062 | 0.131 |
| 43.0 | A | -0.021 | 0.025 | 0.036 | -0.010 | 0.097 | -0.035 |
| 46.6 | A | 0.398 | 0.089 | 0.037 | 0.220 | -0.036 | 0.045 |
| 47.5 | A | -0.188 | 0.053 | -0.041 | 0.058 | -0.038 | 0.111 |
| 51.3 | A | 0.107 | -0.139 | -0.074 | -0.084 | -0.058 | 0.032 |
| 53.3 | A | -0.105 | -0.118 | -0.099 | -0.033 | 0.063 | -0.102 |
| 54.3 | A | -0.681 | 0.029 | 0.005 | -0.081 | -0.144 | -0.041 |
| 55.5 | A | 0.363 | -0.072 | -0.145 | -0.014 | -0.023 | 0.007 |
| 56.2 | A | 0.063 | 0.026 | 0.059 | -0.072 | -0.074 | 0.077 |
| 58.9 | A | 0.170 | -0.178 | 0.114 | -0.172 | -0.026 | 0.036 |
| 61.7 | A | -0.118 | 0.015 | -0.029 | 0.111 | -0.005 | -0.170 |
| 66.6 | A | 0.095 | -0.302 | 0.054 | -0.185 | 0.032 | -0.026 |
| 68.8 | A | 0.281 | 0.019 | 0.077 | 0.105 | 0.050 | -0.043 |
| 71.7 | A | -0.115 | -0.132 | 0.012 | -0.020 | -0.085 | -0.074 |
| 77.7 | A | 0.039 | 0.087 | 0.239 | 0.102 | -0.020 | 0.027 |
| 82.5 | A | 0.167 | 0.193 | -0.030 | -0.022 | 0.112 | 0.046 |
| 85.4 | A | 0.129 | 0.234 | 0.062 | 0.028 | -0.078 | -0.012 |
| 91.0 | A | 0.081 | 0.160 | -0.187 | 0.039 | -0.082 | 0.007 |
| 93.5 | A | -0.274 | 0.160 | -0.098 | 0.208 | 0.081 | -0.043 |
| 100.5 | A | -0.086 | -0.174 | 0.106 | -0.066 | 0.013 | -0.011 |
| 112.4 | A | 0.080 | 0.156 | 0.090 | -0.117 | 0.105 | -0.035 |
| 126.3 | A | -0.225 | 0.418 | 0.149 | -0.165 | -0.027 | 0.067 |
| 139.8 | A | 0.220 | 0.091 | 0.675 | -0.347 | 0.141 | 0.037 |
| 141.2 | A | -0.572 | -0.011 | 0.008 | -0.205 | 0.041 | -0.086 |
| 146.5 | A | 0.110 | -0.216 | -0.156 | 0.017 | -0.057 | 0.190 |
| 153.0 | A | 0.582 | -0.215 | 0.056 | 0.052 | -0.099 | 0.214 |
| 161.3 | A | 0.185 | -0.341 | 0.081 | -0.005 | 0.165 | -0.002 |
| 162.4 | A | 0.476 | -0.070 | 0.037 | 0.052 | -0.076 | 0.041 |
| 164.1 | A | 0.379 | -0.092 | -0.152 | -0.714 | -0.044 | 0.022 |
| 166.0 | A | -0.105 | 0.143 | -0.056 | -0.196 | -0.069 | 0.077 |
| 169.3 | A | 0.002 | 0.129 | 0.081 | 0.201 | -0.027 | 0.340 |
| 180.7 | A | 0.072 | -0.232 | -0.053 | 0.382 | -0.012 | -0.006 |
| 183.3 | A | 0.019 | 0.010 | -0.219 | -0.107 | 0.011 | -0.109 |
| 187.0 | A | 0.211 | -0.006 | 0.135 | -0.327 | -0.029 | 0.027 |
| 194.9 | A | -0.062 | -0.307 | -0.029 | 0.120 | -0.133 | -0.333 |
| 197.6 | A | 0.402 | 0.178 | -0.493 | 0.062 | -0.077 | 0.020 |
| 208.0 | A | 0.187 | -0.436 | -0.371 | 0.097 | -0.023 | -0.039 |
| 243.5 | A | -0.043 | 0.225 | 0.221 | 0.244 | 0.062 | -0.038 |
| 251.8 | A | -0.009 | -0.186 | -0.008 | -0.105 | 0.045 | -0.040 |
| 255.0 | A | -0.083 | 0.016 | -0.020 | -0.048 | 0.115 | 0.040 |
| 287.0 | A | 0.459 | 1.310 | 1.146 | 0.741 | -0.005 | -0.009 |
| 315.3 | A | 0.966 | 0.829 | 0.533 | -0.041 | -0.393 | 0.386 |
| 324.4 | A | 1.005 | -0.111 | -0.054 | -0.050 | 0.033 | 0.130 |
| 335.3 | A | 0.668 | -1.296 | -0.128 | 0.090 | -0.452 | 0.012 |
| 337.5 | A | -0.315 | 0.270 | 0.122 | 0.040 | -0.250 | -0.170 |
| 341.2 | A | -0.149 | -0.177 | 0.095 | 0.192 | 0.011 | 0.090 |
| 344.9 | A | 0.284 | -0.147 | 0.576 | -0.085 | -0.868 | 0.320 |
| 352.6 | A | 0.155 | -0.417 | 0.069 | -0.075 | -0.279 | 0.022 |
| 353.3 | A | 0.083 | -0.249 | 0.023 | -0.021 | -0.016 | -0.077 |
| 367.2 | A | -1.426 | 2.416 | 0.057 | 0.127 | 0.113 | 0.600 |
| 386.4 | A | -0.765 | -0.603 | 0.738 | -0.334 | 0.556 | -0.182 |
| 425.6 | A | 1.884 | 2.504 | -1.495 | 0.767 | -0.794 | 0.668 |
| 467.7 | A | -0.607 | 2.481 | 1.907 | -0.336 | 0.322 | 0.150 |
| 490.1 | A | -0.228 | 2.086 | 0.254 | 1.949 | -0.002 | -0.307 |
| 494.6 | A | -0.219 | -1.175 | -0.783 | -0.409 | 0.354 | 0.152 |
| 514.2 | A | 0.434 | -0.962 | -1.967 | 1.770 | 0.184 | 0.379 |
| 529.1 | A | -0.141 | 1.675 | 2.632 | -0.938 | 0.303 | -0.128 |
| 546.0 | A | 0.271 | 0.530 | 1.258 | -0.032 | 0.255 | -0.030 |
| 556.3 | A | 0.060 | 0.445 | 0.000 | 1.297 | 0.064 | 0.187 |
| 562.3 | A | -0.045 | -0.070 | 1.580 | -0.965 | -0.210 | -0.317 |
| 569.4 | A | -0.787 | 0.639 | -0.089 | -2.139 | -0.139 | -0.626 |
| 575.7 | A | -0.585 | 1.287 | 1.302 | -0.431 | -0.048 | -0.776 |
| 596.7 | A | 0.015 | 0.769 | 0.808 | -0.958 | 0.093 | -1.133 |
| 599.6 | A | -0.523 | -4.456 | -0.568 | 0.974 | -0.114 | 0.679 |
| 641.4 | A | 0.864 | -1.634 | -0.651 | -0.039 | -0.824 | 0.403 |
| 671.8 | A | 1.258 | 0.975 | 1.004 | 0.030 | 1.273 | -0.816 |
| 679.0 | A | -0.357 | -0.024 | -1.208 | 0.896 | -0.246 | 0.348 |
| 690.2 | A | 0.251 | -0.901 | 0.381 | -0.548 | -0.226 | 0.251 |
| 750.4 | A | -0.739 | 2.415 | -1.754 | -1.290 | 0.803 | -1.062 |
| 771.5 | A | -4.045 | -1.474 | -1.549 | 1.928 | 0.442 | -2.367 |
| 775.6 | A | -1.162 | -0.246 | -0.233 | 0.498 | -0.201 | -0.152 |
| 786.6 | A | 0.295 | -0.530 | -0.652 | 0.040 | -0.200 | -0.368 |
| 804.5 | A | -1.977 | -2.867 | -1.250 | 1.012 | 0.573 | 0.248 |
| 807.9 | A | -0.288 | -0.434 | -0.470 | -0.044 | 0.305 | -0.002 |
| 814.9 | A | 1.415 | 1.605 | 1.351 | -0.751 | -0.573 | 0.899 |
| 823.0 | A | 0.626 | 0.455 | 1.168 | -0.634 | -0.294 | 0.142 |
| 829.7 | A | -0.151 | -0.043 | 0.162 | -0.143 | 0.552 | 0.129 |
| 848.1 | A | -0.429 | -0.266 | -0.490 | -0.287 | 1.093 | 0.497 |
| 872.0 | A | 0.272 | -0.336 | -0.385 | 0.339 | 0.157 | -0.119 |
| 890.9 | A | -0.203 | 0.154 | -0.214 | -0.201 | -1.143 | 0.226 |
| 899.5 | A | 0.163 | 1.143 | 0.332 | 0.111 | -0.013 | -0.434 |
| 901.9 | A | 0.449 | 0.335 | 0.820 | 0.353 | -0.369 | -0.061 |
| 920.5 | A | 0.333 | 0.808 | 0.738 | 0.429 | -0.653 | -0.133 |
| 924.2 | A | 0.380 | 0.579 | 0.784 | 0.232 | 0.697 | 0.153 |
| 931.6 | A | -0.906 | -1.706 | -2.690 | -1.349 | -0.606 | -0.107 |
| 941.6 | A | -0.595 | 0.100 | -0.239 | -0.560 | -0.348 | 0.742 |
| 951.9 | A | 0.057 | -1.505 | -1.237 | 0.277 | -0.666 | 0.333 |
| 964.2 | A | -0.573 | 0.020 | 0.528 | 0.335 | 0.402 | -0.705 |
| 970.5 | A | -0.153 | -1.414 | -1.232 | -0.675 | 1.027 | -1.235 |
| 978.9 | A | 0.187 | 0.457 | -0.108 | 1.691 | 0.414 | -0.344 |
| 988.6 | A | -0.251 | -0.086 | -0.178 | 0.323 | -0.242 | 1.962 |
| 1006.6 | A | 0.391 | -0.273 | 0.975 | 1.296 | 0.101 | 0.012 |
| 1019.5 | A | 0.497 | 0.219 | 0.178 | 0.026 | 0.166 | -0.448 |
| 1052.3 | A | 0.208 | 0.198 | 0.445 | 0.291 | 0.089 | 0.532 |
| 1060.6 | A | -0.018 | -0.249 | 0.216 | 0.000 | 0.325 | -0.463 |
| 1083.6 | A | 0.032 | 0.320 | 0.256 | 0.066 | -0.418 | 1.592 |
| 1093.2 | A | 0.037 | 1.186 | 1.719 | 0.043 | 0.076 | -0.087 |
| 1096.8 | A | 0.206 | -0.269 | -0.580 | 0.102 | -0.086 | -0.215 |
| 1103.4 | A | -0.268 | -0.461 | -0.671 | -0.401 | 0.111 | -0.471 |
| 1108.7 | A | -0.985 | -1.090 | -0.512 | -0.229 | -0.219 | 0.137 |
| 1112.4 | A | -0.432 | -1.237 | -2.290 | -1.262 | -0.052 | -0.278 |
| 1117.8 | A | 0.149 | 0.220 | 0.425 | -0.115 | -0.183 | 0.288 |
| 1124.1 | A | -0.630 | -0.545 | -0.212 | -0.291 | -0.155 | -0.646 |
| 1134.3 | A | 0.329 | -0.475 | -0.130 | -0.582 | 0.036 | 0.613 |
| 1152.5 | A | -0.605 | 0.612 | -0.283 | -0.134 | 0.082 | -0.050 |
| 1159.8 | A | -1.698 | -0.640 | -1.423 | -0.323 | 0.341 | 0.433 |
| 1180.1 | A | 3.490 | 4.116 | 4.329 | 0.521 | -0.073 | -0.038 |
| 1183.7 | A | -0.744 | -1.063 | -1.494 | -0.219 | -0.251 | 0.370 |
| 1201.6 | A | 0.756 | 1.329 | 1.526 | 0.402 | 0.087 | -0.639 |
| 1203.7 | A | -2.173 | -1.125 | -2.206 | -0.536 | 0.011 | 0.006 |
| 1215.4 | A | 3.073 | 3.577 | 2.732 | 0.308 | 0.290 | 0.137 |
| 1244.0 | A | 0.792 | 0.783 | 0.922 | -0.359 | 0.542 | 0.161 |
| 1259.6 | A | -0.536 | 0.037 | -1.409 | -0.693 | 0.114 | -0.240 |
| 1280.2 | A | 0.340 | 0.409 | 0.604 | 0.108 | -0.058 | 0.046 |
| 1299.8 | A | -0.691 | -0.482 | -0.378 | -0.324 | 0.758 | -0.267 |
| 1330.9 | A | -0.233 | -0.658 | -0.124 | 0.038 | -0.116 | 0.304 |
| 1367.5 | A | -2.806 | -0.826 | 0.211 | -0.064 | 0.052 | -0.492 |
| 1371.0 | A | -0.889 | -0.675 | -0.362 | 0.174 | 0.092 | -0.016 |
| 1406.1 | A | 3.969 | 2.991 | 0.961 | -1.167 | -0.254 | 0.362 |
| 1431.7 | A | -1.006 | -1.927 | -0.674 | 1.684 | 0.205 | -0.445 |
| 1615.4 | A | -11.333 | 0.474 | 0.393 | -0.212 | 1.015 | -2.341 |
| 1797.9 | A | 0.422 | 0.372 | -0.280 | -0.084 | -0.513 | 0.097 |
| 1806.0 | A | -0.592 | -0.271 | 0.748 | 0.323 | 0.015 | -0.253 |
| 1816.4 | A | -0.322 | -2.413 | -0.379 | 1.433 | 0.047 | 0.106 |
| 1892.4 | A | 24.328 | 0.440 | 0.251 | 0.324 | -0.972 | 2.605 |
| 2089.6 | A | -0.446 | -3.291 | -4.108 | 3.608 | 1.231 | -0.668 |
| 2091.3 | A | 0.199 | -5.095 | -6.628 | 5.410 | -0.879 | 0.900 |
| 2097.1 | A | -0.791 | -5.994 | -7.273 | 6.295 | -0.856 | 0.353 |

#### The lines of a powder

A powder sees only a tensor's mean a and its anisotropy γ, summed in squares over any partners. The activity, here for each primitive cell, is 45a² + 7γ², and the depolarisation ratio is 3γ²/(45a² + 4γ²), which is 0.75 unless the mode keeps the whole symmetry. For the strongest line, at 1892 cm⁻¹ (A), a² = 69.5475 and γ² = 598.7236 Å⁴/amu, so 45a² + 7γ² = 7320.70. A line's area is the activity times (ν₀ − ν)⁴ (n + 1)/ν, where ν₀ is the laser's 18,797 cm⁻¹ and n is the mode's occupation, here 0.000 at 300 K. These modes include polar ones. Light that is sent straight back makes a wave along its own path, whose field mixes those modes and moves some of their scattering to other frequencies. So the waves were found for 300 directions, and each one's scattering was shared among the modes that it is made of, with a weight of 1/(1 + (Δ/15 cm⁻¹)⁴) for its distance Δ from each. That usually lowers a polar line's activity, and mixing can raise it. The depolarisation ratios are those of the plain tensors. For this line the activity that is seen becomes 7296.80. As the share of the light that is sent straight back, this line's is 277 × 10⁻⁹ per cm and steradian.

| cm⁻¹ | Symmetry | a² | γ² | Activity (Å⁴/amu) | Activity seen | Depolarisation | Area (strongest = 100) | Kinetic energy and motion |
| --- | --- | --- | --- | --- | --- | --- | --- | --- |
| 30.4 | A | 0.0005 | 0.222 | 1.58 | 1.54 | 0.73 | 14.7 | Au 64%, Rb 29% |
| 33.0 | A | 0.0300 | 0.717 | 6.37 | 6.49 | 0.51 | 53.0 | Au 83%; shifts AuH₂ groups |
| 34.3 | A | 0.0028 | 0.177 | 1.37 | 1.48 | 0.64 | 11.2 | Au 69%, Rb 18% |
| 39.3 | A | 0.0233 | 0.332 | 3.37 | 3.07 | 0.42 | 17.9 | Au 71%, Rb 24%; shifts AuH₂ groups |
| 41.2 | A | 0.0486 | 0.293 | 4.24 | 4.20 | 0.26 | 22.4 | Au 61%, Rb 31%; shifts AuH₂ groups |
| 43.0 | A | 0.0002 | 0.0353 | 0.255 | 0.320 | 0.71 | 1.6 | Au 78%, Rb 18%; shifts AuH₂ groups |
| 46.6 | A | 0.0305 | 0.269 | 3.26 | 2.92 | 0.33 | 12.3 | Au 64%, Rb 25% |
| 47.5 | A | 0.0034 | 0.0959 | 0.825 | 1.50 | 0.54 | 6.1 | Au 54%, Rb 42% |
| 51.3 | A | 0.0012 | 0.0830 | 0.637 | 0.671 | 0.64 | 2.4 | Au 47%, Rb 29%, Mg 21% |
| 53.3 | A | 0.0116 | 0.0468 | 0.848 | 1.01 | 0.20 | 3.3 | Au 68%, Rb 26%; shifts AuH₂ groups |
| 54.3 | A | 0.0466 | 0.575 | 6.12 | 5.72 | 0.39 | 18.0 | Au 60%, Rb 32% |
| 55.5 | A | 0.0023 | 0.229 | 1.71 | 1.39 | 0.67 | 4.2 | Rb 51%, Au 28%, Mg 16% |
| 56.2 | A | 0.0024 | 0.0511 | 0.466 | 0.725 | 0.49 | 2.1 | Rb 58%, Au 34% |
| 58.9 | A | 0.0012 | 0.200 | 1.46 | 1.37 | 0.70 | 3.7 | Rb 45%, Mg 28%, Au 21% |
| 61.7 | A | 0.0019 | 0.137 | 1.05 | 1.03 | 0.65 | 2.5 | Rb 49%, Au 33% |
| 66.6 | A | 0.0026 | 0.250 | 1.87 | 1.93 | 0.67 | 4.1 | Rb 52%, Au 28%, Mg 16% |
| 68.8 | A | 0.0158 | 0.103 | 1.43 | 1.37 | 0.27 | 2.8 | Rb 47%, Au 32% |
| 71.7 | A | 0.0061 | 0.0575 | 0.679 | 0.983 | 0.34 | 1.8 | Rb 63%, Au 32% |
| 77.7 | A | 0.0149 | 0.0676 | 1.14 | 1.05 | 0.22 | 1.7 | Rb 58%, K 25% |
| 82.5 | A | 0.0122 | 0.0901 | 1.18 | 1.09 | 0.30 | 1.6 | Rb 78% |
| 85.4 | A | 0.0201 | 0.0436 | 1.21 | 1.16 | 0.12 | 1.6 | Rb 82% |
| 91.0 | A | 0.0003 | 0.124 | 0.883 | 0.992 | 0.73 | 1.2 | Rb 47%, K 31% |
| 93.5 | A | 0.0051 | 0.299 | 2.32 | 2.20 | 0.63 | 2.5 | Rb 85% |
| 100.5 | A | 0.0026 | 0.0752 | 0.643 | 0.724 | 0.54 | 0.7 | Rb 69%, K 18% |
| 112.4 | A | 0.0118 | 0.0830 | 1.11 | 1.07 | 0.29 | 0.9 | K 71% |
| 126.3 | A | 0.0130 | 0.410 | 3.45 | 3.55 | 0.55 | 2.4 | K 67%, Mg 18% |
| 139.8 | A | 0.108 | 0.708 | 9.82 | 8.66 | 0.28 | 4.9 | Mg 91% |
| 141.2 | A | 0.0369 | 0.478 | 5.01 | 5.86 | 0.40 | 3.2 | Mg 90% |
| 146.5 | A | 0.0077 | 0.209 | 1.81 | 2.45 | 0.53 | 1.3 | Mg 68%, K 16% |
| 153.0 | A | 0.0198 | 0.667 | 5.56 | 5.17 | 0.56 | 2.5 | Mg 86% |
| 161.3 | A | 0.0006 | 0.313 | 2.22 | 2.51 | 0.73 | 1.1 | Mg 85% |
| 162.4 | A | 0.0218 | 0.282 | 2.95 | 3.20 | 0.40 | 1.4 | Mg 90% |
| 164.1 | A | 0.0020 | 1.79 | 12.6 | 11.4 | 0.74 | 4.9 | Mg 92% |
| 166.0 | A | 0 | 0.200 | 1.40 | 2.11 | 0.75 | 0.9 | Mg 88% |
| 169.3 | A | 0.0050 | 0.483 | 3.60 | 3.67 | 0.67 | 1.5 | Mg 95% |
| 180.7 | A | 0.0050 | 0.509 | 3.79 | 3.78 | 0.68 | 1.4 | Mg 93% |
| 183.3 | A | 0.0040 | 0.125 | 1.05 | 1.07 | 0.55 | 0.4 | Mg 93% |
| 187.0 | A | 0.0128 | 0.361 | 3.10 | 3.10 | 0.54 | 1.1 | Mg 88% |
| 194.9 | A | 0.0176 | 0.499 | 4.28 | 4.27 | 0.54 | 1.4 | Mg 96% |
| 197.6 | A | 0.0008 | 0.682 | 4.81 | 4.77 | 0.74 | 1.5 | Mg 92% |
| 208.0 | A | 0.0428 | 0.387 | 4.63 | 4.33 | 0.33 | 1.2 | Mg 91% |
| 243.5 | A | 0.0180 | 0.265 | 2.67 | 2.20 | 0.43 | 0.5 | Mg 93% |
| 251.8 | A | 0.0046 | 0.0752 | 0.734 | 0.709 | 0.44 | 0.2 | Mg 97% |
| 255.0 | A | 0.0008 | 0.0589 | 0.449 | 0.439 | 0.65 | 0.1 | Mg 97% |
| 287.0 | A | 0.944 | 2.26 | 58.3 | 58.5 | 0.13 | 10.2 | Mg 95% |
| 315.3 | A | 0.602 | 1.06 | 34.5 | 34.1 | 0.10 | 5.1 | Mg 54%, H 45% |
| 324.4 | A | 0.0782 | 1.25 | 12.2 | 12.8 | 0.44 | 1.9 | Mg 90% |
| 335.3 | A | 0.0634 | 3.57 | 27.8 | 27.4 | 0.63 | 3.8 | H 65%, Mg 33%; turns AuH₂ groups |
| 337.5 | A | 0.0006 | 0.557 | 3.93 | 4.08 | 0.74 | 0.6 | Mg 94% |
| 341.2 | A | 0.0059 | 0.202 | 1.68 | 1.86 | 0.56 | 0.2 | Mg 80%, H 19% |
| 344.9 | A | 0.0564 | 2.99 | 23.5 | 23.4 | 0.62 | 3.1 | H 63%, Mg 36% |
| 352.6 | A | 0.0041 | 0.538 | 3.95 | 3.78 | 0.69 | 0.5 | Mg 92% |
| 353.3 | A | 0.0023 | 0.113 | 0.896 | 0.918 | 0.61 | 0.1 | Mg 97% |
| 367.2 | A | 0.122 | 12.4 | 92.5 | 89.7 | 0.68 | 10.8 | H 87%; turns AuH₃ groups |
| 386.4 | A | 0.0441 | 3.40 | 25.8 | 25.2 | 0.65 | 2.8 | H 93%; turns AuH₂ groups |
| 425.6 | A | 0.930 | 18.9 | 174 | 176 | 0.48 | 17.1 | H 95%; turns AuH₃ groups |
| 467.7 | A | 1.59 | 8.81 | 133 | 121 | 0.25 | 10.4 | H 95% |
| 490.1 | A | 0.496 | 16.1 | 135 | 100 | 0.56 | 8.1 | H 95% |
| 494.6 | A | 0.527 | 1.64 | 35.2 | 67.3 | 0.16 | 5.3 | H 95% |
| 514.2 | A | 0.692 | 14.3 | 131 | 153 | 0.49 | 11.5 | H 96% |
| 529.1 | A | 1.93 | 8.91 | 149 | 115 | 0.22 | 8.4 | H 97% |
| 546.0 | A | 0.471 | 0.985 | 28.1 | 28.5 | 0.12 | 2.0 | H 96%; turns AuH₂ groups |
| 556.3 | A | 0.0283 | 5.34 | 38.6 | 37.9 | 0.71 | 2.6 | H 99% |
| 562.3 | A | 0.238 | 5.91 | 52.1 | 50.4 | 0.52 | 3.4 | H 98%; turns AuH₂ groups |
| 569.4 | A | 0.0062 | 16.5 | 116 | 121 | 0.75 | 8.0 | H 97% |
| 575.7 | A | 0.446 | 5.90 | 61.4 | 63.5 | 0.41 | 4.1 | H 99% |
| 596.7 | A | 0.282 | 7.23 | 63.3 | 70.6 | 0.52 | 4.4 | H 98% |
| 599.6 | A | 3.42 | 19.6 | 291 | 271 | 0.25 | 16.7 | H 98% |
| 641.4 | A | 0.224 | 7.28 | 61.1 | 64.2 | 0.56 | 3.6 | H 99% |
| 671.8 | A | 1.16 | 6.94 | 101 | 74.0 | 0.26 | 3.9 | H 98% |
| 679.0 | A | 0.280 | 4.07 | 41.1 | 49.7 | 0.42 | 2.6 | H 98% |
| 690.2 | A | 0.0080 | 2.73 | 19.5 | 25.5 | 0.73 | 1.3 | H 97% |
| 750.4 | A | 0.0007 | 24.5 | 171 | 118 | 0.75 | 5.4 | H 97% |
| 771.5 | A | 5.55 | 35.0 | 495 | 457 | 0.27 | 20.4 | H 99%; bends AuH₃ groups |
| 775.6 | A | 0.299 | 1.79 | 26.0 | 45.3 | 0.26 | 2.0 | H 97%; stretches Mg–H |
| 786.6 | A | 0.0875 | 1.33 | 13.2 | 18.2 | 0.43 | 0.8 | H 97%; stretches Mg–H |
| 804.5 | A | 4.13 | 6.21 | 229 | 213 | 0.09 | 9.0 | H 99%; bends AuH₃ groups |
| 807.9 | A | 0.158 | 0.313 | 9.30 | 45.4 | 0.11 | 1.9 | H 99%; turns AuH₂ groups |
| 814.9 | A | 2.12 | 5.16 | 132 | 88.8 | 0.13 | 3.7 | H 99%; turns AuH₂ groups |
| 823.0 | A | 0.562 | 1.94 | 38.9 | 38.5 | 0.18 | 1.6 | H 99%; turns AuH₂ groups |
| 829.7 | A | 0.0001 | 1.10 | 7.72 | 16.0 | 0.75 | 0.6 | H 99%; stretches Mg–H |
| 848.1 | A | 0.156 | 4.61 | 39.3 | 32.5 | 0.54 | 1.3 | H 99%; stretches Mg–H |
| 872.0 | A | 0.0224 | 0.862 | 7.04 | 6.78 | 0.58 | 0.3 | H 97%; stretches Mg–H |
| 890.9 | A | 0.0077 | 4.32 | 30.6 | 22.9 | 0.74 | 0.9 | H 98%; stretches Mg–H |
| 899.5 | A | 0.298 | 1.43 | 23.4 | 16.5 | 0.22 | 0.6 | H 98%; stretches Mg–H |
| 901.9 | A | 0.286 | 0.986 | 19.8 | 23.4 | 0.18 | 0.9 | H 99%; stretches Mg–H |
| 920.5 | A | 0.392 | 2.08 | 32.2 | 40.0 | 0.24 | 1.4 | H 98%; stretches Mg–H |
| 924.2 | A | 0.337 | 1.81 | 27.9 | 50.5 | 0.24 | 1.8 | H 99%; stretches Mg–H |
| 931.6 | A | 3.12 | 8.99 | 204 | 129 | 0.15 | 4.5 | H 98%; stretches Mg–H |
| 941.6 | A | 0.0598 | 3.32 | 25.9 | 32.5 | 0.62 | 1.1 | H 99%; stretches Mg–H |
| 951.9 | A | 0.801 | 3.98 | 63.9 | 56.6 | 0.23 | 1.9 | H 99%; bends AuH₂ groups |
| 964.2 | A | 0.0001 | 3.23 | 22.6 | 31.8 | 0.75 | 1.1 | H 98%; stretches Mg–H |
| 970.5 | A | 0.871 | 10.5 | 113 | 65.4 | 0.39 | 2.2 | H 98%; stretches Mg–H |
| 978.9 | A | 0.0320 | 9.69 | 69.3 | 78.8 | 0.72 | 2.6 | H 98%; stretches Mg–H |
| 988.6 | A | 0.0295 | 12.1 | 85.7 | 88.5 | 0.73 | 2.9 | H 99%; stretches Mg–H |
| 1006.6 | A | 0.133 | 6.24 | 49.7 | 20.0 | 0.61 | 0.6 | H 95%; stretches Mg–H |
| 1019.5 | A | 0.0889 | 0.778 | 9.45 | 19.8 | 0.33 | 0.6 | H 98%; stretches Mg–H |
| 1052.3 | A | 0.0805 | 1.19 | 11.9 | 11.0 | 0.43 | 0.3 | H 98%; stretches Mg–H |
| 1060.6 | A | 0.0003 | 1.12 | 7.85 | 9.90 | 0.75 | 0.3 | H 98%; stretches Mg–H |
| 1083.6 | A | 0.0410 | 8.21 | 59.3 | 49.3 | 0.71 | 1.4 | H 98%; stretches Mg–H |
| 1093.2 | A | 0.961 | 2.26 | 59.1 | 37.6 | 0.13 | 1.1 | H 99%; stretches Mg–H |
| 1096.8 | A | 0.0460 | 0.662 | 6.71 | 12.4 | 0.42 | 0.4 | H 100%; stretches Mg–H |
| 1103.4 | A | 0.218 | 1.31 | 18.9 | 26.8 | 0.26 | 0.8 | H 99%; stretches Mg–H |
| 1108.7 | A | 0.743 | 0.643 | 37.9 | 34.7 | 0.05 | 1.0 | H 99%; stretches Mg–H |
| 1112.4 | A | 1.74 | 7.62 | 132 | 106 | 0.21 | 3.0 | H 99%; stretches Mg–H |
| 1117.8 | A | 0.0701 | 0.450 | 6.30 | 18.5 | 0.27 | 0.5 | H 100%; stretches Mg–H |
| 1124.1 | A | 0.214 | 1.72 | 21.7 | 24.6 | 0.31 | 0.7 | H 99%; stretches Mg–H |
| 1134.3 | A | 0.0084 | 2.64 | 18.8 | 26.3 | 0.72 | 0.7 | H 99%; stretches Mg–H |
| 1152.5 | A | 0.0084 | 1.27 | 9.30 | 30.0 | 0.70 | 0.8 | H 99%; stretches Mg–H |
| 1159.8 | A | 1.57 | 2.13 | 85.6 | 64.9 | 0.08 | 1.7 | H 99%; stretches Mg–H |
| 1180.1 | A | 15.8 | 1.40 | 722 | 699 | 0.01 | 18.2 | H 99%; stretches Mg–H |
| 1183.7 | A | 1.21 | 1.17 | 62.7 | 70.8 | 0.06 | 1.8 | H 99%; stretches Mg–H |
| 1201.6 | A | 1.45 | 2.21 | 80.7 | 78.6 | 0.09 | 2.0 | H 100%; stretches Mg–H |
| 1203.7 | A | 3.37 | 2.00 | 165 | 211 | 0.04 | 5.4 | H 99%; stretches Mg–H |
| 1215.4 | A | 9.78 | 1.14 | 448 | 373 | 0.01 | 9.3 | H 99%; stretches Mg–H |
| 1244.0 | A | 0.692 | 1.36 | 40.7 | 41.2 | 0.11 | 1.0 | H 99%; stretches Mg–H |
| 1259.6 | A | 0.405 | 3.24 | 40.9 | 41.5 | 0.31 | 1.0 | H 99%; stretches Mg–H |
| 1280.2 | A | 0.203 | 0.107 | 9.90 | 12.8 | 0.03 | 0.3 | H 99%; stretches Mg–H |
| 1299.8 | A | 0.267 | 2.33 | 28.3 | 23.3 | 0.33 | 0.5 | H 99%; stretches Mg–H |
| 1330.9 | A | 0.114 | 0.562 | 9.08 | 8.39 | 0.23 | 0.2 | H 99%; stretches Mg–H |
| 1367.5 | A | 1.30 | 7.80 | 113 | 67.0 | 0.26 | 1.4 | H 100%; stretches Mg–H |
| 1371.0 | A | 0.412 | 0.328 | 20.8 | 31.3 | 0.05 | 0.7 | H 100%; stretches Mg–H |
| 1406.1 | A | 6.97 | 11.7 | 396 | 414 | 0.10 | 8.6 | H 100%; stretches Mg–H |
| 1431.7 | A | 1.45 | 10.5 | 139 | 138 | 0.29 | 2.8 | H 99%; stretches Mg–H |
| 1615.4 | A | 12.2 | 158 | 1655 | 1654 | 0.40 | 28.4 | H 99%; stretches Au–H out of phase |
| 1797.9 | A | 0.0295 | 1.30 | 10.4 | 9.55 | 0.60 | 0.1 | H 99%; stretches Au–H out of phase |
| 1806.0 | A | 0.0015 | 1.98 | 13.9 | 19.7 | 0.74 | 0.3 | H 99%; stretches Au–H out of phase |
| 1816.4 | A | 1.08 | 10.5 | 122 | 114 | 0.35 | 1.7 | H 99%; stretches Au–H out of phase |
| 1892.4 | A | 69.5 | 599 | 7321 | 7297 | 0.33 | 100.0 | H 100%; stretches Au–H |
| 2089.6 | A | 6.84 | 56.0 | 700 | 711 | 0.32 | 8.4 | H 100%; stretches Au–H symmetrically |
| 2091.3 | A | 14.8 | 131 | 1581 | 1576 | 0.33 | 18.6 | H 100%; stretches Au–H symmetrically |
| 2097.1 | A | 22.0 | 157 | 2086 | 2085 | 0.29 | 24.6 | H 100%; stretches Au–H symmetrically |

The Raman tensors are static ones, which hold for a laser well below the crystal's electronic transitions. On its k-mesh, r²SCAN+rVV10 gives a gap of 2.45 eV and a smallest direct gap of 2.49 eV. The r²SCAN run for the field gives a gap of 2.50 eV on its own mesh. The laser's 2.33 eV is 0.12 eV below the smallest calculated gap, where the approach to resonance can already strengthen some lines more than others.

These gaps are only a guide to where absorption starts, since semilocal functionals tend to make gaps too small, a k-mesh can miss the band edges, and excitons are left out. The modes' frequencies and symmetries don't depend on the laser, but the strengths are those of scattering far from resonance, and a spectrum measured with this laser may have different ones.

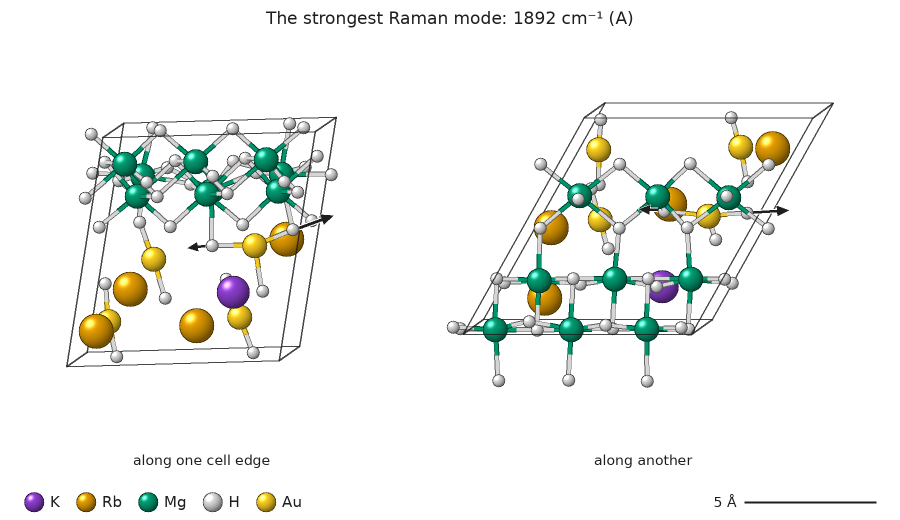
The strongest Raman mode of ordering F1-2 (P1), at 1892 cm⁻¹ (A). Its kinetic energy and motion: H 100%; stretches Au–H. The arrows give the atoms' displacements, much enlarged and seen along two edges of the cell. Those under 15% of the largest are left out.

With each line a Lorentzian of 6 cm⁻¹, an assumed width, the spectrum's peaks are as follows, in % of the tallest.

| cm⁻¹ | Height |
| --- | --- |
| 33 | 78.4 |
| 40 | 53.7 |
| 46 | 34.7 |
| 54 | 35.3 |
| 67 | 11.2 |
| 77 | 5.0 |
| 83 | 4.7 |
| 93 | 4.7 |
| 112 | 1.7 |
| 126 | 3.2 |
| 140 | 8.6 |
| 153 | 4.1 |
| 164 | 8.2 |
| 181 | 2.5 |
| 186 | 2.2 |
| 196 | 2.9 |
| 208 | 1.7 |
| 244 | 0.7 |
| 252 | 0.5 |
| 287 | 10.4 |
| 315 | 5.7 |
| 324 | 2.9 |
| 336 | 4.9 |
| 345 | 4.1 |
| 352 | 1.8 |
| 367 | 11.1 |
| 386 | 3.3 |
| 426 | 17.3 |
| 468 | 10.8 |
| 490 | 10.3 |
| 514 | 12.3 |
| 529 | 9.2 |
| 546 | 3.0 |
| 557 | 4.3 |
| 562 | 5.7 |
| 570 | 9.7 |
| 575 | 6.4 |
| 600 | 19.3 |
| 642 | 3.9 |
| 672 | 4.5 |
| 679 | 3.4 |
| 690 | 1.7 |
| 750 | 6.0 |
| 772 | 21.4 |
| 786 | 2.1 |
| 805 | 10.4 |
| 815 | 5.1 |
| 823 | 2.6 |
| 848 | 1.5 |
| 872 | 0.4 |
| 891 | 1.1 |
| 901 | 1.5 |
| 924 | 3.2 |
| 932 | 5.1 |
| 942 | 1.9 |
| 952 | 2.4 |
| 965 | 1.9 |
| 970 | 2.9 |
| 979 | 3.3 |
| 988 | 3.3 |
| 1006 | 0.9 |
| 1020 | 0.8 |
| 1052 | 0.5 |
| 1060 | 0.5 |
| 1084 | 1.7 |
| 1094 | 1.6 |
| 1112 | 3.8 |
| 1124 | 1.2 |
| 1134 | 1.1 |
| 1153 | 1.4 |
| 1160 | 2.4 |
| 1180 | 19.2 |
| 1204 | 7.7 |
| 1215 | 9.9 |
| 1244 | 1.3 |
| 1260 | 1.2 |
| 1280 | 0.4 |
| 1300 | 0.6 |
| 1331 | 0.3 |
| 1368 | 1.8 |
| 1406 | 8.6 |
| 1432 | 2.9 |
| 1616 | 28.4 |
| 1798 | 0.3 |
| 1806 | 0.6 |
| 1816 | 1.9 |
| 1892 | 100.0 |
| 2091 | 30.2 |
| 2097 | 29.8 |

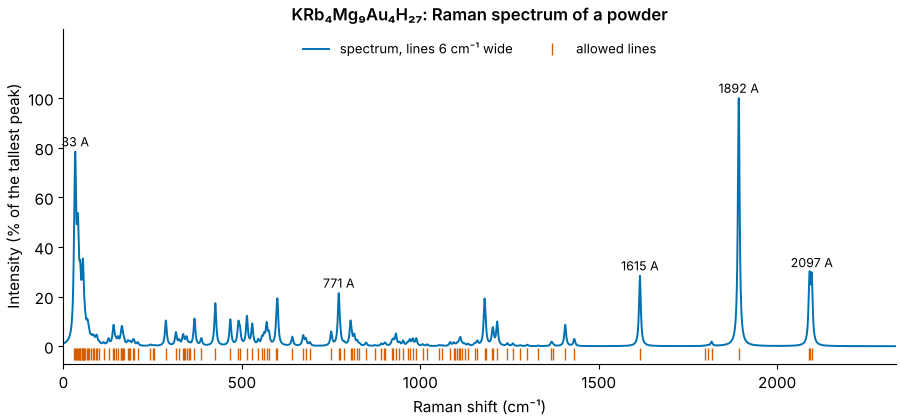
The Stokes Raman spectrum of a powder of ordering F1-2 (P1), for a laser at 532 nm and 300 K, with resonance left out, with an assumed width of 6 cm⁻¹. The ticks mark every real line that symmetry allows.

#### Error bars

The program's estimate of 0.288 Å² is 1% of the largest slope, 21.3 Å². An area goes as a slope's square, so the strongest lines' areas are within about 3%, and weak lines' less well.

The error bars are numerical, and rounded up. They leave out the functional's own error, which is usually the larger, and all effects of temperature.

### The polymorph's average

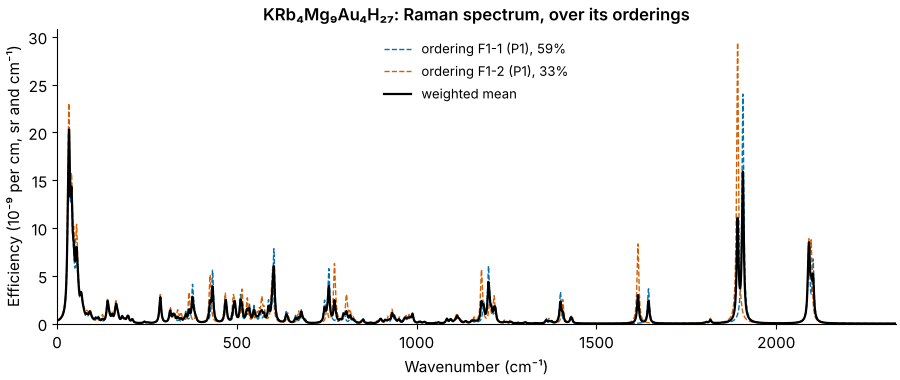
The Raman spectrum of each ordering that was calculated, with the share of the polymorph that it stands for at 300 K, and their mean, weighted by those shares alone. Real disorder would also widen the lines.

```
Our DFT code, r²SCAN, the Raman tensors by third-order perturbation theory: 45 atoms (P1 at rest), 3×3×3 k-points, 500 eV, 34 s on one NVIDIA H100 GPU
Our DFT code, r²SCAN, the Raman tensors by third-order perturbation theory: 45 atoms (P1 at rest), 3×3×3 k-points, 500 eV, 23 s on one NVIDIA H100 GPU
```

### Limits

The polarisability is the static one. Widths are assumed, and overtones and longitudinal lines are left out.
